# Simulated properties of NaTi3Al3Br4Cl18, polymorph F1 (part 4 of 6)

The nominal charges in NaTi3Al3Br4Cl18 are Na +1, Ti +4, Al +3, Br -1 and Cl -1. A structure search gave the polymorphs and their orderings their names. Our DFT code, like VASP, is a plane-wave DFT code. These logs supplement a report on the compound, whose other calculations supply the inputs that aren't derived here.

F1-1070, an ordering of polymorph F1, as relaxed in r²SCAN+rVV10 with no U, in fractional coordinates:
P1; a 9.287, b 12.999, c 14.580, α 95.6, β 94.0, γ 92.3
Na 0.602 0.866 0.016
Na 0.594 0.367 0.006
Ti 0.123 0.464 0.504
Ti 0.627 0.242 0.632
Ti 0.532 0.771 0.298
Ti 0.114 0.973 0.502
Ti 0.636 0.742 0.636
Ti 0.518 0.256 0.283
Al 0.932 0.789 0.100
Al 0.008 0.420 0.882
Al 0.354 0.087 0.892
Al 0.923 0.306 0.103
Al 0.004 0.920 0.883
Al 0.359 0.589 0.901
Br 0.030 0.529 0.371
Br 0.695 0.144 0.502
Br 0.415 0.845 0.175
Br 0.729 0.171 0.760
Br 0.703 0.644 0.505
Br 0.659 0.390 0.363
Br 0.387 0.739 0.635
Br 0.052 0.565 0.632
Cl 0.786 0.445 0.885
Cl 0.416 0.493 0.787
Cl 0.041 0.305 0.505
Cl 0.395 0.249 0.889
Cl 0.099 0.860 0.011
Cl 0.428 0.540 0.031
Cl 0.662 0.891 0.383
Cl 0.784 0.698 0.004
Cl 0.669 0.652 0.244
Cl 0.393 0.235 0.634
Cl 0.357 0.470 0.508
Cl 0.060 0.710 0.189
Cl 0.706 0.401 0.631
Cl 0.362 0.706 0.372
Cl 0.055 0.063 0.627
Cl 0.077 0.331 0.770
Cl 0.825 0.920 0.156
Cl 0.107 0.080 0.895
Cl 0.782 0.945 0.891
Cl 0.020 0.037 0.381
Cl 0.406 0.992 0.776
Cl 0.037 0.813 0.500
Cl 0.400 0.751 0.897
Cl 0.098 0.359 0.011
Cl 0.421 0.311 0.155
Cl 0.431 0.038 0.021
Cl 0.781 0.202 0.015
Cl 0.652 0.128 0.244
Cl 0.348 0.978 0.499
Cl 0.040 0.242 0.209
Cl 0.725 0.675 0.757
Cl 0.717 0.901 0.636
Cl 0.346 0.207 0.364
Cl 0.068 0.829 0.769
Cl 0.813 0.442 0.140
Cl 0.110 0.581 0.898
Na has 6 Br/Cl at 2.74–3.02 Å; Ti has 4 Br/Cl at 2.16–2.35 Å; Al has 4 Cl at 2.07–2.30 Å.
By those neighbours, no two Na share an anion; no two Ti share an anion; the Al polyhedra share corners with one another and form isolated groups. All the bonds between cations and anions together form isolated groups and sheets.

F1-533, an ordering of polymorph F1, as relaxed in r²SCAN+rVV10 with no U, in fractional coordinates:
P1; a 9.303, b 13.025, c 14.519, α 96.1, β 94.7, γ 92.0
Na 0.600 0.868 0.010
Na 0.602 0.366 0.014
Ti 0.110 0.467 0.496
Ti 0.626 0.239 0.630
Ti 0.539 0.770 0.287
Ti 0.109 0.971 0.497
Ti 0.628 0.739 0.630
Ti 0.534 0.268 0.290
Al 0.932 0.800 0.102
Al 0.007 0.420 0.887
Al 0.357 0.089 0.900
Al 0.934 0.297 0.106
Al 0.006 0.922 0.883
Al 0.357 0.587 0.901
Br 0.018 0.299 0.489
Br 0.378 0.234 0.633
Br 0.730 0.169 0.759
Br 0.358 0.697 0.361
Br 0.020 0.801 0.489
Br 0.380 0.737 0.633
Br 0.730 0.671 0.759
Br 0.047 0.562 0.630
Cl 0.785 0.444 0.892
Cl 0.021 0.535 0.374
Cl 0.409 0.490 0.786
Cl 0.685 0.147 0.506
Cl 0.398 0.250 0.897
Cl 0.100 0.863 0.012
Cl 0.435 0.822 0.159
Cl 0.434 0.539 0.031
Cl 0.648 0.900 0.374
Cl 0.786 0.701 0.009
Cl 0.694 0.655 0.250
Cl 0.344 0.469 0.499
Cl 0.061 0.728 0.198
Cl 0.703 0.398 0.631
Cl 0.044 0.059 0.622
Cl 0.071 0.329 0.772
Cl 0.821 0.931 0.151
Cl 0.109 0.082 0.898
Cl 0.784 0.946 0.888
Cl 0.021 0.036 0.374
Cl 0.411 0.991 0.786
Cl 0.688 0.645 0.506
Cl 0.395 0.748 0.896
Cl 0.101 0.361 0.016
Cl 0.431 0.323 0.163
Cl 0.430 0.040 0.031
Cl 0.648 0.397 0.376
Cl 0.788 0.199 0.012
Cl 0.686 0.152 0.251
Cl 0.343 0.972 0.500
Cl 0.062 0.225 0.202
Cl 0.707 0.898 0.629
Cl 0.365 0.203 0.363
Cl 0.071 0.833 0.768
Cl 0.822 0.428 0.155
Cl 0.109 0.580 0.901
Na has 6 Cl at 2.74–2.88 Å; Ti has 4 Br/Cl at 2.16–2.32 Å; Al has 4 Cl at 2.07–2.31 Å.
By those neighbours, no two Na share an anion; no two Ti share an anion; the Al polyhedra share corners with one another and form isolated groups. All the bonds between cations and anions together form isolated groups and sheets.

F1-216, an ordering of polymorph F1, as relaxed in r²SCAN+rVV10 with no U, in fractional coordinates:
P1; a 9.297, b 13.010, c 14.526, α 95.8, β 94.5, γ 92.0
Na 0.598 0.868 0.009
Na 0.601 0.368 0.012
Ti 0.114 0.472 0.503
Ti 0.628 0.235 0.634
Ti 0.533 0.765 0.288
Ti 0.102 0.964 0.507
Ti 0.634 0.738 0.633
Ti 0.536 0.272 0.287
Al 0.930 0.801 0.102
Al 0.006 0.422 0.883
Al 0.357 0.089 0.900
Al 0.932 0.292 0.099
Al 0.007 0.922 0.882
Al 0.357 0.588 0.899
Br 0.021 0.543 0.373
Br 0.025 0.302 0.495
Br 0.380 0.232 0.637
Br 0.708 0.405 0.631
Br 0.009 0.029 0.373
Br 0.386 0.731 0.637
Br 0.351 0.967 0.507
Br 0.358 0.199 0.364
Cl 0.784 0.448 0.890
Cl 0.412 0.492 0.784
Cl 0.689 0.143 0.510
Cl 0.398 0.250 0.896
Cl 0.100 0.865 0.013
Cl 0.430 0.821 0.162
Cl 0.430 0.540 0.029
Cl 0.651 0.891 0.373
Cl 0.788 0.702 0.008
Cl 0.682 0.647 0.247
Cl 0.348 0.472 0.505
Cl 0.057 0.732 0.201
Cl 0.726 0.173 0.756
Cl 0.366 0.700 0.363
Cl 0.041 0.059 0.628
Cl 0.069 0.330 0.770
Cl 0.816 0.932 0.148
Cl 0.109 0.082 0.895
Cl 0.784 0.946 0.887
Cl 0.415 0.992 0.787
Cl 0.694 0.648 0.508
Cl 0.024 0.805 0.506
Cl 0.397 0.750 0.895
Cl 0.100 0.363 0.013
Cl 0.430 0.325 0.160
Cl 0.428 0.040 0.031
Cl 0.646 0.401 0.373
Cl 0.786 0.200 0.002
Cl 0.690 0.156 0.249
Cl 0.062 0.213 0.189
Cl 0.731 0.676 0.756
Cl 0.706 0.899 0.632
Cl 0.051 0.562 0.628
Cl 0.072 0.830 0.769
Cl 0.822 0.422 0.154
Cl 0.109 0.582 0.896
Na has 6 Cl at 2.73–2.91 Å; Ti has 4 Br/Cl at 2.16–2.32 Å; Al has 4 Cl at 2.07–2.30 Å.
By those neighbours, no two Na share an anion; no two Ti share an anion; the Al polyhedra share corners with one another and form isolated groups. All the bonds between cations and anions together form isolated groups and sheets.

A calculation below may use another cell or other axes, or relax the structure again.

## The vibrations under pressure: polymorph F1 of NaTi3Al3Br4Cl18

### Ordering F1-1070 (P1)

It stands for 47% of the polymorph at 300 K. Its modes are its own, so what follows isn't averaged with other orderings.

The modes are from r²SCAN+rVV10, in our DFT code.

Pressure shortens bonds and usually raises their frequencies, and a mode that falls instead may point to a coming distortion. The elastic constants and the atoms' shifts under strain, from strained cells, gave the cell and the atoms for a small pressure of each sign. Each of those cells then had its force constants calculated as the relaxed one had, by displacements of 0.015 Å in r²SCAN+rVV10, in our DFT code.

### The squeezed cell

Its vectors, as rows in Å, are:

```
 9.2472   0.0084   0.0088
-0.5078  12.9123  -0.0097
-0.9927  -1.4662  14.4192
```

It returned this stress in GPa, positive in tension:

```
-0.0954  -0.0006   0.0007
-0.0006  -0.0969   0.0003
 0.0007   0.0003  -0.0968
```

So its pressure is +0.0963 GPa from the relaxed cell's 0.0001, at a volume -1.20% from it. The largest force left on an atom is 4.4 meV/Å. Its displaced cells returned these forces in eV/Å, with the shifts in Å:

```
at rest
Na1 -0.00131 -0.00030 0.00076
Na2 -0.00015 0.00035 0.00050
Al1 0.00089 -0.00116 0.00120
Al2 -0.00054 0.00145 -0.00104
Al3 -0.00054 0.00016 -0.00016
Al4 0.00035 0.00036 -0.00110
Al5 -0.00115 -0.00047 0.00063
Al6 0.00112 0.00025 0.00023
Ti1 0.00027 0.00035 0.00066
Ti2 -0.00010 0.00058 -0.00026
Ti3 0.00116 0.00230 -0.00137
Ti4 -0.00037 0.00020 -0.00008
Ti5 0.00010 0.00043 0.00054
Ti6 -0.00053 0.00050 0.00014
Cl1 0.00058 -0.00048 0.00011
Cl2 -0.00017 0.00010 0.00002
Cl3 0.00024 0.00037 0.00038
Cl4 -0.00041 -0.00079 -0.00083
Cl5 -0.00046 0.00064 0.00021
Cl6 -0.00020 -0.00021 -0.00034
Cl7 -0.00201 -0.00227 -0.00250
Cl8 0.00002 0.00183 0.00129
Cl9 -0.00263 0.00295 0.00171
Cl10 0.00064 -0.00039 0.00056
Cl11 -0.00069 0.00014 -0.00061
Cl12 -0.00063 0.00150 -0.00215
Cl13 0.00013 -0.00058 -0.00001
Cl14 0.00023 0.00050 -0.00113
Cl15 0.00030 -0.00026 -0.00025
Cl16 0.00010 0.00013 0.00076
Cl17 0.00150 -0.00266 -0.00177
Cl18 0.00116 0.00024 0.00009
Cl19 0.00158 0.00030 0.00000
Cl20 0.00069 -0.00017 0.00085
Cl21 -0.00012 0.00032 0.00000
Cl22 0.00046 0.00045 0.00012
Cl23 0.00034 -0.00056 -0.00003
Cl24 -0.00008 -0.00023 0.00179
Cl25 0.00028 -0.00068 0.00087
Cl26 -0.00004 -0.00030 0.00040
Cl27 0.00018 0.00066 -0.00021
Cl28 -0.00032 0.00155 0.00121
Cl29 0.00001 -0.00006 -0.00001
Cl30 0.00026 -0.00004 0.00019
Cl31 -0.00084 -0.00032 -0.00099
Cl32 -0.00085 -0.00035 -0.00016
Cl33 -0.00021 -0.00009 -0.00114
Cl34 0.00063 0.00029 0.00011
Cl35 -0.00014 -0.00106 -0.00109
Cl36 -0.00112 -0.00120 -0.00032
Br1 0.00063 0.00011 0.00012
Br2 -0.00006 -0.00014 0.00044
Br3 0.00117 -0.00306 0.00293
Br4 -0.00080 -0.00023 -0.00049
Br5 0.00080 -0.00042 0.00045
Br6 0.00001 -0.00055 -0.00097
Br7 0.00088 0.00046 0.00055
Br8 -0.00023 -0.00047 -0.00086

Na1 moved by 0.01500 0.00001 0.00001
Na1 -0.03809 0.00366 -0.00293
Na2 -0.00075 0.00029 0.00040
Al1 0.01195 -0.00536 0.00448
Al2 0.00024 0.00177 -0.00122
Al3 0.00235 -0.00215 0.00416
Al4 0.00095 0.00066 -0.00108
Al5 0.00593 -0.00006 -0.00059
Al6 0.00254 0.00565 0.00001
Ti1 0.00047 0.00041 0.00076
Ti2 -0.00051 0.00073 -0.00055
Ti3 -0.00294 0.00504 -0.00438
Ti4 0.00019 -0.00013 0.00032
Ti5 -0.00096 0.00033 -0.00029
Ti6 -0.00100 0.00074 -0.00029
Cl1 0.00020 -0.00034 0.00025
Cl2 -0.00003 -0.00095 -0.00053
Cl3 0.00022 0.00033 0.00037
Cl4 -0.00059 0.00012 -0.00138
Cl5 -0.00229 0.00015 0.00078
Cl6 0.00007 -0.00120 0.00012
Cl7 -0.00114 -0.00146 -0.00185
Cl8 0.00374 -0.00271 0.00050
Cl9 -0.00129 0.00195 0.00094
Cl10 0.00091 -0.00038 0.00051
Cl11 -0.00082 0.00012 -0.00061
Cl12 -0.00227 0.00252 -0.00309
Cl13 0.00013 -0.00065 -0.00001
Cl14 -0.00025 -0.00002 -0.00058
Cl15 0.00030 -0.00026 -0.00028
Cl16 -0.00006 0.00011 0.00081
Cl17 0.00559 -0.00072 0.00260
Cl18 -0.00108 -0.00060 -0.00019
Cl19 0.00313 0.00403 -0.00504
Cl20 0.00052 0.00008 0.00044
Cl21 -0.00025 0.00056 -0.00107
Cl22 0.00048 0.00054 0.00013
Cl23 0.00604 0.00113 0.00717
Cl24 -0.00027 -0.00036 0.00194
Cl25 0.00046 -0.00077 0.00129
Cl26 0.00388 -0.00582 -0.00208
Cl27 0.00013 0.00037 -0.00030
Cl28 -0.00009 0.00140 0.00122
Cl29 -0.00035 -0.00005 0.00001
Cl30 0.00013 -0.00013 0.00016
Cl31 -0.00052 -0.00061 -0.00041
Cl32 -0.00072 -0.00008 -0.00002
Cl33 -0.00019 -0.00007 -0.00111
Cl34 -0.00056 0.00075 0.00087
Cl35 -0.00016 -0.00106 -0.00113
Cl36 -0.00220 -0.00199 -0.00037
Br1 0.00058 0.00011 0.00007
Br2 -0.00010 -0.00010 0.00053
Br3 0.00692 -0.00432 0.00135
Br4 -0.00064 -0.00031 -0.00022
Br5 0.00077 -0.00034 0.00067
Br6 0.00003 -0.00053 -0.00096
Br7 0.00149 0.00048 0.00053
Br8 -0.00021 -0.00049 -0.00088

Na1 moved by -0.01500 -0.00001 -0.00001
Na1 0.03513 -0.00419 0.00448
Na2 0.00045 0.00042 0.00060
Al1 -0.01006 0.00294 -0.00198
Al2 -0.00133 0.00113 -0.00085
Al3 -0.00343 0.00248 -0.00447
Al4 -0.00025 0.00007 -0.00112
Al5 -0.00824 -0.00084 0.00181
Al6 -0.00030 -0.00514 0.00045
Ti1 0.00007 0.00028 0.00056
Ti2 0.00031 0.00043 0.00003
Ti3 0.00527 -0.00044 0.00164
Ti4 -0.00092 0.00052 -0.00048
Ti5 0.00115 0.00054 0.00137
Ti6 -0.00005 0.00026 0.00056
Cl1 0.00095 -0.00063 -0.00002
Cl2 -0.00031 0.00114 0.00057
Cl3 0.00027 0.00042 0.00038
Cl4 -0.00022 -0.00169 -0.00028
Cl5 0.00137 0.00114 -0.00034
Cl6 -0.00047 0.00079 -0.00079
Cl7 -0.00288 -0.00308 -0.00315
Cl8 -0.00350 0.00610 0.00207
Cl9 -0.00397 0.00395 0.00249
Cl10 0.00038 -0.00040 0.00060
Cl11 -0.00056 0.00016 -0.00061
Cl12 0.00100 0.00048 -0.00122
Cl13 0.00013 -0.00051 -0.00001
Cl14 0.00070 0.00101 -0.00167
Cl15 0.00031 -0.00026 -0.00022
Cl16 0.00026 0.00016 0.00071
Cl17 -0.00233 -0.00456 -0.00585
Cl18 0.00340 0.00107 0.00036
Cl19 0.00023 -0.00326 0.00480
Cl20 0.00086 -0.00042 0.00125
Cl21 0.00000 0.00009 0.00107
Cl22 0.00044 0.00037 0.00010
Cl23 -0.00553 -0.00249 -0.00753
Cl24 0.00010 -0.00010 0.00164
Cl25 0.00011 -0.00058 0.00044
Cl26 -0.00411 0.00552 0.00288
Cl27 0.00024 0.00094 -0.00013
Cl28 -0.00055 0.00170 0.00120
Cl29 0.00037 -0.00007 -0.00002
Cl30 0.00038 0.00006 0.00022
Cl31 -0.00116 -0.00002 -0.00157
Cl32 -0.00098 -0.00062 -0.00030
Cl33 -0.00024 -0.00012 -0.00117
Cl34 0.00183 -0.00018 -0.00064
Cl35 -0.00012 -0.00107 -0.00104
Cl36 -0.00005 -0.00041 -0.00026
Br1 0.00068 0.00011 0.00017
Br2 -0.00001 -0.00018 0.00035
Br3 -0.00470 -0.00182 0.00472
Br4 -0.00097 -0.00014 -0.00076
Br5 0.00084 -0.00049 0.00022
Br6 -0.00001 -0.00057 -0.00099
Br7 0.00027 0.00045 0.00058
Br8 -0.00026 -0.00046 -0.00084

Na1 moved by -0.00059 0.01499 -0.00001
Na1 0.00413 -0.02500 -0.00022
Na2 -0.00023 0.00182 0.00055
Al1 -0.00486 -0.00749 -0.00421
Al2 -0.00084 0.00352 -0.00096
Al3 -0.00294 0.00372 -0.00676
Al4 0.00108 0.00246 -0.00017
Al5 0.00218 -0.00365 0.00129
Al6 0.00277 0.00434 0.00211
Ti1 0.00023 0.00084 0.00075
Ti2 -0.00014 0.00135 -0.00077
Ti3 0.00159 0.00172 -0.00325
Ti4 -0.00031 -0.00035 -0.00045
Ti5 0.00007 -0.00092 0.00127
Ti6 -0.00108 0.00180 0.00114
Cl1 0.00071 -0.00105 0.00011
Cl2 -0.00001 -0.00077 -0.00078
Cl3 0.00016 0.00009 0.00037
Cl4 -0.00050 -0.00267 -0.00021
Cl5 -0.00003 0.00228 -0.00094
Cl6 -0.00045 -0.00152 -0.00048
Cl7 -0.00162 -0.00186 -0.00210
Cl8 -0.00300 0.01155 0.00416
Cl9 -0.00313 0.00342 0.00234
Cl10 0.00068 -0.00044 0.00057
Cl11 -0.00064 0.00011 -0.00063
Cl12 -0.00001 0.00210 -0.00119
Cl13 0.00001 -0.00104 -0.00003
Cl14 -0.00003 0.00037 -0.00096
Cl15 0.00023 -0.00010 0.00004
Cl16 0.00026 -0.00037 0.00053
Cl17 0.00228 0.00097 0.00108
Cl18 0.00203 0.00059 0.00061
Cl19 0.00296 0.00352 -0.00455
Cl20 0.00069 -0.00012 0.00084
Cl21 0.00004 0.00044 0.00180
Cl22 0.00054 0.00075 0.00016
Cl23 0.00395 0.00108 0.00403
Cl24 -0.00030 -0.00084 0.00226
Cl25 0.00027 -0.00090 0.00081
Cl26 -0.00599 0.00793 0.00395
Cl27 -0.00043 -0.00040 -0.00090
Cl28 0.00031 0.00072 0.00088
Cl29 -0.00004 -0.00003 0.00004
Cl30 0.00020 -0.00038 0.00005
Cl31 -0.00111 0.00021 -0.00173
Cl32 -0.00061 0.00039 -0.00005
Cl33 -0.00001 -0.00004 -0.00134
Cl34 -0.00025 0.00130 0.00066
Cl35 0.00010 -0.00202 -0.00133
Cl36 -0.00171 -0.00217 -0.00046
Br1 0.00065 0.00005 0.00019
Br2 -0.00011 -0.00010 0.00053
Br3 0.00154 -0.00334 0.00281
Br4 -0.00060 -0.00044 -0.00011
Br5 0.00084 -0.00044 0.00039
Br6 -0.00025 -0.00095 -0.00127
Br7 0.00089 0.00048 0.00053
Br8 -0.00018 -0.00058 -0.00099

Na1 moved by 0.00059 -0.01499 0.00001
Na1 -0.00665 0.02433 0.00209
Na2 -0.00008 -0.00112 0.00046
Al1 0.00664 0.00523 0.00664
Al2 -0.00025 -0.00062 -0.00112
Al3 0.00183 -0.00337 0.00642
Al4 -0.00036 -0.00173 -0.00202
Al5 -0.00451 0.00272 -0.00003
Al6 -0.00056 -0.00381 -0.00169
Ti1 0.00031 -0.00015 0.00056
Ti2 -0.00006 -0.00019 0.00024
Ti3 0.00071 0.00293 0.00050
Ti4 -0.00042 0.00074 0.00029
Ti5 0.00012 0.00178 -0.00020
Ti6 0.00003 -0.00080 -0.00086
Cl1 0.00044 0.00008 0.00012
Cl2 -0.00033 0.00096 0.00082
Cl3 0.00033 0.00066 0.00039
Cl4 -0.00031 0.00110 -0.00144
Cl5 -0.00090 -0.00100 0.00137
Cl6 0.00007 0.00112 -0.00018
Cl7 -0.00240 -0.00268 -0.00290
Cl8 0.00348 -0.00836 -0.00165
Cl9 -0.00211 0.00246 0.00108
Cl10 0.00060 -0.00034 0.00054
Cl11 -0.00075 0.00018 -0.00059
Cl12 -0.00126 0.00089 -0.00311
Cl13 0.00026 -0.00012 0.00001
Cl14 0.00048 0.00062 -0.00129
Cl15 0.00038 -0.00042 -0.00054
Cl16 -0.00006 0.00063 0.00099
Cl17 0.00070 -0.00634 -0.00465
Cl18 0.00031 -0.00011 -0.00043
Cl19 0.00030 -0.00294 0.00447
Cl20 0.00069 -0.00022 0.00086
Cl21 -0.00029 0.00021 -0.00178
Cl22 0.00038 0.00016 0.00008
Cl23 -0.00339 -0.00226 -0.00420
Cl24 0.00014 0.00038 0.00132
Cl25 0.00030 -0.00045 0.00092
Cl26 0.00543 -0.00801 -0.00314
Cl27 0.00079 0.00170 0.00047
Cl28 -0.00094 0.00237 0.00154
Cl29 0.00007 -0.00010 -0.00006
Cl30 0.00031 0.00030 0.00033
Cl31 -0.00058 -0.00084 -0.00025
Cl32 -0.00109 -0.00109 -0.00027
Cl33 -0.00041 -0.00015 -0.00095
Cl34 0.00151 -0.00072 -0.00043
Cl35 -0.00039 -0.00011 -0.00084
Cl36 -0.00054 -0.00024 -0.00016
Br1 0.00062 0.00017 0.00006
Br2 -0.00001 -0.00017 0.00036
Br3 0.00083 -0.00278 0.00304
Br4 -0.00100 -0.00002 -0.00086
Br5 0.00076 -0.00040 0.00050
Br6 0.00027 -0.00016 -0.00067
Br7 0.00086 0.00045 0.00058
Br8 -0.00029 -0.00036 -0.00073

Na1 moved by -0.00102 -0.00151 0.01489
Na1 -0.00293 0.00055 -0.02481
Na2 -0.00020 0.00026 0.00004
Al1 0.00575 -0.00514 -0.00457
Al2 -0.00037 0.00216 -0.00132
Al3 -0.00014 -0.00175 -0.00156
Al4 0.00037 0.00011 -0.00235
Al5 -0.00774 0.00112 -0.00100
Al6 0.00163 0.00579 -0.00128
Ti1 0.00018 0.00033 0.00180
Ti2 -0.00013 0.00051 0.00119
Ti3 0.00320 -0.00165 0.00531
Ti4 -0.00049 0.00024 0.00182
Ti5 0.00004 0.00068 0.00347
Ti6 -0.00150 0.00174 0.00024
Cl1 0.00041 -0.00055 0.00023
Cl2 -0.00007 -0.00082 -0.00024
Cl3 0.00024 0.00038 0.00033
Cl4 -0.00021 -0.00033 -0.00052
Cl5 -0.00059 -0.00059 0.00276
Cl6 0.00010 -0.00106 0.00104
Cl7 -0.00281 -0.00312 -0.00372
Cl8 -0.00016 0.00354 0.00387
Cl9 -0.00323 0.00408 0.00166
Cl10 0.00063 -0.00037 0.00049
Cl11 -0.00065 0.00017 -0.00069
Cl12 -0.00088 0.00217 -0.00138
Cl13 0.00015 -0.00053 -0.00008
Cl14 0.00143 0.00157 -0.00235
Cl15 0.00058 -0.00064 -0.00108
Cl16 0.00007 0.00008 0.00073
Cl17 0.00449 0.00037 0.00569
Cl18 0.00254 0.00080 0.00039
Cl19 -0.00073 -0.00535 0.00711
Cl20 0.00041 0.00016 0.00010
Cl21 -0.00068 0.00120 -0.00005
Cl22 0.00046 0.00048 -0.00004
Cl23 0.00617 0.00065 0.00665
Cl24 -0.00018 -0.00043 0.00221
Cl25 0.00045 -0.00094 0.00147
Cl26 -0.00023 0.00001 0.00180
Cl27 0.00036 0.00090 0.00031
Cl28 0.00040 0.00066 0.00092
Cl29 0.00014 -0.00008 -0.00018
Cl30 0.00033 -0.00019 0.00058
Cl31 -0.00115 0.00006 -0.00224
Cl32 -0.00088 -0.00046 -0.00049
Cl33 -0.00007 -0.00004 -0.00129
Cl34 0.00148 -0.00017 -0.00029
Cl35 -0.00027 -0.00074 -0.00077
Cl36 -0.00193 -0.00221 -0.00030
Br1 0.00050 0.00036 -0.00037
Br2 0.00021 -0.00044 -0.00024
Br3 -0.00533 -0.00172 0.00486
Br4 -0.00110 0.00004 -0.00113
Br5 0.00116 -0.00086 -0.00072
Br6 -0.00010 -0.00073 -0.00108
Br7 0.00088 0.00046 0.00042
Br8 -0.00002 -0.00074 -0.00136

Na1 moved by 0.00102 0.00151 -0.01489
Na1 0.00016 -0.00124 0.02619
Na2 -0.00010 0.00044 0.00096
Al1 -0.00399 0.00281 0.00692
Al2 -0.00072 0.00074 -0.00076
Al3 -0.00094 0.00209 0.00131
Al4 0.00034 0.00062 0.00015
Al5 0.00545 -0.00205 0.00226
Al6 0.00061 -0.00527 0.00174
Ti1 0.00036 0.00036 -0.00048
Ti2 -0.00007 0.00066 -0.00171
Ti3 -0.00088 0.00625 -0.00800
Ti4 -0.00024 0.00016 -0.00198
Ti5 0.00015 0.00019 -0.00240
Ti6 0.00044 -0.00074 0.00003
Cl1 0.00075 -0.00042 0.00000
Cl2 -0.00027 0.00101 0.00027
Cl3 0.00025 0.00037 0.00043
Cl4 -0.00060 -0.00124 -0.00115
Cl5 -0.00033 0.00188 -0.00233
Cl6 -0.00050 0.00065 -0.00171
Cl7 -0.00121 -0.00142 -0.00128
Cl8 0.00017 0.00018 -0.00126
Cl9 -0.00202 0.00183 0.00176
Cl10 0.00065 -0.00041 0.00063
Cl11 -0.00074 0.00011 -0.00053
Cl12 -0.00039 0.00082 -0.00292
Cl13 0.00012 -0.00063 0.00006
Cl14 -0.00097 -0.00057 0.00009
Cl15 0.00003 0.00012 0.00058
Cl16 0.00013 0.00019 0.00078
Cl17 -0.00121 -0.00562 -0.00898
Cl18 -0.00023 -0.00033 -0.00022
Cl19 0.00428 0.00621 -0.00739
Cl20 0.00096 -0.00050 0.00160
Cl21 0.00045 -0.00057 0.00005
Cl22 0.00045 0.00042 0.00028
Cl23 -0.00572 -0.00197 -0.00683
Cl24 0.00001 -0.00003 0.00136
Cl25 0.00012 -0.00042 0.00027
Cl26 0.00019 -0.00067 -0.00103
Cl27 0.00000 0.00041 -0.00073
Cl28 -0.00104 0.00243 0.00149
Cl29 -0.00011 -0.00004 0.00016
Cl30 0.00018 0.00012 -0.00019
Cl31 -0.00053 -0.00069 0.00026
Cl32 -0.00083 -0.00025 0.00018
Cl33 -0.00035 -0.00014 -0.00100
Cl34 -0.00021 0.00074 0.00051
Cl35 -0.00001 -0.00138 -0.00141
Cl36 -0.00031 -0.00020 -0.00033
Br1 0.00076 -0.00014 0.00061
Br2 -0.00033 0.00017 0.00112
Br3 0.00738 -0.00444 0.00130
Br4 -0.00051 -0.00050 0.00016
Br5 0.00045 0.00003 0.00161
Br6 0.00012 -0.00038 -0.00086
Br7 0.00087 0.00047 0.00068
Br8 -0.00044 -0.00021 -0.00035

Na2 moved by 0.01500 0.00001 0.00001
Na1 -0.00191 -0.00040 0.00066
Na2 -0.03784 0.00205 -0.00610
Al1 0.00144 -0.00071 0.00127
Al2 0.00688 0.00168 -0.00187
Al3 0.00087 0.00551 -0.00046
Al4 0.01130 -0.00289 0.00309
Al5 -0.00038 -0.00011 0.00042
Al6 0.00411 -0.00263 0.00456
Ti1 0.00068 0.00006 0.00098
Ti2 -0.00122 0.00055 -0.00101
Ti3 0.00069 0.00252 -0.00160
Ti4 -0.00015 0.00024 0.00005
Ti5 -0.00034 0.00059 0.00025
Ti6 -0.00407 0.00274 -0.00421
Cl1 0.00188 0.00299 -0.00468
Cl2 -0.00030 0.00054 -0.00122
Cl3 0.00027 0.00048 0.00039
Cl4 0.00567 0.00154 0.00689
Cl5 -0.00064 0.00048 0.00036
Cl6 0.00411 -0.00583 -0.00365
Cl7 -0.00199 -0.00226 -0.00249
Cl8 -0.00003 0.00153 0.00117
Cl9 -0.00238 0.00284 0.00167
Cl10 0.00133 -0.00037 0.00046
Cl11 -0.00100 0.00015 -0.00062
Cl12 -0.00080 0.00133 -0.00217
Cl13 0.00023 -0.00038 0.00010
Cl14 0.00026 0.00053 -0.00111
Cl15 0.00031 -0.00027 -0.00028
Cl16 -0.00120 0.00065 0.00148
Cl17 0.00150 -0.00271 -0.00185
Cl18 0.00012 -0.00055 0.00008
Cl19 0.00122 0.00042 0.00017
Cl20 0.00063 -0.00015 0.00078
Cl21 -0.00001 -0.00072 -0.00057
Cl22 0.00044 0.00040 0.00011
Cl23 0.00017 0.00039 -0.00056
Cl24 -0.00203 -0.00059 0.00239
Cl25 0.00558 -0.00103 0.00100
Cl26 0.00027 -0.00126 0.00095
Cl27 0.00374 -0.00374 -0.00032
Cl28 0.00070 0.00055 0.00079
Cl29 -0.00011 -0.00008 -0.00001
Cl30 -0.00125 0.00078 -0.00098
Cl31 -0.00067 -0.00047 -0.00069
Cl32 -0.00084 -0.00037 -0.00016
Cl33 -0.00077 -0.00045 -0.00055
Cl34 0.00048 0.00025 0.00016
Cl35 0.00470 0.00173 0.00404
Cl36 -0.00344 -0.00205 -0.00069
Br1 0.00057 0.00033 -0.00012
Br2 -0.00011 -0.00004 0.00070
Br3 0.00131 -0.00317 0.00322
Br4 -0.00047 -0.00059 -0.00001
Br5 0.00078 -0.00040 0.00050
Br6 0.00078 0.00037 -0.00033
Br7 0.00114 0.00047 0.00053
Br8 -0.00022 -0.00047 -0.00091

Na2 moved by -0.01500 -0.00001 -0.00001
Na1 -0.00071 -0.00020 0.00086
Na2 0.03716 -0.00130 0.00704
Al1 0.00035 -0.00162 0.00114
Al2 -0.00797 0.00125 -0.00025
Al3 -0.00196 -0.00517 0.00013
Al4 -0.01049 0.00355 -0.00517
Al5 -0.00192 -0.00082 0.00085
Al6 -0.00187 0.00314 -0.00409
Ti1 -0.00014 0.00063 0.00034
Ti2 0.00102 0.00061 0.00048
Ti3 0.00164 0.00209 -0.00113
Ti4 -0.00058 0.00015 -0.00020
Ti5 0.00053 0.00028 0.00082
Ti6 0.00301 -0.00173 0.00448
Cl1 -0.00051 -0.00380 0.00466
Cl2 -0.00004 -0.00035 0.00126
Cl3 0.00022 0.00027 0.00036
Cl4 -0.00666 -0.00338 -0.00886
Cl5 -0.00028 0.00080 0.00007
Cl6 -0.00466 0.00574 0.00301
Cl7 -0.00203 -0.00228 -0.00252
Cl8 0.00007 0.00213 0.00141
Cl9 -0.00287 0.00306 0.00176
Cl10 -0.00004 -0.00042 0.00065
Cl11 -0.00038 0.00013 -0.00060
Cl12 -0.00047 0.00167 -0.00213
Cl13 0.00003 -0.00077 -0.00012
Cl14 0.00019 0.00047 -0.00115
Cl15 0.00030 -0.00025 -0.00022
Cl16 0.00140 -0.00038 0.00003
Cl17 0.00149 -0.00262 -0.00169
Cl18 0.00220 0.00102 0.00009
Cl19 0.00194 0.00019 -0.00016
Cl20 0.00075 -0.00019 0.00092
Cl21 -0.00024 0.00136 0.00057
Cl22 0.00048 0.00050 0.00013
Cl23 0.00051 -0.00150 0.00051
Cl24 0.00187 0.00013 0.00119
Cl25 -0.00510 -0.00039 0.00092
Cl26 -0.00036 0.00065 -0.00014
Cl27 -0.00316 0.00480 -0.00007
Cl28 -0.00134 0.00255 0.00163
Cl29 0.00014 -0.00004 -0.00001
Cl30 0.00177 -0.00086 0.00137
Cl31 -0.00102 -0.00016 -0.00129
Cl32 -0.00087 -0.00034 -0.00016
Cl33 0.00035 0.00027 -0.00173
Cl34 0.00078 0.00032 0.00007
Cl35 -0.00471 -0.00376 -0.00591
Cl36 0.00119 -0.00036 0.00006
Br1 0.00070 -0.00011 0.00036
Br2 0.00000 -0.00024 0.00018
Br3 0.00102 -0.00294 0.00264
Br4 -0.00114 0.00013 -0.00096
Br5 0.00083 -0.00043 0.00040
Br6 -0.00076 -0.00147 -0.00162
Br7 0.00062 0.00046 0.00058
Br8 -0.00025 -0.00048 -0.00081

Na2 moved by -0.00059 0.01499 -0.00001
Na1 -0.00135 0.00117 0.00082
Na2 0.00313 -0.02620 -0.00240
Al1 0.00163 0.00077 0.00219
Al2 0.00251 -0.00168 -0.00043
Al3 0.00105 0.00437 0.00153
Al4 -0.00440 -0.00779 -0.00606
Al5 -0.00145 0.00160 0.00062
Al6 -0.00185 0.00450 -0.00628
Ti1 0.00036 -0.00032 0.00030
Ti2 -0.00003 -0.00086 0.00045
Ti3 0.00066 0.00355 -0.00048
Ti4 -0.00035 0.00074 0.00002
Ti5 0.00013 0.00125 -0.00009
Ti6 -0.00120 0.00094 -0.00303
Cl1 0.00181 0.00233 -0.00393
Cl2 0.00023 0.00000 0.00208
Cl3 0.00035 0.00075 0.00042
Cl4 0.00388 0.00119 0.00397
Cl5 -0.00069 -0.00003 0.00071
Cl6 -0.00645 0.00831 0.00442
Cl7 -0.00225 -0.00262 -0.00281
Cl8 -0.00063 0.00092 0.00056
Cl9 -0.00208 0.00227 0.00131
Cl10 0.00060 -0.00035 0.00051
Cl11 -0.00079 0.00018 -0.00056
Cl12 -0.00063 0.00115 -0.00229
Cl13 0.00037 0.00025 0.00008
Cl14 0.00034 0.00052 -0.00125
Cl15 0.00035 -0.00037 -0.00041
Cl16 -0.00080 0.00118 0.00133
Cl17 0.00170 -0.00349 -0.00208
Cl18 0.00054 -0.00072 -0.00001
Cl19 0.00172 -0.00025 0.00001
Cl20 0.00072 -0.00026 0.00094
Cl21 0.00002 -0.00053 -0.00075
Cl22 0.00038 0.00015 0.00010
Cl23 0.00027 -0.00254 0.00059
Cl24 0.00031 0.00131 0.00070
Cl25 0.00225 -0.00074 0.00091
Cl26 -0.00025 -0.00157 0.00039
Cl27 -0.00272 0.01055 0.00152
Cl28 -0.00043 0.00150 0.00144
Cl29 0.00002 -0.00011 -0.00002
Cl30 0.00067 0.00094 0.00102
Cl31 -0.00065 -0.00064 -0.00048
Cl32 -0.00099 -0.00080 -0.00018
Cl33 -0.00061 -0.00032 -0.00075
Cl34 0.00077 -0.00020 -0.00008
Cl35 0.00145 0.00384 0.00275
Cl36 -0.00015 -0.00080 0.00023
Br1 0.00063 0.00017 0.00011
Br2 -0.00002 -0.00015 0.00036
Br3 0.00126 -0.00325 0.00301
Br4 -0.00113 0.00029 -0.00110
Br5 0.00074 -0.00037 0.00056
Br6 0.00050 0.00009 -0.00044
Br7 0.00086 0.00044 0.00056
Br8 -0.00033 -0.00028 -0.00058

Na2 moved by 0.00059 -0.01499 0.00001
Na1 -0.00127 -0.00178 0.00070
Na2 -0.00324 0.02682 0.00349
Al1 0.00016 -0.00309 0.00023
Al2 -0.00362 0.00459 -0.00164
Al3 -0.00216 -0.00401 -0.00190
Al4 0.00509 0.00858 0.00387
Al5 -0.00085 -0.00252 0.00064
Al6 0.00405 -0.00397 0.00673
Ti1 0.00018 0.00101 0.00102
Ti2 -0.00018 0.00203 -0.00097
Ti3 0.00167 0.00106 -0.00224
Ti4 -0.00038 -0.00034 -0.00017
Ti5 0.00007 -0.00038 0.00116
Ti6 0.00012 0.00009 0.00328
Cl1 -0.00056 -0.00332 0.00409
Cl2 -0.00057 0.00019 -0.00202
Cl3 0.00014 0.00000 0.00034
Cl4 -0.00484 -0.00284 -0.00578
Cl5 -0.00024 0.00131 -0.00028
Cl6 0.00556 -0.00817 -0.00501
Cl7 -0.00176 -0.00191 -0.00219
Cl8 0.00065 0.00272 0.00201
Cl9 -0.00318 0.00363 0.00212
Cl10 0.00069 -0.00043 0.00061
Cl11 -0.00060 0.00011 -0.00066
Cl12 -0.00064 0.00185 -0.00202
Cl13 -0.00011 -0.00141 -0.00010
Cl14 0.00012 0.00048 -0.00101
Cl15 0.00026 -0.00015 -0.00009
Cl16 0.00100 -0.00091 0.00018
Cl17 0.00129 -0.00184 -0.00146
Cl18 0.00178 0.00119 0.00018
Cl19 0.00144 0.00086 0.00000
Cl20 0.00066 -0.00009 0.00076
Cl21 -0.00027 0.00117 0.00076
Cl22 0.00054 0.00075 0.00013
Cl23 0.00042 0.00142 -0.00064
Cl24 -0.00047 -0.00177 0.00287
Cl25 -0.00168 -0.00060 0.00086
Cl26 0.00018 0.00097 0.00043
Cl27 0.00352 -0.00969 -0.00193
Cl28 -0.00021 0.00158 0.00097
Cl29 0.00001 -0.00002 0.00001
Cl30 -0.00016 -0.00102 -0.00063
Cl31 -0.00103 0.00000 -0.00150
Cl32 -0.00071 0.00009 -0.00014
Cl33 0.00018 0.00014 -0.00153
Cl34 0.00049 0.00078 0.00031
Cl35 -0.00172 -0.00602 -0.00491
Cl36 -0.00208 -0.00160 -0.00086
Br1 0.00063 0.00004 0.00014
Br2 -0.00010 -0.00012 0.00053
Br3 0.00107 -0.00286 0.00285
Br4 -0.00047 -0.00074 0.00013
Br5 0.00087 -0.00046 0.00034
Br6 -0.00048 -0.00119 -0.00150
Br7 0.00089 0.00049 0.00055
Br8 -0.00013 -0.00066 -0.00113

Na2 moved by -0.00102 -0.00151 0.01489
Na1 -0.00137 -0.00040 0.00030
Na2 -0.00432 -0.00028 -0.02435
Al1 0.00084 -0.00118 -0.00011
Al2 -0.00671 0.00291 -0.00331
Al3 -0.00002 0.00565 -0.00168
Al4 0.00607 -0.00334 -0.00498
Al5 -0.00095 0.00024 0.00023
Al6 0.00189 -0.00195 -0.00302
Ti1 0.00019 0.00037 0.00243
Ti2 -0.00017 0.00075 0.00273
Ti3 0.00051 0.00307 -0.00078
Ti4 -0.00045 0.00017 0.00111
Ti5 0.00002 0.00033 0.00187
Ti6 0.00177 -0.00352 0.00784
Cl1 -0.00139 -0.00547 0.00651
Cl2 -0.00118 0.00152 0.00022
Cl3 0.00026 0.00040 0.00024
Cl4 0.00587 0.00105 0.00604
Cl5 -0.00053 0.00041 0.00065
Cl6 -0.00118 0.00115 0.00218
Cl7 -0.00215 -0.00243 -0.00269
Cl8 0.00021 0.00198 0.00183
Cl9 -0.00211 0.00240 0.00141
Cl10 0.00064 -0.00043 0.00031
Cl11 -0.00064 0.00013 -0.00075
Cl12 -0.00056 0.00125 -0.00179
Cl13 0.00015 -0.00059 -0.00033
Cl14 0.00036 0.00058 -0.00127
Cl15 0.00051 -0.00052 -0.00081
Cl16 0.00086 -0.00024 0.00050
Cl17 0.00137 -0.00241 -0.00141
Cl18 0.00033 -0.00076 0.00015
Cl19 0.00139 0.00025 0.00017
Cl20 0.00055 0.00010 0.00035
Cl21 -0.00005 -0.00059 -0.00024
Cl22 0.00046 0.00045 0.00006
Cl23 0.00050 -0.00016 0.00050
Cl24 -0.00045 -0.00132 0.00433
Cl25 -0.00561 -0.00031 0.00090
Cl26 0.00031 -0.00119 0.00179
Cl27 0.00043 0.00131 0.00192
Cl28 -0.00112 0.00284 0.00126
Cl29 0.00007 -0.00002 -0.00010
Cl30 -0.00009 0.00052 0.00061
Cl31 -0.00109 0.00004 -0.00164
Cl32 -0.00085 -0.00037 -0.00022
Cl33 0.00098 0.00068 -0.00239
Cl34 0.00059 0.00023 0.00013
Cl35 0.00351 0.00282 0.00606
Cl36 0.00023 -0.00059 0.00021
Br1 0.00039 0.00048 -0.00057
Br2 0.00031 -0.00062 -0.00075
Br3 0.00123 -0.00319 0.00316
Br4 -0.00117 0.00024 -0.00168
Br5 0.00104 -0.00068 -0.00018
Br6 -0.00066 -0.00138 -0.00190
Br7 0.00092 0.00049 0.00051
Br8 0.00005 -0.00087 -0.00160

Na2 moved by 0.00102 0.00151 -0.01489
Na1 -0.00126 -0.00020 0.00122
Na2 0.00388 0.00101 0.02521
Al1 0.00095 -0.00115 0.00251
Al2 0.00564 -0.00001 0.00124
Al3 -0.00106 -0.00529 0.00135
Al4 -0.00538 0.00406 0.00273
Al5 -0.00136 -0.00116 0.00103
Al6 0.00034 0.00246 0.00356
Ti1 0.00035 0.00033 -0.00111
Ti2 -0.00004 0.00042 -0.00327
Ti3 0.00181 0.00154 -0.00195
Ti4 -0.00028 0.00023 -0.00127
Ti5 0.00017 0.00054 -0.00080
Ti6 -0.00283 0.00449 -0.00752
Cl1 0.00289 0.00471 -0.00651
Cl2 0.00085 -0.00135 -0.00020
Cl3 0.00023 0.00034 0.00052
Cl4 -0.00693 -0.00285 -0.00781
Cl5 -0.00040 0.00087 -0.00023
Cl6 0.00083 -0.00160 -0.00291
Cl7 -0.00187 -0.00211 -0.00231
Cl8 -0.00017 0.00168 0.00074
Cl9 -0.00315 0.00350 0.00202
Cl10 0.00065 -0.00035 0.00080
Cl11 -0.00074 0.00016 -0.00047
Cl12 -0.00070 0.00175 -0.00251
Cl13 0.00011 -0.00057 0.00031
Cl14 0.00009 0.00042 -0.00099
Cl15 0.00010 0.00000 0.00031
Cl16 -0.00066 0.00050 0.00101
Cl17 0.00162 -0.00291 -0.00213
Cl18 0.00199 0.00123 0.00002
Cl19 0.00177 0.00035 -0.00016
Cl20 0.00083 -0.00044 0.00135
Cl21 -0.00019 0.00123 0.00024
Cl22 0.00046 0.00045 0.00017
Cl23 0.00018 -0.00095 -0.00056
Cl24 0.00028 0.00087 -0.00076
Cl25 0.00591 -0.00118 0.00112
Cl26 -0.00039 0.00058 -0.00097
Cl27 -0.00009 0.00006 -0.00233
Cl28 0.00047 0.00026 0.00116
Cl29 -0.00004 -0.00010 0.00008
Cl30 0.00062 -0.00060 -0.00021
Cl31 -0.00060 -0.00067 -0.00034
Cl32 -0.00085 -0.00034 -0.00010
Cl33 -0.00140 -0.00086 0.00010
Cl34 0.00067 0.00035 0.00009
Cl35 -0.00350 -0.00483 -0.00803
Cl36 -0.00248 -0.00181 -0.00085
Br1 0.00088 -0.00026 0.00082
Br2 -0.00043 0.00034 0.00164
Br3 0.00110 -0.00293 0.00271
Br4 -0.00044 -0.00069 0.00071
Br5 0.00057 -0.00016 0.00107
Br6 0.00067 0.00028 -0.00005
Br7 0.00083 0.00044 0.00059
Br8 -0.00051 -0.00008 -0.00012

Al1 moved by 0.01500 0.00001 0.00001
Na1 0.00963 -0.00559 0.00583
Na2 0.00040 0.00111 0.00056
Al1 -0.24634 0.06880 -0.08043
Al2 -0.00434 0.00084 -0.00086
Al3 0.00288 0.00175 -0.00044
Al4 -0.00083 -0.00028 -0.00058
Al5 -0.01878 0.00931 -0.01911
Al6 0.00411 -0.00093 0.00048
Ti1 0.00126 -0.00055 0.00187
Ti2 0.00028 0.00069 -0.00060
Ti3 0.00990 0.00044 -0.00311
Ti4 -0.00039 0.00182 -0.00147
Ti5 0.00114 -0.00095 0.00192
Ti6 0.00119 -0.00116 -0.00039
Cl1 0.00236 -0.00154 -0.00033
Cl2 -0.00057 0.00020 -0.00006
Cl3 0.00041 0.00098 0.00036
Cl4 -0.00100 -0.00165 -0.00098
Cl5 0.04932 0.01488 -0.01001
Cl6 -0.00153 0.00001 -0.00067
Cl7 -0.00300 -0.00288 -0.00248
Cl8 0.06736 0.04774 0.06278
Cl9 -0.00634 0.00475 0.00416
Cl10 0.00037 -0.00042 0.00057
Cl11 -0.00145 0.00012 -0.00059
Cl12 0.07447 -0.06592 0.06959
Cl13 0.00010 -0.00068 -0.00002
Cl14 -0.00157 -0.00050 0.00000
Cl15 0.00014 -0.00008 0.00027
Cl16 0.00062 0.00008 0.00063
Cl17 0.05672 -0.06604 -0.03457
Cl18 -0.00021 -0.00428 0.00209
Cl19 0.00812 0.00061 -0.00068
Cl20 0.00126 -0.00099 0.00190
Cl21 -0.00072 0.00028 0.00039
Cl22 0.00025 -0.00040 0.00009
Cl23 -0.00164 -0.00004 -0.00028
Cl24 0.00058 -0.00010 0.00168
Cl25 0.00004 -0.00040 0.00029
Cl26 -0.00161 -0.00033 -0.00015
Cl27 0.00039 0.00086 -0.00029
Cl28 -0.00129 0.00264 0.00154
Cl29 -0.00009 -0.00012 -0.00002
Cl30 0.00055 0.00026 0.00002
Cl31 -0.00147 0.00067 -0.00249
Cl32 -0.00059 0.00014 -0.00010
Cl33 -0.00071 -0.00032 -0.00081
Cl34 0.00142 0.00065 0.00549
Cl35 0.00049 -0.00109 -0.00097
Cl36 -0.00070 -0.00009 -0.00027
Br1 0.00004 0.00034 -0.00074
Br2 -0.00013 -0.00005 0.00065
Br3 -0.00064 -0.00133 0.00166
Br4 -0.00080 -0.00032 -0.00040
Br5 0.00081 -0.00050 0.00032
Br6 0.00017 -0.00022 -0.00072
Br7 0.00013 0.00042 0.00051
Br8 -0.00017 -0.00067 -0.00108

Al1 moved by -0.01500 -0.00001 -0.00001
Na1 -0.01238 0.00507 -0.00440
Na2 -0.00070 -0.00041 0.00045
Al1 0.24754 -0.07043 0.08361
Al2 0.00324 0.00205 -0.00121
Al3 -0.00396 -0.00142 0.00012
Al4 0.00153 0.00101 -0.00162
Al5 0.01645 -0.01022 0.02032
Al6 -0.00185 0.00142 -0.00003
Ti1 -0.00072 0.00124 -0.00056
Ti2 -0.00048 0.00047 0.00007
Ti3 -0.00760 0.00419 0.00046
Ti4 -0.00035 -0.00143 0.00131
Ti5 -0.00094 0.00181 -0.00084
Ti6 -0.00223 0.00215 0.00066
Cl1 -0.00120 0.00057 0.00056
Cl2 0.00022 -0.00001 0.00010
Cl3 0.00008 -0.00024 0.00040
Cl4 0.00018 0.00007 -0.00068
Cl5 -0.04846 -0.01213 0.00875
Cl6 0.00113 -0.00041 0.00000
Cl7 -0.00103 -0.00167 -0.00254
Cl8 -0.06879 -0.04622 -0.06322
Cl9 0.00114 0.00116 -0.00079
Cl10 0.00091 -0.00036 0.00054
Cl11 0.00007 0.00016 -0.00063
Cl12 -0.07470 0.06625 -0.07106
Cl13 0.00017 -0.00048 0.00000
Cl14 0.00204 0.00151 -0.00227
Cl15 0.00047 -0.00044 -0.00078
Cl16 -0.00042 0.00018 0.00088
Cl17 -0.05437 0.06323 0.03227
Cl18 0.00252 0.00476 -0.00191
Cl19 -0.00496 -0.00001 0.00069
Cl20 0.00012 0.00065 -0.00020
Cl21 0.00047 0.00037 -0.00038
Cl22 0.00067 0.00130 0.00015
Cl23 0.00232 -0.00108 0.00024
Cl24 -0.00074 -0.00036 0.00189
Cl25 0.00053 -0.00095 0.00144
Cl26 0.00153 -0.00028 0.00097
Cl27 -0.00003 0.00045 -0.00014
Cl28 0.00064 0.00046 0.00088
Cl29 0.00012 0.00000 0.00001
Cl30 -0.00004 -0.00033 0.00036
Cl31 -0.00021 -0.00129 0.00051
Cl32 -0.00111 -0.00085 -0.00022
Cl33 0.00028 0.00014 -0.00147
Cl34 -0.00015 -0.00008 -0.00525
Cl35 -0.00077 -0.00104 -0.00120
Cl36 -0.00155 -0.00230 -0.00035
Br1 0.00123 -0.00012 0.00098
Br2 0.00001 -0.00022 0.00023
Br3 0.00295 -0.00477 0.00418
Br4 -0.00080 -0.00013 -0.00058
Br5 0.00080 -0.00033 0.00056
Br6 -0.00015 -0.00088 -0.00122
Br7 0.00162 0.00051 0.00059
Br8 -0.00029 -0.00028 -0.00063

Al1 moved by -0.00059 0.01499 -0.00001
Na1 -0.00589 -0.00663 -0.00439
Na2 0.00027 0.00227 0.00072
Al1 0.08172 -0.26748 -0.01521
Al2 -0.00149 0.00486 0.00032
Al3 0.00120 0.00270 -0.00222
Al4 -0.00052 0.00671 -0.00082
Al5 -0.00408 0.00557 -0.01387
Al6 0.00018 -0.00196 0.00254
Ti1 -0.00041 0.00203 -0.00107
Ti2 -0.00021 0.00191 -0.00027
Ti3 -0.00068 -0.00759 -0.00139
Ti4 0.00057 -0.00277 0.00151
Ti5 0.00054 -0.00210 0.00134
Ti6 -0.00211 0.00450 0.00106
Cl1 0.00087 -0.00124 -0.00014
Cl2 0.00018 0.00001 -0.00073
Cl3 -0.00007 -0.00072 0.00039
Cl4 -0.00081 -0.00231 -0.00075
Cl5 0.02053 0.01591 -0.00837
Cl6 -0.00040 -0.00042 -0.00119
Cl7 0.00009 -0.00003 -0.00171
Cl8 0.04128 0.05557 0.05212
Cl9 -0.00537 0.00712 0.00346
Cl10 0.00076 -0.00045 0.00054
Cl11 -0.00010 0.00011 -0.00063
Cl12 -0.06719 0.08247 -0.07356
Cl13 -0.00009 -0.00138 -0.00006
Cl14 0.00167 0.00172 -0.00192
Cl15 0.00034 -0.00028 -0.00031
Cl16 0.00045 -0.00075 0.00012
Cl17 -0.06720 0.11345 0.05583
Cl18 -0.00007 -0.00136 0.00077
Cl19 0.00330 0.00037 0.00263
Cl20 -0.00013 0.00110 -0.00104
Cl21 -0.00045 0.00024 0.00070
Cl22 0.00088 0.00199 0.00032
Cl23 -0.00104 0.00183 -0.00030
Cl24 -0.00022 -0.00130 0.00230
Cl25 0.00050 -0.00141 0.00183
Cl26 -0.00019 -0.00115 0.00127
Cl27 -0.00015 -0.00154 -0.00092
Cl28 0.00121 -0.00043 0.00056
Cl29 -0.00052 0.00002 0.00005
Cl30 0.00081 -0.00189 0.00078
Cl31 -0.00141 0.00068 -0.00232
Cl32 -0.00039 0.00093 0.00000
Cl33 0.00001 -0.00008 -0.00135
Cl34 0.00034 0.00117 0.00414
Cl35 0.00068 -0.00395 -0.00165
Cl36 -0.00031 -0.00187 -0.00052
Br1 0.00128 -0.00023 0.00116
Br2 -0.00001 -0.00028 0.00022
Br3 0.00222 -0.00152 0.00122
Br4 -0.00063 -0.00043 -0.00019
Br5 0.00080 -0.00024 0.00063
Br6 -0.00067 -0.00156 -0.00167
Br7 0.00053 0.00045 0.00054
Br8 -0.00041 -0.00034 -0.00051

Al1 moved by 0.00059 -0.01499 0.00001
Na1 0.00325 0.00599 0.00591
Na2 -0.00058 -0.00157 0.00028
Al1 -0.07755 0.26147 0.01270
Al2 0.00039 -0.00197 -0.00241
Al3 -0.00229 -0.00238 0.00190
Al4 0.00124 -0.00601 -0.00139
Al5 0.00189 -0.00655 0.01516
Al6 0.00209 0.00247 -0.00207
Ti1 0.00095 -0.00134 0.00238
Ti2 0.00001 -0.00074 -0.00025
Ti3 0.00300 0.01222 -0.00134
Ti4 -0.00130 0.00316 -0.00166
Ti5 -0.00035 0.00296 -0.00026
Ti6 0.00107 -0.00351 -0.00079
Cl1 0.00029 0.00027 0.00037
Cl2 -0.00053 0.00018 0.00077
Cl3 0.00056 0.00146 0.00037
Cl4 -0.00001 0.00074 -0.00091
Cl5 -0.02086 -0.01442 0.00822
Cl6 0.00000 0.00000 0.00052
Cl7 -0.00410 -0.00450 -0.00330
Cl8 -0.04265 -0.05205 -0.05109
Cl9 0.00015 -0.00124 -0.00005
Cl10 0.00053 -0.00033 0.00057
Cl11 -0.00129 0.00018 -0.00059
Cl12 0.06897 -0.08099 0.07264
Cl13 0.00036 0.00022 0.00004
Cl14 -0.00122 -0.00072 -0.00034
Cl15 0.00027 -0.00024 -0.00019
Cl16 -0.00025 0.00102 0.00140
Cl17 0.06548 -0.11361 -0.05571
Cl18 0.00239 0.00187 -0.00060
Cl19 -0.00016 0.00024 -0.00259
Cl20 0.00150 -0.00144 0.00272
Cl21 0.00020 0.00041 -0.00070
Cl22 0.00004 -0.00108 -0.00009
Cl23 0.00171 -0.00294 0.00025
Cl24 0.00006 0.00084 0.00129
Cl25 0.00007 0.00006 -0.00010
Cl26 0.00012 0.00055 -0.00046
Cl27 0.00052 0.00285 0.00051
Cl28 -0.00186 0.00353 0.00187
Cl29 0.00055 -0.00014 -0.00007
Cl30 -0.00030 0.00182 -0.00040
Cl31 -0.00027 -0.00131 0.00033
Cl32 -0.00131 -0.00163 -0.00032
Cl33 -0.00044 -0.00011 -0.00093
Cl34 0.00091 -0.00060 -0.00393
Cl35 -0.00097 0.00184 -0.00052
Cl36 -0.00196 -0.00053 -0.00010
Br1 -0.00002 0.00046 -0.00092
Br2 -0.00011 0.00001 0.00066
Br3 0.00010 -0.00460 0.00464
Br4 -0.00097 -0.00002 -0.00079
Br5 0.00080 -0.00060 0.00026
Br6 0.00069 0.00046 -0.00027
Br7 0.00122 0.00048 0.00057
Br8 -0.00005 -0.00061 -0.00120

Al1 moved by -0.00102 -0.00151 0.01489
Na1 0.00157 -0.00456 -0.00513
Na2 -0.00017 0.00108 -0.00073
Al1 -0.07183 0.00503 -0.23145
Al2 -0.00119 0.00499 -0.00163
Al3 -0.00368 -0.00168 0.00008
Al4 0.00096 -0.00031 -0.00407
Al5 0.00174 -0.01307 0.02053
Al6 0.00038 0.00395 -0.00035
Ti1 0.00080 -0.00029 0.00474
Ti2 -0.00001 0.00071 0.00244
Ti3 -0.00127 0.00459 0.00152
Ti4 0.00016 0.00086 0.00500
Ti5 0.00069 -0.00003 0.00573
Ti6 -0.00175 0.00174 -0.00037
Cl1 0.00106 -0.00155 0.00012
Cl2 0.00022 -0.00072 -0.00066
Cl3 0.00034 0.00077 0.00023
Cl4 0.00015 0.00002 -0.00064
Cl5 -0.02832 -0.01217 0.01932
Cl6 -0.00072 -0.00151 0.00124
Cl7 -0.00223 -0.00274 -0.00349
Cl8 0.05277 0.04808 0.07546
Cl9 -0.00031 0.00202 0.00016
Cl10 0.00054 -0.00039 0.00042
Cl11 -0.00116 0.00018 -0.00076
Cl12 0.07133 -0.07317 0.08928
Cl13 0.00011 -0.00065 -0.00019
Cl14 0.00015 0.00035 -0.00136
Cl15 0.00103 -0.00119 -0.00232
Cl16 0.00032 -0.00046 0.00020
Cl17 -0.02706 0.04271 0.03779
Cl18 0.00330 0.00381 -0.00127
Cl19 -0.00145 0.00308 -0.00186
Cl20 0.00003 0.00060 -0.00121
Cl21 0.00028 0.00061 -0.00052
Cl22 0.00033 0.00007 -0.00044
Cl23 0.00019 -0.00217 -0.00042
Cl24 -0.00031 -0.00110 0.00332
Cl25 0.00060 -0.00114 0.00204
Cl26 0.00139 0.00026 0.00140
Cl27 0.00036 0.00100 0.00086
Cl28 0.00042 0.00063 0.00092
Cl29 -0.00030 -0.00014 -0.00033
Cl30 0.00037 -0.00028 0.00113
Cl31 -0.00188 0.00100 -0.00347
Cl32 -0.00089 -0.00023 -0.00058
Cl33 -0.00013 -0.00001 -0.00122
Cl34 0.00131 0.00023 -0.00429
Cl35 -0.00010 -0.00042 -0.00016
Cl36 -0.00105 -0.00253 -0.00001
Br1 -0.00026 0.00075 -0.00168
Br2 0.00040 -0.00070 -0.00078
Br3 0.00167 -0.00348 0.00374
Br4 -0.00128 0.00028 -0.00170
Br5 0.00143 -0.00129 -0.00164
Br6 -0.00009 -0.00060 -0.00096
Br7 0.00060 0.00050 0.00045
Br8 0.00046 -0.00133 -0.00248

Al1 moved by 0.00102 0.00151 -0.01489
Na1 -0.00419 0.00394 0.00669
Na2 -0.00013 -0.00037 0.00174
Al1 0.07088 -0.00389 0.23476
Al2 0.00009 -0.00210 -0.00044
Al3 0.00259 0.00200 -0.00040
Al4 -0.00026 0.00103 0.00187
Al5 -0.00389 0.01223 -0.01931
Al6 0.00189 -0.00344 0.00082
Ti1 -0.00026 0.00098 -0.00342
Ti2 -0.00020 0.00046 -0.00296
Ti3 0.00354 0.00006 -0.00424
Ti4 -0.00088 -0.00046 -0.00515
Ti5 -0.00049 0.00089 -0.00466
Ti6 0.00070 -0.00075 0.00064
Cl1 0.00010 0.00058 0.00010
Cl2 -0.00056 0.00091 0.00069
Cl3 0.00015 -0.00002 0.00053
Cl4 -0.00096 -0.00160 -0.00103
Cl5 0.02912 0.01468 -0.02005
Cl6 0.00032 0.00110 -0.00191
Cl7 -0.00178 -0.00180 -0.00151
Cl8 -0.05521 -0.04653 -0.07431
Cl9 -0.00487 0.00387 0.00323
Cl10 0.00075 -0.00039 0.00070
Cl11 -0.00022 0.00011 -0.00046
Cl12 -0.06890 0.07274 -0.09145
Cl13 0.00015 -0.00051 0.00017
Cl14 0.00032 0.00066 -0.00090
Cl15 -0.00042 0.00066 0.00182
Cl16 -0.00011 0.00072 0.00131
Cl17 0.02969 -0.04727 -0.04176
Cl18 -0.00098 -0.00331 0.00144
Cl19 0.00462 -0.00250 0.00189
Cl20 0.00134 -0.00094 0.00289
Cl21 -0.00052 0.00004 0.00052
Cl22 0.00058 0.00083 0.00067
Cl23 0.00049 0.00106 0.00036
Cl24 0.00015 0.00064 0.00025
Cl25 -0.00003 -0.00021 -0.00031
Cl26 -0.00148 -0.00087 -0.00059
Cl27 0.00000 0.00031 -0.00128
Cl28 -0.00107 0.00247 0.00151
Cl29 0.00032 0.00001 0.00031
Cl30 0.00014 0.00021 -0.00075
Cl31 0.00020 -0.00163 0.00149
Cl32 -0.00081 -0.00047 0.00026
Cl33 -0.00030 -0.00018 -0.00106
Cl34 -0.00006 0.00033 0.00450
Cl35 -0.00018 -0.00170 -0.00201
Cl36 -0.00120 0.00014 -0.00062
Br1 0.00153 -0.00052 0.00192
Br2 -0.00052 0.00042 0.00166
Br3 0.00065 -0.00265 0.00213
Br4 -0.00032 -0.00074 0.00073
Br5 0.00017 0.00046 0.00252
Br6 0.00011 -0.00050 -0.00098
Br7 0.00115 0.00043 0.00065
Br8 -0.00093 0.00039 0.00076

Al2 moved by 0.01500 0.00001 0.00001
Na1 -0.00053 -0.00056 0.00096
Na2 0.00725 0.00370 -0.00485
Al1 -0.00288 -0.00225 0.00019
Al2 -0.27886 0.05015 0.04237
Al3 0.00042 -0.00110 -0.00022
Al4 -0.01718 -0.00045 -0.00016
Al5 -0.00325 -0.00060 0.00079
Al6 0.01693 0.00653 0.00091
Ti1 0.00119 0.00098 -0.00067
Ti2 0.00241 0.00269 0.00308
Ti3 0.00183 0.00208 -0.00110
Ti4 0.00022 -0.00016 -0.00080
Ti5 0.00172 -0.00069 0.00293
Ti6 0.00043 0.00048 0.00064
Cl1 0.18287 -0.02827 -0.00078
Cl2 -0.00481 0.00042 0.00152
Cl3 0.00015 -0.00008 0.00064
Cl4 -0.00137 -0.00070 -0.00106
Cl5 0.00049 0.00081 -0.00021
Cl6 -0.00409 0.00037 -0.00168
Cl7 -0.00213 -0.00234 -0.00261
Cl8 0.00179 0.00322 0.00256
Cl9 -0.00285 0.00309 0.00175
Cl10 -0.00118 -0.00056 0.00040
Cl11 -0.00135 0.00006 -0.00056
Cl12 0.00011 0.00138 -0.00203
Cl13 -0.00024 -0.00232 -0.00069
Cl14 0.00009 0.00045 -0.00110
Cl15 0.00005 -0.00002 0.00038
Cl16 0.04320 -0.04076 -0.06715
Cl17 0.00180 -0.00207 -0.00124
Cl18 0.00126 0.00064 0.00017
Cl19 0.00240 0.00035 -0.00012
Cl20 0.00076 -0.00022 0.00093
Cl21 -0.00046 0.00055 0.00035
Cl22 0.00049 0.00060 0.00014
Cl23 -0.00094 -0.00157 -0.00019
Cl24 0.03214 -0.01221 0.02569
Cl25 0.00002 -0.00055 0.00064
Cl26 -0.00035 -0.00003 0.00011
Cl27 0.00319 -0.00036 0.00232
Cl28 -0.00050 0.00165 0.00123
Cl29 -0.00042 -0.00007 0.00000
Cl30 0.00192 0.00144 -0.00211
Cl31 -0.00187 0.00061 -0.00295
Cl32 -0.00076 -0.00002 -0.00019
Cl33 -0.00044 -0.00015 -0.00106
Cl34 0.00105 -0.00012 0.00021
Cl35 0.00322 -0.00305 0.00091
Cl36 0.01591 0.02367 0.00210
Br1 0.00078 -0.00014 0.00056
Br2 0.00034 -0.00066 -0.00065
Br3 0.00103 -0.00290 0.00269
Br4 -0.00098 0.00036 -0.00209
Br5 0.00101 -0.00067 -0.00008
Br6 -0.00027 -0.00076 -0.00111
Br7 -0.00017 0.00047 0.00053
Br8 -0.00061 -0.00033 -0.00026

Al2 moved by -0.01500 -0.00001 -0.00001
Na1 -0.00210 -0.00004 0.00055
Na2 -0.00760 -0.00301 0.00589
Al1 0.00469 -0.00007 0.00222
Al2 0.29319 -0.04956 -0.04414
Al3 -0.00153 0.00138 -0.00010
Al4 0.01800 0.00118 -0.00205
Al5 0.00096 -0.00033 0.00047
Al6 -0.01478 -0.00584 -0.00041
Ti1 -0.00067 -0.00029 0.00200
Ti2 -0.00263 -0.00154 -0.00364
Ti3 0.00049 0.00253 -0.00163
Ti4 -0.00096 0.00056 0.00065
Ti5 -0.00154 0.00156 -0.00187
Ti6 -0.00149 0.00053 -0.00037
Cl1 -0.19612 0.02974 0.00141
Cl2 0.00445 -0.00027 -0.00148
Cl3 0.00034 0.00084 0.00012
Cl4 0.00058 -0.00083 -0.00060
Cl5 -0.00142 0.00047 0.00064
Cl6 0.00371 -0.00081 0.00099
Cl7 -0.00188 -0.00220 -0.00239
Cl8 -0.00177 0.00040 -0.00001
Cl9 -0.00240 0.00281 0.00168
Cl10 0.00247 -0.00022 0.00072
Cl11 -0.00002 0.00022 -0.00065
Cl12 -0.00138 0.00162 -0.00227
Cl13 0.00051 0.00118 0.00070
Cl14 0.00037 0.00055 -0.00116
Cl15 0.00056 -0.00050 -0.00089
Cl16 -0.04367 0.04032 0.06748
Cl17 0.00119 -0.00326 -0.00230
Cl18 0.00107 -0.00016 0.00001
Cl19 0.00076 0.00026 0.00013
Cl20 0.00062 -0.00012 0.00076
Cl21 0.00022 0.00010 -0.00034
Cl22 0.00043 0.00030 0.00010
Cl23 0.00167 0.00047 0.00014
Cl24 -0.03263 0.01157 -0.02175
Cl25 0.00055 -0.00080 0.00109
Cl26 0.00027 -0.00057 0.00069
Cl27 -0.00285 0.00169 -0.00277
Cl28 -0.00014 0.00144 0.00119
Cl29 0.00045 -0.00005 -0.00001
Cl30 -0.00143 -0.00152 0.00252
Cl31 0.00019 -0.00126 0.00099
Cl32 -0.00095 -0.00069 -0.00013
Cl33 0.00002 -0.00003 -0.00123
Cl34 0.00021 0.00070 0.00002
Cl35 -0.00352 0.00094 -0.00312
Cl36 -0.01815 -0.02546 -0.00266
Br1 0.00049 0.00036 -0.00032
Br2 -0.00046 0.00039 0.00154
Br3 0.00131 -0.00322 0.00317
Br4 -0.00061 -0.00080 0.00115
Br5 0.00059 -0.00016 0.00098
Br6 0.00029 -0.00034 -0.00083
Br7 0.00192 0.00046 0.00058
Br8 0.00015 -0.00063 -0.00147

Al2 moved by -0.00059 0.01499 -0.00001
Na1 -0.00103 0.00179 0.00170
Na2 -0.00021 -0.00289 0.00187
Al1 0.00043 0.00227 0.00513
Al2 0.05778 -0.19232 -0.05986
Al3 -0.00220 0.00421 -0.00008
Al4 0.01329 0.00457 -0.01268
Al5 -0.00108 0.00702 0.00060
Al6 0.03595 -0.00201 0.00019
Ti1 0.00060 -0.00412 -0.00080
Ti2 0.00039 -0.00257 0.00235
Ti3 0.00142 0.00271 -0.00016
Ti4 -0.00080 0.00218 0.00090
Ti5 0.00022 0.00257 -0.00265
Ti6 -0.00102 0.00070 -0.00106
Cl1 -0.03348 0.01516 -0.00082
Cl2 -0.00512 0.00363 0.00397
Cl3 0.00091 0.00276 -0.00005
Cl4 0.00059 -0.00188 -0.00063
Cl5 -0.00023 -0.00107 0.00103
Cl6 -0.00511 0.00335 -0.00451
Cl7 -0.00232 -0.00272 -0.00293
Cl8 0.00039 0.00034 -0.00017
Cl9 -0.00248 0.00277 0.00151
Cl10 0.00086 -0.00017 0.00066
Cl11 -0.00092 0.00028 -0.00061
Cl12 -0.00062 0.00114 -0.00350
Cl13 0.00028 0.00148 0.00003
Cl14 0.00035 0.00051 -0.00124
Cl15 0.00071 -0.00080 -0.00121
Cl16 -0.04127 0.06188 0.08429
Cl17 0.00200 -0.00398 -0.00265
Cl18 0.00046 -0.00217 -0.00017
Cl19 0.00162 -0.00092 0.00015
Cl20 0.00073 -0.00028 0.00088
Cl21 0.00026 -0.00099 -0.00054
Cl22 0.00019 -0.00058 0.00012
Cl23 -0.00511 -0.00568 -0.00066
Cl24 -0.02017 0.02245 -0.02646
Cl25 0.00060 -0.00104 0.00172
Cl26 0.00038 -0.00175 0.00092
Cl27 -0.00274 -0.00006 0.00068
Cl28 -0.00028 0.00136 0.00123
Cl29 0.00030 -0.00017 -0.00003
Cl30 -0.00029 -0.00178 0.00299
Cl31 -0.00015 -0.00146 0.00116
Cl32 -0.00123 -0.00164 -0.00009
Cl33 -0.00029 -0.00010 -0.00109
Cl34 0.00110 -0.00207 -0.00039
Cl35 -0.00377 0.00171 0.00008
Cl36 0.00972 0.08825 0.00880
Br1 0.00066 0.00009 0.00038
Br2 0.00022 -0.00049 -0.00032
Br3 0.00106 -0.00280 0.00237
Br4 -0.00171 0.00151 -0.00235
Br5 0.00044 0.00001 0.00129
Br6 0.00027 -0.00021 -0.00067
Br7 0.00082 0.00045 0.00055
Br8 -0.00137 0.00155 0.00081

Al2 moved by 0.00059 -0.01499 0.00001
Na1 -0.00160 -0.00240 -0.00018
Na2 -0.00007 0.00362 -0.00089
Al1 0.00135 -0.00459 -0.00270
Al2 -0.06457 0.18984 0.05853
Al3 0.00115 -0.00386 -0.00024
Al4 -0.01249 -0.00379 0.01050
Al5 -0.00123 -0.00797 0.00066
Al6 -0.03350 0.00253 0.00027
Ti1 -0.00006 0.00478 0.00211
Ti2 -0.00060 0.00378 -0.00291
Ti3 0.00091 0.00189 -0.00257
Ti4 0.00007 -0.00178 -0.00106
Ti5 -0.00003 -0.00170 0.00372
Ti6 -0.00004 0.00031 0.00133
Cl1 0.03553 -0.01671 0.00105
Cl2 0.00473 -0.00342 -0.00392
Cl3 -0.00042 -0.00200 0.00080
Cl4 -0.00141 0.00029 -0.00103
Cl5 -0.00069 0.00236 -0.00060
Cl6 0.00467 -0.00374 0.00382
Cl7 -0.00169 -0.00181 -0.00207
Cl8 -0.00034 0.00331 0.00274
Cl9 -0.00278 0.00314 0.00192
Cl10 0.00044 -0.00061 0.00045
Cl11 -0.00046 0.00000 -0.00061
Cl12 -0.00065 0.00185 -0.00081
Cl13 -0.00002 -0.00266 -0.00005
Cl14 0.00010 0.00049 -0.00102
Cl15 -0.00010 0.00029 0.00071
Cl16 0.04282 -0.06178 -0.08556
Cl17 0.00099 -0.00135 -0.00089
Cl18 0.00186 0.00265 0.00034
Cl19 0.00154 0.00152 -0.00015
Cl20 0.00064 -0.00006 0.00081
Cl21 -0.00051 0.00164 0.00055
Cl22 0.00073 0.00149 0.00011
Cl23 0.00581 0.00458 0.00061
Cl24 0.02043 -0.02302 0.03120
Cl25 -0.00003 -0.00032 0.00003
Cl26 -0.00046 0.00114 -0.00012
Cl27 0.00311 0.00136 -0.00113
Cl28 -0.00036 0.00173 0.00119
Cl29 -0.00027 0.00005 0.00001
Cl30 0.00079 0.00168 -0.00257
Cl31 -0.00152 0.00082 -0.00313
Cl32 -0.00047 0.00093 -0.00023
Cl33 -0.00014 -0.00009 -0.00119
Cl34 0.00016 0.00264 0.00062
Cl35 0.00348 -0.00384 -0.00224
Cl36 -0.00917 -0.08453 -0.00860
Br1 0.00060 0.00013 -0.00013
Br2 -0.00033 0.00021 0.00120
Br3 0.00127 -0.00331 0.00349
Br4 0.00013 -0.00198 0.00142
Br5 0.00116 -0.00085 -0.00040
Br6 -0.00025 -0.00089 -0.00127
Br7 0.00093 0.00048 0.00055
Br8 0.00090 -0.00249 -0.00249

Al2 moved by -0.00102 -0.00151 0.01489
Na1 -0.00158 -0.00042 0.00036
Na2 -0.00148 0.00102 -0.00154
Al1 0.00138 -0.00007 0.00042
Al2 0.05344 -0.03544 -0.24005
Al3 -0.00032 0.00053 -0.00360
Al4 -0.02052 -0.01216 0.01856
Al5 -0.00085 -0.00098 -0.00087
Al6 -0.00018 -0.00049 -0.00512
Ti1 -0.00120 -0.00017 0.00773
Ti2 0.00003 0.00266 0.00188
Ti3 0.00060 0.00304 0.00087
Ti4 -0.00102 0.00084 0.00339
Ti5 0.00000 0.00018 0.00097
Ti6 0.00003 -0.00092 0.00556
Cl1 -0.01517 -0.00076 0.01218
Cl2 0.00077 0.00152 0.00241
Cl3 0.00037 0.00088 -0.00022
Cl4 -0.00017 -0.00059 0.00120
Cl5 -0.00072 0.00038 0.00095
Cl6 -0.00029 -0.00188 0.00237
Cl7 -0.00242 -0.00275 -0.00311
Cl8 0.00004 0.00140 0.00149
Cl9 -0.00193 0.00221 0.00112
Cl10 0.00135 -0.00027 0.00068
Cl11 0.00027 0.00023 -0.00094
Cl12 -0.00056 0.00082 -0.00210
Cl13 -0.00069 -0.00165 -0.00005
Cl14 0.00067 0.00077 -0.00159
Cl15 0.00110 -0.00117 -0.00213
Cl16 -0.06342 0.07556 0.13969
Cl17 0.00147 -0.00267 -0.00171
Cl18 0.00111 0.00040 0.00005
Cl19 0.00131 0.00038 0.00053
Cl20 0.00017 0.00046 -0.00055
Cl21 -0.00040 0.00038 0.00103
Cl22 0.00042 0.00023 0.00002
Cl23 0.00045 -0.00036 0.00045
Cl24 0.03664 -0.03140 0.06978
Cl25 -0.00062 0.00083 -0.00216
Cl26 0.00021 -0.00033 0.00147
Cl27 0.00551 0.00425 0.00059
Cl28 -0.00020 0.00165 0.00079
Cl29 0.00046 -0.00007 -0.00013
Cl30 0.00088 0.00317 -0.00523
Cl31 -0.00089 -0.00009 -0.00114
Cl32 -0.00086 -0.00035 -0.00015
Cl33 0.00072 0.00045 -0.00213
Cl34 0.00045 0.00059 0.00094
Cl35 0.00487 -0.00232 -0.00372
Cl36 -0.00152 -0.00150 0.00791
Br1 -0.00026 0.00142 -0.00250
Br2 0.00043 -0.00093 -0.00120
Br3 0.00105 -0.00288 0.00253
Br4 -0.00129 -0.00012 -0.00080
Br5 0.00087 -0.00043 0.00009
Br6 -0.00054 -0.00129 -0.00185
Br7 0.00096 0.00046 0.00052
Br8 0.00109 -0.00222 -0.00399

Al2 moved by 0.00102 0.00151 -0.01489
Na1 -0.00105 -0.00019 0.00115
Na2 0.00118 -0.00029 0.00251
Al1 0.00039 -0.00226 0.00195
Al2 -0.06197 0.04778 0.23954
Al3 -0.00076 -0.00020 0.00327
Al4 0.02122 0.01274 -0.02060
Al5 -0.00145 0.00003 0.00214
Al6 0.00225 0.00099 0.00559
Ti1 0.00177 0.00083 -0.00646
Ti2 -0.00025 -0.00154 -0.00239
Ti3 0.00173 0.00157 -0.00360
Ti4 0.00029 -0.00043 -0.00354
Ti5 0.00019 0.00069 0.00012
Ti6 -0.00108 0.00191 -0.00529
Cl1 0.01770 -0.00043 -0.01214
Cl2 -0.00110 -0.00134 -0.00241
Cl3 0.00012 -0.00012 0.00099
Cl4 -0.00067 -0.00098 -0.00286
Cl5 -0.00021 0.00091 -0.00052
Cl6 -0.00009 0.00146 -0.00301
Cl7 -0.00159 -0.00178 -0.00190
Cl8 0.00000 0.00226 0.00109
Cl9 -0.00333 0.00369 0.00231
Cl10 -0.00006 -0.00051 0.00043
Cl11 -0.00167 0.00006 -0.00028
Cl12 -0.00070 0.00217 -0.00220
Cl13 0.00098 0.00053 0.00003
Cl14 -0.00022 0.00022 -0.00067
Cl15 -0.00049 0.00065 0.00162
Cl16 0.06766 -0.08076 -0.14440
Cl17 0.00152 -0.00265 -0.00182
Cl18 0.00121 0.00009 0.00012
Cl19 0.00185 0.00023 -0.00052
Cl20 0.00120 -0.00080 0.00224
Cl21 0.00015 0.00027 -0.00102
Cl22 0.00049 0.00067 0.00022
Cl23 0.00027 -0.00073 -0.00050
Cl24 -0.03451 0.02803 -0.06146
Cl25 0.00118 -0.00218 0.00390
Cl26 -0.00029 -0.00027 -0.00066
Cl27 -0.00512 -0.00292 -0.00101
Cl28 -0.00044 0.00145 0.00164
Cl29 -0.00043 -0.00005 0.00011
Cl30 -0.00039 -0.00326 0.00564
Cl31 -0.00079 -0.00054 -0.00085
Cl32 -0.00084 -0.00036 -0.00017
Cl33 -0.00114 -0.00064 -0.00015
Cl34 0.00082 -0.00001 -0.00072
Cl35 -0.00512 0.00021 0.00153
Cl36 -0.00089 -0.00164 -0.00860
Br1 0.00152 -0.00120 0.00274
Br2 -0.00054 0.00065 0.00208
Br3 0.00129 -0.00323 0.00334
Br4 -0.00031 -0.00032 -0.00019
Br5 0.00074 -0.00041 0.00079
Br6 0.00057 0.00019 -0.00009
Br7 0.00079 0.00047 0.00059
Br8 -0.00158 0.00128 0.00233

Al3 moved by 0.01500 0.00001 0.00001
Na1 0.00156 -0.00257 0.00114
Na2 0.00124 0.00202 0.00128
Al1 0.00430 0.00071 -0.00152
Al2 0.00043 -0.00018 -0.00092
Al3 -0.13370 0.02418 0.01200
Al4 0.00261 -0.00001 -0.00199
Al5 0.01500 0.03502 0.00270
Al6 -0.00030 0.00033 0.00044
Ti1 -0.00038 0.00061 0.00101
Ti2 0.00021 0.00193 -0.00187
Ti3 0.00197 0.00182 -0.00075
Ti4 -0.00275 0.00104 0.00130
Ti5 0.00181 0.00013 0.00107
Ti6 -0.00042 0.00103 0.00117
Cl1 -0.00016 -0.00041 0.00012
Cl2 -0.00001 -0.00026 0.00001
Cl3 0.00023 0.00028 0.00036
Cl4 0.01278 0.02104 -0.00143
Cl5 -0.00244 -0.00428 0.00448
Cl6 -0.00004 -0.00047 -0.00048
Cl7 -0.00217 -0.00247 -0.00263
Cl8 -0.00077 0.00132 0.00134
Cl9 -0.00294 0.00321 0.00191
Cl10 0.00043 -0.00061 0.00081
Cl11 -0.00023 0.00015 -0.00059
Cl12 -0.00070 0.00075 -0.00115
Cl13 -0.00006 -0.00119 0.00006
Cl14 0.00040 0.00066 -0.00130
Cl15 0.00126 -0.00130 -0.00179
Cl16 0.00020 0.00104 0.00103
Cl17 0.00055 -0.00251 -0.00119
Cl18 0.05922 -0.01905 -0.00257
Cl19 -0.00811 -0.00367 0.00101
Cl20 0.00065 -0.00007 0.00062
Cl21 0.02852 -0.03125 -0.04908
Cl22 0.00046 0.00037 0.00008
Cl23 0.00081 0.00011 0.00009
Cl24 -0.00071 0.00022 0.00169
Cl25 0.00015 -0.00074 0.00031
Cl26 0.02264 -0.01652 0.03785
Cl27 -0.00179 0.00065 -0.00037
Cl28 -0.00029 0.00130 0.00107
Cl29 0.00141 -0.00003 0.00017
Cl30 -0.00017 0.00015 0.00055
Cl31 -0.00126 -0.00005 -0.00162
Cl32 -0.00099 -0.00050 -0.00022
Cl33 -0.00003 -0.00005 -0.00132
Cl34 0.00093 -0.00548 -0.00384
Cl35 -0.00051 -0.00102 -0.00104
Cl36 -0.00053 -0.00085 -0.00032
Br1 0.00064 0.00011 0.00011
Br2 -0.00019 0.00000 0.00086
Br3 0.00059 -0.00270 0.00218
Br4 0.00015 -0.00067 0.00037
Br5 0.00074 -0.00041 0.00045
Br6 -0.00014 -0.00080 -0.00114
Br7 -0.00006 0.00055 0.00068
Br8 -0.00006 -0.00061 -0.00125

Al3 moved by -0.01500 -0.00001 -0.00001
Na1 -0.00422 0.00197 0.00040
Na2 -0.00159 -0.00131 -0.00030
Al1 -0.00255 -0.00305 0.00395
Al2 -0.00152 0.00310 -0.00115
Al3 0.14132 -0.02229 -0.01238
Al4 -0.00189 0.00077 -0.00017
Al5 -0.01745 -0.03618 -0.00144
Al6 0.00256 0.00017 0.00002
Ti1 0.00093 0.00009 0.00031
Ti2 -0.00047 -0.00074 0.00129
Ti3 0.00035 0.00279 -0.00200
Ti4 0.00204 -0.00066 -0.00147
Ti5 -0.00165 0.00073 0.00001
Ti6 -0.00064 -0.00003 -0.00092
Cl1 0.00132 -0.00056 0.00011
Cl2 -0.00033 0.00046 0.00002
Cl3 0.00026 0.00047 0.00040
Cl4 -0.01409 -0.02357 -0.00018
Cl5 0.00154 0.00562 -0.00409
Cl6 -0.00035 0.00007 -0.00020
Cl7 -0.00184 -0.00206 -0.00237
Cl8 0.00081 0.00234 0.00123
Cl9 -0.00231 0.00269 0.00152
Cl10 0.00089 -0.00017 0.00030
Cl11 -0.00116 0.00014 -0.00063
Cl12 -0.00056 0.00226 -0.00316
Cl13 0.00032 0.00002 -0.00007
Cl14 0.00005 0.00034 -0.00096
Cl15 -0.00066 0.00079 0.00131
Cl16 0.00000 -0.00080 0.00048
Cl17 0.00245 -0.00281 -0.00236
Cl18 -0.06344 0.01929 0.00291
Cl19 0.01124 0.00428 -0.00101
Cl20 0.00073 -0.00027 0.00108
Cl21 -0.02962 0.03173 0.04888
Cl22 0.00046 0.00053 0.00015
Cl23 -0.00013 -0.00123 -0.00015
Cl24 0.00055 -0.00069 0.00188
Cl25 0.00042 -0.00061 0.00144
Cl26 -0.02332 0.01586 -0.03701
Cl27 0.00215 0.00063 -0.00007
Cl28 -0.00035 0.00180 0.00135
Cl29 -0.00139 -0.00009 -0.00019
Cl30 0.00068 -0.00023 -0.00018
Cl31 -0.00042 -0.00059 -0.00036
Cl32 -0.00071 -0.00020 -0.00010
Cl33 -0.00040 -0.00014 -0.00096
Cl34 0.00032 0.00611 0.00410
Cl35 0.00023 -0.00112 -0.00114
Cl36 -0.00172 -0.00156 -0.00032
Br1 0.00063 0.00010 0.00013
Br2 0.00007 -0.00027 0.00003
Br3 0.00175 -0.00342 0.00370
Br4 -0.00173 0.00018 -0.00127
Br5 0.00087 -0.00042 0.00044
Br6 0.00016 -0.00030 -0.00080
Br7 0.00183 0.00038 0.00043
Br8 -0.00040 -0.00034 -0.00047

Al3 moved by -0.00059 0.01499 -0.00001
Na1 -0.00374 0.00325 -0.00098
Na2 0.00514 0.00471 0.00681
Al1 0.00234 0.00137 -0.00016
Al2 -0.00184 0.00551 -0.00035
Al3 0.02612 -0.30524 -0.02749
Al4 -0.00141 -0.00131 0.00206
Al5 0.00438 -0.00393 -0.00030
Al6 0.00121 0.00969 0.00084
Ti1 0.00019 0.00120 0.00025
Ti2 0.00237 -0.00071 -0.00331
Ti3 0.00002 0.00394 -0.00224
Ti4 0.00111 -0.00068 0.00098
Ti5 -0.00121 0.00318 0.00128
Ti6 0.00151 -0.00320 0.00172
Cl1 -0.00008 -0.00102 0.00019
Cl2 0.00046 -0.00324 -0.00073
Cl3 0.00016 -0.00004 0.00049
Cl4 0.02138 0.18057 -0.00790
Cl5 -0.00131 0.00023 0.00110
Cl6 0.00030 -0.00338 -0.00019
Cl7 -0.00185 -0.00214 -0.00233
Cl8 -0.00035 0.00088 0.00110
Cl9 -0.00204 0.00220 0.00132
Cl10 -0.00105 0.00008 0.00122
Cl11 -0.00064 0.00002 -0.00056
Cl12 -0.00048 0.00070 -0.00171
Cl13 0.00001 -0.00072 0.00022
Cl14 -0.00001 0.00028 -0.00095
Cl15 -0.00007 0.00011 -0.00027
Cl16 0.00175 -0.00126 0.00068
Cl17 0.00147 -0.00304 -0.00143
Cl18 -0.00425 0.01524 0.00112
Cl19 0.00387 0.00133 -0.00024
Cl20 0.00042 0.00018 0.00037
Cl21 -0.03302 0.06766 0.08538
Cl22 0.00042 0.00052 -0.00002
Cl23 -0.00061 -0.00546 -0.00037
Cl24 0.00140 0.00048 0.00094
Cl25 -0.00051 0.00125 -0.00230
Cl26 -0.01831 0.03639 -0.05413
Cl27 -0.00074 0.00150 -0.00085
Cl28 -0.00133 0.00335 0.00213
Cl29 -0.00077 0.00007 -0.00032
Cl30 0.00004 0.00066 -0.00095
Cl31 -0.00059 -0.00098 -0.00044
Cl32 -0.00094 -0.00144 -0.00047
Cl33 0.00009 0.00015 -0.00131
Cl34 -0.00062 0.00004 0.00001
Cl35 0.00021 -0.00130 -0.00197
Cl36 -0.00200 -0.00338 -0.00058
Br1 0.00072 -0.00003 0.00035
Br2 -0.00055 0.00064 0.00178
Br3 0.00170 -0.00350 0.00380
Br4 -0.00092 0.00004 0.00033
Br5 0.00114 -0.00093 -0.00033
Br6 -0.00009 -0.00056 -0.00109
Br7 0.00159 0.00064 0.00065
Br8 -0.00021 -0.00058 -0.00087

Al3 moved by 0.00059 -0.01499 0.00001
Na1 0.00113 -0.00384 0.00253
Na2 -0.00541 -0.00396 -0.00578
Al1 -0.00056 -0.00369 0.00258
Al2 0.00073 -0.00259 -0.00172
Al3 -0.03166 0.29259 0.02936
Al4 0.00210 0.00201 -0.00425
Al5 -0.00675 0.00316 0.00158
Al6 0.00102 -0.00923 -0.00038
Ti1 0.00035 -0.00051 0.00106
Ti2 -0.00255 0.00187 0.00278
Ti3 0.00230 0.00068 -0.00049
Ti4 -0.00183 0.00108 -0.00113
Ti5 0.00141 -0.00229 -0.00021
Ti6 -0.00255 0.00417 -0.00143
Cl1 0.00123 0.00005 0.00003
Cl2 -0.00080 0.00344 0.00077
Cl3 0.00033 0.00079 0.00027
Cl4 -0.01984 -0.16899 0.00604
Cl5 0.00040 0.00104 -0.00066
Cl6 -0.00069 0.00297 -0.00049
Cl7 -0.00216 -0.00239 -0.00268
Cl8 0.00039 0.00276 0.00147
Cl9 -0.00321 0.00370 0.00211
Cl10 0.00231 -0.00087 -0.00009
Cl11 -0.00075 0.00027 -0.00066
Cl12 -0.00078 0.00230 -0.00259
Cl13 0.00025 -0.00043 -0.00024
Cl14 0.00046 0.00072 -0.00131
Cl15 0.00068 -0.00064 -0.00024
Cl16 -0.00153 0.00151 0.00084
Cl17 0.00153 -0.00229 -0.00211
Cl18 0.00711 -0.01485 -0.00096
Cl19 -0.00074 -0.00075 0.00026
Cl20 0.00095 -0.00052 0.00132
Cl21 0.03397 -0.06756 -0.08863
Cl22 0.00050 0.00038 0.00026
Cl23 0.00130 0.00438 0.00032
Cl24 -0.00154 -0.00093 0.00262
Cl25 0.00107 -0.00259 0.00400
Cl26 0.01862 -0.03668 0.05614
Cl27 0.00109 -0.00018 0.00042
Cl28 0.00067 -0.00025 0.00030
Cl29 0.00079 -0.00019 0.00030
Cl30 0.00048 -0.00073 0.00133
Cl31 -0.00109 0.00034 -0.00153
Cl32 -0.00077 0.00072 0.00015
Cl33 -0.00051 -0.00034 -0.00098
Cl34 0.00191 0.00051 0.00021
Cl35 -0.00049 -0.00082 -0.00021
Cl36 -0.00025 0.00098 -0.00005
Br1 0.00055 0.00025 -0.00010
Br2 0.00043 -0.00091 -0.00089
Br3 0.00063 -0.00261 0.00206
Br4 -0.00071 -0.00049 -0.00130
Br5 0.00047 0.00010 0.00122
Br6 0.00011 -0.00054 -0.00085
Br7 0.00016 0.00029 0.00045
Br8 -0.00026 -0.00037 -0.00085

Al3 moved by -0.00102 -0.00151 0.01489
Na1 0.00303 -0.00689 -0.00088
Na2 -0.00108 0.00148 -0.00157
Al1 0.00023 -0.00361 0.00155
Al2 -0.00054 0.00123 -0.00454
Al3 0.01538 0.00634 -0.30408
Al4 0.00107 0.00267 -0.00091
Al5 -0.00205 -0.00388 -0.00483
Al6 0.00128 -0.00086 -0.00087
Ti1 0.00043 -0.00007 0.00242
Ti2 -0.00330 -0.00188 0.00308
Ti3 0.00313 0.00034 0.00400
Ti4 0.00066 0.00101 0.00548
Ti5 -0.00251 0.00378 0.00187
Ti6 -0.00091 0.00250 0.00603
Cl1 0.00069 -0.00051 0.00083
Cl2 -0.00038 0.00040 0.00076
Cl3 0.00035 0.00070 0.00023
Cl4 -0.00295 -0.02273 0.01266
Cl5 0.00074 0.00052 0.00105
Cl6 -0.00013 0.00004 0.00058
Cl7 -0.00295 -0.00342 -0.00382
Cl8 0.00045 0.00269 0.00188
Cl9 -0.00297 0.00345 0.00169
Cl10 0.00282 0.00016 0.00039
Cl11 -0.00083 0.00013 -0.00080
Cl12 -0.00080 0.00215 -0.00251
Cl13 0.00053 0.00083 -0.00017
Cl14 0.00133 0.00132 -0.00221
Cl15 0.00089 -0.00132 -0.00277
Cl16 -0.00013 0.00075 0.00221
Cl17 0.00084 -0.00175 -0.00186
Cl18 -0.00434 0.00130 0.00869
Cl19 0.00140 0.00052 0.00048
Cl20 -0.00005 0.00082 -0.00118
Cl21 -0.04721 0.07786 0.13870
Cl22 0.00020 -0.00026 -0.00017
Cl23 0.00063 0.00056 0.00053
Cl24 -0.00065 -0.00118 0.00344
Cl25 -0.00048 -0.00061 -0.00096
Cl26 0.03882 -0.05528 0.14589
Cl27 -0.00055 -0.00048 -0.00058
Cl28 0.00064 -0.00017 -0.00001
Cl29 -0.00041 -0.00003 -0.00052
Cl30 0.00045 -0.00062 0.00002
Cl31 -0.00043 -0.00094 -0.00017
Cl32 -0.00087 -0.00170 -0.00060
Cl33 0.00082 0.00035 -0.00234
Cl34 -0.00109 0.00106 0.00284
Cl35 -0.00010 -0.00168 -0.00107
Cl36 -0.00108 -0.00096 0.00004
Br1 0.00034 0.00050 -0.00075
Br2 0.00056 -0.00073 -0.00121
Br3 -0.00032 -0.00141 -0.00017
Br4 -0.00122 0.00059 -0.00169
Br5 0.00135 -0.00108 -0.00106
Br6 -0.00086 -0.00162 -0.00198
Br7 0.00220 0.00038 0.00030
Br8 -0.00002 -0.00076 -0.00140

Al3 moved by 0.00102 0.00151 -0.01489
Na1 -0.00563 0.00625 0.00240
Na2 0.00077 -0.00078 0.00254
Al1 0.00156 0.00128 0.00085
Al2 -0.00054 0.00166 0.00247
Al3 -0.02345 0.00533 0.30106
Al4 -0.00037 -0.00194 -0.00132
Al5 -0.00020 0.00311 0.00610
Al6 0.00096 0.00133 0.00133
Ti1 0.00011 0.00077 -0.00110
Ti2 0.00316 0.00305 -0.00360
Ti3 -0.00080 0.00426 -0.00673
Ti4 -0.00139 -0.00064 -0.00566
Ti5 0.00269 -0.00292 -0.00079
Ti6 -0.00012 -0.00150 -0.00573
Cl1 0.00047 -0.00046 -0.00060
Cl2 0.00004 -0.00019 -0.00073
Cl3 0.00014 0.00004 0.00053
Cl4 0.00198 0.02001 -0.01397
Cl5 -0.00166 0.00075 -0.00060
Cl6 -0.00026 -0.00044 -0.00125
Cl7 -0.00106 -0.00111 -0.00118
Cl8 -0.00041 0.00096 0.00070
Cl9 -0.00229 0.00245 0.00174
Cl10 -0.00158 -0.00095 0.00073
Cl11 -0.00055 0.00016 -0.00042
Cl12 -0.00046 0.00084 -0.00179
Cl13 -0.00027 -0.00200 0.00015
Cl14 -0.00087 -0.00032 -0.00005
Cl15 -0.00028 0.00082 0.00229
Cl16 0.00032 -0.00049 -0.00071
Cl17 0.00215 -0.00357 -0.00167
Cl18 0.00717 -0.00091 -0.00859
Cl19 0.00170 0.00006 -0.00047
Cl20 0.00143 -0.00116 0.00287
Cl21 0.05004 -0.08288 -0.14500
Cl22 0.00072 0.00118 0.00040
Cl23 0.00006 -0.00166 -0.00058
Cl24 0.00048 0.00072 0.00014
Cl25 0.00104 -0.00075 0.00267
Cl26 -0.03536 0.05017 -0.13633
Cl27 0.00090 0.00179 0.00017
Cl28 -0.00129 0.00327 0.00242
Cl29 0.00044 -0.00009 0.00050
Cl30 0.00007 0.00054 0.00038
Cl31 -0.00125 0.00031 -0.00182
Cl32 -0.00083 0.00100 0.00028
Cl33 -0.00125 -0.00054 0.00005
Cl34 0.00236 -0.00050 -0.00264
Cl35 -0.00018 -0.00045 -0.00110
Cl36 -0.00117 -0.00144 -0.00067
Br1 0.00093 -0.00028 0.00099
Br2 -0.00068 0.00045 0.00209
Br3 0.00266 -0.00470 0.00603
Br4 -0.00041 -0.00105 0.00071
Br5 0.00026 0.00025 0.00195
Br6 0.00088 0.00052 0.00003
Br7 -0.00044 0.00055 0.00080
Br8 -0.00045 -0.00019 -0.00032

Al4 moved by 0.01500 0.00001 0.00001
Na1 -0.00071 0.00044 0.00089
Na2 0.01069 -0.00394 0.00652
Al1 -0.00029 -0.00209 0.00164
Al2 -0.01814 0.01366 -0.02206
Al3 0.00172 -0.00150 0.00055
Al4 -0.23458 0.05596 -0.08650
Al5 -0.00466 -0.00099 0.00132
Al6 0.00467 0.00206 0.00035
Ti1 0.00094 0.00182 0.00030
Ti2 0.00097 -0.00058 0.00067
Ti3 0.00290 0.00096 -0.00259
Ti4 0.00050 -0.00069 0.00086
Ti5 0.00046 0.00065 0.00032
Ti6 0.00694 0.00052 -0.00130
Cl1 0.00742 -0.00065 -0.00044
Cl2 -0.00076 -0.00003 0.00027
Cl3 -0.00001 -0.00056 0.00033
Cl4 -0.00215 -0.00001 -0.00106
Cl5 0.00013 0.00083 0.00000
Cl6 -0.00191 -0.00026 -0.00101
Cl7 -0.00176 -0.00192 -0.00213
Cl8 0.00024 0.00224 0.00115
Cl9 -0.00368 0.00390 0.00226
Cl10 -0.00022 -0.00045 0.00057
Cl11 -0.00111 0.00006 -0.00063
Cl12 -0.00009 0.00195 -0.00224
Cl13 0.00037 -0.00005 0.00005
Cl14 -0.00037 0.00013 -0.00073
Cl15 0.00033 -0.00030 -0.00032
Cl16 0.00075 0.00028 0.00663
Cl17 0.00184 -0.00272 -0.00166
Cl18 0.00165 0.00126 0.00003
Cl19 0.00320 -0.00058 -0.00061
Cl20 0.00024 0.00024 -0.00003
Cl21 -0.00039 0.00050 -0.00013
Cl22 0.00057 0.00088 0.00012
Cl23 -0.00029 -0.00152 -0.00023
Cl24 0.05487 0.00910 -0.01172
Cl25 -0.00217 -0.00009 -0.00002
Cl26 -0.00121 0.00003 -0.00024
Cl27 0.06203 0.05115 0.05228
Cl28 -0.00229 0.00232 0.00239
Cl29 -0.00058 -0.00005 0.00002
Cl30 0.06167 -0.04966 0.07642
Cl31 -0.00083 -0.00041 -0.00094
Cl32 -0.00090 -0.00051 -0.00017
Cl33 -0.00192 -0.00088 0.00013
Cl34 0.00115 0.00019 -0.00012
Cl35 0.05713 -0.07022 -0.02197
Cl36 -0.00266 -0.00597 0.00147
Br1 0.00073 -0.00040 0.00031
Br2 -0.00005 -0.00024 0.00030
Br3 0.00100 -0.00284 0.00259
Br4 -0.00143 0.00050 -0.00131
Br5 0.00075 -0.00037 0.00062
Br6 -0.00100 -0.00124 -0.00110
Br7 0.00063 0.00045 0.00055
Br8 -0.00034 -0.00039 -0.00065

Al4 moved by -0.01500 -0.00001 -0.00001
Na1 -0.00191 -0.00105 0.00063
Na2 -0.01111 0.00471 -0.00562
Al1 0.00207 -0.00024 0.00077
Al2 0.01701 -0.01072 0.01992
Al3 -0.00278 0.00183 -0.00088
Al4 0.23477 -0.05568 0.08580
Al5 0.00235 0.00005 -0.00005
Al6 -0.00243 -0.00157 0.00012
Ti1 -0.00040 -0.00113 0.00101
Ti2 -0.00117 0.00173 -0.00119
Ti3 -0.00056 0.00364 -0.00015
Ti4 -0.00124 0.00109 -0.00102
Ti5 -0.00027 0.00022 0.00076
Ti6 -0.00802 0.00046 0.00167
Cl1 -0.00627 -0.00033 0.00068
Cl2 0.00042 0.00022 -0.00023
Cl3 0.00050 0.00131 0.00043
Cl4 0.00133 -0.00157 -0.00060
Cl5 -0.00105 0.00046 0.00043
Cl6 0.00152 -0.00016 0.00034
Cl7 -0.00226 -0.00261 -0.00287
Cl8 -0.00021 0.00141 0.00142
Cl9 -0.00159 0.00201 0.00117
Cl10 0.00150 -0.00033 0.00054
Cl11 -0.00027 0.00023 -0.00059
Cl12 -0.00117 0.00104 -0.00206
Cl13 -0.00010 -0.00111 -0.00006
Cl14 0.00082 0.00087 -0.00153
Cl15 0.00028 -0.00022 -0.00018
Cl16 -0.00055 -0.00003 -0.00510
Cl17 0.00115 -0.00261 -0.00188
Cl18 0.00067 -0.00077 0.00014
Cl19 -0.00003 0.00119 0.00062
Cl20 0.00114 -0.00058 0.00173
Cl21 0.00014 0.00015 0.00014
Cl22 0.00035 0.00002 0.00012
Cl23 0.00097 0.00040 0.00018
Cl24 -0.05277 -0.00825 0.01319
Cl25 0.00273 -0.00124 0.00171
Cl26 0.00112 -0.00063 0.00105
Cl27 -0.06276 -0.05206 -0.05514
Cl28 0.00167 0.00080 0.00001
Cl29 0.00061 -0.00007 -0.00004
Cl30 -0.06094 0.04803 -0.07365
Cl31 -0.00086 -0.00022 -0.00104
Cl32 -0.00080 -0.00019 -0.00014
Cl33 0.00151 0.00071 -0.00243
Cl34 0.00011 0.00039 0.00035
Cl35 -0.05814 0.07091 0.02058
Cl36 0.00040 0.00356 -0.00209
Br1 0.00053 0.00062 -0.00008
Br2 -0.00007 -0.00004 0.00058
Br3 0.00133 -0.00327 0.00327
Br4 -0.00018 -0.00096 0.00034
Br5 0.00086 -0.00047 0.00027
Br6 0.00101 0.00012 -0.00087
Br7 0.00112 0.00048 0.00055
Br8 -0.00012 -0.00056 -0.00107

Al4 moved by -0.00059 0.01499 -0.00001
Na1 -0.00105 0.00178 0.00073
Na2 -0.00379 -0.00780 -0.00453
Al1 0.00029 0.00521 0.00111
Al2 -0.00060 0.00508 -0.01237
Al3 -0.00100 -0.00144 0.00194
Al4 0.06874 -0.27245 -0.00365
Al5 -0.00247 0.00292 0.00140
Al6 0.00228 0.00251 -0.00230
Ti1 0.00080 -0.00292 0.00137
Ti2 0.00054 -0.00182 0.00046
Ti3 -0.00079 0.00618 0.00025
Ti4 -0.00088 0.00188 -0.00136
Ti5 0.00004 0.00169 0.00043
Ti6 -0.00139 -0.00772 -0.00064
Cl1 0.00138 -0.00009 0.00272
Cl2 -0.00041 0.00010 0.00083
Cl3 0.00077 0.00218 0.00066
Cl4 -0.00172 0.00110 -0.00110
Cl5 -0.00071 -0.00071 0.00115
Cl6 0.00014 -0.00114 0.00105
Cl7 -0.00274 -0.00327 -0.00332
Cl8 -0.00025 -0.00025 0.00082
Cl9 -0.00088 0.00103 0.00068
Cl10 0.00013 -0.00037 0.00059
Cl11 -0.00117 0.00025 -0.00054
Cl12 -0.00009 -0.00081 -0.00158
Cl13 0.00057 0.00077 0.00013
Cl14 0.00054 0.00062 -0.00139
Cl15 0.00023 -0.00023 -0.00012
Cl16 -0.00038 0.00094 0.00390
Cl17 0.00225 -0.00515 -0.00233
Cl18 0.00183 -0.00038 -0.00008
Cl19 0.00212 -0.00066 -0.00021
Cl20 0.00122 -0.00071 0.00194
Cl21 0.00017 0.00018 -0.00069
Cl22 0.00020 -0.00047 0.00009
Cl23 0.00005 -0.00199 0.00018
Cl24 0.01539 0.01150 -0.00622
Cl25 0.00099 0.00092 -0.00054
Cl26 -0.00048 -0.00068 -0.00026
Cl27 0.04617 0.06947 0.05319
Cl28 -0.00297 0.00457 0.00250
Cl29 0.00036 -0.00013 -0.00003
Cl30 -0.04959 0.06145 -0.07304
Cl31 -0.00066 -0.00064 -0.00059
Cl32 -0.00108 -0.00107 -0.00023
Cl33 0.00118 0.00069 -0.00186
Cl34 0.00098 -0.00052 -0.00038
Cl35 -0.07578 0.13263 0.03885
Cl36 -0.00204 -0.00194 0.00013
Br1 0.00020 0.00145 -0.00089
Br2 -0.00003 0.00001 0.00047
Br3 0.00154 -0.00376 0.00383
Br4 -0.00146 0.00067 -0.00142
Br5 0.00084 -0.00053 0.00024
Br6 0.00183 0.00182 0.00023
Br7 0.00094 0.00046 0.00054
Br8 -0.00026 -0.00037 -0.00079

Al4 moved by 0.00059 -0.01499 0.00001
Na1 -0.00158 -0.00238 0.00078
Na2 0.00348 0.00848 0.00553
Al1 0.00150 -0.00754 0.00128
Al2 -0.00037 -0.00226 0.01035
Al3 -0.00005 0.00178 -0.00226
Al4 -0.06200 0.26769 -0.00120
Al5 0.00016 -0.00386 -0.00015
Al6 -0.00005 -0.00203 0.00277
Ti1 -0.00026 0.00359 -0.00004
Ti2 -0.00074 0.00298 -0.00099
Ti3 0.00313 -0.00157 -0.00298
Ti4 0.00014 -0.00148 0.00121
Ti5 0.00015 -0.00082 0.00064
Ti6 0.00032 0.00874 0.00091
Cl1 -0.00025 -0.00087 -0.00247
Cl2 0.00007 0.00009 -0.00080
Cl3 -0.00028 -0.00142 0.00009
Cl4 0.00090 -0.00268 -0.00055
Cl5 -0.00021 0.00199 -0.00072
Cl6 -0.00052 0.00074 -0.00172
Cl7 -0.00127 -0.00127 -0.00168
Cl8 0.00029 0.00389 0.00176
Cl9 -0.00438 0.00488 0.00275
Cl10 0.00115 -0.00041 0.00052
Cl11 -0.00022 0.00004 -0.00068
Cl12 -0.00118 0.00380 -0.00272
Cl13 -0.00030 -0.00192 -0.00015
Cl14 -0.00009 0.00038 -0.00087
Cl15 0.00038 -0.00029 -0.00038
Cl16 0.00058 -0.00068 -0.00242
Cl17 0.00075 -0.00016 -0.00121
Cl18 0.00048 0.00087 0.00026
Cl19 0.00105 0.00127 0.00022
Cl20 0.00016 0.00037 -0.00024
Cl21 -0.00043 0.00046 0.00070
Cl22 0.00072 0.00138 0.00014
Cl23 0.00064 0.00088 -0.00023
Cl24 -0.01542 -0.01201 0.00957
Cl25 -0.00042 -0.00227 0.00228
Cl26 0.00039 0.00007 0.00107
Cl27 -0.04802 -0.06922 -0.05596
Cl28 0.00236 -0.00149 -0.00009
Cl29 -0.00034 0.00001 0.00001
Cl30 0.05171 -0.06176 0.07592
Cl31 -0.00102 0.00001 -0.00138
Cl32 -0.00062 0.00036 -0.00009
Cl33 -0.00159 -0.00087 -0.00044
Cl34 0.00028 0.00110 0.00061
Cl35 0.06984 -0.12786 -0.03831
Cl36 -0.00021 -0.00043 -0.00076
Br1 0.00106 -0.00123 0.00111
Br2 -0.00008 -0.00028 0.00041
Br3 0.00079 -0.00235 0.00203
Br4 -0.00015 -0.00112 0.00045
Br5 0.00077 -0.00031 0.00065
Br6 -0.00180 -0.00291 -0.00219
Br7 0.00082 0.00047 0.00057
Br8 -0.00021 -0.00058 -0.00093

Al4 moved by -0.00102 -0.00151 0.01489
Na1 -0.00136 0.00036 -0.00040
Na2 0.00353 -0.00330 -0.00346
Al1 0.00156 -0.00144 -0.00172
Al2 0.00176 -0.01123 0.02007
Al3 -0.00155 0.00355 0.00004
Al4 -0.07750 0.02171 -0.24690
Al5 -0.00158 0.00279 0.00034
Al6 -0.00198 -0.00167 0.00032
Ti1 0.00089 0.00099 0.00628
Ti2 0.00036 0.00012 0.00467
Ti3 0.00070 0.00281 -0.00165
Ti4 0.00034 -0.00075 0.00422
Ti5 0.00018 0.00059 0.00316
Ti6 -0.00134 0.00159 -0.00100
Cl1 -0.00240 0.00219 -0.00202
Cl2 0.00014 0.00044 -0.00047
Cl3 0.00014 -0.00004 -0.00017
Cl4 -0.00023 -0.00249 -0.00129
Cl5 -0.00065 -0.00021 0.00153
Cl6 0.00126 0.00042 0.00064
Cl7 -0.00202 -0.00220 -0.00246
Cl8 0.00021 0.00195 0.00238
Cl9 -0.00241 0.00279 0.00164
Cl10 0.00035 -0.00038 0.00028
Cl11 -0.00116 0.00005 -0.00095
Cl12 -0.00061 0.00121 -0.00128
Cl13 0.00017 -0.00031 -0.00042
Cl14 0.00011 0.00046 -0.00105
Cl15 0.00094 -0.00104 -0.00197
Cl16 0.00083 0.00004 -0.00376
Cl17 0.00131 -0.00213 -0.00078
Cl18 0.00116 -0.00107 0.00023
Cl19 0.00194 -0.00056 -0.00008
Cl20 -0.00028 0.00090 -0.00138
Cl21 0.00029 -0.00047 -0.00081
Cl22 0.00054 0.00086 -0.00002
Cl23 0.00089 0.00029 0.00014
Cl24 -0.03157 -0.01004 0.02308
Cl25 0.00043 -0.00169 0.00350
Cl26 -0.00039 -0.00146 0.00144
Cl27 0.04478 0.04812 0.06232
Cl28 0.00052 0.00163 0.00083
Cl29 -0.00045 0.00001 -0.00015
Cl30 0.07676 -0.07589 0.12792
Cl31 -0.00129 0.00028 -0.00226
Cl32 -0.00091 -0.00055 -0.00033
Cl33 -0.00136 -0.00053 -0.00065
Cl34 0.00083 -0.00032 -0.00050
Cl35 -0.01587 0.02575 0.02159
Cl36 0.00106 0.00249 -0.00158
Br1 -0.00005 0.00123 -0.00223
Br2 0.00057 -0.00106 -0.00162
Br3 0.00132 -0.00332 0.00349
Br4 -0.00173 0.00103 -0.00248
Br5 0.00123 -0.00094 -0.00071
Br6 0.00016 -0.00047 -0.00108
Br7 0.00083 0.00047 0.00051
Br8 0.00062 -0.00159 -0.00302

Al4 moved by 0.00102 0.00151 -0.01489
Na1 -0.00126 -0.00096 0.00192
Na2 -0.00384 0.00399 0.00451
Al1 0.00023 -0.00089 0.00413
Al2 -0.00267 0.01420 -0.02222
Al3 0.00049 -0.00321 -0.00035
Al4 0.07236 -0.01536 0.24230
Al5 -0.00074 -0.00373 0.00093
Al6 0.00422 0.00217 0.00016
Ti1 -0.00035 -0.00030 -0.00495
Ti2 -0.00057 0.00103 -0.00520
Ti3 0.00164 0.00179 -0.00109
Ti4 -0.00108 0.00114 -0.00438
Ti5 0.00001 0.00028 -0.00209
Ti6 0.00024 -0.00058 0.00127
Cl1 0.00355 -0.00319 0.00227
Cl2 -0.00048 -0.00025 0.00050
Cl3 0.00035 0.00079 0.00093
Cl4 -0.00059 0.00091 -0.00038
Cl5 -0.00027 0.00149 -0.00110
Cl6 -0.00165 -0.00083 -0.00132
Cl7 -0.00199 -0.00233 -0.00253
Cl8 -0.00017 0.00171 0.00019
Cl9 -0.00286 0.00312 0.00179
Cl10 0.00094 -0.00040 0.00083
Cl11 -0.00023 0.00023 -0.00027
Cl12 -0.00066 0.00179 -0.00302
Cl13 0.00010 -0.00084 0.00040
Cl14 0.00034 0.00053 -0.00121
Cl15 -0.00033 0.00052 0.00146
Cl16 -0.00065 0.00022 0.00526
Cl17 0.00168 -0.00319 -0.00276
Cl18 0.00116 0.00155 -0.00006
Cl19 0.00123 0.00117 0.00009
Cl20 0.00166 -0.00123 0.00307
Cl21 -0.00054 0.00111 0.00081
Cl22 0.00037 0.00004 0.00026
Cl23 -0.00020 -0.00141 -0.00019
Cl24 0.03346 0.01063 -0.02088
Cl25 0.00012 0.00033 -0.00175
Cl26 0.00030 0.00085 -0.00063
Cl27 -0.04612 -0.04861 -0.06342
Cl28 -0.00112 0.00147 0.00157
Cl29 0.00048 -0.00013 0.00014
Cl30 -0.07128 0.07138 -0.12246
Cl31 -0.00039 -0.00092 0.00028
Cl32 -0.00079 -0.00016 0.00001
Cl33 0.00095 0.00035 -0.00164
Cl34 0.00044 0.00089 0.00072
Cl35 0.01599 -0.02834 -0.02436
Cl36 -0.00332 -0.00489 0.00094
Br1 0.00131 -0.00101 0.00245
Br2 -0.00068 0.00079 0.00250
Br3 0.00101 -0.00279 0.00238
Br4 0.00013 -0.00148 0.00151
Br5 0.00038 0.00010 0.00160
Br6 -0.00013 -0.00063 -0.00086
Br7 0.00092 0.00046 0.00060
Br8 -0.00109 0.00063 0.00130

Al5 moved by 0.01500 0.00001 0.00001
Na1 0.00575 0.00331 -0.00501
Na2 0.00062 0.00009 0.00073
Al1 -0.01668 -0.00484 0.00245
Al2 -0.00264 0.00145 -0.00088
Al3 0.01567 0.00646 0.00066
Al4 -0.00314 -0.00108 -0.00191
Al5 -0.27530 0.04590 0.04610
Al6 0.00215 -0.00058 0.00017
Ti1 0.00092 -0.00002 0.00005
Ti2 0.00169 -0.00032 0.00195
Ti3 0.00213 0.00216 -0.00086
Ti4 0.00033 0.00067 -0.00153
Ti5 0.00220 0.00281 0.00412
Ti6 0.00016 0.00019 0.00044
Cl1 0.00144 -0.00046 0.00001
Cl2 -0.00047 0.00025 0.00031
Cl3 0.00030 0.00059 0.00040
Cl4 -0.00173 -0.00183 -0.00105
Cl5 0.03306 -0.01037 0.02680
Cl6 -0.00051 -0.00001 -0.00056
Cl7 -0.00230 -0.00248 -0.00274
Cl8 0.00323 0.00068 0.00413
Cl9 -0.00288 0.00308 0.00181
Cl10 -0.00065 -0.00045 0.00061
Cl11 -0.00119 0.00013 -0.00063
Cl12 0.00073 0.00361 -0.00426
Cl13 0.00027 -0.00001 -0.00007
Cl14 0.00007 0.00045 -0.00109
Cl15 0.00006 -0.00009 0.00056
Cl16 0.00053 -0.00032 0.00082
Cl17 0.00513 -0.00439 -0.00068
Cl18 0.01886 0.02636 0.00175
Cl19 0.18104 -0.02661 -0.00755
Cl20 0.00089 -0.00042 0.00128
Cl21 -0.00444 0.00050 0.00143
Cl22 0.00041 0.00013 0.00032
Cl23 -0.00076 -0.00073 -0.00030
Cl24 0.00091 -0.00009 0.00129
Cl25 0.00010 -0.00052 0.00056
Cl26 -0.00452 0.00050 -0.00117
Cl27 0.00177 0.00217 0.00087
Cl28 -0.00056 0.00174 0.00120
Cl29 -0.00056 -0.00012 0.00006
Cl30 0.00087 -0.00003 0.00042
Cl31 -0.00080 -0.00004 -0.00281
Cl32 -0.00115 -0.00230 -0.00088
Cl33 -0.00035 -0.00013 -0.00111
Cl34 0.04035 -0.03893 -0.06449
Cl35 0.00016 -0.00039 -0.00069
Cl36 -0.00111 -0.00088 -0.00023
Br1 0.00067 0.00004 0.00020
Br2 0.00021 -0.00047 -0.00020
Br3 0.00104 -0.00280 0.00283
Br4 -0.00193 0.00001 -0.00207
Br5 0.00116 -0.00089 -0.00050
Br6 -0.00009 -0.00058 -0.00103
Br7 -0.00055 0.00029 0.00027
Br8 -0.00054 -0.00039 -0.00035

Al5 moved by -0.01500 -0.00001 -0.00001
Na1 -0.00842 -0.00393 0.00656
Na2 -0.00093 0.00062 0.00027
Al1 0.01857 0.00253 -0.00006
Al2 0.00157 0.00145 -0.00119
Al3 -0.01683 -0.00595 -0.00095
Al4 0.00387 0.00181 -0.00028
Al5 0.28822 -0.04922 -0.04559
Al6 0.00006 0.00104 0.00029
Ti1 -0.00039 0.00071 0.00128
Ti2 -0.00189 0.00149 -0.00250
Ti3 0.00019 0.00245 -0.00188
Ti4 -0.00108 -0.00027 0.00138
Ti5 -0.00202 -0.00196 -0.00308
Ti6 -0.00122 0.00081 -0.00016
Cl1 -0.00029 -0.00051 0.00022
Cl2 0.00013 -0.00005 -0.00027
Cl3 0.00019 0.00015 0.00036
Cl4 0.00096 0.00027 -0.00061
Cl5 -0.03428 0.01141 -0.02586
Cl6 0.00012 -0.00039 -0.00012
Cl7 -0.00171 -0.00205 -0.00226
Cl8 -0.00322 0.00299 -0.00158
Cl9 -0.00238 0.00282 0.00162
Cl10 0.00194 -0.00033 0.00050
Cl11 -0.00019 0.00016 -0.00059
Cl12 -0.00201 -0.00063 -0.00003
Cl13 0.00000 -0.00115 0.00005
Cl14 0.00039 0.00055 -0.00117
Cl15 0.00056 -0.00044 -0.00107
Cl16 -0.00033 0.00059 0.00070
Cl17 -0.00215 -0.00092 -0.00288
Cl18 -0.01652 -0.02522 -0.00152
Cl19 -0.19203 0.02962 0.00865
Cl20 0.00048 0.00009 0.00041
Cl21 0.00418 0.00010 -0.00142
Cl22 0.00051 0.00078 -0.00009
Cl23 0.00146 -0.00035 0.00025
Cl24 -0.00108 -0.00037 0.00228
Cl25 0.00047 -0.00083 0.00118
Cl26 0.00445 -0.00113 0.00197
Cl27 -0.00141 -0.00089 -0.00131
Cl28 -0.00008 0.00135 0.00122
Cl29 0.00059 -0.00001 -0.00007
Cl30 -0.00036 -0.00004 -0.00003
Cl31 -0.00087 -0.00058 0.00086
Cl32 -0.00055 0.00161 0.00058
Cl33 -0.00007 -0.00005 -0.00118
Cl34 -0.03983 0.03893 0.06378
Cl35 -0.00045 -0.00174 -0.00149
Cl36 -0.00114 -0.00152 -0.00040
Br1 0.00059 0.00018 0.00004
Br2 -0.00033 0.00020 0.00109
Br3 0.00129 -0.00331 0.00304
Br4 0.00034 -0.00049 0.00112
Br5 0.00045 0.00006 0.00140
Br6 0.00011 -0.00052 -0.00092
Br7 0.00231 0.00064 0.00084
Br8 0.00008 -0.00056 -0.00138

Al5 moved by -0.00059 0.01499 -0.00001
Na1 -0.00119 -0.00360 0.00228
Na2 0.00017 0.00244 0.00143
Al1 0.01142 0.00547 -0.01025
Al2 -0.00061 0.00893 -0.00080
Al3 0.03451 -0.00222 -0.00148
Al4 -0.00004 0.00380 0.00253
Al5 0.05469 -0.19676 -0.05882
Al6 -0.00051 0.00403 0.00054
Ti1 -0.00026 0.00227 0.00152
Ti2 0.00003 0.00284 -0.00374
Ti3 0.00101 0.00240 -0.00242
Ti4 -0.00024 -0.00403 -0.00181
Ti5 0.00110 -0.00235 0.00332
Ti6 -0.00006 0.00057 0.00167
Cl1 0.00068 -0.00169 0.00020
Cl2 0.00029 -0.00126 -0.00058
Cl3 -0.00006 -0.00075 0.00040
Cl4 -0.00591 -0.00589 -0.00141
Cl5 -0.01989 0.02183 -0.02823
Cl6 0.00014 -0.00155 0.00004
Cl7 -0.00173 -0.00190 -0.00207
Cl8 -0.00290 0.00099 0.00240
Cl9 -0.00269 0.00291 0.00180
Cl10 0.00071 -0.00046 0.00071
Cl11 -0.00028 0.00004 -0.00060
Cl12 -0.00059 -0.00054 0.00006
Cl13 -0.00030 -0.00208 0.00007
Cl14 0.00008 0.00050 -0.00105
Cl15 -0.00066 0.00158 0.00177
Cl16 0.00061 -0.00227 0.00016
Cl17 -0.00191 -0.00063 -0.00006
Cl18 0.01305 0.09161 0.00732
Cl19 -0.03183 0.01588 0.00062
Cl20 0.00071 -0.00011 0.00106
Cl21 -0.00490 0.00391 0.00422
Cl22 0.00104 0.00263 -0.00024
Cl23 0.00132 -0.00151 0.00014
Cl24 0.00029 -0.00182 0.00247
Cl25 0.00000 -0.00032 -0.00021
Cl26 -0.00514 0.00324 -0.00371
Cl27 0.00043 -0.00100 -0.00161
Cl28 -0.00032 0.00155 0.00111
Cl29 -0.00001 0.00008 0.00004
Cl30 0.00019 -0.00037 -0.00092
Cl31 -0.00211 0.00100 -0.00304
Cl32 -0.00090 0.00153 -0.00021
Cl33 -0.00004 -0.00006 -0.00129
Cl34 -0.03893 0.06339 0.08496
Cl35 0.00039 -0.00259 -0.00183
Cl36 -0.00176 -0.00360 -0.00068
Br1 0.00066 0.00009 0.00012
Br2 -0.00049 0.00040 0.00150
Br3 0.00117 -0.00354 0.00337
Br4 -0.00024 -0.00122 0.00156
Br5 0.00106 -0.00078 -0.00028
Br6 -0.00027 -0.00097 -0.00131
Br7 0.00084 0.00072 0.00084
Br8 0.00017 -0.00077 -0.00161

Al5 moved by 0.00059 -0.01499 0.00001
Na1 -0.00142 0.00303 -0.00078
Na2 -0.00048 -0.00173 -0.00043
Al1 -0.00952 -0.00771 0.01269
Al2 -0.00049 -0.00605 -0.00127
Al3 -0.03537 0.00257 0.00115
Al4 0.00074 -0.00306 -0.00471
Al5 -0.06276 0.19037 0.06130
Al6 0.00277 -0.00351 -0.00008
Ti1 0.00080 -0.00157 -0.00021
Ti2 -0.00023 -0.00167 0.00319
Ti3 0.00131 0.00222 -0.00032
Ti4 -0.00049 0.00440 0.00164
Ti5 -0.00092 0.00326 -0.00227
Ti6 -0.00099 0.00043 -0.00139
Cl1 0.00048 0.00072 0.00003
Cl2 -0.00064 0.00145 0.00062
Cl3 0.00055 0.00149 0.00036
Cl4 0.00511 0.00433 -0.00025
Cl5 0.01938 -0.02062 0.02975
Cl6 -0.00054 0.00114 -0.00072
Cl7 -0.00228 -0.00264 -0.00294
Cl8 0.00294 0.00265 0.00012
Cl9 -0.00256 0.00299 0.00163
Cl10 0.00058 -0.00032 0.00040
Cl11 -0.00111 0.00025 -0.00062
Cl12 -0.00069 0.00350 -0.00434
Cl13 0.00056 0.00092 -0.00009
Cl14 0.00037 0.00050 -0.00120
Cl15 0.00127 -0.00210 -0.00225
Cl16 -0.00041 0.00253 0.00135
Cl17 0.00489 -0.00470 -0.00347
Cl18 -0.00784 -0.08491 -0.00654
Cl19 0.03587 -0.01584 -0.00064
Cl20 0.00067 -0.00023 0.00064
Cl21 0.00461 -0.00325 -0.00420
Cl22 -0.00012 -0.00171 0.00047
Cl23 -0.00064 0.00038 -0.00019
Cl24 -0.00045 0.00136 0.00110
Cl25 0.00057 -0.00103 0.00194
Cl26 0.00500 -0.00383 0.00450
Cl27 -0.00005 0.00231 0.00118
Cl28 -0.00032 0.00154 0.00131
Cl29 0.00003 -0.00021 -0.00005
Cl30 0.00032 0.00029 0.00131
Cl31 0.00045 -0.00165 0.00109
Cl32 -0.00081 -0.00225 -0.00011
Cl33 -0.00039 -0.00013 -0.00100
Cl34 0.04153 -0.06306 -0.08764
Cl35 -0.00067 0.00046 -0.00035
Cl36 -0.00050 0.00121 0.00006
Br1 0.00061 0.00013 0.00012
Br2 0.00038 -0.00067 -0.00061
Br3 0.00116 -0.00258 0.00249
Br4 -0.00135 0.00075 -0.00253
Br5 0.00055 -0.00006 0.00117
Br6 0.00029 -0.00014 -0.00064
Br7 0.00092 0.00021 0.00026
Br8 -0.00064 -0.00017 -0.00011

Al5 moved by -0.00102 -0.00151 0.01489
Na1 -0.00302 0.00039 -0.00064
Na2 -0.00045 0.00014 -0.00003
Al1 -0.01847 -0.01681 0.01937
Al2 -0.00022 0.00066 -0.00257
Al3 -0.00326 -0.00090 -0.00549
Al4 0.00132 0.00092 -0.00158
Al5 0.05541 -0.03771 -0.24178
Al6 0.00111 -0.00018 -0.00310
Ti1 -0.00040 0.00092 0.00414
Ti2 -0.00024 0.00031 0.00044
Ti3 0.00149 0.00064 0.00429
Ti4 -0.00176 -0.00065 0.00683
Ti5 0.00107 0.00334 0.00260
Ti6 -0.00113 0.00149 0.00204
Cl1 0.00030 -0.00030 0.00061
Cl2 -0.00042 0.00033 0.00113
Cl3 0.00020 0.00010 0.00027
Cl4 -0.00011 -0.00036 -0.00032
Cl5 0.03843 -0.02873 0.06998
Cl6 0.00003 -0.00007 0.00065
Cl7 -0.00281 -0.00318 -0.00399
Cl8 0.00522 0.00547 0.00221
Cl9 -0.00233 0.00303 0.00116
Cl10 0.00076 -0.00032 0.00052
Cl11 -0.00026 0.00012 -0.00069
Cl12 -0.00048 0.00574 -0.00705
Cl13 0.00011 -0.00057 -0.00001
Cl14 0.00132 0.00127 -0.00220
Cl15 0.00145 -0.00143 -0.00351
Cl16 -0.00010 0.00048 0.00158
Cl17 0.00623 -0.00328 -0.00497
Cl18 0.00018 -0.00257 0.00839
Cl19 -0.02099 0.00132 0.01322
Cl20 -0.00025 0.00108 -0.00169
Cl21 0.00112 0.00177 0.00226
Cl22 0.00059 0.00101 -0.00049
Cl23 0.00045 -0.00005 0.00190
Cl24 -0.00043 -0.00038 0.00250
Cl25 0.00018 -0.00056 0.00046
Cl26 0.00010 -0.00195 0.00315
Cl27 0.00013 0.00023 -0.00005
Cl28 0.00036 0.00066 0.00075
Cl29 0.00103 0.00002 -0.00037
Cl30 0.00018 -0.00042 0.00008
Cl31 -0.00167 -0.00067 -0.00092
Cl32 -0.00202 -0.00189 -0.00032
Cl33 0.00021 0.00009 -0.00161
Cl34 -0.05949 0.07666 0.14005
Cl35 -0.00032 -0.00086 -0.00103
Cl36 -0.00099 -0.00087 -0.00033
Br1 0.00008 0.00077 -0.00132
Br2 0.00005 -0.00020 0.00006
Br3 0.00064 -0.00134 0.00069
Br4 -0.00080 -0.00002 -0.00085
Br5 0.00133 -0.00125 -0.00141
Br6 -0.00033 -0.00099 -0.00137
Br7 0.00101 0.00068 0.00094
Br8 0.00065 -0.00111 -0.00261

Al5 moved by 0.00102 0.00151 -0.01489
Na1 0.00040 -0.00097 0.00213
Na2 0.00015 0.00056 0.00103
Al1 0.02024 0.01434 -0.01682
Al2 -0.00086 0.00222 0.00050
Al3 0.00202 0.00123 0.00518
Al4 -0.00062 -0.00019 -0.00064
Al5 -0.06500 0.04620 0.24482
Al6 0.00113 0.00067 0.00356
Ti1 0.00094 -0.00022 -0.00281
Ti2 0.00004 0.00086 -0.00095
Ti3 0.00083 0.00396 -0.00703
Ti4 0.00105 0.00103 -0.00703
Ti5 -0.00090 -0.00253 -0.00151
Ti6 0.00007 -0.00049 -0.00177
Cl1 0.00085 -0.00067 -0.00038
Cl2 0.00008 -0.00013 -0.00109
Cl3 0.00028 0.00064 0.00049
Cl4 -0.00067 -0.00118 -0.00134
Cl5 -0.03688 0.02719 -0.06482
Cl6 -0.00042 -0.00034 -0.00132
Cl7 -0.00121 -0.00135 -0.00101
Cl8 -0.00516 -0.00180 0.00037
Cl9 -0.00292 0.00287 0.00227
Cl10 0.00052 -0.00046 0.00059
Cl11 -0.00112 0.00017 -0.00053
Cl12 -0.00080 -0.00276 0.00277
Cl13 0.00016 -0.00058 -0.00001
Cl14 -0.00087 -0.00027 -0.00005
Cl15 -0.00086 0.00092 0.00305
Cl16 0.00029 -0.00021 -0.00007
Cl17 -0.00321 -0.00203 0.00141
Cl18 0.00196 0.00230 -0.00823
Cl19 0.02537 -0.00090 -0.01354
Cl20 0.00163 -0.00143 0.00339
Cl21 -0.00136 -0.00114 -0.00229
Cl22 0.00033 -0.00010 0.00073
Cl23 0.00021 -0.00107 -0.00195
Cl24 0.00026 -0.00008 0.00107
Cl25 0.00039 -0.00079 0.00129
Cl26 -0.00017 0.00134 -0.00232
Cl27 0.00024 0.00109 -0.00037
Cl28 -0.00100 0.00243 0.00167
Cl29 -0.00101 -0.00014 0.00036
Cl30 0.00033 0.00034 0.00032
Cl31 -0.00001 0.00006 -0.00107
Cl32 0.00035 0.00123 0.00001
Cl33 -0.00063 -0.00028 -0.00067
Cl34 0.06462 -0.08166 -0.14615
Cl35 0.00003 -0.00127 -0.00114
Cl36 -0.00126 -0.00152 -0.00030
Br1 0.00118 -0.00055 0.00156
Br2 -0.00017 -0.00008 0.00081
Br3 0.00169 -0.00477 0.00518
Br4 -0.00081 -0.00044 -0.00013
Br5 0.00028 0.00042 0.00230
Br6 0.00035 -0.00011 -0.00058
Br7 0.00074 0.00025 0.00017
Br8 -0.00111 0.00017 0.00089

Al6 moved by 0.01500 0.00001 0.00001
Na1 0.00009 0.00143 0.00155
Na2 0.00283 -0.00248 0.00120
Al1 0.00388 -0.00198 0.00059
Al2 0.01521 0.03671 0.00241
Al3 -0.00196 0.00021 -0.00009
Al4 0.00389 0.00166 -0.00383
Al5 -0.00010 -0.00205 0.00053
Al6 -0.13610 0.02590 0.01796
Ti1 -0.00218 0.00126 0.00192
Ti2 0.00145 -0.00007 -0.00001
Ti3 0.00119 0.00286 -0.00061
Ti4 -0.00096 0.00045 0.00024
Ti5 0.00071 0.00179 -0.00120
Ti6 -0.00007 0.00015 0.00092
Cl1 -0.00912 -0.00451 0.00067
Cl2 0.03257 -0.03435 -0.05250
Cl3 0.00020 0.00022 0.00035
Cl4 0.00009 -0.00003 -0.00067
Cl5 -0.00103 0.00107 0.00008
Cl6 0.02018 -0.01457 0.03250
Cl7 -0.00215 -0.00248 -0.00266
Cl8 -0.00241 0.00180 0.00085
Cl9 -0.00256 0.00267 0.00156
Cl10 -0.00013 -0.00019 0.00077
Cl11 0.00086 0.00020 -0.00041
Cl12 -0.00132 0.00196 -0.00158
Cl13 0.00007 -0.00052 -0.00003
Cl14 0.00035 0.00054 -0.00126
Cl15 0.00045 -0.00042 -0.00063
Cl16 0.00050 -0.00541 -0.00322
Cl17 0.00109 -0.00264 -0.00179
Cl18 0.00176 0.00060 0.00009
Cl19 0.00085 0.00038 0.00006
Cl20 0.00070 -0.00019 0.00088
Cl21 0.00005 0.00002 0.00006
Cl22 0.00046 0.00040 0.00011
Cl23 0.01393 0.02069 -0.00066
Cl24 -0.00210 -0.00492 0.00605
Cl25 -0.00005 -0.00020 0.00004
Cl26 0.00009 -0.00062 0.00027
Cl27 -0.00066 0.00017 -0.00019
Cl28 -0.00049 0.00170 0.00127
Cl29 0.00042 -0.00007 0.00000
Cl30 0.00008 -0.00055 0.00118
Cl31 -0.00047 -0.00089 -0.00001
Cl32 -0.00110 -0.00096 -0.00013
Cl33 -0.00005 0.00000 -0.00128
Cl34 0.00060 0.00128 0.00033
Cl35 -0.00114 -0.00081 -0.00060
Cl36 0.05934 -0.02002 -0.00148
Br1 0.00058 0.00023 -0.00021
Br2 -0.00011 -0.00012 0.00046
Br3 0.00110 -0.00314 0.00264
Br4 -0.00112 0.00007 -0.00102
Br5 0.00062 -0.00023 0.00091
Br6 -0.00008 -0.00070 -0.00105
Br7 0.00056 0.00029 0.00074
Br8 0.00076 -0.00155 -0.00209

Al6 moved by -0.01500 -0.00001 -0.00001
Na1 -0.00276 -0.00203 -0.00004
Na2 -0.00316 0.00319 -0.00018
Al1 -0.00208 -0.00031 0.00186
Al2 -0.01645 -0.03404 -0.00451
Al3 0.00090 0.00012 -0.00023
Al4 -0.00321 -0.00094 0.00166
Al5 -0.00220 0.00114 0.00073
Al6 0.14713 -0.02369 -0.01665
Ti1 0.00275 -0.00058 -0.00061
Ti2 -0.00167 0.00124 -0.00052
Ti3 0.00113 0.00175 -0.00214
Ti4 0.00023 -0.00005 -0.00039
Ti5 -0.00057 -0.00090 0.00223
Ti6 -0.00099 0.00086 -0.00067
Cl1 0.01024 0.00354 -0.00045
Cl2 -0.03367 0.03416 0.05199
Cl3 0.00029 0.00053 0.00041
Cl4 -0.00091 -0.00155 -0.00099
Cl5 0.00010 0.00020 0.00035
Cl6 -0.02118 0.01421 -0.03341
Cl7 -0.00186 -0.00205 -0.00234
Cl8 0.00244 0.00182 0.00168
Cl9 -0.00269 0.00323 0.00187
Cl10 0.00143 -0.00059 0.00034
Cl11 -0.00226 0.00009 -0.00081
Cl12 0.00005 0.00104 -0.00274
Cl13 0.00020 -0.00063 0.00002
Cl14 0.00010 0.00046 -0.00099
Cl15 0.00016 -0.00010 0.00013
Cl16 -0.00031 0.00572 0.00476
Cl17 0.00190 -0.00270 -0.00176
Cl18 0.00056 -0.00013 0.00008
Cl19 0.00232 0.00022 -0.00005
Cl20 0.00067 -0.00015 0.00082
Cl21 -0.00031 0.00064 -0.00006
Cl22 0.00045 0.00051 0.00013
Cl23 -0.01372 -0.02276 0.00066
Cl24 0.00195 0.00451 -0.00252
Cl25 0.00062 -0.00116 0.00171
Cl26 -0.00018 0.00003 0.00054
Cl27 0.00104 0.00115 -0.00023
Cl28 -0.00015 0.00139 0.00115
Cl29 -0.00040 -0.00005 -0.00002
Cl30 0.00044 0.00048 -0.00080
Cl31 -0.00120 0.00022 -0.00192
Cl32 -0.00060 0.00025 -0.00019
Cl33 -0.00037 -0.00019 -0.00100
Cl34 0.00067 -0.00072 -0.00010
Cl35 0.00087 -0.00132 -0.00158
Cl36 -0.06824 0.01735 0.00074
Br1 0.00068 -0.00001 0.00045
Br2 0.00000 -0.00016 0.00042
Br3 0.00123 -0.00298 0.00323
Br4 -0.00048 -0.00053 0.00006
Br5 0.00098 -0.00060 -0.00002
Br6 0.00010 -0.00040 -0.00089
Br7 0.00123 0.00064 0.00036
Br8 -0.00123 0.00062 0.00039

Al6 moved by -0.00059 0.01499 -0.00001
Na1 0.00403 0.00394 0.00712
Na2 -0.00314 0.00459 -0.00151
Al1 -0.00041 -0.00340 0.00464
Al2 0.00499 -0.00188 -0.00169
Al3 -0.00041 0.00961 -0.00030
Al4 0.00202 0.00266 -0.00256
Al5 -0.00201 0.00334 0.00054
Al6 0.02944 -0.30473 -0.02290
Ti1 0.00156 -0.00033 0.00150
Ti2 -0.00127 0.00338 0.00057
Ti3 0.00328 -0.00128 -0.00046
Ti4 -0.00049 0.00107 -0.00042
Ti5 0.00249 -0.00106 -0.00205
Ti6 -0.00149 0.00224 -0.00091
Cl1 0.00292 0.00050 0.00000
Cl2 -0.03621 0.06757 0.08294
Cl3 0.00022 0.00048 0.00026
Cl4 -0.00140 -0.00573 -0.00119
Cl5 0.00093 0.00141 -0.00040
Cl6 -0.01644 0.03750 -0.05507
Cl7 -0.00216 -0.00229 -0.00269
Cl8 -0.00126 0.00262 0.00051
Cl9 -0.00363 0.00459 0.00277
Cl10 0.00128 -0.00058 0.00041
Cl11 -0.00149 0.00028 -0.00087
Cl12 -0.00108 0.00257 -0.00338
Cl13 0.00003 -0.00183 -0.00030
Cl14 0.00051 0.00079 -0.00126
Cl15 0.00036 -0.00046 -0.00026
Cl16 -0.00109 -0.00015 0.00054
Cl17 0.00181 -0.00268 -0.00276
Cl18 0.00024 -0.00186 -0.00001
Cl19 0.00068 -0.00028 0.00024
Cl20 0.00079 -0.00036 0.00103
Cl21 0.00031 -0.00270 -0.00045
Cl22 0.00039 0.00010 0.00021
Cl23 0.02193 0.17941 -0.00841
Cl24 -0.00104 -0.00037 0.00267
Cl25 0.00070 -0.00141 0.00219
Cl26 0.00059 -0.00369 0.00082
Cl27 -0.00024 -0.00036 -0.00038
Cl28 0.00024 0.00072 0.00092
Cl29 0.00007 -0.00017 0.00003
Cl30 0.00031 -0.00070 0.00072
Cl31 -0.00101 0.00038 -0.00031
Cl32 -0.00090 -0.00046 0.00009
Cl33 -0.00040 -0.00025 -0.00101
Cl34 0.00195 -0.00079 0.00030
Cl35 -0.00005 -0.00146 -0.00073
Cl36 -0.00621 0.01386 0.00065
Br1 0.00045 0.00033 -0.00028
Br2 0.00023 -0.00062 -0.00028
Br3 0.00044 -0.00153 0.00055
Br4 -0.00053 -0.00066 -0.00003
Br5 0.00027 0.00034 0.00168
Br6 0.00006 -0.00058 -0.00093
Br7 -0.00067 0.00069 0.00068
Br8 -0.00047 -0.00031 -0.00083

Al6 moved by 0.00059 -0.01499 0.00001
Na1 -0.00662 -0.00451 -0.00557
Na2 0.00287 -0.00388 0.00254
Al1 0.00218 0.00105 -0.00222
Al2 -0.00614 0.00494 -0.00038
Al3 -0.00067 -0.00931 -0.00002
Al4 -0.00133 -0.00192 0.00037
Al5 -0.00030 -0.00426 0.00073
Al6 -0.03175 0.29242 0.02564
Ti1 -0.00102 0.00103 -0.00017
Ti2 0.00107 -0.00219 -0.00110
Ti3 -0.00093 0.00587 -0.00227
Ti4 -0.00025 -0.00068 0.00026
Ti5 -0.00227 0.00192 0.00311
Ti6 0.00044 -0.00123 0.00119
Cl1 -0.00180 -0.00150 0.00023
Cl2 0.03721 -0.06799 -0.08612
Cl3 0.00027 0.00026 0.00050
Cl4 0.00059 0.00419 -0.00048
Cl5 -0.00183 -0.00012 0.00082
Cl6 0.01639 -0.03760 0.05558
Cl7 -0.00185 -0.00225 -0.00231
Cl8 0.00128 0.00105 0.00206
Cl9 -0.00164 0.00132 0.00066
Cl10 0.00001 -0.00020 0.00070
Cl11 0.00010 0.00001 -0.00035
Cl12 -0.00018 0.00044 -0.00093
Cl13 0.00023 0.00066 0.00028
Cl14 -0.00005 0.00021 -0.00100
Cl15 0.00025 -0.00006 -0.00024
Cl16 0.00131 0.00039 0.00097
Cl17 0.00119 -0.00264 -0.00079
Cl18 0.00208 0.00234 0.00019
Cl19 0.00248 0.00088 -0.00024
Cl20 0.00059 0.00002 0.00067
Cl21 -0.00056 0.00336 0.00046
Cl22 0.00053 0.00080 0.00002
Cl23 -0.01893 -0.16746 0.00803
Cl24 0.00088 -0.00010 0.00091
Cl25 -0.00013 0.00005 -0.00045
Cl26 -0.00067 0.00309 -0.00002
Cl27 0.00060 0.00167 -0.00005
Cl28 -0.00088 0.00237 0.00150
Cl29 -0.00004 0.00004 -0.00004
Cl30 0.00020 0.00063 -0.00033
Cl31 -0.00069 -0.00101 -0.00166
Cl32 -0.00080 -0.00024 -0.00041
Cl33 -0.00003 0.00006 -0.00128
Cl34 -0.00067 0.00135 -0.00007
Cl35 -0.00023 -0.00068 -0.00145
Cl36 0.00452 -0.01635 -0.00128
Br1 0.00082 -0.00011 0.00052
Br2 -0.00035 0.00034 0.00116
Br3 0.00188 -0.00458 0.00529
Br4 -0.00107 0.00020 -0.00094
Br5 0.00134 -0.00118 -0.00079
Br6 -0.00004 -0.00052 -0.00102
Br7 0.00241 0.00023 0.00045
Br8 0.00001 -0.00064 -0.00090

Al6 moved by -0.00102 -0.00151 0.01489
Na1 -0.00218 0.00102 -0.00129
Na2 0.00425 -0.00618 -0.00299
Al1 0.00105 0.00142 0.00055
Al2 -0.00156 -0.00070 -0.00653
Al3 -0.00024 -0.00019 -0.00118
Al4 0.00005 -0.00248 -0.00092
Al5 -0.00120 -0.00043 -0.00266
Al6 0.02227 0.01051 -0.30019
Ti1 0.00117 0.00100 0.00562
Ti2 -0.00229 0.00405 0.00144
Ti3 0.00026 0.00467 0.00397
Ti4 -0.00027 -0.00011 0.00164
Ti5 -0.00268 -0.00184 0.00388
Ti6 0.00092 -0.00117 0.00537
Cl1 0.00093 -0.00039 0.00052
Cl2 -0.05055 0.07520 0.13281
Cl3 0.00006 -0.00017 0.00014
Cl4 -0.00033 -0.00028 -0.00030
Cl5 -0.00101 -0.00042 0.00189
Cl6 0.03406 -0.05616 0.14936
Cl7 -0.00293 -0.00331 -0.00375
Cl8 -0.00072 0.00089 0.00111
Cl9 -0.00134 0.00106 0.00015
Cl10 0.00168 -0.00075 0.00013
Cl11 -0.00127 0.00017 -0.00103
Cl12 0.00005 0.00058 -0.00201
Cl13 0.00005 -0.00205 -0.00045
Cl14 0.00112 0.00101 -0.00218
Cl15 0.00052 -0.00054 -0.00080
Cl16 -0.00146 0.00060 0.00309
Cl17 0.00162 -0.00334 -0.00168
Cl18 0.00104 0.00027 0.00040
Cl19 0.00170 0.00018 0.00069
Cl20 0.00040 0.00019 0.00001
Cl21 -0.00030 0.00046 0.00066
Cl22 0.00051 0.00069 -0.00003
Cl23 -0.00234 -0.02407 0.01411
Cl24 0.00110 -0.00077 0.00304
Cl25 -0.00086 0.00141 -0.00297
Cl26 0.00005 -0.00012 0.00140
Cl27 0.00059 0.00165 0.00044
Cl28 -0.00058 0.00191 0.00107
Cl29 -0.00003 -0.00005 -0.00020
Cl30 0.00005 0.00064 -0.00028
Cl31 -0.00104 0.00076 -0.00233
Cl32 -0.00040 0.00097 -0.00028
Cl33 0.00072 0.00043 -0.00207
Cl34 0.00038 0.00084 0.00143
Cl35 -0.00130 0.00028 -0.00109
Cl36 -0.00448 -0.00054 0.00808
Br1 -0.00003 0.00105 -0.00181
Br2 0.00043 -0.00078 -0.00088
Br3 0.00084 -0.00305 0.00205
Br4 -0.00047 -0.00071 0.00004
Br5 0.00138 -0.00100 -0.00126
Br6 -0.00062 -0.00137 -0.00169
Br7 0.00265 0.00062 0.00065
Br8 0.00058 -0.00156 -0.00291

Al6 moved by 0.00102 0.00151 -0.01489
Na1 -0.00046 -0.00163 0.00278
Na2 -0.00453 0.00686 0.00398
Al1 0.00072 -0.00374 0.00182
Al2 0.00052 0.00376 0.00446
Al3 -0.00084 0.00050 0.00085
Al4 0.00066 0.00320 -0.00128
Al5 -0.00110 -0.00050 0.00393
Al6 -0.02694 0.00113 0.29697
Ti1 -0.00063 -0.00033 -0.00433
Ti2 0.00208 -0.00289 -0.00195
Ti3 0.00208 -0.00005 -0.00669
Ti4 -0.00047 0.00051 -0.00179
Ti5 0.00293 0.00271 -0.00280
Ti6 -0.00197 0.00216 -0.00510
Cl1 0.00017 -0.00060 -0.00029
Cl2 0.05344 -0.08041 -0.13854
Cl3 0.00043 0.00093 0.00062
Cl4 -0.00049 -0.00127 -0.00136
Cl5 0.00008 0.00170 -0.00146
Cl6 -0.03123 0.05112 -0.14090
Cl7 -0.00109 -0.00123 -0.00125
Cl8 0.00075 0.00276 0.00148
Cl9 -0.00392 0.00484 0.00327
Cl10 -0.00039 -0.00003 0.00098
Cl11 -0.00012 0.00012 -0.00019
Cl12 -0.00130 0.00241 -0.00228
Cl13 0.00022 0.00090 0.00043
Cl14 -0.00067 -0.00001 -0.00007
Cl15 0.00009 0.00002 0.00030
Cl16 0.00167 -0.00036 -0.00161
Cl17 0.00137 -0.00199 -0.00185
Cl18 0.00128 0.00021 -0.00023
Cl19 0.00147 0.00043 -0.00068
Cl20 0.00098 -0.00053 0.00169
Cl21 0.00005 0.00020 -0.00065
Cl22 0.00041 0.00021 0.00027
Cl23 0.00289 0.02186 -0.01379
Cl24 -0.00126 0.00030 0.00055
Cl25 0.00143 -0.00276 0.00470
Cl26 -0.00013 -0.00047 -0.00059
Cl27 -0.00023 -0.00034 -0.00086
Cl28 -0.00006 0.00118 0.00135
Cl29 0.00006 -0.00008 0.00019
Cl30 0.00046 -0.00072 0.00068
Cl31 -0.00066 -0.00140 0.00034
Cl32 -0.00131 -0.00168 -0.00004
Cl33 -0.00114 -0.00061 -0.00021
Cl34 0.00088 -0.00027 -0.00122
Cl35 0.00101 -0.00241 -0.00109
Cl36 0.00280 -0.00194 -0.00874
Br1 0.00130 -0.00083 0.00205
Br2 -0.00054 0.00050 0.00176
Br3 0.00149 -0.00306 0.00381
Br4 -0.00114 0.00025 -0.00101
Br5 0.00022 0.00016 0.00215
Br6 0.00065 0.00027 -0.00025
Br7 -0.00093 0.00030 0.00046
Br8 -0.00104 0.00062 0.00121

Ti1 moved by 0.01500 0.00001 0.00001
Na1 -0.00111 -0.00034 0.00068
Na2 0.00026 0.00046 0.00046
Al1 0.00190 -0.00182 0.00175
Al2 0.00040 0.00181 -0.00244
Al3 -0.00120 0.00005 -0.00006
Al4 0.00103 0.00092 -0.00036
Al5 -0.00048 -0.00097 -0.00005
Al6 -0.00137 0.00145 0.00110
Ti1 -0.34966 -0.01393 -0.00140
Ti2 0.00557 -0.00054 0.00057
Ti3 0.00365 0.00355 -0.00283
Ti4 -0.00245 0.00040 -0.00005
Ti5 0.00404 0.00201 0.00143
Ti6 0.00245 -0.00059 -0.00320
Cl1 0.00004 -0.00053 0.00024
Cl2 0.00118 -0.00100 -0.00094
Cl3 0.03854 0.06259 0.00052
Cl4 -0.00025 -0.00072 -0.00084
Cl5 -0.00055 0.00080 0.00015
Cl6 0.00005 -0.00033 -0.00076
Cl7 -0.00225 -0.00263 -0.00282
Cl8 -0.00027 0.00185 0.00115
Cl9 -0.00310 0.00336 0.00212
Cl10 -0.00224 0.00032 0.00001
Cl11 0.23555 0.00619 0.00539
Cl12 -0.00118 0.00203 -0.00268
Cl13 -0.00064 -0.00100 -0.00050
Cl14 -0.00146 -0.00011 -0.00039
Cl15 0.00035 -0.00072 -0.00034
Cl16 -0.00025 -0.00017 0.00140
Cl17 0.00116 -0.00243 -0.00176
Cl18 0.00144 0.00052 0.00018
Cl19 0.00125 0.00039 0.00006
Cl20 0.00075 -0.00057 0.00089
Cl21 0.00007 0.00034 -0.00019
Cl22 0.00075 0.00100 0.00015
Cl23 0.00060 -0.00076 -0.00016
Cl24 -0.00022 -0.00033 0.00203
Cl25 0.00029 -0.00094 0.00177
Cl26 0.00003 -0.00029 0.00047
Cl27 -0.00008 0.00045 -0.00037
Cl28 -0.00101 0.00243 0.00161
Cl29 0.00144 -0.00008 -0.00005
Cl30 0.00014 -0.00032 -0.00017
Cl31 -0.00141 -0.00004 -0.00172
Cl32 -0.00123 -0.00113 -0.00018
Cl33 -0.00196 0.00017 0.00015
Cl34 0.00026 0.00056 0.00068
Cl35 -0.00054 -0.00126 -0.00124
Cl36 -0.00034 -0.00129 0.00005
Br1 0.03502 -0.02509 0.04635
Br2 -0.00057 0.00039 0.00105
Br3 0.00122 -0.00335 0.00340
Br4 -0.00124 0.00018 -0.00116
Br5 0.00129 -0.00103 0.00067
Br6 0.00044 -0.00018 -0.00049
Br7 -0.00084 0.00014 0.00051
Br8 0.03678 -0.02985 -0.04991

Ti1 moved by -0.01500 -0.00001 -0.00001
Na1 -0.00151 -0.00027 0.00084
Na2 -0.00056 0.00025 0.00054
Al1 -0.00009 -0.00053 0.00067
Al2 -0.00146 0.00109 0.00034
Al3 0.00011 0.00027 -0.00026
Al4 -0.00031 -0.00019 -0.00182
Al5 -0.00180 0.00003 0.00130
Al6 0.00356 -0.00094 -0.00062
Ti1 0.33194 0.01395 0.00200
Ti2 -0.00572 0.00160 -0.00109
Ti3 -0.00130 0.00107 0.00007
Ti4 0.00167 0.00001 -0.00011
Ti5 -0.00381 -0.00110 -0.00030
Ti6 -0.00350 0.00153 0.00340
Cl1 0.00109 -0.00044 -0.00001
Cl2 -0.00150 0.00118 0.00095
Cl3 -0.03716 -0.06281 0.00025
Cl4 -0.00056 -0.00085 -0.00082
Cl5 -0.00038 0.00049 0.00027
Cl6 -0.00043 -0.00008 0.00007
Cl7 -0.00177 -0.00191 -0.00218
Cl8 0.00030 0.00180 0.00142
Cl9 -0.00216 0.00254 0.00131
Cl10 0.00350 -0.00106 0.00109
Cl11 -0.22078 -0.00535 -0.00616
Cl12 -0.00010 0.00099 -0.00164
Cl13 0.00091 -0.00009 0.00046
Cl14 0.00189 0.00108 -0.00184
Cl15 0.00026 0.00019 -0.00017
Cl16 0.00044 0.00043 0.00012
Cl17 0.00183 -0.00289 -0.00178
Cl18 0.00089 -0.00003 -0.00001
Cl19 0.00191 0.00022 -0.00005
Cl20 0.00063 0.00022 0.00080
Cl21 -0.00031 0.00031 0.00019
Cl22 0.00017 -0.00008 0.00008
Cl23 0.00009 -0.00036 0.00010
Cl24 0.00006 -0.00013 0.00155
Cl25 0.00028 -0.00042 -0.00001
Cl26 -0.00011 -0.00031 0.00034
Cl27 0.00044 0.00086 -0.00006
Cl28 0.00035 0.00069 0.00082
Cl29 -0.00138 -0.00004 0.00003
Cl30 0.00036 0.00024 0.00055
Cl31 -0.00028 -0.00059 -0.00028
Cl32 -0.00048 0.00041 -0.00014
Cl33 0.00152 -0.00033 -0.00242
Cl34 0.00099 0.00003 -0.00044
Cl35 0.00025 -0.00087 -0.00094
Cl36 -0.00189 -0.00111 -0.00067
Br1 -0.03304 0.02573 -0.04687
Br2 0.00046 -0.00064 -0.00015
Br3 0.00111 -0.00277 0.00247
Br4 -0.00038 -0.00062 0.00017
Br5 0.00031 0.00016 0.00019
Br6 -0.00041 -0.00087 -0.00141
Br7 0.00256 0.00075 0.00057
Br8 -0.03665 0.02954 0.04926

Ti1 moved by -0.00059 0.01499 -0.00001
Na1 -0.00126 0.00019 0.00080
Na2 -0.00045 -0.00033 0.00043
Al1 -0.00004 0.00051 0.00065
Al2 0.00005 -0.00296 -0.00189
Al3 -0.00026 0.00103 -0.00048
Al4 0.00179 -0.00284 -0.00070
Al5 -0.00154 0.00145 0.00140
Al6 0.00213 -0.00045 0.00085
Ti1 0.00431 -0.32982 -0.00040
Ti2 -0.00121 -0.00124 -0.00369
Ti3 0.00314 0.00552 -0.00234
Ti4 -0.00090 0.01092 -0.00003
Ti5 0.00171 0.00291 0.00118
Ti6 -0.00375 -0.00216 0.00390
Cl1 0.00035 0.00018 0.00036
Cl2 -0.00081 0.00079 -0.00007
Cl3 0.05995 0.20112 0.00004
Cl4 -0.00052 -0.00104 -0.00065
Cl5 -0.00041 0.00026 0.00043
Cl6 -0.00040 0.00013 -0.00048
Cl7 -0.00279 -0.00345 -0.00337
Cl8 0.00015 0.00154 0.00133
Cl9 -0.00256 0.00276 0.00168
Cl10 0.00273 0.00033 0.00014
Cl11 -0.00512 0.01647 -0.00093
Cl12 -0.00007 0.00090 -0.00172
Cl13 -0.00004 0.00176 0.00028
Cl14 -0.00105 -0.00011 -0.00021
Cl15 0.00105 -0.00251 -0.00217
Cl16 -0.00089 0.00330 0.00169
Cl17 0.00181 -0.00336 -0.00194
Cl18 0.00087 -0.00049 -0.00003
Cl19 0.00183 -0.00011 -0.00009
Cl20 0.00155 -0.00242 0.00278
Cl21 -0.00017 -0.00010 0.00005
Cl22 -0.00121 -0.00454 0.00006
Cl23 0.00025 -0.00052 -0.00022
Cl24 -0.00023 0.00020 0.00201
Cl25 -0.00013 0.00002 -0.00067
Cl26 0.00002 -0.00063 0.00052
Cl27 0.00006 0.00119 -0.00024
Cl28 0.00011 0.00114 0.00075
Cl29 0.00028 -0.00052 -0.00003
Cl30 -0.00049 0.00156 -0.00069
Cl31 -0.00066 -0.00031 -0.00121
Cl32 -0.00155 -0.00259 -0.00014
Cl33 0.00244 0.00187 -0.00303
Cl34 0.00090 -0.00034 -0.00049
Cl35 -0.00017 0.00032 -0.00033
Cl36 -0.00122 0.00004 -0.00057
Br1 -0.02665 0.05243 -0.06872
Br2 -0.00107 0.00041 0.00173
Br3 0.00149 -0.00358 0.00361
Br4 -0.00025 -0.00108 0.00104
Br5 0.00040 -0.00058 0.00016
Br6 0.00055 -0.00003 -0.00018
Br7 -0.00005 0.00156 0.00093
Br8 -0.03203 0.05530 0.06891

Ti1 moved by 0.00059 -0.01499 0.00001
Na1 -0.00137 -0.00080 0.00072
Na2 0.00015 0.00104 0.00057
Al1 0.00183 -0.00285 0.00176
Al2 -0.00116 0.00591 -0.00017
Al3 -0.00082 -0.00070 0.00017
Al4 -0.00112 0.00360 -0.00150
Al5 -0.00076 -0.00239 -0.00013
Al6 0.00011 0.00093 -0.00040
Ti1 0.00488 0.34361 0.00145
Ti2 0.00102 0.00247 0.00319
Ti3 -0.00081 -0.00094 -0.00041
Ti4 0.00020 -0.01055 -0.00013
Ti5 -0.00149 -0.00210 -0.00012
Ti6 0.00274 0.00324 -0.00364
Cl1 0.00080 -0.00116 -0.00013
Cl2 0.00047 -0.00059 0.00011
Cl3 -0.06480 -0.21348 0.00074
Cl4 -0.00030 -0.00053 -0.00101
Cl5 -0.00051 0.00103 0.00000
Cl6 0.00000 -0.00054 -0.00019
Cl7 -0.00122 -0.00108 -0.00162
Cl8 -0.00011 0.00212 0.00124
Cl9 -0.00271 0.00315 0.00175
Cl10 -0.00149 -0.00112 0.00098
Cl11 0.00268 -0.01649 -0.00031
Cl12 -0.00120 0.00210 -0.00258
Cl13 0.00032 -0.00295 -0.00030
Cl14 0.00149 0.00111 -0.00204
Cl15 -0.00044 0.00201 0.00167
Cl16 0.00110 -0.00306 -0.00022
Cl17 0.00118 -0.00196 -0.00160
Cl18 0.00146 0.00097 0.00020
Cl19 0.00133 0.00072 0.00010
Cl20 -0.00018 0.00211 -0.00108
Cl21 -0.00008 0.00075 -0.00004
Cl22 0.00213 0.00543 0.00017
Cl23 0.00044 -0.00059 0.00017
Cl24 0.00007 -0.00067 0.00156
Cl25 0.00069 -0.00137 0.00241
Cl26 -0.00010 0.00003 0.00028
Cl27 0.00030 0.00012 -0.00018
Cl28 -0.00074 0.00194 0.00167
Cl29 -0.00027 0.00040 0.00001
Cl30 0.00101 -0.00165 0.00109
Cl31 -0.00104 -0.00031 -0.00078
Cl32 -0.00014 0.00191 -0.00018
Cl33 -0.00293 -0.00207 0.00078
Cl34 0.00037 0.00092 0.00071
Cl35 -0.00011 -0.00246 -0.00186
Cl36 -0.00103 -0.00245 -0.00006
Br1 0.02691 -0.05219 0.06682
Br2 0.00098 -0.00069 -0.00087
Br3 0.00084 -0.00253 0.00225
Br4 -0.00135 0.00063 -0.00202
Br5 0.00119 -0.00025 0.00074
Br6 -0.00053 -0.00110 -0.00178
Br7 0.00177 -0.00063 0.00017
Br8 0.03032 -0.05598 -0.06818

Ti1 moved by -0.00102 -0.00151 0.01489
Na1 -0.00123 -0.00025 0.00192
Na2 0.00016 0.00007 0.00227
Al1 0.00211 -0.00294 0.00521
Al2 -0.00202 0.00038 0.00602
Al3 -0.00017 -0.00031 0.00160
Al4 -0.00021 0.00133 0.00446
Al5 -0.00178 0.00021 0.00412
Al6 0.00245 0.00113 0.00526
Ti1 0.02743 0.02890 -0.29578
Ti2 0.00045 -0.00247 -0.00180
Ti3 -0.00062 -0.00091 -0.00168
Ti4 -0.00013 -0.00083 -0.00195
Ti5 0.00043 0.00116 -0.00273
Ti6 -0.00148 0.00308 0.00127
Cl1 0.00152 -0.00023 -0.00114
Cl2 -0.00051 -0.00031 -0.00195
Cl3 -0.00889 -0.02549 0.01673
Cl4 -0.00054 -0.00055 -0.00135
Cl5 -0.00023 0.00159 -0.00171
Cl6 -0.00071 0.00033 -0.00237
Cl7 -0.00108 -0.00124 -0.00139
Cl8 -0.00055 0.00167 0.00004
Cl9 -0.00315 0.00361 0.00234
Cl10 0.00023 -0.00070 0.00090
Cl11 -0.01218 -0.00189 0.01604
Cl12 -0.00178 0.00275 -0.00393
Cl13 0.00062 0.00150 0.00020
Cl14 0.00180 0.00100 -0.00210
Cl15 -0.00005 0.00030 0.00085
Cl16 0.00092 0.00021 -0.00175
Cl17 0.00136 -0.00244 -0.00243
Cl18 0.00102 -0.00003 -0.00035
Cl19 0.00198 0.00023 -0.00065
Cl20 0.00081 -0.00025 0.00154
Cl21 -0.00009 0.00022 -0.00050
Cl22 0.00062 0.00084 0.00013
Cl23 -0.00001 -0.00125 -0.00092
Cl24 0.00050 0.00102 -0.00119
Cl25 0.00031 -0.00055 0.00013
Cl26 -0.00029 -0.00002 -0.00061
Cl27 -0.00023 0.00009 -0.00162
Cl28 0.00045 0.00062 0.00109
Cl29 -0.00014 -0.00003 0.00024
Cl30 -0.00016 -0.00048 -0.00184
Cl31 0.00018 -0.00127 0.00017
Cl32 -0.00100 -0.00110 -0.00004
Cl33 -0.00015 -0.00045 -0.00091
Cl34 0.00131 -0.00047 -0.00158
Cl35 -0.00031 -0.00196 -0.00283
Cl36 -0.00150 -0.00109 -0.00141
Br1 0.04569 -0.06642 0.13663
Br2 -0.00058 0.00054 0.00202
Br3 0.00083 -0.00246 0.00207
Br4 -0.00094 -0.00001 -0.00075
Br5 0.00130 0.00026 0.00279
Br6 0.00016 -0.00143 -0.00187
Br7 -0.00005 0.00139 0.00065
Br8 -0.05189 0.06538 0.12436

Ti1 moved by 0.00102 0.00151 -0.01489
Na1 -0.00139 -0.00035 -0.00040
Na2 -0.00047 0.00063 -0.00127
Al1 -0.00034 0.00063 -0.00281
Al2 0.00090 0.00252 -0.00806
Al3 -0.00090 0.00063 -0.00194
Al4 0.00090 -0.00062 -0.00668
Al5 -0.00053 -0.00114 -0.00286
Al6 -0.00020 -0.00061 -0.00479
Ti1 -0.01905 -0.03867 0.29932
Ti2 -0.00066 0.00363 0.00122
Ti3 0.00296 0.00554 -0.00104
Ti4 -0.00061 0.00129 0.00179
Ti5 -0.00025 -0.00029 0.00379
Ti6 0.00043 -0.00209 -0.00094
Cl1 -0.00036 -0.00074 0.00136
Cl2 0.00015 0.00050 0.00198
Cl3 0.00941 0.02724 -0.01636
Cl4 -0.00027 -0.00102 -0.00031
Cl5 -0.00069 -0.00032 0.00215
Cl6 0.00031 -0.00074 0.00169
Cl7 -0.00294 -0.00330 -0.00362
Cl8 0.00059 0.00197 0.00254
Cl9 -0.00210 0.00228 0.00109
Cl10 0.00106 -0.00008 0.00021
Cl11 0.00962 0.00243 -0.01726
Cl12 0.00052 0.00024 -0.00036
Cl13 -0.00035 -0.00265 -0.00021
Cl14 -0.00136 -0.00001 -0.00015
Cl15 0.00066 -0.00083 -0.00135
Cl16 -0.00070 0.00006 0.00323
Cl17 0.00164 -0.00290 -0.00111
Cl18 0.00130 0.00051 0.00053
Cl19 0.00118 0.00037 0.00066
Cl20 0.00057 -0.00010 0.00016
Cl21 -0.00016 0.00043 0.00051
Cl22 0.00029 0.00001 0.00010
Cl23 0.00069 0.00013 0.00086
Cl24 -0.00066 -0.00148 0.00476
Cl25 0.00025 -0.00078 0.00158
Cl26 0.00021 -0.00059 0.00142
Cl27 0.00061 0.00124 0.00121
Cl28 -0.00109 0.00246 0.00133
Cl29 0.00017 -0.00009 -0.00026
Cl30 0.00068 0.00042 0.00224
Cl31 -0.00186 0.00063 -0.00214
Cl32 -0.00070 0.00040 -0.00028
Cl33 -0.00027 0.00027 -0.00139
Cl34 -0.00005 0.00104 0.00181
Cl35 0.00004 -0.00016 0.00067
Cl36 -0.00075 -0.00131 0.00076
Br1 -0.04808 0.07140 -0.14337
Br2 0.00044 -0.00081 -0.00112
Br3 0.00151 -0.00365 0.00379
Br4 -0.00066 -0.00046 -0.00020
Br5 0.00034 -0.00110 -0.00191
Br6 -0.00013 0.00032 -0.00008
Br7 0.00179 -0.00046 0.00045
Br8 0.04834 -0.06189 -0.12101

Ti2 moved by 0.01500 0.00001 0.00001
Na1 -0.00172 -0.00035 0.00070
Na2 -0.00126 0.00038 0.00037
Al1 0.00127 -0.00126 0.00132
Al2 0.00194 0.00206 -0.00063
Al3 -0.00020 0.00261 -0.00312
Al4 0.00140 0.00103 -0.00049
Al5 0.00062 -0.00027 0.00064
Al6 0.00268 -0.00085 -0.00196
Ti1 0.00589 -0.00050 0.00150
Ti2 -0.33598 -0.00866 -0.00288
Ti3 -0.00042 0.00144 -0.00205
Ti4 0.00441 0.00229 0.00128
Ti5 -0.00182 0.00017 0.00060
Ti6 -0.00574 0.00057 -0.00048
Cl1 -0.00036 -0.00078 -0.00027
Cl2 -0.00098 0.00056 0.00140
Cl3 -0.00051 -0.00022 -0.00011
Cl4 0.00060 -0.00189 0.00031
Cl5 -0.00070 0.00063 0.00019
Cl6 -0.00022 -0.00018 0.00034
Cl7 -0.00118 -0.00148 -0.00177
Cl8 -0.00005 0.00184 0.00119
Cl9 -0.00268 0.00307 0.00184
Cl10 0.22248 0.00704 -0.00097
Cl11 -0.00356 0.00078 -0.00120
Cl12 -0.00073 0.00155 -0.00222
Cl13 0.03580 0.06039 -0.00019
Cl14 0.00083 0.00072 -0.00151
Cl15 -0.00020 -0.00088 -0.00012
Cl16 -0.00042 0.00026 0.00117
Cl17 0.00140 -0.00262 -0.00182
Cl18 0.00022 -0.00037 0.00022
Cl19 0.00079 0.00059 -0.00022
Cl20 0.00004 0.00014 -0.00003
Cl21 0.00092 -0.00003 0.00152
Cl22 0.00005 -0.00050 0.00009
Cl23 0.00028 0.00008 0.00032
Cl24 -0.00044 -0.00032 0.00180
Cl25 0.00051 -0.00078 0.00119
Cl26 0.00022 -0.00085 0.00126
Cl27 -0.00027 0.00020 -0.00087
Cl28 0.00041 0.00066 0.00180
Cl29 -0.00202 -0.00090 -0.00040
Cl30 -0.00004 -0.00003 -0.00006
Cl31 -0.00078 -0.00061 -0.00096
Cl32 -0.00046 0.00043 -0.00020
Cl33 0.00328 0.00064 -0.00216
Cl34 0.00029 0.00031 0.00025
Cl35 -0.00021 -0.00126 -0.00128
Cl36 -0.00192 -0.00145 -0.00019
Br1 0.00027 0.00043 -0.00042
Br2 0.03597 -0.02867 -0.04900
Br3 0.00132 -0.00325 0.00322
Br4 0.03802 -0.03173 0.05256
Br5 0.00083 -0.00067 0.00041
Br6 0.00075 -0.00003 -0.00026
Br7 0.00213 0.00044 0.00055
Br8 -0.00075 0.00003 -0.00019

Ti2 moved by -0.01500 -0.00001 -0.00001
Na1 -0.00090 -0.00025 0.00082
Na2 0.00098 0.00032 0.00064
Al1 0.00051 -0.00107 0.00109
Al2 -0.00311 0.00087 -0.00138
Al3 -0.00088 -0.00232 0.00284
Al4 -0.00073 -0.00033 -0.00172
Al5 -0.00296 -0.00067 0.00063
Al6 -0.00045 0.00137 0.00245
Ti1 -0.00539 0.00129 -0.00020
Ti2 0.35402 0.01109 0.00208
Ti3 0.00279 0.00318 -0.00066
Ti4 -0.00519 -0.00195 -0.00150
Ti5 0.00205 0.00068 0.00047
Ti6 0.00480 0.00042 0.00077
Cl1 0.00154 -0.00019 0.00050
Cl2 0.00065 -0.00038 -0.00139
Cl3 0.00100 0.00089 0.00089
Cl4 -0.00142 0.00033 -0.00201
Cl5 -0.00022 0.00065 0.00024
Cl6 -0.00017 -0.00023 -0.00102
Cl7 -0.00285 -0.00308 -0.00326
Cl8 0.00009 0.00181 0.00138
Cl9 -0.00257 0.00283 0.00158
Cl10 -0.23743 -0.00855 0.00217
Cl11 0.00220 -0.00053 0.00001
Cl12 -0.00053 0.00144 -0.00208
Cl13 -0.03645 -0.06074 0.00017
Cl14 -0.00039 0.00027 -0.00074
Cl15 0.00082 0.00040 -0.00035
Cl16 0.00066 -0.00004 0.00028
Cl17 0.00159 -0.00271 -0.00172
Cl18 0.00212 0.00086 -0.00005
Cl19 0.00239 0.00000 0.00024
Cl20 0.00135 -0.00049 0.00175
Cl21 -0.00117 0.00069 -0.00154
Cl22 0.00088 0.00143 0.00015
Cl23 0.00040 -0.00120 -0.00038
Cl24 0.00029 -0.00014 0.00176
Cl25 0.00005 -0.00056 0.00053
Cl26 -0.00031 0.00025 -0.00047
Cl27 0.00065 0.00113 0.00047
Cl28 -0.00107 0.00245 0.00061
Cl29 0.00207 0.00081 0.00041
Cl30 0.00056 -0.00004 0.00045
Cl31 -0.00090 -0.00001 -0.00102
Cl32 -0.00125 -0.00115 -0.00012
Cl33 -0.00376 -0.00084 -0.00008
Cl34 0.00099 0.00027 -0.00003
Cl35 -0.00007 -0.00087 -0.00089
Cl36 -0.00033 -0.00096 -0.00044
Br1 0.00101 -0.00022 0.00068
Br2 -0.03668 0.02780 0.04888
Br3 0.00101 -0.00286 0.00263
Br4 -0.04016 0.03054 -0.05235
Br5 0.00078 -0.00015 0.00048
Br6 -0.00075 -0.00108 -0.00170
Br7 -0.00040 0.00049 0.00055
Br8 0.00028 -0.00100 -0.00155

Ti2 moved by -0.00059 0.01499 -0.00001
Na1 -0.00114 0.00048 0.00078
Na2 -0.00014 -0.00110 0.00052
Al1 0.00099 0.00018 0.00147
Al2 0.00149 -0.00169 0.00089
Al3 0.00078 -0.00114 -0.00256
Al4 -0.00085 -0.00213 -0.00192
Al5 -0.00213 0.00177 0.00052
Al6 0.00039 0.00306 0.00406
Ti1 -0.00102 -0.00155 -0.00272
Ti2 -0.00044 -0.34246 0.00440
Ti3 0.00206 0.00505 -0.00094
Ti4 0.00100 0.00284 0.00090
Ti5 -0.00003 0.01055 0.00053
Ti6 -0.00042 -0.00586 0.00088
Cl1 -0.00031 0.00163 -0.00067
Cl2 0.00041 -0.00119 -0.00234
Cl3 0.00010 0.00280 0.00070
Cl4 -0.00121 0.00047 -0.00020
Cl5 -0.00039 0.00013 0.00064
Cl6 -0.00028 -0.00015 -0.00150
Cl7 -0.00289 -0.00337 -0.00323
Cl8 -0.00017 0.00128 0.00100
Cl9 -0.00220 0.00237 0.00152
Cl10 0.00006 0.01665 0.00044
Cl11 0.00140 0.00086 -0.00098
Cl12 -0.00053 0.00113 -0.00209
Cl13 0.06193 0.21441 -0.00117
Cl14 -0.00033 -0.00006 -0.00060
Cl15 0.00063 -0.00061 -0.00099
Cl16 0.00028 0.00213 0.00012
Cl17 0.00163 -0.00314 -0.00192
Cl18 0.00107 -0.00006 0.00017
Cl19 0.00200 -0.00018 0.00005
Cl20 0.00087 -0.00012 0.00063
Cl21 -0.00107 0.00066 0.00098
Cl22 -0.00013 -0.00171 0.00009
Cl23 0.00020 -0.00205 -0.00064
Cl24 -0.00016 0.00061 0.00090
Cl25 0.00031 -0.00051 0.00100
Cl26 0.00002 -0.00045 0.00111
Cl27 0.00091 0.00191 0.00108
Cl28 -0.00164 0.00319 0.00058
Cl29 -0.00114 0.00055 0.00024
Cl30 0.00049 0.00035 0.00042
Cl31 0.00004 -0.00239 0.00081
Cl32 -0.00270 -0.00529 -0.00014
Cl33 -0.00031 0.00060 -0.00211
Cl34 0.00080 -0.00052 -0.00028
Cl35 -0.00027 -0.00028 -0.00096
Cl36 -0.00072 -0.00115 -0.00076
Br1 0.00111 -0.00073 0.00165
Br2 -0.02954 0.05212 0.06551
Br3 0.00122 -0.00315 0.00294
Br4 -0.03291 0.05402 -0.06807
Br5 0.00156 -0.00217 -0.00130
Br6 0.00163 0.00323 -0.00047
Br7 0.00098 0.00027 0.00058
Br8 -0.00131 -0.00005 0.00043

Ti2 moved by 0.00059 -0.01499 0.00001
Na1 -0.00148 -0.00107 0.00074
Na2 -0.00017 0.00179 0.00048
Al1 0.00080 -0.00249 0.00095
Al2 -0.00254 0.00454 -0.00297
Al3 -0.00187 0.00153 0.00224
Al4 0.00154 0.00282 -0.00029
Al5 -0.00017 -0.00266 0.00075
Al6 0.00184 -0.00255 -0.00356
Ti1 0.00155 0.00218 0.00402
Ti2 -0.00832 0.33023 -0.00489
Ti3 0.00026 -0.00043 -0.00181
Ti4 -0.00175 -0.00238 -0.00104
Ti5 0.00019 -0.00967 0.00054
Ti6 -0.00066 0.00677 -0.00059
Cl1 0.00143 -0.00259 0.00087
Cl2 -0.00073 0.00137 0.00234
Cl3 0.00037 -0.00201 0.00006
Cl4 0.00039 -0.00206 -0.00145
Cl5 -0.00053 0.00115 -0.00021
Cl6 -0.00011 -0.00026 0.00081
Cl7 -0.00112 -0.00116 -0.00176
Cl8 0.00020 0.00237 0.00157
Cl9 -0.00306 0.00353 0.00191
Cl10 0.00228 -0.01707 0.00067
Cl11 -0.00274 -0.00057 -0.00024
Cl12 -0.00074 0.00187 -0.00221
Cl13 -0.05653 -0.20221 0.00098
Cl14 0.00078 0.00106 -0.00165
Cl15 -0.00001 0.00008 0.00046
Cl16 -0.00010 -0.00185 0.00140
Cl17 0.00136 -0.00219 -0.00162
Cl18 0.00125 0.00053 0.00000
Cl19 0.00115 0.00079 -0.00005
Cl20 0.00051 -0.00023 0.00107
Cl21 0.00083 -0.00003 -0.00100
Cl22 0.00104 0.00258 0.00014
Cl23 0.00049 0.00093 0.00058
Cl24 -0.00001 -0.00106 0.00267
Cl25 0.00026 -0.00083 0.00073
Cl26 -0.00010 -0.00017 -0.00030
Cl27 -0.00054 -0.00058 -0.00148
Cl28 0.00099 -0.00008 0.00183
Cl29 0.00119 -0.00068 -0.00026
Cl30 0.00003 -0.00042 -0.00003
Cl31 -0.00172 0.00174 -0.00279
Cl32 0.00100 0.00460 -0.00018
Cl33 -0.00010 -0.00077 -0.00020
Cl34 0.00046 0.00108 0.00050
Cl35 -0.00002 -0.00183 -0.00121
Cl36 -0.00152 -0.00124 0.00012
Br1 0.00016 0.00094 -0.00140
Br2 0.03053 -0.05247 -0.06682
Br3 0.00111 -0.00297 0.00293
Br4 0.03256 -0.05464 0.06943
Br5 0.00005 0.00131 0.00219
Br6 -0.00159 -0.00429 -0.00142
Br7 0.00079 0.00066 0.00052
Br8 0.00082 -0.00089 -0.00213

Ti2 moved by -0.00102 -0.00151 0.01489
Na1 -0.00159 -0.00089 0.00214
Na2 -0.00082 0.00118 0.00353
Al1 0.00052 -0.00132 0.00384
Al2 0.00242 0.00447 0.00136
Al3 -0.00228 -0.00298 0.00321
Al4 0.00132 0.00133 0.00402
Al5 0.00104 -0.00407 0.00114
Al6 0.00134 0.00088 0.00179
Ti1 0.00082 -0.00278 -0.00083
Ti2 0.01813 0.04467 -0.29764
Ti3 0.00294 0.00438 0.00150
Ti4 -0.00007 0.00084 -0.00448
Ti5 0.00022 -0.00112 -0.00164
Ti6 0.00185 -0.00205 0.00989
Cl1 -0.00069 -0.00164 0.00008
Cl2 -0.00001 -0.00046 -0.00047
Cl3 0.00077 0.00251 0.00061
Cl4 0.00080 0.00022 -0.00155
Cl5 -0.00050 0.00155 -0.00106
Cl6 -0.00029 -0.00023 -0.00123
Cl7 -0.00360 -0.00398 -0.00407
Cl8 -0.00014 0.00174 0.00042
Cl9 -0.00207 0.00236 0.00128
Cl10 -0.01632 -0.00297 0.01654
Cl11 -0.00112 -0.00016 -0.00024
Cl12 -0.00083 0.00173 -0.00294
Cl13 -0.00889 -0.02832 0.01609
Cl14 -0.00006 0.00026 -0.00092
Cl15 0.00030 0.00086 0.00268
Cl16 -0.00114 -0.00168 0.00049
Cl17 0.00180 -0.00296 -0.00268
Cl18 0.00123 0.00122 0.00007
Cl19 0.00075 0.00146 -0.00061
Cl20 0.00187 -0.00121 0.00219
Cl21 0.00131 0.00134 -0.00037
Cl22 0.00037 -0.00021 0.00024
Cl23 0.00023 -0.00075 -0.00026
Cl24 -0.00008 0.00016 0.00031
Cl25 -0.00068 0.00085 -0.00267
Cl26 -0.00047 0.00082 -0.00160
Cl27 -0.00083 -0.00037 -0.00263
Cl28 0.00005 0.00121 -0.00029
Cl29 -0.00119 0.00044 0.00035
Cl30 -0.00044 0.00048 -0.00172
Cl31 -0.00067 -0.00043 -0.00018
Cl32 -0.00055 0.00050 -0.00012
Cl33 -0.00041 0.00064 -0.00249
Cl34 0.00029 0.00119 0.00086
Cl35 0.00020 -0.00172 -0.00242
Cl36 -0.00177 -0.00199 -0.00062
Br1 0.00050 0.00037 -0.00022
Br2 -0.04923 0.06049 0.12422
Br3 0.00080 -0.00239 0.00169
Br4 0.05515 -0.07364 0.13423
Br5 0.00035 0.00015 0.00177
Br6 -0.00067 -0.00077 -0.00184
Br7 0.00085 0.00048 0.00066
Br8 -0.00080 0.00032 0.00061

Ti2 moved by 0.00102 0.00151 -0.01489
Na1 -0.00104 0.00028 -0.00062
Na2 0.00051 -0.00046 -0.00251
Al1 0.00126 -0.00102 -0.00143
Al2 -0.00347 -0.00156 -0.00348
Al3 0.00117 0.00327 -0.00354
Al4 -0.00059 -0.00059 -0.00620
Al5 -0.00333 0.00312 0.00011
Al6 0.00091 -0.00039 -0.00136
Ti1 -0.00028 0.00348 0.00220
Ti2 -0.02654 -0.03323 0.29648
Ti3 -0.00063 0.00022 -0.00421
Ti4 -0.00065 -0.00044 0.00435
Ti5 -0.00003 0.00193 0.00271
Ti6 -0.00293 0.00308 -0.00966
Cl1 0.00181 0.00065 0.00015
Cl2 -0.00033 0.00065 0.00052
Cl3 -0.00029 -0.00177 0.00015
Cl4 -0.00159 -0.00177 -0.00011
Cl5 -0.00043 -0.00026 0.00149
Cl6 -0.00010 -0.00019 0.00057
Cl7 -0.00041 -0.00054 -0.00092
Cl8 0.00018 0.00192 0.00215
Cl9 -0.00318 0.00354 0.00215
Cl10 0.01868 0.00195 -0.01562
Cl11 -0.00027 0.00045 -0.00098
Cl12 -0.00044 0.00127 -0.00137
Cl13 0.00916 0.02620 -0.01577
Cl14 0.00052 0.00074 -0.00134
Cl15 0.00029 -0.00138 -0.00318
Cl16 0.00133 0.00194 0.00104
Cl17 0.00119 -0.00235 -0.00086
Cl18 0.00110 -0.00073 0.00010
Cl19 0.00240 -0.00085 0.00062
Cl20 -0.00050 0.00088 -0.00051
Cl21 -0.00154 -0.00068 0.00039
Cl22 0.00054 0.00111 -0.00001
Cl23 0.00046 -0.00037 0.00022
Cl24 -0.00009 -0.00063 0.00328
Cl25 0.00125 -0.00221 0.00441
Cl26 0.00039 -0.00141 0.00241
Cl27 0.00118 0.00167 0.00218
Cl28 -0.00068 0.00188 0.00273
Cl29 0.00123 -0.00056 -0.00037
Cl30 0.00095 -0.00056 0.00210
Cl31 -0.00102 -0.00019 -0.00181
Cl32 -0.00114 -0.00114 -0.00019
Cl33 0.00000 -0.00082 0.00022
Cl34 0.00097 -0.00061 -0.00062
Cl35 -0.00048 -0.00041 0.00024
Cl36 -0.00049 -0.00042 -0.00001
Br1 0.00076 -0.00014 0.00044
Br2 0.05231 -0.06521 -0.12890
Br3 0.00153 -0.00371 0.00416
Br4 -0.05282 0.06853 -0.12914
Br5 0.00126 -0.00097 -0.00087
Br6 0.00069 -0.00034 -0.00009
Br7 0.00091 0.00046 0.00045
Br8 0.00035 -0.00127 -0.00235

Ti3 moved by 0.01500 0.00001 0.00001
Na1 -0.00543 -0.00002 0.00257
Na2 -0.00062 -0.00017 -0.00023
Al1 0.00966 -0.00268 -0.00080
Al2 0.00013 0.00173 -0.00153
Al3 0.00027 -0.00094 0.00178
Al4 0.00208 -0.00153 -0.00165
Al5 -0.00018 -0.00057 0.00103
Al6 0.00115 0.00236 -0.00046
Ti1 0.00275 0.00241 -0.00075
Ti2 -0.00170 0.00142 0.00151
Ti3 -0.35630 -0.01573 0.01746
Ti4 0.00448 -0.00208 -0.00044
Ti5 -0.00560 0.00000 0.00321
Ti6 -0.00283 -0.00026 -0.00014
Cl1 0.00024 -0.00049 0.00030
Cl2 -0.00014 -0.00015 0.00019
Cl3 -0.00012 -0.00073 0.00044
Cl4 -0.00035 0.00001 -0.00105
Cl5 -0.00138 0.00065 0.00051
Cl6 0.00043 -0.00109 0.00063
Cl7 0.07421 0.07134 0.06343
Cl8 -0.00130 0.00150 0.00235
Cl9 0.10038 -0.08925 -0.05198
Cl10 0.00175 -0.00035 0.00063
Cl11 -0.00222 -0.00059 -0.00029
Cl12 -0.00388 0.00315 -0.00305
Cl13 0.00007 -0.00102 -0.00005
Cl14 0.13379 0.07176 -0.07998
Cl15 -0.00011 0.00003 0.00024
Cl16 -0.00007 0.00013 0.00094
Cl17 -0.00026 -0.00286 0.00066
Cl18 0.00076 0.00028 -0.00008
Cl19 0.00130 0.00027 0.00010
Cl20 -0.00043 0.00064 -0.00019
Cl21 -0.00013 0.00038 -0.00046
Cl22 -0.00031 0.00104 0.00051
Cl23 0.00024 -0.00172 -0.00064
Cl24 -0.00055 -0.00028 0.00225
Cl25 0.00059 -0.00073 0.00108
Cl26 -0.00070 0.00095 -0.00147
Cl27 0.00021 0.00120 0.00020
Cl28 0.00012 0.00148 0.00122
Cl29 -0.00182 0.00056 0.00091
Cl30 -0.00023 0.00034 -0.00009
Cl31 -0.00083 -0.00029 -0.00138
Cl32 -0.00056 0.00108 -0.00109
Cl33 0.00068 0.00030 -0.00159
Cl34 0.00046 0.00031 0.00003
Cl35 -0.00104 0.00015 -0.00088
Cl36 -0.00123 -0.00158 -0.00019
Br1 0.00075 -0.00037 0.00064
Br2 0.00069 -0.00061 -0.00098
Br3 0.04723 -0.03832 0.04941
Br4 -0.00099 -0.00002 -0.00087
Br5 0.00227 -0.00133 -0.00240
Br6 0.00062 0.00004 -0.00036
Br7 0.00458 0.00046 0.00104
Br8 -0.00054 -0.00023 -0.00021

Ti3 moved by -0.01500 -0.00001 -0.00001
Na1 0.00277 -0.00058 -0.00104
Na2 0.00032 0.00088 0.00124
Al1 -0.00785 0.00034 0.00314
Al2 -0.00122 0.00117 -0.00054
Al3 -0.00134 0.00127 -0.00208
Al4 -0.00138 0.00225 -0.00055
Al5 -0.00212 -0.00035 0.00024
Al6 0.00109 -0.00185 0.00093
Ti1 -0.00220 -0.00174 0.00209
Ti2 0.00151 -0.00026 -0.00205
Ti3 0.36091 0.02601 -0.02373
Ti4 -0.00525 0.00251 0.00030
Ti5 0.00579 0.00091 -0.00211
Ti6 0.00179 0.00124 0.00040
Cl1 0.00091 -0.00048 -0.00007
Cl2 -0.00020 0.00034 -0.00016
Cl3 0.00061 0.00148 0.00032
Cl4 -0.00046 -0.00158 -0.00061
Cl5 0.00045 0.00063 -0.00007
Cl6 -0.00083 0.00068 -0.00131
Cl7 -0.07728 -0.07322 -0.06588
Cl8 0.00135 0.00215 0.00024
Cl9 -0.10301 0.09055 0.05288
Cl10 -0.00047 -0.00043 0.00048
Cl11 0.00083 0.00089 -0.00093
Cl12 0.00260 -0.00017 -0.00122
Cl13 0.00020 -0.00013 0.00003
Cl14 -0.13889 -0.07537 0.08270
Cl15 0.00072 -0.00055 -0.00075
Cl16 0.00027 0.00013 0.00057
Cl17 0.00321 -0.00250 -0.00413
Cl18 0.00156 0.00019 0.00026
Cl19 0.00186 0.00033 -0.00009
Cl20 0.00181 -0.00099 0.00189
Cl21 -0.00012 0.00026 0.00046
Cl22 0.00124 -0.00016 -0.00029
Cl23 0.00044 0.00060 0.00058
Cl24 0.00039 -0.00018 0.00132
Cl25 -0.00002 -0.00062 0.00065
Cl26 0.00061 -0.00154 0.00226
Cl27 0.00016 0.00011 -0.00062
Cl28 -0.00077 0.00162 0.00120
Cl29 0.00187 -0.00071 -0.00096
Cl30 0.00075 -0.00041 0.00048
Cl31 -0.00086 -0.00034 -0.00061
Cl32 -0.00114 -0.00181 0.00077
Cl33 -0.00111 -0.00049 -0.00070
Cl34 0.00080 0.00026 0.00019
Cl35 0.00076 -0.00228 -0.00130
Cl36 -0.00102 -0.00082 -0.00044
Br1 0.00052 0.00061 -0.00041
Br2 -0.00081 0.00034 0.00187
Br3 -0.04507 0.03313 -0.04492
Br4 -0.00061 -0.00044 -0.00010
Br5 -0.00066 0.00051 0.00320
Br6 -0.00060 -0.00114 -0.00158
Br7 -0.00284 0.00046 0.00005
Br8 0.00007 -0.00072 -0.00151

Ti3 moved by -0.00059 0.01499 -0.00001
Na1 0.00159 -0.00081 -0.00315
Na2 0.00008 0.00162 0.00144
Al1 -0.00131 -0.01110 0.00242
Al2 -0.00080 0.00184 -0.00026
Al3 -0.00105 0.00181 -0.00208
Al4 -0.00106 0.00426 -0.00027
Al5 -0.00133 -0.00038 -0.00106
Al6 0.00167 -0.00337 0.00230
Ti1 0.00141 0.00355 -0.00213
Ti2 -0.00092 0.00326 0.00198
Ti3 -0.00801 -0.33930 -0.03332
Ti4 -0.00209 -0.00270 0.00252
Ti5 -0.00013 -0.00697 -0.00339
Ti6 -0.00105 0.00872 0.00128
Cl1 0.00079 -0.00061 -0.00014
Cl2 -0.00017 0.00033 -0.00049
Cl3 -0.00035 -0.00163 0.00044
Cl4 -0.00049 -0.00189 -0.00074
Cl5 -0.00028 0.00109 0.00081
Cl6 -0.00091 0.00117 -0.00233
Cl7 0.06848 0.09960 0.07815
Cl8 0.00087 0.00418 0.00044
Cl9 -0.09361 0.12165 0.05974
Cl10 0.00122 -0.00052 0.00058
Cl11 -0.00121 -0.00016 -0.00047
Cl12 0.00150 0.00455 -0.00347
Cl13 -0.00031 -0.00225 -0.00003
Cl14 0.06984 0.06085 -0.04538
Cl15 0.00071 -0.00082 -0.00131
Cl16 0.00021 -0.00018 0.00047
Cl17 -0.00103 0.00125 -0.00013
Cl18 0.00133 0.00012 0.00032
Cl19 0.00161 0.00038 0.00033
Cl20 -0.00024 0.00016 -0.00042
Cl21 -0.00015 0.00025 0.00043
Cl22 0.00028 0.00316 0.00002
Cl23 0.00049 0.00147 0.00084
Cl24 0.00020 -0.00038 0.00139
Cl25 0.00071 -0.00175 0.00191
Cl26 0.00058 -0.00130 0.00179
Cl27 -0.00009 -0.00059 -0.00085
Cl28 0.00219 -0.00172 0.00002
Cl29 0.00229 0.00057 -0.00007
Cl30 0.00071 -0.00111 0.00054
Cl31 -0.00066 -0.00045 -0.00012
Cl32 0.00038 0.00398 -0.00100
Cl33 -0.00102 -0.00089 -0.00056
Cl34 0.00054 0.00063 0.00069
Cl35 0.00074 -0.00286 -0.00150
Cl36 -0.00132 -0.00099 -0.00056
Br1 0.00100 -0.00083 0.00191
Br2 0.00088 -0.00076 -0.00118
Br3 -0.04017 0.05629 -0.05870
Br4 -0.00096 -0.00006 -0.00085
Br5 -0.00052 0.00223 0.00505
Br6 -0.00164 -0.00291 -0.00282
Br7 0.00112 0.00045 0.00104
Br8 -0.00054 -0.00017 -0.00014

Ti3 moved by 0.00059 -0.01499 0.00001
Na1 -0.00423 0.00021 0.00468
Na2 -0.00038 -0.00092 -0.00044
Al1 0.00311 0.00874 -0.00001
Al2 -0.00029 0.00106 -0.00182
Al3 -0.00002 -0.00149 0.00177
Al4 0.00176 -0.00354 -0.00193
Al5 -0.00097 -0.00056 0.00233
Al6 0.00056 0.00389 -0.00185
Ti1 -0.00087 -0.00284 0.00342
Ti2 0.00071 -0.00209 -0.00250
Ti3 0.00479 0.34478 0.03183
Ti4 0.00131 0.00307 -0.00269
Ti5 0.00027 0.00788 0.00450
Ti6 -0.00001 -0.00772 -0.00101
Cl1 0.00036 -0.00036 0.00037
Cl2 -0.00017 -0.00014 0.00052
Cl3 0.00084 0.00237 0.00032
Cl4 -0.00032 0.00032 -0.00092
Cl5 -0.00065 0.00020 -0.00039
Cl6 0.00052 -0.00158 0.00167
Cl7 -0.06899 -0.10162 -0.07949
Cl8 -0.00084 -0.00053 0.00213
Cl9 0.09374 -0.11986 -0.05975
Cl10 0.00007 -0.00026 0.00053
Cl11 -0.00017 0.00044 -0.00074
Cl12 -0.00277 -0.00155 -0.00083
Cl13 0.00057 0.00109 0.00001
Cl14 -0.07131 -0.06002 0.04432
Cl15 -0.00010 0.00030 0.00080
Cl16 -0.00001 0.00044 0.00105
Cl17 0.00399 -0.00656 -0.00338
Cl18 0.00099 0.00036 -0.00015
Cl19 0.00155 0.00023 -0.00032
Cl20 0.00162 -0.00050 0.00212
Cl21 -0.00010 0.00039 -0.00042
Cl22 0.00064 -0.00224 0.00021
Cl23 0.00020 -0.00260 -0.00090
Cl24 -0.00036 -0.00008 0.00218
Cl25 -0.00014 0.00040 -0.00017
Cl26 -0.00066 0.00071 -0.00100
Cl27 0.00046 0.00190 0.00043
Cl28 -0.00283 0.00481 0.00240
Cl29 -0.00221 -0.00070 0.00003
Cl30 -0.00019 0.00103 -0.00015
Cl31 -0.00102 -0.00018 -0.00187
Cl32 -0.00209 -0.00469 0.00067
Cl33 0.00060 0.00070 -0.00173
Cl34 0.00072 -0.00006 -0.00047
Cl35 -0.00103 0.00074 -0.00067
Cl36 -0.00093 -0.00141 -0.00007
Br1 0.00026 0.00104 -0.00166
Br2 -0.00100 0.00047 0.00204
Br3 0.04115 -0.06152 0.06201
Br4 -0.00064 -0.00040 -0.00013
Br5 0.00213 -0.00307 -0.00430
Br6 0.00166 0.00181 0.00088
Br7 0.00066 0.00048 0.00006
Br8 0.00007 -0.00077 -0.00158

Ti3 moved by -0.00102 -0.00151 0.01489
Na1 -0.00429 -0.00224 0.00725
Na2 -0.00037 0.00113 0.00112
Al1 -0.00129 -0.00017 0.00398
Al2 -0.00031 0.00260 0.00130
Al3 0.00007 -0.00076 0.00521
Al4 -0.00085 0.00168 -0.00134
Al5 -0.00070 -0.00148 0.00637
Al6 0.00181 0.00139 0.00555
Ti1 -0.00146 -0.00114 0.00050
Ti2 -0.00059 0.00065 0.00222
Ti3 0.05122 0.00511 -0.31156
Ti4 -0.00379 0.00427 0.00008
Ti5 -0.00044 0.00109 0.01122
Ti6 0.00013 -0.00056 -0.00350
Cl1 0.00067 -0.00064 -0.00049
Cl2 0.00026 -0.00048 -0.00206
Cl3 0.00042 0.00106 0.00038
Cl4 -0.00039 -0.00028 -0.00168
Cl5 -0.00036 0.00170 -0.00213
Cl6 -0.00041 -0.00046 -0.00262
Cl7 0.05279 0.06745 0.07587
Cl8 0.00074 0.00139 0.00001
Cl9 -0.05171 0.05329 0.04671
Cl10 0.00094 -0.00047 0.00045
Cl11 0.00058 0.00066 -0.00073
Cl12 -0.00061 0.00002 -0.00168
Cl13 0.00024 -0.00044 -0.00011
Cl14 -0.10444 -0.06124 0.08212
Cl15 0.00092 -0.00121 -0.00191
Cl16 0.00025 -0.00028 -0.00032
Cl17 0.00414 -0.00199 -0.00231
Cl18 0.00098 0.00046 -0.00073
Cl19 0.00161 0.00067 -0.00131
Cl20 0.00098 -0.00142 0.00265
Cl21 0.00021 -0.00013 -0.00210
Cl22 0.00009 -0.00095 -0.00030
Cl23 0.00003 -0.00150 -0.00209
Cl24 0.00007 -0.00019 0.00121
Cl25 0.00064 -0.00118 0.00222
Cl26 -0.00109 0.00123 -0.00269
Cl27 0.00022 0.00041 -0.00042
Cl28 -0.00091 0.00258 0.00189
Cl29 0.00263 -0.00022 -0.00017
Cl30 0.00061 -0.00024 0.00074
Cl31 -0.00215 0.00141 -0.00473
Cl32 -0.00124 -0.00099 -0.00095
Cl33 -0.00103 -0.00034 -0.00021
Cl34 0.00085 -0.00025 -0.00207
Cl35 0.00048 -0.00199 -0.00107
Cl36 -0.00180 -0.00188 -0.00089
Br1 0.00078 0.00036 0.00023
Br2 0.00055 -0.00053 -0.00057
Br3 0.05258 -0.06453 0.10251
Br4 -0.00127 0.00027 -0.00158
Br5 0.00137 -0.00101 -0.00620
Br6 0.00043 -0.00006 -0.00054
Br7 0.00148 0.00064 0.00017
Br8 -0.00025 -0.00026 -0.00093

Ti3 moved by 0.00102 0.00151 -0.01489
Na1 0.00169 0.00165 -0.00578
Na2 0.00008 -0.00042 -0.00011
Al1 0.00308 -0.00221 -0.00156
Al2 -0.00078 0.00029 -0.00337
Al3 -0.00115 0.00110 -0.00554
Al4 0.00154 -0.00093 -0.00084
Al5 -0.00160 0.00056 -0.00510
Al6 0.00042 -0.00091 -0.00509
Ti1 0.00200 0.00183 0.00078
Ti2 0.00040 0.00050 -0.00277
Ti3 -0.04336 -0.00351 0.31099
Ti4 0.00302 -0.00388 -0.00026
Ti5 0.00059 -0.00015 -0.01001
Ti6 -0.00118 0.00157 0.00378
Cl1 0.00049 -0.00032 0.00071
Cl2 -0.00060 0.00068 0.00209
Cl3 0.00008 -0.00031 0.00038
Cl4 -0.00042 -0.00130 0.00002
Cl5 -0.00056 -0.00042 0.00256
Cl6 0.00001 0.00006 0.00194
Cl7 -0.05509 -0.06946 -0.08018
Cl8 -0.00071 0.00227 0.00255
Cl9 0.04718 -0.04838 -0.04305
Cl10 0.00034 -0.00032 0.00067
Cl11 -0.00195 -0.00036 -0.00049
Cl12 -0.00063 0.00300 -0.00263
Cl13 0.00003 -0.00070 0.00010
Cl14 0.10038 0.05988 -0.08311
Cl15 -0.00031 0.00069 0.00142
Cl16 -0.00005 0.00055 0.00183
Cl17 -0.00122 -0.00334 -0.00121
Cl18 0.00135 0.00001 0.00090
Cl19 0.00154 -0.00007 0.00131
Cl20 0.00040 0.00108 -0.00095
Cl21 -0.00046 0.00077 0.00210
Cl22 0.00083 0.00186 0.00054
Cl23 0.00066 0.00039 0.00204
Cl24 -0.00023 -0.00027 0.00236
Cl25 -0.00007 -0.00017 -0.00048
Cl26 0.00101 -0.00185 0.00351
Cl27 0.00014 0.00089 -0.00001
Cl28 0.00027 0.00051 0.00053
Cl29 -0.00256 0.00009 0.00015
Cl30 -0.00010 0.00016 -0.00036
Cl31 0.00046 -0.00203 0.00272
Cl32 -0.00048 0.00025 0.00063
Cl33 0.00060 0.00016 -0.00208
Cl34 0.00041 0.00082 0.00229
Cl35 -0.00075 -0.00015 -0.00111
Cl36 -0.00044 -0.00051 0.00026
Br1 0.00049 -0.00015 0.00003
Br2 -0.00068 0.00026 0.00147
Br3 -0.05362 0.06216 -0.10084
Br4 -0.00033 -0.00073 0.00061
Br5 0.00019 0.00023 0.00687
Br6 -0.00041 -0.00104 -0.00141
Br7 0.00029 0.00029 0.00094
Br8 -0.00023 -0.00067 -0.00077

Ti4 moved by 0.01500 0.00001 0.00001
Na1 -0.00075 -0.00023 0.00068
Na2 0.00006 0.00038 0.00043
Al1 0.00088 -0.00022 0.00183
Al2 0.00006 0.00104 -0.00170
Al3 -0.00296 0.00155 0.00086
Al4 0.00123 -0.00012 -0.00036
Al5 -0.00043 -0.00032 -0.00072
Al6 0.00052 0.00011 0.00028
Ti1 -0.00182 -0.00028 0.00069
Ti2 0.00472 0.00217 0.00055
Ti3 0.00604 0.00075 -0.00465
Ti4 -0.36302 0.00020 0.00018
Ti5 0.00533 0.00099 0.00115
Ti6 0.00249 0.00158 -0.00178
Cl1 0.00028 -0.00044 0.00017
Cl2 -0.00002 0.00015 -0.00012
Cl3 0.00067 0.00124 0.00038
Cl4 -0.00018 -0.00107 -0.00096
Cl5 -0.00051 0.00053 0.00046
Cl6 -0.00013 -0.00019 -0.00027
Cl7 -0.00323 -0.00244 -0.00249
Cl8 -0.00016 0.00157 0.00112
Cl9 -0.00344 0.00369 0.00224
Cl10 -0.00197 -0.00132 0.00019
Cl11 0.00071 0.00013 -0.00060
Cl12 -0.00051 0.00126 -0.00228
Cl13 -0.00020 -0.00134 -0.00003
Cl14 -0.00137 0.00111 0.00014
Cl15 0.04143 -0.03200 -0.05731
Cl16 -0.00025 0.00030 0.00126
Cl17 0.00123 -0.00308 -0.00217
Cl18 0.00198 0.00019 0.00028
Cl19 0.00115 0.00031 0.00013
Cl20 0.04584 -0.03423 0.06058
Cl21 0.00125 -0.00089 -0.00106
Cl22 0.03691 0.05974 0.00098
Cl23 0.00047 -0.00045 -0.00002
Cl24 -0.00016 -0.00013 0.00174
Cl25 0.00037 -0.00095 0.00148
Cl26 0.00016 -0.00044 -0.00002
Cl27 -0.00008 0.00066 -0.00035
Cl28 -0.00086 0.00216 0.00158
Cl29 0.23640 0.00689 -0.00185
Cl30 -0.00018 0.00028 -0.00035
Cl31 -0.00125 -0.00005 -0.00151
Cl32 -0.00161 -0.00177 -0.00055
Cl33 -0.00231 -0.00079 0.00003
Cl34 0.00036 0.00014 0.00076
Cl35 -0.00046 -0.00084 -0.00113
Cl36 -0.00086 -0.00096 -0.00021
Br1 0.00065 -0.00006 0.00013
Br2 0.00011 -0.00048 0.00100
Br3 0.00077 -0.00300 0.00362
Br4 -0.00135 0.00013 -0.00135
Br5 0.00043 -0.00006 0.00083
Br6 -0.00027 -0.00102 -0.00132
Br7 -0.00195 0.00058 0.00030
Br8 -0.00022 -0.00067 -0.00091

Ti4 moved by -0.01500 -0.00001 -0.00001
Na1 -0.00186 -0.00038 0.00084
Na2 -0.00036 0.00033 0.00057
Al1 0.00092 -0.00209 0.00059
Al2 -0.00113 0.00185 -0.00039
Al3 0.00183 -0.00120 -0.00117
Al4 -0.00051 0.00083 -0.00182
Al5 -0.00184 -0.00061 0.00196
Al6 0.00171 0.00039 0.00019
Ti1 0.00231 0.00096 0.00062
Ti2 -0.00488 -0.00096 -0.00100
Ti3 -0.00370 0.00378 0.00184
Ti4 0.34340 -0.00102 0.00020
Ti5 -0.00510 -0.00021 -0.00007
Ti6 -0.00351 -0.00056 0.00203
Cl1 0.00086 -0.00053 0.00006
Cl2 -0.00032 0.00005 0.00016
Cl3 -0.00017 -0.00047 0.00038
Cl4 -0.00062 -0.00051 -0.00070
Cl5 -0.00042 0.00075 -0.00002
Cl6 -0.00026 -0.00022 -0.00040
Cl7 -0.00077 -0.00204 -0.00245
Cl8 0.00019 0.00208 0.00145
Cl9 -0.00184 0.00223 0.00121
Cl10 0.00323 0.00051 0.00091
Cl11 -0.00207 0.00016 -0.00062
Cl12 -0.00075 0.00174 -0.00203
Cl13 0.00046 0.00016 0.00001
Cl14 0.00181 -0.00008 -0.00238
Cl15 -0.03997 0.03212 0.05789
Cl16 0.00044 -0.00003 0.00026
Cl17 0.00175 -0.00225 -0.00138
Cl18 0.00036 0.00029 -0.00010
Cl19 0.00200 0.00030 -0.00012
Cl20 -0.04366 0.03462 -0.06015
Cl21 -0.00147 0.00152 0.00103
Cl22 -0.03503 -0.05957 -0.00078
Cl23 0.00022 -0.00066 -0.00003
Cl24 0.00000 -0.00033 0.00183
Cl25 0.00020 -0.00041 0.00027
Cl26 -0.00024 -0.00017 0.00082
Cl27 0.00044 0.00066 -0.00008
Cl28 0.00022 0.00093 0.00085
Cl29 -0.22013 -0.00643 0.00158
Cl30 0.00068 -0.00034 0.00072
Cl31 -0.00044 -0.00057 -0.00049
Cl32 -0.00008 0.00113 0.00021
Cl33 0.00185 0.00057 -0.00229
Cl34 0.00089 0.00043 -0.00052
Cl35 0.00017 -0.00128 -0.00105
Cl36 -0.00138 -0.00144 -0.00042
Br1 0.00062 0.00027 0.00012
Br2 -0.00022 0.00016 -0.00016
Br3 0.00156 -0.00312 0.00227
Br4 -0.00026 -0.00058 0.00035
Br5 0.00118 -0.00076 0.00008
Br6 0.00029 -0.00009 -0.00063
Br7 0.00367 0.00038 0.00078
Br8 -0.00025 -0.00029 -0.00081

Ti4 moved by -0.00059 0.01499 -0.00001
Na1 -0.00166 -0.00086 0.00072
Na2 -0.00012 0.00089 0.00053
Al1 0.00251 -0.00408 0.00166
Al2 -0.00093 0.00342 -0.00020
Al3 0.00040 -0.00074 0.00059
Al4 -0.00057 0.00202 -0.00198
Al5 -0.00071 -0.00464 -0.00055
Al6 0.00139 0.00114 0.00003
Ti1 0.00056 0.01111 0.00069
Ti2 0.00183 0.00318 0.00077
Ti3 -0.00131 -0.00057 0.00240
Ti4 0.01884 -0.35126 -0.00225
Ti5 -0.00057 -0.00075 -0.00279
Ti6 0.00176 0.00327 -0.00132
Cl1 0.00080 -0.00089 0.00000
Cl2 -0.00018 -0.00033 0.00005
Cl3 -0.00187 -0.00563 0.00041
Cl4 -0.00045 -0.00065 -0.00102
Cl5 -0.00059 0.00102 0.00052
Cl6 -0.00015 -0.00053 -0.00030
Cl7 -0.00194 -0.00194 -0.00218
Cl8 -0.00010 0.00235 0.00135
Cl9 -0.00215 0.00267 0.00114
Cl10 -0.00094 0.00013 0.00076
Cl11 -0.00066 -0.00025 -0.00062
Cl12 -0.00126 0.00240 -0.00317
Cl13 -0.00051 -0.00280 0.00002
Cl14 0.00247 0.00271 -0.00256
Cl15 -0.03391 0.06230 0.08171
Cl16 0.00042 -0.00061 0.00011
Cl17 0.00130 -0.00126 -0.00101
Cl18 0.00117 0.00150 -0.00002
Cl19 0.00133 0.00092 0.00029
Cl20 -0.03647 0.06455 -0.08212
Cl21 -0.00081 0.00110 -0.00008
Cl22 0.05630 0.20343 0.00265
Cl23 0.00026 -0.00085 0.00016
Cl24 -0.00003 -0.00059 0.00200
Cl25 0.00051 -0.00113 0.00160
Cl26 -0.00026 0.00011 0.00016
Cl27 0.00029 0.00037 -0.00013
Cl28 -0.00028 0.00142 0.00119
Cl29 -0.00287 0.01707 0.00012
Cl30 0.00078 -0.00071 0.00085
Cl31 -0.00024 -0.00132 0.00071
Cl32 -0.00112 0.00163 0.00026
Cl33 -0.00169 -0.00042 0.00000
Cl34 -0.00017 0.00294 0.00130
Cl35 0.00020 -0.00184 -0.00115
Cl36 -0.00144 -0.00197 -0.00047
Br1 0.00139 -0.00160 0.00221
Br2 -0.00026 -0.00049 -0.00020
Br3 0.00065 -0.00218 0.00138
Br4 -0.00081 -0.00013 -0.00073
Br5 -0.00005 -0.00008 0.00148
Br6 -0.00074 -0.00162 -0.00168
Br7 0.00204 0.00136 -0.00027
Br8 0.00060 -0.00236 -0.00304

Ti4 moved by 0.00059 -0.01499 0.00001
Na1 -0.00097 0.00026 0.00080
Na2 -0.00019 -0.00019 0.00047
Al1 -0.00075 0.00179 0.00075
Al2 -0.00016 -0.00054 -0.00187
Al3 -0.00148 0.00106 -0.00093
Al4 0.00128 -0.00131 -0.00023
Al5 -0.00160 0.00376 0.00183
Al6 0.00085 -0.00064 0.00045
Ti1 0.00003 -0.01042 0.00062
Ti2 -0.00202 -0.00208 -0.00131
Ti3 0.00366 0.00526 -0.00513
Ti4 -0.01070 0.36533 0.00236
Ti5 0.00077 0.00167 0.00389
Ti6 -0.00280 -0.00231 0.00158
Cl1 0.00035 -0.00008 0.00023
Cl2 -0.00016 0.00053 -0.00002
Cl3 0.00236 0.00633 0.00035
Cl4 -0.00036 -0.00092 -0.00063
Cl5 -0.00034 0.00026 -0.00010
Cl6 -0.00025 0.00012 -0.00038
Cl7 -0.00206 -0.00262 -0.00284
Cl8 0.00014 0.00130 0.00122
Cl9 -0.00310 0.00322 0.00229
Cl10 0.00219 -0.00091 0.00035
Cl11 -0.00075 0.00054 -0.00060
Cl12 0.00001 0.00059 -0.00112
Cl13 0.00078 0.00167 -0.00004
Cl14 -0.00207 -0.00174 0.00033
Cl15 0.03319 -0.06276 -0.07944
Cl16 -0.00022 0.00087 0.00140
Cl17 0.00170 -0.00408 -0.00254
Cl18 0.00115 -0.00103 0.00020
Cl19 0.00184 -0.00032 -0.00029
Cl20 0.03644 -0.06482 0.08103
Cl21 0.00056 -0.00044 0.00010
Cl22 -0.06044 -0.21606 -0.00264
Cl23 0.00042 -0.00027 -0.00021
Cl24 -0.00013 0.00013 0.00157
Cl25 0.00006 -0.00022 0.00013
Cl26 0.00018 -0.00071 0.00065
Cl27 0.00007 0.00095 -0.00029
Cl28 -0.00037 0.00169 0.00123
Cl29 0.00183 -0.01754 -0.00014
Cl30 -0.00026 0.00064 -0.00046
Cl31 -0.00145 0.00069 -0.00270
Cl32 -0.00057 -0.00237 -0.00058
Cl33 0.00126 0.00023 -0.00229
Cl34 0.00144 -0.00239 -0.00111
Cl35 -0.00049 -0.00028 -0.00103
Cl36 -0.00080 -0.00043 -0.00016
Br1 -0.00014 0.00184 -0.00197
Br2 0.00013 0.00022 0.00110
Br3 0.00169 -0.00394 0.00449
Br4 -0.00080 -0.00032 -0.00025
Br5 0.00168 -0.00075 -0.00061
Br6 0.00077 0.00053 -0.00025
Br7 -0.00033 -0.00044 0.00138
Br8 -0.00107 0.00144 0.00132

Ti4 moved by -0.00102 -0.00151 0.01489
Na1 -0.00092 -0.00061 0.00266
Na2 -0.00005 0.00040 0.00171
Al1 -0.00065 0.00057 0.00624
Al2 -0.00127 0.00223 0.00243
Al3 0.00091 0.00127 0.00548
Al4 0.00131 -0.00100 0.00317
Al5 -0.00271 -0.00182 0.00752
Al6 0.00145 -0.00015 0.00195
Ti1 0.00043 -0.00062 -0.00121
Ti2 0.00073 0.00122 -0.00465
Ti3 0.00069 0.00528 -0.00107
Ti4 0.02875 0.02750 -0.35494
Ti5 0.00033 -0.00313 -0.00108
Ti6 -0.00242 -0.00298 0.00113
Cl1 0.00099 -0.00060 -0.00052
Cl2 -0.00013 -0.00004 -0.00048
Cl3 0.00040 0.00085 0.00034
Cl4 -0.00078 -0.00164 -0.00183
Cl5 0.00006 0.00198 -0.00269
Cl6 -0.00041 0.00005 -0.00130
Cl7 -0.00246 -0.00330 -0.00335
Cl8 -0.00028 0.00116 -0.00016
Cl9 -0.00203 0.00214 0.00157
Cl10 -0.00089 0.00011 0.00089
Cl11 -0.00078 0.00019 -0.00037
Cl12 -0.00066 0.00104 -0.00347
Cl13 0.00001 -0.00128 0.00013
Cl14 0.00002 0.00002 -0.00078
Cl15 -0.05892 0.07719 0.15843
Cl16 0.00085 -0.00063 -0.00092
Cl17 0.00173 -0.00405 -0.00385
Cl18 0.00088 0.00056 -0.00098
Cl19 0.00252 0.00057 -0.00122
Cl20 0.05883 -0.07943 0.15859
Cl21 -0.00063 -0.00016 -0.00227
Cl22 -0.00746 -0.02281 0.01820
Cl23 0.00021 -0.00034 -0.00053
Cl24 0.00027 0.00059 -0.00015
Cl25 -0.00010 0.00008 -0.00054
Cl26 -0.00063 0.00029 -0.00180
Cl27 -0.00029 0.00043 -0.00144
Cl28 -0.00088 0.00240 0.00180
Cl29 -0.01911 -0.00209 0.01872
Cl30 -0.00077 0.00107 -0.00181
Cl31 -0.00096 0.00000 -0.00135
Cl32 -0.00035 0.00216 0.00009
Cl33 0.00159 0.00022 -0.00243
Cl34 0.00139 0.00047 -0.00240
Cl35 -0.00032 -0.00084 -0.00175
Cl36 -0.00127 -0.00152 -0.00075
Br1 0.00078 -0.00005 0.00083
Br2 0.00008 0.00088 0.00283
Br3 0.00138 -0.00331 0.00290
Br4 0.00022 -0.00135 0.00131
Br5 0.00022 0.00029 0.00222
Br6 0.00087 0.00051 -0.00014
Br7 0.00084 -0.00003 0.00085
Br8 -0.00062 0.00004 0.00021

Ti4 moved by 0.00102 0.00151 -0.01489
Na1 -0.00171 0.00000 -0.00114
Na2 -0.00026 0.00031 -0.00071
Al1 0.00244 -0.00294 -0.00385
Al2 0.00018 0.00067 -0.00451
Al3 -0.00198 -0.00092 -0.00578
Al4 -0.00062 0.00174 -0.00537
Al5 0.00038 0.00089 -0.00622
Al6 0.00079 0.00065 -0.00149
Ti1 0.00012 0.00137 0.00253
Ti2 -0.00094 -0.00005 0.00410
Ti3 0.00163 -0.00067 -0.00158
Ti4 -0.01994 -0.03964 0.35579
Ti5 -0.00014 0.00398 0.00210
Ti6 0.00138 0.00400 -0.00084
Cl1 0.00017 -0.00037 0.00075
Cl2 -0.00022 0.00023 0.00052
Cl3 0.00008 -0.00017 0.00042
Cl4 -0.00004 0.00005 0.00017
Cl5 -0.00098 -0.00069 0.00311
Cl6 0.00002 -0.00046 0.00062
Cl7 -0.00155 -0.00125 -0.00167
Cl8 0.00032 0.00250 0.00274
Cl9 -0.00322 0.00375 0.00185
Cl10 0.00216 -0.00089 0.00023
Cl11 -0.00061 0.00009 -0.00085
Cl12 -0.00061 0.00197 -0.00083
Cl13 0.00025 0.00012 -0.00015
Cl14 0.00045 0.00099 -0.00150
Cl15 0.05569 -0.07213 -0.15179
Cl16 -0.00065 0.00088 0.00242
Cl17 0.00127 -0.00125 0.00033
Cl18 0.00143 -0.00007 0.00114
Cl19 0.00065 0.00004 0.00123
Cl20 -0.06219 0.08484 -0.16491
Cl21 0.00036 0.00080 0.00226
Cl22 0.00835 0.02468 -0.01827
Cl23 0.00048 -0.00077 0.00048
Cl24 -0.00043 -0.00106 0.00372
Cl25 0.00067 -0.00143 0.00227
Cl26 0.00055 -0.00089 0.00260
Cl27 0.00066 0.00088 0.00102
Cl28 0.00024 0.00068 0.00062
Cl29 0.01816 0.00224 -0.01859
Cl30 0.00129 -0.00116 0.00221
Cl31 -0.00071 -0.00064 -0.00060
Cl32 -0.00134 -0.00284 -0.00041
Cl33 -0.00203 -0.00042 0.00015
Cl34 -0.00011 0.00012 0.00260
Cl35 0.00004 -0.00129 -0.00042
Cl36 -0.00098 -0.00088 0.00012
Br1 0.00049 0.00026 -0.00058
Br2 -0.00016 -0.00116 -0.00195
Br3 0.00094 -0.00278 0.00294
Br4 -0.00181 0.00088 -0.00227
Br5 0.00136 -0.00112 -0.00131
Br6 -0.00086 -0.00162 -0.00181
Br7 0.00091 0.00096 0.00025
Br8 0.00015 -0.00100 -0.00193

Ti5 moved by 0.01500 0.00001 0.00001
Na1 -0.00236 -0.00037 0.00063
Na2 -0.00058 0.00037 0.00040
Al1 0.00191 -0.00069 0.00192
Al2 0.00107 0.00164 -0.00100
Al3 0.00119 -0.00107 -0.00276
Al4 0.00071 0.00032 -0.00099
Al5 0.00092 0.00065 0.00192
Al6 0.00176 0.00263 -0.00229
Ti1 0.00418 0.00208 0.00141
Ti2 -0.00201 0.00041 -0.00029
Ti3 -0.00447 0.00187 -0.00230
Ti4 0.00483 -0.00023 0.00046
Ti5 -0.30512 -0.00318 -0.01337
Ti6 -0.00186 -0.00020 -0.00033
Cl1 -0.00008 -0.00029 -0.00009
Cl2 0.00067 -0.00035 0.00125
Cl3 -0.00007 -0.00042 0.00035
Cl4 -0.00045 -0.00005 -0.00040
Cl5 -0.00076 0.00060 0.00000
Cl6 -0.00004 -0.00071 0.00040
Cl7 -0.00097 -0.00166 -0.00134
Cl8 -0.00041 0.00146 0.00069
Cl9 -0.00190 0.00213 0.00210
Cl10 0.00193 -0.00039 0.00055
Cl11 -0.00271 -0.00073 -0.00096
Cl12 -0.00095 0.00160 -0.00240
Cl13 0.00044 0.00000 -0.00005
Cl14 0.00408 0.00153 -0.00198
Cl15 -0.00034 0.00015 0.00039
Cl16 -0.00022 0.00013 0.00088
Cl17 0.00146 -0.00285 -0.00198
Cl18 0.00021 -0.00018 0.00019
Cl19 0.00098 0.00001 -0.00058
Cl20 0.00029 0.00013 0.00035
Cl21 -0.00094 0.00107 0.00177
Cl22 -0.00011 -0.00024 -0.00041
Cl23 0.00099 -0.00153 0.00129
Cl24 -0.00030 -0.00024 0.00177
Cl25 0.00042 -0.00085 0.00125
Cl26 -0.00005 -0.00028 0.00116
Cl27 0.00012 0.00065 -0.00030
Cl28 -0.00037 0.00169 0.00133
Cl29 -0.00263 0.00051 -0.00058
Cl30 0.00017 -0.00002 0.00013
Cl31 0.03967 -0.03602 0.05872
Cl32 0.03539 0.06299 0.00066
Cl33 0.00039 0.00009 -0.00156
Cl34 0.00017 0.00019 -0.00003
Cl35 -0.00022 -0.00105 -0.00115
Cl36 -0.00201 -0.00177 -0.00024
Br1 0.00021 0.00027 -0.00053
Br2 -0.00001 -0.00037 0.00042
Br3 0.00133 -0.00312 0.00310
Br4 -0.00070 -0.00046 -0.00036
Br5 0.03453 -0.02805 -0.04752
Br6 0.00067 -0.00007 -0.00059
Br7 0.19185 0.00334 0.00129
Br8 0.00008 -0.00108 -0.00041

Ti5 moved by -0.01500 -0.00001 -0.00001
Na1 -0.00025 -0.00024 0.00089
Na2 0.00029 0.00034 0.00061
Al1 -0.00016 -0.00166 0.00048
Al2 -0.00220 0.00126 -0.00107
Al3 -0.00228 0.00142 0.00248
Al4 -0.00002 0.00040 -0.00121
Al5 -0.00330 -0.00155 -0.00059
Al6 0.00048 -0.00217 0.00278
Ti1 -0.00367 -0.00144 -0.00016
Ti2 0.00185 0.00075 -0.00023
Ti3 0.00691 0.00274 -0.00041
Ti4 -0.00560 0.00071 -0.00062
Ti5 0.32123 0.00471 0.01441
Ti6 0.00083 0.00122 0.00061
Cl1 0.00125 -0.00068 0.00033
Cl2 -0.00102 0.00057 -0.00124
Cl3 0.00057 0.00119 0.00041
Cl4 -0.00036 -0.00154 -0.00126
Cl5 -0.00015 0.00069 0.00041
Cl6 -0.00035 0.00031 -0.00109
Cl7 -0.00306 -0.00288 -0.00368
Cl8 0.00046 0.00221 0.00191
Cl9 -0.00337 0.00378 0.00131
Cl10 -0.00067 -0.00039 0.00057
Cl11 0.00134 0.00105 -0.00024
Cl12 -0.00031 0.00140 -0.00190
Cl13 -0.00018 -0.00117 0.00003
Cl14 -0.00369 -0.00055 -0.00022
Cl15 0.00096 -0.00069 -0.00091
Cl16 0.00042 0.00014 0.00063
Cl17 0.00154 -0.00247 -0.00156
Cl18 0.00212 0.00065 -0.00002
Cl19 0.00221 0.00060 0.00059
Cl20 0.00110 -0.00048 0.00136
Cl21 0.00070 -0.00046 -0.00180
Cl22 0.00103 0.00109 0.00066
Cl23 -0.00032 0.00044 -0.00138
Cl24 0.00014 -0.00022 0.00181
Cl25 0.00014 -0.00050 0.00048
Cl26 -0.00004 -0.00032 -0.00037
Cl27 0.00025 0.00067 -0.00012
Cl28 -0.00027 0.00140 0.00109
Cl29 0.00268 -0.00066 0.00058
Cl30 0.00035 -0.00006 0.00026
Cl31 -0.04219 0.03471 -0.05961
Cl32 -0.03805 -0.06287 -0.00099
Cl33 -0.00082 -0.00028 -0.00071
Cl34 0.00112 0.00034 0.00018
Cl35 -0.00006 -0.00108 -0.00102
Cl36 -0.00023 -0.00062 -0.00039
Br1 0.00106 -0.00006 0.00080
Br2 -0.00010 0.00010 0.00046
Br3 0.00100 -0.00299 0.00276
Br4 -0.00091 0.00001 -0.00061
Br5 -0.03356 0.02671 0.04752
Br6 -0.00067 -0.00104 -0.00137
Br7 -0.20365 -0.00272 -0.00034
Br8 -0.00054 0.00017 -0.00126

Ti5 moved by -0.00059 0.01499 -0.00001
Na1 -0.00138 -0.00166 0.00086
Na2 0.00002 0.00117 0.00050
Al1 -0.00053 -0.00378 0.00035
Al2 -0.00173 0.00355 -0.00116
Al3 -0.00092 0.00294 0.00359
Al4 0.00055 0.00163 -0.00080
Al5 0.00116 -0.00324 0.00343
Al6 0.00244 -0.00126 -0.00201
Ti1 0.00166 0.00287 0.00173
Ti2 -0.00031 0.01069 -0.00079
Ti3 0.00092 -0.00517 -0.00149
Ti4 0.00003 -0.00100 -0.00377
Ti5 0.00442 -0.34994 0.02025
Ti6 0.00021 0.00281 0.00034
Cl1 0.00108 -0.00115 0.00022
Cl2 -0.00113 0.00052 0.00101
Cl3 -0.00037 -0.00165 0.00039
Cl4 -0.00057 -0.00223 -0.00143
Cl5 -0.00051 0.00162 -0.00085
Cl6 -0.00018 -0.00028 0.00032
Cl7 0.00003 0.00217 -0.00076
Cl8 0.00086 0.00310 0.00253
Cl9 -0.00394 0.00459 0.00132
Cl10 0.00082 -0.00077 0.00056
Cl11 -0.00158 0.00075 -0.00046
Cl12 -0.00040 0.00190 -0.00199
Cl13 -0.00173 -0.00589 0.00011
Cl14 0.00009 0.00145 -0.00210
Cl15 -0.00113 0.00002 0.00136
Cl16 0.00026 -0.00065 0.00041
Cl17 0.00138 -0.00181 -0.00152
Cl18 0.00138 0.00019 -0.00040
Cl19 0.00078 0.00188 -0.00121
Cl20 0.00110 -0.00102 0.00226
Cl21 0.00026 -0.00079 -0.00206
Cl22 0.00000 0.00243 0.00054
Cl23 -0.00033 0.00070 0.00044
Cl24 0.00002 -0.00068 0.00218
Cl25 0.00027 -0.00073 0.00075
Cl26 -0.00016 -0.00024 -0.00068
Cl27 -0.00003 0.00005 -0.00053
Cl28 0.00013 0.00089 0.00108
Cl29 0.00104 0.00049 -0.00036
Cl30 0.00029 -0.00033 0.00017
Cl31 -0.03633 0.06606 -0.08341
Cl32 0.06199 0.21310 -0.00029
Cl33 -0.00070 -0.00049 -0.00063
Cl34 0.00035 0.00227 -0.00092
Cl35 -0.00002 -0.00153 -0.00117
Cl36 -0.00121 -0.00138 -0.00023
Br1 0.00069 0.00020 -0.00008
Br2 0.00065 -0.00176 -0.00112
Br3 0.00115 -0.00292 0.00299
Br4 0.00029 -0.00195 0.00171
Br5 -0.02729 0.05113 0.06403
Br6 -0.00073 -0.00133 -0.00132
Br7 -0.00282 0.01516 -0.00027
Br8 -0.00033 -0.00071 -0.00163

Ti5 moved by 0.00059 -0.01499 0.00001
Na1 -0.00125 0.00104 0.00066
Na2 -0.00032 -0.00046 0.00051
Al1 0.00230 0.00142 0.00205
Al2 0.00065 -0.00062 -0.00091
Al3 -0.00017 -0.00260 -0.00387
Al4 0.00015 -0.00089 -0.00139
Al5 -0.00342 0.00226 -0.00216
Al6 -0.00020 0.00181 0.00248
Ti1 -0.00114 -0.00212 -0.00041
Ti2 0.00007 -0.00952 0.00026
Ti3 0.00137 0.00967 -0.00123
Ti4 -0.00076 0.00134 0.00359
Ti5 -0.01281 0.33781 -0.01999
Ti6 -0.00127 -0.00179 -0.00007
Cl1 0.00007 0.00018 0.00000
Cl2 0.00080 -0.00035 -0.00099
Cl3 0.00085 0.00237 0.00037
Cl4 -0.00025 0.00065 -0.00023
Cl5 -0.00042 -0.00033 0.00127
Cl6 -0.00022 -0.00014 -0.00100
Cl7 -0.00401 -0.00665 -0.00417
Cl8 -0.00082 0.00057 0.00006
Cl9 -0.00133 0.00133 0.00210
Cl10 0.00049 -0.00001 0.00055
Cl11 0.00022 -0.00047 -0.00076
Cl12 -0.00086 0.00111 -0.00231
Cl13 0.00200 0.00475 -0.00012
Cl14 0.00039 -0.00043 -0.00018
Cl15 0.00171 -0.00053 -0.00183
Cl16 -0.00006 0.00090 0.00110
Cl17 0.00161 -0.00351 -0.00201
Cl18 0.00095 0.00030 0.00057
Cl19 0.00235 -0.00126 0.00119
Cl20 0.00028 0.00068 -0.00056
Cl21 -0.00050 0.00142 0.00204
Cl22 0.00089 -0.00150 -0.00030
Cl23 0.00101 -0.00182 -0.00048
Cl24 -0.00019 0.00021 0.00139
Cl25 0.00030 -0.00062 0.00098
Cl26 0.00008 -0.00036 0.00148
Cl27 0.00040 0.00126 0.00010
Cl28 -0.00077 0.00220 0.00134
Cl29 -0.00100 -0.00060 0.00034
Cl30 0.00023 0.00025 0.00021
Cl31 0.03612 -0.06701 0.08448
Cl32 -0.05852 -0.20059 -0.00010
Cl33 0.00027 0.00030 -0.00165
Cl34 0.00088 -0.00167 0.00114
Cl35 -0.00026 -0.00060 -0.00100
Cl36 -0.00104 -0.00103 -0.00040
Br1 0.00059 0.00001 0.00033
Br2 -0.00076 0.00147 0.00201
Br3 0.00118 -0.00319 0.00287
Br4 -0.00188 0.00146 -0.00268
Br5 0.02997 -0.05208 -0.06533
Br6 0.00075 0.00023 -0.00062
Br7 0.00544 -0.01396 0.00137
Br8 -0.00012 -0.00025 -0.00010

Ti5 moved by -0.00102 -0.00151 0.01489
Na1 -0.00206 0.00055 0.00371
Na2 -0.00042 -0.00037 0.00176
Al1 0.00234 -0.00007 0.00662
Al2 0.00185 -0.00185 -0.00076
Al3 -0.00010 0.00073 0.00108
Al4 0.00009 0.00012 0.00147
Al5 0.00206 0.00266 0.00283
Al6 -0.00077 -0.00241 0.00360
Ti1 0.00071 0.00065 -0.00263
Ti2 0.00012 -0.00046 -0.00237
Ti3 0.00421 -0.00071 0.00909
Ti4 -0.00018 -0.00295 -0.00160
Ti5 0.00410 0.06037 -0.32083
Ti6 0.00108 0.00210 0.00268
Cl1 -0.00042 0.00071 -0.00042
Cl2 0.00129 0.00089 -0.00057
Cl3 0.00019 -0.00010 0.00048
Cl4 -0.00055 -0.00086 -0.00102
Cl5 -0.00065 0.00101 -0.00118
Cl6 -0.00052 0.00079 -0.00222
Cl7 -0.00295 -0.00227 -0.00412
Cl8 -0.00131 0.00068 -0.00141
Cl9 -0.00201 0.00260 -0.00005
Cl10 0.00053 -0.00034 0.00078
Cl11 -0.00171 0.00062 -0.00039
Cl12 -0.00145 0.00203 -0.00388
Cl13 0.00026 -0.00028 -0.00004
Cl14 -0.00034 0.00129 -0.00210
Cl15 -0.00019 0.00048 0.00133
Cl16 -0.00026 0.00093 0.00154
Cl17 0.00194 -0.00345 -0.00332
Cl18 0.00043 -0.00056 -0.00018
Cl19 0.00019 -0.00079 -0.00007
Cl20 0.00052 0.00015 0.00041
Cl21 -0.00012 -0.00013 -0.00023
Cl22 0.00084 0.00248 0.00047
Cl23 0.00147 0.00035 -0.00061
Cl24 -0.00010 0.00058 0.00055
Cl25 -0.00014 0.00006 -0.00085
Cl26 -0.00014 -0.00033 -0.00048
Cl27 0.00007 0.00057 -0.00098
Cl28 0.00013 0.00095 0.00092
Cl29 -0.00004 -0.00027 0.00033
Cl30 0.00005 0.00021 -0.00070
Cl31 0.06084 -0.09018 0.16111
Cl32 -0.00893 -0.02600 0.01612
Cl33 -0.00053 -0.00027 -0.00089
Cl34 -0.00059 -0.00144 0.00000
Cl35 0.00002 -0.00124 -0.00190
Cl36 -0.00092 -0.00037 -0.00024
Br1 0.00144 -0.00070 0.00149
Br2 -0.00046 0.00038 0.00161
Br3 0.00023 -0.00147 0.00017
Br4 -0.00058 -0.00037 0.00032
Br5 -0.04598 0.05860 0.12170
Br6 -0.00126 -0.00159 -0.00173
Br7 -0.01145 -0.00203 0.01459
Br8 0.00013 0.00034 0.00101

Ti5 moved by 0.00102 0.00151 -0.01489
Na1 -0.00057 -0.00114 -0.00218
Na2 0.00012 0.00106 -0.00076
Al1 -0.00053 -0.00223 -0.00420
Al2 -0.00292 0.00473 -0.00133
Al3 -0.00097 -0.00041 -0.00144
Al4 0.00062 0.00059 -0.00366
Al5 -0.00432 -0.00357 -0.00162
Al6 0.00299 0.00288 -0.00314
Ti1 -0.00016 0.00005 0.00396
Ti2 -0.00032 0.00157 0.00185
Ti3 -0.00192 0.00534 -0.01188
Ti4 -0.00056 0.00334 0.00150
Ti5 -0.01237 -0.04804 0.31962
Ti6 -0.00215 -0.00110 -0.00239
Cl1 0.00156 -0.00167 0.00065
Cl2 -0.00161 -0.00068 0.00062
Cl3 0.00030 0.00085 0.00028
Cl4 -0.00026 -0.00071 -0.00064
Cl5 -0.00028 0.00027 0.00162
Cl6 0.00012 -0.00120 0.00154
Cl7 -0.00106 -0.00229 -0.00085
Cl8 0.00133 0.00296 0.00395
Cl9 -0.00324 0.00329 0.00349
Cl10 0.00075 -0.00044 0.00034
Cl11 0.00033 -0.00034 -0.00083
Cl12 0.00018 0.00097 -0.00043
Cl13 0.00002 -0.00082 0.00002
Cl14 0.00081 -0.00029 -0.00015
Cl15 0.00082 -0.00101 -0.00185
Cl16 0.00046 -0.00066 -0.00001
Cl17 0.00105 -0.00188 -0.00022
Cl18 0.00188 0.00103 0.00036
Cl19 0.00293 0.00138 0.00009
Cl20 0.00085 -0.00048 0.00126
Cl21 -0.00013 0.00078 0.00026
Cl22 0.00008 -0.00160 -0.00024
Cl23 -0.00076 -0.00144 0.00056
Cl24 -0.00006 -0.00103 0.00302
Cl25 0.00071 -0.00141 0.00258
Cl26 0.00006 -0.00029 0.00131
Cl27 0.00029 0.00075 0.00055
Cl28 -0.00077 0.00214 0.00150
Cl29 0.00007 0.00015 -0.00035
Cl30 0.00046 -0.00028 0.00109
Cl31 -0.05797 0.08360 -0.15539
Cl32 0.00723 0.02439 -0.01612
Cl33 0.00011 0.00009 -0.00140
Cl34 0.00183 0.00200 0.00025
Cl35 -0.00031 -0.00088 -0.00028
Cl36 -0.00132 -0.00202 -0.00039
Br1 -0.00019 0.00092 -0.00126
Br2 0.00034 -0.00065 -0.00073
Br3 0.00211 -0.00465 0.00570
Br4 -0.00103 -0.00008 -0.00130
Br5 0.05066 -0.06382 -0.12640
Br6 0.00129 0.00050 -0.00021
Br7 0.01408 0.00273 -0.01358
Br8 -0.00064 -0.00129 -0.00273

Ti6 moved by 0.01500 0.00001 0.00001
Na1 -0.00179 -0.00087 -0.00031
Na2 -0.00372 -0.00045 0.00251
Al1 0.00260 -0.00268 -0.00007
Al2 0.00042 0.00099 -0.00045
Al3 -0.00043 0.00221 -0.00033
Al4 0.00783 -0.00018 -0.00149
Al5 -0.00046 0.00003 0.00013
Al6 0.00158 -0.00070 0.00164
Ti1 0.00323 -0.00277 -0.00041
Ti2 -0.00537 0.00051 0.00179
Ti3 -0.00114 0.00169 -0.00093
Ti4 0.00263 0.00259 -0.00153
Ti5 -0.00125 0.00112 0.00214
Ti6 -0.35150 0.00467 0.02274
Cl1 0.00025 -0.00046 0.00017
Cl2 -0.00017 0.00020 -0.00030
Cl3 -0.00035 0.00157 0.00086
Cl4 -0.00053 -0.00186 -0.00162
Cl5 -0.00091 0.00044 0.00078
Cl6 -0.00061 0.00080 -0.00157
Cl7 -0.00139 -0.00163 -0.00214
Cl8 0.00004 0.00226 0.00182
Cl9 -0.00214 0.00248 0.00154
Cl10 0.00407 -0.00029 0.00115
Cl11 -0.00117 0.00086 0.00005
Cl12 -0.00112 0.00192 -0.00224
Cl13 0.00034 0.00035 -0.00068
Cl14 0.00110 0.00095 -0.00166
Cl15 -0.00007 -0.00007 0.00042
Cl16 -0.00007 0.00019 0.00065
Cl17 0.00063 -0.00162 -0.00122
Cl18 0.00098 -0.00022 0.00018
Cl19 0.00124 0.00027 0.00020
Cl20 0.00039 -0.00074 0.00122
Cl21 -0.00007 0.00006 0.00006
Cl22 0.00004 -0.00078 0.00013
Cl23 0.00041 0.00007 -0.00016
Cl24 -0.00079 -0.00009 0.00169
Cl25 0.04476 -0.02863 0.05522
Cl26 0.00064 -0.00147 0.00108
Cl27 -0.00093 -0.00011 0.00037
Cl28 0.10118 -0.09828 -0.03583
Cl29 -0.00165 -0.00096 0.00047
Cl30 -0.00267 0.00110 -0.00124
Cl31 -0.00100 -0.00013 -0.00134
Cl32 -0.00092 -0.00070 -0.00022
Cl33 0.14019 0.05749 -0.09050
Cl34 0.00048 0.00026 0.00027
Cl35 -0.00130 -0.00092 0.00017
Cl36 -0.00134 -0.00104 -0.00045
Br1 0.00013 0.00090 -0.00052
Br2 0.00142 -0.00126 -0.00178
Br3 0.00137 -0.00283 0.00296
Br4 -0.00088 -0.00010 -0.00099
Br5 0.00143 -0.00088 -0.00085
Br6 0.06506 0.06640 0.04814
Br7 0.00179 0.00049 0.00060
Br8 -0.00052 -0.00015 -0.00036

Ti6 moved by -0.01500 -0.00001 -0.00001
Na1 -0.00084 0.00027 0.00183
Na2 0.00337 0.00115 -0.00148
Al1 -0.00082 0.00035 0.00247
Al2 -0.00150 0.00191 -0.00162
Al3 -0.00065 -0.00186 0.00002
Al4 -0.00712 0.00095 -0.00081
Al5 -0.00184 -0.00096 0.00114
Al6 0.00066 0.00119 -0.00115
Ti1 -0.00272 0.00349 0.00174
Ti2 0.00517 0.00069 -0.00229
Ti3 0.00348 0.00290 -0.00181
Ti4 -0.00336 -0.00221 0.00140
Ti5 0.00145 -0.00026 -0.00108
Ti6 0.35324 0.00219 -0.02733
Cl1 0.00090 -0.00051 0.00006
Cl2 -0.00018 0.00000 0.00033
Cl3 0.00084 -0.00085 -0.00012
Cl4 -0.00029 0.00028 -0.00005
Cl5 -0.00002 0.00084 -0.00035
Cl6 0.00021 -0.00120 0.00087
Cl7 -0.00263 -0.00290 -0.00286
Cl8 -0.00001 0.00139 0.00075
Cl9 -0.00312 0.00342 0.00189
Cl10 -0.00279 -0.00049 -0.00005
Cl11 -0.00020 -0.00059 -0.00129
Cl12 -0.00015 0.00108 -0.00206
Cl13 -0.00008 -0.00153 0.00066
Cl14 -0.00065 0.00005 -0.00059
Cl15 0.00068 -0.00045 -0.00093
Cl16 0.00027 0.00007 0.00086
Cl17 0.00237 -0.00370 -0.00232
Cl18 0.00134 0.00070 0.00000
Cl19 0.00192 0.00034 -0.00019
Cl20 0.00099 0.00041 0.00045
Cl21 -0.00017 0.00058 -0.00006
Cl22 0.00088 0.00169 0.00010
Cl23 0.00027 -0.00118 0.00011
Cl24 0.00062 -0.00037 0.00190
Cl25 -0.04403 0.02784 -0.05472
Cl26 -0.00072 0.00086 -0.00027
Cl27 0.00131 0.00142 -0.00076
Cl28 -0.09941 0.09649 0.03663
Cl29 0.00168 0.00085 -0.00050
Cl30 0.00318 -0.00121 0.00168
Cl31 -0.00068 -0.00051 -0.00064
Cl32 -0.00078 0.00000 -0.00010
Cl33 -0.14670 -0.06150 0.09409
Cl34 0.00078 0.00031 -0.00005
Cl35 0.00101 -0.00124 -0.00232
Cl36 -0.00091 -0.00136 -0.00018
Br1 0.00113 -0.00069 0.00076
Br2 -0.00154 0.00099 0.00258
Br3 0.00096 -0.00328 0.00291
Br4 -0.00073 -0.00035 0.00000
Br5 0.00017 0.00005 0.00175
Br6 -0.06429 -0.06519 -0.04820
Br7 -0.00005 0.00044 0.00051
Br8 0.00006 -0.00080 -0.00137

Ti6 moved by -0.00059 0.01499 -0.00001
Na1 -0.00106 0.00103 0.00219
Na2 0.00221 0.00089 -0.00339
Al1 -0.00083 0.00283 0.00279
Al2 -0.00060 0.00166 -0.00247
Al3 -0.00002 -0.00356 0.00151
Al4 0.00011 -0.00785 -0.00082
Al5 -0.00149 -0.00042 0.00163
Al6 0.00074 0.00201 -0.00135
Ti1 -0.00091 -0.00229 0.00294
Ti2 0.00016 -0.00572 -0.00356
Ti3 0.00049 0.01050 -0.00167
Ti4 0.00060 0.00295 -0.00318
Ti5 -0.00057 0.00268 0.00227
Ti6 0.01053 -0.33628 -0.00306
Cl1 0.00059 -0.00045 0.00046
Cl2 -0.00017 -0.00007 0.00032
Cl3 0.00003 0.00259 0.00039
Cl4 -0.00025 0.00113 0.00013
Cl5 -0.00019 0.00061 -0.00035
Cl6 0.00029 -0.00119 0.00086
Cl7 -0.00332 -0.00439 -0.00390
Cl8 -0.00021 0.00065 0.00047
Cl9 -0.00053 0.00018 0.00051
Cl10 0.00051 -0.00031 0.00094
Cl11 0.00087 0.00083 -0.00035
Cl12 -0.00005 0.00022 -0.00189
Cl13 0.00117 0.00314 -0.00070
Cl14 -0.00105 -0.00068 -0.00019
Cl15 -0.00005 0.00015 0.00064
Cl16 0.00005 0.00037 0.00116
Cl17 0.00252 -0.00461 -0.00268
Cl18 0.00104 0.00058 -0.00017
Cl19 0.00186 0.00025 -0.00030
Cl20 0.00123 -0.00123 0.00277
Cl21 -0.00015 0.00061 -0.00044
Cl22 -0.00003 -0.00126 0.00018
Cl23 0.00021 -0.00167 -0.00002
Cl24 -0.00002 0.00018 0.00217
Cl25 -0.03228 0.04865 -0.06525
Cl26 -0.00090 0.00162 -0.00127
Cl27 0.00065 0.00326 -0.00078
Cl28 -0.09987 0.14018 0.04461
Cl29 -0.00056 -0.00019 0.00010
Cl30 0.00147 0.00269 -0.00110
Cl31 -0.00094 -0.00024 -0.00126
Cl32 -0.00125 -0.00173 -0.00016
Cl33 0.05506 0.04422 -0.03941
Cl34 0.00076 0.00004 -0.00025
Cl35 -0.00250 0.00096 0.00047
Cl36 -0.00103 -0.00142 -0.00013
Br1 -0.00015 0.00061 -0.00123
Br2 -0.00140 0.00234 0.00372
Br3 0.00227 -0.00474 0.00478
Br4 -0.00069 -0.00034 0.00017
Br5 0.00157 -0.00095 -0.00079
Br6 0.06453 0.10148 0.06509
Br7 0.00136 0.00044 0.00061
Br8 0.00015 -0.00100 -0.00179

Ti6 moved by 0.00059 -0.01499 0.00001
Na1 -0.00157 -0.00164 -0.00068
Na2 -0.00255 -0.00020 0.00442
Al1 0.00262 -0.00517 -0.00040
Al2 -0.00048 0.00123 0.00040
Al3 -0.00107 0.00393 -0.00185
Al4 0.00062 0.00855 -0.00136
Al5 -0.00081 -0.00050 -0.00037
Al6 0.00149 -0.00152 0.00182
Ti1 0.00143 0.00295 -0.00163
Ti2 -0.00042 0.00691 0.00306
Ti3 0.00183 -0.00592 -0.00105
Ti4 -0.00132 -0.00252 0.00301
Ti5 0.00075 -0.00181 -0.00118
Ti6 -0.02030 0.33964 0.00429
Cl1 0.00056 -0.00052 -0.00024
Cl2 -0.00017 0.00026 -0.00029
Cl3 0.00046 -0.00182 0.00037
Cl4 -0.00057 -0.00273 -0.00180
Cl5 -0.00074 0.00067 0.00078
Cl6 -0.00069 0.00079 -0.00155
Cl7 -0.00070 -0.00014 -0.00111
Cl8 0.00025 0.00301 0.00211
Cl9 -0.00473 0.00571 0.00292
Cl10 0.00080 -0.00047 0.00018
Cl11 -0.00222 -0.00054 -0.00088
Cl12 -0.00122 0.00278 -0.00241
Cl13 -0.00091 -0.00430 0.00067
Cl14 0.00151 0.00168 -0.00207
Cl15 0.00065 -0.00067 -0.00113
Cl16 0.00015 -0.00011 0.00035
Cl17 0.00046 -0.00069 -0.00085
Cl18 0.00128 -0.00010 0.00034
Cl19 0.00130 0.00035 0.00032
Cl20 0.00014 0.00088 -0.00108
Cl21 -0.00010 0.00003 0.00045
Cl22 0.00094 0.00215 0.00005
Cl23 0.00047 0.00056 -0.00003
Cl24 -0.00015 -0.00064 0.00140
Cl25 0.03223 -0.04993 0.06498
Cl26 0.00083 -0.00224 0.00210
Cl27 -0.00029 -0.00195 0.00036
Cl28 0.10582 -0.14298 -0.04499
Cl29 0.00058 0.00006 -0.00012
Cl30 -0.00097 -0.00276 0.00148
Cl31 -0.00075 -0.00039 -0.00072
Cl32 -0.00045 0.00103 -0.00016
Cl33 -0.05622 -0.04407 0.03775
Cl34 0.00050 0.00053 0.00048
Cl35 0.00220 -0.00308 -0.00262
Cl36 -0.00122 -0.00098 -0.00050
Br1 0.00142 -0.00038 0.00146
Br2 0.00129 -0.00263 -0.00294
Br3 0.00005 -0.00136 0.00108
Br4 -0.00091 -0.00012 -0.00115
Br5 0.00004 0.00009 0.00166
Br6 -0.06097 -0.09948 -0.06373
Br7 0.00039 0.00049 0.00050
Br8 -0.00062 0.00005 0.00007

Ti6 moved by -0.00102 -0.00151 0.01489
Na1 -0.00172 0.00058 0.00088
Na2 -0.00444 -0.00293 0.00777
Al1 0.00041 -0.00055 0.00070
Al2 -0.00011 0.00030 0.00441
Al3 0.00042 0.00199 0.00580
Al4 -0.00163 0.00039 -0.00240
Al5 -0.00087 0.00102 0.00265
Al6 0.00191 -0.00086 0.00547
Ti1 -0.00312 0.00445 0.00173
Ti2 -0.00040 0.00198 0.00979
Ti3 0.00114 0.00265 -0.00491
Ti4 -0.00258 -0.00177 0.00101
Ti5 -0.00021 0.00033 0.00275
Ti6 0.05316 0.02960 -0.32280
Cl1 0.00051 -0.00016 -0.00103
Cl2 0.00009 -0.00017 -0.00188
Cl3 0.00001 -0.00124 -0.00008
Cl4 -0.00073 -0.00206 -0.00325
Cl5 -0.00050 0.00056 -0.00004
Cl6 -0.00120 0.00176 -0.00356
Cl7 -0.00161 -0.00183 -0.00175
Cl8 0.00008 0.00180 0.00131
Cl9 -0.00285 0.00303 0.00215
Cl10 0.00092 -0.00024 -0.00035
Cl11 0.00128 -0.00003 -0.00074
Cl12 -0.00042 0.00138 -0.00171
Cl13 -0.00023 -0.00142 -0.00063
Cl14 -0.00060 0.00009 -0.00032
Cl15 0.00048 -0.00031 -0.00097
Cl16 0.00026 -0.00028 -0.00120
Cl17 0.00173 -0.00305 -0.00162
Cl18 0.00033 -0.00063 -0.00044
Cl19 0.00171 0.00015 -0.00053
Cl20 0.00093 0.00038 0.00067
Cl21 0.00032 -0.00042 -0.00225
Cl22 0.00075 0.00142 0.00010
Cl23 0.00032 0.00007 -0.00084
Cl24 -0.00013 0.00066 0.00010
Cl25 0.05727 -0.06473 0.14149
Cl26 -0.00013 -0.00098 -0.00180
Cl27 0.00184 0.00046 -0.00060
Cl28 -0.03266 0.03580 0.02976
Cl29 0.00146 0.00053 -0.00030
Cl30 0.00015 -0.00112 0.00240
Cl31 -0.00124 0.00017 -0.00215
Cl32 -0.00076 -0.00017 -0.00027
Cl33 -0.11288 -0.05194 0.09293
Cl34 0.00079 -0.00021 -0.00095
Cl35 0.00164 -0.00006 0.00006
Cl36 -0.00142 -0.00096 -0.00111
Br1 0.00091 -0.00074 0.00108
Br2 0.00069 -0.00140 -0.00567
Br3 0.00169 -0.00387 0.00443
Br4 -0.00204 0.00133 -0.00383
Br5 0.00125 -0.00067 -0.00019
Br6 0.03851 0.05288 0.05255
Br7 0.00108 0.00045 0.00052
Br8 0.00043 -0.00141 -0.00236

Ti6 moved by 0.00102 0.00151 -0.01489
Na1 -0.00089 -0.00119 0.00067
Na2 0.00417 0.00367 -0.00683
Al1 0.00135 -0.00175 0.00174
Al2 -0.00098 0.00261 -0.00649
Al3 -0.00152 -0.00169 -0.00613
Al4 0.00235 0.00031 0.00024
Al5 -0.00143 -0.00197 -0.00138
Al6 0.00033 0.00137 -0.00502
Ti1 0.00363 -0.00375 -0.00045
Ti2 0.00016 -0.00074 -0.01020
Ti3 0.00120 0.00197 0.00217
Ti4 0.00183 0.00216 -0.00122
Ti5 0.00041 0.00051 -0.00171
Ti6 -0.04487 -0.03281 0.32865
Cl1 0.00064 -0.00081 0.00125
Cl2 -0.00043 0.00036 0.00192
Cl3 0.00048 0.00199 0.00085
Cl4 -0.00007 0.00051 0.00160
Cl5 -0.00042 0.00073 0.00046
Cl6 0.00082 -0.00220 0.00291
Cl7 -0.00241 -0.00271 -0.00325
Cl8 -0.00005 0.00184 0.00125
Cl9 -0.00241 0.00287 0.00128
Cl10 0.00038 -0.00054 0.00145
Cl11 -0.00265 0.00031 -0.00048
Cl12 -0.00084 0.00160 -0.00260
Cl13 0.00048 0.00023 0.00061
Cl14 0.00104 0.00091 -0.00193
Cl15 0.00012 -0.00020 0.00048
Cl16 -0.00006 0.00053 0.00271
Cl17 0.00128 -0.00229 -0.00194
Cl18 0.00200 0.00112 0.00061
Cl19 0.00145 0.00046 0.00054
Cl20 0.00045 -0.00073 0.00105
Cl21 -0.00057 0.00107 0.00226
Cl22 0.00017 -0.00051 0.00014
Cl23 0.00036 -0.00120 0.00079
Cl24 -0.00003 -0.00112 0.00348
Cl25 -0.06119 0.06804 -0.14747
Cl26 0.00003 0.00040 0.00261
Cl27 -0.00150 0.00087 0.00016
Cl28 0.03182 -0.03271 -0.02695
Cl29 -0.00142 -0.00065 0.00028
Cl30 0.00041 0.00106 -0.00202
Cl31 -0.00044 -0.00081 0.00018
Cl32 -0.00094 -0.00051 -0.00005
Cl33 0.10707 0.04963 -0.09328
Cl34 0.00047 0.00079 0.00118
Cl35 -0.00197 -0.00208 -0.00224
Cl36 -0.00083 -0.00145 0.00048
Br1 0.00036 0.00095 -0.00082
Br2 -0.00085 0.00116 0.00633
Br3 0.00065 -0.00224 0.00144
Br4 0.00043 -0.00178 0.00283
Br5 0.00035 -0.00015 0.00111
Br6 -0.03769 -0.05243 -0.05450
Br7 0.00066 0.00048 0.00058
Br8 -0.00089 0.00047 0.00065

Cl1 moved by 0.01500 0.00001 0.00001
Na1 -0.00169 -0.00018 0.00057
Na2 0.00092 0.00151 -0.00132
Al1 0.00268 -0.00080 0.00185
Al2 0.19608 -0.02686 -0.00751
Al3 -0.00128 -0.00051 -0.00017
Al4 0.00723 0.00144 -0.00350
Al5 -0.00028 -0.00033 0.00043
Al6 -0.00857 0.00222 0.00015
Ti1 -0.00025 0.00010 0.00154
Ti2 -0.00106 -0.00033 -0.00168
Ti3 0.00082 0.00250 -0.00128
Ti4 -0.00065 0.00041 0.00034
Ti5 -0.00057 0.00092 -0.00046
Ti6 -0.00086 0.00050 0.00004
Cl1 -0.23091 0.02719 0.00761
Cl2 0.00430 -0.00151 0.00030
Cl3 0.00027 0.00056 0.00025
Cl4 0.00054 0.00025 -0.00057
Cl5 -0.00091 0.00045 0.00041
Cl6 0.00247 -0.00145 0.00033
Cl7 -0.00199 -0.00229 -0.00251
Cl8 -0.00125 0.00089 0.00034
Cl9 -0.00248 0.00282 0.00165
Cl10 0.00155 -0.00030 0.00064
Cl11 -0.00032 0.00018 -0.00064
Cl12 -0.00099 0.00161 -0.00224
Cl13 0.00014 0.00006 0.00088
Cl14 0.00033 0.00054 -0.00118
Cl15 0.00044 -0.00041 -0.00059
Cl16 0.00986 -0.00480 -0.00505
Cl17 0.00138 -0.00300 -0.00208
Cl18 0.00131 0.00023 0.00007
Cl19 0.00129 0.00026 0.00009
Cl20 0.00065 -0.00014 0.00077
Cl21 -0.00002 0.00043 0.00001
Cl22 0.00044 0.00037 0.00011
Cl23 0.00205 0.00041 0.00017
Cl24 0.00505 -0.00557 0.00969
Cl25 0.00051 -0.00071 0.00091
Cl26 0.00007 -0.00023 0.00042
Cl27 -0.00178 0.00132 -0.00114
Cl28 -0.00024 0.00149 0.00120
Cl29 0.00022 -0.00006 -0.00001
Cl30 -0.00050 -0.00037 0.00080
Cl31 -0.00037 -0.00098 0.00000
Cl32 -0.00090 -0.00052 -0.00014
Cl33 -0.00012 -0.00006 -0.00120
Cl34 0.00045 0.00041 0.00014
Cl35 -0.00236 -0.00013 -0.00226
Cl36 0.01657 0.00601 0.00074
Br1 0.00054 0.00027 -0.00017
Br2 -0.00017 0.00003 0.00081
Br3 0.00122 -0.00312 0.00300
Br4 -0.00090 0.00028 0.00034
Br5 0.00070 -0.00029 0.00067
Br6 0.00011 -0.00049 -0.00092
Br7 0.00130 0.00046 0.00055
Br8 -0.00003 -0.00072 -0.00122

Cl1 moved by -0.01500 -0.00001 -0.00001
Na1 -0.00094 -0.00042 0.00094
Na2 -0.00147 -0.00096 0.00257
Al1 -0.00087 -0.00152 0.00057
Al2 -0.18292 0.02737 0.00504
Al3 0.00020 0.00087 -0.00015
Al4 -0.00646 -0.00074 0.00133
Al5 -0.00201 -0.00060 0.00083
Al6 0.01080 -0.00174 0.00031
Ti1 0.00080 0.00059 -0.00022
Ti2 0.00084 0.00149 0.00116
Ti3 0.00150 0.00210 -0.00145
Ti4 -0.00008 -0.00002 -0.00049
Ti5 0.00076 -0.00005 0.00152
Ti6 -0.00020 0.00050 0.00022
Cl1 0.21765 -0.02567 -0.00721
Cl2 -0.00477 0.00174 -0.00031
Cl3 0.00022 0.00019 0.00051
Cl4 -0.00137 -0.00185 -0.00109
Cl5 -0.00002 0.00084 0.00002
Cl6 -0.00290 0.00105 -0.00098
Cl7 -0.00202 -0.00225 -0.00250
Cl8 0.00128 0.00271 0.00221
Cl9 -0.00278 0.00308 0.00178
Cl10 -0.00025 -0.00048 0.00047
Cl11 -0.00107 0.00010 -0.00058
Cl12 -0.00028 0.00139 -0.00206
Cl13 0.00014 -0.00120 -0.00088
Cl14 0.00013 0.00046 -0.00108
Cl15 0.00017 -0.00011 0.00009
Cl16 -0.00955 0.00499 0.00648
Cl17 0.00161 -0.00233 -0.00146
Cl18 0.00100 0.00024 0.00011
Cl19 0.00186 0.00034 -0.00008
Cl20 0.00073 -0.00020 0.00092
Cl21 -0.00023 0.00022 -0.00001
Cl22 0.00047 0.00053 0.00013
Cl23 -0.00135 -0.00150 -0.00022
Cl24 -0.00513 0.00503 -0.00601
Cl25 0.00006 -0.00065 0.00084
Cl26 -0.00014 -0.00038 0.00039
Cl27 0.00215 0.00003 0.00070
Cl28 -0.00040 0.00161 0.00122
Cl29 -0.00019 -0.00006 0.00000
Cl30 0.00101 0.00030 -0.00041
Cl31 -0.00130 0.00033 -0.00197
Cl32 -0.00080 -0.00018 -0.00018
Cl33 -0.00031 -0.00013 -0.00109
Cl34 0.00081 0.00016 0.00009
Cl35 0.00208 -0.00198 0.00003
Cl36 -0.01852 -0.00824 -0.00135
Br1 0.00073 -0.00005 0.00041
Br2 0.00005 -0.00031 0.00008
Br3 0.00112 -0.00299 0.00286
Br4 -0.00069 -0.00073 -0.00129
Br5 0.00091 -0.00054 0.00022
Br6 -0.00009 -0.00062 -0.00103
Br7 0.00046 0.00047 0.00056
Br8 -0.00043 -0.00023 -0.00050

Cl1 moved by -0.00059 0.01499 -0.00001
Na1 -0.00115 -0.00087 0.00066
Na2 0.00317 0.00330 -0.00399
Al1 -0.00024 -0.00198 -0.00006
Al2 -0.03731 0.01764 -0.00145
Al3 -0.00044 -0.00034 -0.00024
Al4 -0.00009 0.00069 0.00175
Al5 -0.00116 -0.00168 0.00070
Al6 -0.00251 0.00101 0.00015
Ti1 0.00024 0.00102 0.00094
Ti2 -0.00036 0.00271 -0.00118
Ti3 0.00118 0.00217 -0.00154
Ti4 -0.00031 -0.00021 -0.00025
Ti5 0.00032 -0.00024 0.00172
Ti6 -0.00049 0.00054 0.00048
Cl1 0.03618 -0.03276 0.00213
Cl2 -0.00032 -0.00014 -0.00062
Cl3 0.00015 0.00001 0.00042
Cl4 -0.00050 -0.00070 -0.00080
Cl5 -0.00032 0.00098 0.00000
Cl6 0.00022 -0.00066 0.00026
Cl7 -0.00195 -0.00218 -0.00242
Cl8 0.00038 0.00654 0.00441
Cl9 -0.00268 0.00299 0.00175
Cl10 0.00071 -0.00044 0.00051
Cl11 -0.00067 0.00011 -0.00061
Cl12 -0.00046 0.00148 -0.00186
Cl13 -0.00014 -0.00154 -0.00005
Cl14 0.00020 0.00051 -0.00112
Cl15 0.00024 -0.00015 -0.00007
Cl16 -0.00509 -0.00085 0.00367
Cl17 0.00145 -0.00200 -0.00126
Cl18 0.00127 0.00059 0.00011
Cl19 0.00156 0.00059 -0.00004
Cl20 0.00067 -0.00014 0.00083
Cl21 -0.00016 0.00052 0.00009
Cl22 0.00052 0.00067 0.00012
Cl23 0.00110 0.00017 0.00007
Cl24 -0.00432 0.00001 -0.00144
Cl25 0.00021 -0.00058 0.00064
Cl26 -0.00006 -0.00008 0.00037
Cl27 0.00025 0.00323 -0.00250
Cl28 -0.00027 0.00154 0.00118
Cl29 -0.00003 -0.00004 -0.00001
Cl30 0.00017 0.00008 -0.00033
Cl31 -0.00160 0.00196 -0.00301
Cl32 -0.00070 0.00014 -0.00018
Cl33 -0.00017 -0.00008 -0.00117
Cl34 0.00059 0.00059 0.00019
Cl35 0.00030 -0.00196 -0.00195
Cl36 0.00934 0.00078 0.00020
Br1 0.00062 0.00012 0.00006
Br2 -0.00015 -0.00008 0.00072
Br3 0.00116 -0.00309 0.00301
Br4 0.00005 0.00165 0.00242
Br5 0.00096 -0.00060 0.00012
Br6 -0.00006 -0.00066 -0.00105
Br7 0.00068 0.00046 0.00057
Br8 -0.00016 -0.00076 -0.00106

Cl1 moved by 0.00059 -0.01499 0.00001
Na1 -0.00147 0.00026 0.00086
Na2 -0.00354 -0.00253 0.00504
Al1 0.00200 -0.00035 0.00245
Al2 0.03548 -0.01409 -0.00062
Al3 -0.00064 0.00066 -0.00009
Al4 0.00077 0.00001 -0.00392
Al5 -0.00115 0.00074 0.00056
Al6 0.00478 -0.00052 0.00031
Ti1 0.00030 -0.00033 0.00037
Ti2 0.00015 -0.00156 0.00064
Ti3 0.00115 0.00243 -0.00119
Ti4 -0.00043 0.00061 0.00009
Ti5 -0.00012 0.00111 -0.00064
Ti6 -0.00056 0.00046 -0.00020
Cl1 -0.03422 0.03093 -0.00200
Cl2 -0.00004 0.00035 0.00066
Cl3 0.00034 0.00074 0.00034
Cl4 -0.00031 -0.00087 -0.00086
Cl5 -0.00060 0.00031 0.00043
Cl6 -0.00062 0.00025 -0.00093
Cl7 -0.00206 -0.00236 -0.00258
Cl8 -0.00034 -0.00272 -0.00171
Cl9 -0.00258 0.00291 0.00168
Cl10 0.00057 -0.00034 0.00060
Cl11 -0.00072 0.00017 -0.00061
Cl12 -0.00080 0.00151 -0.00244
Cl13 0.00041 0.00038 0.00005
Cl14 0.00025 0.00049 -0.00114
Cl15 0.00037 -0.00037 -0.00043
Cl16 0.00529 0.00115 -0.00217
Cl17 0.00154 -0.00331 -0.00227
Cl18 0.00106 -0.00010 0.00006
Cl19 0.00160 0.00002 0.00005
Cl20 0.00070 -0.00020 0.00086
Cl21 -0.00009 0.00013 -0.00008
Cl22 0.00040 0.00024 0.00012
Cl23 -0.00042 -0.00128 -0.00012
Cl24 0.00417 -0.00043 0.00501
Cl25 0.00035 -0.00077 0.00109
Cl26 -0.00003 -0.00053 0.00044
Cl27 0.00012 -0.00200 0.00214
Cl28 -0.00037 0.00156 0.00125
Cl29 0.00005 -0.00009 -0.00001
Cl30 0.00035 -0.00015 0.00072
Cl31 -0.00011 -0.00250 0.00096
Cl32 -0.00100 -0.00084 -0.00014
Cl33 -0.00026 -0.00010 -0.00112
Cl34 0.00068 -0.00001 0.00004
Cl35 -0.00057 -0.00017 -0.00025
Cl36 -0.01153 -0.00319 -0.00082
Br1 0.00064 0.00010 0.00018
Br2 0.00004 -0.00019 0.00016
Br3 0.00117 -0.00303 0.00285
Br4 -0.00166 -0.00221 -0.00347
Br5 0.00065 -0.00023 0.00076
Br6 0.00008 -0.00045 -0.00089
Br7 0.00107 0.00047 0.00053
Br8 -0.00031 -0.00018 -0.00065

Cl1 moved by -0.00102 -0.00151 0.01489
Na1 -0.00116 -0.00026 0.00091
Na2 -0.00538 -0.00430 0.00696
Al1 0.00044 -0.00137 0.00124
Al2 -0.01225 0.00094 0.01151
Al3 -0.00049 0.00035 0.00057
Al4 -0.00068 0.00280 -0.00312
Al5 -0.00132 -0.00027 0.00114
Al6 0.00278 -0.00007 0.00068
Ti1 0.00044 0.00054 -0.00065
Ti2 -0.00039 -0.00034 -0.00023
Ti3 0.00137 0.00205 -0.00197
Ti4 -0.00029 0.00011 -0.00074
Ti5 -0.00008 0.00056 -0.00005
Ti6 -0.00045 0.00085 -0.00099
Cl1 0.02139 0.00323 -0.03073
Cl2 -0.00002 0.00000 0.00009
Cl3 0.00021 0.00023 0.00047
Cl4 -0.00063 -0.00106 -0.00123
Cl5 -0.00035 0.00073 0.00001
Cl6 -0.00069 0.00030 -0.00091
Cl7 -0.00189 -0.00213 -0.00233
Cl8 0.00002 0.00400 0.00218
Cl9 -0.00285 0.00316 0.00187
Cl10 0.00073 -0.00042 0.00051
Cl11 -0.00078 0.00014 -0.00056
Cl12 -0.00058 0.00160 -0.00217
Cl13 0.00101 0.00078 0.00295
Cl14 0.00011 0.00042 -0.00101
Cl15 0.00017 -0.00010 0.00008
Cl16 -0.00823 0.00426 0.00227
Cl17 0.00154 -0.00260 -0.00169
Cl18 0.00115 0.00017 0.00006
Cl19 0.00168 0.00028 -0.00018
Cl20 0.00078 -0.00030 0.00112
Cl21 -0.00005 0.00025 -0.00026
Cl22 0.00047 0.00048 0.00014
Cl23 0.00005 -0.00074 -0.00014
Cl24 0.00590 -0.00260 0.00328
Cl25 0.00039 -0.00097 0.00147
Cl26 -0.00012 -0.00033 0.00017
Cl27 0.00018 -0.00198 0.00096
Cl28 -0.00040 0.00155 0.00134
Cl29 -0.00003 -0.00006 0.00002
Cl30 0.00064 -0.00050 0.00076
Cl31 -0.00040 -0.00174 0.00012
Cl32 -0.00087 -0.00042 -0.00015
Cl33 -0.00044 -0.00023 -0.00091
Cl34 0.00070 0.00016 -0.00009
Cl35 0.00015 -0.00230 0.00459
Cl36 -0.00398 -0.00222 -0.00236
Br1 0.00081 -0.00019 0.00067
Br2 -0.00023 0.00012 0.00094
Br3 0.00118 -0.00308 0.00300
Br4 -0.00066 0.00090 0.00036
Br5 0.00072 -0.00030 0.00068
Br6 0.00007 -0.00046 -0.00079
Br7 0.00102 0.00047 0.00055
Br8 -0.00035 -0.00009 -0.00044

Cl1 moved by 0.00102 0.00151 -0.01489
Na1 -0.00146 -0.00035 0.00061
Na2 0.00475 0.00480 -0.00577
Al1 0.00134 -0.00095 0.00117
Al2 0.00995 0.00215 -0.01346
Al3 -0.00058 -0.00001 -0.00089
Al4 0.00134 -0.00208 0.00095
Al5 -0.00098 -0.00065 0.00013
Al6 -0.00047 0.00056 -0.00022
Ti1 0.00010 0.00015 0.00196
Ti2 0.00019 0.00151 -0.00033
Ti3 0.00096 0.00255 -0.00077
Ti4 -0.00044 0.00028 0.00058
Ti5 0.00028 0.00030 0.00113
Ti6 -0.00060 0.00016 0.00127
Cl1 -0.01865 -0.00402 0.03058
Cl2 -0.00035 0.00020 -0.00005
Cl3 0.00028 0.00051 0.00029
Cl4 -0.00019 -0.00052 -0.00044
Cl5 -0.00057 0.00055 0.00042
Cl6 0.00028 -0.00071 0.00024
Cl7 -0.00213 -0.00240 -0.00267
Cl8 0.00002 -0.00032 0.00039
Cl9 -0.00241 0.00274 0.00155
Cl10 0.00055 -0.00036 0.00061
Cl11 -0.00060 0.00015 -0.00066
Cl12 -0.00068 0.00140 -0.00213
Cl13 -0.00077 -0.00197 -0.00312
Cl14 0.00034 0.00058 -0.00125
Cl15 0.00044 -0.00042 -0.00058
Cl16 0.00849 -0.00405 -0.00074
Cl17 0.00145 -0.00272 -0.00185
Cl18 0.00118 0.00031 0.00012
Cl19 0.00148 0.00033 0.00019
Cl20 0.00059 -0.00004 0.00057
Cl21 -0.00020 0.00040 0.00027
Cl22 0.00045 0.00042 0.00009
Cl23 0.00063 -0.00038 0.00009
Cl24 -0.00601 0.00213 0.00027
Cl25 0.00018 -0.00038 0.00026
Cl26 0.00004 -0.00028 0.00063
Cl27 0.00020 0.00325 -0.00137
Cl28 -0.00025 0.00154 0.00108
Cl29 0.00006 -0.00006 -0.00004
Cl30 -0.00012 0.00042 -0.00038
Cl31 -0.00129 0.00114 -0.00212
Cl32 -0.00083 -0.00029 -0.00017
Cl33 0.00001 0.00005 -0.00137
Cl34 0.00057 0.00041 0.00032
Cl35 -0.00042 0.00014 -0.00655
Cl36 0.00163 -0.00022 0.00173
Br1 0.00045 0.00041 -0.00043
Br2 0.00012 -0.00040 -0.00006
Br3 0.00115 -0.00303 0.00286
Br4 -0.00094 -0.00137 -0.00133
Br5 0.00089 -0.00053 0.00021
Br6 -0.00005 -0.00065 -0.00116
Br7 0.00073 0.00046 0.00056
Br8 -0.00012 -0.00086 -0.00127

Cl2 moved by 0.01500 0.00001 0.00001
Na1 -0.00117 -0.00013 0.00089
Na2 -0.00027 0.00074 -0.00049
Al1 0.00050 -0.00083 0.00160
Al2 -0.00519 -0.00364 -0.00092
Al3 -0.00038 0.00080 -0.00030
Al4 -0.00024 0.00010 -0.00085
Al5 -0.00145 -0.00001 0.00040
Al6 0.03459 -0.03486 -0.05290
Ti1 0.00161 -0.00024 0.00035
Ti2 -0.00092 0.00113 -0.00010
Ti3 0.00119 0.00230 -0.00093
Ti4 -0.00022 0.00019 -0.00002
Ti5 0.00096 -0.00050 0.00197
Ti6 -0.00052 0.00050 0.00040
Cl1 0.00517 -0.00046 0.00061
Cl2 -0.04690 0.03781 0.06101
Cl3 0.00025 0.00047 0.00034
Cl4 -0.00063 -0.00119 -0.00088
Cl5 -0.00036 0.00050 0.00030
Cl6 -0.00363 -0.00027 -0.00010
Cl7 -0.00209 -0.00235 -0.00262
Cl8 0.00031 0.00161 0.00109
Cl9 -0.00257 0.00287 0.00161
Cl10 0.00121 -0.00056 0.00034
Cl11 -0.00137 0.00013 -0.00080
Cl12 -0.00057 0.00143 -0.00231
Cl13 0.00101 -0.00112 -0.00080
Cl14 0.00029 0.00055 -0.00120
Cl15 0.00030 -0.00026 -0.00022
Cl16 0.00321 0.00277 0.00133
Cl17 0.00157 -0.00274 -0.00183
Cl18 0.00099 0.00003 0.00011
Cl19 0.00166 0.00024 0.00008
Cl20 0.00067 -0.00015 0.00079
Cl21 -0.00015 0.00021 0.00007
Cl22 0.00045 0.00045 0.00011
Cl23 -0.00237 -0.00160 -0.00104
Cl24 0.00053 0.00027 0.00142
Cl25 0.00025 -0.00062 0.00076
Cl26 0.00001 -0.00054 0.00053
Cl27 0.00035 0.00072 -0.00013
Cl28 -0.00029 0.00151 0.00117
Cl29 -0.00009 -0.00007 -0.00003
Cl30 0.00029 0.00005 0.00006
Cl31 0.00062 0.00221 -0.00259
Cl32 -0.00078 -0.00001 -0.00019
Cl33 -0.00017 -0.00007 -0.00119
Cl34 0.00075 0.00015 0.00019
Cl35 -0.00003 -0.00103 -0.00108
Cl36 0.01123 -0.00224 -0.00685
Br1 0.00059 0.00013 0.00014
Br2 0.00004 -0.00026 0.00022
Br3 0.00112 -0.00297 0.00277
Br4 -0.00065 -0.00032 -0.00023
Br5 0.00091 -0.00056 0.00016
Br6 -0.00003 -0.00059 -0.00101
Br7 0.00047 0.00049 0.00060
Br8 -0.00003 -0.00017 0.00019

Cl2 moved by -0.01500 -0.00001 -0.00001
Na1 -0.00145 -0.00047 0.00064
Na2 -0.00001 -0.00004 0.00149
Al1 0.00128 -0.00150 0.00080
Al2 0.00406 0.00656 -0.00114
Al3 -0.00070 -0.00047 -0.00003
Al4 0.00094 0.00063 -0.00135
Al5 -0.00085 -0.00092 0.00086
Al6 -0.03166 0.03580 0.05402
Ti1 -0.00106 0.00093 0.00096
Ti2 0.00070 0.00006 -0.00042
Ti3 0.00114 0.00231 -0.00179
Ti4 -0.00051 0.00021 -0.00013
Ti5 -0.00074 0.00135 -0.00088
Ti6 -0.00053 0.00050 -0.00012
Cl1 -0.00390 -0.00054 -0.00035
Cl2 0.04598 -0.03804 -0.06162
Cl3 0.00024 0.00028 0.00042
Cl4 -0.00018 -0.00037 -0.00079
Cl5 -0.00056 0.00078 0.00013
Cl6 0.00324 -0.00015 -0.00067
Cl7 -0.00193 -0.00219 -0.00239
Cl8 -0.00027 0.00205 0.00148
Cl9 -0.00268 0.00302 0.00182
Cl10 0.00008 -0.00023 0.00077
Cl11 -0.00003 0.00015 -0.00041
Cl12 -0.00070 0.00157 -0.00199
Cl13 -0.00070 -0.00006 0.00074
Cl14 0.00017 0.00045 -0.00106
Cl15 0.00031 -0.00026 -0.00029
Cl16 -0.00309 -0.00258 0.00016
Cl17 0.00142 -0.00258 -0.00171
Cl18 0.00134 0.00044 0.00006
Cl19 0.00150 0.00037 -0.00007
Cl20 0.00071 -0.00019 0.00091
Cl21 -0.00010 0.00044 -0.00006
Cl22 0.00047 0.00046 0.00013
Cl23 0.00307 0.00040 0.00095
Cl24 -0.00068 -0.00074 0.00216
Cl25 0.00031 -0.00073 0.00096
Cl26 -0.00009 -0.00007 0.00028
Cl27 0.00001 0.00060 -0.00029
Cl28 -0.00035 0.00159 0.00125
Cl29 0.00012 -0.00005 0.00001
Cl30 0.00022 -0.00013 0.00033
Cl31 -0.00225 -0.00275 0.00058
Cl32 -0.00092 -0.00069 -0.00013
Cl33 -0.00025 -0.00011 -0.00110
Cl34 0.00052 0.00042 0.00004
Cl35 -0.00025 -0.00110 -0.00109
Cl36 -0.01371 -0.00007 0.00639
Br1 0.00068 0.00009 0.00010
Br2 -0.00016 -0.00002 0.00066
Br3 0.00121 -0.00314 0.00309
Br4 -0.00096 -0.00014 -0.00074
Br5 0.00070 -0.00028 0.00073
Br6 0.00005 -0.00051 -0.00094
Br7 0.00127 0.00043 0.00051
Br8 -0.00046 -0.00076 -0.00192

Cl2 moved by -0.00059 0.01499 -0.00001
Na1 -0.00236 -0.00121 -0.00033
Na2 0.00030 0.00025 0.00200
Al1 0.00102 -0.00125 0.00037
Al2 -0.00004 0.00516 0.00077
Al3 -0.00090 -0.00320 -0.00022
Al4 0.00025 0.00037 -0.00077
Al5 -0.00099 -0.00183 0.00074
Al6 -0.03521 0.06841 0.08658
Ti1 -0.00087 0.00100 0.00025
Ti2 0.00039 -0.00069 -0.00092
Ti3 0.00092 0.00254 -0.00196
Ti4 -0.00032 -0.00023 -0.00025
Ti5 -0.00039 0.00090 0.00126
Ti6 -0.00043 0.00034 -0.00015
Cl1 -0.00122 -0.00079 -0.00015
Cl2 0.04036 -0.08392 -0.09627
Cl3 0.00021 0.00023 0.00044
Cl4 0.00031 0.00447 -0.00182
Cl5 -0.00068 0.00070 0.00019
Cl6 -0.00013 -0.00386 -0.00055
Cl7 -0.00188 -0.00213 -0.00234
Cl8 0.00016 0.00191 0.00153
Cl9 -0.00260 0.00290 0.00171
Cl10 0.00026 0.00046 0.00123
Cl11 -0.00003 0.00014 -0.00035
Cl12 -0.00057 0.00141 -0.00188
Cl13 -0.00019 0.00028 0.00054
Cl14 0.00012 0.00043 -0.00104
Cl15 0.00023 -0.00013 -0.00010
Cl16 0.00259 0.00081 0.00018
Cl17 0.00140 -0.00250 -0.00154
Cl18 0.00165 0.00102 0.00013
Cl19 0.00174 0.00053 -0.00009
Cl20 0.00068 -0.00014 0.00087
Cl21 -0.00022 0.00122 0.00022
Cl22 0.00051 0.00064 0.00011
Cl23 -0.00096 0.01124 0.00880
Cl24 -0.00026 -0.00037 0.00158
Cl25 0.00030 -0.00070 0.00091
Cl26 -0.00030 0.00106 -0.00009
Cl27 0.00011 0.00069 -0.00033
Cl28 -0.00042 0.00168 0.00130
Cl29 -0.00002 -0.00001 0.00000
Cl30 0.00025 -0.00001 0.00014
Cl31 0.00045 0.00100 -0.00191
Cl32 -0.00075 -0.00006 -0.00019
Cl33 -0.00027 -0.00012 -0.00107
Cl34 0.00045 0.00062 0.00012
Cl35 -0.00007 -0.00119 -0.00121
Cl36 -0.00601 -0.00432 0.00161
Br1 0.00077 -0.00005 0.00039
Br2 -0.00026 0.00016 0.00094
Br3 0.00129 -0.00329 0.00336
Br4 -0.00084 -0.00012 -0.00063
Br5 0.00095 -0.00069 0.00009
Br6 0.00004 -0.00049 -0.00093
Br7 0.00162 0.00138 -0.00002
Br8 -0.00018 -0.00068 -0.00127

Cl2 moved by 0.00059 -0.01499 0.00001
Na1 -0.00027 0.00061 0.00185
Na2 -0.00060 0.00044 -0.00102
Al1 0.00077 -0.00106 0.00204
Al2 -0.00107 -0.00231 -0.00286
Al3 -0.00017 0.00356 -0.00009
Al4 0.00045 0.00035 -0.00143
Al5 -0.00131 0.00091 0.00052
Al6 0.03607 -0.06724 -0.08279
Ti1 0.00142 -0.00033 0.00106
Ti2 -0.00061 0.00188 0.00041
Ti3 0.00141 0.00208 -0.00077
Ti4 -0.00041 0.00063 0.00010
Ti5 0.00060 0.00000 -0.00022
Ti6 -0.00063 0.00066 0.00043
Cl1 0.00238 -0.00017 0.00038
Cl2 -0.03934 0.08344 0.09294
Cl3 0.00028 0.00053 0.00032
Cl4 -0.00115 -0.00622 0.00022
Cl5 -0.00025 0.00058 0.00024
Cl6 -0.00025 0.00343 -0.00024
Cl7 -0.00213 -0.00241 -0.00267
Cl8 -0.00013 0.00174 0.00104
Cl9 -0.00266 0.00299 0.00172
Cl10 0.00103 -0.00129 -0.00016
Cl11 -0.00136 0.00014 -0.00087
Cl12 -0.00070 0.00158 -0.00242
Cl13 0.00047 -0.00144 -0.00057
Cl14 0.00034 0.00056 -0.00122
Cl15 0.00038 -0.00040 -0.00041
Cl16 -0.00244 -0.00055 0.00135
Cl17 0.00159 -0.00282 -0.00200
Cl18 0.00066 -0.00055 0.00004
Cl19 0.00142 0.00007 0.00009
Cl20 0.00070 -0.00020 0.00083
Cl21 -0.00003 -0.00058 -0.00022
Cl22 0.00041 0.00026 0.00013
Cl23 0.00161 -0.01212 -0.00866
Cl24 0.00010 -0.00009 0.00199
Cl25 0.00026 -0.00065 0.00083
Cl26 0.00022 -0.00168 0.00091
Cl27 0.00026 0.00062 -0.00009
Cl28 -0.00023 0.00141 0.00112
Cl29 0.00004 -0.00012 -0.00002
Cl30 0.00027 -0.00007 0.00025
Cl31 -0.00210 -0.00162 -0.00007
Cl32 -0.00096 -0.00066 -0.00013
Cl33 -0.00015 -0.00006 -0.00121
Cl34 0.00081 -0.00005 0.00010
Cl35 -0.00022 -0.00093 -0.00097
Cl36 0.00382 0.00189 -0.00225
Br1 0.00049 0.00027 -0.00015
Br2 0.00014 -0.00044 -0.00006
Br3 0.00104 -0.00282 0.00250
Br4 -0.00077 -0.00034 -0.00034
Br5 0.00066 -0.00014 0.00081
Br6 -0.00003 -0.00061 -0.00101
Br7 0.00013 -0.00042 0.00110
Br8 -0.00029 -0.00026 -0.00044

Cl2 moved by -0.00102 -0.00151 0.01489
Na1 -0.00176 -0.00104 0.00049
Na2 -0.00142 0.00232 0.00077
Al1 0.00083 -0.00193 0.00051
Al2 0.00122 0.00541 0.00169
Al3 -0.00052 -0.00030 0.00052
Al4 0.00065 0.00120 -0.00153
Al5 -0.00086 -0.00095 0.00170
Al6 -0.05140 0.08074 0.13888
Ti1 -0.00063 0.00019 -0.00132
Ti2 0.00129 -0.00158 -0.00084
Ti3 0.00136 0.00178 -0.00345
Ti4 -0.00052 0.00027 -0.00057
Ti5 0.00131 0.00149 -0.00005
Ti6 -0.00085 0.00081 -0.00173
Cl1 0.00073 -0.00108 0.00013
Cl2 0.06192 -0.08867 -0.15925
Cl3 0.00032 0.00062 0.00047
Cl4 -0.00056 -0.00259 -0.00048
Cl5 -0.00050 0.00093 -0.00013
Cl6 -0.00146 0.00201 0.01608
Cl7 -0.00166 -0.00188 -0.00202
Cl8 0.00014 0.00217 0.00159
Cl9 -0.00297 0.00353 0.00227
Cl10 -0.00016 0.00035 0.00127
Cl11 -0.00003 0.00010 0.00002
Cl12 -0.00066 0.00163 -0.00193
Cl13 -0.00055 0.00072 0.00092
Cl14 -0.00016 0.00027 -0.00071
Cl15 0.00025 -0.00017 -0.00015
Cl16 0.00065 -0.00067 -0.00103
Cl17 0.00141 -0.00237 -0.00158
Cl18 0.00120 0.00036 -0.00002
Cl19 0.00160 0.00042 -0.00027
Cl20 0.00079 -0.00028 0.00114
Cl21 -0.00003 0.00042 -0.00042
Cl22 0.00044 0.00039 0.00015
Cl23 -0.00028 0.00439 -0.00003
Cl24 -0.00043 -0.00051 0.00173
Cl25 0.00064 -0.00127 0.00201
Cl26 -0.00013 0.00002 0.00016
Cl27 0.00004 0.00040 -0.00034
Cl28 -0.00036 0.00159 0.00134
Cl29 0.00011 -0.00005 0.00006
Cl30 0.00032 -0.00025 0.00048
Cl31 -0.00157 -0.00138 -0.00082
Cl32 -0.00108 -0.00097 -0.00016
Cl33 -0.00054 -0.00027 -0.00081
Cl34 0.00050 0.00031 -0.00037
Cl35 0.00007 -0.00139 -0.00101
Cl36 -0.00846 -0.00075 0.00070
Br1 0.00093 -0.00031 0.00095
Br2 -0.00031 0.00022 0.00109
Br3 0.00134 -0.00324 0.00347
Br4 -0.00112 0.00018 -0.00103
Br5 0.00068 -0.00029 0.00090
Br6 0.00025 -0.00024 -0.00071
Br7 0.00008 -0.00053 0.00110
Br8 -0.00005 -0.00029 0.00018

Cl2 moved by 0.00102 0.00151 -0.01489
Na1 -0.00086 0.00044 0.00104
Na2 0.00112 -0.00162 0.00028
Al1 0.00095 -0.00040 0.00191
Al2 -0.00231 -0.00253 -0.00376
Al3 -0.00056 0.00059 -0.00085
Al4 0.00005 -0.00048 -0.00065
Al5 -0.00144 0.00001 -0.00044
Al6 0.05038 -0.07480 -0.13261
Ti1 0.00120 0.00050 0.00264
Ti2 -0.00151 0.00278 0.00031
Ti3 0.00097 0.00282 0.00073
Ti4 -0.00021 0.00013 0.00041
Ti5 -0.00114 -0.00063 0.00111
Ti6 -0.00021 0.00020 0.00202
Cl1 0.00041 0.00012 0.00010
Cl2 -0.05899 0.08338 0.15324
Cl3 0.00016 0.00012 0.00029
Cl4 -0.00025 0.00102 -0.00117
Cl5 -0.00042 0.00036 0.00055
Cl6 0.00104 -0.00235 -0.01635
Cl7 -0.00236 -0.00266 -0.00299
Cl8 -0.00011 0.00148 0.00098
Cl9 -0.00228 0.00237 0.00116
Cl10 0.00147 -0.00116 -0.00017
Cl11 -0.00137 0.00018 -0.00127
Cl12 -0.00061 0.00137 -0.00238
Cl13 0.00085 -0.00192 -0.00096
Cl14 0.00061 0.00073 -0.00154
Cl15 0.00036 -0.00035 -0.00035
Cl16 -0.00042 0.00096 0.00256
Cl17 0.00158 -0.00296 -0.00197
Cl18 0.00113 0.00013 0.00020
Cl19 0.00156 0.00018 0.00028
Cl20 0.00059 -0.00006 0.00055
Cl21 -0.00022 0.00023 0.00044
Cl22 0.00048 0.00052 0.00008
Cl23 0.00096 -0.00556 -0.00009
Cl24 0.00026 0.00006 0.00183
Cl25 -0.00007 -0.00007 -0.00029
Cl26 0.00004 -0.00062 0.00064
Cl27 0.00032 0.00092 -0.00009
Cl28 -0.00028 0.00150 0.00107
Cl29 -0.00009 -0.00007 -0.00008
Cl30 0.00020 0.00018 -0.00010
Cl31 -0.00010 0.00075 -0.00114
Cl32 -0.00062 0.00027 -0.00016
Cl33 0.00012 0.00008 -0.00148
Cl34 0.00076 0.00027 0.00060
Cl35 -0.00035 -0.00074 -0.00117
Cl36 0.00619 -0.00162 -0.00136
Br1 0.00033 0.00053 -0.00071
Br2 0.00020 -0.00050 -0.00022
Br3 0.00099 -0.00287 0.00238
Br4 -0.00047 -0.00064 0.00007
Br5 0.00093 -0.00054 0.00000
Br6 -0.00023 -0.00087 -0.00124
Br7 0.00168 0.00150 -0.00001
Br8 -0.00043 -0.00065 -0.00191

Cl3 moved by 0.01500 0.00001 0.00001
Na1 -0.00133 -0.00038 0.00075
Na2 -0.00013 0.00046 0.00053
Al1 0.00106 -0.00147 0.00128
Al2 -0.00064 0.00211 -0.00085
Al3 -0.00055 0.00008 -0.00007
Al4 0.00010 0.00088 -0.00117
Al5 -0.00109 -0.00077 0.00056
Al6 0.00108 0.00022 0.00004
Ti1 0.03779 0.06460 0.00055
Ti2 -0.00084 0.00042 0.00020
Ti3 0.00080 0.00170 -0.00128
Ti4 0.00005 -0.00189 -0.00010
Ti5 -0.00022 -0.00018 0.00040
Ti6 -0.00110 0.00028 -0.00017
Cl1 0.00060 -0.00058 0.00007
Cl2 -0.00017 0.00007 0.00010
Cl3 -0.03915 -0.06898 0.00128
Cl4 -0.00040 -0.00078 -0.00087
Cl5 -0.00047 0.00071 0.00016
Cl6 -0.00017 -0.00025 -0.00027
Cl7 -0.00186 -0.00204 -0.00232
Cl8 0.00000 0.00188 0.00129
Cl9 -0.00267 0.00302 0.00173
Cl10 0.00201 -0.00059 0.00095
Cl11 0.00210 0.00664 -0.00067
Cl12 -0.00073 0.00165 -0.00226
Cl13 0.00140 -0.00041 -0.00048
Cl14 0.00050 0.00069 -0.00132
Cl15 0.00015 0.00022 0.00014
Cl16 0.00026 -0.00032 0.00056
Cl17 0.00145 -0.00254 -0.00173
Cl18 0.00119 0.00035 0.00009
Cl19 0.00155 0.00037 0.00001
Cl20 0.00052 0.00030 0.00047
Cl21 -0.00012 0.00038 -0.00002
Cl22 0.00072 0.00136 0.00012
Cl23 0.00035 -0.00052 0.00002
Cl24 -0.00005 -0.00030 0.00174
Cl25 0.00035 -0.00076 0.00107
Cl26 -0.00005 -0.00026 0.00037
Cl27 0.00020 0.00057 -0.00023
Cl28 -0.00034 0.00151 0.00120
Cl29 -0.00026 0.00007 0.00000
Cl30 0.00040 -0.00027 0.00038
Cl31 -0.00090 -0.00027 -0.00097
Cl32 -0.00071 0.00009 -0.00016
Cl33 0.00116 -0.00045 -0.00189
Cl34 0.00059 0.00042 0.00020
Cl35 -0.00014 -0.00130 -0.00125
Cl36 -0.00114 -0.00141 -0.00026
Br1 -0.00251 -0.00099 -0.00410
Br2 0.00241 0.00109 0.00001
Br3 0.00113 -0.00298 0.00284
Br4 -0.00091 -0.00011 -0.00069
Br5 0.00074 -0.00022 0.00054
Br6 0.00049 -0.00025 -0.00069
Br7 0.00107 0.00048 0.00057
Br8 -0.00355 -0.00136 0.00359

Cl3 moved by -0.01500 -0.00001 -0.00001
Na1 -0.00129 -0.00022 0.00077
Na2 -0.00018 0.00024 0.00047
Al1 0.00072 -0.00085 0.00113
Al2 -0.00045 0.00078 -0.00123
Al3 -0.00053 0.00025 -0.00026
Al4 0.00060 -0.00016 -0.00103
Al5 -0.00121 -0.00016 0.00070
Al6 0.00116 0.00028 0.00043
Ti1 -0.03791 -0.06346 0.00077
Ti2 0.00067 0.00074 -0.00074
Ti3 0.00153 0.00292 -0.00145
Ti4 -0.00080 0.00232 -0.00005
Ti5 0.00042 0.00106 0.00068
Ti6 0.00008 0.00074 0.00044
Cl1 0.00055 -0.00039 0.00016
Cl2 -0.00018 0.00013 -0.00006
Cl3 0.04029 0.06922 -0.00054
Cl4 -0.00041 -0.00080 -0.00079
Cl5 -0.00045 0.00057 0.00027
Cl6 -0.00022 -0.00016 -0.00040
Cl7 -0.00216 -0.00250 -0.00268
Cl8 0.00003 0.00177 0.00129
Cl9 -0.00259 0.00288 0.00170
Cl10 -0.00072 -0.00020 0.00019
Cl11 -0.00342 -0.00614 -0.00055
Cl12 -0.00054 0.00135 -0.00204
Cl13 -0.00120 -0.00074 0.00049
Cl14 -0.00005 0.00031 -0.00093
Cl15 0.00047 -0.00075 -0.00066
Cl16 -0.00006 0.00058 0.00095
Cl17 0.00154 -0.00279 -0.00181
Cl18 0.00113 0.00013 0.00008
Cl19 0.00161 0.00024 0.00000
Cl20 0.00086 -0.00064 0.00124
Cl21 -0.00013 0.00027 0.00003
Cl22 0.00020 -0.00047 0.00012
Cl23 0.00033 -0.00060 -0.00007
Cl24 -0.00011 -0.00016 0.00183
Cl25 0.00021 -0.00059 0.00067
Cl26 -0.00003 -0.00035 0.00044
Cl27 0.00016 0.00075 -0.00020
Cl28 -0.00030 0.00158 0.00123
Cl29 0.00029 -0.00019 -0.00002
Cl30 0.00011 0.00020 0.00000
Cl31 -0.00078 -0.00036 -0.00101
Cl32 -0.00100 -0.00080 -0.00015
Cl33 -0.00157 0.00024 -0.00042
Cl34 0.00067 0.00015 0.00002
Cl35 -0.00015 -0.00082 -0.00093
Cl36 -0.00111 -0.00099 -0.00037
Br1 0.00380 0.00117 0.00436
Br2 -0.00263 -0.00143 0.00089
Br3 0.00121 -0.00313 0.00302
Br4 -0.00070 -0.00035 -0.00028
Br5 0.00087 -0.00061 0.00035
Br6 -0.00050 -0.00086 -0.00128
Br7 0.00069 0.00045 0.00053
Br8 0.00311 0.00037 -0.00532

Cl3 moved by -0.00059 0.01499 -0.00001
Na1 -0.00136 -0.00059 0.00073
Na2 -0.00005 0.00073 0.00058
Al1 0.00150 -0.00222 0.00154
Al2 -0.00101 0.00380 -0.00032
Al3 -0.00064 -0.00025 0.00011
Al4 -0.00058 0.00211 -0.00140
Al5 -0.00093 -0.00157 0.00026
Al6 0.00096 0.00036 -0.00031
Ti1 0.06386 0.21400 -0.00028
Ti2 -0.00063 0.00294 0.00207
Ti3 0.00007 0.00029 -0.00096
Ti4 0.00047 -0.00566 -0.00011
Ti5 -0.00070 -0.00158 -0.00020
Ti6 0.00070 0.00274 -0.00118
Cl1 0.00077 -0.00084 -0.00005
Cl2 -0.00007 -0.00005 0.00026
Cl3 -0.06967 -0.22564 0.00140
Cl4 -0.00037 -0.00070 -0.00095
Cl5 -0.00049 0.00089 0.00005
Cl6 -0.00012 -0.00037 -0.00017
Cl7 -0.00152 -0.00152 -0.00194
Cl8 -0.00006 0.00200 0.00126
Cl9 -0.00275 0.00316 0.00177
Cl10 -0.00038 -0.00063 0.00052
Cl11 0.01287 -0.00351 -0.00038
Cl12 -0.00099 0.00201 -0.00255
Cl13 0.00025 -0.00238 0.00017
Cl14 0.00113 0.00113 -0.00179
Cl15 -0.00014 0.00283 0.00027
Cl16 0.00062 -0.00120 -0.00017
Cl17 0.00131 -0.00224 -0.00166
Cl18 0.00131 0.00067 0.00015
Cl19 0.00145 0.00054 0.00005
Cl20 0.00018 0.00282 0.00029
Cl21 -0.00011 0.00054 -0.00005
Cl22 0.00129 0.00340 0.00013
Cl23 0.00036 -0.00050 0.00011
Cl24 0.00003 -0.00046 0.00163
Cl25 0.00053 -0.00103 0.00154
Cl26 -0.00008 -0.00012 0.00030
Cl27 0.00028 0.00036 -0.00021
Cl28 -0.00036 0.00148 0.00134
Cl29 -0.00055 0.00014 0.00002
Cl30 0.00066 -0.00079 0.00075
Cl31 -0.00099 -0.00027 -0.00086
Cl32 -0.00039 0.00112 -0.00017
Cl33 -0.00187 -0.00108 0.00012
Cl34 0.00046 0.00076 0.00051
Cl35 -0.00004 -0.00184 -0.00150
Cl36 -0.00121 -0.00191 -0.00024
Br1 -0.00296 0.00586 -0.00947
Br2 0.00249 0.00019 -0.00087
Br3 0.00100 -0.00278 0.00258
Br4 -0.00108 0.00019 -0.00125
Br5 0.00070 0.00000 0.00093
Br6 -0.00018 -0.00108 -0.00166
Br7 0.00144 0.00042 0.00056
Br8 -0.00442 0.00533 0.00871

Cl3 moved by 0.00059 -0.01499 0.00001
Na1 -0.00126 -0.00002 0.00079
Na2 -0.00025 -0.00002 0.00043
Al1 0.00029 -0.00011 0.00088
Al2 -0.00009 -0.00087 -0.00173
Al3 -0.00045 0.00057 -0.00044
Al4 0.00127 -0.00137 -0.00080
Al5 -0.00137 0.00063 0.00099
Al6 0.00128 0.00015 0.00078
Ti1 -0.05823 -0.20049 0.00158
Ti2 0.00042 -0.00185 -0.00261
Ti3 0.00225 0.00432 -0.00176
Ti4 -0.00121 0.00607 -0.00005
Ti5 0.00088 0.00245 0.00127
Ti6 -0.00176 -0.00177 0.00143
Cl1 0.00039 -0.00013 0.00028
Cl2 -0.00027 0.00024 -0.00023
Cl3 0.06504 0.21385 -0.00059
Cl4 -0.00045 -0.00088 -0.00071
Cl5 -0.00043 0.00040 0.00038
Cl6 -0.00027 -0.00005 -0.00050
Cl7 -0.00249 -0.00301 -0.00306
Cl8 0.00009 0.00165 0.00131
Cl9 -0.00250 0.00274 0.00166
Cl10 0.00167 -0.00015 0.00060
Cl11 -0.01406 0.00361 -0.00084
Cl12 -0.00027 0.00098 -0.00175
Cl13 0.00005 0.00127 -0.00020
Cl14 -0.00067 -0.00014 -0.00047
Cl15 0.00074 -0.00345 -0.00073
Cl16 -0.00041 0.00144 0.00165
Cl17 0.00168 -0.00308 -0.00189
Cl18 0.00102 -0.00018 0.00003
Cl19 0.00171 0.00007 -0.00004
Cl20 0.00120 -0.00326 0.00136
Cl21 -0.00014 0.00012 0.00006
Cl22 -0.00038 -0.00251 0.00011
Cl23 0.00032 -0.00062 -0.00016
Cl24 -0.00019 0.00000 0.00194
Cl25 0.00004 -0.00032 0.00020
Cl26 0.00000 -0.00048 0.00050
Cl27 0.00009 0.00095 -0.00021
Cl28 -0.00029 0.00162 0.00109
Cl29 0.00060 -0.00026 -0.00003
Cl30 -0.00015 0.00071 -0.00035
Cl31 -0.00069 -0.00037 -0.00112
Cl32 -0.00132 -0.00182 -0.00015
Cl33 0.00144 0.00090 -0.00240
Cl34 0.00080 -0.00018 -0.00028
Cl35 -0.00024 -0.00030 -0.00068
Cl36 -0.00104 -0.00050 -0.00039
Br1 0.00416 -0.00558 0.00957
Br2 -0.00266 -0.00047 0.00176
Br3 0.00133 -0.00333 0.00328
Br4 -0.00052 -0.00065 0.00028
Br5 0.00091 -0.00084 -0.00005
Br6 0.00022 0.00000 -0.00027
Br7 0.00031 0.00051 0.00055
Br8 0.00389 -0.00621 -0.01029

Cl3 moved by -0.00102 -0.00151 0.01489
Na1 -0.00131 -0.00028 0.00071
Na2 -0.00015 0.00035 0.00035
Al1 0.00080 -0.00102 0.00101
Al2 -0.00023 0.00075 -0.00176
Al3 -0.00055 0.00032 -0.00033
Al4 0.00041 0.00043 -0.00159
Al5 -0.00115 -0.00031 0.00057
Al6 0.00111 0.00012 0.00005
Ti1 -0.00870 -0.02614 0.01744
Ti2 -0.00049 0.00065 -0.00032
Ti3 0.00136 0.00262 -0.00141
Ti4 -0.00048 0.00099 -0.00010
Ti5 0.00017 0.00070 0.00072
Ti6 -0.00012 0.00031 -0.00014
Cl1 0.00043 -0.00040 0.00022
Cl2 -0.00022 0.00017 0.00008
Cl3 0.01103 0.02907 -0.01475
Cl4 -0.00040 -0.00084 -0.00077
Cl5 -0.00047 0.00058 0.00031
Cl6 -0.00018 -0.00021 -0.00025
Cl7 -0.00210 -0.00239 -0.00260
Cl8 0.00005 0.00182 0.00134
Cl9 -0.00261 0.00292 0.00170
Cl10 0.00151 -0.00047 0.00078
Cl11 -0.00231 0.00023 -0.00095
Cl12 -0.00056 0.00141 -0.00205
Cl13 -0.00045 -0.00027 0.00041
Cl14 0.00007 0.00040 -0.00101
Cl15 0.00039 -0.00140 0.00006
Cl16 -0.00029 0.00083 0.00273
Cl17 0.00151 -0.00270 -0.00175
Cl18 0.00114 0.00018 0.00009
Cl19 0.00158 0.00027 0.00002
Cl20 0.00075 0.00022 0.00133
Cl21 -0.00013 0.00028 0.00004
Cl22 0.00035 0.00006 0.00010
Cl23 0.00036 -0.00051 0.00000
Cl24 -0.00017 -0.00034 0.00224
Cl25 0.00031 -0.00070 0.00099
Cl26 -0.00002 -0.00035 0.00049
Cl27 0.00023 0.00069 -0.00008
Cl28 -0.00052 0.00170 0.00123
Cl29 0.00009 -0.00009 -0.00001
Cl30 0.00032 -0.00014 0.00039
Cl31 -0.00080 -0.00033 -0.00103
Cl32 -0.00091 -0.00054 -0.00016
Cl33 -0.00130 0.00014 -0.00053
Cl34 0.00063 0.00024 0.00011
Cl35 -0.00015 -0.00102 -0.00098
Cl36 -0.00109 -0.00101 -0.00028
Br1 -0.00162 -0.00567 -0.00102
Br2 -0.00042 -0.00039 0.00025
Br3 0.00119 -0.00310 0.00299
Br4 -0.00066 -0.00030 -0.00036
Br5 0.00084 -0.00050 0.00032
Br6 -0.00008 -0.00057 -0.00079
Br7 0.00085 0.00045 0.00054
Br8 0.00320 0.00309 -0.00452

Cl3 moved by 0.00102 0.00151 -0.01489
Na1 -0.00131 -0.00032 0.00081
Na2 -0.00015 0.00035 0.00065
Al1 0.00098 -0.00130 0.00139
Al2 -0.00085 0.00214 -0.00033
Al3 -0.00053 0.00001 0.00001
Al4 0.00029 0.00029 -0.00062
Al5 -0.00115 -0.00062 0.00069
Al6 0.00113 0.00038 0.00042
Ti1 0.00885 0.02559 -0.01581
Ti2 0.00030 0.00050 -0.00023
Ti3 0.00097 0.00199 -0.00133
Ti4 -0.00026 -0.00056 -0.00004
Ti5 0.00003 0.00018 0.00036
Ti6 -0.00093 0.00067 0.00041
Cl1 0.00072 -0.00056 0.00001
Cl2 -0.00012 0.00003 -0.00004
Cl3 -0.01012 -0.02728 0.01515
Cl4 -0.00041 -0.00074 -0.00088
Cl5 -0.00046 0.00071 0.00012
Cl6 -0.00021 -0.00020 -0.00043
Cl7 -0.00192 -0.00215 -0.00240
Cl8 -0.00001 0.00183 0.00123
Cl9 -0.00264 0.00298 0.00173
Cl10 -0.00022 -0.00032 0.00033
Cl11 0.00083 0.00007 -0.00027
Cl12 -0.00070 0.00158 -0.00225
Cl13 0.00069 -0.00086 -0.00042
Cl14 0.00038 0.00059 -0.00124
Cl15 0.00023 0.00083 -0.00057
Cl16 0.00049 -0.00055 -0.00109
Cl17 0.00148 -0.00263 -0.00179
Cl18 0.00118 0.00030 0.00009
Cl19 0.00158 0.00034 -0.00001
Cl20 0.00062 -0.00058 0.00037
Cl21 -0.00011 0.00036 -0.00003
Cl22 0.00057 0.00083 0.00014
Cl23 0.00033 -0.00061 -0.00005
Cl24 0.00001 -0.00012 0.00134
Cl25 0.00026 -0.00065 0.00074
Cl26 -0.00006 -0.00025 0.00032
Cl27 0.00014 0.00063 -0.00034
Cl28 -0.00012 0.00140 0.00119
Cl29 -0.00005 -0.00003 -0.00001
Cl30 0.00019 0.00006 -0.00001
Cl31 -0.00088 -0.00030 -0.00095
Cl32 -0.00079 -0.00018 -0.00016
Cl33 0.00090 -0.00033 -0.00177
Cl34 0.00063 0.00033 0.00012
Cl35 -0.00013 -0.00110 -0.00119
Cl36 -0.00116 -0.00139 -0.00035
Br1 0.00292 0.00603 0.00129
Br2 0.00030 0.00012 0.00064
Br3 0.00114 -0.00301 0.00287
Br4 -0.00094 -0.00016 -0.00061
Br5 0.00077 -0.00033 0.00057
Br6 0.00010 -0.00053 -0.00115
Br7 0.00090 0.00048 0.00056
Br8 -0.00365 -0.00397 0.00278

Cl4 moved by 0.01500 0.00001 0.00001
Na1 -0.00149 -0.00041 0.00094
Na2 0.00608 0.00510 0.00800
Al1 0.00030 -0.00159 0.00168
Al2 -0.00154 0.00242 -0.00075
Al3 0.01310 0.02184 0.00042
Al4 -0.00139 -0.00102 -0.00119
Al5 -0.00249 -0.00603 0.00026
Al6 0.00163 -0.00074 0.00024
Ti1 0.00043 0.00024 0.00052
Ti2 0.00092 -0.00018 0.00094
Ti3 0.00122 0.00222 -0.00135
Ti4 -0.00015 0.00016 -0.00044
Ti5 0.00006 0.00026 0.00037
Ti6 -0.00064 0.00066 -0.00019
Cl1 0.00154 -0.00054 -0.00005
Cl2 -0.00040 0.00083 -0.00008
Cl3 0.00025 0.00041 0.00039
Cl4 -0.03426 -0.03106 -0.00833
Cl5 -0.00023 0.00151 -0.00058
Cl6 -0.00040 0.00032 -0.00037
Cl7 -0.00202 -0.00227 -0.00252
Cl8 0.00015 0.00198 0.00129
Cl9 -0.00265 0.00300 0.00173
Cl10 0.00012 -0.00051 0.00027
Cl11 -0.00080 0.00015 -0.00061
Cl12 -0.00062 0.00166 -0.00232
Cl13 0.00024 -0.00028 -0.00001
Cl14 0.00022 0.00050 -0.00112
Cl15 0.00017 -0.00017 -0.00005
Cl16 0.00414 -0.00227 0.00261
Cl17 0.00162 -0.00266 -0.00189
Cl18 0.00997 0.01286 0.00025
Cl19 0.00327 0.00112 -0.00016
Cl20 0.00073 -0.00023 0.00094
Cl21 -0.00286 -0.00048 -0.00068
Cl22 0.00046 0.00045 0.00014
Cl23 0.00034 -0.00017 -0.00001
Cl24 0.00339 -0.00100 0.00006
Cl25 0.00030 -0.00083 0.00138
Cl26 -0.00309 -0.00171 0.00126
Cl27 0.00231 0.00100 0.00093
Cl28 -0.00029 0.00148 0.00118
Cl29 -0.00013 -0.00008 0.00000
Cl30 0.00057 0.00002 0.00034
Cl31 -0.00081 -0.00029 -0.00095
Cl32 -0.00084 -0.00028 -0.00011
Cl33 -0.00028 -0.00013 -0.00109
Cl34 0.00051 0.00121 0.00074
Cl35 0.00035 -0.00097 -0.00107
Cl36 -0.00126 -0.00127 -0.00033
Br1 0.00064 0.00011 0.00014
Br2 0.00000 -0.00026 0.00009
Br3 0.00118 -0.00302 0.00290
Br4 0.00105 -0.00027 -0.00317
Br5 0.00078 -0.00037 0.00052
Br6 0.00004 -0.00049 -0.00094
Br7 0.00089 0.00047 0.00055
Br8 -0.00029 -0.00042 -0.00074

Cl4 moved by -0.01500 -0.00001 -0.00001
Na1 -0.00112 -0.00021 0.00058
Na2 -0.00624 -0.00415 -0.00670
Al1 0.00148 -0.00074 0.00073
Al2 0.00042 0.00050 -0.00133
Al3 -0.01377 -0.02069 -0.00077
Al4 0.00208 0.00174 -0.00102
Al5 0.00019 0.00512 0.00101
Al6 0.00062 0.00121 0.00021
Ti1 0.00011 0.00045 0.00080
Ti2 -0.00110 0.00134 -0.00145
Ti3 0.00111 0.00239 -0.00137
Ti4 -0.00059 0.00023 0.00028
Ti5 0.00014 0.00059 0.00070
Ti6 -0.00041 0.00035 0.00047
Cl1 -0.00037 -0.00043 0.00028
Cl2 0.00005 -0.00062 0.00012
Cl3 0.00024 0.00033 0.00037
Cl4 0.03321 0.02836 0.00646
Cl5 -0.00069 -0.00023 0.00101
Cl6 0.00000 -0.00072 -0.00030
Cl7 -0.00200 -0.00227 -0.00249
Cl8 -0.00011 0.00167 0.00129
Cl9 -0.00261 0.00291 0.00170
Cl10 0.00116 -0.00028 0.00086
Cl11 -0.00058 0.00013 -0.00061
Cl12 -0.00065 0.00134 -0.00198
Cl13 0.00002 -0.00088 -0.00001
Cl14 0.00024 0.00051 -0.00114
Cl15 0.00044 -0.00035 -0.00045
Cl16 -0.00407 0.00261 -0.00118
Cl17 0.00137 -0.00266 -0.00164
Cl18 -0.00780 -0.01260 -0.00007
Cl19 -0.00013 -0.00052 0.00017
Cl20 0.00065 -0.00011 0.00076
Cl21 0.00261 0.00120 0.00072
Cl22 0.00046 0.00045 0.00010
Cl23 0.00035 -0.00093 -0.00004
Cl24 -0.00366 0.00059 0.00358
Cl25 0.00026 -0.00053 0.00035
Cl26 0.00299 0.00120 -0.00050
Cl27 -0.00190 0.00031 -0.00132
Cl28 -0.00035 0.00161 0.00124
Cl29 0.00015 -0.00004 -0.00002
Cl30 -0.00005 -0.00009 0.00005
Cl31 -0.00087 -0.00034 -0.00104
Cl32 -0.00086 -0.00042 -0.00021
Cl33 -0.00014 -0.00005 -0.00120
Cl34 0.00076 -0.00064 -0.00052
Cl35 -0.00063 -0.00116 -0.00110
Cl36 -0.00098 -0.00113 -0.00030
Br1 0.00063 0.00011 0.00010
Br2 -0.00012 -0.00001 0.00079
Br3 0.00115 -0.00309 0.00296
Br4 -0.00257 -0.00021 0.00212
Br5 0.00083 -0.00046 0.00037
Br6 -0.00002 -0.00062 -0.00101
Br7 0.00086 0.00046 0.00056
Br8 -0.00018 -0.00053 -0.00098

Cl4 moved by -0.00059 0.01499 -0.00001
Na1 -0.00040 -0.00215 0.00108
Na2 0.00213 0.00234 0.00263
Al1 0.00006 -0.00270 0.00178
Al2 -0.00044 0.00034 -0.00096
Al3 0.01991 0.16850 -0.00224
Al4 0.00121 0.00235 -0.00255
Al5 -0.00214 -0.00540 0.00046
Al6 0.00187 -0.00466 0.00028
Ti1 0.00033 0.00010 0.00088
Ti2 -0.00125 0.00185 0.00073
Ti3 0.00195 0.00123 -0.00091
Ti4 -0.00065 0.00032 -0.00092
Ti5 0.00084 -0.00097 0.00038
Ti6 -0.00159 0.00238 -0.00102
Cl1 0.00160 -0.00036 -0.00007
Cl2 -0.00057 0.00549 -0.00132
Cl3 0.00025 0.00046 0.00034
Cl4 -0.02742 -0.20512 0.00208
Cl5 -0.00011 0.00166 -0.00078
Cl6 -0.00069 0.00252 -0.00021
Cl7 -0.00208 -0.00234 -0.00259
Cl8 0.00027 0.00244 0.00146
Cl9 -0.00303 0.00347 0.00201
Cl10 0.00111 -0.00067 -0.00003
Cl11 -0.00072 0.00020 -0.00063
Cl12 -0.00070 0.00198 -0.00238
Cl13 0.00008 -0.00091 -0.00013
Cl14 0.00037 0.00065 -0.00125
Cl15 0.00025 -0.00019 0.00007
Cl16 -0.00255 0.00085 -0.00090
Cl17 0.00147 -0.00235 -0.00192
Cl18 0.00998 0.00903 0.00014
Cl19 0.00246 0.00099 -0.00008
Cl20 0.00081 -0.00036 0.00113
Cl21 -0.00081 0.01152 0.00609
Cl22 0.00050 0.00052 0.00018
Cl23 0.00070 0.00191 0.00016
Cl24 -0.00224 -0.00074 0.00337
Cl25 0.00071 -0.00171 0.00287
Cl26 -0.00153 0.01203 -0.00796
Cl27 0.00052 -0.00038 -0.00021
Cl28 0.00021 0.00069 0.00086
Cl29 0.00014 -0.00012 0.00009
Cl30 0.00040 -0.00055 0.00066
Cl31 -0.00101 0.00008 -0.00138
Cl32 -0.00077 0.00018 -0.00002
Cl33 -0.00046 -0.00028 -0.00095
Cl34 0.00068 0.00124 0.00060
Cl35 -0.00018 -0.00116 -0.00054
Cl36 -0.00093 -0.00039 -0.00027
Br1 0.00060 0.00016 0.00003
Br2 0.00012 -0.00039 0.00003
Br3 0.00078 -0.00243 0.00207
Br4 -0.00095 -0.00067 0.00009
Br5 0.00064 -0.00019 0.00079
Br6 0.00009 -0.00049 -0.00087
Br7 0.00041 0.00066 0.00066
Br8 -0.00023 -0.00047 -0.00088

Cl4 moved by 0.00059 -0.01499 0.00001
Na1 -0.00223 0.00154 0.00044
Na2 -0.00228 -0.00152 -0.00147
Al1 0.00173 0.00037 0.00062
Al2 -0.00064 0.00259 -0.00111
Al3 -0.02337 -0.18115 0.00212
Al4 -0.00049 -0.00159 0.00037
Al5 -0.00016 0.00446 0.00080
Al6 0.00039 0.00513 0.00019
Ti1 0.00021 0.00060 0.00044
Ti2 0.00105 -0.00066 -0.00127
Ti3 0.00037 0.00337 -0.00183
Ti4 -0.00008 0.00007 0.00076
Ti5 -0.00066 0.00183 0.00071
Ti6 0.00054 -0.00139 0.00131
Cl1 -0.00043 -0.00062 0.00030
Cl2 0.00023 -0.00511 0.00128
Cl3 0.00023 0.00028 0.00042
Cl4 0.02898 0.21666 -0.00410
Cl5 -0.00081 -0.00037 0.00121
Cl6 0.00029 -0.00288 -0.00044
Cl7 -0.00193 -0.00220 -0.00241
Cl8 -0.00024 0.00121 0.00112
Cl9 -0.00222 0.00243 0.00142
Cl10 0.00016 -0.00011 0.00116
Cl11 -0.00067 0.00009 -0.00059
Cl12 -0.00057 0.00102 -0.00192
Cl13 0.00019 -0.00027 0.00012
Cl14 0.00008 0.00035 -0.00101
Cl15 0.00035 -0.00032 -0.00057
Cl16 0.00273 -0.00061 0.00239
Cl17 0.00152 -0.00297 -0.00162
Cl18 -0.00778 -0.00862 0.00003
Cl19 0.00069 -0.00039 0.00009
Cl20 0.00056 0.00002 0.00057
Cl21 0.00057 -0.01107 -0.00620
Cl22 0.00042 0.00039 0.00005
Cl23 -0.00001 -0.00302 -0.00021
Cl24 0.00207 0.00026 0.00023
Cl25 -0.00014 0.00037 -0.00116
Cl26 0.00146 -0.01283 0.00894
Cl27 -0.00018 0.00168 -0.00023
Cl28 -0.00086 0.00240 0.00156
Cl29 -0.00011 0.00000 -0.00011
Cl30 0.00011 0.00048 -0.00027
Cl31 -0.00068 -0.00071 -0.00060
Cl32 -0.00093 -0.00088 -0.00030
Cl33 0.00004 0.00010 -0.00133
Cl34 0.00058 -0.00066 -0.00037
Cl35 -0.00010 -0.00097 -0.00164
Cl36 -0.00132 -0.00202 -0.00036
Br1 0.00066 0.00006 0.00021
Br2 -0.00024 0.00012 0.00086
Br3 0.00155 -0.00368 0.00380
Br4 -0.00066 0.00020 -0.00103
Br5 0.00097 -0.00065 0.00009
Br6 -0.00008 -0.00062 -0.00108
Br7 0.00134 0.00027 0.00044
Br8 -0.00024 -0.00048 -0.00084

Cl4 moved by -0.00102 -0.00151 0.01489
Na1 -0.00193 0.00048 0.00106
Na2 0.00710 0.00508 0.00778
Al1 0.00087 -0.00091 0.00131
Al2 -0.00072 0.00169 0.00096
Al3 -0.00425 -0.02546 0.01237
Al4 0.00017 -0.00001 -0.00144
Al5 -0.00117 -0.00017 0.00111
Al6 0.00117 0.00045 0.00072
Ti1 0.00024 0.00055 0.00014
Ti2 0.00109 0.00118 -0.00103
Ti3 0.00087 0.00250 -0.00226
Ti4 -0.00048 -0.00001 -0.00100
Ti5 0.00045 0.00000 0.00035
Ti6 -0.00119 0.00123 -0.00210
Cl1 0.00067 -0.00045 -0.00023
Cl2 -0.00016 -0.00148 0.00039
Cl3 0.00020 0.00024 0.00042
Cl4 -0.00266 0.02482 -0.03145
Cl5 -0.00053 0.00075 0.00002
Cl6 -0.00030 -0.00006 -0.00061
Cl7 -0.00183 -0.00205 -0.00226
Cl8 -0.00002 0.00173 0.00119
Cl9 -0.00262 0.00292 0.00174
Cl10 -0.00091 -0.00062 0.00377
Cl11 -0.00066 0.00014 -0.00057
Cl12 -0.00061 0.00145 -0.00214
Cl13 0.00001 -0.00111 0.00001
Cl14 0.00005 0.00037 -0.00095
Cl15 0.00012 -0.00007 0.00013
Cl16 0.00265 -0.00138 0.00108
Cl17 0.00161 -0.00280 -0.00179
Cl18 0.00046 -0.00080 -0.00145
Cl19 0.00161 0.00028 -0.00009
Cl20 0.00080 -0.00034 0.00120
Cl21 -0.00070 0.00797 0.00057
Cl22 0.00050 0.00059 0.00016
Cl23 0.00029 -0.00071 -0.00017
Cl24 -0.00192 0.00074 0.00207
Cl25 0.00083 -0.00128 0.00388
Cl26 0.00146 -0.01114 0.00304
Cl27 0.00100 0.00078 0.00018
Cl28 -0.00021 0.00145 0.00130
Cl29 0.00006 -0.00006 0.00006
Cl30 0.00029 0.00002 0.00032
Cl31 -0.00089 -0.00025 -0.00110
Cl32 -0.00082 -0.00016 -0.00012
Cl33 -0.00062 -0.00033 -0.00072
Cl34 0.00081 0.00015 -0.00022
Cl35 -0.00017 -0.00089 -0.00099
Cl36 -0.00119 -0.00129 -0.00048
Br1 0.00072 -0.00001 0.00037
Br2 -0.00032 0.00016 0.00111
Br3 0.00141 -0.00341 0.00350
Br4 -0.00201 -0.00005 0.00091
Br5 0.00072 -0.00032 0.00069
Br6 0.00031 -0.00022 -0.00064
Br7 0.00068 0.00053 0.00062
Br8 -0.00030 -0.00041 -0.00072

Cl4 moved by 0.00102 0.00151 -0.01489
Na1 -0.00069 -0.00109 0.00047
Na2 -0.00717 -0.00417 -0.00672
Al1 0.00091 -0.00143 0.00111
Al2 -0.00037 0.00121 -0.00305
Al3 0.00330 0.02674 -0.01311
Al4 0.00054 0.00075 -0.00075
Al5 -0.00113 -0.00080 0.00015
Al6 0.00107 0.00002 -0.00027
Ti1 0.00030 0.00014 0.00118
Ti2 -0.00130 -0.00001 0.00049
Ti3 0.00146 0.00211 -0.00046
Ti4 -0.00025 0.00041 0.00084
Ti5 -0.00026 0.00086 0.00073
Ti6 0.00013 -0.00022 0.00238
Cl1 0.00049 -0.00052 0.00046
Cl2 -0.00019 0.00173 -0.00037
Cl3 0.00029 0.00051 0.00034
Cl4 0.00140 -0.02751 0.03027
Cl5 -0.00039 0.00054 0.00040
Cl6 -0.00009 -0.00035 -0.00005
Cl7 -0.00219 -0.00248 -0.00274
Cl8 0.00005 0.00193 0.00139
Cl9 -0.00264 0.00298 0.00168
Cl10 0.00224 -0.00015 -0.00284
Cl11 -0.00072 0.00014 -0.00065
Cl12 -0.00066 0.00155 -0.00216
Cl13 0.00025 -0.00004 -0.00003
Cl14 0.00040 0.00063 -0.00130
Cl15 0.00049 -0.00045 -0.00063
Cl16 -0.00250 0.00166 0.00043
Cl17 0.00138 -0.00252 -0.00175
Cl18 0.00193 0.00135 0.00162
Cl19 0.00156 0.00033 0.00010
Cl20 0.00057 0.00000 0.00050
Cl21 0.00046 -0.00735 -0.00053
Cl22 0.00042 0.00031 0.00008
Cl23 0.00039 -0.00040 0.00012
Cl24 0.00172 -0.00118 0.00152
Cl25 -0.00026 -0.00006 -0.00206
Cl26 -0.00152 0.01041 -0.00222
Cl27 -0.00063 0.00053 -0.00060
Cl28 -0.00043 0.00163 0.00112
Cl29 -0.00003 -0.00006 -0.00007
Cl30 0.00023 -0.00010 0.00007
Cl31 -0.00079 -0.00038 -0.00088
Cl32 -0.00088 -0.00054 -0.00020
Cl33 0.00020 0.00014 -0.00157
Cl34 0.00045 0.00043 0.00045
Cl35 -0.00012 -0.00124 -0.00119
Cl36 -0.00106 -0.00111 -0.00015
Br1 0.00054 0.00023 -0.00013
Br2 0.00021 -0.00044 -0.00024
Br3 0.00092 -0.00270 0.00236
Br4 0.00044 -0.00042 -0.00189
Br5 0.00089 -0.00051 0.00020
Br6 -0.00029 -0.00088 -0.00130
Br7 0.00107 0.00040 0.00048
Br8 -0.00017 -0.00054 -0.00100

Cl5 moved by 0.01500 0.00001 0.00001
Na1 -0.00315 0.00006 0.00054
Na2 -0.00033 0.00012 0.00040
Al1 0.04897 0.02065 -0.02112
Al2 0.00041 0.00172 -0.00120
Al3 -0.00250 -0.00078 0.00084
Al4 0.00094 0.00014 -0.00127
Al5 0.03270 -0.01857 0.03865
Al6 0.00056 0.00163 -0.00022
Ti1 0.00019 0.00039 0.00089
Ti2 -0.00034 0.00064 -0.00031
Ti3 0.00025 0.00247 -0.00133
Ti4 -0.00041 0.00007 0.00042
Ti5 -0.00021 0.00038 0.00032
Ti6 -0.00097 0.00076 0.00009
Cl1 0.00013 -0.00037 0.00021
Cl2 -0.00007 -0.00012 -0.00004
Cl3 0.00024 0.00035 0.00037
Cl4 -0.00018 -0.00043 -0.00085
Cl5 -0.10415 -0.00673 -0.00764
Cl6 0.00019 -0.00028 0.00000
Cl7 -0.00175 -0.00207 -0.00252
Cl8 0.00832 0.00894 0.00056
Cl9 -0.00226 0.00276 0.00145
Cl10 0.00080 -0.00038 0.00054
Cl11 -0.00063 0.00015 -0.00062
Cl12 -0.00269 0.00072 -0.00150
Cl13 0.00013 -0.00061 -0.00001
Cl14 0.00023 0.00053 -0.00117
Cl15 0.00039 -0.00035 -0.00047
Cl16 -0.00005 0.00016 0.00074
Cl17 0.00961 -0.00367 -0.00997
Cl18 0.00015 0.00420 -0.00171
Cl19 0.00763 -0.00391 0.00606
Cl20 0.00060 -0.00003 0.00062
Cl21 0.00041 0.00017 -0.00032
Cl22 0.00048 0.00053 0.00007
Cl23 0.00445 -0.00284 -0.00197
Cl24 -0.00027 -0.00027 0.00191
Cl25 0.00037 -0.00074 0.00106
Cl26 0.00249 0.00119 0.00029
Cl27 0.00004 0.00068 -0.00019
Cl28 -0.00007 0.00128 0.00113
Cl29 0.00006 -0.00005 -0.00003
Cl30 0.00012 0.00005 0.00023
Cl31 -0.00079 -0.00042 -0.00083
Cl32 -0.00088 -0.00023 -0.00011
Cl33 -0.00011 -0.00004 -0.00120
Cl34 -0.00206 -0.00040 -0.00331
Cl35 -0.00030 -0.00090 -0.00106
Cl36 -0.00129 -0.00167 -0.00033
Br1 0.00061 0.00015 0.00004
Br2 -0.00005 -0.00014 0.00042
Br3 0.00303 -0.00362 0.00476
Br4 -0.00070 -0.00023 -0.00038
Br5 0.00080 -0.00041 0.00044
Br6 0.00000 -0.00058 -0.00099
Br7 0.00109 0.00049 0.00059
Br8 -0.00016 -0.00052 -0.00099

Cl5 moved by -0.01500 -0.00001 -0.00001
Na1 0.00051 -0.00067 0.00098
Na2 0.00003 0.00059 0.00061
Al1 -0.04881 -0.02461 0.02541
Al2 -0.00150 0.00119 -0.00087
Al3 0.00147 0.00108 -0.00112
Al4 -0.00024 0.00059 -0.00092
Al5 -0.03462 0.01804 -0.03816
Al6 0.00169 -0.00109 0.00069
Ti1 0.00035 0.00030 0.00043
Ti2 0.00014 0.00052 -0.00022
Ti3 0.00207 0.00216 -0.00143
Ti4 -0.00032 0.00033 -0.00059
Ti5 0.00040 0.00048 0.00075
Ti6 -0.00008 0.00024 0.00018
Cl1 0.00102 -0.00060 0.00002
Cl2 -0.00027 0.00030 0.00007
Cl3 0.00025 0.00040 0.00039
Cl4 -0.00064 -0.00115 -0.00081
Cl5 0.10467 0.00936 0.00683
Cl6 -0.00058 -0.00014 -0.00068
Cl7 -0.00226 -0.00246 -0.00247
Cl8 -0.00843 -0.00544 0.00203
Cl9 -0.00300 0.00313 0.00198
Cl10 0.00048 -0.00040 0.00057
Cl11 -0.00076 0.00014 -0.00060
Cl12 0.00141 0.00233 -0.00287
Cl13 0.00014 -0.00054 -0.00001
Cl14 0.00021 0.00046 -0.00108
Cl15 0.00022 -0.00017 -0.00002
Cl16 0.00025 0.00010 0.00078
Cl17 -0.00675 -0.00163 0.00661
Cl18 0.00210 -0.00380 0.00193
Cl19 -0.00458 0.00460 -0.00618
Cl20 0.00078 -0.00031 0.00108
Cl21 -0.00066 0.00048 0.00032
Cl22 0.00044 0.00038 0.00017
Cl23 -0.00363 0.00163 0.00183
Cl24 0.00010 -0.00019 0.00167
Cl25 0.00020 -0.00061 0.00067
Cl26 -0.00250 -0.00171 0.00050
Cl27 0.00033 0.00063 -0.00024
Cl28 -0.00057 0.00182 0.00129
Cl29 -0.00004 -0.00007 0.00001
Cl30 0.00040 -0.00012 0.00016
Cl31 -0.00089 -0.00021 -0.00114
Cl32 -0.00083 -0.00047 -0.00021
Cl33 -0.00032 -0.00015 -0.00108
Cl34 0.00330 0.00096 0.00363
Cl35 0.00002 -0.00123 -0.00112
Cl36 -0.00096 -0.00073 -0.00030
Br1 0.00066 0.00007 0.00020
Br2 -0.00006 -0.00013 0.00046
Br3 -0.00064 -0.00251 0.00118
Br4 -0.00090 -0.00023 -0.00059
Br5 0.00081 -0.00042 0.00046
Br6 0.00002 -0.00053 -0.00096
Br7 0.00066 0.00044 0.00052
Br8 -0.00031 -0.00042 -0.00073

Cl5 moved by -0.00059 0.01499 -0.00001
Na1 -0.00174 0.00130 -0.00035
Na2 -0.00031 -0.00031 0.00019
Al1 0.01219 0.01354 -0.00859
Al2 -0.00041 -0.00027 -0.00146
Al3 -0.00543 -0.00039 -0.00072
Al4 0.00052 -0.00097 -0.00207
Al5 -0.01352 0.02108 -0.02821
Al6 0.00158 0.00097 -0.00071
Ti1 0.00042 -0.00004 0.00158
Ti2 -0.00010 0.00007 0.00060
Ti3 0.00120 0.00274 -0.00026
Ti4 -0.00048 0.00058 0.00128
Ti5 0.00006 0.00141 0.00101
Ti6 -0.00071 0.00045 0.00004
Cl1 0.00040 -0.00016 0.00022
Cl2 -0.00031 0.00016 0.00030
Cl3 0.00032 0.00062 0.00034
Cl4 0.00046 0.00025 -0.00056
Cl5 -0.00395 -0.05699 0.05950
Cl6 0.00004 -0.00015 0.00002
Cl7 -0.00229 -0.00260 -0.00288
Cl8 0.00976 0.00601 0.00157
Cl9 -0.00234 0.00267 0.00145
Cl10 0.00062 -0.00036 0.00052
Cl11 -0.00083 0.00015 -0.00063
Cl12 0.00085 0.00821 -0.01169
Cl13 0.00021 -0.00027 -0.00003
Cl14 0.00029 0.00052 -0.00124
Cl15 0.00056 -0.00061 -0.00094
Cl16 -0.00009 0.00085 0.00108
Cl17 0.00113 -0.00537 -0.00059
Cl18 0.00489 0.01197 -0.00743
Cl19 -0.00460 0.00050 -0.00306
Cl20 0.00055 0.00001 0.00039
Cl21 0.00046 0.00020 -0.00038
Cl22 0.00040 0.00025 -0.00002
Cl23 -0.00085 -0.00108 0.00107
Cl24 -0.00015 0.00007 0.00177
Cl25 0.00033 -0.00070 0.00103
Cl26 0.00184 0.00030 0.00122
Cl27 0.00030 0.00119 0.00025
Cl28 -0.00025 0.00146 0.00117
Cl29 0.00009 -0.00008 -0.00010
Cl30 0.00024 0.00011 0.00039
Cl31 -0.00083 -0.00054 -0.00092
Cl32 -0.00104 -0.00085 -0.00032
Cl33 -0.00018 -0.00006 -0.00118
Cl34 0.00016 -0.00215 -0.00160
Cl35 -0.00034 -0.00040 -0.00082
Cl36 -0.00118 0.00062 0.00027
Br1 0.00039 0.00036 -0.00044
Br2 0.00007 -0.00027 0.00013
Br3 0.00077 -0.00284 0.00228
Br4 -0.00098 0.00002 -0.00098
Br5 0.00091 -0.00059 0.00005
Br6 0.00004 -0.00049 -0.00093
Br7 0.00095 0.00047 0.00054
Br8 -0.00008 -0.00062 -0.00120

Cl5 moved by 0.00059 -0.01499 0.00001
Na1 -0.00090 -0.00191 0.00186
Na2 0.00000 0.00102 0.00081
Al1 -0.01095 -0.01607 0.01157
Al2 -0.00067 0.00317 -0.00062
Al3 0.00431 0.00073 0.00039
Al4 0.00019 0.00170 -0.00013
Al5 0.01092 -0.02196 0.02842
Al6 0.00066 -0.00048 0.00117
Ti1 0.00011 0.00073 -0.00027
Ti2 -0.00010 0.00109 -0.00112
Ti3 0.00111 0.00186 -0.00248
Ti4 -0.00026 -0.00019 -0.00143
Ti5 0.00013 -0.00054 0.00006
Ti6 -0.00035 0.00055 0.00024
Cl1 0.00075 -0.00080 0.00001
Cl2 -0.00003 0.00003 -0.00027
Cl3 0.00017 0.00012 0.00041
Cl4 -0.00127 -0.00182 -0.00110
Cl5 0.00391 0.05838 -0.05849
Cl6 -0.00043 -0.00026 -0.00070
Cl7 -0.00172 -0.00193 -0.00212
Cl8 -0.00985 -0.00238 0.00100
Cl9 -0.00292 0.00323 0.00198
Cl10 0.00067 -0.00042 0.00059
Cl11 -0.00055 0.00013 -0.00059
Cl12 -0.00216 -0.00533 0.00759
Cl13 0.00005 -0.00089 0.00001
Cl14 0.00017 0.00048 -0.00101
Cl15 0.00005 0.00008 0.00043
Cl16 0.00028 -0.00059 0.00043
Cl17 0.00195 0.00004 -0.00302
Cl18 -0.00252 -0.01119 0.00739
Cl19 0.00774 0.00007 0.00306
Cl20 0.00083 -0.00035 0.00130
Cl21 -0.00070 0.00044 0.00039
Cl22 0.00052 0.00065 0.00025
Cl23 0.00153 -0.00002 -0.00112
Cl24 -0.00001 -0.00053 0.00181
Cl25 0.00024 -0.00065 0.00071
Cl26 -0.00188 -0.00088 -0.00040
Cl27 0.00006 0.00013 -0.00067
Cl28 -0.00039 0.00163 0.00125
Cl29 -0.00007 -0.00005 0.00008
Cl30 0.00027 -0.00019 0.00000
Cl31 -0.00085 -0.00009 -0.00106
Cl32 -0.00066 0.00015 0.00000
Cl33 -0.00024 -0.00012 -0.00110
Cl34 0.00109 0.00269 0.00189
Cl35 0.00006 -0.00173 -0.00135
Cl36 -0.00106 -0.00310 -0.00094
Br1 0.00087 -0.00014 0.00068
Br2 -0.00018 -0.00001 0.00075
Br3 0.00156 -0.00328 0.00358
Br4 -0.00062 -0.00048 0.00000
Br5 0.00070 -0.00024 0.00084
Br6 -0.00002 -0.00062 -0.00102
Br7 0.00080 0.00046 0.00056
Br8 -0.00038 -0.00033 -0.00052

Cl5 moved by -0.00102 -0.00151 0.01489
Na1 -0.00058 -0.00161 0.00336
Na2 0.00002 0.00093 0.00104
Al1 -0.01398 -0.01349 0.02268
Al2 -0.00105 0.00238 -0.00020
Al3 0.00433 0.00133 0.00104
Al4 0.00008 0.00143 0.00041
Al5 0.02261 -0.02767 0.06484
Al6 0.00099 -0.00054 0.00196
Ti1 0.00020 0.00059 -0.00137
Ti2 -0.00011 0.00105 -0.00159
Ti3 0.00152 0.00286 -0.00374
Ti4 -0.00011 0.00048 -0.00310
Ti5 -0.00008 -0.00072 -0.00102
Ti6 0.00009 -0.00005 -0.00011
Cl1 0.00082 -0.00073 -0.00011
Cl2 -0.00008 0.00008 -0.00034
Cl3 0.00019 0.00018 0.00045
Cl4 -0.00130 -0.00194 -0.00120
Cl5 0.00241 0.06454 -0.12750
Cl6 -0.00036 -0.00020 -0.00106
Cl7 -0.00175 -0.00193 -0.00173
Cl8 -0.00402 -0.00007 -0.00217
Cl9 -0.00290 0.00296 0.00205
Cl10 0.00067 -0.00043 0.00061
Cl11 -0.00060 0.00013 -0.00055
Cl12 -0.00277 -0.01016 0.00975
Cl13 0.00007 -0.00084 0.00004
Cl14 -0.00013 0.00028 -0.00074
Cl15 -0.00012 0.00021 0.00102
Cl16 0.00031 -0.00038 0.00047
Cl17 -0.01183 -0.00030 0.00460
Cl18 -0.00175 -0.00970 0.00388
Cl19 0.00956 -0.00219 0.00128
Cl20 0.00112 -0.00075 0.00199
Cl21 -0.00070 0.00017 0.00008
Cl22 0.00042 0.00028 0.00052
Cl23 -0.00161 0.00111 0.00017
Cl24 0.00009 -0.00031 0.00141
Cl25 0.00019 -0.00058 0.00056
Cl26 -0.00130 -0.00026 -0.00098
Cl27 0.00003 0.00013 -0.00085
Cl28 -0.00077 0.00209 0.00143
Cl29 -0.00020 -0.00007 0.00017
Cl30 0.00025 -0.00006 -0.00018
Cl31 -0.00064 -0.00026 -0.00070
Cl32 -0.00050 0.00021 0.00010
Cl33 -0.00037 -0.00019 -0.00099
Cl34 0.00097 -0.00012 0.01761
Cl35 0.00006 -0.00178 -0.00147
Cl36 -0.00108 -0.00105 -0.00023
Br1 0.00106 -0.00035 0.00116
Br2 -0.00027 0.00008 0.00098
Br3 0.00265 -0.00404 0.00508
Br4 -0.00054 -0.00057 0.00021
Br5 0.00054 -0.00001 0.00140
Br6 0.00010 -0.00047 -0.00090
Br7 0.00080 0.00040 0.00050
Br8 -0.00063 -0.00010 0.00000

Cl5 moved by 0.00102 0.00151 -0.01489
Na1 -0.00205 0.00102 -0.00184
Na2 -0.00033 -0.00023 -0.00004
Al1 0.01406 0.00996 -0.01906
Al2 -0.00004 0.00049 -0.00188
Al3 -0.00545 -0.00100 -0.00138
Al4 0.00063 -0.00071 -0.00260
Al5 -0.02723 0.02952 -0.06808
Al6 0.00126 0.00102 -0.00151
Ti1 0.00034 0.00010 0.00268
Ti2 -0.00009 0.00011 0.00106
Ti3 0.00081 0.00176 0.00101
Ti4 -0.00062 -0.00009 0.00295
Ti5 0.00027 0.00159 0.00209
Ti6 -0.00114 0.00105 0.00039
Cl1 0.00033 -0.00024 0.00034
Cl2 -0.00026 0.00011 0.00038
Cl3 0.00030 0.00056 0.00031
Cl4 0.00049 0.00037 -0.00045
Cl5 0.00081 -0.06479 0.13139
Cl6 -0.00003 -0.00021 0.00038
Cl7 -0.00227 -0.00261 -0.00327
Cl8 0.00417 0.00380 0.00472
Cl9 -0.00235 0.00293 0.00138
Cl10 0.00062 -0.00035 0.00051
Cl11 -0.00079 0.00015 -0.00066
Cl12 0.00145 0.01288 -0.01383
Cl13 0.00019 -0.00031 -0.00005
Cl14 0.00058 0.00072 -0.00151
Cl15 0.00073 -0.00073 -0.00152
Cl16 -0.00011 0.00065 0.00105
Cl17 0.01464 -0.00499 -0.00810
Cl18 0.00407 0.01034 -0.00374
Cl19 -0.00644 0.00280 -0.00123
Cl20 0.00026 0.00041 -0.00030
Cl21 0.00045 0.00047 -0.00007
Cl22 0.00050 0.00063 -0.00029
Cl23 0.00232 -0.00224 -0.00022
Cl24 -0.00025 -0.00014 0.00216
Cl25 0.00038 -0.00077 0.00118
Cl26 0.00122 -0.00036 0.00181
Cl27 0.00033 0.00118 0.00043
Cl28 0.00013 0.00100 0.00100
Cl29 0.00023 -0.00006 -0.00019
Cl30 0.00026 -0.00001 0.00056
Cl31 -0.00104 -0.00037 -0.00127
Cl32 -0.00120 -0.00091 -0.00041
Cl33 -0.00005 0.00001 -0.00130
Cl34 0.00027 0.00069 -0.01785
Cl35 -0.00034 -0.00034 -0.00071
Cl36 -0.00116 -0.00135 -0.00040
Br1 0.00021 0.00057 -0.00091
Br2 0.00015 -0.00036 -0.00010
Br3 -0.00026 -0.00209 0.00083
Br4 -0.00107 0.00011 -0.00118
Br5 0.00107 -0.00082 -0.00050
Br6 -0.00008 -0.00064 -0.00105
Br7 0.00095 0.00053 0.00061
Br8 0.00017 -0.00085 -0.00172

Cl6 moved by 0.01500 0.00001 0.00001
Na1 -0.00104 -0.00055 0.00106
Na2 0.00430 -0.00563 -0.00081
Al1 -0.00044 -0.00142 0.00055
Al2 -0.00445 -0.00359 -0.00192
Al3 -0.00039 0.00067 -0.00003
Al4 -0.00137 0.00063 0.00028
Al5 -0.00147 -0.00014 0.00088
Al6 0.02207 -0.01536 0.03305
Ti1 0.00051 0.00015 0.00013
Ti2 -0.00012 0.00049 -0.00037
Ti3 0.00180 0.00160 -0.00161
Ti4 -0.00030 0.00025 -0.00029
Ti5 0.00026 0.00046 0.00022
Ti6 -0.00094 0.00098 -0.00087
Cl1 0.00328 0.00004 -0.00014
Cl2 -0.00361 0.00002 -0.00142
Cl3 0.00027 0.00045 0.00040
Cl4 -0.00060 -0.00128 -0.00100
Cl5 -0.00007 0.00089 0.00009
Cl6 -0.03450 0.02449 -0.04067
Cl7 -0.00196 -0.00215 -0.00242
Cl8 0.00209 0.00310 0.00186
Cl9 -0.00256 0.00371 0.00277
Cl10 0.00064 -0.00040 0.00056
Cl11 -0.00085 0.00014 -0.00060
Cl12 -0.00028 0.00136 -0.00210
Cl13 0.00014 -0.00050 0.00001
Cl14 0.00014 0.00046 -0.00102
Cl15 0.00027 -0.00022 -0.00015
Cl16 0.00035 0.00083 0.00120
Cl17 0.00161 -0.00256 -0.00168
Cl18 0.00106 0.00010 0.00005
Cl19 0.00168 0.00031 -0.00007
Cl20 0.00072 -0.00022 0.00093
Cl21 -0.00010 0.00014 -0.00007
Cl22 0.00045 0.00042 0.00013
Cl23 -0.00267 -0.00182 0.00091
Cl24 0.00240 0.00157 0.00096
Cl25 0.00046 -0.00129 0.00186
Cl26 -0.00005 -0.00040 0.00032
Cl27 0.00071 0.00064 -0.00029
Cl28 -0.00020 0.00138 0.00118
Cl29 -0.00004 -0.00007 0.00001
Cl30 0.00042 -0.00007 -0.00002
Cl31 -0.00087 -0.00039 -0.00083
Cl32 -0.00086 -0.00040 -0.00014
Cl33 -0.00039 -0.00020 -0.00097
Cl34 0.00071 0.00007 0.00003
Cl35 0.00100 -0.00175 -0.00105
Cl36 0.01065 -0.00111 0.00820
Br1 0.00068 0.00002 0.00032
Br2 -0.00008 -0.00010 0.00053
Br3 0.00110 -0.00296 0.00270
Br4 -0.00079 -0.00024 -0.00046
Br5 0.00074 -0.00035 0.00060
Br6 0.00011 -0.00041 -0.00086
Br7 0.00079 0.00046 0.00057
Br8 -0.00042 -0.00025 -0.00055

Cl6 moved by -0.01500 -0.00001 -0.00001
Na1 -0.00158 -0.00005 0.00047
Na2 -0.00447 0.00603 0.00179
Al1 0.00222 -0.00092 0.00184
Al2 0.00334 0.00651 -0.00016
Al3 -0.00070 -0.00034 -0.00029
Al4 0.00206 0.00010 -0.00248
Al5 -0.00084 -0.00079 0.00039
Al6 -0.01929 0.01585 -0.03249
Ti1 0.00003 0.00054 0.00118
Ti2 -0.00007 0.00067 -0.00016
Ti3 0.00054 0.00299 -0.00113
Ti4 -0.00043 0.00015 0.00013
Ti5 -0.00005 0.00041 0.00084
Ti6 -0.00012 0.00003 0.00113
Cl1 -0.00210 -0.00101 0.00036
Cl2 0.00326 0.00017 0.00156
Cl3 0.00022 0.00030 0.00036
Cl4 -0.00021 -0.00029 -0.00066
Cl5 -0.00085 0.00039 0.00033
Cl6 0.03360 -0.02455 0.03997
Cl7 -0.00206 -0.00238 -0.00259
Cl8 -0.00199 0.00059 0.00072
Cl9 -0.00270 0.00222 0.00068
Cl10 0.00064 -0.00038 0.00056
Cl11 -0.00053 0.00014 -0.00062
Cl12 -0.00099 0.00164 -0.00220
Cl13 0.00012 -0.00065 -0.00003
Cl14 0.00032 0.00054 -0.00123
Cl15 0.00034 -0.00030 -0.00035
Cl16 -0.00014 -0.00057 0.00031
Cl17 0.00138 -0.00276 -0.00186
Cl18 0.00127 0.00038 0.00012
Cl19 0.00148 0.00030 0.00008
Cl20 0.00066 -0.00013 0.00077
Cl21 -0.00015 0.00050 0.00008
Cl22 0.00047 0.00049 0.00010
Cl23 0.00337 0.00062 -0.00091
Cl24 -0.00262 -0.00209 0.00261
Cl25 0.00011 -0.00006 -0.00012
Cl26 -0.00003 -0.00020 0.00048
Cl27 -0.00034 0.00067 -0.00013
Cl28 -0.00044 0.00171 0.00124
Cl29 0.00006 -0.00005 -0.00002
Cl30 0.00010 -0.00001 0.00041
Cl31 -0.00081 -0.00024 -0.00115
Cl32 -0.00084 -0.00031 -0.00018
Cl33 -0.00004 0.00001 -0.00132
Cl34 0.00056 0.00051 0.00020
Cl35 -0.00126 -0.00040 -0.00111
Cl36 -0.01312 -0.00124 -0.00903
Br1 0.00059 0.00020 -0.00008
Br2 -0.00004 -0.00017 0.00036
Br3 0.00123 -0.00315 0.00316
Br4 -0.00082 -0.00021 -0.00051
Br5 0.00086 -0.00048 0.00029
Br6 -0.00009 -0.00069 -0.00108
Br7 0.00095 0.00047 0.00053
Br8 -0.00005 -0.00070 -0.00116

Cl6 moved by -0.00059 0.01499 -0.00001
Na1 -0.00231 -0.00165 -0.00032
Na2 -0.00587 0.00833 0.00231
Al1 0.00116 -0.00135 -0.00009
Al2 0.00019 0.00519 -0.00228
Al3 -0.00081 -0.00303 -0.00027
Al4 0.00037 -0.00059 -0.00062
Al5 -0.00094 -0.00181 0.00064
Al6 -0.01427 0.03775 -0.05301
Ti1 0.00013 0.00069 0.00124
Ti2 -0.00008 0.00063 -0.00028
Ti3 0.00025 0.00367 -0.00154
Ti4 -0.00036 -0.00012 0.00015
Ti5 -0.00042 0.00034 0.00150
Ti6 0.00048 -0.00046 0.00213
Cl1 -0.00078 -0.00101 0.00049
Cl2 -0.00009 -0.00354 0.00194
Cl3 0.00020 0.00021 0.00036
Cl4 0.00012 0.00193 -0.00037
Cl5 -0.00055 0.00068 0.00023
Cl6 0.02560 -0.05759 0.06375
Cl7 -0.00196 -0.00229 -0.00247
Cl8 0.00114 0.00248 0.00180
Cl9 -0.00199 0.00236 0.00165
Cl10 0.00063 -0.00039 0.00055
Cl11 -0.00059 0.00011 -0.00064
Cl12 -0.00060 0.00136 -0.00175
Cl13 0.00011 -0.00064 -0.00002
Cl14 0.00019 0.00045 -0.00116
Cl15 0.00031 -0.00024 -0.00030
Cl16 0.00002 -0.00029 0.00090
Cl17 0.00136 -0.00244 -0.00146
Cl18 0.00154 0.00094 0.00012
Cl19 0.00169 0.00053 -0.00002
Cl20 0.00064 -0.00007 0.00070
Cl21 -0.00030 0.00148 0.00033
Cl22 0.00050 0.00061 0.00009
Cl23 -0.00067 0.01144 -0.00996
Cl24 0.00136 0.00025 0.00216
Cl25 -0.00027 0.00252 -0.00249
Cl26 -0.00016 0.00053 0.00034
Cl27 0.00019 0.00112 -0.00013
Cl28 -0.00065 0.00201 0.00132
Cl29 0.00001 -0.00003 -0.00003
Cl30 0.00013 0.00023 -0.00001
Cl31 -0.00091 -0.00021 -0.00138
Cl32 -0.00079 -0.00017 -0.00022
Cl33 0.00013 0.00011 -0.00147
Cl34 0.00035 0.00064 0.00013
Cl35 -0.00079 -0.00067 -0.00135
Cl36 -0.00565 -0.00469 -0.00299
Br1 0.00057 0.00020 -0.00007
Br2 -0.00006 -0.00013 0.00040
Br3 0.00145 -0.00338 0.00379
Br4 -0.00081 -0.00024 -0.00047
Br5 0.00098 -0.00062 0.00004
Br6 -0.00024 -0.00091 -0.00124
Br7 0.00119 0.00045 0.00050
Br8 -0.00007 -0.00069 -0.00119

Cl6 moved by 0.00059 -0.01499 0.00001
Na1 -0.00032 0.00105 0.00184
Na2 0.00605 -0.00815 -0.00139
Al1 0.00063 -0.00096 0.00251
Al2 -0.00129 -0.00234 0.00021
Al3 -0.00026 0.00338 -0.00006
Al4 0.00033 0.00132 -0.00158
Al5 -0.00136 0.00089 0.00062
Al6 0.01613 -0.03745 0.05213
Ti1 0.00040 0.00000 0.00007
Ti2 -0.00012 0.00052 -0.00025
Ti3 0.00208 0.00094 -0.00118
Ti4 -0.00037 0.00052 -0.00031
Ti5 0.00061 0.00053 -0.00044
Ti6 -0.00155 0.00147 -0.00189
Cl1 0.00194 0.00004 -0.00027
Cl2 -0.00025 0.00374 -0.00179
Cl3 0.00029 0.00054 0.00040
Cl4 -0.00094 -0.00355 -0.00130
Cl5 -0.00038 0.00060 0.00020
Cl6 -0.02613 0.05788 -0.06297
Cl7 -0.00205 -0.00225 -0.00253
Cl8 -0.00109 0.00118 0.00077
Cl9 -0.00327 0.00354 0.00177
Cl10 0.00065 -0.00039 0.00056
Cl11 -0.00079 0.00017 -0.00058
Cl12 -0.00067 0.00164 -0.00256
Cl13 0.00015 -0.00051 0.00000
Cl14 0.00026 0.00056 -0.00110
Cl15 0.00030 -0.00028 -0.00021
Cl16 0.00018 0.00056 0.00061
Cl17 0.00164 -0.00289 -0.00208
Cl18 0.00078 -0.00047 0.00005
Cl19 0.00147 0.00007 0.00003
Cl20 0.00074 -0.00027 0.00099
Cl21 0.00005 -0.00083 -0.00033
Cl22 0.00042 0.00030 0.00014
Cl23 0.00134 -0.01233 0.00967
Cl24 -0.00156 -0.00072 0.00141
Cl25 0.00085 -0.00398 0.00432
Cl26 0.00008 -0.00114 0.00047
Cl27 0.00018 0.00019 -0.00030
Cl28 0.00001 0.00108 0.00110
Cl29 0.00001 -0.00010 0.00001
Cl30 0.00038 -0.00030 0.00040
Cl31 -0.00077 -0.00043 -0.00060
Cl32 -0.00091 -0.00054 -0.00010
Cl33 -0.00057 -0.00030 -0.00081
Cl34 0.00091 -0.00007 0.00010
Cl35 0.00052 -0.00147 -0.00083
Cl36 0.00347 0.00226 0.00239
Br1 0.00069 0.00002 0.00031
Br2 -0.00006 -0.00014 0.00049
Br3 0.00088 -0.00272 0.00208
Br4 -0.00080 -0.00021 -0.00051
Br5 0.00063 -0.00021 0.00086
Br6 0.00027 -0.00018 -0.00070
Br7 0.00056 0.00048 0.00060
Br8 -0.00040 -0.00026 -0.00052

Cl6 moved by -0.00102 -0.00151 0.01489
Na1 -0.00078 -0.00027 0.00224
Na2 -0.00319 0.00450 0.00323
Al1 0.00063 -0.00198 0.00287
Al2 -0.00166 -0.00276 0.00132
Al3 -0.00067 0.00058 0.00076
Al4 -0.00021 0.00179 -0.00016
Al5 -0.00137 0.00001 0.00162
Al6 0.03219 -0.05371 0.14059
Ti1 -0.00014 0.00016 -0.00144
Ti2 0.00057 -0.00054 -0.00123
Ti3 0.00219 0.00024 -0.00375
Ti4 -0.00030 0.00027 -0.00104
Ti5 0.00088 0.00112 -0.00131
Ti6 -0.00181 0.00171 -0.00321
Cl1 0.00116 0.00015 -0.00037
Cl2 0.00033 0.00033 0.01597
Cl3 0.00031 0.00055 0.00049
Cl4 -0.00048 -0.00090 -0.00113
Cl5 -0.00015 0.00099 -0.00044
Cl6 -0.03864 0.06279 -0.16847
Cl7 -0.00156 -0.00167 -0.00189
Cl8 0.00002 0.00181 0.00074
Cl9 -0.00276 0.00486 0.00400
Cl10 0.00027 -0.00029 0.00070
Cl11 -0.00043 0.00014 -0.00037
Cl12 -0.00094 0.00197 -0.00274
Cl13 0.00017 -0.00004 0.00016
Cl14 -0.00019 0.00025 -0.00069
Cl15 0.00016 -0.00008 0.00014
Cl16 0.00040 0.00069 0.00047
Cl17 0.00159 -0.00257 -0.00211
Cl18 0.00117 0.00010 -0.00004
Cl19 0.00155 0.00028 -0.00020
Cl20 0.00082 -0.00035 0.00125
Cl21 -0.00001 -0.00012 -0.00022
Cl22 0.00045 0.00039 0.00020
Cl23 0.00136 -0.00963 0.00261
Cl24 -0.00037 0.00046 0.00030
Cl25 0.00116 -0.00412 0.00471
Cl26 -0.00012 -0.00043 -0.00020
Cl27 0.00010 0.00019 -0.00068
Cl28 0.00003 0.00110 0.00118
Cl29 -0.00005 -0.00007 0.00009
Cl30 0.00039 -0.00033 0.00016
Cl31 -0.00064 -0.00079 -0.00020
Cl32 -0.00098 -0.00074 -0.00006
Cl33 -0.00080 -0.00043 -0.00057
Cl34 0.00088 -0.00007 -0.00017
Cl35 0.00093 -0.00204 -0.00125
Cl36 0.00668 -0.00073 0.00226
Br1 0.00095 -0.00031 0.00096
Br2 -0.00029 0.00016 0.00110
Br3 0.00121 -0.00276 0.00295
Br4 -0.00083 -0.00016 -0.00046
Br5 0.00051 -0.00010 0.00129
Br6 0.00042 0.00004 -0.00056
Br7 0.00043 0.00039 0.00061
Br8 -0.00055 -0.00003 -0.00005

Cl6 moved by 0.00102 0.00151 -0.01489
Na1 -0.00184 -0.00032 -0.00072
Na2 0.00287 -0.00379 -0.00214
Al1 0.00116 -0.00034 -0.00042
Al2 0.00058 0.00564 -0.00341
Al3 -0.00042 -0.00028 -0.00108
Al4 0.00090 -0.00107 -0.00201
Al5 -0.00093 -0.00095 -0.00036
Al6 -0.03323 0.05886 -0.14914
Ti1 0.00069 0.00053 0.00275
Ti2 -0.00078 0.00171 0.00069
Ti3 0.00016 0.00433 0.00101
Ti4 -0.00043 0.00012 0.00088
Ti5 -0.00069 -0.00026 0.00237
Ti6 0.00075 -0.00071 0.00346
Cl1 -0.00003 -0.00111 0.00060
Cl2 -0.00068 -0.00016 -0.01631
Cl3 0.00018 0.00020 0.00027
Cl4 -0.00033 -0.00064 -0.00052
Cl5 -0.00078 0.00030 0.00086
Cl6 0.04157 -0.06790 0.17700
Cl7 -0.00245 -0.00286 -0.00310
Cl8 0.00000 0.00183 0.00182
Cl9 -0.00248 0.00109 -0.00051
Cl10 0.00101 -0.00049 0.00042
Cl11 -0.00096 0.00015 -0.00085
Cl12 -0.00033 0.00103 -0.00158
Cl13 0.00009 -0.00112 -0.00017
Cl14 0.00064 0.00075 -0.00156
Cl15 0.00044 -0.00044 -0.00064
Cl16 -0.00020 -0.00042 0.00105
Cl17 0.00140 -0.00276 -0.00143
Cl18 0.00116 0.00038 0.00021
Cl19 0.00161 0.00033 0.00021
Cl20 0.00055 0.00001 0.00045
Cl21 -0.00024 0.00077 0.00023
Cl22 0.00047 0.00052 0.00004
Cl23 -0.00070 0.00858 -0.00266
Cl24 0.00023 -0.00090 0.00326
Cl25 -0.00058 0.00269 -0.00293
Cl26 0.00003 -0.00017 0.00100
Cl27 0.00026 0.00112 0.00025
Cl28 -0.00067 0.00199 0.00123
Cl29 0.00007 -0.00005 -0.00010
Cl30 0.00013 0.00026 0.00022
Cl31 -0.00104 0.00015 -0.00177
Cl32 -0.00073 0.00003 -0.00025
Cl33 0.00037 0.00024 -0.00172
Cl34 0.00038 0.00064 0.00039
Cl35 -0.00120 -0.00010 -0.00094
Cl36 -0.00897 -0.00166 -0.00287
Br1 0.00032 0.00053 -0.00072
Br2 0.00017 -0.00043 -0.00022
Br3 0.00112 -0.00335 0.00290
Br4 -0.00077 -0.00030 -0.00051
Br5 0.00110 -0.00073 -0.00040
Br6 -0.00039 -0.00114 -0.00139
Br7 0.00132 0.00054 0.00049
Br8 0.00008 -0.00092 -0.00167

Cl7 moved by 0.01500 0.00001 0.00001
Na1 -0.00044 0.00012 0.00005
Na2 -0.00013 0.00011 0.00034
Al1 -0.00010 0.00090 0.00112
Al2 -0.00067 0.00113 -0.00150
Al3 -0.00071 0.00032 -0.00111
Al4 0.00060 -0.00037 -0.00117
Al5 -0.00145 -0.00020 -0.00017
Al6 0.00098 0.00009 -0.00073
Ti1 0.00003 -0.00045 0.00150
Ti2 0.00074 -0.00027 -0.00191
Ti3 0.07658 0.07303 0.06455
Ti4 -0.00163 0.00020 -0.00063
Ti5 0.00115 0.00251 -0.00013
Ti6 0.00010 -0.00078 0.00045
Cl1 0.00059 -0.00043 0.00024
Cl2 -0.00025 0.00022 0.00038
Cl3 0.00040 0.00087 0.00035
Cl4 -0.00042 -0.00087 -0.00066
Cl5 -0.00021 0.00036 0.00047
Cl6 -0.00015 -0.00016 0.00012
Cl7 -0.08011 -0.07743 -0.07103
Cl8 -0.00006 0.00147 0.00146
Cl9 -0.01347 0.00515 0.00142
Cl10 0.00005 -0.00037 0.00054
Cl11 -0.00061 0.00024 -0.00067
Cl12 -0.00030 0.00102 -0.00179
Cl13 0.00025 -0.00003 0.00004
Cl14 0.00525 0.00443 -0.00191
Cl15 0.00031 -0.00019 -0.00011
Cl16 0.00009 0.00026 0.00096
Cl17 0.00243 -0.00333 -0.00371
Cl18 0.00123 0.00020 0.00021
Cl19 0.00168 0.00021 0.00016
Cl20 0.00254 0.00032 0.00137
Cl21 -0.00018 0.00038 0.00036
Cl22 0.00161 0.00051 0.00039
Cl23 0.00039 -0.00044 0.00032
Cl24 -0.00011 -0.00020 0.00191
Cl25 0.00010 -0.00040 0.00042
Cl26 0.00014 -0.00065 0.00105
Cl27 0.00023 0.00088 -0.00010
Cl28 -0.00082 0.00223 0.00136
Cl29 0.00340 -0.00097 -0.00177
Cl30 0.00018 0.00014 0.00009
Cl31 -0.00064 -0.00060 -0.00052
Cl32 -0.00135 -0.00195 0.00055
Cl33 -0.00022 0.00001 -0.00128
Cl34 0.00065 0.00030 0.00039
Cl35 -0.00037 -0.00058 -0.00097
Cl36 -0.00098 -0.00104 -0.00021
Br1 0.00056 0.00047 -0.00040
Br2 -0.00096 0.00036 0.00159
Br3 0.00387 -0.00494 0.00901
Br4 -0.00058 -0.00047 -0.00003
Br5 0.00063 -0.00084 0.00060
Br6 0.00016 -0.00025 -0.00080
Br7 0.00013 0.00039 0.00057
Br8 -0.00014 -0.00058 -0.00109

Cl7 moved by -0.01500 -0.00001 -0.00001
Na1 -0.00218 -0.00073 0.00146
Na2 -0.00017 0.00060 0.00067
Al1 0.00187 -0.00322 0.00130
Al2 -0.00042 0.00177 -0.00058
Al3 -0.00038 0.00001 0.00079
Al4 0.00010 0.00109 -0.00103
Al5 -0.00085 -0.00073 0.00143
Al6 0.00126 0.00041 0.00119
Ti1 0.00051 0.00114 -0.00019
Ti2 -0.00094 0.00143 0.00137
Ti3 -0.07491 -0.07090 -0.06948
Ti4 0.00082 0.00018 0.00046
Ti5 -0.00094 -0.00163 0.00122
Ti6 -0.00115 0.00179 -0.00018
Cl1 0.00056 -0.00054 -0.00002
Cl2 -0.00009 -0.00003 -0.00034
Cl3 0.00010 -0.00011 0.00041
Cl4 -0.00040 -0.00071 -0.00100
Cl5 -0.00071 0.00092 -0.00004
Cl6 -0.00025 -0.00025 -0.00080
Cl7 0.07668 0.07543 0.06830
Cl8 0.00009 0.00218 0.00111
Cl9 0.00832 0.00073 0.00202
Cl10 0.00123 -0.00041 0.00058
Cl11 -0.00078 0.00005 -0.00055
Cl12 -0.00096 0.00198 -0.00251
Cl13 0.00002 -0.00112 -0.00006
Cl14 -0.00484 -0.00350 -0.00044
Cl15 0.00030 -0.00033 -0.00040
Cl16 0.00010 0.00000 0.00056
Cl17 0.00057 -0.00199 0.00013
Cl18 0.00109 0.00028 -0.00004
Cl19 0.00149 0.00039 -0.00015
Cl20 -0.00107 -0.00063 0.00035
Cl21 -0.00007 0.00027 -0.00035
Cl22 -0.00063 0.00041 -0.00013
Cl23 0.00030 -0.00068 -0.00037
Cl24 -0.00005 -0.00026 0.00167
Cl25 0.00047 -0.00095 0.00132
Cl26 -0.00022 0.00005 -0.00024
Cl27 0.00013 0.00044 -0.00033
Cl28 0.00018 0.00086 0.00106
Cl29 -0.00340 0.00088 0.00182
Cl30 0.00033 -0.00022 0.00030
Cl31 -0.00104 -0.00003 -0.00146
Cl32 -0.00036 0.00123 -0.00089
Cl33 -0.00021 -0.00020 -0.00101
Cl34 0.00061 0.00027 -0.00017
Cl35 0.00009 -0.00155 -0.00121
Cl36 -0.00127 -0.00136 -0.00042
Br1 0.00071 -0.00025 0.00064
Br2 0.00084 -0.00065 -0.00071
Br3 -0.00156 -0.00120 -0.00319
Br4 -0.00102 0.00001 -0.00094
Br5 0.00097 0.00003 0.00026
Br6 -0.00015 -0.00086 -0.00115
Br7 0.00162 0.00055 0.00053
Br8 -0.00032 -0.00037 -0.00064

Cl7 moved by -0.00059 0.01499 -0.00001
Na1 -0.00054 0.00012 0.00004
Na2 -0.00014 0.00001 0.00031
Al1 0.00033 0.00097 0.00091
Al2 -0.00061 0.00100 -0.00156
Al3 -0.00074 0.00028 -0.00128
Al4 0.00069 -0.00060 -0.00110
Al5 -0.00135 -0.00011 -0.00024
Al6 0.00091 0.00022 -0.00080
Ti1 -0.00008 -0.00083 0.00152
Ti2 0.00068 -0.00047 -0.00199
Ti3 0.06856 0.10177 0.07853
Ti4 -0.00052 0.00056 -0.00108
Ti5 0.00066 0.00479 0.00111
Ti6 0.00010 -0.00157 0.00039
Cl1 0.00056 -0.00039 0.00025
Cl2 -0.00025 0.00023 0.00040
Cl3 0.00047 0.00112 0.00035
Cl4 -0.00041 -0.00086 -0.00063
Cl5 -0.00027 0.00033 0.00052
Cl6 -0.00009 -0.00022 0.00024
Cl7 -0.07343 -0.11289 -0.08516
Cl8 -0.00011 0.00142 0.00148
Cl9 -0.00520 0.00938 0.00634
Cl10 0.00008 -0.00037 0.00049
Cl11 -0.00054 0.00027 -0.00067
Cl12 -0.00030 0.00097 -0.00186
Cl13 0.00033 0.00029 0.00005
Cl14 0.00629 0.00421 -0.00531
Cl15 0.00006 0.00011 0.00042
Cl16 0.00007 0.00031 0.00101
Cl17 0.00189 -0.00375 -0.00271
Cl18 0.00122 0.00017 0.00023
Cl19 0.00163 0.00018 0.00018
Cl20 0.00207 0.00033 0.00113
Cl21 -0.00018 0.00039 0.00042
Cl22 0.00069 -0.00009 0.00009
Cl23 0.00041 -0.00050 0.00025
Cl24 -0.00013 -0.00017 0.00190
Cl25 0.00004 -0.00030 0.00026
Cl26 0.00017 -0.00076 0.00124
Cl27 0.00024 0.00092 -0.00010
Cl28 -0.00118 0.00318 0.00106
Cl29 -0.00170 -0.00003 0.00047
Cl30 0.00014 0.00021 0.00002
Cl31 -0.00075 -0.00054 -0.00091
Cl32 -0.00162 -0.00274 0.00042
Cl33 0.00001 -0.00004 -0.00137
Cl34 0.00062 0.00027 0.00043
Cl35 -0.00041 -0.00049 -0.00098
Cl36 -0.00094 -0.00102 -0.00019
Br1 0.00057 0.00047 -0.00046
Br2 -0.00071 0.00469 0.00427
Br3 0.00189 -0.01179 0.00643
Br4 -0.00054 -0.00050 0.00000
Br5 0.00071 0.00205 -0.00366
Br6 0.00033 -0.00008 -0.00065
Br7 0.00047 0.00043 0.00052
Br8 -0.00016 -0.00055 -0.00104

Cl7 moved by 0.00059 -0.01499 0.00001
Na1 -0.00209 -0.00073 0.00148
Na2 -0.00016 0.00070 0.00069
Al1 0.00146 -0.00329 0.00149
Al2 -0.00048 0.00189 -0.00052
Al3 -0.00034 0.00006 0.00097
Al4 0.00001 0.00132 -0.00109
Al5 -0.00095 -0.00081 0.00150
Al6 0.00132 0.00027 0.00126
Ti1 0.00062 0.00151 -0.00020
Ti2 -0.00086 0.00162 0.00144
Ti3 -0.06951 -0.09948 -0.08491
Ti4 -0.00022 -0.00011 0.00090
Ti5 -0.00047 -0.00392 0.00004
Ti6 -0.00113 0.00253 -0.00013
Cl1 0.00059 -0.00057 -0.00003
Cl2 -0.00010 -0.00003 -0.00037
Cl3 0.00003 -0.00036 0.00041
Cl4 -0.00041 -0.00072 -0.00103
Cl5 -0.00065 0.00096 -0.00009
Cl6 -0.00031 -0.00019 -0.00092
Cl7 0.07271 0.11058 0.08374
Cl8 0.00015 0.00223 0.00109
Cl9 -0.00009 -0.00360 -0.00302
Cl10 0.00119 -0.00041 0.00062
Cl11 -0.00085 0.00001 -0.00055
Cl12 -0.00097 0.00203 -0.00244
Cl13 -0.00006 -0.00143 -0.00007
Cl14 -0.00587 -0.00324 0.00306
Cl15 0.00055 -0.00064 -0.00092
Cl16 0.00013 -0.00005 0.00051
Cl17 0.00109 -0.00159 -0.00081
Cl18 0.00110 0.00030 -0.00006
Cl19 0.00153 0.00043 -0.00017
Cl20 -0.00066 -0.00067 0.00058
Cl21 -0.00007 0.00025 -0.00042
Cl22 0.00022 0.00096 0.00014
Cl23 0.00028 -0.00062 -0.00031
Cl24 -0.00004 -0.00028 0.00167
Cl25 0.00052 -0.00105 0.00146
Cl26 -0.00025 0.00016 -0.00044
Cl27 0.00013 0.00040 -0.00032
Cl28 0.00051 -0.00001 0.00134
Cl29 0.00172 -0.00011 -0.00049
Cl30 0.00038 -0.00029 0.00036
Cl31 -0.00093 -0.00009 -0.00108
Cl32 -0.00009 0.00201 -0.00077
Cl33 -0.00043 -0.00015 -0.00092
Cl34 0.00064 0.00030 -0.00020
Cl35 0.00012 -0.00163 -0.00120
Cl36 -0.00130 -0.00138 -0.00044
Br1 0.00069 -0.00025 0.00070
Br2 0.00059 -0.00478 -0.00325
Br3 0.00046 0.00580 -0.00057
Br4 -0.00106 0.00004 -0.00096
Br5 0.00092 -0.00298 0.00459
Br6 -0.00031 -0.00102 -0.00129
Br7 0.00130 0.00050 0.00058
Br8 -0.00030 -0.00039 -0.00068

Cl7 moved by -0.00102 -0.00151 0.01489
Na1 -0.00081 0.00005 -0.00026
Na2 -0.00014 0.00010 0.00031
Al1 0.00106 -0.00075 0.00032
Al2 -0.00064 0.00108 -0.00161
Al3 -0.00064 0.00031 -0.00130
Al4 0.00067 -0.00029 -0.00112
Al5 -0.00135 -0.00010 -0.00070
Al6 0.00099 0.00007 -0.00088
Ti1 0.00001 -0.00036 0.00152
Ti2 0.00051 0.00004 -0.00158
Ti3 0.05194 0.06676 0.07596
Ti4 -0.00029 0.00048 -0.00075
Ti5 0.00112 0.00160 -0.00085
Ti6 -0.00028 -0.00055 0.00074
Cl1 0.00057 -0.00042 0.00027
Cl2 -0.00027 0.00024 0.00045
Cl3 0.00039 0.00083 0.00035
Cl4 -0.00042 -0.00086 -0.00063
Cl5 -0.00053 0.00031 0.00090
Cl6 -0.00013 -0.00018 0.00019
Cl7 -0.05707 -0.07104 -0.08778
Cl8 0.00001 0.00178 0.00170
Cl9 -0.00568 0.00764 0.00443
Cl10 0.00020 -0.00038 0.00053
Cl11 -0.00060 0.00024 -0.00067
Cl12 -0.00041 0.00133 -0.00197
Cl13 0.00020 -0.00020 0.00003
Cl14 0.00516 0.00106 -0.01082
Cl15 0.00008 0.00001 0.00027
Cl16 0.00007 0.00028 0.00101
Cl17 -0.00012 -0.00343 0.00052
Cl18 0.00118 0.00015 0.00026
Cl19 0.00163 0.00018 0.00035
Cl20 0.00102 -0.00022 0.00102
Cl21 -0.00019 0.00040 0.00044
Cl22 0.00103 -0.00012 0.00036
Cl23 0.00039 -0.00041 0.00034
Cl24 -0.00012 -0.00021 0.00193
Cl25 0.00011 -0.00041 0.00040
Cl26 0.00015 -0.00067 0.00110
Cl27 0.00022 0.00082 -0.00012
Cl28 -0.00061 0.00169 0.00155
Cl29 -0.00209 0.00025 0.00049
Cl30 0.00016 0.00013 0.00005
Cl31 -0.00059 -0.00069 -0.00029
Cl32 -0.00068 -0.00172 0.00391
Cl33 -0.00003 0.00005 -0.00138
Cl34 0.00061 0.00034 0.00056
Cl35 -0.00036 -0.00063 -0.00100
Cl36 -0.00097 -0.00102 -0.00019
Br1 0.00057 0.00041 -0.00037
Br2 -0.00050 0.00212 0.00213
Br3 0.00498 -0.00257 0.00907
Br4 -0.00059 -0.00047 -0.00007
Br5 0.00099 -0.00259 0.00246
Br6 0.00011 -0.00033 -0.00083
Br7 0.00008 0.00048 0.00030
Br8 -0.00012 -0.00061 -0.00110

Cl7 moved by 0.00102 0.00151 -0.01489
Na1 -0.00182 -0.00065 0.00176
Na2 -0.00016 0.00061 0.00069
Al1 0.00074 -0.00160 0.00206
Al2 -0.00045 0.00181 -0.00047
Al3 -0.00044 0.00002 0.00096
Al4 0.00004 0.00101 -0.00109
Al5 -0.00095 -0.00083 0.00194
Al6 0.00124 0.00043 0.00133
Ti1 0.00053 0.00105 -0.00019
Ti2 -0.00070 0.00111 0.00103
Ti3 -0.05119 -0.06424 -0.07916
Ti4 -0.00046 -0.00010 0.00060
Ti5 -0.00093 -0.00070 0.00192
Ti6 -0.00079 0.00158 -0.00044
Cl1 0.00058 -0.00055 -0.00004
Cl2 -0.00007 -0.00004 -0.00041
Cl3 0.00010 -0.00007 0.00041
Cl4 -0.00040 -0.00071 -0.00102
Cl5 -0.00040 0.00097 -0.00046
Cl6 -0.00026 -0.00024 -0.00086
Cl7 0.05478 0.06866 0.08311
Cl8 0.00003 0.00188 0.00089
Cl9 0.00039 -0.00175 -0.00101
Cl10 0.00107 -0.00040 0.00058
Cl11 -0.00079 0.00004 -0.00055
Cl12 -0.00087 0.00167 -0.00233
Cl13 0.00006 -0.00095 -0.00005
Cl14 -0.00475 -0.00004 0.00864
Cl15 0.00053 -0.00052 -0.00077
Cl16 0.00013 -0.00001 0.00050
Cl17 0.00315 -0.00186 -0.00412
Cl18 0.00114 0.00033 -0.00009
Cl19 0.00153 0.00042 -0.00033
Cl20 0.00036 -0.00011 0.00066
Cl21 -0.00006 0.00025 -0.00042
Cl22 -0.00010 0.00102 -0.00012
Cl23 0.00030 -0.00070 -0.00039
Cl24 -0.00004 -0.00025 0.00165
Cl25 0.00045 -0.00095 0.00133
Cl26 -0.00023 0.00006 -0.00028
Cl27 0.00015 0.00049 -0.00030
Cl28 -0.00002 0.00139 0.00086
Cl29 0.00208 -0.00036 -0.00051
Cl30 0.00035 -0.00020 0.00034
Cl31 -0.00109 0.00005 -0.00168
Cl32 -0.00100 0.00097 -0.00402
Cl33 -0.00039 -0.00023 -0.00092
Cl34 0.00065 0.00023 -0.00033
Cl35 0.00007 -0.00149 -0.00117
Cl36 -0.00127 -0.00138 -0.00044
Br1 0.00070 -0.00019 0.00060
Br2 0.00038 -0.00237 -0.00123
Br3 -0.00276 -0.00362 -0.00331
Br4 -0.00101 0.00001 -0.00090
Br5 0.00063 0.00170 -0.00155
Br6 -0.00010 -0.00078 -0.00112
Br7 0.00167 0.00045 0.00080
Br8 -0.00034 -0.00034 -0.00062

Cl8 moved by 0.01500 0.00001 0.00001
Na1 0.00219 -0.00324 0.00054
Na2 -0.00020 -0.00029 0.00063
Al1 0.06971 0.04481 0.06652
Al2 0.00124 0.00188 -0.00086
Al3 -0.00133 -0.00024 0.00018
Al4 0.00058 0.00010 -0.00092
Al5 0.00209 -0.00325 0.00581
Al6 -0.00129 -0.00111 -0.00081
Ti1 -0.00001 0.00046 0.00008
Ti2 -0.00017 0.00040 -0.00045
Ti3 -0.00017 0.00311 -0.00065
Ti4 -0.00054 0.00007 -0.00040
Ti5 -0.00034 0.00125 -0.00074
Ti6 -0.00050 0.00027 0.00018
Cl1 -0.00068 -0.00015 0.00007
Cl2 0.00012 0.00025 0.00018
Cl3 0.00023 0.00030 0.00040
Cl4 -0.00028 -0.00053 -0.00083
Cl5 0.00800 0.01089 -0.00231
Cl6 0.00181 0.00097 -0.00007
Cl7 -0.00208 -0.00240 -0.00253
Cl8 -0.08896 -0.04933 -0.07355
Cl9 -0.00153 0.00241 0.00029
Cl10 0.00070 -0.00038 0.00057
Cl11 -0.00049 0.00015 -0.00059
Cl12 0.00512 0.00208 0.00733
Cl13 0.00017 -0.00046 0.00001
Cl14 0.00082 0.00081 -0.00139
Cl15 0.00027 -0.00022 -0.00018
Cl16 -0.00016 0.00013 0.00081
Cl17 -0.00263 -0.00291 -0.00231
Cl18 0.00137 0.00104 -0.00037
Cl19 -0.00062 0.00009 0.00000
Cl20 0.00071 -0.00020 0.00098
Cl21 0.00004 0.00025 -0.00014
Cl22 0.00048 0.00053 0.00016
Cl23 0.00324 -0.00018 0.00129
Cl24 -0.00024 -0.00015 0.00163
Cl25 0.00025 -0.00059 0.00073
Cl26 0.00049 -0.00029 0.00036
Cl27 0.00013 0.00078 -0.00028
Cl28 -0.00043 0.00170 0.00128
Cl29 0.00015 -0.00005 0.00002
Cl30 0.00016 0.00008 0.00012
Cl31 -0.00053 -0.00095 0.00042
Cl32 -0.00100 -0.00071 -0.00015
Cl33 -0.00017 -0.00007 -0.00117
Cl34 0.00056 0.00014 -0.00088
Cl35 -0.00033 -0.00101 -0.00113
Cl36 0.00122 -0.00207 -0.00095
Br1 0.00081 0.00001 0.00044
Br2 -0.00009 -0.00009 0.00054
Br3 0.00123 -0.00321 0.00275
Br4 -0.00078 -0.00023 -0.00043
Br5 0.00071 -0.00028 0.00078
Br6 0.00006 -0.00051 -0.00094
Br7 0.00116 0.00048 0.00057
Br8 -0.00029 -0.00036 -0.00067

Cl8 moved by -0.01500 -0.00001 -0.00001
Na1 -0.00504 0.00294 0.00099
Na2 -0.00011 0.00100 0.00037
Al1 -0.06644 -0.04486 -0.06100
Al2 -0.00232 0.00101 -0.00123
Al3 0.00025 0.00056 -0.00050
Al4 0.00013 0.00063 -0.00128
Al5 -0.00435 0.00234 -0.00453
Al6 0.00356 0.00163 0.00129
Ti1 0.00055 0.00023 0.00124
Ti2 -0.00003 0.00077 -0.00008
Ti3 0.00248 0.00149 -0.00209
Ti4 -0.00019 0.00033 0.00025
Ti5 0.00053 -0.00039 0.00182
Ti6 -0.00056 0.00074 0.00009
Cl1 0.00185 -0.00079 0.00018
Cl2 -0.00046 -0.00006 -0.00015
Cl3 0.00026 0.00045 0.00036
Cl4 -0.00054 -0.00105 -0.00083
Cl5 -0.00875 -0.00940 0.00274
Cl6 -0.00227 -0.00143 -0.00061
Cl7 -0.00193 -0.00213 -0.00247
Cl8 0.08758 0.05037 0.07299
Cl9 -0.00372 0.00349 0.00314
Cl10 0.00059 -0.00040 0.00054
Cl11 -0.00090 0.00013 -0.00063
Cl12 -0.00637 0.00093 -0.01150
Cl13 0.00009 -0.00070 -0.00003
Cl14 -0.00037 0.00019 -0.00087
Cl15 0.00034 -0.00031 -0.00033
Cl16 0.00035 0.00013 0.00070
Cl17 0.00561 -0.00254 -0.00134
Cl18 0.00096 -0.00056 0.00054
Cl19 0.00378 0.00048 0.00003
Cl20 0.00066 -0.00013 0.00070
Cl21 -0.00029 0.00039 0.00015
Cl22 0.00044 0.00037 0.00007
Cl23 -0.00265 -0.00094 -0.00138
Cl24 0.00008 -0.00031 0.00194
Cl25 0.00032 -0.00076 0.00101
Cl26 -0.00057 -0.00031 0.00045
Cl27 0.00023 0.00053 -0.00014
Cl28 -0.00021 0.00139 0.00114
Cl29 -0.00013 -0.00007 -0.00004
Cl30 0.00036 -0.00016 0.00027
Cl31 -0.00115 0.00033 -0.00240
Cl32 -0.00070 0.00001 -0.00017
Cl33 -0.00026 -0.00011 -0.00112
Cl34 0.00069 0.00043 0.00110
Cl35 0.00004 -0.00111 -0.00104
Cl36 -0.00341 -0.00037 0.00028
Br1 0.00045 0.00021 -0.00020
Br2 -0.00002 -0.00018 0.00034
Br3 0.00110 -0.00291 0.00312
Br4 -0.00082 -0.00023 -0.00054
Br5 0.00090 -0.00055 0.00011
Br6 -0.00004 -0.00059 -0.00101
Br7 0.00059 0.00045 0.00053
Br8 -0.00017 -0.00059 -0.00105

Cl8 moved by -0.00059 0.01499 -0.00001
Na1 -0.00609 0.00982 0.00319
Na2 -0.00045 -0.00053 0.00053
Al1 0.04576 0.05280 0.05598
Al2 0.00078 0.00001 -0.00152
Al3 -0.00102 -0.00077 0.00056
Al4 0.00075 -0.00167 -0.00116
Al5 -0.00243 -0.00121 0.00390
Al6 0.00122 0.00107 -0.00058
Ti1 0.00031 0.00005 0.00051
Ti2 -0.00008 0.00005 -0.00040
Ti3 0.00089 0.00461 -0.00161
Ti4 -0.00062 0.00072 -0.00070
Ti5 -0.00026 0.00165 -0.00045
Ti6 -0.00010 -0.00065 0.00002
Cl1 -0.00028 0.00401 0.00264
Cl2 -0.00040 0.00017 0.00035
Cl3 0.00030 0.00056 0.00040
Cl4 -0.00026 -0.00018 -0.00085
Cl5 0.00643 0.00472 -0.00067
Cl6 0.00096 0.00044 -0.00020
Cl7 -0.00236 -0.00268 -0.00262
Cl8 -0.04669 -0.08106 -0.06503
Cl9 -0.00167 0.00189 0.00084
Cl10 0.00061 -0.00037 0.00057
Cl11 -0.00073 0.00015 -0.00059
Cl12 -0.00262 -0.00155 -0.00497
Cl13 0.00023 -0.00025 0.00002
Cl14 0.00010 0.00034 -0.00101
Cl15 0.00025 -0.00020 -0.00013
Cl16 -0.00019 0.00051 0.00111
Cl17 0.00337 0.00694 0.01009
Cl18 0.00168 0.00077 -0.00013
Cl19 0.00228 0.00433 -0.00286
Cl20 0.00091 -0.00047 0.00138
Cl21 -0.00006 0.00037 -0.00021
Cl22 0.00038 0.00018 0.00011
Cl23 0.00053 -0.00162 -0.00010
Cl24 -0.00010 0.00017 0.00147
Cl25 0.00021 -0.00043 0.00049
Cl26 -0.00003 0.00010 0.00007
Cl27 0.00033 0.00135 0.00000
Cl28 -0.00082 0.00221 0.00143
Cl29 0.00018 -0.00007 0.00000
Cl30 0.00001 0.00054 -0.00007
Cl31 -0.00045 -0.00111 -0.00006
Cl32 -0.00106 -0.00095 -0.00019
Cl33 -0.00025 -0.00009 -0.00111
Cl34 0.00092 -0.00016 -0.00072
Cl35 -0.00061 0.00051 -0.00118
Cl36 -0.00240 -0.00084 0.00004
Br1 0.00063 0.00012 0.00015
Br2 -0.00010 -0.00006 0.00058
Br3 0.00115 -0.00350 0.00355
Br4 -0.00086 -0.00014 -0.00056
Br5 0.00074 -0.00036 0.00064
Br6 0.00020 -0.00030 -0.00081
Br7 0.00113 0.00047 0.00056
Br8 -0.00027 -0.00038 -0.00074

Cl8 moved by 0.00059 -0.01499 0.00001
Na1 0.00301 -0.00998 -0.00159
Na2 0.00015 0.00124 0.00047
Al1 -0.04246 -0.05499 -0.05190
Al2 -0.00190 0.00289 -0.00055
Al3 -0.00006 0.00111 -0.00089
Al4 -0.00006 0.00241 -0.00103
Al5 0.00014 0.00032 -0.00267
Al6 0.00104 -0.00060 0.00106
Ti1 0.00023 0.00064 0.00082
Ti2 -0.00012 0.00112 -0.00012
Ti3 0.00145 0.00000 -0.00110
Ti4 -0.00011 -0.00032 0.00055
Ti5 0.00046 -0.00079 0.00153
Ti6 -0.00096 0.00166 0.00025
Cl1 0.00146 -0.00515 -0.00252
Cl2 0.00006 0.00003 -0.00032
Cl3 0.00019 0.00019 0.00036
Cl4 -0.00056 -0.00140 -0.00081
Cl5 -0.00728 -0.00344 0.00112
Cl6 -0.00139 -0.00086 -0.00048
Cl7 -0.00166 -0.00186 -0.00238
Cl8 0.04559 0.08405 0.06583
Cl9 -0.00358 0.00402 0.00258
Cl10 0.00067 -0.00041 0.00054
Cl11 -0.00065 0.00014 -0.00063
Cl12 0.00128 0.00455 0.00059
Cl13 0.00004 -0.00091 -0.00004
Cl14 0.00035 0.00066 -0.00125
Cl15 0.00036 -0.00032 -0.00038
Cl16 0.00040 -0.00025 0.00039
Cl17 -0.00035 -0.01211 -0.01339
Cl18 0.00064 -0.00030 0.00031
Cl19 0.00089 -0.00361 0.00280
Cl20 0.00047 0.00013 0.00031
Cl21 -0.00019 0.00028 0.00022
Cl22 0.00053 0.00072 0.00012
Cl23 0.00016 0.00053 0.00006
Cl24 -0.00006 -0.00063 0.00211
Cl25 0.00036 -0.00093 0.00124
Cl26 -0.00005 -0.00071 0.00074
Cl27 0.00004 -0.00004 -0.00043
Cl28 0.00018 0.00088 0.00098
Cl29 -0.00015 -0.00005 -0.00002
Cl30 0.00051 -0.00062 0.00046
Cl31 -0.00123 0.00049 -0.00191
Cl32 -0.00064 0.00024 -0.00013
Cl33 -0.00018 -0.00010 -0.00118
Cl34 0.00034 0.00073 0.00095
Cl35 0.00033 -0.00269 -0.00098
Cl36 0.00017 -0.00155 -0.00068
Br1 0.00063 0.00010 0.00009
Br2 -0.00002 -0.00021 0.00030
Br3 0.00118 -0.00260 0.00231
Br4 -0.00074 -0.00031 -0.00042
Br5 0.00087 -0.00048 0.00024
Br6 -0.00018 -0.00080 -0.00113
Br7 0.00062 0.00046 0.00054
Br8 -0.00019 -0.00057 -0.00098

Cl8 moved by -0.00102 -0.00151 0.01489
Na1 -0.00189 0.00175 0.00331
Na2 -0.00023 -0.00023 0.00095
Al1 0.05520 0.04502 0.07650
Al2 0.00046 0.00017 -0.00086
Al3 -0.00038 0.00011 0.00031
Al4 0.00016 0.00012 -0.00007
Al5 0.00156 0.00106 0.00115
Al6 0.00088 -0.00052 0.00009
Ti1 0.00016 0.00041 -0.00053
Ti2 -0.00019 0.00036 -0.00114
Ti3 0.00234 0.00121 -0.00265
Ti4 -0.00049 0.00021 -0.00144
Ti5 -0.00044 0.00144 -0.00186
Ti6 -0.00004 -0.00016 0.00014
Cl1 -0.00017 0.00201 0.00099
Cl2 -0.00037 0.00032 0.00029
Cl3 0.00024 0.00034 0.00043
Cl4 -0.00044 -0.00070 -0.00091
Cl5 -0.00252 -0.00029 -0.00296
Cl6 0.00010 0.00017 -0.00081
Cl7 -0.00179 -0.00202 -0.00205
Cl8 -0.06281 -0.05525 -0.09316
Cl9 -0.00470 0.00313 0.00481
Cl10 0.00071 -0.00038 0.00060
Cl11 -0.00060 0.00013 -0.00056
Cl12 0.00815 0.00201 0.00382
Cl13 0.00018 -0.00045 0.00005
Cl14 0.00006 0.00041 -0.00087
Cl15 0.00011 -0.00002 0.00028
Cl16 -0.00011 0.00040 0.00100
Cl17 0.00287 0.00799 0.00279
Cl18 0.00081 0.00014 -0.00005
Cl19 0.00083 -0.00302 0.00113
Cl20 0.00091 -0.00045 0.00146
Cl21 -0.00009 0.00023 -0.00007
Cl22 0.00046 0.00044 0.00023
Cl23 0.00165 -0.00057 0.00040
Cl24 -0.00004 0.00015 0.00120
Cl25 0.00018 -0.00048 0.00046
Cl26 -0.00013 -0.00024 -0.00002
Cl27 0.00012 0.00070 -0.00054
Cl28 -0.00071 0.00205 0.00140
Cl29 0.00009 -0.00005 0.00008
Cl30 0.00020 0.00018 -0.00012
Cl31 0.00028 -0.00135 0.00445
Cl32 -0.00102 -0.00079 -0.00009
Cl33 -0.00027 -0.00013 -0.00108
Cl34 0.00039 0.00017 0.00014
Cl35 -0.00012 -0.00141 -0.00123
Cl36 -0.00210 -0.00061 -0.00009
Br1 0.00084 -0.00010 0.00065
Br2 -0.00022 0.00006 0.00086
Br3 0.00109 -0.00306 0.00266
Br4 -0.00065 -0.00036 -0.00011
Br5 0.00052 -0.00006 0.00137
Br6 0.00009 -0.00046 -0.00092
Br7 0.00126 0.00048 0.00057
Br8 -0.00042 -0.00020 -0.00039

Cl8 moved by 0.00102 0.00151 -0.01489
Na1 -0.00072 -0.00240 -0.00184
Na2 -0.00007 0.00094 0.00005
Al1 -0.05084 -0.04518 -0.07269
Al2 -0.00157 0.00273 -0.00122
Al3 -0.00070 0.00022 -0.00065
Al4 0.00055 0.00060 -0.00214
Al5 -0.00389 -0.00199 0.00007
Al6 0.00137 0.00103 0.00036
Ti1 0.00038 0.00029 0.00186
Ti2 -0.00001 0.00081 0.00062
Ti3 -0.00001 0.00339 -0.00005
Ti4 -0.00024 0.00019 0.00130
Ti5 0.00064 -0.00060 0.00295
Ti6 -0.00101 0.00116 0.00014
Cl1 0.00134 -0.00302 -0.00076
Cl2 0.00002 -0.00012 -0.00026
Cl3 0.00025 0.00041 0.00033
Cl4 -0.00038 -0.00087 -0.00075
Cl5 0.00153 0.00150 0.00343
Cl6 -0.00049 -0.00058 0.00015
Cl7 -0.00222 -0.00252 -0.00296
Cl8 0.06023 0.05674 0.09445
Cl9 -0.00060 0.00274 -0.00128
Cl10 0.00057 -0.00040 0.00052
Cl11 -0.00079 0.00015 -0.00066
Cl12 -0.00927 0.00100 -0.00806
Cl13 0.00009 -0.00071 -0.00007
Cl14 0.00040 0.00060 -0.00139
Cl15 0.00050 -0.00050 -0.00078
Cl16 0.00031 -0.00014 0.00051
Cl17 0.00013 -0.01320 -0.00634
Cl18 0.00151 0.00034 0.00023
Cl19 0.00233 0.00369 -0.00113
Cl20 0.00047 0.00012 0.00022
Cl21 -0.00016 0.00042 0.00008
Cl22 0.00046 0.00047 0.00000
Cl23 -0.00099 -0.00054 -0.00045
Cl24 -0.00012 -0.00061 0.00238
Cl25 0.00039 -0.00087 0.00127
Cl26 0.00005 -0.00036 0.00083
Cl27 0.00025 0.00061 0.00012
Cl28 0.00007 0.00104 0.00102
Cl29 -0.00007 -0.00008 -0.00010
Cl30 0.00031 -0.00025 0.00051
Cl31 -0.00200 0.00073 -0.00665
Cl32 -0.00068 0.00010 -0.00023
Cl33 -0.00015 -0.00006 -0.00120
Cl34 0.00087 0.00041 0.00009
Cl35 -0.00017 -0.00072 -0.00094
Cl36 -0.00013 -0.00180 -0.00053
Br1 0.00042 0.00032 -0.00041
Br2 0.00010 -0.00033 0.00002
Br3 0.00124 -0.00305 0.00319
Br4 -0.00096 -0.00009 -0.00087
Br5 0.00109 -0.00078 -0.00049
Br6 -0.00008 -0.00065 -0.00102
Br7 0.00048 0.00045 0.00053
Br8 -0.00004 -0.00075 -0.00134

Cl9 moved by 0.01500 0.00001 0.00001
Na1 0.00003 -0.00076 0.00019
Na2 0.00010 0.00091 0.00110
Al1 -0.00286 -0.00409 0.00297
Al2 -0.00077 0.00159 -0.00033
Al3 -0.00086 0.00073 -0.00047
Al4 -0.00070 0.00207 -0.00077
Al5 -0.00140 -0.00054 0.00091
Al6 0.00118 -0.00073 0.00142
Ti1 -0.00020 0.00041 0.00009
Ti2 -0.00015 0.00101 0.00033
Ti3 0.10167 -0.08519 -0.05198
Ti4 -0.00117 0.00064 0.00050
Ti5 0.00083 -0.00084 0.00108
Ti6 -0.00004 0.00261 0.00017
Cl1 0.00073 -0.00053 -0.00010
Cl2 -0.00012 0.00013 -0.00031
Cl3 0.00020 0.00025 0.00038
Cl4 -0.00043 -0.00119 -0.00086
Cl5 -0.00009 0.00095 -0.00001
Cl6 -0.00012 0.00043 -0.00040
Cl7 -0.01282 -0.00525 -0.00659
Cl8 0.00111 0.00283 -0.00061
Cl9 -0.10658 0.09986 0.05813
Cl10 0.00068 -0.00042 0.00055
Cl11 -0.00031 0.00026 -0.00061
Cl12 0.00291 0.00200 -0.00265
Cl13 0.00007 -0.00084 -0.00002
Cl14 0.00708 0.00113 -0.00590
Cl15 0.00046 -0.00050 -0.00067
Cl16 0.00019 0.00000 0.00048
Cl17 0.00173 -0.00072 -0.00211
Cl18 0.00130 0.00023 0.00008
Cl19 0.00168 0.00040 -0.00015
Cl20 0.00060 -0.00036 0.00090
Cl21 -0.00008 0.00024 -0.00003
Cl22 0.00039 0.00046 -0.00010
Cl23 0.00034 0.00001 0.00002
Cl24 0.00023 -0.00022 0.00138
Cl25 0.00031 -0.00102 0.00118
Cl26 0.00013 -0.00068 0.00090
Cl27 0.00007 0.00005 -0.00060
Cl28 0.00014 0.00078 0.00100
Cl29 0.00062 -0.00016 -0.00013
Cl30 0.00060 -0.00048 0.00046
Cl31 -0.00104 -0.00004 -0.00143
Cl32 -0.00068 0.00024 -0.00037
Cl33 -0.00068 -0.00037 -0.00081
Cl34 0.00068 0.00028 -0.00003
Cl35 0.00193 -0.00493 -0.00282
Cl36 -0.00115 -0.00114 -0.00047
Br1 0.00082 0.00002 0.00055
Br2 0.00016 -0.00038 0.00006
Br3 0.00420 -0.00802 0.00862
Br4 -0.00089 -0.00014 -0.00067
Br5 0.00043 0.00016 0.00047
Br6 -0.00049 -0.00125 -0.00160
Br7 0.00037 0.00048 0.00044
Br8 -0.00030 -0.00036 -0.00076

Cl9 moved by -0.01500 -0.00001 -0.00001
Na1 -0.00264 0.00016 0.00132
Na2 -0.00039 -0.00021 -0.00009
Al1 0.00461 0.00171 -0.00051
Al2 -0.00032 0.00131 -0.00174
Al3 -0.00023 -0.00041 0.00014
Al4 0.00139 -0.00133 -0.00142
Al5 -0.00090 -0.00039 0.00036
Al6 0.00104 0.00125 -0.00099
Ti1 0.00073 0.00029 0.00121
Ti2 -0.00005 0.00015 -0.00086
Ti3 -0.10172 0.09402 0.05171
Ti4 0.00043 -0.00025 -0.00067
Ti5 -0.00064 0.00172 0.00001
Ti6 -0.00101 -0.00163 0.00011
Cl1 0.00042 -0.00044 0.00033
Cl2 -0.00023 0.00007 0.00036
Cl3 0.00029 0.00050 0.00038
Cl4 -0.00039 -0.00038 -0.00080
Cl5 -0.00083 0.00034 0.00043
Cl6 -0.00027 -0.00085 -0.00026
Cl7 0.00896 0.00071 0.00162
Cl8 -0.00108 0.00083 0.00315
Cl9 0.10355 -0.09824 -0.05717
Cl10 0.00061 -0.00036 0.00057
Cl11 -0.00106 0.00003 -0.00060
Cl12 -0.00405 0.00103 -0.00168
Cl13 0.00020 -0.00031 0.00001
Cl14 -0.00673 -0.00005 0.00373
Cl15 0.00015 -0.00002 0.00017
Cl16 0.00001 0.00026 0.00103
Cl17 0.00126 -0.00458 -0.00144
Cl18 0.00103 0.00025 0.00009
Cl19 0.00148 0.00021 0.00015
Cl20 0.00078 0.00002 0.00080
Cl21 -0.00017 0.00041 0.00004
Cl22 0.00053 0.00045 0.00034
Cl23 0.00034 -0.00113 -0.00007
Cl24 -0.00038 -0.00024 0.00219
Cl25 0.00025 -0.00032 0.00055
Cl26 -0.00021 0.00008 -0.00009
Cl27 0.00029 0.00126 0.00017
Cl28 -0.00079 0.00232 0.00143
Cl29 -0.00059 0.00004 0.00012
Cl30 -0.00008 0.00041 -0.00007
Cl31 -0.00064 -0.00059 -0.00056
Cl32 -0.00102 -0.00096 0.00005
Cl33 0.00026 0.00019 -0.00148
Cl34 0.00059 0.00029 0.00025
Cl35 -0.00219 0.00273 0.00061
Cl36 -0.00108 -0.00126 -0.00016
Br1 0.00046 0.00018 -0.00029
Br2 -0.00027 0.00010 0.00082
Br3 -0.00189 0.00194 -0.00277
Br4 -0.00072 -0.00031 -0.00031
Br5 0.00118 -0.00099 0.00039
Br6 0.00051 0.00015 -0.00035
Br7 0.00139 0.00045 0.00067
Br8 -0.00017 -0.00059 -0.00096

Cl9 moved by -0.00059 0.01499 -0.00001
Na1 -0.00237 0.00016 0.00188
Na2 -0.00027 -0.00035 -0.00015
Al1 0.00288 0.00321 0.00073
Al2 -0.00039 0.00126 -0.00181
Al3 -0.00027 -0.00059 0.00030
Al4 0.00133 -0.00158 -0.00140
Al5 -0.00101 -0.00049 0.00070
Al6 0.00084 0.00191 -0.00157
Ti1 0.00070 0.00017 0.00135
Ti2 0.00002 -0.00001 -0.00093
Ti3 -0.09535 0.12497 0.05921
Ti4 0.00040 -0.00006 -0.00089
Ti5 -0.00076 0.00209 0.00028
Ti6 -0.00100 -0.00235 -0.00009
Cl1 0.00044 -0.00044 0.00032
Cl2 -0.00025 0.00005 0.00061
Cl3 0.00032 0.00059 0.00038
Cl4 -0.00036 -0.00025 -0.00080
Cl5 -0.00066 0.00034 0.00020
Cl6 0.00054 -0.00079 0.00155
Cl7 0.00061 0.00448 0.00325
Cl8 -0.00057 0.00070 0.00143
Cl9 0.10315 -0.12773 -0.06488
Cl10 0.00056 -0.00035 0.00056
Cl11 -0.00109 -0.00004 -0.00055
Cl12 -0.00189 0.00071 -0.00201
Cl13 0.00022 -0.00022 0.00001
Cl14 -0.00539 -0.01045 0.00246
Cl15 0.00012 0.00001 0.00023
Cl16 0.00001 0.00029 0.00106
Cl17 0.00286 -0.00274 -0.00288
Cl18 0.00108 0.00030 0.00006
Cl19 0.00152 0.00024 0.00003
Cl20 0.00083 -0.00006 0.00092
Cl21 -0.00016 0.00042 0.00001
Cl22 0.00043 0.00028 0.00024
Cl23 0.00032 -0.00138 -0.00005
Cl24 -0.00038 -0.00022 0.00220
Cl25 0.00010 -0.00048 0.00040
Cl26 -0.00025 0.00018 -0.00021
Cl27 0.00033 0.00140 0.00023
Cl28 -0.00102 0.00258 0.00154
Cl29 -0.00066 -0.00001 0.00010
Cl30 -0.00010 0.00052 -0.00010
Cl31 -0.00067 -0.00056 -0.00066
Cl32 -0.00108 -0.00114 0.00006
Cl33 0.00034 0.00024 -0.00154
Cl34 0.00062 0.00026 0.00015
Cl35 -0.00365 0.00414 0.00153
Cl36 -0.00092 -0.00128 -0.00009
Br1 0.00046 0.00022 -0.00036
Br2 -0.00032 0.00015 0.00089
Br3 -0.00281 0.00222 -0.00275
Br4 -0.00072 -0.00031 -0.00031
Br5 0.00132 -0.00117 -0.00013
Br6 0.00073 0.00111 -0.00042
Br7 0.00146 0.00045 0.00069
Br8 -0.00016 -0.00060 -0.00099

Cl9 moved by 0.00059 -0.01499 0.00001
Na1 -0.00027 -0.00075 -0.00038
Na2 -0.00003 0.00106 0.00116
Al1 -0.00099 -0.00551 0.00161
Al2 -0.00069 0.00163 -0.00026
Al3 -0.00081 0.00093 -0.00062
Al4 -0.00064 0.00232 -0.00079
Al5 -0.00129 -0.00043 0.00055
Al6 0.00140 -0.00142 0.00203
Ti1 -0.00016 0.00052 -0.00005
Ti2 -0.00022 0.00117 0.00040
Ti3 0.09257 -0.11651 -0.05865
Ti4 -0.00112 0.00047 0.00073
Ti5 0.00095 -0.00121 0.00080
Ti6 -0.00004 0.00338 0.00039
Cl1 0.00071 -0.00052 -0.00010
Cl2 -0.00010 0.00015 -0.00057
Cl3 0.00017 0.00016 0.00038
Cl4 -0.00045 -0.00133 -0.00086
Cl5 -0.00027 0.00093 0.00024
Cl6 -0.00094 0.00039 -0.00223
Cl7 -0.00464 -0.00891 -0.00817
Cl8 0.00059 0.00295 0.00119
Cl9 -0.10335 0.12994 0.06510
Cl10 0.00072 -0.00043 0.00055
Cl11 -0.00030 0.00032 -0.00067
Cl12 0.00059 0.00230 -0.00228
Cl13 0.00004 -0.00094 -0.00003
Cl14 0.00580 0.01126 -0.00470
Cl15 0.00049 -0.00053 -0.00074
Cl16 0.00019 -0.00003 0.00045
Cl17 0.00014 -0.00258 -0.00066
Cl18 0.00124 0.00017 0.00011
Cl19 0.00164 0.00037 -0.00002
Cl20 0.00054 -0.00028 0.00077
Cl21 -0.00009 0.00022 0.00000
Cl22 0.00048 0.00062 0.00000
Cl23 0.00037 0.00027 0.00000
Cl24 0.00023 -0.00024 0.00136
Cl25 0.00046 -0.00087 0.00133
Cl26 0.00017 -0.00079 0.00102
Cl27 0.00003 -0.00010 -0.00067
Cl28 0.00039 0.00050 0.00088
Cl29 0.00068 -0.00011 -0.00012
Cl30 0.00062 -0.00060 0.00049
Cl31 -0.00101 -0.00007 -0.00132
Cl32 -0.00063 0.00043 -0.00038
Cl33 -0.00077 -0.00043 -0.00074
Cl34 0.00064 0.00032 0.00008
Cl35 0.00350 -0.00643 -0.00381
Cl36 -0.00133 -0.00112 -0.00054
Br1 0.00080 -0.00001 0.00061
Br2 0.00020 -0.00042 0.00000
Br3 0.00508 -0.00826 0.00857
Br4 -0.00088 -0.00015 -0.00066
Br5 0.00029 0.00034 0.00100
Br6 -0.00072 -0.00228 -0.00153
Br7 0.00029 0.00048 0.00042
Br8 -0.00031 -0.00034 -0.00072

Cl9 moved by -0.00102 -0.00151 0.01489
Na1 -0.00207 0.00027 0.00065
Na2 -0.00020 -0.00001 0.00018
Al1 0.00340 0.00043 -0.00005
Al2 -0.00051 0.00126 -0.00162
Al3 -0.00035 -0.00019 -0.00023
Al4 0.00086 -0.00056 -0.00123
Al5 -0.00105 -0.00037 0.00007
Al6 0.00099 0.00118 -0.00113
Ti1 0.00066 0.00034 0.00128
Ti2 0.00002 0.00042 -0.00068
Ti3 -0.04913 0.05431 0.04329
Ti4 0.00013 -0.00035 -0.00020
Ti5 0.00052 -0.00002 -0.00124
Ti6 -0.00069 -0.00057 0.00045
Cl1 0.00052 -0.00046 0.00027
Cl2 -0.00027 0.00009 0.00052
Cl3 0.00026 0.00042 0.00037
Cl4 -0.00039 -0.00052 -0.00077
Cl5 -0.00073 0.00038 0.00052
Cl6 0.00074 -0.00022 0.00177
Cl7 -0.00182 0.00192 0.00038
Cl8 -0.00139 0.00097 0.00420
Cl9 0.05220 -0.05397 -0.04860
Cl10 0.00056 -0.00037 0.00056
Cl11 -0.00099 0.00007 -0.00063
Cl12 -0.00219 0.00129 -0.00199
Cl13 0.00013 -0.00051 0.00000
Cl14 -0.00413 0.00140 0.00154
Cl15 0.00022 -0.00011 0.00000
Cl16 0.00005 0.00024 0.00099
Cl17 0.00103 -0.00414 -0.00135
Cl18 0.00108 0.00024 0.00014
Cl19 0.00153 0.00023 0.00019
Cl20 0.00065 0.00002 0.00063
Cl21 -0.00018 0.00042 0.00015
Cl22 0.00044 0.00057 0.00014
Cl23 0.00034 -0.00096 0.00007
Cl24 -0.00023 -0.00024 0.00204
Cl25 0.00021 -0.00046 0.00057
Cl26 -0.00011 -0.00008 0.00018
Cl27 0.00026 0.00100 0.00002
Cl28 -0.00053 0.00190 0.00128
Cl29 -0.00040 0.00000 0.00006
Cl30 0.00007 0.00021 0.00003
Cl31 -0.00058 -0.00066 -0.00019
Cl32 -0.00077 -0.00021 -0.00004
Cl33 0.00006 0.00007 -0.00136
Cl34 0.00060 0.00034 0.00035
Cl35 -0.00185 0.00172 -0.00016
Cl36 -0.00097 -0.00121 -0.00016
Br1 0.00058 0.00022 -0.00020
Br2 -0.00020 0.00002 0.00068
Br3 0.00315 -0.00426 -0.00555
Br4 -0.00074 -0.00029 -0.00034
Br5 0.00055 -0.00040 0.00506
Br6 0.00019 -0.00062 -0.00050
Br7 0.00066 0.00043 0.00059
Br8 -0.00017 -0.00061 -0.00104

Cl9 moved by 0.00102 0.00151 -0.01489
Na1 -0.00055 -0.00089 0.00088
Na2 -0.00010 0.00073 0.00083
Al1 -0.00167 -0.00280 0.00247
Al2 -0.00058 0.00165 -0.00045
Al3 -0.00073 0.00052 -0.00009
Al4 -0.00017 0.00131 -0.00096
Al5 -0.00125 -0.00057 0.00121
Al6 0.00125 -0.00070 0.00161
Ti1 -0.00012 0.00035 0.00004
Ti2 -0.00022 0.00074 0.00016
Ti3 0.05085 -0.04887 -0.04654
Ti4 -0.00086 0.00076 0.00004
Ti5 -0.00033 0.00088 0.00235
Ti6 -0.00037 0.00157 -0.00019
Cl1 0.00064 -0.00051 -0.00004
Cl2 -0.00007 0.00010 -0.00050
Cl3 0.00023 0.00033 0.00039
Cl4 -0.00042 -0.00106 -0.00089
Cl5 -0.00019 0.00091 -0.00009
Cl6 -0.00117 -0.00021 -0.00251
Cl7 -0.00226 -0.00643 -0.00540
Cl8 0.00149 0.00273 -0.00176
Cl9 -0.05676 0.05897 0.05260
Cl10 0.00072 -0.00041 0.00055
Cl11 -0.00039 0.00021 -0.00059
Cl12 0.00095 0.00171 -0.00231
Cl13 0.00013 -0.00065 -0.00002
Cl14 0.00455 -0.00031 -0.00379
Cl15 0.00039 -0.00041 -0.00050
Cl16 0.00016 0.00002 0.00052
Cl17 0.00196 -0.00115 -0.00219
Cl18 0.00124 0.00024 0.00003
Cl19 0.00163 0.00038 -0.00019
Cl20 0.00073 -0.00036 0.00107
Cl21 -0.00007 0.00023 -0.00014
Cl22 0.00048 0.00033 0.00009
Cl23 0.00035 -0.00016 -0.00012
Cl24 0.00007 -0.00022 0.00153
Cl25 0.00036 -0.00089 0.00117
Cl26 0.00003 -0.00052 0.00063
Cl27 0.00010 0.00030 -0.00045
Cl28 -0.00011 0.00120 0.00114
Cl29 0.00043 -0.00013 -0.00008
Cl30 0.00045 -0.00029 0.00036
Cl31 -0.00111 0.00003 -0.00180
Cl32 -0.00094 -0.00049 -0.00029
Cl33 -0.00048 -0.00025 -0.00093
Cl34 0.00066 0.00024 -0.00013
Cl35 0.00159 -0.00390 -0.00201
Cl36 -0.00128 -0.00119 -0.00047
Br1 0.00069 0.00000 0.00044
Br2 0.00008 -0.00029 0.00020
Br3 -0.00084 -0.00183 0.01139
Br4 -0.00087 -0.00016 -0.00064
Br5 0.00107 -0.00046 -0.00405
Br6 -0.00017 -0.00049 -0.00144
Br7 0.00109 0.00050 0.00051
Br8 -0.00029 -0.00034 -0.00068

Cl10 moved by 0.01500 0.00001 0.00001
Na1 -0.00104 -0.00025 0.00077
Na2 0.00054 0.00034 0.00054
Al1 0.00062 -0.00106 0.00109
Al2 -0.00237 0.00158 -0.00046
Al3 -0.00078 -0.00153 0.00188
Al4 -0.00051 -0.00018 -0.00151
Al5 -0.00245 -0.00045 0.00066
Al6 0.00033 0.00086 0.00129
Ti1 -0.00264 0.00232 0.00025
Ti2 0.23782 0.00887 -0.00129
Ti3 0.00228 0.00293 -0.00092
Ti4 -0.00300 -0.00145 -0.00194
Ti5 0.00140 0.00065 0.00053
Ti6 0.00293 0.00049 0.00064
Cl1 0.00147 -0.00038 0.00028
Cl2 0.00040 -0.00027 -0.00081
Cl3 0.00159 -0.00057 0.00123
Cl4 -0.00092 -0.00032 -0.00242
Cl5 -0.00030 0.00062 0.00025
Cl6 -0.00019 -0.00022 -0.00072
Cl7 -0.00260 -0.00286 -0.00304
Cl8 0.00007 0.00180 0.00136
Cl9 -0.00259 0.00287 0.00163
Cl10 -0.24981 -0.01008 0.00237
Cl11 0.00086 -0.00093 0.00033
Cl12 -0.00055 0.00144 -0.00209
Cl13 0.00279 0.01319 -0.00034
Cl14 -0.00022 0.00033 -0.00085
Cl15 0.00189 0.00136 0.00039
Cl16 0.00156 -0.00035 -0.00053
Cl17 0.00157 -0.00270 -0.00173
Cl18 0.00181 0.00059 0.00003
Cl19 0.00212 -0.00004 0.00023
Cl20 0.00137 -0.00061 0.00171
Cl21 -0.00064 0.00109 -0.00101
Cl22 0.00075 0.00118 0.00016
Cl23 0.00037 -0.00092 -0.00020
Cl24 0.00020 -0.00012 0.00159
Cl25 0.00011 -0.00058 0.00061
Cl26 -0.00018 0.00004 -0.00011
Cl27 0.00051 0.00103 0.00034
Cl28 -0.00088 0.00220 0.00089
Cl29 0.00121 0.00122 0.00047
Cl30 0.00047 -0.00002 0.00036
Cl31 -0.00090 -0.00010 -0.00105
Cl32 -0.00113 -0.00095 -0.00014
Cl33 -0.00225 -0.00072 -0.00018
Cl34 0.00088 0.00025 -0.00002
Cl35 -0.00006 -0.00092 -0.00096
Cl36 -0.00077 -0.00119 -0.00043
Br1 0.00091 -0.00020 0.00061
Br2 0.00345 -0.00619 -0.01081
Br3 0.00107 -0.00294 0.00275
Br4 0.00285 -0.00658 0.01042
Br5 0.00077 -0.00020 0.00046
Br6 -0.00054 -0.00093 -0.00152
Br7 0.00004 0.00048 0.00055
Br8 0.00031 -0.00092 -0.00162

Cl10 moved by -0.01500 -0.00001 -0.00001
Na1 -0.00158 -0.00035 0.00075
Na2 -0.00083 0.00037 0.00046
Al1 0.00116 -0.00127 0.00132
Al2 0.00128 0.00130 -0.00165
Al3 -0.00032 0.00184 -0.00218
Al4 0.00121 0.00091 -0.00069
Al5 0.00014 -0.00048 0.00060
Al6 0.00189 -0.00035 -0.00081
Ti1 0.00310 -0.00168 0.00108
Ti2 -0.22208 -0.00703 0.00069
Ti3 0.00006 0.00168 -0.00180
Ti4 0.00219 0.00188 0.00182
Ti5 -0.00120 0.00021 0.00054
Ti6 -0.00394 0.00051 -0.00038
Cl1 -0.00033 -0.00059 -0.00005
Cl2 -0.00073 0.00045 0.00082
Cl3 -0.00114 0.00138 -0.00051
Cl4 0.00012 -0.00123 0.00073
Cl5 -0.00062 0.00066 0.00018
Cl6 -0.00020 -0.00019 0.00003
Cl7 -0.00142 -0.00169 -0.00197
Cl8 -0.00004 0.00186 0.00121
Cl9 -0.00266 0.00303 0.00180
Cl10 0.23534 0.00858 -0.00117
Cl11 -0.00219 0.00120 -0.00154
Cl12 -0.00071 0.00156 -0.00222
Cl13 -0.00256 -0.01409 0.00031
Cl14 0.00067 0.00067 -0.00140
Cl15 -0.00134 -0.00196 -0.00093
Cl16 -0.00140 0.00064 0.00209
Cl17 0.00142 -0.00262 -0.00182
Cl18 0.00052 -0.00011 0.00014
Cl19 0.00105 0.00064 -0.00022
Cl20 0.00000 0.00027 -0.00002
Cl21 0.00040 -0.00043 0.00099
Cl22 0.00017 -0.00028 0.00007
Cl23 0.00032 -0.00020 0.00015
Cl24 -0.00036 -0.00034 0.00199
Cl25 0.00046 -0.00077 0.00112
Cl26 0.00009 -0.00064 0.00091
Cl27 -0.00014 0.00028 -0.00076
Cl28 0.00023 0.00090 0.00153
Cl29 -0.00112 -0.00132 -0.00047
Cl30 0.00005 -0.00005 0.00003
Cl31 -0.00078 -0.00053 -0.00093
Cl32 -0.00058 0.00025 -0.00018
Cl33 0.00180 0.00053 -0.00208
Cl34 0.00038 0.00033 0.00025
Cl35 -0.00022 -0.00121 -0.00121
Cl36 -0.00147 -0.00120 -0.00020
Br1 0.00035 0.00042 -0.00036
Br2 -0.00357 0.00581 0.01150
Br3 0.00126 -0.00317 0.00310
Br4 -0.00446 0.00602 -0.01121
Br5 0.00084 -0.00063 0.00043
Br6 0.00055 -0.00018 -0.00043
Br7 0.00170 0.00045 0.00055
Br8 -0.00077 -0.00003 -0.00010

Cl10 moved by -0.00059 0.01499 -0.00001
Na1 -0.00131 -0.00035 0.00077
Na2 -0.00015 0.00040 0.00047
Al1 0.00088 -0.00123 0.00120
Al2 -0.00064 0.00166 -0.00094
Al3 -0.00075 0.00070 0.00035
Al4 0.00033 0.00040 -0.00107
Al5 -0.00116 -0.00054 0.00069
Al6 0.00135 0.00004 -0.00018
Ti1 0.00107 0.00102 0.00048
Ti2 -0.00215 0.01740 -0.00042
Ti3 0.00116 0.00215 -0.00147
Ti4 -0.00118 0.00075 0.00048
Ti5 0.00004 0.00004 0.00055
Ti6 -0.00057 0.00058 0.00028
Cl1 0.00062 -0.00054 0.00008
Cl2 -0.00036 0.00100 0.00091
Cl3 0.00000 0.00017 0.00023
Cl4 -0.00050 -0.00109 -0.00105
Cl5 -0.00046 0.00067 0.00018
Cl6 -0.00020 -0.00021 -0.00022
Cl7 -0.00196 -0.00223 -0.00247
Cl8 0.00003 0.00185 0.00130
Cl9 -0.00266 0.00299 0.00174
Cl10 0.00159 -0.01914 0.00055
Cl11 -0.00180 0.00227 -0.00181
Cl12 -0.00064 0.00152 -0.00215
Cl13 0.00690 -0.00411 -0.00012
Cl14 0.00025 0.00055 -0.00113
Cl15 0.00098 0.00011 -0.00046
Cl16 -0.00017 0.00008 0.00087
Cl17 0.00149 -0.00265 -0.00176
Cl18 0.00121 0.00021 0.00007
Cl19 0.00158 0.00030 0.00000
Cl20 0.00071 -0.00026 0.00094
Cl21 0.00000 0.00114 -0.00107
Cl22 0.00054 0.00061 0.00010
Cl23 0.00035 -0.00030 0.00007
Cl24 -0.00006 -0.00025 0.00178
Cl25 0.00027 -0.00066 0.00083
Cl26 -0.00005 -0.00034 0.00027
Cl27 0.00020 0.00065 -0.00019
Cl28 -0.00029 0.00150 0.00116
Cl29 0.00109 0.00187 0.00124
Cl30 0.00026 -0.00005 0.00019
Cl31 -0.00088 -0.00028 -0.00107
Cl32 -0.00074 -0.00018 -0.00016
Cl33 -0.00024 -0.00004 -0.00127
Cl34 0.00064 0.00031 0.00011
Cl35 -0.00013 -0.00108 -0.00110
Cl36 -0.00120 -0.00123 -0.00030
Br1 0.00055 0.00016 0.00001
Br2 -0.00292 -0.00105 -0.00063
Br3 0.00117 -0.00306 0.00294
Br4 -0.00349 -0.00119 0.00082
Br5 0.00078 -0.00042 0.00052
Br6 -0.00005 -0.00061 -0.00097
Br7 0.00091 0.00045 0.00055
Br8 -0.00020 -0.00046 -0.00077

Cl10 moved by 0.00059 -0.01499 0.00001
Na1 -0.00131 -0.00025 0.00075
Na2 -0.00015 0.00031 0.00054
Al1 0.00091 -0.00110 0.00121
Al2 -0.00044 0.00124 -0.00115
Al3 -0.00033 -0.00036 -0.00068
Al4 0.00038 0.00033 -0.00112
Al5 -0.00113 -0.00039 0.00057
Al6 0.00089 0.00046 0.00064
Ti1 -0.00053 -0.00033 0.00083
Ti2 0.00038 -0.01632 -0.00009
Ti3 0.00116 0.00245 -0.00126
Ti4 0.00045 -0.00035 -0.00064
Ti5 0.00015 0.00082 0.00052
Ti6 -0.00050 0.00042 -0.00002
Cl1 0.00052 -0.00043 0.00015
Cl2 0.00002 -0.00077 -0.00083
Cl3 0.00049 0.00059 0.00053
Cl4 -0.00031 -0.00049 -0.00062
Cl5 -0.00046 0.00061 0.00025
Cl6 -0.00019 -0.00021 -0.00045
Cl7 -0.00205 -0.00231 -0.00253
Cl8 0.00001 0.00180 0.00128
Cl9 -0.00259 0.00291 0.00169
Cl10 0.00114 0.01834 0.00063
Cl11 0.00040 -0.00189 0.00053
Cl12 -0.00063 0.00148 -0.00215
Cl13 -0.00648 0.00295 0.00010
Cl14 0.00021 0.00046 -0.00113
Cl15 -0.00039 -0.00065 -0.00005
Cl16 0.00036 0.00019 0.00065
Cl17 0.00150 -0.00268 -0.00178
Cl18 0.00112 0.00026 0.00010
Cl19 0.00157 0.00031 0.00000
Cl20 0.00066 -0.00008 0.00075
Cl21 -0.00024 -0.00054 0.00111
Cl22 0.00038 0.00030 0.00013
Cl23 0.00034 -0.00081 -0.00012
Cl24 -0.00010 -0.00021 0.00180
Cl25 0.00030 -0.00069 0.00090
Cl26 -0.00003 -0.00026 0.00054
Cl27 0.00017 0.00066 -0.00024
Cl28 -0.00035 0.00159 0.00127
Cl29 -0.00108 -0.00208 -0.00132
Cl30 0.00025 -0.00003 0.00019
Cl31 -0.00081 -0.00035 -0.00091
Cl32 -0.00096 -0.00052 -0.00016
Cl33 -0.00018 -0.00014 -0.00101
Cl34 0.00062 0.00027 0.00012
Cl35 -0.00015 -0.00105 -0.00108
Cl36 -0.00104 -0.00117 -0.00033
Br1 0.00071 0.00007 0.00023
Br2 0.00283 0.00083 0.00156
Br3 0.00117 -0.00306 0.00292
Br4 0.00191 0.00078 -0.00184
Br5 0.00083 -0.00042 0.00038
Br6 0.00007 -0.00049 -0.00098
Br7 0.00084 0.00048 0.00055
Br8 -0.00026 -0.00048 -0.00095

Cl10 moved by -0.00102 -0.00151 0.01489
Na1 -0.00137 -0.00029 0.00068
Na2 -0.00030 0.00029 0.00025
Al1 0.00093 -0.00118 0.00107
Al2 -0.00055 0.00151 -0.00097
Al3 -0.00025 0.00089 -0.00044
Al4 0.00043 0.00044 -0.00134
Al5 -0.00100 -0.00030 0.00061
Al6 0.00137 0.00009 -0.00023
Ti1 -0.00014 -0.00031 0.00097
Ti2 -0.01889 -0.00188 0.01588
Ti3 0.00115 0.00230 -0.00149
Ti4 -0.00046 0.00046 0.00034
Ti5 0.00000 0.00046 0.00076
Ti6 -0.00018 0.00089 -0.00074
Cl1 0.00059 -0.00053 0.00006
Cl2 -0.00041 0.00072 0.00077
Cl3 0.00054 0.00045 0.00058
Cl4 -0.00066 -0.00140 0.00261
Cl5 -0.00049 0.00061 0.00026
Cl6 -0.00020 -0.00021 -0.00018
Cl7 -0.00199 -0.00229 -0.00250
Cl8 0.00003 0.00184 0.00132
Cl9 -0.00264 0.00296 0.00173
Cl10 0.02058 0.00227 -0.01759
Cl11 0.00016 -0.00110 0.00000
Cl12 -0.00063 0.00149 -0.00211
Cl13 -0.00067 -0.00115 -0.00034
Cl14 0.00020 0.00049 -0.00110
Cl15 0.00013 -0.00050 -0.00048
Cl16 -0.00031 0.00031 0.00102
Cl17 0.00148 -0.00264 -0.00173
Cl18 0.00102 0.00013 0.00007
Cl19 0.00149 0.00036 -0.00003
Cl20 0.00058 -0.00014 0.00074
Cl21 -0.00005 -0.00045 0.00063
Cl22 0.00047 0.00045 0.00010
Cl23 0.00033 -0.00042 0.00006
Cl24 -0.00011 -0.00028 0.00185
Cl25 0.00039 -0.00085 0.00124
Cl26 0.00003 -0.00048 0.00061
Cl27 0.00018 0.00063 -0.00020
Cl28 -0.00042 0.00167 0.00130
Cl29 0.00016 0.00091 0.00061
Cl30 0.00026 -0.00007 0.00027
Cl31 -0.00087 -0.00028 -0.00107
Cl32 -0.00084 -0.00034 -0.00016
Cl33 -0.00064 -0.00022 0.00024
Cl34 0.00061 0.00026 0.00009
Cl35 -0.00016 -0.00107 -0.00102
Cl36 -0.00122 -0.00123 -0.00030
Br1 0.00065 0.00012 0.00013
Br2 -0.00497 -0.00105 -0.00098
Br3 0.00119 -0.00309 0.00299
Br4 0.00382 0.00181 -0.00379
Br5 0.00086 -0.00048 0.00035
Br6 0.00006 -0.00054 -0.00105
Br7 0.00094 0.00047 0.00056
Br8 -0.00021 -0.00052 -0.00095

Cl10 moved by 0.00102 0.00151 -0.01489
Na1 -0.00125 -0.00032 0.00084
Na2 -0.00001 0.00041 0.00076
Al1 0.00086 -0.00115 0.00134
Al2 -0.00053 0.00138 -0.00111
Al3 -0.00083 -0.00056 0.00012
Al4 0.00028 0.00029 -0.00085
Al5 -0.00130 -0.00063 0.00066
Al6 0.00087 0.00040 0.00069
Ti1 0.00068 0.00099 0.00035
Ti2 0.01722 0.00299 -0.01621
Ti3 0.00117 0.00230 -0.00124
Ti4 -0.00028 -0.00005 -0.00047
Ti5 0.00019 0.00041 0.00032
Ti6 -0.00088 0.00011 0.00100
Cl1 0.00056 -0.00044 0.00017
Cl2 0.00006 -0.00051 -0.00072
Cl3 -0.00006 0.00031 0.00018
Cl4 -0.00016 -0.00019 -0.00410
Cl5 -0.00043 0.00068 0.00017
Cl6 -0.00020 -0.00020 -0.00049
Cl7 -0.00203 -0.00224 -0.00250
Cl8 0.00001 0.00181 0.00125
Cl9 -0.00262 0.00294 0.00170
Cl10 -0.01797 -0.00290 0.01836
Cl11 -0.00156 0.00142 -0.00124
Cl12 -0.00064 0.00151 -0.00219
Cl13 0.00093 -0.00009 0.00033
Cl14 0.00026 0.00051 -0.00115
Cl15 0.00049 -0.00002 -0.00004
Cl16 0.00049 -0.00004 0.00050
Cl17 0.00151 -0.00269 -0.00181
Cl18 0.00130 0.00035 0.00011
Cl19 0.00167 0.00025 0.00004
Cl20 0.00079 -0.00019 0.00095
Cl21 -0.00020 0.00107 -0.00061
Cl22 0.00044 0.00045 0.00013
Cl23 0.00035 -0.00070 -0.00011
Cl24 -0.00005 -0.00018 0.00172
Cl25 0.00018 -0.00050 0.00050
Cl26 -0.00011 -0.00013 0.00020
Cl27 0.00019 0.00068 -0.00022
Cl28 -0.00022 0.00143 0.00112
Cl29 -0.00013 -0.00106 -0.00064
Cl30 0.00025 0.00000 0.00011
Cl31 -0.00081 -0.00035 -0.00091
Cl32 -0.00086 -0.00037 -0.00016
Cl33 0.00023 0.00003 -0.00260
Cl34 0.00065 0.00032 0.00013
Cl35 -0.00012 -0.00106 -0.00115
Cl36 -0.00103 -0.00117 -0.00033
Br1 0.00061 0.00011 0.00011
Br2 0.00496 0.00077 0.00190
Br3 0.00115 -0.00303 0.00287
Br4 -0.00534 -0.00227 0.00279
Br5 0.00075 -0.00035 0.00054
Br6 -0.00004 -0.00057 -0.00089
Br7 0.00082 0.00046 0.00055
Br8 -0.00026 -0.00043 -0.00077

Cl11 moved by 0.01500 0.00001 0.00001
Na1 -0.00144 -0.00025 0.00080
Na2 -0.00046 0.00025 0.00052
Al1 0.00013 -0.00060 0.00074
Al2 -0.00121 0.00120 -0.00014
Al3 -0.00008 0.00024 -0.00026
Al4 -0.00007 -0.00013 -0.00164
Al5 -0.00165 -0.00007 0.00107
Al6 0.00267 -0.00048 -0.00031
Ti1 0.22051 0.00519 0.00570
Ti2 -0.00294 0.00257 -0.00070
Ti3 -0.00034 0.00173 -0.00026
Ti4 0.00102 0.00030 -0.00005
Ti5 -0.00189 -0.00056 -0.00074
Ti6 -0.00097 0.00205 0.00223
Cl1 0.00095 -0.00045 0.00005
Cl2 -0.00084 0.00073 0.00070
Cl3 0.00302 0.01383 0.00037
Cl4 -0.00052 -0.00082 -0.00081
Cl5 -0.00040 0.00051 0.00030
Cl6 -0.00036 -0.00011 -0.00008
Cl7 -0.00193 -0.00211 -0.00239
Cl8 0.00022 0.00179 0.00140
Cl9 -0.00225 0.00257 0.00140
Cl10 0.00213 -0.00142 0.00142
Cl11 -0.23638 -0.00543 -0.00614
Cl12 -0.00023 0.00102 -0.00167
Cl13 0.00191 -0.00173 0.00106
Cl14 0.00145 0.00136 -0.00175
Cl15 0.00027 0.00001 -0.00022
Cl16 0.00033 0.00029 0.00029
Cl17 0.00174 -0.00285 -0.00177
Cl18 0.00097 0.00003 0.00002
Cl19 0.00181 0.00023 -0.00002
Cl20 0.00063 0.00008 0.00081
Cl21 -0.00026 0.00031 0.00015
Cl22 0.00023 -0.00005 0.00008
Cl23 0.00018 -0.00045 0.00005
Cl24 0.00000 -0.00016 0.00165
Cl25 0.00017 -0.00039 0.00011
Cl26 -0.00009 -0.00032 0.00037
Cl27 0.00039 0.00085 -0.00006
Cl28 0.00018 0.00080 0.00090
Cl29 -0.00091 -0.00006 0.00001
Cl30 0.00037 0.00014 0.00045
Cl31 -0.00026 -0.00073 -0.00025
Cl32 -0.00061 0.00020 -0.00012
Cl33 0.00050 -0.00051 -0.00178
Cl34 0.00090 0.00005 -0.00030
Cl35 0.00016 -0.00078 -0.00087
Cl36 -0.00165 -0.00113 -0.00054
Br1 0.00402 -0.00582 0.01098
Br2 0.00047 -0.00055 -0.00024
Br3 0.00114 -0.00290 0.00265
Br4 -0.00047 -0.00059 0.00009
Br5 0.00207 0.00093 0.00081
Br6 0.00191 -0.00220 -0.00317
Br7 0.00194 0.00141 0.00068
Br8 0.00380 -0.00701 -0.01158

Cl11 moved by -0.01500 -0.00001 -0.00001
Na1 -0.00118 -0.00035 0.00072
Na2 0.00016 0.00046 0.00049
Al1 0.00166 -0.00173 0.00167
Al2 0.00012 0.00171 -0.00194
Al3 -0.00101 0.00009 -0.00006
Al4 0.00077 0.00086 -0.00055
Al5 -0.00065 -0.00086 0.00019
Al6 -0.00045 0.00099 0.00079
Ti1 -0.23581 -0.00499 -0.00480
Ti2 0.00282 -0.00136 0.00016
Ti3 0.00271 0.00289 -0.00248
Ti4 -0.00176 0.00010 -0.00010
Ti5 0.00216 0.00140 0.00179
Ti6 0.00001 -0.00101 -0.00197
Cl1 0.00020 -0.00052 0.00018
Cl2 0.00051 -0.00055 -0.00068
Cl3 -0.00249 -0.01333 0.00039
Cl4 -0.00030 -0.00076 -0.00085
Cl5 -0.00053 0.00078 0.00013
Cl6 -0.00003 -0.00030 -0.00060
Cl7 -0.00209 -0.00243 -0.00262
Cl8 -0.00019 0.00186 0.00118
Cl9 -0.00301 0.00334 0.00203
Cl10 -0.00091 0.00066 -0.00031
Cl11 0.25055 0.00625 0.00540
Cl12 -0.00104 0.00198 -0.00263
Cl13 -0.00158 0.00051 -0.00103
Cl14 -0.00103 -0.00038 -0.00048
Cl15 0.00034 -0.00053 -0.00028
Cl16 -0.00013 -0.00003 0.00122
Cl17 0.00125 -0.00247 -0.00177
Cl18 0.00136 0.00044 0.00015
Cl19 0.00135 0.00038 0.00003
Cl20 0.00075 -0.00042 0.00088
Cl21 0.00002 0.00034 -0.00014
Cl22 0.00069 0.00095 0.00015
Cl23 0.00050 -0.00067 -0.00010
Cl24 -0.00017 -0.00030 0.00193
Cl25 0.00039 -0.00095 0.00162
Cl26 0.00001 -0.00029 0.00044
Cl27 -0.00002 0.00046 -0.00036
Cl28 -0.00082 0.00229 0.00152
Cl29 0.00095 -0.00007 -0.00003
Cl30 0.00014 -0.00022 -0.00007
Cl31 -0.00142 0.00010 -0.00173
Cl32 -0.00110 -0.00090 -0.00020
Cl33 -0.00097 0.00033 -0.00046
Cl34 0.00036 0.00052 0.00053
Cl35 -0.00044 -0.00135 -0.00130
Cl36 -0.00059 -0.00127 -0.00009
Br1 -0.00273 0.00614 -0.01092
Br2 -0.00059 0.00027 0.00112
Br3 0.00119 -0.00322 0.00321
Br4 -0.00114 0.00013 -0.00106
Br5 -0.00040 -0.00170 0.00011
Br6 -0.00183 0.00104 0.00113
Br7 -0.00026 -0.00051 0.00041
Br8 -0.00427 0.00617 0.01003

Cl11 moved by -0.00059 0.01499 -0.00001
Na1 -0.00133 -0.00034 0.00078
Na2 -0.00013 0.00039 0.00049
Al1 0.00090 -0.00122 0.00125
Al2 -0.00060 0.00160 -0.00098
Al3 -0.00055 0.00003 -0.00018
Al4 0.00028 0.00048 -0.00117
Al5 -0.00115 -0.00058 0.00058
Al6 0.00111 0.00042 0.00029
Ti1 -0.00217 0.01687 0.00037
Ti2 0.00066 0.00125 -0.00043
Ti3 0.00048 0.00200 -0.00098
Ti4 -0.00043 -0.00020 -0.00007
Ti5 -0.00071 0.00105 0.00107
Ti6 0.00022 0.00116 0.00001
Cl1 0.00060 -0.00052 0.00011
Cl2 -0.00016 0.00007 -0.00005
Cl3 0.00645 -0.00346 0.00057
Cl4 -0.00039 -0.00073 -0.00083
Cl5 -0.00046 0.00066 0.00020
Cl6 -0.00019 -0.00024 -0.00036
Cl7 -0.00192 -0.00214 -0.00238
Cl8 0.00002 0.00183 0.00128
Cl9 -0.00253 0.00279 0.00164
Cl10 -0.00048 0.00164 -0.00058
Cl11 0.00234 -0.01955 -0.00144
Cl12 -0.00063 0.00150 -0.00215
Cl13 -0.00023 -0.00074 -0.00023
Cl14 0.00074 0.00182 -0.00210
Cl15 0.00028 -0.00024 -0.00018
Cl16 0.00010 0.00005 0.00073
Cl17 0.00150 -0.00263 -0.00177
Cl18 0.00118 0.00029 0.00010
Cl19 0.00157 0.00033 0.00001
Cl20 0.00066 -0.00014 0.00077
Cl21 -0.00014 0.00040 0.00004
Cl22 0.00056 0.00062 0.00012
Cl23 0.00033 -0.00063 -0.00003
Cl24 -0.00007 -0.00025 0.00179
Cl25 0.00031 -0.00074 0.00099
Cl26 -0.00005 -0.00027 0.00040
Cl27 0.00019 0.00064 -0.00019
Cl28 -0.00046 0.00166 0.00127
Cl29 0.00005 -0.00005 -0.00001
Cl30 0.00028 -0.00008 0.00023
Cl31 -0.00081 -0.00042 -0.00088
Cl32 -0.00076 -0.00017 -0.00019
Cl33 -0.00102 0.00102 0.00011
Cl34 0.00064 0.00030 0.00014
Cl35 -0.00011 -0.00113 -0.00109
Cl36 -0.00114 -0.00125 -0.00036
Br1 -0.00262 -0.00081 0.00108
Br2 -0.00003 -0.00013 0.00052
Br3 0.00111 -0.00295 0.00276
Br4 -0.00089 -0.00017 -0.00061
Br5 0.00156 -0.00001 0.00021
Br6 -0.00071 -0.00058 -0.00068
Br7 0.00191 0.00276 0.00200
Br8 -0.00317 -0.00127 -0.00200

Cl11 moved by 0.00059 -0.01499 0.00001
Na1 -0.00130 -0.00027 0.00074
Na2 -0.00017 0.00031 0.00051
Al1 0.00088 -0.00110 0.00116
Al2 -0.00049 0.00130 -0.00109
Al3 -0.00052 0.00029 -0.00014
Al4 0.00042 0.00024 -0.00103
Al5 -0.00115 -0.00035 0.00069
Al6 0.00113 0.00008 0.00017
Ti1 0.00427 -0.01615 0.00098
Ti2 -0.00086 -0.00008 -0.00009
Ti3 0.00184 0.00261 -0.00175
Ti4 -0.00030 0.00060 -0.00009
Ti5 0.00091 -0.00018 0.00001
Ti6 -0.00127 -0.00015 0.00027
Cl1 0.00055 -0.00045 0.00012
Cl2 -0.00019 0.00013 0.00009
Cl3 -0.00610 0.00421 0.00019
Cl4 -0.00042 -0.00085 -0.00083
Cl5 -0.00046 0.00062 0.00022
Cl6 -0.00020 -0.00017 -0.00032
Cl7 -0.00210 -0.00239 -0.00262
Cl8 0.00002 0.00182 0.00130
Cl9 -0.00273 0.00311 0.00178
Cl10 0.00178 -0.00251 0.00176
Cl11 -0.00516 0.01989 0.00013
Cl12 -0.00063 0.00150 -0.00215
Cl13 0.00050 -0.00043 0.00022
Cl14 -0.00027 -0.00076 -0.00019
Cl15 0.00033 -0.00028 -0.00033
Cl16 0.00010 0.00021 0.00078
Cl17 0.00150 -0.00269 -0.00177
Cl18 0.00114 0.00019 0.00007
Cl19 0.00159 0.00028 0.00000
Cl20 0.00071 -0.00020 0.00093
Cl21 -0.00011 0.00025 -0.00003
Cl22 0.00036 0.00028 0.00011
Cl23 0.00036 -0.00049 -0.00002
Cl24 -0.00009 -0.00021 0.00179
Cl25 0.00025 -0.00061 0.00074
Cl26 -0.00003 -0.00034 0.00041
Cl27 0.00018 0.00067 -0.00023
Cl28 -0.00018 0.00143 0.00115
Cl29 -0.00003 -0.00007 -0.00001
Cl30 0.00023 0.00001 0.00016
Cl31 -0.00087 -0.00021 -0.00110
Cl32 -0.00095 -0.00053 -0.00013
Cl33 0.00061 -0.00127 -0.00244
Cl34 0.00062 0.00027 0.00008
Cl35 -0.00017 -0.00100 -0.00108
Cl36 -0.00111 -0.00115 -0.00027
Br1 0.00386 0.00098 -0.00080
Br2 -0.00008 -0.00015 0.00036
Br3 0.00122 -0.00316 0.00310
Br4 -0.00072 -0.00029 -0.00036
Br5 0.00006 -0.00081 0.00068
Br6 0.00072 -0.00053 -0.00127
Br7 -0.00015 -0.00173 -0.00083
Br8 0.00268 0.00028 0.00024

Cl11 moved by -0.00102 -0.00151 0.01489
Na1 -0.00130 -0.00032 0.00067
Na2 -0.00014 0.00041 0.00036
Al1 0.00096 -0.00121 0.00108
Al2 -0.00045 0.00145 -0.00143
Al3 -0.00055 0.00022 -0.00034
Al4 0.00036 0.00046 -0.00139
Al5 -0.00113 -0.00047 0.00053
Al6 0.00121 0.00004 -0.00016
Ti1 -0.00943 -0.00174 0.01731
Ti2 -0.00057 -0.00001 0.00007
Ti3 0.00166 0.00252 -0.00156
Ti4 -0.00045 0.00022 0.00016
Ti5 -0.00003 0.00057 0.00078
Ti6 0.00010 0.00062 -0.00005
Cl1 0.00052 -0.00049 0.00017
Cl2 -0.00032 0.00031 0.00065
Cl3 -0.00065 0.00005 0.00004
Cl4 -0.00040 -0.00081 -0.00079
Cl5 -0.00047 0.00063 0.00026
Cl6 -0.00018 -0.00024 -0.00012
Cl7 -0.00208 -0.00236 -0.00260
Cl8 0.00002 0.00185 0.00134
Cl9 -0.00267 0.00305 0.00173
Cl10 0.00158 -0.00166 0.00119
Cl11 0.01014 0.00149 -0.01641
Cl12 -0.00066 0.00156 -0.00219
Cl13 0.00062 -0.00062 0.00028
Cl14 -0.00008 -0.00036 -0.00044
Cl15 0.00035 -0.00033 -0.00035
Cl16 0.00009 0.00022 0.00087
Cl17 0.00146 -0.00263 -0.00173
Cl18 0.00116 0.00024 0.00010
Cl19 0.00157 0.00030 0.00003
Cl20 0.00066 -0.00013 0.00076
Cl21 -0.00014 0.00032 0.00006
Cl22 0.00046 0.00047 0.00012
Cl23 0.00036 -0.00047 0.00003
Cl24 -0.00011 -0.00031 0.00196
Cl25 0.00030 -0.00076 0.00100
Cl26 -0.00002 -0.00033 0.00050
Cl27 0.00020 0.00066 -0.00013
Cl28 -0.00046 0.00170 0.00127
Cl29 0.00007 -0.00006 -0.00003
Cl30 0.00028 -0.00011 0.00029
Cl31 -0.00093 -0.00030 -0.00107
Cl32 -0.00082 -0.00031 -0.00018
Cl33 -0.00089 0.00078 -0.00040
Cl34 0.00062 0.00028 0.00013
Cl35 -0.00016 -0.00108 -0.00104
Cl36 -0.00114 -0.00119 -0.00026
Br1 0.00682 0.00157 -0.00297
Br2 -0.00002 -0.00020 0.00029
Br3 0.00119 -0.00312 0.00304
Br4 -0.00078 -0.00023 -0.00046
Br5 0.00060 -0.00058 0.00032
Br6 -0.00183 0.00002 -0.00002
Br7 0.00090 0.00147 0.00121
Br8 -0.00538 -0.00107 -0.00250

Cl11 moved by 0.00102 0.00151 -0.01489
Na1 -0.00132 -0.00029 0.00085
Na2 -0.00016 0.00030 0.00064
Al1 0.00082 -0.00111 0.00132
Al2 -0.00065 0.00144 -0.00064
Al3 -0.00053 0.00010 0.00001
Al4 0.00033 0.00027 -0.00081
Al5 -0.00117 -0.00046 0.00074
Al6 0.00103 0.00046 0.00064
Ti1 0.01146 0.00246 -0.01606
Ti2 0.00037 0.00118 -0.00061
Ti3 0.00066 0.00208 -0.00116
Ti4 -0.00028 0.00018 -0.00032
Ti5 0.00023 0.00029 0.00028
Ti6 -0.00115 0.00039 0.00034
Cl1 0.00063 -0.00048 0.00006
Cl2 -0.00002 -0.00011 -0.00057
Cl3 0.00114 0.00079 0.00071
Cl4 -0.00041 -0.00077 -0.00087
Cl5 -0.00045 0.00066 0.00017
Cl6 -0.00022 -0.00017 -0.00056
Cl7 -0.00193 -0.00218 -0.00241
Cl8 0.00002 0.00181 0.00124
Cl9 -0.00259 0.00285 0.00169
Cl10 -0.00029 0.00084 -0.00006
Cl11 -0.01287 -0.00130 0.01527
Cl12 -0.00060 0.00143 -0.00211
Cl13 -0.00034 -0.00055 -0.00029
Cl14 0.00054 0.00139 -0.00183
Cl15 0.00026 -0.00018 -0.00015
Cl16 0.00012 0.00005 0.00064
Cl17 0.00153 -0.00270 -0.00181
Cl18 0.00116 0.00024 0.00007
Cl19 0.00159 0.00030 -0.00002
Cl20 0.00072 -0.00021 0.00093
Cl21 -0.00011 0.00032 -0.00006
Cl22 0.00045 0.00043 0.00012
Cl23 0.00033 -0.00064 -0.00008
Cl24 -0.00005 -0.00015 0.00161
Cl25 0.00026 -0.00059 0.00073
Cl26 -0.00006 -0.00028 0.00031
Cl27 0.00017 0.00065 -0.00029
Cl28 -0.00018 0.00139 0.00115
Cl29 -0.00005 -0.00006 0.00001
Cl30 0.00023 0.00003 0.00010
Cl31 -0.00075 -0.00033 -0.00090
Cl32 -0.00088 -0.00039 -0.00014
Cl33 0.00047 -0.00100 -0.00189
Cl34 0.00064 0.00029 0.00009
Cl35 -0.00012 -0.00104 -0.00113
Cl36 -0.00111 -0.00121 -0.00037
Br1 -0.00566 -0.00134 0.00324
Br2 -0.00009 -0.00008 0.00059
Br3 0.00114 -0.00299 0.00282
Br4 -0.00083 -0.00022 -0.00051
Br5 0.00100 -0.00025 0.00058
Br6 0.00190 -0.00115 -0.00195
Br7 0.00085 -0.00052 -0.00010
Br8 0.00481 0.00012 0.00074

Cl12 moved by 0.01500 0.00001 0.00001
Na1 -0.00295 0.00026 0.00046
Na2 -0.00031 0.00035 0.00056
Al1 0.07496 -0.06493 0.06890
Al2 0.00020 0.00149 -0.00092
Al3 -0.00060 0.00031 -0.00032
Al4 0.00090 0.00092 -0.00098
Al5 0.00021 -0.00035 0.00087
Al6 0.00044 -0.00023 0.00082
Ti1 -0.00027 0.00089 -0.00048
Ti2 -0.00020 0.00068 -0.00046
Ti3 -0.00209 0.00432 -0.00139
Ti4 -0.00024 -0.00043 -0.00016
Ti5 -0.00022 0.00065 -0.00029
Ti6 -0.00101 0.00107 0.00038
Cl1 0.00022 -0.00033 0.00016
Cl2 -0.00010 0.00017 0.00000
Cl3 0.00015 0.00001 0.00041
Cl4 -0.00040 -0.00085 -0.00081
Cl5 -0.00251 0.00202 -0.00186
Cl6 0.00016 -0.00015 -0.00062
Cl7 -0.00167 -0.00191 -0.00220
Cl8 0.00575 0.00011 0.01022
Cl9 0.00082 0.00183 0.00027
Cl10 0.00072 -0.00039 0.00057
Cl11 -0.00029 0.00016 -0.00061
Cl12 -0.08903 0.06985 -0.07972
Cl13 0.00012 -0.00063 0.00001
Cl14 0.00184 0.00098 -0.00105
Cl15 0.00027 -0.00021 -0.00016
Cl16 0.00001 0.00012 0.00079
Cl17 0.00619 -0.01064 0.00059
Cl18 0.00112 0.00043 0.00000
Cl19 0.00093 0.00005 0.00034
Cl20 0.00057 0.00004 0.00067
Cl21 -0.00011 0.00029 0.00005
Cl22 0.00055 0.00077 0.00019
Cl23 0.00078 -0.00027 0.00003
Cl24 -0.00027 -0.00024 0.00175
Cl25 0.00034 -0.00075 0.00098
Cl26 0.00005 -0.00042 0.00048
Cl27 0.00007 0.00047 -0.00028
Cl28 0.00005 0.00111 0.00105
Cl29 -0.00001 -0.00004 0.00003
Cl30 0.00016 -0.00020 0.00015
Cl31 -0.00061 -0.00063 -0.00038
Cl32 -0.00087 -0.00040 -0.00012
Cl33 -0.00007 -0.00004 -0.00124
Cl34 0.00049 0.00028 0.00007
Cl35 -0.00017 -0.00083 -0.00113
Cl36 -0.00116 -0.00134 -0.00043
Br1 0.00105 0.00008 0.00063
Br2 -0.00008 -0.00012 0.00049
Br3 0.00550 -0.00227 0.00434
Br4 -0.00074 -0.00028 -0.00036
Br5 0.00075 -0.00031 0.00073
Br6 -0.00005 -0.00070 -0.00108
Br7 0.00107 0.00047 0.00056
Br8 -0.00037 -0.00028 -0.00052

Cl12 moved by -0.01500 -0.00001 -0.00001
Na1 0.00032 -0.00087 0.00106
Na2 0.00001 0.00036 0.00044
Al1 -0.07422 0.06535 -0.06943
Al2 -0.00129 0.00141 -0.00116
Al3 -0.00047 0.00002 0.00000
Al4 -0.00018 -0.00021 -0.00122
Al5 -0.00254 -0.00056 0.00035
Al6 0.00180 0.00072 -0.00035
Ti1 0.00081 -0.00019 0.00179
Ti2 0.00000 0.00048 -0.00007
Ti3 0.00440 0.00030 -0.00136
Ti4 -0.00048 0.00083 0.00000
Ti5 0.00041 0.00021 0.00135
Ti6 -0.00004 -0.00007 -0.00010
Cl1 0.00093 -0.00064 0.00007
Cl2 -0.00024 0.00003 0.00003
Cl3 0.00034 0.00074 0.00035
Cl4 -0.00042 -0.00073 -0.00085
Cl5 0.00159 -0.00082 0.00239
Cl6 -0.00055 -0.00026 -0.00006
Cl7 -0.00233 -0.00261 -0.00279
Cl8 -0.00574 0.00356 -0.00778
Cl9 -0.00615 0.00404 0.00317
Cl10 0.00056 -0.00039 0.00055
Cl11 -0.00110 0.00013 -0.00061
Cl12 0.08873 -0.06972 0.07837
Cl13 0.00014 -0.00053 -0.00003
Cl14 -0.00134 0.00003 -0.00118
Cl15 0.00034 -0.00031 -0.00035
Cl16 0.00019 0.00014 0.00073
Cl17 -0.00319 0.00541 -0.00415
Cl18 0.00120 0.00004 0.00018
Cl19 0.00224 0.00056 -0.00033
Cl20 0.00080 -0.00038 0.00102
Cl21 -0.00014 0.00035 -0.00004
Cl22 0.00036 0.00013 0.00005
Cl23 -0.00009 -0.00085 -0.00009
Cl24 0.00011 -0.00022 0.00182
Cl25 0.00023 -0.00060 0.00075
Cl26 -0.00013 -0.00018 0.00033
Cl27 0.00029 0.00085 -0.00014
Cl28 -0.00069 0.00198 0.00137
Cl29 0.00003 -0.00008 -0.00005
Cl30 0.00035 0.00013 0.00024
Cl31 -0.00107 0.00000 -0.00160
Cl32 -0.00083 -0.00030 -0.00020
Cl33 -0.00035 -0.00015 -0.00104
Cl34 0.00078 0.00029 0.00016
Cl35 -0.00012 -0.00130 -0.00105
Cl36 -0.00109 -0.00106 -0.00020
Br1 0.00022 0.00014 -0.00038
Br2 -0.00003 -0.00016 0.00040
Br3 -0.00302 -0.00377 0.00155
Br4 -0.00086 -0.00018 -0.00061
Br5 0.00086 -0.00052 0.00017
Br6 0.00007 -0.00041 -0.00087
Br7 0.00068 0.00046 0.00054
Br8 -0.00009 -0.00067 -0.00120

Cl12 moved by -0.00059 0.01499 -0.00001
Na1 -0.00023 0.00033 0.00159
Na2 -0.00031 0.00000 0.00020
Al1 -0.06969 0.08130 -0.07326
Al2 -0.00069 0.00108 -0.00176
Al3 -0.00129 -0.00067 0.00037
Al4 0.00078 -0.00194 -0.00159
Al5 0.00092 -0.00240 0.00484
Al6 0.00160 0.00134 -0.00057
Ti1 0.00080 -0.00025 0.00193
Ti2 -0.00004 0.00021 -0.00006
Ti3 0.00294 0.00533 -0.00242
Ti4 -0.00061 0.00112 -0.00046
Ti5 0.00021 0.00082 0.00115
Ti6 -0.00009 -0.00078 -0.00008
Cl1 0.00070 -0.00050 0.00022
Cl2 -0.00024 0.00001 0.00014
Cl3 0.00040 0.00091 0.00036
Cl4 -0.00025 -0.00030 -0.00082
Cl5 -0.00118 0.00735 -0.01075
Cl6 -0.00035 -0.00035 0.00012
Cl7 -0.00250 -0.00283 -0.00278
Cl8 0.00040 -0.00115 0.00121
Cl9 -0.00227 0.00222 0.00151
Cl10 0.00058 -0.00037 0.00054
Cl11 -0.00118 0.00012 -0.00058
Cl12 0.07424 -0.09425 0.08639
Cl13 0.00019 -0.00036 -0.00002
Cl14 -0.00119 -0.00018 -0.00082
Cl15 0.00033 -0.00029 -0.00033
Cl16 0.00006 0.00029 0.00089
Cl17 -0.00790 0.00436 -0.00528
Cl18 0.00164 0.00129 -0.00034
Cl19 0.00106 0.00053 -0.00053
Cl20 0.00090 -0.00053 0.00129
Cl21 0.00000 0.00038 -0.00020
Cl22 0.00032 -0.00005 0.00004
Cl23 0.00029 -0.00128 -0.00003
Cl24 -0.00001 -0.00015 0.00190
Cl25 0.00025 -0.00047 0.00060
Cl26 0.00004 -0.00004 0.00023
Cl27 0.00032 0.00141 0.00020
Cl28 -0.00088 0.00228 0.00146
Cl29 0.00014 -0.00008 -0.00004
Cl30 0.00009 0.00050 0.00008
Cl31 -0.00092 -0.00025 -0.00121
Cl32 -0.00094 -0.00059 -0.00022
Cl33 -0.00026 -0.00008 -0.00110
Cl34 0.00070 0.00004 -0.00131
Cl35 0.00016 0.00073 -0.00064
Cl36 -0.00131 -0.00115 -0.00011
Br1 0.00034 0.00176 -0.00221
Br2 -0.00004 -0.00013 0.00043
Br3 0.00296 -0.00308 0.00388
Br4 -0.00088 -0.00014 -0.00066
Br5 0.00087 -0.00058 0.00013
Br6 0.00019 -0.00024 -0.00075
Br7 0.00083 0.00047 0.00055
Br8 -0.00001 -0.00074 -0.00131

Cl12 moved by 0.00059 -0.01499 0.00001
Na1 -0.00240 -0.00092 -0.00007
Na2 0.00001 0.00071 0.00081
Al1 0.06837 -0.08209 0.07219
Al2 -0.00039 0.00181 -0.00030
Al3 0.00021 0.00100 -0.00069
Al4 -0.00009 0.00268 -0.00060
Al5 -0.00321 0.00148 -0.00359
Al6 0.00063 -0.00086 0.00104
Ti1 -0.00028 0.00095 -0.00064
Ti2 -0.00016 0.00096 -0.00047
Ti3 -0.00062 -0.00075 -0.00028
Ti4 -0.00012 -0.00072 0.00032
Ti5 -0.00002 0.00004 -0.00008
Ti6 -0.00096 0.00179 0.00036
Cl1 0.00045 -0.00047 0.00001
Cl2 -0.00010 0.00019 -0.00010
Cl3 0.00009 -0.00017 0.00040
Cl4 -0.00057 -0.00128 -0.00084
Cl5 0.00026 -0.00601 0.01104
Cl6 -0.00004 -0.00006 -0.00080
Cl7 -0.00151 -0.00171 -0.00223
Cl8 -0.00029 0.00477 0.00145
Cl9 -0.00297 0.00368 0.00191
Cl10 0.00070 -0.00041 0.00057
Cl11 -0.00019 0.00016 -0.00064
Cl12 -0.07234 0.09564 -0.08715
Cl13 0.00007 -0.00080 0.00000
Cl14 0.00166 0.00119 -0.00145
Cl15 0.00028 -0.00023 -0.00018
Cl16 0.00014 -0.00002 0.00062
Cl17 0.01072 -0.00959 0.00169
Cl18 0.00068 -0.00081 0.00052
Cl19 0.00209 0.00007 0.00054
Cl20 0.00048 0.00019 0.00040
Cl21 -0.00025 0.00026 0.00021
Cl22 0.00060 0.00096 0.00019
Cl23 0.00040 0.00017 -0.00002
Cl24 -0.00016 -0.00030 0.00167
Cl25 0.00032 -0.00088 0.00114
Cl26 -0.00013 -0.00057 0.00058
Cl27 0.00005 -0.00010 -0.00062
Cl28 0.00024 0.00081 0.00096
Cl29 -0.00012 -0.00004 0.00003
Cl30 0.00042 -0.00058 0.00031
Cl31 -0.00076 -0.00038 -0.00076
Cl32 -0.00076 -0.00012 -0.00010
Cl33 -0.00016 -0.00011 -0.00119
Cl34 0.00056 0.00053 0.00153
Cl35 -0.00047 -0.00291 -0.00155
Cl36 -0.00093 -0.00125 -0.00052
Br1 0.00093 -0.00159 0.00252
Br2 -0.00008 -0.00015 0.00045
Br3 -0.00061 -0.00302 0.00197
Br4 -0.00072 -0.00032 -0.00031
Br5 0.00074 -0.00025 0.00076
Br6 -0.00017 -0.00087 -0.00119
Br7 0.00092 0.00046 0.00056
Br8 -0.00046 -0.00021 -0.00040

Cl12 moved by -0.00102 -0.00151 0.01489
Na1 -0.00224 0.00051 0.00149
Na2 -0.00014 0.00025 0.00087
Al1 0.07038 -0.07275 0.09054
Al2 -0.00046 0.00015 -0.00106
Al3 0.00054 0.00072 -0.00045
Al4 0.00018 0.00111 -0.00013
Al5 -0.00354 0.00182 -0.00465
Al6 0.00170 -0.00102 0.00031
Ti1 -0.00026 0.00077 -0.00117
Ti2 -0.00017 0.00067 -0.00106
Ti3 0.00030 0.00048 -0.00095
Ti4 -0.00047 -0.00089 -0.00147
Ti5 -0.00014 0.00053 -0.00120
Ti6 -0.00063 0.00085 0.00061
Cl1 0.00050 -0.00021 0.00010
Cl2 -0.00033 0.00036 0.00025
Cl3 0.00013 -0.00006 0.00043
Cl4 -0.00060 -0.00107 -0.00086
Cl5 0.00044 -0.00956 0.01223
Cl6 -0.00016 0.00021 -0.00090
Cl7 -0.00162 -0.00193 -0.00226
Cl8 0.00885 -0.00013 0.00697
Cl9 -0.00339 0.00322 0.00197
Cl10 0.00071 -0.00039 0.00060
Cl11 -0.00019 0.00016 -0.00061
Cl12 -0.07817 0.08726 -0.10653
Cl13 0.00012 -0.00063 0.00004
Cl14 0.00195 0.00098 -0.00076
Cl15 0.00007 0.00005 0.00039
Cl16 0.00003 0.00034 0.00099
Cl17 0.00243 -0.00322 -0.00441
Cl18 0.00050 -0.00117 0.00071
Cl19 0.00229 -0.00020 0.00049
Cl20 0.00072 -0.00018 0.00108
Cl21 -0.00029 0.00027 0.00025
Cl22 0.00063 0.00095 0.00026
Cl23 0.00052 -0.00011 0.00010
Cl24 -0.00003 -0.00003 0.00133
Cl25 0.00024 -0.00063 0.00064
Cl26 -0.00031 -0.00046 0.00025
Cl27 0.00011 0.00035 -0.00056
Cl28 -0.00015 0.00133 0.00112
Cl29 0.00012 -0.00002 0.00009
Cl30 0.00022 -0.00016 -0.00007
Cl31 -0.00050 -0.00077 -0.00007
Cl32 -0.00083 -0.00034 -0.00004
Cl33 -0.00011 -0.00007 -0.00123
Cl34 0.00054 0.00047 0.00163
Cl35 -0.00010 -0.00140 -0.00141
Cl36 -0.00122 -0.00065 -0.00020
Br1 0.00101 -0.00197 0.00293
Br2 -0.00018 0.00000 0.00076
Br3 0.00066 -0.00302 0.00224
Br4 -0.00065 -0.00040 -0.00011
Br5 0.00063 -0.00010 0.00112
Br6 -0.00006 -0.00072 -0.00113
Br7 0.00099 0.00046 0.00057
Br8 -0.00058 -0.00004 -0.00013

Cl12 moved by 0.00102 0.00151 -0.01489
Na1 -0.00040 -0.00112 0.00002
Na2 -0.00016 0.00045 0.00013
Al1 -0.07235 0.07393 -0.09028
Al2 -0.00063 0.00274 -0.00103
Al3 -0.00163 -0.00039 0.00012
Al4 0.00053 -0.00039 -0.00206
Al5 0.00127 -0.00275 0.00593
Al6 0.00055 0.00152 0.00013
Ti1 0.00079 -0.00008 0.00247
Ti2 -0.00003 0.00050 0.00053
Ti3 0.00201 0.00409 -0.00172
Ti4 -0.00026 0.00126 0.00131
Ti5 0.00033 0.00034 0.00226
Ti6 -0.00043 0.00016 -0.00033
Cl1 0.00065 -0.00076 0.00013
Cl2 -0.00001 -0.00017 -0.00021
Cl3 0.00036 0.00080 0.00033
Cl4 -0.00022 -0.00050 -0.00080
Cl5 -0.00136 0.01108 -0.01201
Cl6 -0.00024 -0.00062 0.00023
Cl7 -0.00239 -0.00260 -0.00274
Cl8 -0.00894 0.00380 -0.00444
Cl9 -0.00186 0.00268 0.00145
Cl10 0.00058 -0.00039 0.00051
Cl11 -0.00118 0.00013 -0.00061
Cl12 0.08067 -0.08787 0.10448
Cl13 0.00015 -0.00053 -0.00006
Cl14 -0.00143 0.00003 -0.00148
Cl15 0.00054 -0.00056 -0.00090
Cl16 0.00016 -0.00007 0.00053
Cl17 0.00063 -0.00218 0.00092
Cl18 0.00183 0.00166 -0.00054
Cl19 0.00086 0.00081 -0.00048
Cl20 0.00066 -0.00015 0.00061
Cl21 0.00004 0.00037 -0.00024
Cl22 0.00029 -0.00004 -0.00002
Cl23 0.00016 -0.00101 -0.00015
Cl24 -0.00013 -0.00043 0.00224
Cl25 0.00033 -0.00072 0.00109
Cl26 0.00023 -0.00015 0.00056
Cl27 0.00025 0.00096 0.00013
Cl28 -0.00049 0.00176 0.00130
Cl29 -0.00010 -0.00010 -0.00011
Cl30 0.00029 0.00009 0.00045
Cl31 -0.00118 0.00014 -0.00190
Cl32 -0.00087 -0.00036 -0.00028
Cl33 -0.00031 -0.00011 -0.00106
Cl34 0.00072 0.00010 -0.00141
Cl35 -0.00018 -0.00072 -0.00076
Cl36 -0.00103 -0.00175 -0.00043
Br1 0.00026 0.00211 -0.00261
Br2 0.00007 -0.00028 0.00013
Br3 0.00165 -0.00309 0.00360
Br4 -0.00095 -0.00006 -0.00086
Br5 0.00097 -0.00073 -0.00023
Br6 0.00008 -0.00039 -0.00082
Br7 0.00076 0.00047 0.00053
Br8 0.00011 -0.00090 -0.00158

Cl13 moved by 0.01500 0.00001 0.00001
Na1 -0.00131 -0.00043 0.00076
Na2 -0.00005 0.00060 0.00055
Al1 0.00086 -0.00139 0.00116
Al2 -0.00093 0.00159 -0.00190
Al3 -0.00073 0.00003 0.00022
Al4 0.00059 0.00081 -0.00100
Al5 -0.00101 -0.00089 0.00057
Al6 0.00105 0.00015 0.00013
Ti1 -0.00053 0.00014 0.00108
Ti2 0.03637 0.06127 -0.00069
Ti3 0.00110 0.00185 -0.00131
Ti4 -0.00070 -0.00046 -0.00029
Ti5 0.00042 -0.00144 0.00049
Ti6 -0.00031 0.00156 -0.00010
Cl1 0.00057 -0.00077 0.00099
Cl2 0.00067 -0.00019 -0.00065
Cl3 0.00157 0.00052 -0.00010
Cl4 -0.00030 -0.00084 -0.00095
Cl5 -0.00047 0.00072 0.00016
Cl6 -0.00019 -0.00023 -0.00030
Cl7 -0.00189 -0.00206 -0.00240
Cl8 0.00006 0.00192 0.00134
Cl9 -0.00269 0.00304 0.00172
Cl10 0.00329 0.00629 0.00062
Cl11 0.00104 -0.00015 -0.00005
Cl12 -0.00065 0.00156 -0.00216
Cl13 -0.03816 -0.06600 0.00022
Cl14 0.00029 0.00060 -0.00122
Cl15 0.00024 -0.00007 -0.00009
Cl16 0.00070 -0.00022 0.00155
Cl17 0.00147 -0.00258 -0.00174
Cl18 0.00121 0.00036 0.00008
Cl19 0.00152 0.00046 -0.00002
Cl20 0.00063 -0.00014 0.00087
Cl21 -0.00007 0.00044 -0.00015
Cl22 0.00058 0.00088 0.00012
Cl23 0.00035 -0.00050 0.00001
Cl24 -0.00009 -0.00038 0.00202
Cl25 0.00028 -0.00072 0.00085
Cl26 -0.00006 -0.00023 0.00028
Cl27 0.00004 0.00042 -0.00046
Cl28 -0.00011 0.00130 0.00132
Cl29 0.00023 0.00002 0.00003
Cl30 0.00022 -0.00011 0.00017
Cl31 -0.00097 0.00011 -0.00131
Cl32 -0.00058 0.00052 -0.00016
Cl33 -0.00041 -0.00027 -0.00091
Cl34 0.00061 0.00043 0.00021
Cl35 -0.00014 -0.00120 -0.00107
Cl36 -0.00095 -0.00113 -0.00030
Br1 0.00056 0.00023 -0.00008
Br2 -0.00313 -0.00120 0.00472
Br3 0.00114 -0.00302 0.00289
Br4 -0.00420 -0.00115 -0.00482
Br5 0.00060 -0.00002 0.00080
Br6 -0.00032 -0.00121 -0.00096
Br7 0.00064 0.00055 0.00055
Br8 0.00202 0.00063 -0.00130

Cl13 moved by -0.01500 -0.00001 -0.00001
Na1 -0.00131 -0.00018 0.00076
Na2 -0.00025 0.00011 0.00045
Al1 0.00092 -0.00094 0.00125
Al2 -0.00017 0.00131 -0.00019
Al3 -0.00035 0.00029 -0.00054
Al4 0.00012 -0.00008 -0.00120
Al5 -0.00128 -0.00004 0.00069
Al6 0.00118 0.00036 0.00034
Ti1 0.00103 0.00056 0.00025
Ti2 -0.03588 -0.06036 0.00017
Ti3 0.00123 0.00275 -0.00142
Ti4 -0.00003 0.00085 0.00013
Ti5 -0.00021 0.00228 0.00058
Ti6 -0.00074 -0.00054 0.00037
Cl1 0.00057 -0.00021 -0.00075
Cl2 -0.00104 0.00039 0.00070
Cl3 -0.00102 0.00022 0.00083
Cl4 -0.00052 -0.00074 -0.00071
Cl5 -0.00046 0.00056 0.00027
Cl6 -0.00021 -0.00019 -0.00038
Cl7 -0.00212 -0.00247 -0.00260
Cl8 -0.00002 0.00173 0.00123
Cl9 -0.00257 0.00286 0.00171
Cl10 -0.00207 -0.00730 0.00049
Cl11 -0.00244 0.00045 -0.00120
Cl12 -0.00062 0.00144 -0.00214
Cl13 0.03777 0.06520 -0.00024
Cl14 0.00016 0.00040 -0.00103
Cl15 0.00036 -0.00045 -0.00041
Cl16 -0.00046 0.00047 0.00000
Cl17 0.00152 -0.00275 -0.00180
Cl18 0.00112 0.00012 0.00009
Cl19 0.00164 0.00015 0.00002
Cl20 0.00074 -0.00020 0.00082
Cl21 -0.00018 0.00021 0.00016
Cl22 0.00034 0.00003 0.00011
Cl23 0.00033 -0.00062 -0.00006
Cl24 -0.00008 -0.00008 0.00156
Cl25 0.00029 -0.00063 0.00088
Cl26 -0.00002 -0.00037 0.00053
Cl27 0.00033 0.00089 0.00004
Cl28 -0.00053 0.00179 0.00111
Cl29 -0.00021 -0.00014 -0.00005
Cl30 0.00030 0.00004 0.00022
Cl31 -0.00071 -0.00074 -0.00068
Cl32 -0.00112 -0.00121 -0.00016
Cl33 -0.00002 0.00008 -0.00137
Cl34 0.00065 0.00014 0.00002
Cl35 -0.00015 -0.00093 -0.00110
Cl36 -0.00130 -0.00127 -0.00033
Br1 0.00071 -0.00001 0.00032
Br2 0.00299 0.00096 -0.00382
Br3 0.00119 -0.00309 0.00297
Br4 0.00257 0.00073 0.00383
Br5 0.00100 -0.00081 0.00010
Br6 0.00034 0.00010 -0.00098
Br7 0.00110 0.00038 0.00056
Br8 -0.00240 -0.00152 -0.00044

Cl13 moved by -0.00059 0.01499 -0.00001
Na1 -0.00138 -0.00076 0.00075
Na2 0.00004 0.00118 0.00059
Al1 0.00080 -0.00195 0.00105
Al2 -0.00227 0.00345 -0.00200
Al3 -0.00114 0.00000 0.00118
Al4 0.00087 0.00171 -0.00066
Al5 -0.00059 -0.00193 0.00053
Al6 0.00118 -0.00099 -0.00137
Ti1 -0.00016 0.00273 0.00295
Ti2 0.05643 0.20235 -0.00206
Ti3 0.00072 0.00064 -0.00143
Ti4 -0.00109 -0.00204 -0.00106
Ti5 0.00068 -0.00479 0.00031
Ti6 0.00039 0.00419 -0.00025
Cl1 0.00120 -0.00141 0.00139
Cl2 -0.00073 0.00094 0.00142
Cl3 0.00035 -0.00147 0.00053
Cl4 -0.00011 -0.00109 -0.00137
Cl5 -0.00050 0.00095 -0.00002
Cl6 -0.00012 -0.00027 0.00020
Cl7 -0.00147 -0.00139 -0.00200
Cl8 0.00014 0.00216 0.00146
Cl9 -0.00289 0.00329 0.00180
Cl10 0.01407 -0.00356 0.00065
Cl11 -0.00189 -0.00004 -0.00076
Cl12 -0.00068 0.00171 -0.00218
Cl13 -0.06130 -0.21528 0.00093
Cl14 0.00053 0.00083 -0.00146
Cl15 0.00006 0.00030 0.00052
Cl16 0.00036 -0.00102 0.00069
Cl17 0.00142 -0.00238 -0.00168
Cl18 0.00126 0.00057 0.00007
Cl19 0.00130 0.00084 -0.00011
Cl20 0.00054 -0.00015 0.00099
Cl21 0.00032 0.00068 -0.00049
Cl22 0.00086 0.00190 0.00014
Cl23 0.00042 0.00006 0.00024
Cl24 0.00004 -0.00067 0.00221
Cl25 0.00023 -0.00077 0.00073
Cl26 -0.00011 -0.00008 -0.00003
Cl27 -0.00019 -0.00003 -0.00087
Cl28 0.00037 0.00069 0.00141
Cl29 0.00062 0.00008 0.00006
Cl30 0.00017 -0.00026 0.00008
Cl31 -0.00132 0.00207 -0.00153
Cl32 0.00006 0.00253 -0.00014
Cl33 -0.00084 -0.00064 -0.00032
Cl34 0.00054 0.00079 0.00041
Cl35 -0.00005 -0.00151 -0.00113
Cl36 -0.00127 -0.00128 -0.00013
Br1 0.00040 0.00053 -0.00067
Br2 -0.00387 0.00566 0.01039
Br3 0.00112 -0.00299 0.00289
Br4 -0.00527 0.00523 -0.00996
Br5 0.00031 0.00284 0.00059
Br6 -0.00120 -0.00253 -0.00181
Br7 0.00047 0.00050 0.00053
Br8 0.00220 -0.00016 -0.00221

Cl13 moved by 0.00059 -0.01499 0.00001
Na1 -0.00124 0.00015 0.00076
Na2 -0.00034 -0.00048 0.00042
Al1 0.00099 -0.00037 0.00136
Al2 0.00120 -0.00053 -0.00004
Al3 0.00006 0.00032 -0.00152
Al4 -0.00017 -0.00099 -0.00153
Al5 -0.00172 0.00099 0.00073
Al6 0.00106 0.00150 0.00184
Ti1 0.00070 -0.00196 -0.00161
Ti2 -0.06153 -0.21424 0.00169
Ti3 0.00161 0.00397 -0.00128
Ti4 0.00037 0.00244 0.00091
Ti5 -0.00047 0.00565 0.00076
Ti6 -0.00146 -0.00324 0.00051
Cl1 -0.00006 0.00044 -0.00120
Cl2 0.00039 -0.00076 -0.00139
Cl3 0.00011 0.00217 0.00024
Cl4 -0.00070 -0.00048 -0.00029
Cl5 -0.00043 0.00034 0.00045
Cl6 -0.00027 -0.00014 -0.00088
Cl7 -0.00255 -0.00315 -0.00301
Cl8 -0.00010 0.00149 0.00111
Cl9 -0.00237 0.00260 0.00163
Cl10 -0.01299 0.00296 0.00046
Cl11 0.00049 0.00033 -0.00046
Cl12 -0.00058 0.00129 -0.00212
Cl13 0.06654 0.22691 -0.00108
Cl14 -0.00008 0.00017 -0.00080
Cl15 0.00055 -0.00082 -0.00102
Cl16 -0.00018 0.00128 0.00080
Cl17 0.00157 -0.00295 -0.00186
Cl18 0.00106 -0.00009 0.00010
Cl19 0.00186 -0.00023 0.00012
Cl20 0.00084 -0.00019 0.00070
Cl21 -0.00057 -0.00003 0.00051
Cl22 0.00006 -0.00100 0.00010
Cl23 0.00026 -0.00119 -0.00030
Cl24 -0.00021 0.00022 0.00135
Cl25 0.00034 -0.00058 0.00101
Cl26 0.00003 -0.00052 0.00084
Cl27 0.00056 0.00135 0.00045
Cl28 -0.00102 0.00241 0.00101
Cl29 -0.00059 -0.00021 -0.00008
Cl30 0.00035 0.00018 0.00031
Cl31 -0.00036 -0.00262 -0.00041
Cl32 -0.00176 -0.00322 -0.00018
Cl33 0.00041 0.00046 -0.00196
Cl34 0.00072 -0.00022 -0.00019
Cl35 -0.00023 -0.00062 -0.00104
Cl36 -0.00098 -0.00113 -0.00051
Br1 0.00087 -0.00032 0.00092
Br2 0.00382 -0.00602 -0.00967
Br3 0.00122 -0.00312 0.00297
Br4 0.00374 -0.00576 0.00914
Br5 0.00130 -0.00357 0.00025
Br6 0.00124 0.00146 -0.00009
Br7 0.00127 0.00043 0.00058
Br8 -0.00261 -0.00079 0.00046

Cl13 moved by -0.00102 -0.00151 0.01489
Na1 -0.00130 -0.00026 0.00069
Na2 -0.00007 0.00035 0.00019
Al1 0.00089 -0.00112 0.00104
Al2 -0.00102 0.00126 -0.00095
Al3 -0.00040 0.00042 -0.00045
Al4 0.00034 0.00033 -0.00153
Al5 -0.00128 -0.00021 0.00065
Al6 0.00109 0.00009 -0.00007
Ti1 -0.00011 0.00040 0.00060
Ti2 -0.00866 -0.02528 0.01561
Ti3 0.00117 0.00248 -0.00147
Ti4 -0.00029 0.00050 0.00017
Ti5 -0.00002 0.00119 0.00054
Ti6 -0.00129 -0.00064 -0.00054
Cl1 0.00139 -0.00038 0.00308
Cl2 -0.00095 0.00056 0.00087
Cl3 -0.00033 0.00071 0.00079
Cl4 -0.00044 -0.00088 -0.00076
Cl5 -0.00046 0.00059 0.00028
Cl6 -0.00018 -0.00021 -0.00023
Cl7 -0.00202 -0.00231 -0.00251
Cl8 0.00002 0.00182 0.00133
Cl9 -0.00261 0.00293 0.00171
Cl10 -0.00119 -0.00068 0.00017
Cl11 0.00033 0.00000 -0.00030
Cl12 -0.00061 0.00147 -0.00209
Cl13 0.00936 0.02692 -0.01814
Cl14 0.00018 0.00046 -0.00109
Cl15 0.00036 -0.00037 -0.00043
Cl16 0.00034 0.00013 0.00095
Cl17 0.00148 -0.00266 -0.00172
Cl18 0.00111 0.00016 0.00009
Cl19 0.00165 0.00020 0.00004
Cl20 0.00073 -0.00017 0.00079
Cl21 -0.00023 0.00024 0.00008
Cl22 0.00040 0.00027 0.00011
Cl23 0.00037 -0.00048 0.00001
Cl24 -0.00005 -0.00031 0.00193
Cl25 0.00043 -0.00081 0.00125
Cl26 -0.00002 -0.00038 0.00055
Cl27 0.00024 0.00072 -0.00008
Cl28 -0.00059 0.00187 0.00126
Cl29 -0.00003 -0.00010 -0.00004
Cl30 0.00030 -0.00006 0.00033
Cl31 -0.00076 -0.00012 -0.00054
Cl32 -0.00098 -0.00078 -0.00018
Cl33 -0.00001 0.00001 -0.00142
Cl34 0.00065 0.00020 0.00004
Cl35 -0.00020 -0.00104 -0.00090
Cl36 -0.00116 -0.00113 -0.00028
Br1 0.00075 0.00002 0.00027
Br2 0.00342 0.00390 -0.00329
Br3 0.00119 -0.00310 0.00300
Br4 -0.00279 -0.00498 -0.00132
Br5 0.00090 -0.00179 0.00090
Br6 0.00057 0.00031 0.00139
Br7 0.00094 0.00046 0.00056
Br8 -0.00054 -0.00072 -0.00100

Cl13 moved by 0.00102 0.00151 -0.01489
Na1 -0.00132 -0.00034 0.00084
Na2 -0.00024 0.00036 0.00082
Al1 0.00089 -0.00121 0.00137
Al2 -0.00005 0.00165 -0.00111
Al3 -0.00068 -0.00010 0.00014
Al4 0.00037 0.00039 -0.00065
Al5 -0.00102 -0.00073 0.00061
Al6 0.00115 0.00041 0.00053
Ti1 0.00064 0.00030 0.00073
Ti2 0.00883 0.02766 -0.01646
Ti3 0.00116 0.00212 -0.00126
Ti4 -0.00045 -0.00011 -0.00034
Ti5 0.00022 -0.00036 0.00052
Ti6 0.00026 0.00167 0.00082
Cl1 -0.00022 -0.00059 -0.00272
Cl2 0.00058 -0.00035 -0.00082
Cl3 0.00084 0.00002 -0.00004
Cl4 -0.00037 -0.00070 -0.00090
Cl5 -0.00047 0.00070 0.00014
Cl6 -0.00021 -0.00020 -0.00045
Cl7 -0.00199 -0.00222 -0.00250
Cl8 0.00001 0.00183 0.00125
Cl9 -0.00264 0.00297 0.00171
Cl10 0.00257 -0.00012 0.00095
Cl11 -0.00174 0.00029 -0.00092
Cl12 -0.00066 0.00153 -0.00221
Cl13 -0.00951 -0.02914 0.01842
Cl14 0.00028 0.00054 -0.00117
Cl15 0.00025 -0.00014 -0.00007
Cl16 -0.00014 0.00013 0.00056
Cl17 0.00151 -0.00267 -0.00182
Cl18 0.00122 0.00032 0.00009
Cl19 0.00151 0.00041 -0.00003
Cl20 0.00065 -0.00017 0.00090
Cl21 -0.00002 0.00041 -0.00007
Cl22 0.00052 0.00065 0.00012
Cl23 0.00031 -0.00064 -0.00006
Cl24 -0.00011 -0.00015 0.00164
Cl25 0.00014 -0.00053 0.00047
Cl26 -0.00007 -0.00022 0.00025
Cl27 0.00012 0.00059 -0.00035
Cl28 -0.00005 0.00122 0.00116
Cl29 0.00006 -0.00002 0.00002
Cl30 0.00022 -0.00001 0.00006
Cl31 -0.00093 -0.00050 -0.00144
Cl32 -0.00071 0.00009 -0.00014
Cl33 -0.00043 -0.00020 -0.00086
Cl34 0.00062 0.00038 0.00019
Cl35 -0.00009 -0.00109 -0.00128
Cl36 -0.00109 -0.00128 -0.00035
Br1 0.00052 0.00020 -0.00003
Br2 -0.00354 -0.00425 0.00419
Br3 0.00114 -0.00302 0.00287
Br4 0.00115 0.00441 0.00031
Br5 0.00070 0.00100 -0.00001
Br6 -0.00057 -0.00143 -0.00345
Br7 0.00081 0.00048 0.00054
Br8 0.00007 -0.00023 -0.00073

Cl14 moved by 0.01500 0.00001 0.00001
Na1 -0.00179 -0.00057 0.00191
Na2 -0.00011 0.00047 0.00065
Al1 -0.00091 0.00020 0.00114
Al2 -0.00069 0.00157 -0.00058
Al3 -0.00037 -0.00006 0.00094
Al4 -0.00025 0.00066 -0.00123
Al5 -0.00131 -0.00062 0.00172
Al6 0.00125 0.00054 0.00117
Ti1 -0.00142 -0.00098 0.00199
Ti2 0.00051 0.00005 -0.00057
Ti3 0.14018 0.08053 -0.08989
Ti4 -0.00198 0.00239 -0.00018
Ti5 0.00398 0.00045 0.00027
Ti6 0.00035 -0.00076 -0.00076
Cl1 0.00067 -0.00051 0.00000
Cl2 -0.00011 -0.00001 -0.00038
Cl3 0.00052 0.00128 0.00033
Cl4 -0.00042 -0.00065 -0.00099
Cl5 -0.00045 0.00071 -0.00014
Cl6 -0.00029 -0.00024 -0.00077
Cl7 0.00306 0.00405 0.00350
Cl8 0.00061 0.00172 0.00114
Cl9 0.00434 -0.00241 -0.00276
Cl10 0.00020 -0.00039 0.00050
Cl11 0.00056 0.00070 -0.00078
Cl12 0.00093 0.00014 -0.00050
Cl13 0.00020 -0.00027 -0.00002
Cl14 -0.15042 -0.08086 0.08739
Cl15 0.00052 -0.00050 -0.00067
Cl16 0.00016 0.00009 0.00053
Cl17 0.00224 -0.00295 -0.00210
Cl18 0.00114 0.00026 -0.00007
Cl19 0.00165 0.00037 -0.00024
Cl20 0.00127 -0.00065 0.00171
Cl21 -0.00007 0.00023 -0.00041
Cl22 0.00152 -0.00099 -0.00071
Cl23 0.00027 -0.00081 -0.00045
Cl24 0.00005 -0.00021 0.00163
Cl25 0.00022 -0.00062 0.00097
Cl26 -0.00024 0.00008 -0.00031
Cl27 0.00025 0.00061 -0.00025
Cl28 -0.00090 0.00236 0.00151
Cl29 0.00075 -0.00074 -0.00056
Cl30 0.00042 -0.00006 0.00038
Cl31 -0.00108 -0.00009 -0.00125
Cl32 -0.00109 -0.00117 0.00002
Cl33 -0.00052 -0.00012 -0.00090
Cl34 0.00074 0.00014 -0.00033
Cl35 0.00020 -0.00144 -0.00111
Cl36 -0.00123 -0.00128 -0.00043
Br1 0.00239 0.00208 -0.00058
Br2 -0.00029 0.00007 0.00091
Br3 -0.00650 0.00019 -0.00207
Br4 -0.00082 -0.00021 -0.00055
Br5 0.00334 -0.00127 0.00448
Br6 0.00010 -0.00011 -0.00077
Br7 -0.00140 0.00039 -0.00006
Br8 0.00008 -0.00081 -0.00146

Cl14 moved by -0.01500 -0.00001 -0.00001
Na1 -0.00083 -0.00003 -0.00038
Na2 -0.00019 0.00024 0.00035
Al1 0.00270 -0.00255 0.00128
Al2 -0.00040 0.00133 -0.00149
Al3 -0.00072 0.00039 -0.00125
Al4 0.00095 0.00007 -0.00097
Al5 -0.00099 -0.00032 -0.00044
Al6 0.00099 -0.00004 -0.00070
Ti1 0.00193 0.00169 -0.00070
Ti2 -0.00071 0.00111 0.00004
Ti3 -0.13251 -0.07142 0.08224
Ti4 0.00121 -0.00203 0.00001
Ti5 -0.00379 0.00044 0.00089
Ti6 -0.00140 0.00174 0.00103
Cl1 0.00048 -0.00046 0.00023
Cl2 -0.00023 0.00020 0.00041
Cl3 -0.00002 -0.00053 0.00043
Cl4 -0.00040 -0.00093 -0.00067
Cl5 -0.00047 0.00058 0.00056
Cl6 -0.00011 -0.00017 0.00009
Cl7 -0.00701 -0.00853 -0.00845
Cl8 -0.00058 0.00193 0.00142
Cl9 -0.00948 0.00826 0.00611
Cl10 0.00109 -0.00039 0.00062
Cl11 -0.00192 -0.00041 -0.00045
Cl12 -0.00225 0.00287 -0.00386
Cl13 0.00007 -0.00089 0.00000
Cl14 0.14563 0.07744 -0.08472
Cl15 0.00009 -0.00002 0.00017
Cl16 0.00003 0.00017 0.00098
Cl17 0.00074 -0.00238 -0.00145
Cl18 0.00119 0.00022 0.00024
Cl19 0.00150 0.00024 0.00024
Cl20 0.00010 0.00031 -0.00001
Cl21 -0.00018 0.00041 0.00041
Cl22 -0.00065 0.00195 0.00098
Cl23 0.00042 -0.00031 0.00039
Cl24 -0.00021 -0.00025 0.00195
Cl25 0.00035 -0.00073 0.00077
Cl26 0.00016 -0.00068 0.00112
Cl27 0.00012 0.00071 -0.00017
Cl28 0.00025 0.00074 0.00091
Cl29 -0.00069 0.00061 0.00054
Cl30 0.00009 -0.00001 0.00001
Cl31 -0.00061 -0.00054 -0.00075
Cl32 -0.00062 0.00044 -0.00034
Cl33 0.00010 -0.00006 -0.00139
Cl34 0.00053 0.00043 0.00055
Cl35 -0.00048 -0.00069 -0.00107
Cl36 -0.00101 -0.00112 -0.00020
Br1 -0.00119 -0.00194 0.00085
Br2 0.00018 -0.00034 -0.00002
Br3 0.00866 -0.00632 0.00794
Br4 -0.00079 -0.00025 -0.00043
Br5 -0.00166 0.00039 -0.00357
Br6 -0.00007 -0.00099 -0.00117
Br7 0.00317 0.00054 0.00113
Br8 -0.00055 -0.00014 -0.00026

Cl14 moved by -0.00059 0.01499 -0.00001
Na1 -0.00181 -0.00044 0.00174
Na2 -0.00012 0.00037 0.00058
Al1 -0.00005 -0.00004 0.00110
Al2 -0.00059 0.00145 -0.00078
Al3 -0.00039 -0.00004 0.00061
Al4 0.00000 0.00046 -0.00114
Al5 -0.00120 -0.00046 0.00136
Al6 0.00116 0.00053 0.00074
Ti1 -0.00025 -0.00023 0.00100
Ti2 0.00010 0.00006 -0.00053
Ti3 0.07014 0.06256 -0.04799
Ti4 0.00026 0.00237 -0.00028
Ti5 0.00098 0.00141 0.00152
Ti6 -0.00011 -0.00060 -0.00033
Cl1 0.00062 -0.00047 0.00004
Cl2 -0.00012 0.00004 -0.00020
Cl3 0.00042 0.00097 0.00036
Cl4 -0.00041 -0.00065 -0.00094
Cl5 -0.00043 0.00066 0.00001
Cl6 -0.00023 -0.00026 -0.00058
Cl7 0.00178 0.00137 -0.00155
Cl8 0.00031 0.00168 0.00120
Cl9 -0.00229 -0.00771 0.00168
Cl10 0.00049 -0.00035 0.00054
Cl11 0.00011 0.00141 -0.00127
Cl12 -0.00021 0.00089 -0.00177
Cl13 0.00023 -0.00026 -0.00001
Cl14 -0.07391 -0.06056 0.05085
Cl15 0.00027 -0.00030 -0.00027
Cl16 0.00013 0.00013 0.00064
Cl17 0.00209 -0.00300 -0.00200
Cl18 0.00111 0.00022 -0.00002
Cl19 0.00163 0.00032 -0.00017
Cl20 0.00100 -0.00043 0.00127
Cl21 -0.00009 0.00026 -0.00026
Cl22 0.00014 -0.00071 0.00019
Cl23 0.00029 -0.00079 -0.00033
Cl24 0.00000 -0.00020 0.00167
Cl25 0.00023 -0.00061 0.00086
Cl26 -0.00022 0.00001 -0.00014
Cl27 0.00022 0.00065 -0.00024
Cl28 -0.00071 0.00208 0.00142
Cl29 -0.00114 0.00136 0.00116
Cl30 0.00034 -0.00002 0.00028
Cl31 -0.00104 -0.00005 -0.00152
Cl32 -0.00111 -0.00116 -0.00007
Cl33 -0.00027 -0.00006 -0.00109
Cl34 0.00069 0.00016 -0.00019
Cl35 0.00009 -0.00132 -0.00113
Cl36 -0.00118 -0.00124 -0.00037
Br1 0.00175 0.00137 -0.00035
Br2 -0.00023 0.00001 0.00077
Br3 0.00238 0.00046 -0.00305
Br4 -0.00081 -0.00023 -0.00051
Br5 -0.00016 -0.00054 -0.00111
Br6 0.00025 -0.00044 -0.00078
Br7 0.00005 0.00045 0.00041
Br8 -0.00016 -0.00055 -0.00105

Cl14 moved by 0.00059 -0.01499 0.00001
Na1 -0.00081 -0.00017 -0.00022
Na2 -0.00018 0.00034 0.00042
Al1 0.00183 -0.00229 0.00130
Al2 -0.00050 0.00145 -0.00129
Al3 -0.00069 0.00037 -0.00093
Al4 0.00070 0.00027 -0.00105
Al5 -0.00110 -0.00047 -0.00010
Al6 0.00108 -0.00004 -0.00028
Ti1 0.00081 0.00093 0.00030
Ti2 -0.00030 0.00111 0.00001
Ti3 -0.06619 -0.05811 0.04428
Ti4 -0.00104 -0.00196 0.00015
Ti5 -0.00080 -0.00056 -0.00044
Ti6 -0.00094 0.00163 0.00061
Cl1 0.00054 -0.00050 0.00019
Cl2 -0.00022 0.00016 0.00024
Cl3 0.00006 -0.00024 0.00040
Cl4 -0.00040 -0.00093 -0.00072
Cl5 -0.00050 0.00062 0.00042
Cl6 -0.00016 -0.00015 -0.00009
Cl7 -0.00574 -0.00590 -0.00353
Cl8 -0.00027 0.00197 0.00138
Cl9 -0.00295 0.01354 0.00174
Cl10 0.00079 -0.00043 0.00057
Cl11 -0.00153 -0.00120 0.00009
Cl12 -0.00104 0.00211 -0.00252
Cl13 0.00004 -0.00091 -0.00001
Cl14 0.07268 0.06177 -0.05207
Cl15 0.00034 -0.00022 -0.00024
Cl16 0.00007 0.00013 0.00087
Cl17 0.00090 -0.00232 -0.00154
Cl18 0.00121 0.00025 0.00019
Cl19 0.00153 0.00029 0.00018
Cl20 0.00038 0.00008 0.00043
Cl21 -0.00016 0.00038 0.00027
Cl22 0.00078 0.00162 0.00004
Cl23 0.00040 -0.00032 0.00028
Cl24 -0.00016 -0.00026 0.00191
Cl25 0.00034 -0.00074 0.00087
Cl26 0.00014 -0.00061 0.00095
Cl27 0.00014 0.00066 -0.00019
Cl28 0.00007 0.00100 0.00100
Cl29 0.00118 -0.00143 -0.00114
Cl30 0.00017 -0.00005 0.00011
Cl31 -0.00065 -0.00058 -0.00046
Cl32 -0.00059 0.00047 -0.00025
Cl33 -0.00016 -0.00013 -0.00120
Cl34 0.00058 0.00042 0.00042
Cl35 -0.00037 -0.00081 -0.00104
Cl36 -0.00107 -0.00116 -0.00026
Br1 -0.00052 -0.00119 0.00061
Br2 0.00011 -0.00029 0.00011
Br3 0.00002 -0.00655 0.00884
Br4 -0.00080 -0.00023 -0.00047
Br5 0.00177 -0.00028 0.00200
Br6 -0.00024 -0.00067 -0.00117
Br7 0.00171 0.00048 0.00068
Br8 -0.00031 -0.00039 -0.00066

Cl14 moved by -0.00102 -0.00151 0.01489
Na1 -0.00069 -0.00008 -0.00059
Na2 -0.00013 0.00022 0.00033
Al1 0.00223 -0.00210 0.00097
Al2 -0.00050 0.00133 -0.00157
Al3 -0.00074 0.00037 -0.00140
Al4 0.00083 0.00009 -0.00100
Al5 -0.00109 -0.00038 -0.00059
Al6 0.00097 0.00007 -0.00098
Ti1 0.00118 0.00144 -0.00030
Ti2 -0.00055 0.00118 0.00002
Ti3 -0.09430 -0.05582 0.08114
Ti4 0.00093 -0.00157 0.00026
Ti5 -0.00116 -0.00065 -0.00067
Ti6 -0.00116 0.00161 0.00112
Cl1 0.00051 -0.00048 0.00025
Cl2 -0.00026 0.00020 0.00049
Cl3 0.00001 -0.00041 0.00042
Cl4 -0.00039 -0.00093 -0.00064
Cl5 -0.00052 0.00052 0.00064
Cl6 -0.00008 -0.00022 0.00016
Cl7 -0.00348 -0.00726 -0.01317
Cl8 -0.00031 0.00196 0.00157
Cl9 -0.00793 0.00777 0.00471
Cl10 0.00097 -0.00039 0.00061
Cl11 -0.00151 -0.00102 0.00003
Cl12 -0.00073 0.00196 -0.00191
Cl13 0.00002 -0.00097 -0.00001
Cl14 0.10168 0.06561 -0.08947
Cl15 0.00014 -0.00007 0.00009
Cl16 0.00004 0.00018 0.00100
Cl17 0.00080 -0.00248 -0.00153
Cl18 0.00122 0.00024 0.00026
Cl19 0.00152 0.00025 0.00028
Cl20 0.00019 0.00028 0.00007
Cl21 -0.00019 0.00043 0.00045
Cl22 -0.00005 0.00163 0.00059
Cl23 0.00041 -0.00034 0.00046
Cl24 -0.00017 -0.00027 0.00196
Cl25 0.00030 -0.00068 0.00068
Cl26 0.00022 -0.00074 0.00122
Cl27 0.00013 0.00070 -0.00017
Cl28 0.00019 0.00081 0.00093
Cl29 -0.00072 0.00090 0.00054
Cl30 0.00012 -0.00002 0.00003
Cl31 -0.00052 -0.00073 -0.00019
Cl32 -0.00054 0.00073 -0.00041
Cl33 0.00005 -0.00006 -0.00135
Cl34 0.00055 0.00046 0.00060
Cl35 -0.00044 -0.00073 -0.00107
Cl36 -0.00099 -0.00111 -0.00019
Br1 0.00048 -0.00061 0.00072
Br2 0.00016 -0.00038 -0.00004
Br3 -0.00009 -0.00858 0.01036
Br4 -0.00078 -0.00025 -0.00041
Br5 0.00250 -0.00071 0.00263
Br6 -0.00018 -0.00090 -0.00118
Br7 0.00216 0.00029 0.00380
Br8 -0.00033 -0.00030 -0.00054

Cl14 moved by 0.00102 0.00151 -0.01489
Na1 -0.00194 -0.00052 0.00211
Na2 -0.00017 0.00048 0.00067
Al1 -0.00048 -0.00018 0.00140
Al2 -0.00059 0.00156 -0.00051
Al3 -0.00034 -0.00004 0.00106
Al4 -0.00013 0.00063 -0.00120
Al5 -0.00121 -0.00055 0.00184
Al6 0.00127 0.00044 0.00142
Ti1 -0.00061 -0.00074 0.00162
Ti2 0.00034 -0.00002 -0.00055
Ti3 0.10064 0.06269 -0.08503
Ti4 -0.00167 0.00195 -0.00041
Ti5 0.00132 0.00153 0.00176
Ti6 0.00011 -0.00062 -0.00083
Cl1 0.00064 -0.00049 -0.00001
Cl2 -0.00009 0.00000 -0.00045
Cl3 0.00047 0.00116 0.00034
Cl4 -0.00042 -0.00064 -0.00102
Cl5 -0.00041 0.00076 -0.00019
Cl6 -0.00031 -0.00019 -0.00083
Cl7 -0.00056 0.00277 0.00830
Cl8 0.00035 0.00169 0.00102
Cl9 0.00271 -0.00188 -0.00130
Cl10 0.00032 -0.00039 0.00051
Cl11 0.00010 0.00127 -0.00123
Cl12 -0.00054 0.00101 -0.00238
Cl13 0.00024 -0.00019 -0.00001
Cl14 -0.10535 -0.06704 0.08820
Cl15 0.00047 -0.00045 -0.00059
Cl16 0.00015 0.00009 0.00052
Cl17 0.00220 -0.00286 -0.00201
Cl18 0.00110 0.00024 -0.00009
Cl19 0.00165 0.00035 -0.00027
Cl20 0.00118 -0.00062 0.00161
Cl21 -0.00006 0.00022 -0.00044
Cl22 0.00096 -0.00070 -0.00035
Cl23 0.00027 -0.00078 -0.00051
Cl24 0.00001 -0.00019 0.00162
Cl25 0.00027 -0.00067 0.00105
Cl26 -0.00030 0.00013 -0.00041
Cl27 0.00023 0.00062 -0.00025
Cl28 -0.00084 0.00228 0.00149
Cl29 0.00074 -0.00101 -0.00056
Cl30 0.00039 -0.00006 0.00036
Cl31 -0.00116 0.00009 -0.00178
Cl32 -0.00116 -0.00143 0.00009
Cl33 -0.00047 -0.00012 -0.00094
Cl34 0.00071 0.00012 -0.00037
Cl35 0.00015 -0.00139 -0.00111
Cl36 -0.00125 -0.00129 -0.00044
Br1 0.00078 0.00082 -0.00048
Br2 -0.00028 0.00010 0.00092
Br3 0.00251 0.00261 -0.00465
Br4 -0.00082 -0.00020 -0.00056
Br5 -0.00086 -0.00014 -0.00173
Br6 0.00019 -0.00021 -0.00077
Br7 -0.00037 0.00063 -0.00251
Br8 -0.00013 -0.00064 -0.00118

Cl15 moved by 0.01500 0.00001 0.00001
Na1 -0.00132 -0.00038 0.00103
Na2 -0.00015 0.00040 0.00071
Al1 0.00072 -0.00113 0.00192
Al2 -0.00080 0.00185 -0.00023
Al3 0.00041 -0.00016 0.00047
Al4 0.00037 0.00029 -0.00047
Al5 -0.00140 -0.00143 0.00167
Al6 0.00126 0.00031 0.00046
Ti1 0.00031 0.00109 0.00038
Ti2 -0.00059 0.00088 -0.00026
Ti3 0.00075 0.00269 -0.00074
Ti4 0.04003 -0.03185 -0.05828
Ti5 -0.00055 -0.00100 -0.00016
Ti6 -0.00089 0.00014 0.00026
Cl1 0.00071 -0.00054 -0.00002
Cl2 -0.00018 0.00003 -0.00004
Cl3 0.00009 -0.00007 0.00041
Cl4 -0.00054 -0.00085 -0.00103
Cl5 -0.00038 0.00089 -0.00018
Cl6 -0.00023 -0.00020 -0.00048
Cl7 -0.00200 -0.00251 -0.00276
Cl8 -0.00002 0.00177 0.00109
Cl9 -0.00247 0.00277 0.00162
Cl10 0.00227 0.00037 0.00056
Cl11 -0.00073 0.00012 -0.00057
Cl12 -0.00067 0.00152 -0.00238
Cl13 0.00007 -0.00083 0.00002
Cl14 0.00044 0.00047 -0.00128
Cl15 -0.04218 0.03399 0.06176
Cl16 0.00037 -0.00012 0.00028
Cl17 0.00154 -0.00278 -0.00203
Cl18 0.00097 0.00050 -0.00014
Cl19 0.00174 0.00040 -0.00012
Cl20 -0.00341 0.00481 -0.00117
Cl21 0.00025 0.00040 0.00048
Cl22 -0.00295 -0.00431 0.00310
Cl23 0.00030 -0.00058 -0.00009
Cl24 0.00000 -0.00012 0.00145
Cl25 0.00023 -0.00057 0.00066
Cl26 -0.00021 -0.00015 0.00016
Cl27 0.00013 0.00060 -0.00040
Cl28 -0.00037 0.00162 0.00128
Cl29 0.00395 -0.00313 -0.00587
Cl30 0.00015 0.00010 -0.00010
Cl31 -0.00083 -0.00033 -0.00097
Cl32 0.00090 0.00208 -0.00014
Cl33 0.00015 0.00000 -0.00129
Cl34 0.00053 0.00085 -0.00010
Cl35 -0.00013 -0.00110 -0.00121
Cl36 -0.00122 -0.00139 -0.00042
Br1 0.00073 -0.00009 0.00041
Br2 0.00153 -0.00088 0.00064
Br3 0.00115 -0.00300 0.00274
Br4 0.00020 -0.00073 -0.00046
Br5 0.00059 -0.00021 0.00100
Br6 0.00010 -0.00046 -0.00087
Br7 0.00143 0.00056 0.00056
Br8 -0.00020 -0.00059 -0.00088

Cl15 moved by -0.01500 -0.00001 -0.00001
Na1 -0.00130 -0.00022 0.00049
Na2 -0.00015 0.00030 0.00029
Al1 0.00106 -0.00120 0.00048
Al2 -0.00029 0.00105 -0.00186
Al3 -0.00151 0.00051 -0.00077
Al4 0.00033 0.00044 -0.00174
Al5 -0.00090 0.00052 -0.00042
Al6 0.00097 0.00018 0.00000
Ti1 0.00023 -0.00040 0.00094
Ti2 0.00043 0.00028 -0.00027
Ti3 0.00158 0.00192 -0.00199
Ti4 -0.04137 0.03191 0.05755
Ti5 0.00075 0.00189 0.00124
Ti6 -0.00015 0.00086 0.00002
Cl1 0.00044 -0.00043 0.00025
Cl2 -0.00016 0.00017 0.00008
Cl3 0.00040 0.00082 0.00036
Cl4 -0.00027 -0.00073 -0.00063
Cl5 -0.00055 0.00039 0.00061
Cl6 -0.00016 -0.00021 -0.00019
Cl7 -0.00202 -0.00203 -0.00225
Cl8 0.00005 0.00188 0.00149
Cl9 -0.00279 0.00313 0.00181
Cl10 -0.00097 -0.00112 0.00055
Cl11 -0.00066 0.00017 -0.00065
Cl12 -0.00060 0.00148 -0.00192
Cl13 0.00019 -0.00033 -0.00003
Cl14 0.00001 0.00053 -0.00097
Cl15 0.04340 -0.03414 -0.06156
Cl16 -0.00018 0.00039 0.00125
Cl17 0.00145 -0.00255 -0.00150
Cl18 0.00136 -0.00002 0.00031
Cl19 0.00142 0.00021 0.00013
Cl20 0.00480 -0.00513 0.00291
Cl21 -0.00047 0.00024 -0.00047
Cl22 0.00389 0.00525 -0.00283
Cl23 0.00039 -0.00054 0.00004
Cl24 -0.00016 -0.00034 0.00213
Cl25 0.00033 -0.00078 0.00108
Cl26 0.00013 -0.00046 0.00065
Cl27 0.00023 0.00071 -0.00002
Cl28 -0.00027 0.00147 0.00114
Cl29 -0.00384 0.00290 0.00565
Cl30 0.00037 -0.00018 0.00049
Cl31 -0.00085 -0.00030 -0.00101
Cl32 -0.00268 -0.00287 -0.00017
Cl33 -0.00057 -0.00019 -0.00100
Cl34 0.00074 -0.00028 0.00033
Cl35 -0.00016 -0.00103 -0.00097
Cl36 -0.00103 -0.00101 -0.00020
Br1 0.00054 0.00031 -0.00017
Br2 -0.00172 0.00064 0.00022
Br3 0.00118 -0.00311 0.00312
Br4 -0.00186 0.00030 -0.00051
Br5 0.00102 -0.00063 -0.00012
Br6 -0.00009 -0.00065 -0.00108
Br7 0.00031 0.00037 0.00055
Br8 -0.00026 -0.00035 -0.00084

Cl15 moved by -0.00059 0.01499 -0.00001
Na1 -0.00131 -0.00014 0.00039
Na2 -0.00016 0.00024 0.00022
Al1 0.00108 -0.00118 0.00026
Al2 -0.00029 0.00089 -0.00204
Al3 -0.00162 0.00053 -0.00130
Al4 0.00031 0.00039 -0.00191
Al5 -0.00097 0.00143 -0.00036
Al6 0.00095 0.00003 -0.00009
Ti1 -0.00019 -0.00198 0.00097
Ti2 -0.00072 0.00020 0.00079
Ti3 0.00147 0.00174 -0.00239
Ti4 -0.03363 0.06266 0.08006
Ti5 0.00054 0.00076 0.00137
Ti6 -0.00032 0.00094 0.00013
Cl1 0.00042 -0.00038 0.00028
Cl2 -0.00018 0.00024 0.00012
Cl3 0.00074 0.00361 -0.00041
Cl4 -0.00031 -0.00072 -0.00062
Cl5 -0.00056 0.00029 0.00066
Cl6 -0.00016 -0.00018 -0.00015
Cl7 -0.00193 -0.00188 -0.00218
Cl8 0.00006 0.00189 0.00155
Cl9 -0.00288 0.00322 0.00188
Cl10 0.00225 0.00003 0.00047
Cl11 -0.00042 0.00018 -0.00067
Cl12 -0.00059 0.00147 -0.00183
Cl13 0.00032 0.00000 -0.00006
Cl14 -0.00002 0.00045 -0.00095
Cl15 0.03568 -0.06540 -0.08436
Cl16 -0.00020 0.00109 0.00170
Cl17 0.00144 -0.00254 -0.00144
Cl18 0.00136 -0.00024 0.00041
Cl19 0.00141 0.00004 0.00023
Cl20 0.00596 -0.00746 0.00381
Cl21 0.00013 0.00001 0.00003
Cl22 -0.00030 0.00630 0.00454
Cl23 0.00040 -0.00049 0.00004
Cl24 -0.00018 -0.00035 0.00219
Cl25 0.00033 -0.00079 0.00109
Cl26 0.00019 -0.00054 0.00083
Cl27 0.00026 0.00075 0.00005
Cl28 -0.00019 0.00137 0.00108
Cl29 -0.00719 -0.00128 -0.00116
Cl30 0.00040 -0.00021 0.00056
Cl31 -0.00100 -0.00013 -0.00134
Cl32 -0.00007 -0.00014 -0.00032
Cl33 -0.00055 -0.00020 -0.00095
Cl34 0.00086 0.00074 -0.00073
Cl35 -0.00017 -0.00099 -0.00093
Cl36 -0.00098 -0.00089 -0.00015
Br1 0.00041 0.00059 -0.00052
Br2 -0.00069 -0.00013 -0.00045
Br3 0.00123 -0.00318 0.00326
Br4 -0.00145 0.00021 -0.00075
Br5 0.00099 -0.00045 0.00017
Br6 -0.00008 -0.00067 -0.00108
Br7 0.00051 0.00040 0.00055
Br8 -0.00038 -0.00020 -0.00055

Cl15 moved by 0.00059 -0.01499 0.00001
Na1 -0.00131 -0.00046 0.00113
Na2 -0.00014 0.00046 0.00079
Al1 0.00070 -0.00115 0.00215
Al2 -0.00079 0.00199 -0.00006
Al3 0.00053 -0.00017 0.00098
Al4 0.00040 0.00033 -0.00029
Al5 -0.00134 -0.00233 0.00168
Al6 0.00129 0.00045 0.00055
Ti1 0.00072 0.00263 0.00034
Ti2 0.00052 0.00096 -0.00130
Ti3 0.00086 0.00286 -0.00035
Ti4 0.03383 -0.06239 -0.08254
Ti5 -0.00035 0.00007 -0.00030
Ti6 -0.00073 0.00007 0.00015
Cl1 0.00073 -0.00059 -0.00005
Cl2 -0.00017 -0.00004 -0.00008
Cl3 -0.00024 -0.00274 0.00113
Cl4 -0.00051 -0.00086 -0.00104
Cl5 -0.00037 0.00100 -0.00024
Cl6 -0.00024 -0.00023 -0.00053
Cl7 -0.00208 -0.00265 -0.00282
Cl8 -0.00003 0.00177 0.00103
Cl9 -0.00238 0.00268 0.00155
Cl10 -0.00093 -0.00080 0.00064
Cl11 -0.00096 0.00011 -0.00055
Cl12 -0.00068 0.00153 -0.00247
Cl13 -0.00006 -0.00115 0.00004
Cl14 0.00047 0.00055 -0.00130
Cl15 -0.03596 0.06496 0.08632
Cl16 0.00039 -0.00079 -0.00015
Cl17 0.00155 -0.00279 -0.00210
Cl18 0.00097 0.00070 -0.00024
Cl19 0.00176 0.00056 -0.00022
Cl20 -0.00464 0.00715 -0.00209
Cl21 -0.00038 0.00063 -0.00003
Cl22 0.00127 -0.00551 -0.00449
Cl23 0.00029 -0.00062 -0.00009
Cl24 0.00001 -0.00011 0.00139
Cl25 0.00023 -0.00057 0.00065
Cl26 -0.00027 -0.00007 -0.00002
Cl27 0.00011 0.00056 -0.00047
Cl28 -0.00045 0.00172 0.00134
Cl29 0.00719 0.00116 0.00117
Cl30 0.00012 0.00013 -0.00017
Cl31 -0.00069 -0.00050 -0.00064
Cl32 -0.00164 -0.00055 0.00001
Cl33 0.00012 0.00001 -0.00133
Cl34 0.00041 -0.00021 0.00096
Cl35 -0.00011 -0.00114 -0.00124
Cl36 -0.00126 -0.00150 -0.00048
Br1 0.00086 -0.00036 0.00076
Br2 0.00056 -0.00015 0.00132
Br3 0.00110 -0.00294 0.00261
Br4 -0.00016 -0.00067 -0.00022
Br5 0.00062 -0.00037 0.00074
Br6 0.00010 -0.00044 -0.00087
Br7 0.00124 0.00053 0.00055
Br8 -0.00009 -0.00074 -0.00116

Cl15 moved by -0.00102 -0.00151 0.01489
Na1 -0.00134 -0.00002 -0.00003
Na2 -0.00018 0.00020 -0.00006
Al1 0.00141 -0.00120 -0.00079
Al2 0.00009 0.00055 -0.00293
Al3 -0.00205 0.00007 -0.00274
Al4 0.00029 0.00049 -0.00277
Al5 -0.00033 0.00145 -0.00237
Al6 0.00075 0.00024 -0.00033
Ti1 0.00024 -0.00135 0.00155
Ti2 0.00012 -0.00011 0.00254
Ti3 0.00165 0.00130 -0.00305
Ti4 -0.05555 0.07153 0.15147
Ti5 0.00074 0.00211 0.00230
Ti6 0.00015 0.00139 -0.00047
Cl1 0.00024 -0.00033 0.00043
Cl2 -0.00014 0.00025 0.00013
Cl3 0.00059 0.00057 0.00085
Cl4 -0.00021 -0.00046 -0.00041
Cl5 -0.00068 -0.00003 0.00139
Cl6 -0.00010 -0.00025 0.00005
Cl7 -0.00187 -0.00162 -0.00192
Cl8 0.00009 0.00195 0.00182
Cl9 -0.00304 0.00340 0.00197
Cl10 0.00100 -0.00067 0.00037
Cl11 -0.00069 0.00022 -0.00070
Cl12 -0.00054 0.00143 -0.00152
Cl13 0.00028 0.00014 -0.00010
Cl14 -0.00018 0.00048 -0.00083
Cl15 0.05947 -0.07603 -0.15953
Cl16 -0.00049 0.00105 0.00209
Cl17 0.00138 -0.00236 -0.00105
Cl18 0.00152 -0.00031 0.00201
Cl19 0.00115 0.00006 0.00039
Cl20 0.00284 -0.00273 0.01099
Cl21 0.00121 -0.00012 0.00129
Cl22 0.00567 0.01146 -0.00343
Cl23 0.00045 -0.00059 0.00011
Cl24 -0.00028 -0.00051 0.00261
Cl25 0.00043 -0.00096 0.00147
Cl26 0.00033 -0.00067 0.00135
Cl27 0.00033 0.00083 0.00030
Cl28 -0.00023 0.00138 0.00106
Cl29 -0.01194 -0.00138 -0.00196
Cl30 0.00053 -0.00035 0.00092
Cl31 -0.00102 -0.00010 -0.00143
Cl32 -0.00149 -0.00215 -0.00041
Cl33 -0.00093 -0.00034 -0.00071
Cl34 0.00052 -0.00202 0.00182
Cl35 -0.00019 -0.00094 -0.00076
Cl36 -0.00092 -0.00078 -0.00006
Br1 0.00040 0.00061 -0.00058
Br2 0.00034 -0.00108 -0.00037
Br3 0.00128 -0.00327 0.00349
Br4 -0.00222 0.00082 -0.00143
Br5 0.00135 -0.00071 -0.00055
Br6 -0.00018 -0.00076 -0.00115
Br7 0.00019 0.00050 0.00055
Br8 -0.00021 -0.00028 -0.00093

Cl15 moved by 0.00102 0.00151 -0.01489
Na1 -0.00128 -0.00058 0.00154
Na2 -0.00012 0.00050 0.00106
Al1 0.00038 -0.00112 0.00320
Al2 -0.00117 0.00235 0.00085
Al3 0.00094 0.00025 0.00240
Al4 0.00042 0.00023 0.00057
Al5 -0.00195 -0.00236 0.00360
Al6 0.00149 0.00026 0.00080
Ti1 0.00032 0.00211 -0.00023
Ti2 -0.00030 0.00128 -0.00298
Ti3 0.00067 0.00330 0.00031
Ti4 0.05837 -0.07633 -0.15865
Ti5 -0.00055 -0.00125 -0.00123
Ti6 -0.00120 -0.00039 0.00072
Cl1 0.00091 -0.00064 -0.00020
Cl2 -0.00020 -0.00005 -0.00009
Cl3 -0.00012 0.00013 -0.00009
Cl4 -0.00060 -0.00111 -0.00125
Cl5 -0.00024 0.00131 -0.00095
Cl6 -0.00030 -0.00016 -0.00072
Cl7 -0.00214 -0.00292 -0.00308
Cl8 -0.00005 0.00170 0.00075
Cl9 -0.00222 0.00250 0.00146
Cl10 0.00025 -0.00012 0.00074
Cl11 -0.00071 0.00007 -0.00052
Cl12 -0.00073 0.00157 -0.00278
Cl13 -0.00001 -0.00131 0.00008
Cl14 0.00063 0.00052 -0.00143
Cl15 -0.06242 0.08078 0.16594
Cl16 0.00069 -0.00077 -0.00057
Cl17 0.00161 -0.00297 -0.00249
Cl18 0.00082 0.00078 -0.00176
Cl19 0.00200 0.00054 -0.00038
Cl20 -0.00145 0.00237 -0.00954
Cl21 -0.00143 0.00076 -0.00127
Cl22 -0.00487 -0.01065 0.00379
Cl23 0.00024 -0.00053 -0.00016
Cl24 0.00012 0.00005 0.00097
Cl25 0.00014 -0.00039 0.00028
Cl26 -0.00040 0.00007 -0.00053
Cl27 0.00004 0.00048 -0.00072
Cl28 -0.00042 0.00172 0.00136
Cl29 0.01208 0.00132 0.00203
Cl30 -0.00002 0.00027 -0.00053
Cl31 -0.00066 -0.00053 -0.00056
Cl32 -0.00020 0.00146 0.00009
Cl33 0.00050 0.00015 -0.00157
Cl34 0.00075 0.00253 -0.00157
Cl35 -0.00010 -0.00118 -0.00141
Cl36 -0.00133 -0.00162 -0.00057
Br1 0.00087 -0.00040 0.00084
Br2 -0.00043 0.00078 0.00122
Br3 0.00106 -0.00285 0.00238
Br4 0.00058 -0.00125 0.00042
Br5 0.00025 -0.00013 0.00144
Br6 0.00020 -0.00034 -0.00080
Br7 0.00156 0.00044 0.00055
Br8 -0.00024 -0.00068 -0.00081

Cl16 moved by 0.01500 0.00001 0.00001
Na1 -0.00147 -0.00015 0.00074
Na2 -0.00145 -0.00060 0.00108
Al1 0.00141 -0.00080 0.00149
Al2 0.04319 -0.03844 -0.06730
Al3 -0.00044 0.00182 -0.00022
Al4 0.00099 -0.00010 -0.00035
Al5 -0.00072 0.00006 0.00052
Al6 0.00155 -0.00094 -0.00144
Ti1 -0.00007 -0.00067 0.00135
Ti2 -0.00066 0.00074 -0.00154
Ti3 0.00100 0.00241 -0.00121
Ti4 -0.00072 0.00050 0.00069
Ti5 -0.00022 0.00058 0.00017
Ti6 -0.00069 0.00044 0.00028
Cl1 0.01020 -0.00525 -0.00805
Cl2 0.00302 0.00279 0.00105
Cl3 0.00040 0.00090 0.00005
Cl4 0.00377 -0.00331 0.00184
Cl5 -0.00061 0.00045 0.00039
Cl6 0.00005 -0.00027 -0.00003
Cl7 -0.00201 -0.00230 -0.00253
Cl8 -0.00024 0.00152 0.00103
Cl9 -0.00254 0.00286 0.00166
Cl10 0.00214 -0.00061 0.00022
Cl11 -0.00047 0.00015 -0.00061
Cl12 -0.00072 0.00146 -0.00223
Cl13 0.00070 -0.00028 0.00029
Cl14 0.00029 0.00053 -0.00118
Cl15 0.00058 -0.00054 -0.00086
Cl16 -0.05985 0.04323 0.07151
Cl17 0.00148 -0.00281 -0.00188
Cl18 0.00099 -0.00017 0.00005
Cl19 0.00140 0.00025 0.00006
Cl20 0.00059 -0.00007 0.00064
Cl21 0.00002 0.00012 -0.00019
Cl22 0.00042 0.00030 0.00010
Cl23 0.00020 -0.00052 0.00013
Cl24 -0.00268 -0.00070 0.00133
Cl25 0.00028 -0.00063 0.00078
Cl26 0.00003 -0.00067 0.00069
Cl27 0.00017 0.00097 -0.00039
Cl28 -0.00028 0.00153 0.00120
Cl29 0.00027 -0.00005 -0.00002
Cl30 0.00013 0.00005 0.00008
Cl31 -0.00067 -0.00042 -0.00069
Cl32 -0.00085 -0.00038 -0.00016
Cl33 -0.00012 -0.00005 -0.00120
Cl34 0.00058 0.00021 0.00014
Cl35 -0.00038 -0.00084 -0.00147
Cl36 -0.00367 -0.00009 0.00021
Br1 0.00055 0.00027 -0.00014
Br2 -0.00024 0.00002 0.00075
Br3 0.00118 -0.00307 0.00293
Br4 0.00279 0.00128 0.00094
Br5 0.00077 -0.00038 0.00051
Br6 0.00004 -0.00055 -0.00098
Br7 0.00108 0.00046 0.00055
Br8 -0.00048 -0.00028 -0.00080

Cl16 moved by -0.01500 -0.00001 -0.00001
Na1 -0.00115 -0.00045 0.00078
Na2 0.00114 0.00130 -0.00008
Al1 0.00037 -0.00153 0.00092
Al2 -0.04368 0.04211 0.06648
Al3 -0.00063 -0.00147 -0.00011
Al4 -0.00033 0.00080 -0.00183
Al5 -0.00158 -0.00099 0.00074
Al6 0.00075 0.00143 0.00188
Ti1 0.00061 0.00133 -0.00003
Ti2 0.00041 0.00040 0.00099
Ti3 0.00133 0.00220 -0.00152
Ti4 -0.00002 -0.00010 -0.00083
Ti5 0.00041 0.00028 0.00091
Ti6 -0.00036 0.00056 0.00000
Cl1 -0.00921 0.00439 0.00843
Cl2 -0.00327 -0.00250 -0.00098
Cl3 0.00009 -0.00014 0.00070
Cl4 -0.00444 0.00165 -0.00340
Cl5 -0.00031 0.00083 0.00004
Cl6 -0.00045 -0.00014 -0.00065
Cl7 -0.00200 -0.00224 -0.00247
Cl8 0.00027 0.00213 0.00155
Cl9 -0.00272 0.00304 0.00177
Cl10 -0.00081 -0.00019 0.00087
Cl11 -0.00092 0.00013 -0.00061
Cl12 -0.00055 0.00154 -0.00208
Cl13 -0.00046 -0.00087 -0.00032
Cl14 0.00016 0.00047 -0.00108
Cl15 0.00003 0.00002 0.00034
Cl16 0.05947 -0.04369 -0.07134
Cl17 0.00151 -0.00252 -0.00166
Cl18 0.00133 0.00065 0.00012
Cl19 0.00176 0.00036 -0.00005
Cl20 0.00078 -0.00027 0.00105
Cl21 -0.00026 0.00052 0.00020
Cl22 0.00050 0.00060 0.00014
Cl23 0.00047 -0.00060 -0.00018
Cl24 0.00256 0.00025 0.00214
Cl25 0.00028 -0.00072 0.00095
Cl26 -0.00012 0.00006 0.00012
Cl27 0.00021 0.00035 -0.00003
Cl28 -0.00036 0.00156 0.00122
Cl29 -0.00024 -0.00007 0.00000
Cl30 0.00039 -0.00011 0.00030
Cl31 -0.00101 -0.00021 -0.00129
Cl32 -0.00085 -0.00033 -0.00016
Cl33 -0.00031 -0.00013 -0.00108
Cl34 0.00068 0.00036 0.00009
Cl35 0.00010 -0.00129 -0.00070
Cl36 0.00140 -0.00238 -0.00088
Br1 0.00072 -0.00005 0.00038
Br2 0.00013 -0.00030 0.00014
Br3 0.00115 -0.00304 0.00293
Br4 -0.00450 -0.00182 -0.00192
Br5 0.00084 -0.00045 0.00039
Br6 -0.00002 -0.00056 -0.00096
Br7 0.00067 0.00047 0.00055
Br8 0.00001 -0.00067 -0.00090

Cl16 moved by -0.00059 0.01499 -0.00001
Na1 -0.00133 -0.00081 0.00065
Na2 0.00041 0.00145 0.00025
Al1 0.00083 -0.00206 0.00050
Al2 -0.04353 0.06337 0.08491
Al3 0.00037 -0.00125 0.00039
Al4 0.00045 0.00118 -0.00111
Al5 -0.00161 -0.00289 0.00071
Al6 -0.00447 -0.00017 0.00036
Ti1 -0.00002 0.00355 0.00099
Ti2 0.00006 0.00255 -0.00182
Ti3 0.00117 0.00199 -0.00182
Ti4 -0.00019 -0.00054 -0.00092
Ti5 0.00010 -0.00035 0.00127
Ti6 -0.00046 0.00074 -0.00024
Cl1 -0.00469 -0.00151 0.00416
Cl2 0.00239 0.00078 -0.00058
Cl3 -0.00021 -0.00097 0.00092
Cl4 -0.00299 -0.00005 -0.00256
Cl5 -0.00043 0.00137 -0.00023
Cl6 0.00049 -0.00061 0.00022
Cl7 -0.00188 -0.00208 -0.00233
Cl8 0.00002 0.00222 0.00161
Cl9 -0.00276 0.00310 0.00183
Cl10 0.00010 -0.00045 0.00070
Cl11 -0.00054 0.00007 -0.00052
Cl12 -0.00064 0.00166 -0.00193
Cl13 -0.00023 -0.00174 -0.00016
Cl14 0.00018 0.00050 -0.00109
Cl15 0.00004 0.00066 0.00074
Cl16 0.04663 -0.07630 -0.09180
Cl17 0.00140 -0.00237 -0.00160
Cl18 0.00134 0.00233 -0.00021
Cl19 0.00172 0.00063 -0.00010
Cl20 0.00077 -0.00025 0.00105
Cl21 -0.00021 0.00070 0.00008
Cl22 0.00058 0.00091 0.00014
Cl23 0.00123 0.00041 0.00000
Cl24 -0.00046 -0.00244 0.00075
Cl25 0.00033 -0.00079 0.00104
Cl26 -0.00028 0.00014 0.00000
Cl27 0.00004 0.00020 -0.00036
Cl28 -0.00033 0.00154 0.00126
Cl29 -0.00012 -0.00004 0.00000
Cl30 0.00026 -0.00022 0.00034
Cl31 -0.00102 -0.00001 -0.00157
Cl32 -0.00071 0.00011 -0.00018
Cl33 -0.00032 -0.00018 -0.00102
Cl34 0.00056 0.00089 0.00025
Cl35 0.00004 -0.00142 -0.00091
Cl36 0.00211 0.00873 0.00717
Br1 0.00067 -0.00003 0.00011
Br2 -0.00025 0.00008 0.00090
Br3 0.00118 -0.00310 0.00305
Br4 0.00204 0.00027 0.00085
Br5 0.00087 -0.00049 0.00033
Br6 0.00000 -0.00059 -0.00096
Br7 0.00087 0.00046 0.00056
Br8 0.00042 0.00114 -0.00410

Cl16 moved by 0.00059 -0.01499 0.00001
Na1 -0.00129 0.00020 0.00087
Na2 -0.00072 -0.00075 0.00076
Al1 0.00096 -0.00026 0.00190
Al2 0.04109 -0.06027 -0.08409
Al3 -0.00147 0.00158 -0.00072
Al4 0.00021 -0.00048 -0.00106
Al5 -0.00067 0.00198 0.00056
Al6 0.00668 0.00071 0.00013
Ti1 0.00057 -0.00287 0.00029
Ti2 -0.00028 -0.00143 0.00130
Ti3 0.00116 0.00262 -0.00091
Ti4 -0.00055 0.00095 0.00079
Ti5 0.00009 0.00122 -0.00020
Ti6 -0.00059 0.00025 0.00052
Cl1 0.00585 0.00049 -0.00394
Cl2 -0.00270 -0.00059 0.00061
Cl3 0.00070 0.00174 -0.00015
Cl4 0.00221 -0.00151 0.00092
Cl5 -0.00050 -0.00009 0.00067
Cl6 -0.00088 0.00019 -0.00089
Cl7 -0.00214 -0.00245 -0.00268
Cl8 0.00001 0.00143 0.00097
Cl9 -0.00249 0.00279 0.00160
Cl10 0.00120 -0.00032 0.00041
Cl11 -0.00085 0.00022 -0.00070
Cl12 -0.00063 0.00134 -0.00237
Cl13 0.00051 0.00061 0.00015
Cl14 0.00027 0.00050 -0.00117
Cl15 0.00058 -0.00122 -0.00129
Cl16 -0.04513 0.07620 0.09038
Cl17 0.00159 -0.00296 -0.00194
Cl18 0.00099 -0.00193 0.00041
Cl19 0.00143 -0.00002 0.00011
Cl20 0.00061 -0.00008 0.00064
Cl21 -0.00003 -0.00005 -0.00008
Cl22 0.00033 -0.00001 0.00010
Cl23 -0.00054 -0.00153 -0.00005
Cl24 0.00032 0.00199 0.00272
Cl25 0.00024 -0.00056 0.00069
Cl26 0.00020 -0.00074 0.00081
Cl27 0.00033 0.00112 -0.00006
Cl28 -0.00031 0.00155 0.00116
Cl29 0.00015 -0.00008 -0.00002
Cl30 0.00025 0.00015 0.00003
Cl31 -0.00066 -0.00063 -0.00040
Cl32 -0.00099 -0.00082 -0.00014
Cl33 -0.00010 -0.00001 -0.00127
Cl34 0.00070 -0.00032 -0.00003
Cl35 -0.00031 -0.00070 -0.00127
Cl36 -0.00432 -0.01093 -0.00763
Br1 0.00060 0.00025 0.00013
Br2 0.00013 -0.00036 -0.00002
Br3 0.00115 -0.00302 0.00282
Br4 -0.00370 -0.00073 -0.00184
Br5 0.00074 -0.00035 0.00057
Br6 0.00002 -0.00052 -0.00098
Br7 0.00089 0.00047 0.00055
Br8 -0.00089 -0.00199 0.00232

Cl16 moved by -0.00102 -0.00151 0.01489
Na1 -0.00125 -0.00049 0.00073
Na2 0.00061 0.00091 0.00035
Al1 0.00074 -0.00174 0.00063
Al2 -0.06850 0.08273 0.14415
Al3 -0.00035 0.00010 0.00126
Al4 0.00615 0.00369 -0.00492
Al5 -0.00108 -0.00086 0.00140
Al6 -0.00230 0.00002 0.00239
Ti1 0.00096 0.00106 -0.00177
Ti2 0.00035 -0.00024 -0.00034
Ti3 0.00136 0.00205 -0.00241
Ti4 0.00014 -0.00037 -0.00174
Ti5 0.00024 0.00016 0.00123
Ti6 -0.00063 0.00088 -0.00175
Cl1 -0.00532 0.00265 0.00165
Cl2 -0.00009 -0.00073 -0.00180
Cl3 0.00009 -0.00042 0.00212
Cl4 0.00144 -0.00224 -0.00056
Cl5 -0.00047 0.00091 -0.00001
Cl6 0.00016 0.00000 -0.00066
Cl7 -0.00182 -0.00203 -0.00222
Cl8 0.00009 0.00217 0.00155
Cl9 -0.00289 0.00323 0.00195
Cl10 -0.00069 -0.00031 0.00074
Cl11 -0.00118 0.00011 -0.00054
Cl12 -0.00060 0.00162 -0.00192
Cl13 0.00089 -0.00050 0.00023
Cl14 0.00000 0.00038 -0.00092
Cl15 -0.00017 0.00056 0.00107
Cl16 0.07297 -0.08594 -0.16704
Cl17 0.00144 -0.00249 -0.00160
Cl18 0.00124 -0.00020 0.00034
Cl19 0.00162 0.00039 -0.00020
Cl20 0.00092 -0.00045 0.00144
Cl21 -0.00006 0.00036 -0.00043
Cl22 0.00052 0.00071 0.00015
Cl23 0.00088 -0.00012 -0.00025
Cl24 -0.00424 -0.00151 0.01913
Cl25 0.00056 -0.00117 0.00188
Cl26 -0.00013 -0.00025 0.00011
Cl27 -0.00082 -0.00019 -0.00034
Cl28 -0.00042 0.00159 0.00138
Cl29 -0.00035 -0.00005 0.00003
Cl30 0.00000 -0.00125 0.00189
Cl31 -0.00103 -0.00010 -0.00149
Cl32 -0.00080 -0.00018 -0.00019
Cl33 -0.00056 -0.00030 -0.00078
Cl34 0.00067 0.00037 -0.00025
Cl35 -0.00132 -0.00076 -0.00032
Cl36 0.00051 0.00420 0.00088
Br1 0.00099 -0.00041 0.00117
Br2 -0.00025 0.00011 0.00094
Br3 0.00124 -0.00319 0.00321
Br4 -0.00084 0.00001 -0.00129
Br5 0.00088 -0.00053 0.00033
Br6 0.00019 -0.00029 -0.00069
Br7 0.00077 0.00048 0.00055
Br8 -0.00046 -0.00214 0.00160

Cl16 moved by 0.00102 0.00151 -0.01489
Na1 -0.00137 -0.00012 0.00079
Na2 -0.00091 -0.00020 0.00067
Al1 0.00104 -0.00059 0.00179
Al2 0.06337 -0.07436 -0.13998
Al3 -0.00071 0.00019 -0.00158
Al4 -0.00538 -0.00294 0.00272
Al5 -0.00123 -0.00010 -0.00014
Al6 0.00456 0.00049 -0.00191
Ti1 -0.00042 -0.00038 0.00310
Ti2 -0.00057 0.00143 -0.00022
Ti3 0.00097 0.00256 -0.00031
Ti4 -0.00088 0.00077 0.00160
Ti5 -0.00005 0.00070 -0.00017
Ti6 -0.00043 0.00013 0.00204
Cl1 0.00647 -0.00360 -0.00148
Cl2 -0.00029 0.00091 0.00184
Cl3 0.00040 0.00119 -0.00142
Cl4 -0.00225 0.00067 -0.00112
Cl5 -0.00045 0.00038 0.00044
Cl6 -0.00056 -0.00041 -0.00002
Cl7 -0.00219 -0.00251 -0.00278
Cl8 -0.00005 0.00148 0.00102
Cl9 -0.00236 0.00267 0.00148
Cl10 0.00202 -0.00048 0.00037
Cl11 -0.00019 0.00018 -0.00068
Cl12 -0.00067 0.00138 -0.00238
Cl13 -0.00064 -0.00065 -0.00025
Cl14 0.00045 0.00062 -0.00134
Cl15 0.00078 -0.00110 -0.00159
Cl16 -0.06873 0.08066 0.16213
Cl17 0.00155 -0.00284 -0.00194
Cl18 0.00109 0.00068 -0.00016
Cl19 0.00154 0.00022 0.00021
Cl20 0.00045 0.00011 0.00026
Cl21 -0.00020 0.00029 0.00045
Cl22 0.00040 0.00019 0.00008
Cl23 -0.00019 -0.00101 0.00020
Cl24 0.00402 0.00106 -0.01511
Cl25 0.00000 -0.00018 -0.00015
Cl26 0.00004 -0.00035 0.00069
Cl27 0.00118 0.00150 -0.00010
Cl28 -0.00022 0.00150 0.00104
Cl29 0.00038 -0.00007 -0.00004
Cl30 0.00051 0.00117 -0.00149
Cl31 -0.00065 -0.00054 -0.00048
Cl32 -0.00091 -0.00052 -0.00013
Cl33 0.00014 0.00011 -0.00151
Cl34 0.00059 0.00021 0.00048
Cl35 0.00103 -0.00136 -0.00186
Cl36 -0.00277 -0.00660 -0.00155
Br1 0.00027 0.00063 -0.00094
Br2 0.00013 -0.00038 -0.00006
Br3 0.00109 -0.00292 0.00265
Br4 -0.00073 -0.00047 0.00035
Br5 0.00073 -0.00030 0.00056
Br6 -0.00017 -0.00082 -0.00125
Br7 0.00098 0.00045 0.00055
Br8 -0.00001 0.00126 -0.00335

Cl17 moved by 0.01500 0.00001 0.00001
Na1 0.00251 0.00062 0.00384
Na2 -0.00015 0.00055 0.00040
Al1 0.05677 -0.06653 -0.03068
Al2 -0.00023 0.00196 -0.00099
Al3 -0.00148 0.00009 -0.00088
Al4 0.00070 0.00112 -0.00118
Al5 0.00251 -0.00372 0.00530
Al6 0.00071 0.00055 0.00036
Ti1 -0.00006 0.00065 0.00052
Ti2 -0.00019 0.00072 0.00005
Ti3 -0.00057 -0.00024 0.00093
Ti4 -0.00062 -0.00001 0.00011
Ti5 0.00005 0.00032 0.00097
Ti6 -0.00139 0.00148 0.00040
Cl1 0.00046 -0.00053 0.00014
Cl2 -0.00010 0.00001 -0.00007
Cl3 0.00020 0.00019 0.00037
Cl4 -0.00029 -0.00081 -0.00071
Cl5 0.00780 0.00052 -0.01268
Cl6 -0.00008 -0.00034 -0.00025
Cl7 -0.00108 -0.00184 -0.00402
Cl8 -0.00410 0.00361 0.00262
Cl9 -0.00238 0.00430 0.00140
Cl10 0.00071 -0.00039 0.00054
Cl11 -0.00045 0.00015 -0.00063
Cl12 0.00406 -0.00768 -0.00185
Cl13 0.00011 -0.00065 -0.00003
Cl14 0.00097 0.00112 -0.00172
Cl15 0.00035 -0.00031 -0.00037
Cl16 0.00008 0.00004 0.00069
Cl17 -0.07496 0.07295 0.03653
Cl18 0.00159 0.00104 -0.00011
Cl19 -0.00031 0.00058 0.00031
Cl20 0.00099 0.00024 0.00167
Cl21 0.00000 0.00038 0.00009
Cl22 0.00048 0.00063 0.00009
Cl23 0.00082 -0.00057 0.00001
Cl24 -0.00024 -0.00040 0.00194
Cl25 0.00041 -0.00090 0.00131
Cl26 0.00061 -0.00058 0.00106
Cl27 0.00006 0.00037 -0.00026
Cl28 0.00194 -0.00194 -0.00038
Cl29 0.00021 -0.00003 -0.00003
Cl30 0.00021 -0.00026 0.00031
Cl31 -0.00092 -0.00022 -0.00118
Cl32 -0.00086 -0.00028 -0.00022
Cl33 0.00008 0.00007 -0.00137
Cl34 0.00037 0.00038 -0.00116
Cl35 -0.00020 -0.00134 -0.00113
Cl36 -0.00114 -0.00143 -0.00034
Br1 0.00077 0.00006 0.00030
Br2 0.00002 -0.00021 0.00026
Br3 0.00468 -0.00201 0.00155
Br4 -0.00083 -0.00018 -0.00058
Br5 0.00087 -0.00047 0.00025
Br6 -0.00017 -0.00080 -0.00116
Br7 0.00093 0.00048 0.00055
Br8 -0.00021 -0.00049 -0.00090

Cl17 moved by -0.01500 -0.00001 -0.00001
Na1 -0.00541 -0.00129 -0.00266
Na2 -0.00015 0.00015 0.00061
Al1 -0.05431 0.06155 0.03172
Al2 -0.00085 0.00093 -0.00109
Al3 0.00041 0.00023 0.00058
Al4 0.00000 -0.00040 -0.00102
Al5 -0.00477 0.00278 -0.00404
Al6 0.00152 -0.00004 0.00010
Ti1 0.00061 0.00004 0.00079
Ti2 -0.00001 0.00045 -0.00058
Ti3 0.00290 0.00490 -0.00370
Ti4 -0.00010 0.00040 -0.00026
Ti5 0.00014 0.00055 0.00010
Ti6 0.00035 -0.00050 -0.00014
Cl1 0.00069 -0.00043 0.00009
Cl2 -0.00024 0.00019 0.00011
Cl3 0.00029 0.00056 0.00039
Cl4 -0.00053 -0.00076 -0.00095
Cl5 -0.00857 0.00073 0.01287
Cl6 -0.00031 -0.00007 -0.00043
Cl7 -0.00294 -0.00270 -0.00094
Cl8 0.00414 0.00016 0.00005
Cl9 -0.00286 0.00157 0.00203
Cl10 0.00057 -0.00039 0.00057
Cl11 -0.00094 0.00013 -0.00059
Cl12 -0.00533 0.01057 -0.00244
Cl13 0.00016 -0.00050 0.00001
Cl14 -0.00053 -0.00012 -0.00053
Cl15 0.00026 -0.00021 -0.00014
Cl16 0.00012 0.00022 0.00083
Cl17 0.07754 -0.07556 -0.03833
Cl18 0.00072 -0.00056 0.00028
Cl19 0.00347 0.00002 -0.00028
Cl20 0.00038 -0.00057 0.00003
Cl21 -0.00025 0.00027 -0.00009
Cl22 0.00043 0.00028 0.00014
Cl23 -0.00013 -0.00055 -0.00006
Cl24 0.00007 -0.00005 0.00163
Cl25 0.00016 -0.00045 0.00041
Cl26 -0.00070 -0.00002 -0.00026
Cl27 0.00031 0.00094 -0.00016
Cl28 -0.00262 0.00512 0.00284
Cl29 -0.00019 -0.00009 0.00001
Cl30 0.00031 0.00018 0.00008
Cl31 -0.00076 -0.00041 -0.00079
Cl32 -0.00084 -0.00043 -0.00010
Cl33 -0.00051 -0.00026 -0.00091
Cl34 0.00089 0.00019 0.00138
Cl35 -0.00008 -0.00078 -0.00104
Cl36 -0.00111 -0.00097 -0.00029
Br1 0.00049 0.00016 -0.00005
Br2 -0.00013 -0.00006 0.00062
Br3 -0.00249 -0.00415 0.00436
Br4 -0.00077 -0.00027 -0.00039
Br5 0.00074 -0.00036 0.00065
Br6 0.00020 -0.00029 -0.00078
Br7 0.00082 0.00045 0.00056
Br8 -0.00026 -0.00046 -0.00082

Cl17 moved by -0.00059 0.01499 -0.00001
Na1 0.00044 0.00342 0.00415
Na2 -0.00020 -0.00048 0.00068
Al1 -0.06365 0.10979 0.05271
Al2 0.00004 0.00013 -0.00114
Al3 -0.00035 -0.00020 0.00075
Al4 0.00029 -0.00217 -0.00081
Al5 -0.00303 0.00164 -0.00012
Al6 0.00117 0.00021 -0.00045
Ti1 0.00051 -0.00036 0.00084
Ti2 -0.00005 0.00010 -0.00063
Ti3 0.00102 0.00627 -0.00037
Ti4 -0.00077 0.00161 -0.00139
Ti5 -0.00009 0.00128 -0.00020
Ti6 0.00056 -0.00147 -0.00039
Cl1 0.00024 0.00016 0.00022
Cl2 -0.00026 0.00026 0.00033
Cl3 0.00037 0.00081 0.00040
Cl4 -0.00041 -0.00048 -0.00094
Cl5 -0.00183 -0.00209 0.00277
Cl6 -0.00010 0.00003 -0.00022
Cl7 -0.00270 -0.00339 -0.00341
Cl8 -0.00003 0.01121 0.01274
Cl9 -0.00071 0.00288 0.00036
Cl10 0.00060 -0.00038 0.00058
Cl11 -0.00089 0.00017 -0.00058
Cl12 -0.00877 0.00848 -0.00255
Cl13 0.00022 -0.00029 0.00003
Cl14 -0.00008 0.00013 -0.00097
Cl15 0.00019 -0.00014 0.00006
Cl16 -0.00005 0.00043 0.00096
Cl17 0.07655 -0.13737 -0.07054
Cl18 0.00108 -0.00016 0.00013
Cl19 0.00249 -0.00025 -0.00121
Cl20 0.00139 -0.00080 0.00243
Cl21 -0.00011 0.00025 -0.00021
Cl22 0.00026 -0.00027 0.00010
Cl23 0.00046 -0.00081 0.00010
Cl24 0.00006 0.00027 0.00132
Cl25 0.00010 -0.00027 0.00015
Cl26 -0.00040 -0.00009 -0.00021
Cl27 0.00030 0.00157 -0.00008
Cl28 -0.00426 0.00659 0.00366
Cl29 0.00030 -0.00010 -0.00001
Cl30 0.00008 0.00069 -0.00010
Cl31 -0.00056 -0.00074 -0.00034
Cl32 -0.00099 -0.00079 -0.00017
Cl33 -0.00053 -0.00027 -0.00089
Cl34 0.00084 -0.00001 0.00031
Cl35 -0.00039 -0.00011 -0.00099
Cl36 -0.00124 -0.00089 -0.00027
Br1 0.00049 0.00022 -0.00013
Br2 -0.00012 -0.00002 0.00067
Br3 0.00143 -0.00366 0.00344
Br4 -0.00080 -0.00023 -0.00042
Br5 0.00074 -0.00040 0.00059
Br6 0.00046 0.00004 -0.00053
Br7 0.00099 0.00046 0.00055
Br8 -0.00026 -0.00042 -0.00078

Cl17 moved by 0.00059 -0.01499 0.00001
Na1 -0.00306 -0.00397 -0.00264
Na2 -0.00010 0.00118 0.00033
Al1 0.07020 -0.11721 -0.05401
Al2 -0.00113 0.00276 -0.00093
Al3 -0.00073 0.00053 -0.00107
Al4 0.00042 0.00287 -0.00138
Al5 0.00072 -0.00254 0.00135
Al6 0.00107 0.00028 0.00092
Ti1 0.00003 0.00105 0.00047
Ti2 -0.00015 0.00106 0.00010
Ti3 0.00126 -0.00172 -0.00231
Ti4 0.00004 -0.00120 0.00122
Ti5 0.00028 -0.00041 0.00127
Ti6 -0.00159 0.00245 0.00065
Cl1 0.00091 -0.00113 0.00001
Cl2 -0.00009 -0.00006 -0.00029
Cl3 0.00012 -0.00006 0.00036
Cl4 -0.00040 -0.00110 -0.00072
Cl5 0.00084 0.00339 -0.00226
Cl6 -0.00029 -0.00044 -0.00046
Cl7 -0.00130 -0.00114 -0.00162
Cl8 0.00006 -0.00769 -0.01039
Cl9 -0.00456 0.00299 0.00308
Cl10 0.00069 -0.00040 0.00053
Cl11 -0.00049 0.00012 -0.00063
Cl12 0.00765 -0.00557 -0.00174
Cl13 0.00005 -0.00087 -0.00005
Cl14 0.00055 0.00088 -0.00129
Cl15 0.00042 -0.00038 -0.00056
Cl16 0.00025 -0.00016 0.00056
Cl17 -0.07824 0.13718 0.07075
Cl18 0.00124 0.00063 0.00004
Cl19 0.00067 0.00085 0.00123
Cl20 -0.00001 0.00045 -0.00072
Cl21 -0.00014 0.00039 0.00022
Cl22 0.00066 0.00116 0.00014
Cl23 0.00023 -0.00029 -0.00015
Cl24 -0.00022 -0.00073 0.00224
Cl25 0.00047 -0.00107 0.00157
Cl26 0.00032 -0.00051 0.00101
Cl27 0.00007 -0.00024 -0.00034
Cl28 0.00348 -0.00334 -0.00115
Cl29 -0.00027 -0.00002 -0.00001
Cl30 0.00043 -0.00076 0.00048
Cl31 -0.00113 0.00011 -0.00164
Cl32 -0.00071 0.00009 -0.00015
Cl33 0.00009 0.00007 -0.00139
Cl34 0.00042 0.00059 -0.00007
Cl35 0.00010 -0.00201 -0.00118
Cl36 -0.00101 -0.00151 -0.00036
Br1 0.00078 0.00001 0.00037
Br2 0.00001 -0.00026 0.00021
Br3 0.00094 -0.00245 0.00241
Br4 -0.00080 -0.00023 -0.00055
Br5 0.00087 -0.00044 0.00030
Br6 -0.00043 -0.00113 -0.00141
Br7 0.00076 0.00047 0.00055
Br8 -0.00021 -0.00053 -0.00094

Cl17 moved by -0.00102 -0.00151 0.01489
Na1 0.00225 0.00223 0.00800
Na2 -0.00023 0.00011 0.00082
Al1 -0.02938 0.04564 0.04129
Al2 -0.00010 0.00069 -0.00103
Al3 0.00009 0.00057 -0.00022
Al4 0.00045 0.00001 -0.00018
Al5 -0.00013 0.00129 -0.00259
Al6 0.00113 -0.00075 0.00028
Ti1 0.00028 0.00023 -0.00003
Ti2 -0.00015 0.00047 -0.00119
Ti3 0.00370 0.00382 -0.00183
Ti4 -0.00070 0.00083 -0.00201
Ti5 -0.00009 0.00059 -0.00096
Ti6 -0.00002 -0.00027 0.00028
Cl1 0.00031 -0.00005 0.00021
Cl2 -0.00023 0.00031 0.00021
Cl3 0.00028 0.00046 0.00041
Cl4 -0.00054 -0.00098 -0.00087
Cl5 -0.00908 0.00179 0.00674
Cl6 -0.00012 0.00009 -0.00066
Cl7 -0.00395 -0.00322 -0.00017
Cl8 -0.00018 0.01233 0.00575
Cl9 -0.00317 0.00173 0.00216
Cl10 0.00069 -0.00038 0.00060
Cl11 -0.00070 0.00014 -0.00057
Cl12 0.00219 -0.00189 -0.00499
Cl13 0.00015 -0.00051 0.00005
Cl14 -0.00012 0.00025 -0.00090
Cl15 0.00005 0.00005 0.00046
Cl16 0.00000 0.00027 0.00092
Cl17 0.03634 -0.06237 -0.06223
Cl18 0.00057 -0.00039 0.00021
Cl19 0.00101 -0.00053 0.00307
Cl20 0.00183 -0.00022 0.00346
Cl21 -0.00018 0.00024 0.00013
Cl22 0.00035 0.00017 0.00015
Cl23 0.00035 0.00001 0.00012
Cl24 -0.00005 0.00000 0.00142
Cl25 0.00015 -0.00044 0.00033
Cl26 -0.00019 -0.00049 0.00018
Cl27 0.00011 0.00070 -0.00049
Cl28 -0.00187 0.00373 0.00185
Cl29 0.00021 -0.00006 0.00006
Cl30 0.00014 0.00020 -0.00015
Cl31 -0.00055 -0.00068 -0.00026
Cl32 -0.00083 -0.00039 0.00003
Cl33 -0.00030 -0.00016 -0.00107
Cl34 0.00036 0.00043 0.00109
Cl35 -0.00020 -0.00099 -0.00129
Cl36 -0.00114 -0.00094 -0.00033
Br1 0.00072 0.00001 0.00038
Br2 -0.00021 0.00005 0.00085
Br3 -0.00005 -0.00293 0.00241
Br4 -0.00063 -0.00038 -0.00009
Br5 0.00062 -0.00019 0.00101
Br6 0.00015 -0.00040 -0.00087
Br7 0.00097 0.00046 0.00058
Br8 -0.00037 -0.00031 -0.00053

Cl17 moved by 0.00102 0.00151 -0.01489
Na1 -0.00519 -0.00292 -0.00670
Na2 -0.00007 0.00060 0.00019
Al1 0.03165 -0.04887 -0.03843
Al2 -0.00099 0.00221 -0.00105
Al3 -0.00117 -0.00023 -0.00011
Al4 0.00026 0.00071 -0.00201
Al5 -0.00217 -0.00222 0.00382
Al6 0.00111 0.00124 0.00018
Ti1 0.00026 0.00046 0.00134
Ti2 -0.00005 0.00069 0.00065
Ti3 -0.00133 0.00083 -0.00088
Ti4 -0.00004 -0.00041 0.00184
Ti5 0.00028 0.00028 0.00203
Ti6 -0.00102 0.00125 -0.00001
Cl1 0.00084 -0.00091 0.00002
Cl2 -0.00011 -0.00012 -0.00017
Cl3 0.00021 0.00029 0.00035
Cl4 -0.00028 -0.00060 -0.00078
Cl5 0.00831 -0.00055 -0.00635
Cl6 -0.00027 -0.00050 -0.00002
Cl7 -0.00015 -0.00135 -0.00474
Cl8 0.00021 -0.00880 -0.00316
Cl9 -0.00208 0.00415 0.00127
Cl10 0.00060 -0.00040 0.00052
Cl11 -0.00069 0.00015 -0.00065
Cl12 -0.00350 0.00495 0.00067
Cl13 0.00011 -0.00064 -0.00006
Cl14 0.00057 0.00075 -0.00135
Cl15 0.00056 -0.00057 -0.00096
Cl16 0.00020 -0.00001 0.00059
Cl17 -0.03360 0.05810 0.05846
Cl18 0.00175 0.00086 -0.00003
Cl19 0.00215 0.00115 -0.00315
Cl20 -0.00041 -0.00011 -0.00168
Cl21 -0.00007 0.00041 -0.00012
Cl22 0.00057 0.00073 0.00008
Cl23 0.00034 -0.00112 -0.00017
Cl24 -0.00012 -0.00046 0.00215
Cl25 0.00041 -0.00091 0.00139
Cl26 0.00011 -0.00012 0.00063
Cl27 0.00025 0.00061 0.00006
Cl28 0.00120 -0.00060 0.00057
Cl29 -0.00018 -0.00007 -0.00007
Cl30 0.00037 -0.00027 0.00053
Cl31 -0.00113 0.00005 -0.00171
Cl32 -0.00087 -0.00032 -0.00034
Cl33 -0.00013 -0.00003 -0.00121
Cl34 0.00091 0.00014 -0.00086
Cl35 -0.00009 -0.00114 -0.00089
Cl36 -0.00111 -0.00146 -0.00030
Br1 0.00055 0.00021 -0.00014
Br2 0.00009 -0.00032 0.00004
Br3 0.00238 -0.00318 0.00344
Br4 -0.00097 -0.00007 -0.00088
Br5 0.00098 -0.00064 -0.00011
Br6 -0.00012 -0.00070 -0.00107
Br7 0.00079 0.00047 0.00052
Br8 -0.00010 -0.00064 -0.00118

Cl18 moved by 0.01500 0.00001 0.00001
Na1 -0.00356 0.00048 0.00208
Na2 -0.00119 -0.00031 -0.00047
Al1 -0.00051 -0.00246 0.00315
Al2 -0.00045 0.00075 -0.00115
Al3 0.06383 -0.00293 -0.00214
Al4 0.00084 0.00106 -0.00100
Al5 0.01646 0.01032 0.00207
Al6 0.00173 -0.00065 0.00006
Ti1 0.00055 0.00006 0.00051
Ti2 -0.00105 0.00045 -0.00027
Ti3 0.00076 0.00246 -0.00156
Ti4 0.00045 0.00024 -0.00030
Ti5 -0.00086 0.00061 -0.00024
Ti6 -0.00071 0.00037 -0.00073
Cl1 0.00073 -0.00037 0.00012
Cl2 -0.00035 0.00059 0.00009
Cl3 0.00028 0.00052 0.00037
Cl4 0.00857 0.00855 -0.00002
Cl5 -0.00141 0.00437 -0.00246
Cl6 -0.00031 0.00018 -0.00031
Cl7 -0.00194 -0.00220 -0.00247
Cl8 0.00023 0.00236 0.00101
Cl9 -0.00250 0.00287 0.00164
Cl10 0.00129 -0.00032 0.00047
Cl11 -0.00089 0.00015 -0.00062
Cl12 -0.00067 0.00198 -0.00279
Cl13 0.00018 -0.00047 -0.00005
Cl14 0.00020 0.00045 -0.00107
Cl15 0.00011 -0.00007 0.00011
Cl16 -0.00007 0.00030 0.00084
Cl17 0.00194 -0.00272 -0.00235
Cl18 -0.12635 -0.02572 0.00040
Cl19 0.01888 0.01119 -0.00138
Cl20 0.00068 -0.00019 0.00087
Cl21 0.01185 -0.00392 -0.00743
Cl22 0.00041 0.00030 0.00014
Cl23 0.00023 -0.00031 -0.00004
Cl24 -0.00026 -0.00029 0.00185
Cl25 0.00046 -0.00082 0.00138
Cl26 0.01265 -0.00472 0.00867
Cl27 0.00170 -0.00023 -0.00084
Cl28 -0.00032 0.00170 0.00137
Cl29 -0.00049 -0.00009 -0.00006
Cl30 0.00021 -0.00014 0.00016
Cl31 -0.00059 -0.00048 -0.00041
Cl32 -0.00064 -0.00038 -0.00016
Cl33 -0.00034 -0.00015 -0.00101
Cl34 -0.00199 0.00387 0.00206
Cl35 -0.00017 -0.00115 -0.00108
Cl36 -0.00116 -0.00086 -0.00026
Br1 0.00062 0.00012 0.00011
Br2 -0.00004 -0.00013 0.00039
Br3 0.00139 -0.00317 0.00319
Br4 -0.00034 -0.00040 -0.00005
Br5 0.00077 -0.00035 0.00059
Br6 0.00015 -0.00036 -0.00082
Br7 0.00133 0.00042 0.00048
Br8 -0.00033 -0.00037 -0.00066

Cl18 moved by -0.01500 -0.00001 -0.00001
Na1 0.00093 -0.00107 -0.00056
Na2 0.00089 0.00101 0.00147
Al1 0.00223 0.00011 -0.00071
Al2 -0.00064 0.00214 -0.00093
Al3 -0.05879 0.00359 0.00167
Al4 -0.00014 -0.00033 -0.00120
Al5 -0.01895 -0.01208 -0.00086
Al6 0.00052 0.00114 0.00040
Ti1 0.00000 0.00063 0.00081
Ti2 0.00085 0.00070 -0.00024
Ti3 0.00156 0.00215 -0.00117
Ti4 -0.00117 0.00016 0.00014
Ti5 0.00105 0.00026 0.00132
Ti6 -0.00034 0.00063 0.00100
Cl1 0.00042 -0.00059 0.00011
Cl2 0.00000 -0.00039 -0.00005
Cl3 0.00021 0.00023 0.00039
Cl4 -0.00920 -0.00994 -0.00164
Cl5 0.00054 -0.00297 0.00280
Cl6 -0.00009 -0.00058 -0.00037
Cl7 -0.00208 -0.00233 -0.00253
Cl8 -0.00018 0.00130 0.00157
Cl9 -0.00276 0.00303 0.00179
Cl10 0.00000 -0.00046 0.00064
Cl11 -0.00050 0.00013 -0.00060
Cl12 -0.00059 0.00103 -0.00153
Cl13 0.00009 -0.00068 0.00003
Cl14 0.00025 0.00055 -0.00118
Cl15 0.00050 -0.00045 -0.00060
Cl16 0.00027 -0.00004 0.00067
Cl17 0.00107 -0.00260 -0.00120
Cl18 0.12248 0.02670 -0.00006
Cl19 -0.01606 -0.01086 0.00140
Cl20 0.00070 -0.00015 0.00082
Cl21 -0.01190 0.00447 0.00728
Cl22 0.00050 0.00060 0.00009
Cl23 0.00045 -0.00081 -0.00001
Cl24 0.00010 -0.00018 0.00172
Cl25 0.00011 -0.00053 0.00036
Cl26 -0.01250 0.00403 -0.00768
Cl27 -0.00138 0.00157 0.00045
Cl28 -0.00032 0.00140 0.00105
Cl29 0.00051 -0.00003 0.00005
Cl30 0.00031 0.00007 0.00023
Cl31 -0.00109 -0.00016 -0.00157
Cl32 -0.00106 -0.00033 -0.00016
Cl33 -0.00008 -0.00004 -0.00128
Cl34 0.00328 -0.00317 -0.00177
Cl35 -0.00012 -0.00098 -0.00110
Cl36 -0.00108 -0.00154 -0.00037
Br1 0.00064 0.00010 0.00013
Br2 -0.00007 -0.00015 0.00048
Br3 0.00095 -0.00294 0.00268
Br4 -0.00129 -0.00005 -0.00094
Br5 0.00084 -0.00048 0.00030
Br6 -0.00012 -0.00074 -0.00113
Br7 0.00043 0.00051 0.00062
Br8 -0.00014 -0.00057 -0.00106

Cl18 moved by -0.00059 0.01499 -0.00001
Na1 -0.00205 -0.00002 0.00125
Na2 -0.00089 -0.00061 -0.00062
Al1 -0.00355 -0.00290 0.00421
Al2 -0.00015 -0.00092 -0.00109
Al3 -0.02219 0.01475 0.00116
Al4 0.00135 -0.00025 -0.00242
Al5 0.02237 0.08542 0.00867
Al6 0.00146 -0.00181 0.00009
Ti1 0.00054 -0.00036 0.00034
Ti2 -0.00067 0.00027 0.00065
Ti3 0.00123 0.00217 -0.00114
Ti4 -0.00045 0.00146 0.00037
Ti5 -0.00027 0.00035 -0.00027
Ti6 -0.00098 0.00083 -0.00071
Cl1 0.00056 -0.00014 0.00008
Cl2 -0.00037 0.00085 0.00020
Cl3 0.00035 0.00080 0.00037
Cl4 0.01206 0.00822 -0.00013
Cl5 0.00354 0.01210 -0.00821
Cl6 -0.00033 0.00048 -0.00042
Cl7 -0.00205 -0.00234 -0.00260
Cl8 0.00080 0.00237 0.00131
Cl9 -0.00264 0.00302 0.00173
Cl10 0.00097 -0.00041 0.00047
Cl11 -0.00089 0.00018 -0.00062
Cl12 -0.00044 0.00254 -0.00343
Cl13 0.00025 -0.00025 -0.00005
Cl14 0.00025 0.00049 -0.00113
Cl15 0.00057 -0.00072 -0.00084
Cl16 -0.00031 0.00227 0.00048
Cl17 0.00228 -0.00302 -0.00236
Cl18 -0.01840 -0.12858 -0.00827
Cl19 0.00784 0.00201 -0.00056
Cl20 0.00069 -0.00021 0.00082
Cl21 -0.00165 -0.00255 0.00044
Cl22 0.00027 -0.00021 0.00020
Cl23 0.00029 0.00024 -0.00001
Cl24 -0.00062 0.00175 0.00227
Cl25 0.00048 -0.00101 0.00157
Cl26 -0.00050 -0.00351 0.00029
Cl27 -0.00041 0.00096 0.00029
Cl28 -0.00020 0.00137 0.00117
Cl29 0.00006 -0.00011 -0.00001
Cl30 0.00019 -0.00002 0.00060
Cl31 -0.00055 -0.00039 -0.00064
Cl32 -0.00074 -0.00038 -0.00006
Cl33 -0.00030 -0.00013 -0.00105
Cl34 0.00201 0.01047 0.00656
Cl35 -0.00037 -0.00070 -0.00083
Cl36 -0.00081 -0.00021 -0.00020
Br1 0.00062 0.00011 0.00012
Br2 0.00008 -0.00031 0.00011
Br3 0.00120 -0.00293 0.00283
Br4 -0.00088 0.00002 -0.00093
Br5 0.00070 -0.00024 0.00076
Br6 0.00014 -0.00039 -0.00082
Br7 0.00097 0.00040 0.00046
Br8 -0.00043 -0.00024 -0.00047

Cl18 moved by 0.00059 -0.01499 0.00001
Na1 -0.00055 -0.00060 0.00027
Na2 0.00059 0.00132 0.00162
Al1 0.00538 0.00058 -0.00182
Al2 -0.00094 0.00382 -0.00098
Al3 0.02096 -0.01409 -0.00147
Al4 -0.00064 0.00098 0.00021
Al5 -0.02767 -0.09224 -0.00799
Al6 0.00077 0.00230 0.00038
Ti1 0.00000 0.00106 0.00098
Ti2 0.00048 0.00090 -0.00117
Ti3 0.00111 0.00243 -0.00159
Ti4 -0.00029 -0.00107 -0.00053
Ti5 0.00048 0.00050 0.00134
Ti6 -0.00008 0.00018 0.00099
Cl1 0.00059 -0.00082 0.00015
Cl2 0.00003 -0.00066 -0.00016
Cl3 0.00014 -0.00005 0.00039
Cl4 -0.01267 -0.00971 -0.00154
Cl5 -0.00453 -0.01109 0.00884
Cl6 -0.00006 -0.00089 -0.00026
Cl7 -0.00196 -0.00220 -0.00240
Cl8 -0.00078 0.00128 0.00127
Cl9 -0.00262 0.00288 0.00170
Cl10 0.00031 -0.00038 0.00064
Cl11 -0.00049 0.00010 -0.00060
Cl12 -0.00083 0.00045 -0.00086
Cl13 0.00002 -0.00091 0.00003
Cl14 0.00021 0.00051 -0.00112
Cl15 0.00004 0.00021 0.00035
Cl16 0.00050 -0.00193 0.00100
Cl17 0.00071 -0.00230 -0.00118
Cl18 0.02401 0.13476 0.00898
Cl19 -0.00474 -0.00142 0.00057
Cl20 0.00068 -0.00013 0.00088
Cl21 0.00131 0.00325 -0.00039
Cl22 0.00065 0.00112 0.00004
Cl23 0.00040 -0.00134 -0.00004
Cl24 0.00044 -0.00212 0.00135
Cl25 0.00009 -0.00034 0.00016
Cl26 0.00029 0.00295 0.00045
Cl27 0.00076 0.00036 -0.00071
Cl28 -0.00045 0.00172 0.00125
Cl29 -0.00003 -0.00002 0.00000
Cl30 0.00032 -0.00005 -0.00021
Cl31 -0.00113 -0.00024 -0.00135
Cl32 -0.00096 -0.00032 -0.00026
Cl33 -0.00012 -0.00006 -0.00123
Cl34 -0.00077 -0.01009 -0.00649
Cl35 0.00008 -0.00143 -0.00134
Cl36 -0.00143 -0.00219 -0.00043
Br1 0.00064 0.00011 0.00012
Br2 -0.00020 0.00004 0.00077
Br3 0.00113 -0.00318 0.00302
Br4 -0.00073 -0.00047 -0.00005
Br5 0.00091 -0.00059 0.00014
Br6 -0.00012 -0.00072 -0.00113
Br7 0.00078 0.00053 0.00065
Br8 -0.00004 -0.00071 -0.00126

Cl18 moved by -0.00102 -0.00151 0.01489
Na1 -0.00135 0.00012 0.00095
Na2 0.00000 0.00040 0.00074
Al1 0.00343 -0.00014 -0.00039
Al2 -0.00051 0.00148 -0.00108
Al3 -0.00576 -0.00006 0.00844
Al4 0.00016 0.00021 -0.00086
Al5 -0.00327 -0.00292 0.00883
Al6 0.00105 0.00042 0.00057
Ti1 0.00032 0.00033 0.00026
Ti2 0.00016 0.00071 -0.00035
Ti3 0.00102 0.00253 -0.00218
Ti4 -0.00023 -0.00003 -0.00117
Ti5 0.00031 -0.00005 0.00037
Ti6 -0.00038 0.00023 -0.00026
Cl1 0.00054 -0.00050 0.00009
Cl2 -0.00011 0.00003 -0.00011
Cl3 0.00024 0.00038 0.00039
Cl4 -0.00213 -0.00231 -0.00247
Cl5 -0.00260 -0.00829 0.00421
Cl6 -0.00021 -0.00027 -0.00046
Cl7 -0.00188 -0.00212 -0.00230
Cl8 -0.00053 0.00150 0.00111
Cl9 -0.00264 0.00292 0.00177
Cl10 0.00051 -0.00041 0.00055
Cl11 -0.00072 0.00015 -0.00060
Cl12 -0.00074 0.00093 -0.00140
Cl13 0.00011 -0.00063 0.00000
Cl14 0.00008 0.00040 -0.00098
Cl15 0.00007 0.00009 0.00163
Cl16 0.00012 -0.00039 0.00099
Cl17 0.00119 -0.00259 -0.00156
Cl18 0.01263 0.00655 -0.02325
Cl19 -0.00005 -0.00063 -0.00176
Cl20 0.00083 -0.00035 0.00125
Cl21 -0.00785 0.00274 0.00186
Cl22 0.00052 0.00057 0.00016
Cl23 0.00034 -0.00068 -0.00018
Cl24 -0.00001 0.00027 0.00191
Cl25 0.00027 -0.00068 0.00088
Cl26 0.00721 -0.00187 0.00216
Cl27 -0.00030 0.00097 -0.00002
Cl28 -0.00046 0.00176 0.00133
Cl29 -0.00011 -0.00008 0.00005
Cl30 0.00027 0.00001 0.00011
Cl31 -0.00083 -0.00024 -0.00111
Cl32 -0.00086 -0.00015 -0.00011
Cl33 -0.00030 -0.00013 -0.00105
Cl34 0.00128 0.00655 0.00108
Cl35 -0.00011 -0.00108 -0.00112
Cl36 -0.00113 -0.00126 -0.00031
Br1 0.00070 0.00003 0.00030
Br2 -0.00009 -0.00013 0.00050
Br3 0.00127 -0.00329 0.00329
Br4 -0.00069 -0.00029 -0.00040
Br5 0.00074 -0.00031 0.00067
Br6 0.00007 -0.00047 -0.00090
Br7 0.00075 0.00046 0.00055
Br8 -0.00033 -0.00037 -0.00065

Cl18 moved by 0.00102 0.00151 -0.01489
Na1 -0.00127 -0.00072 0.00057
Na2 -0.00030 0.00030 0.00026
Al1 -0.00165 -0.00220 0.00279
Al2 -0.00057 0.00140 -0.00099
Al3 0.00419 0.00051 -0.00866
Al4 0.00054 0.00052 -0.00136
Al5 0.00112 0.00272 -0.00753
Al6 0.00119 0.00007 -0.00010
Ti1 0.00022 0.00036 0.00106
Ti2 -0.00035 0.00045 -0.00017
Ti3 0.00131 0.00207 -0.00055
Ti4 -0.00051 0.00043 0.00101
Ti5 -0.00012 0.00091 0.00071
Ti6 -0.00067 0.00077 0.00053
Cl1 0.00061 -0.00047 0.00014
Cl2 -0.00023 0.00017 0.00015
Cl3 0.00025 0.00037 0.00037
Cl4 0.00132 0.00072 0.00082
Cl5 0.00168 0.00944 -0.00375
Cl6 -0.00019 -0.00014 -0.00022
Cl7 -0.00213 -0.00242 -0.00271
Cl8 0.00056 0.00215 0.00146
Cl9 -0.00261 0.00298 0.00166
Cl10 0.00078 -0.00037 0.00057
Cl11 -0.00067 0.00014 -0.00062
Cl12 -0.00053 0.00207 -0.00290
Cl13 0.00015 -0.00052 -0.00002
Cl14 0.00038 0.00061 -0.00128
Cl15 0.00054 -0.00061 -0.00224
Cl16 0.00008 0.00068 0.00051
Cl17 0.00180 -0.00274 -0.00198
Cl18 -0.01013 -0.00667 0.02333
Cl19 0.00322 0.00124 0.00176
Cl20 0.00055 0.00001 0.00045
Cl21 0.00767 -0.00214 -0.00186
Cl22 0.00040 0.00033 0.00007
Cl23 0.00035 -0.00043 0.00013
Cl24 -0.00016 -0.00072 0.00167
Cl25 0.00029 -0.00067 0.00085
Cl26 -0.00723 0.00125 -0.00134
Cl27 0.00065 0.00035 -0.00040
Cl28 -0.00018 0.00133 0.00109
Cl29 0.00013 -0.00004 -0.00006
Cl30 0.00025 -0.00009 0.00028
Cl31 -0.00085 -0.00040 -0.00087
Cl32 -0.00084 -0.00055 -0.00021
Cl33 -0.00012 -0.00006 -0.00124
Cl34 -0.00001 -0.00601 -0.00085
Cl35 -0.00018 -0.00105 -0.00105
Cl36 -0.00111 -0.00114 -0.00032
Br1 0.00056 0.00019 -0.00006
Br2 -0.00002 -0.00015 0.00038
Br3 0.00106 -0.00282 0.00258
Br4 -0.00092 -0.00016 -0.00058
Br5 0.00087 -0.00052 0.00022
Br6 -0.00005 -0.00064 -0.00104
Br7 0.00100 0.00047 0.00056
Br8 -0.00014 -0.00058 -0.00106

Cl19 moved by 0.01500 0.00001 0.00001
Na1 0.00002 0.00100 -0.00139
Na2 -0.00051 0.00048 0.00029
Al1 0.00747 0.00082 -0.00119
Al2 0.00028 0.00152 -0.00124
Al3 -0.01022 0.00208 -0.00078
Al4 0.00198 0.00096 -0.00056
Al5 0.19238 -0.02821 -0.01313
Al6 0.00038 -0.00067 0.00020
Ti1 -0.00006 0.00058 0.00107
Ti2 -0.00090 0.00097 -0.00111
Ti3 0.00087 0.00232 -0.00135
Ti4 -0.00079 -0.00007 0.00081
Ti5 -0.00053 -0.00038 -0.00097
Ti6 -0.00087 0.00077 0.00027
Cl1 0.00029 -0.00052 0.00019
Cl2 -0.00009 0.00026 0.00006
Cl3 0.00022 0.00025 0.00036
Cl4 0.00130 0.00018 -0.00059
Cl5 0.00570 -0.00534 0.00815
Cl6 -0.00009 -0.00009 -0.00034
Cl7 -0.00191 -0.00221 -0.00244
Cl8 -0.00218 0.00246 0.00043
Cl9 -0.00253 0.00290 0.00166
Cl10 0.00118 -0.00036 0.00051
Cl11 -0.00046 0.00015 -0.00060
Cl12 -0.00130 0.00096 -0.00153
Cl13 0.00007 -0.00086 0.00003
Cl14 0.00030 0.00055 -0.00118
Cl15 0.00046 -0.00043 -0.00069
Cl16 -0.00009 0.00027 0.00080
Cl17 -0.00039 -0.00182 -0.00241
Cl18 0.01878 0.00731 0.00035
Cl19 -0.22666 0.02701 0.01611
Cl20 0.00057 -0.00001 0.00056
Cl21 0.00304 -0.00080 0.00005
Cl22 0.00049 0.00064 0.00001
Cl23 0.00138 0.00069 0.00017
Cl24 -0.00053 -0.00040 0.00202
Cl25 0.00034 -0.00074 0.00093
Cl26 0.00342 -0.00183 0.00113
Cl27 -0.00090 -0.00019 -0.00095
Cl28 -0.00015 0.00137 0.00117
Cl29 0.00034 -0.00003 -0.00004
Cl30 -0.00004 0.00000 0.00005
Cl31 -0.00098 0.00001 -0.00017
Cl32 -0.00096 0.00015 0.00059
Cl33 -0.00010 -0.00006 -0.00121
Cl34 0.00953 -0.00432 -0.00569
Cl35 -0.00025 -0.00145 -0.00132
Cl36 -0.00092 -0.00116 -0.00033
Br1 0.00060 0.00015 0.00004
Br2 -0.00018 0.00000 0.00069
Br3 0.00129 -0.00318 0.00289
Br4 -0.00029 -0.00076 0.00043
Br5 0.00073 -0.00030 0.00069
Br6 0.00000 -0.00060 -0.00100
Br7 0.00154 0.00053 0.00069
Br8 -0.00005 -0.00057 -0.00118

Cl19 moved by -0.01500 -0.00001 -0.00001
Na1 -0.00288 -0.00177 0.00316
Na2 0.00020 0.00023 0.00071
Al1 -0.00562 -0.00316 0.00362
Al2 -0.00136 0.00138 -0.00083
Al3 0.00914 -0.00177 0.00047
Al4 -0.00125 -0.00023 -0.00163
Al5 -0.18069 0.02495 0.01332
Al6 0.00186 0.00120 0.00026
Ti1 0.00060 0.00011 0.00025
Ti2 0.00069 0.00019 0.00058
Ti3 0.00144 0.00229 -0.00138
Ti4 0.00006 0.00047 -0.00096
Ti5 0.00070 0.00124 0.00204
Ti6 -0.00019 0.00023 0.00000
Cl1 0.00086 -0.00045 0.00004
Cl2 -0.00025 -0.00006 -0.00003
Cl3 0.00027 0.00050 0.00039
Cl4 -0.00210 -0.00173 -0.00107
Cl5 -0.00651 0.00653 -0.00760
Cl6 -0.00030 -0.00032 -0.00033
Cl7 -0.00210 -0.00232 -0.00256
Cl8 0.00221 0.00124 0.00212
Cl9 -0.00273 0.00300 0.00176
Cl10 0.00011 -0.00042 0.00061
Cl11 -0.00093 0.00014 -0.00061
Cl12 0.00002 0.00204 -0.00277
Cl13 0.00019 -0.00030 -0.00005
Cl14 0.00015 0.00045 -0.00107
Cl15 0.00015 -0.00009 0.00018
Cl16 0.00028 -0.00001 0.00071
Cl17 0.00338 -0.00349 -0.00117
Cl18 -0.01616 -0.00666 -0.00017
Cl19 0.21564 -0.02396 -0.01529
Cl20 0.00081 -0.00033 0.00113
Cl21 -0.00337 0.00147 -0.00008
Cl22 0.00043 0.00027 0.00023
Cl23 -0.00071 -0.00184 -0.00022
Cl24 0.00036 -0.00006 0.00156
Cl25 0.00023 -0.00061 0.00081
Cl26 -0.00356 0.00125 -0.00030
Cl27 0.00126 0.00147 0.00051
Cl28 -0.00049 0.00173 0.00125
Cl29 -0.00031 -0.00009 0.00003
Cl30 0.00055 -0.00007 0.00034
Cl31 -0.00070 -0.00064 -0.00179
Cl32 -0.00073 -0.00084 -0.00089
Cl33 -0.00032 -0.00013 -0.00108
Cl34 -0.00817 0.00483 0.00584
Cl35 -0.00004 -0.00068 -0.00086
Cl36 -0.00133 -0.00125 -0.00030
Br1 0.00067 0.00006 0.00020
Br2 0.00006 -0.00028 0.00019
Br3 0.00105 -0.00294 0.00298
Br4 -0.00131 0.00029 -0.00139
Br5 0.00088 -0.00053 0.00021
Br6 0.00002 -0.00050 -0.00094
Br7 0.00023 0.00040 0.00042
Br8 -0.00041 -0.00037 -0.00054

Cl19 moved by -0.00059 0.01499 -0.00001
Na1 0.00223 0.00305 -0.00434
Na2 -0.00002 -0.00020 0.00041
Al1 0.00093 -0.00118 0.00414
Al2 -0.00053 0.00022 -0.00107
Al3 -0.00412 0.00096 -0.00009
Al4 -0.00061 -0.00066 -0.00215
Al5 -0.03690 0.01566 0.00185
Al6 0.00123 -0.00030 0.00005
Ti1 0.00037 -0.00008 0.00054
Ti2 0.00023 0.00010 0.00091
Ti3 0.00114 0.00237 -0.00099
Ti4 -0.00035 0.00083 0.00021
Ti5 -0.00018 0.00202 -0.00037
Ti6 -0.00055 0.00044 -0.00003
Cl1 0.00055 -0.00020 0.00011
Cl2 -0.00024 0.00032 0.00016
Cl3 0.00031 0.00062 0.00037
Cl4 0.00034 -0.00010 -0.00073
Cl5 -0.00495 0.00094 -0.00290
Cl6 -0.00019 0.00002 -0.00034
Cl7 -0.00210 -0.00240 -0.00265
Cl8 -0.00009 0.00570 -0.00163
Cl9 -0.00254 0.00289 0.00164
Cl10 0.00028 -0.00041 0.00059
Cl11 -0.00078 0.00017 -0.00061
Cl12 -0.00086 0.00175 -0.00268
Cl13 0.00029 -0.00002 -0.00005
Cl14 0.00029 0.00052 -0.00117
Cl15 0.00040 -0.00051 -0.00050
Cl16 0.00005 0.00045 0.00087
Cl17 0.00186 -0.00323 -0.00264
Cl18 0.01152 0.00211 0.00011
Cl19 0.03611 -0.03247 0.00386
Cl20 0.00068 -0.00018 0.00080
Cl21 0.00003 0.00002 -0.00056
Cl22 0.00038 0.00012 0.00015
Cl23 0.00031 -0.00042 0.00003
Cl24 0.00002 0.00007 0.00159
Cl25 0.00030 -0.00071 0.00100
Cl26 0.00021 -0.00068 0.00103
Cl27 0.00056 0.00456 0.00231
Cl28 -0.00034 0.00154 0.00120
Cl29 -0.00001 -0.00009 -0.00002
Cl30 0.00041 0.00001 0.00046
Cl31 -0.00025 0.00049 0.00097
Cl32 -0.00104 -0.00112 -0.00009
Cl33 -0.00024 -0.00009 -0.00114
Cl34 -0.00447 -0.00065 0.00318
Cl35 -0.00023 -0.00029 -0.00072
Cl36 -0.00103 -0.00084 -0.00026
Br1 0.00061 0.00013 0.00009
Br2 0.00017 -0.00040 0.00001
Br3 0.00113 -0.00294 0.00277
Br4 -0.00170 0.00289 -0.00321
Br5 0.00073 -0.00035 0.00064
Br6 0.00005 -0.00048 -0.00093
Br7 0.00090 0.00042 0.00049
Br8 -0.00029 -0.00039 -0.00071

Cl19 moved by 0.00059 -0.01499 0.00001
Na1 -0.00494 -0.00359 0.00593
Na2 -0.00028 0.00091 0.00059
Al1 0.00083 -0.00117 -0.00172
Al2 -0.00056 0.00267 -0.00100
Al3 0.00307 -0.00065 -0.00024
Al4 0.00129 0.00138 -0.00005
Al5 0.03388 -0.01595 -0.00055
Al6 0.00101 0.00078 0.00041
Ti1 0.00017 0.00076 0.00078
Ti2 -0.00042 0.00107 -0.00143
Ti3 0.00119 0.00223 -0.00174
Ti4 -0.00038 -0.00043 -0.00037
Ti5 0.00037 -0.00116 0.00143
Ti6 -0.00050 0.00056 0.00031
Cl1 0.00061 -0.00077 0.00012
Cl2 -0.00010 -0.00012 -0.00012
Cl3 0.00018 0.00013 0.00038
Cl4 -0.00116 -0.00147 -0.00093
Cl5 0.00403 0.00038 0.00332
Cl6 -0.00020 -0.00043 -0.00034
Cl7 -0.00191 -0.00214 -0.00236
Cl8 0.00013 -0.00217 0.00429
Cl9 -0.00272 0.00301 0.00179
Cl10 0.00100 -0.00037 0.00052
Cl11 -0.00061 0.00012 -0.00061
Cl12 -0.00041 0.00126 -0.00163
Cl13 -0.00002 -0.00113 0.00003
Cl14 0.00016 0.00048 -0.00109
Cl15 0.00021 -0.00001 -0.00001
Cl16 0.00015 -0.00018 0.00064
Cl17 0.00114 -0.00209 -0.00092
Cl18 -0.00914 -0.00164 0.00006
Cl19 -0.03215 0.03224 -0.00400
Cl20 0.00069 -0.00016 0.00090
Cl21 -0.00029 0.00063 0.00057
Cl22 0.00054 0.00078 0.00009
Cl23 0.00038 -0.00069 -0.00008
Cl24 -0.00018 -0.00053 0.00198
Cl25 0.00027 -0.00064 0.00073
Cl26 -0.00030 0.00009 -0.00021
Cl27 -0.00019 -0.00311 -0.00263
Cl28 -0.00031 0.00155 0.00122
Cl29 0.00004 -0.00003 0.00000
Cl30 0.00011 -0.00009 -0.00007
Cl31 -0.00144 -0.00118 -0.00299
Cl32 -0.00066 0.00041 -0.00021
Cl33 -0.00019 -0.00010 -0.00115
Cl34 0.00572 0.00126 -0.00296
Cl35 -0.00006 -0.00183 -0.00145
Cl36 -0.00121 -0.00156 -0.00037
Br1 0.00065 0.00009 0.00015
Br2 -0.00028 0.00012 0.00087
Br3 0.00120 -0.00317 0.00309
Br4 0.00007 -0.00323 0.00214
Br5 0.00087 -0.00048 0.00025
Br6 -0.00003 -0.00062 -0.00102
Br7 0.00086 0.00051 0.00061
Br8 -0.00017 -0.00055 -0.00101

Cl19 moved by -0.00102 -0.00151 0.01489
Na1 -0.00684 -0.00552 0.00800
Na2 0.00002 0.00041 0.00070
Al1 -0.00029 0.00126 -0.00056
Al2 -0.00074 0.00171 -0.00049
Al3 0.00156 -0.00027 0.00041
Al4 -0.00029 0.00019 -0.00118
Al5 -0.01961 0.00025 0.01447
Al6 0.00122 0.00062 0.00097
Ti1 0.00034 0.00028 -0.00002
Ti2 -0.00030 0.00064 -0.00094
Ti3 0.00128 0.00262 -0.00268
Ti4 -0.00021 0.00045 -0.00136
Ti5 -0.00041 -0.00089 0.00048
Ti6 -0.00030 0.00019 -0.00041
Cl1 0.00068 -0.00056 -0.00007
Cl2 -0.00010 -0.00002 -0.00028
Cl3 0.00025 0.00040 0.00041
Cl4 -0.00077 -0.00102 -0.00097
Cl5 0.00565 -0.00175 0.00133
Cl6 -0.00028 -0.00027 -0.00055
Cl7 -0.00186 -0.00208 -0.00213
Cl8 0.00018 -0.00145 0.00249
Cl9 -0.00279 0.00298 0.00191
Cl10 0.00086 -0.00038 0.00054
Cl11 -0.00073 0.00015 -0.00059
Cl12 -0.00023 0.00100 -0.00169
Cl13 0.00010 -0.00073 0.00001
Cl14 -0.00002 0.00031 -0.00088
Cl15 0.00016 -0.00001 0.00021
Cl16 0.00017 -0.00002 0.00053
Cl17 0.00190 -0.00389 0.00142
Cl18 -0.00257 -0.00109 -0.00184
Cl19 0.03043 0.00635 -0.03065
Cl20 0.00089 -0.00045 0.00140
Cl21 -0.00032 0.00028 -0.00005
Cl22 0.00042 0.00031 0.00021
Cl23 0.00011 -0.00094 -0.00041
Cl24 0.00007 -0.00015 0.00157
Cl25 0.00029 -0.00070 0.00095
Cl26 -0.00088 0.00033 -0.00017
Cl27 0.00027 0.00254 0.00060
Cl28 -0.00053 0.00181 0.00133
Cl29 -0.00009 -0.00007 0.00005
Cl30 0.00034 0.00001 0.00025
Cl31 -0.00074 0.00042 -0.00052
Cl32 -0.00004 0.00107 0.00286
Cl33 -0.00033 -0.00015 -0.00101
Cl34 -0.00762 0.00438 0.00190
Cl35 -0.00006 -0.00100 -0.00100
Cl36 -0.00117 -0.00131 -0.00035
Br1 0.00073 -0.00002 0.00041
Br2 -0.00020 0.00003 0.00073
Br3 0.00125 -0.00337 0.00345
Br4 -0.00025 -0.00237 0.00118
Br5 0.00063 -0.00015 0.00097
Br6 0.00011 -0.00043 -0.00085
Br7 0.00103 0.00042 0.00047
Br8 -0.00038 -0.00034 -0.00053

Cl19 moved by 0.00102 0.00151 -0.01489
Na1 0.00386 0.00468 -0.00624
Na2 -0.00032 0.00030 0.00031
Al1 0.00203 -0.00359 0.00300
Al2 -0.00036 0.00119 -0.00158
Al3 -0.00257 0.00059 -0.00072
Al4 0.00098 0.00054 -0.00101
Al5 0.01626 -0.00103 -0.01292
Al6 0.00102 -0.00011 -0.00050
Ti1 0.00020 0.00041 0.00134
Ti2 0.00010 0.00052 0.00042
Ti3 0.00105 0.00199 -0.00005
Ti4 -0.00052 -0.00005 0.00120
Ti5 0.00060 0.00175 0.00057
Ti6 -0.00075 0.00081 0.00068
Cl1 0.00047 -0.00041 0.00030
Cl2 -0.00024 0.00022 0.00032
Cl3 0.00024 0.00035 0.00035
Cl4 -0.00005 -0.00056 -0.00069
Cl5 -0.00653 0.00304 -0.00093
Cl6 -0.00011 -0.00014 -0.00012
Cl7 -0.00216 -0.00246 -0.00288
Cl8 -0.00014 0.00505 0.00009
Cl9 -0.00246 0.00292 0.00152
Cl10 0.00042 -0.00040 0.00058
Cl11 -0.00066 0.00014 -0.00063
Cl12 -0.00104 0.00200 -0.00262
Cl13 0.00016 -0.00043 -0.00003
Cl14 0.00047 0.00069 -0.00137
Cl15 0.00045 -0.00051 -0.00071
Cl16 0.00003 0.00028 0.00098
Cl17 0.00111 -0.00148 -0.00486
Cl18 0.00479 0.00153 0.00203
Cl19 -0.02582 -0.00551 0.03019
Cl20 0.00049 0.00011 0.00030
Cl21 0.00005 0.00037 0.00005
Cl22 0.00049 0.00059 0.00002
Cl23 0.00057 -0.00018 0.00036
Cl24 -0.00023 -0.00031 0.00200
Cl25 0.00027 -0.00065 0.00078
Cl26 0.00078 -0.00093 0.00098
Cl27 0.00009 -0.00120 -0.00102
Cl28 -0.00011 0.00129 0.00109
Cl29 0.00012 -0.00005 -0.00007
Cl30 0.00017 -0.00009 0.00014
Cl31 -0.00094 -0.00106 -0.00146
Cl32 -0.00169 -0.00181 -0.00333
Cl33 -0.00010 -0.00003 -0.00127
Cl34 0.00894 -0.00385 -0.00166
Cl35 -0.00022 -0.00112 -0.00117
Cl36 -0.00108 -0.00109 -0.00028
Br1 0.00053 0.00024 -0.00017
Br2 0.00008 -0.00031 0.00015
Br3 0.00108 -0.00274 0.00242
Br4 -0.00137 0.00197 -0.00218
Br5 0.00098 -0.00069 -0.00008
Br6 -0.00009 -0.00068 -0.00109
Br7 0.00073 0.00051 0.00063
Br8 -0.00009 -0.00061 -0.00118

Cl20 moved by 0.01500 0.00001 0.00001
Na1 -0.00148 -0.00031 0.00047
Na2 -0.00021 0.00038 0.00036
Al1 0.00145 -0.00194 0.00051
Al2 -0.00047 0.00150 -0.00155
Al3 -0.00058 -0.00010 -0.00094
Al4 -0.00010 0.00087 -0.00205
Al5 -0.00095 -0.00044 -0.00029
Al6 0.00113 0.00035 -0.00005
Ti1 0.00033 0.00121 0.00087
Ti2 -0.00075 0.00073 0.00089
Ti3 0.00006 0.00134 -0.00124
Ti4 0.04411 -0.03472 0.06088
Ti5 -0.00031 0.00083 0.00038
Ti6 -0.00081 0.00104 0.00040
Cl1 0.00053 -0.00050 0.00020
Cl2 -0.00019 0.00009 0.00012
Cl3 0.00008 -0.00014 0.00038
Cl4 -0.00037 -0.00066 -0.00070
Cl5 -0.00055 0.00050 0.00062
Cl6 -0.00017 -0.00026 -0.00021
Cl7 -0.00024 -0.00086 -0.00191
Cl8 0.00004 0.00204 0.00153
Cl9 -0.00272 0.00309 0.00169
Cl10 0.00132 -0.00034 0.00050
Cl11 -0.00075 0.00011 -0.00065
Cl12 -0.00075 0.00170 -0.00211
Cl13 0.00008 -0.00073 0.00001
Cl14 0.00081 0.00083 -0.00155
Cl15 -0.00379 0.00489 0.00213
Cl16 0.00000 0.00021 0.00099
Cl17 0.00180 -0.00196 -0.00056
Cl18 0.00115 0.00024 0.00023
Cl19 0.00146 0.00029 0.00020
Cl20 -0.04472 0.03602 -0.06562
Cl21 -0.00017 0.00050 0.00038
Cl22 -0.00325 -0.00412 -0.00317
Cl23 0.00035 -0.00060 0.00006
Cl24 -0.00013 -0.00043 0.00217
Cl25 0.00028 -0.00071 0.00090
Cl26 0.00002 -0.00036 0.00073
Cl27 0.00033 0.00066 0.00001
Cl28 -0.00002 0.00121 0.00107
Cl29 0.00458 -0.00338 0.00624
Cl30 0.00064 -0.00036 0.00074
Cl31 -0.00074 -0.00046 -0.00075
Cl32 -0.00093 -0.00052 -0.00008
Cl33 0.00134 0.00080 -0.00124
Cl34 0.00053 0.00034 0.00050
Cl35 -0.00001 -0.00122 -0.00099
Cl36 -0.00114 -0.00122 -0.00025
Br1 0.00070 -0.00002 0.00018
Br2 0.00121 -0.00102 -0.00122
Br3 0.00119 -0.00306 0.00292
Br4 -0.00098 0.00005 -0.00086
Br5 0.00078 -0.00051 0.00031
Br6 -0.00008 -0.00063 -0.00104
Br7 0.00116 0.00044 0.00055
Br8 -0.00012 -0.00070 -0.00115

Cl20 moved by -0.01500 -0.00001 -0.00001
Na1 -0.00114 -0.00029 0.00105
Na2 -0.00009 0.00033 0.00064
Al1 0.00031 -0.00037 0.00191
Al2 -0.00062 0.00140 -0.00052
Al3 -0.00050 0.00043 0.00062
Al4 0.00081 -0.00015 -0.00013
Al5 -0.00136 -0.00050 0.00157
Al6 0.00110 0.00015 0.00051
Ti1 0.00021 -0.00053 0.00045
Ti2 0.00056 0.00042 -0.00144
Ti3 0.00229 0.00329 -0.00147
Ti4 -0.04540 0.03465 -0.06021
Ti5 0.00050 0.00003 0.00070
Ti6 -0.00020 -0.00004 -0.00015
Cl1 0.00062 -0.00047 0.00002
Cl2 -0.00015 0.00011 -0.00008
Cl3 0.00041 0.00089 0.00038
Cl4 -0.00045 -0.00092 -0.00096
Cl5 -0.00037 0.00079 -0.00020
Cl6 -0.00023 -0.00015 -0.00047
Cl7 -0.00385 -0.00374 -0.00311
Cl8 -0.00001 0.00160 0.00104
Cl9 -0.00253 0.00281 0.00174
Cl10 -0.00005 -0.00044 0.00061
Cl11 -0.00064 0.00017 -0.00057
Cl12 -0.00052 0.00129 -0.00219
Cl13 0.00019 -0.00042 -0.00003
Cl14 -0.00036 0.00017 -0.00070
Cl15 0.00443 -0.00540 -0.00269
Cl16 0.00020 0.00006 0.00052
Cl17 0.00120 -0.00338 -0.00301
Cl18 0.00118 0.00023 -0.00006
Cl19 0.00170 0.00031 -0.00019
Cl20 0.04661 -0.03585 0.06636
Cl21 -0.00008 0.00015 -0.00037
Cl22 0.00419 0.00507 0.00336
Cl23 0.00034 -0.00052 -0.00011
Cl24 -0.00003 -0.00003 0.00139
Cl25 0.00029 -0.00064 0.00084
Cl26 -0.00010 -0.00025 0.00008
Cl27 0.00004 0.00065 -0.00043
Cl28 -0.00065 0.00190 0.00135
Cl29 -0.00447 0.00314 -0.00605
Cl30 -0.00014 0.00029 -0.00036
Cl31 -0.00094 -0.00017 -0.00123
Cl32 -0.00077 -0.00018 -0.00024
Cl33 -0.00173 -0.00096 -0.00103
Cl34 0.00074 0.00023 -0.00028
Cl35 -0.00028 -0.00090 -0.00119
Cl36 -0.00111 -0.00119 -0.00038
Br1 0.00057 0.00024 0.00006
Br2 -0.00139 0.00078 0.00216
Br3 0.00113 -0.00305 0.00294
Br4 -0.00063 -0.00051 -0.00011
Br5 0.00082 -0.00032 0.00058
Br6 0.00009 -0.00048 -0.00091
Br7 0.00059 0.00049 0.00055
Br8 -0.00034 -0.00025 -0.00057

Cl20 moved by -0.00059 0.01499 -0.00001
Na1 -0.00106 -0.00024 0.00113
Na2 -0.00013 0.00027 0.00078
Al1 0.00004 0.00011 0.00206
Al2 -0.00060 0.00133 -0.00039
Al3 -0.00044 0.00053 0.00091
Al4 0.00078 -0.00019 0.00000
Al5 -0.00142 -0.00041 0.00192
Al6 0.00109 0.00005 0.00058
Ti1 -0.00013 -0.00199 0.00032
Ti2 0.00024 0.00065 -0.00134
Ti3 0.00202 0.00269 -0.00255
Ti4 -0.03604 0.06481 -0.07994
Ti5 0.00042 -0.00042 0.00080
Ti6 -0.00109 -0.00060 0.00054
Cl1 0.00061 -0.00045 -0.00001
Cl2 -0.00015 0.00013 -0.00009
Cl3 0.00073 0.00351 0.00115
Cl4 -0.00046 -0.00098 -0.00103
Cl5 -0.00032 0.00083 -0.00035
Cl6 -0.00024 -0.00010 -0.00052
Cl7 -0.00160 -0.00180 -0.00249
Cl8 -0.00002 0.00151 0.00096
Cl9 -0.00282 0.00305 0.00191
Cl10 0.00017 -0.00050 0.00054
Cl11 -0.00044 0.00019 -0.00054
Cl12 -0.00042 0.00114 -0.00219
Cl13 0.00016 -0.00055 -0.00001
Cl14 -0.00028 0.00022 -0.00072
Cl15 0.00542 -0.00756 -0.00331
Cl16 0.00021 0.00005 0.00046
Cl17 0.00189 -0.00330 -0.00191
Cl18 0.00114 0.00020 -0.00011
Cl19 0.00175 0.00030 -0.00027
Cl20 0.03791 -0.06663 0.08726
Cl21 -0.00010 0.00011 -0.00051
Cl22 -0.00064 0.00714 -0.00539
Cl23 0.00034 -0.00047 -0.00014
Cl24 -0.00001 0.00003 0.00128
Cl25 0.00010 -0.00041 0.00040
Cl26 -0.00013 -0.00025 -0.00002
Cl27 0.00005 0.00066 -0.00050
Cl28 -0.00047 0.00178 0.00138
Cl29 -0.00710 -0.00138 0.00136
Cl30 -0.00003 0.00098 -0.00092
Cl31 -0.00100 -0.00007 -0.00138
Cl32 -0.00070 0.00007 -0.00020
Cl33 0.00146 0.00091 -0.00179
Cl34 0.00079 0.00014 -0.00044
Cl35 -0.00028 -0.00085 -0.00123
Cl36 -0.00109 -0.00116 -0.00038
Br1 0.00049 0.00036 -0.00017
Br2 -0.00059 0.00036 0.00147
Br3 0.00125 -0.00326 0.00330
Br4 -0.00054 -0.00053 -0.00010
Br5 0.00078 -0.00028 0.00068
Br6 0.00037 -0.00017 -0.00067
Br7 0.00060 0.00043 0.00059
Br8 -0.00049 0.00005 -0.00020

Cl20 moved by 0.00059 -0.01499 0.00001
Na1 -0.00156 -0.00036 0.00039
Na2 -0.00018 0.00044 0.00023
Al1 0.00173 -0.00243 0.00032
Al2 -0.00049 0.00156 -0.00168
Al3 -0.00064 -0.00020 -0.00123
Al4 -0.00007 0.00090 -0.00218
Al5 -0.00089 -0.00052 -0.00066
Al6 0.00114 0.00044 -0.00012
Ti1 0.00066 0.00264 0.00100
Ti2 -0.00044 0.00052 0.00080
Ti3 0.00030 0.00189 -0.00020
Ti4 0.03633 -0.06459 0.08220
Ti5 -0.00022 0.00128 0.00028
Ti6 0.00003 0.00159 -0.00026
Cl1 0.00054 -0.00051 0.00024
Cl2 -0.00019 0.00007 0.00013
Cl3 -0.00023 -0.00265 -0.00034
Cl4 -0.00035 -0.00060 -0.00063
Cl5 -0.00061 0.00045 0.00079
Cl6 -0.00015 -0.00031 -0.00016
Cl7 -0.00241 -0.00272 -0.00250
Cl8 0.00006 0.00214 0.00162
Cl9 -0.00245 0.00286 0.00153
Cl10 0.00111 -0.00028 0.00057
Cl11 -0.00094 0.00010 -0.00067
Cl12 -0.00085 0.00186 -0.00211
Cl13 0.00010 -0.00061 -0.00001
Cl14 0.00073 0.00079 -0.00154
Cl15 -0.00486 0.00707 0.00278
Cl16 -0.00001 0.00022 0.00105
Cl17 0.00110 -0.00202 -0.00163
Cl18 0.00118 0.00028 0.00028
Cl19 0.00141 0.00030 0.00028
Cl20 -0.03756 0.06641 -0.08814
Cl21 -0.00015 0.00054 0.00051
Cl22 0.00162 -0.00637 0.00585
Cl23 0.00034 -0.00064 0.00009
Cl24 -0.00015 -0.00049 0.00228
Cl25 0.00046 -0.00094 0.00133
Cl26 0.00004 -0.00035 0.00083
Cl27 0.00031 0.00066 0.00007
Cl28 -0.00018 0.00132 0.00104
Cl29 0.00709 0.00126 -0.00141
Cl30 0.00054 -0.00102 0.00127
Cl31 -0.00068 -0.00056 -0.00061
Cl32 -0.00100 -0.00077 -0.00012
Cl33 -0.00184 -0.00107 -0.00051
Cl34 0.00047 0.00044 0.00066
Cl35 -0.00001 -0.00127 -0.00095
Cl36 -0.00115 -0.00124 -0.00025
Br1 0.00077 -0.00013 0.00040
Br2 0.00046 -0.00063 -0.00058
Br3 0.00108 -0.00285 0.00257
Br4 -0.00106 0.00008 -0.00087
Br5 0.00082 -0.00055 0.00021
Br6 -0.00035 -0.00093 -0.00128
Br7 0.00115 0.00050 0.00052
Br8 0.00002 -0.00099 -0.00151

Cl20 moved by -0.00102 -0.00151 0.01489
Na1 -0.00172 -0.00033 -0.00003
Na2 -0.00022 0.00045 -0.00001
Al1 0.00198 -0.00305 -0.00099
Al2 -0.00046 0.00150 -0.00244
Al3 -0.00077 -0.00034 -0.00230
Al4 -0.00053 0.00142 -0.00331
Al5 -0.00070 -0.00025 -0.00191
Al6 0.00115 0.00045 -0.00060
Ti1 0.00036 0.00247 0.00156
Ti2 -0.00098 0.00032 0.00105
Ti3 0.00012 0.00102 0.00032
Ti4 0.06216 -0.08512 0.16553
Ti5 -0.00041 0.00187 0.00020
Ti6 -0.00006 0.00249 0.00010
Cl1 0.00050 -0.00050 0.00039
Cl2 -0.00023 0.00011 0.00032
Cl3 -0.00018 -0.00047 0.00070
Cl4 -0.00031 -0.00049 -0.00044
Cl5 -0.00070 0.00017 0.00132
Cl6 -0.00011 -0.00035 0.00006
Cl7 -0.00166 -0.00211 -0.00230
Cl8 0.00016 0.00238 0.00198
Cl9 -0.00255 0.00301 0.00149
Cl10 0.00151 -0.00026 0.00053
Cl11 -0.00076 0.00006 -0.00071
Cl12 -0.00082 0.00195 -0.00189
Cl13 0.00016 -0.00044 -0.00005
Cl14 0.00109 0.00096 -0.00181
Cl15 -0.00195 0.00297 0.01042
Cl16 -0.00010 0.00033 0.00136
Cl17 0.00223 -0.00107 0.00090
Cl18 0.00119 0.00021 0.00050
Cl19 0.00129 0.00024 0.00054
Cl20 -0.06751 0.09109 -0.17197
Cl21 -0.00011 0.00064 0.00097
Cl22 -0.00389 -0.01073 -0.00238
Cl23 0.00036 -0.00064 0.00022
Cl24 -0.00021 -0.00072 0.00277
Cl25 0.00049 -0.00104 0.00145
Cl26 0.00015 -0.00047 0.00126
Cl27 0.00048 0.00069 0.00038
Cl28 0.00016 0.00088 0.00083
Cl29 0.01249 0.00213 -0.00420
Cl30 0.00092 -0.00136 0.00191
Cl31 -0.00059 -0.00069 -0.00038
Cl32 -0.00109 -0.00110 -0.00012
Cl33 -0.00128 -0.00069 -0.00049
Cl34 0.00036 0.00038 0.00114
Cl35 0.00011 -0.00141 -0.00081
Cl36 -0.00115 -0.00121 -0.00015
Br1 0.00067 -0.00009 0.00011
Br2 -0.00057 -0.00014 0.00007
Br3 0.00106 -0.00274 0.00229
Br4 -0.00111 0.00009 -0.00086
Br5 0.00076 -0.00067 0.00003
Br6 -0.00051 -0.00118 -0.00145
Br7 0.00128 0.00049 0.00052
Br8 0.00008 -0.00108 -0.00164

Cl20 moved by 0.00102 0.00151 -0.01489
Na1 -0.00090 -0.00027 0.00156
Na2 -0.00008 0.00026 0.00102
Al1 -0.00020 0.00075 0.00341
Al2 -0.00063 0.00141 0.00038
Al3 -0.00031 0.00066 0.00198
Al4 0.00125 -0.00071 0.00113
Al5 -0.00159 -0.00068 0.00318
Al6 0.00109 0.00006 0.00107
Ti1 0.00020 -0.00171 -0.00025
Ti2 0.00077 0.00086 -0.00152
Ti3 0.00220 0.00357 -0.00309
Ti4 -0.05844 0.08013 -0.15784
Ti5 0.00060 -0.00100 0.00088
Ti6 -0.00098 -0.00151 0.00015
Cl1 0.00065 -0.00047 -0.00016
Cl2 -0.00011 0.00008 -0.00028
Cl3 0.00066 0.00117 0.00006
Cl4 -0.00050 -0.00108 -0.00122
Cl5 -0.00023 0.00111 -0.00090
Cl6 -0.00028 -0.00006 -0.00074
Cl7 -0.00233 -0.00240 -0.00269
Cl8 -0.00012 0.00127 0.00059
Cl9 -0.00271 0.00289 0.00194
Cl10 -0.00021 -0.00052 0.00058
Cl11 -0.00064 0.00022 -0.00051
Cl12 -0.00044 0.00104 -0.00241
Cl13 0.00010 -0.00073 0.00003
Cl14 -0.00063 0.00005 -0.00045
Cl15 0.00256 -0.00348 -0.01068
Cl16 0.00030 -0.00007 0.00014
Cl17 0.00073 -0.00430 -0.00452
Cl18 0.00114 0.00027 -0.00032
Cl19 0.00187 0.00037 -0.00054
Cl20 0.06444 -0.08605 0.16594
Cl21 -0.00013 0.00000 -0.00096
Cl22 0.00471 0.01153 0.00252
Cl23 0.00032 -0.00049 -0.00028
Cl24 0.00005 0.00027 0.00079
Cl25 0.00008 -0.00032 0.00029
Cl26 -0.00023 -0.00013 -0.00045
Cl27 -0.00011 0.00062 -0.00080
Cl28 -0.00082 0.00223 0.00160
Cl29 -0.01233 -0.00216 0.00404
Cl30 -0.00042 0.00133 -0.00156
Cl31 -0.00109 0.00006 -0.00160
Cl32 -0.00061 0.00040 -0.00020
Cl33 0.00084 0.00050 -0.00178
Cl34 0.00090 0.00020 -0.00092
Cl35 -0.00040 -0.00071 -0.00136
Cl36 -0.00110 -0.00119 -0.00048
Br1 0.00060 0.00030 0.00015
Br2 0.00047 -0.00016 0.00077
Br3 0.00127 -0.00339 0.00358
Br4 -0.00051 -0.00053 -0.00013
Br5 0.00084 -0.00016 0.00086
Br6 0.00054 0.00008 -0.00049
Br7 0.00047 0.00044 0.00058
Br8 -0.00054 0.00012 -0.00009

Cl21 moved by 0.01500 0.00001 0.00001
Na1 -0.00143 -0.00014 0.00020
Na2 -0.00003 0.00050 0.00060
Al1 0.00029 -0.00151 0.00153
Al2 -0.00089 0.00182 -0.00131
Al3 0.02892 -0.03199 -0.05002
Al4 0.00008 0.00065 -0.00067
Al5 -0.00547 -0.00537 0.00110
Al6 0.00130 0.00069 0.00011
Ti1 0.00046 0.00031 0.00071
Ti2 0.00096 -0.00033 0.00116
Ti3 0.00116 0.00228 -0.00103
Ti4 0.00100 -0.00043 -0.00056
Ti5 -0.00073 0.00078 0.00052
Ti6 -0.00048 0.00048 0.00059
Cl1 0.00068 -0.00052 0.00019
Cl2 -0.00019 0.00000 0.00010
Cl3 0.00025 0.00039 0.00037
Cl4 -0.00313 -0.00161 -0.00170
Cl5 0.00008 0.00124 -0.00026
Cl6 -0.00017 -0.00038 -0.00024
Cl7 -0.00206 -0.00233 -0.00258
Cl8 0.00018 0.00189 0.00134
Cl9 -0.00258 0.00291 0.00166
Cl10 0.00011 -0.00029 0.00061
Cl11 -0.00083 0.00013 -0.00063
Cl12 -0.00062 0.00162 -0.00230
Cl13 0.00019 -0.00013 -0.00007
Cl14 0.00029 0.00054 -0.00119
Cl15 0.00065 0.00001 0.00112
Cl16 0.00024 0.00005 0.00083
Cl17 0.00162 -0.00264 -0.00182
Cl18 0.01293 -0.00074 -0.00693
Cl19 0.00482 0.00058 0.00008
Cl20 0.00065 -0.00015 0.00086
Cl21 -0.04219 0.03421 0.05724
Cl22 0.00046 0.00054 0.00007
Cl23 0.00021 -0.00090 -0.00004
Cl24 0.00002 -0.00036 0.00186
Cl25 0.00022 -0.00057 0.00063
Cl26 -0.00342 -0.00034 0.00128
Cl27 0.00041 0.00046 -0.00038
Cl28 -0.00028 0.00149 0.00112
Cl29 -0.00063 -0.00008 -0.00020
Cl30 0.00029 -0.00007 0.00005
Cl31 -0.00063 -0.00045 -0.00067
Cl32 0.00006 -0.00082 -0.00088
Cl33 -0.00015 -0.00005 -0.00122
Cl34 0.00381 0.00305 0.00053
Cl35 -0.00008 -0.00116 -0.00115
Cl36 -0.00126 -0.00135 -0.00029
Br1 0.00061 0.00013 0.00006
Br2 0.00006 -0.00031 0.00013
Br3 0.00114 -0.00298 0.00283
Br4 0.00111 0.00260 -0.00199
Br5 0.00091 -0.00053 0.00022
Br6 -0.00006 -0.00062 -0.00105
Br7 0.00141 0.00027 0.00030
Br8 -0.00025 -0.00048 -0.00082

Cl21 moved by -0.01500 -0.00001 -0.00001
Na1 -0.00118 -0.00047 0.00132
Na2 -0.00026 0.00021 0.00041
Al1 0.00149 -0.00082 0.00088
Al2 -0.00021 0.00108 -0.00077
Al3 -0.02923 0.03254 0.05003
Al4 0.00062 0.00007 -0.00152
Al5 0.00314 0.00446 0.00019
Al6 0.00094 -0.00019 0.00035
Ti1 0.00008 0.00038 0.00061
Ti2 -0.00113 0.00148 -0.00167
Ti3 0.00117 0.00232 -0.00169
Ti4 -0.00172 0.00083 0.00038
Ti5 0.00090 0.00010 0.00056
Ti6 -0.00057 0.00053 -0.00030
Cl1 0.00047 -0.00045 0.00003
Cl2 -0.00015 0.00019 -0.00006
Cl3 0.00024 0.00036 0.00039
Cl4 0.00233 -0.00004 -0.00001
Cl5 -0.00100 0.00004 0.00070
Cl6 -0.00022 -0.00003 -0.00044
Cl7 -0.00195 -0.00221 -0.00242
Cl8 -0.00014 0.00176 0.00124
Cl9 -0.00268 0.00299 0.00177
Cl10 0.00115 -0.00049 0.00051
Cl11 -0.00055 0.00016 -0.00059
Cl12 -0.00065 0.00137 -0.00200
Cl13 0.00008 -0.00102 0.00005
Cl14 0.00017 0.00046 -0.00107
Cl15 -0.00007 -0.00052 -0.00164
Cl16 -0.00004 0.00022 0.00069
Cl17 0.00137 -0.00268 -0.00172
Cl18 -0.01082 0.00130 0.00727
Cl19 -0.00159 0.00001 -0.00005
Cl20 0.00073 -0.00019 0.00083
Cl21 0.04131 -0.03378 -0.05754
Cl22 0.00046 0.00036 0.00016
Cl23 0.00047 -0.00021 -0.00002
Cl24 -0.00019 -0.00009 0.00171
Cl25 0.00034 -0.00077 0.00109
Cl26 0.00334 -0.00027 -0.00057
Cl27 -0.00005 0.00085 -0.00004
Cl28 -0.00036 0.00160 0.00130
Cl29 0.00065 -0.00005 0.00018
Cl30 0.00023 0.00000 0.00034
Cl31 -0.00105 -0.00018 -0.00130
Cl32 -0.00172 0.00010 0.00052
Cl33 -0.00027 -0.00013 -0.00107
Cl34 -0.00263 -0.00256 -0.00031
Cl35 -0.00020 -0.00097 -0.00102
Cl36 -0.00099 -0.00105 -0.00034
Br1 0.00065 0.00008 0.00018
Br2 -0.00017 0.00003 0.00075
Br3 0.00119 -0.00312 0.00303
Br4 -0.00265 -0.00296 0.00099
Br5 0.00070 -0.00031 0.00067
Br6 0.00008 -0.00048 -0.00090
Br7 0.00035 0.00066 0.00081
Br8 -0.00021 -0.00046 -0.00090

Cl21 moved by -0.00059 0.01499 -0.00001
Na1 -0.00107 -0.00019 0.00170
Na2 -0.00120 -0.00054 -0.00058
Al1 0.00087 -0.00124 0.00146
Al2 -0.00030 0.00014 -0.00109
Al3 -0.03387 0.06811 0.08883
Al4 0.00054 0.00022 -0.00191
Al5 -0.00080 0.00329 0.00245
Al6 0.00081 -0.00280 0.00004
Ti1 0.00028 -0.00007 0.00051
Ti2 -0.00049 0.00097 0.00069
Ti3 0.00123 0.00223 -0.00183
Ti4 -0.00162 0.00093 -0.00055
Ti5 0.00088 -0.00065 0.00003
Ti6 -0.00079 0.00079 -0.00061
Cl1 0.00068 -0.00029 0.00007
Cl2 -0.00029 0.00100 0.00019
Cl3 0.00030 0.00058 0.00037
Cl4 -0.00117 0.01062 0.00810
Cl5 -0.00063 0.00049 0.00006
Cl6 -0.00038 0.00094 -0.00068
Cl7 -0.00195 -0.00220 -0.00241
Cl8 -0.00006 0.00187 0.00119
Cl9 -0.00272 0.00305 0.00182
Cl10 0.00143 0.00049 -0.00008
Cl11 -0.00071 0.00021 -0.00060
Cl12 -0.00066 0.00156 -0.00219
Cl13 0.00024 -0.00024 -0.00005
Cl14 0.00014 0.00044 -0.00103
Cl15 0.00037 -0.00057 -0.00076
Cl16 -0.00010 0.00050 0.00081
Cl17 0.00155 -0.00273 -0.00186
Cl18 -0.00347 -0.00280 0.00221
Cl19 0.00032 -0.00006 -0.00016
Cl20 0.00086 -0.00038 0.00116
Cl21 0.03622 -0.08392 -0.10013
Cl22 0.00044 0.00033 0.00018
Cl23 0.00078 0.00311 -0.00069
Cl24 -0.00031 -0.00019 0.00183
Cl25 0.00046 -0.00098 0.00152
Cl26 0.00000 -0.00373 0.00016
Cl27 0.00032 0.00074 0.00003
Cl28 -0.00026 0.00146 0.00120
Cl29 0.00064 -0.00006 0.00028
Cl30 0.00031 -0.00009 0.00047
Cl31 -0.00091 -0.00007 -0.00123
Cl32 -0.00115 0.00039 0.00035
Cl33 -0.00035 -0.00016 -0.00102
Cl34 0.00328 0.00100 -0.00064
Cl35 -0.00023 -0.00087 -0.00088
Cl36 -0.00073 -0.00050 -0.00023
Br1 0.00063 0.00012 0.00014
Br2 0.00009 -0.00044 0.00002
Br3 0.00123 -0.00314 0.00307
Br4 0.00087 0.00148 -0.00141
Br5 0.00055 -0.00010 0.00102
Br6 0.00012 -0.00042 -0.00085
Br7 0.00011 0.00276 0.00224
Br8 -0.00029 -0.00038 -0.00073

Cl21 moved by 0.00059 -0.01499 0.00001
Na1 -0.00155 -0.00043 -0.00019
Na2 0.00089 0.00125 0.00158
Al1 0.00091 -0.00109 0.00094
Al2 -0.00078 0.00278 -0.00098
Al3 0.03157 -0.06718 -0.08580
Al4 0.00017 0.00051 -0.00028
Al5 -0.00152 -0.00427 -0.00120
Al6 0.00144 0.00332 0.00043
Ti1 0.00026 0.00077 0.00081
Ti2 0.00032 0.00023 -0.00125
Ti3 0.00110 0.00237 -0.00090
Ti4 0.00090 -0.00056 0.00039
Ti5 -0.00071 0.00152 0.00106
Ti6 -0.00027 0.00022 0.00089
Cl1 0.00047 -0.00069 0.00016
Cl2 -0.00006 -0.00081 -0.00016
Cl3 0.00019 0.00016 0.00039
Cl4 0.00033 -0.01196 -0.00956
Cl5 -0.00029 0.00080 0.00037
Cl6 -0.00001 -0.00136 0.00001
Cl7 -0.00206 -0.00234 -0.00259
Cl8 0.00009 0.00179 0.00139
Cl9 -0.00254 0.00285 0.00161
Cl10 -0.00014 -0.00123 0.00117
Cl11 -0.00068 0.00007 -0.00062
Cl12 -0.00060 0.00144 -0.00211
Cl13 0.00002 -0.00093 0.00003
Cl14 0.00032 0.00057 -0.00122
Cl15 0.00024 0.00006 0.00028
Cl16 0.00030 -0.00024 0.00070
Cl17 0.00144 -0.00259 -0.00168
Cl18 0.00584 0.00325 -0.00205
Cl19 0.00284 0.00067 0.00017
Cl20 0.00051 0.00004 0.00054
Cl21 -0.03528 0.08396 0.09679
Cl22 0.00048 0.00058 0.00005
Cl23 -0.00011 -0.00434 0.00069
Cl24 0.00015 -0.00027 0.00174
Cl25 0.00011 -0.00038 0.00021
Cl26 -0.00008 0.00311 0.00055
Cl27 0.00005 0.00057 -0.00046
Cl28 -0.00038 0.00163 0.00122
Cl29 -0.00062 -0.00006 -0.00030
Cl30 0.00020 0.00002 -0.00008
Cl31 -0.00077 -0.00056 -0.00074
Cl32 -0.00054 -0.00109 -0.00069
Cl33 -0.00007 -0.00003 -0.00126
Cl34 -0.00208 -0.00043 0.00088
Cl35 -0.00005 -0.00126 -0.00129
Cl36 -0.00152 -0.00191 -0.00040
Br1 0.00063 0.00010 0.00010
Br2 -0.00021 0.00017 0.00087
Br3 0.00110 -0.00297 0.00279
Br4 -0.00244 -0.00192 0.00044
Br5 0.00106 -0.00074 -0.00014
Br6 -0.00010 -0.00068 -0.00110
Br7 0.00167 -0.00193 -0.00122
Br8 -0.00017 -0.00057 -0.00099

Cl21 moved by -0.00102 -0.00151 0.01489
Na1 -0.00239 0.00141 0.00078
Na2 -0.00062 -0.00034 0.00025
Al1 0.00131 -0.00042 0.00074
Al2 -0.00020 0.00103 -0.00002
Al3 -0.04975 0.08317 0.14490
Al4 0.00022 -0.00034 -0.00193
Al5 0.00053 0.00374 0.00322
Al6 0.00120 0.00006 0.00087
Ti1 0.00007 0.00043 0.00015
Ti2 0.00137 0.00165 -0.00065
Ti3 0.00070 0.00272 -0.00343
Ti4 -0.00136 0.00003 -0.00234
Ti5 0.00184 -0.00144 0.00026
Ti6 -0.00044 0.00002 -0.00211
Cl1 0.00057 -0.00042 -0.00014
Cl2 -0.00010 0.00023 -0.00041
Cl3 0.00021 0.00030 0.00041
Cl4 -0.00083 0.00418 -0.00057
Cl5 -0.00080 0.00023 0.00027
Cl6 -0.00026 0.00002 -0.00051
Cl7 -0.00166 -0.00184 -0.00201
Cl8 -0.00013 0.00160 0.00119
Cl9 -0.00266 0.00294 0.00185
Cl10 -0.00038 -0.00159 0.00105
Cl11 -0.00054 0.00018 -0.00054
Cl12 -0.00059 0.00128 -0.00192
Cl13 -0.00004 -0.00115 0.00002
Cl14 -0.00017 0.00022 -0.00074
Cl15 0.00073 -0.00019 0.00101
Cl16 -0.00008 0.00017 0.00030
Cl17 0.00157 -0.00286 -0.00165
Cl18 -0.00655 0.00076 0.00174
Cl19 0.00154 -0.00024 -0.00009
Cl20 0.00105 -0.00064 0.00175
Cl21 0.05808 -0.09225 -0.16652
Cl22 0.00056 0.00078 0.00022
Cl23 0.00020 -0.00198 0.00027
Cl24 -0.00013 0.00002 0.00149
Cl25 0.00057 -0.00087 0.00177
Cl26 -0.00040 0.00159 0.01672
Cl27 0.00033 0.00105 0.00010
Cl28 -0.00057 0.00208 0.00167
Cl29 0.00062 -0.00011 0.00089
Cl30 0.00030 0.00004 0.00050
Cl31 -0.00121 0.00019 -0.00173
Cl32 -0.00147 0.00075 0.00060
Cl33 -0.00064 -0.00028 -0.00069
Cl34 0.00094 -0.00071 -0.00177
Cl35 -0.00020 -0.00078 -0.00091
Cl36 -0.00114 -0.00113 -0.00042
Br1 0.00073 -0.00001 0.00041
Br2 -0.00019 -0.00003 0.00079
Br3 0.00163 -0.00364 0.00395
Br4 -0.00156 -0.00101 -0.00062
Br5 0.00048 -0.00004 0.00123
Br6 0.00032 -0.00017 -0.00061
Br7 -0.00035 0.00198 0.00166
Br8 -0.00028 -0.00038 -0.00075

Cl21 moved by 0.00102 0.00151 -0.01489
Na1 -0.00023 -0.00201 0.00077
Na2 0.00032 0.00105 0.00076
Al1 0.00046 -0.00191 0.00169
Al2 -0.00089 0.00187 -0.00206
Al3 0.04558 -0.07714 -0.13889
Al4 0.00048 0.00106 -0.00025
Al5 -0.00284 -0.00469 -0.00195
Al6 0.00104 0.00040 -0.00041
Ti1 0.00047 0.00026 0.00116
Ti2 -0.00160 -0.00050 0.00009
Ti3 0.00163 0.00189 0.00071
Ti4 0.00065 0.00036 0.00219
Ti5 -0.00167 0.00233 0.00080
Ti6 -0.00061 0.00097 0.00239
Cl1 0.00059 -0.00055 0.00037
Cl2 -0.00025 -0.00003 0.00045
Cl3 0.00028 0.00045 0.00035
Cl4 0.00002 -0.00580 -0.00116
Cl5 -0.00012 0.00107 0.00015
Cl6 -0.00014 -0.00042 -0.00017
Cl7 -0.00236 -0.00270 -0.00300
Cl8 0.00016 0.00205 0.00138
Cl9 -0.00260 0.00295 0.00158
Cl10 0.00168 0.00085 0.00005
Cl11 -0.00085 0.00010 -0.00068
Cl12 -0.00068 0.00172 -0.00239
Cl13 0.00030 -0.00001 -0.00003
Cl14 0.00063 0.00078 -0.00152
Cl15 -0.00014 -0.00032 -0.00152
Cl16 0.00028 0.00009 0.00122
Cl17 0.00142 -0.00246 -0.00190
Cl18 0.00883 -0.00025 -0.00159
Cl19 0.00162 0.00085 0.00010
Cl20 0.00033 0.00030 -0.00007
Cl21 -0.05522 0.08716 0.15995
Cl22 0.00035 0.00012 0.00001
Cl23 0.00049 0.00086 -0.00031
Cl24 -0.00003 -0.00048 0.00208
Cl25 -0.00001 -0.00048 -0.00005
Cl26 0.00031 -0.00213 -0.01552
Cl27 0.00003 0.00026 -0.00053
Cl28 -0.00007 0.00102 0.00075
Cl29 -0.00062 -0.00001 -0.00097
Cl30 0.00021 -0.00011 -0.00012
Cl31 -0.00046 -0.00083 -0.00023
Cl32 -0.00020 -0.00148 -0.00094
Cl33 0.00022 0.00010 -0.00160
Cl34 0.00036 0.00131 0.00201
Cl35 -0.00008 -0.00135 -0.00127
Cl36 -0.00110 -0.00126 -0.00020
Br1 0.00053 0.00023 -0.00017
Br2 0.00007 -0.00024 0.00010
Br3 0.00070 -0.00247 0.00191
Br4 -0.00004 0.00054 -0.00032
Br5 0.00113 -0.00080 -0.00035
Br6 -0.00030 -0.00094 -0.00134
Br7 0.00213 -0.00109 -0.00057
Br8 -0.00019 -0.00056 -0.00097

Cl22 moved by 0.01500 0.00001 0.00001
Na1 -0.00130 -0.00022 0.00077
Na2 -0.00017 0.00027 0.00049
Al1 0.00068 -0.00075 0.00111
Al2 -0.00051 0.00118 -0.00110
Al3 -0.00054 0.00012 -0.00042
Al4 0.00046 0.00011 -0.00103
Al5 -0.00121 0.00011 0.00082
Al6 0.00112 0.00018 0.00028
Ti1 0.00055 -0.00130 0.00067
Ti2 -0.00051 -0.00002 -0.00044
Ti3 0.00041 0.00211 -0.00181
Ti4 0.03526 0.06026 0.00053
Ti5 -0.00046 -0.00003 0.00083
Ti6 -0.00095 0.00000 0.00035
Cl1 0.00056 -0.00043 0.00012
Cl2 -0.00018 0.00014 0.00000
Cl3 0.00050 0.00122 0.00037
Cl4 -0.00041 -0.00075 -0.00078
Cl5 -0.00045 0.00058 0.00017
Cl6 -0.00021 -0.00017 -0.00035
Cl7 -0.00091 -0.00199 -0.00184
Cl8 0.00004 0.00175 0.00128
Cl9 -0.00270 0.00292 0.00169
Cl10 0.00093 -0.00030 0.00060
Cl11 -0.00092 0.00023 -0.00061
Cl12 -0.00054 0.00136 -0.00198
Cl13 0.00025 -0.00017 -0.00002
Cl14 0.00132 0.00021 -0.00160
Cl15 -0.00310 -0.00119 0.00472
Cl16 0.00006 0.00026 0.00082
Cl17 0.00152 -0.00286 -0.00190
Cl18 0.00112 0.00005 0.00012
Cl19 0.00161 0.00022 -0.00004
Cl20 -0.00302 -0.00147 -0.00388
Cl21 -0.00013 0.00030 0.00011
Cl22 -0.03765 -0.06522 -0.00013
Cl23 0.00034 -0.00055 -0.00006
Cl24 -0.00009 -0.00018 0.00175
Cl25 0.00026 -0.00061 0.00077
Cl26 -0.00001 -0.00035 0.00050
Cl27 0.00018 0.00071 -0.00021
Cl28 -0.00034 0.00159 0.00121
Cl29 0.00321 0.00716 0.00001
Cl30 0.00019 0.00008 0.00011
Cl31 -0.00091 -0.00019 -0.00119
Cl32 0.00065 0.00004 -0.00081
Cl33 0.00010 0.00008 -0.00139
Cl34 0.00077 -0.00006 -0.00010
Cl35 -0.00018 -0.00095 -0.00106
Cl36 -0.00110 -0.00111 -0.00031
Br1 0.00054 0.00037 -0.00025
Br2 -0.00009 0.00006 0.00055
Br3 0.00128 -0.00321 0.00317
Br4 -0.00082 -0.00020 -0.00045
Br5 0.00308 0.00088 0.00002
Br6 0.00013 -0.00036 -0.00084
Br7 0.00262 0.00022 0.00113
Br8 -0.00035 -0.00016 -0.00051

Cl22 moved by -0.01500 -0.00001 -0.00001
Na1 -0.00133 -0.00038 0.00075
Na2 -0.00013 0.00044 0.00052
Al1 0.00110 -0.00158 0.00130
Al2 -0.00058 0.00172 -0.00098
Al3 -0.00054 0.00021 0.00011
Al4 0.00024 0.00062 -0.00117
Al5 -0.00110 -0.00105 0.00044
Al6 0.00111 0.00032 0.00018
Ti1 -0.00003 0.00202 0.00064
Ti2 0.00032 0.00119 -0.00009
Ti3 0.00195 0.00252 -0.00091
Ti4 -0.03669 -0.05966 -0.00068
Ti5 0.00069 0.00090 0.00024
Ti6 -0.00010 0.00101 -0.00007
Cl1 0.00059 -0.00054 0.00010
Cl2 -0.00016 0.00005 0.00003
Cl3 -0.00002 -0.00048 0.00039
Cl4 -0.00041 -0.00083 -0.00088
Cl5 -0.00048 0.00070 0.00026
Cl6 -0.00019 -0.00024 -0.00033
Cl7 -0.00315 -0.00255 -0.00319
Cl8 0.00000 0.00190 0.00130
Cl9 -0.00256 0.00298 0.00174
Cl10 0.00035 -0.00048 0.00051
Cl11 -0.00046 0.00006 -0.00061
Cl12 -0.00073 0.00164 -0.00232
Cl13 0.00001 -0.00099 0.00000
Cl14 -0.00084 0.00077 -0.00067
Cl15 0.00374 0.00063 -0.00525
Cl16 0.00014 0.00001 0.00069
Cl17 0.00147 -0.00246 -0.00164
Cl18 0.00121 0.00043 0.00005
Cl19 0.00155 0.00038 0.00005
Cl20 0.00443 0.00109 0.00559
Cl21 -0.00012 0.00034 -0.00010
Cl22 0.03925 0.06585 0.00033
Cl23 0.00034 -0.00057 0.00001
Cl24 -0.00007 -0.00028 0.00182
Cl25 0.00031 -0.00074 0.00097
Cl26 -0.00007 -0.00025 0.00031
Cl27 0.00019 0.00060 -0.00022
Cl28 -0.00030 0.00150 0.00121
Cl29 -0.00311 -0.00704 -0.00003
Cl30 0.00032 -0.00016 0.00027
Cl31 -0.00077 -0.00044 -0.00079
Cl32 -0.00242 -0.00075 0.00053
Cl33 -0.00053 -0.00026 -0.00089
Cl34 0.00049 0.00064 0.00033
Cl35 -0.00010 -0.00118 -0.00111
Cl36 -0.00115 -0.00130 -0.00032
Br1 0.00073 -0.00016 0.00050
Br2 -0.00003 -0.00034 0.00033
Br3 0.00105 -0.00290 0.00269
Br4 -0.00078 -0.00025 -0.00052
Br5 -0.00157 -0.00178 0.00088
Br6 -0.00012 -0.00074 -0.00110
Br7 -0.00085 0.00069 0.00000
Br8 -0.00011 -0.00080 -0.00122

Cl22 moved by -0.00059 0.01499 -0.00001
Na1 -0.00123 -0.00001 0.00082
Na2 -0.00020 0.00005 0.00047
Al1 0.00004 0.00032 0.00091
Al2 -0.00039 0.00043 -0.00135
Al3 -0.00062 0.00024 -0.00088
Al4 0.00078 -0.00054 -0.00075
Al5 -0.00148 0.00168 0.00139
Al6 0.00106 -0.00011 0.00043
Ti1 0.00080 -0.00455 0.00061
Ti2 -0.00105 -0.00158 -0.00121
Ti3 0.00178 0.00502 -0.00246
Ti4 0.06014 0.21654 0.00172
Ti5 -0.00056 0.00235 0.00272
Ti6 -0.00175 -0.00123 0.00085
Cl1 0.00049 -0.00027 0.00016
Cl2 -0.00018 0.00029 -0.00003
Cl3 0.00115 0.00333 0.00036
Cl4 -0.00041 -0.00073 -0.00069
Cl5 -0.00039 0.00044 0.00002
Cl6 -0.00023 -0.00005 -0.00039
Cl7 -0.00199 -0.00279 -0.00314
Cl8 0.00010 0.00156 0.00126
Cl9 -0.00262 0.00278 0.00182
Cl10 0.00136 -0.00021 0.00063
Cl11 -0.00118 0.00029 -0.00061
Cl12 -0.00032 0.00101 -0.00168
Cl13 0.00055 0.00087 -0.00002
Cl14 -0.00128 -0.00071 -0.00017
Cl15 -0.00440 0.00553 0.01103
Cl16 -0.00005 0.00058 0.00105
Cl17 0.00167 -0.00336 -0.00211
Cl18 0.00102 -0.00043 0.00013
Cl19 0.00176 -0.00002 -0.00016
Cl20 -0.00380 0.00649 -0.00992
Cl21 -0.00003 0.00020 0.00033
Cl22 -0.06582 -0.22918 -0.00130
Cl23 0.00036 -0.00048 -0.00015
Cl24 -0.00010 -0.00003 0.00165
Cl25 0.00018 -0.00044 0.00051
Cl26 0.00005 -0.00048 0.00064
Cl27 0.00016 0.00083 -0.00022
Cl28 -0.00043 0.00174 0.00124
Cl29 0.01450 -0.00331 -0.00044
Cl30 0.00000 0.00037 -0.00014
Cl31 -0.00112 0.00015 -0.00182
Cl32 -0.00084 -0.00195 -0.00004
Cl33 0.00077 0.00041 -0.00193
Cl34 0.00107 -0.00086 -0.00077
Cl35 -0.00029 -0.00066 -0.00103
Cl36 -0.00100 -0.00082 -0.00026
Br1 0.00019 0.00215 -0.00064
Br2 -0.00014 0.00038 0.00110
Br3 0.00153 -0.00355 0.00360
Br4 -0.00084 -0.00023 -0.00034
Br5 0.00329 0.00016 -0.00075
Br6 0.00044 0.00010 -0.00055
Br7 0.00020 0.00032 0.00063
Br8 -0.00071 0.00193 -0.00021

Cl22 moved by 0.00059 -0.01499 0.00001
Na1 -0.00140 -0.00060 0.00069
Na2 -0.00010 0.00065 0.00053
Al1 0.00173 -0.00264 0.00148
Al2 -0.00069 0.00246 -0.00073
Al3 -0.00046 0.00010 0.00055
Al4 -0.00007 0.00126 -0.00145
Al5 -0.00083 -0.00258 -0.00011
Al6 0.00117 0.00060 0.00003
Ti1 -0.00027 0.00524 0.00071
Ti2 0.00084 0.00274 0.00068
Ti3 0.00053 -0.00044 -0.00030
Ti4 -0.05600 -0.20292 -0.00168
Ti5 0.00074 -0.00157 -0.00166
Ti6 0.00069 0.00223 -0.00056
Cl1 0.00066 -0.00070 0.00007
Cl2 -0.00017 -0.00009 0.00007
Cl3 -0.00066 -0.00258 0.00040
Cl4 -0.00041 -0.00085 -0.00097
Cl5 -0.00054 0.00084 0.00040
Cl6 -0.00016 -0.00036 -0.00028
Cl7 -0.00200 -0.00172 -0.00184
Cl8 -0.00006 0.00209 0.00132
Cl9 -0.00264 0.00312 0.00161
Cl10 -0.00007 -0.00057 0.00049
Cl11 -0.00019 -0.00001 -0.00061
Cl12 -0.00095 0.00199 -0.00261
Cl13 -0.00028 -0.00203 0.00000
Cl14 0.00174 0.00171 -0.00209
Cl15 0.00492 -0.00599 -0.01135
Cl16 0.00025 -0.00031 0.00046
Cl17 0.00132 -0.00197 -0.00143
Cl18 0.00131 0.00090 0.00004
Cl19 0.00140 0.00062 0.00016
Cl20 0.00508 -0.00674 0.01142
Cl21 -0.00021 0.00044 -0.00032
Cl22 0.06184 0.21709 0.00137
Cl23 0.00032 -0.00063 0.00010
Cl24 -0.00006 -0.00042 0.00192
Cl25 0.00039 -0.00091 0.00122
Cl26 -0.00013 -0.00013 0.00016
Cl27 0.00021 0.00048 -0.00020
Cl28 -0.00021 0.00135 0.00118
Cl29 -0.01426 0.00300 0.00042
Cl30 0.00051 -0.00045 0.00052
Cl31 -0.00057 -0.00078 -0.00017
Cl32 -0.00082 0.00130 -0.00029
Cl33 -0.00118 -0.00060 -0.00036
Cl34 0.00020 0.00142 0.00097
Cl35 0.00001 -0.00147 -0.00115
Cl36 -0.00125 -0.00158 -0.00037
Br1 0.00108 -0.00200 0.00085
Br2 0.00002 -0.00066 -0.00022
Br3 0.00080 -0.00257 0.00227
Br4 -0.00076 -0.00023 -0.00063
Br5 -0.00175 -0.00100 0.00166
Br6 -0.00042 -0.00120 -0.00140
Br7 0.00155 0.00061 0.00047
Br8 0.00024 -0.00296 -0.00148

Cl22 moved by -0.00102 -0.00151 0.01489
Na1 -0.00131 -0.00030 0.00060
Na2 -0.00015 0.00037 0.00045
Al1 0.00097 -0.00114 0.00070
Al2 -0.00054 0.00158 -0.00110
Al3 -0.00057 0.00002 -0.00037
Al4 0.00030 0.00045 -0.00128
Al5 -0.00091 -0.00108 -0.00009
Al6 0.00112 0.00038 0.00006
Ti1 0.00023 0.00092 0.00068
Ti2 0.00000 0.00082 -0.00003
Ti3 0.00155 0.00196 -0.00162
Ti4 -0.00815 -0.02326 0.01840
Ti5 -0.00032 0.00066 0.00064
Ti6 -0.00035 0.00078 0.00004
Cl1 0.00058 -0.00051 0.00013
Cl2 -0.00018 0.00007 0.00006
Cl3 0.00013 0.00001 0.00036
Cl4 -0.00039 -0.00073 -0.00080
Cl5 -0.00052 0.00053 0.00063
Cl6 -0.00018 -0.00025 -0.00026
Cl7 -0.00184 -0.00224 -0.00223
Cl8 0.00005 0.00186 0.00141
Cl9 -0.00284 0.00308 0.00173
Cl10 0.00059 -0.00043 0.00053
Cl11 -0.00066 0.00012 -0.00061
Cl12 -0.00060 0.00149 -0.00207
Cl13 0.00008 -0.00074 -0.00001
Cl14 -0.00053 0.00069 -0.00078
Cl15 0.00397 0.00386 -0.00470
Cl16 0.00010 0.00010 0.00076
Cl17 0.00145 -0.00259 -0.00170
Cl18 0.00121 0.00040 0.00014
Cl19 0.00145 0.00037 0.00012
Cl20 -0.00181 -0.00639 -0.00096
Cl21 -0.00018 0.00040 0.00007
Cl22 0.00967 0.02690 -0.01470
Cl23 0.00035 -0.00060 0.00003
Cl24 -0.00009 -0.00028 0.00187
Cl25 0.00031 -0.00072 0.00094
Cl26 -0.00002 -0.00031 0.00051
Cl27 0.00020 0.00066 -0.00016
Cl28 -0.00030 0.00150 0.00119
Cl29 -0.00151 -0.00048 -0.00035
Cl30 0.00031 -0.00010 0.00028
Cl31 -0.00071 -0.00042 -0.00082
Cl32 -0.00169 -0.00016 0.00039
Cl33 -0.00036 -0.00016 -0.00102
Cl34 0.00030 0.00083 0.00167
Cl35 -0.00013 -0.00109 -0.00107
Cl36 -0.00114 -0.00125 -0.00032
Br1 0.00065 0.00044 0.00051
Br2 -0.00003 -0.00023 0.00031
Br3 0.00117 -0.00305 0.00298
Br4 -0.00080 -0.00022 -0.00056
Br5 0.00045 -0.00076 0.00017
Br6 -0.00006 -0.00065 -0.00104
Br7 0.00185 0.00033 0.00086
Br8 -0.00015 -0.00143 -0.00056

Cl22 moved by 0.00102 0.00151 -0.01489
Na1 -0.00132 -0.00031 0.00092
Na2 -0.00015 0.00033 0.00055
Al1 0.00082 -0.00119 0.00170
Al2 -0.00055 0.00133 -0.00098
Al3 -0.00051 0.00031 0.00005
Al4 0.00040 0.00028 -0.00092
Al5 -0.00139 0.00013 0.00135
Al6 0.00112 0.00012 0.00040
Ti1 0.00031 -0.00020 0.00064
Ti2 -0.00019 0.00035 -0.00049
Ti3 0.00077 0.00263 -0.00111
Ti4 0.00705 0.02237 -0.01831
Ti5 0.00052 0.00019 0.00041
Ti6 -0.00069 0.00023 0.00024
Cl1 0.00058 -0.00046 0.00010
Cl2 -0.00016 0.00013 -0.00002
Cl3 0.00035 0.00072 0.00040
Cl4 -0.00043 -0.00084 -0.00086
Cl5 -0.00041 0.00075 -0.00019
Cl6 -0.00021 -0.00016 -0.00042
Cl7 -0.00218 -0.00229 -0.00277
Cl8 -0.00002 0.00180 0.00117
Cl9 -0.00241 0.00282 0.00170
Cl10 0.00069 -0.00035 0.00058
Cl11 -0.00072 0.00016 -0.00061
Cl12 -0.00066 0.00151 -0.00223
Cl13 0.00018 -0.00043 -0.00001
Cl14 0.00100 0.00031 -0.00149
Cl15 -0.00335 -0.00431 0.00416
Cl16 0.00010 0.00017 0.00076
Cl17 0.00154 -0.00273 -0.00184
Cl18 0.00112 0.00008 0.00004
Cl19 0.00171 0.00024 -0.00011
Cl20 0.00322 0.00619 0.00271
Cl21 -0.00007 0.00025 -0.00006
Cl22 -0.00833 -0.02491 0.01456
Cl23 0.00034 -0.00051 -0.00008
Cl24 -0.00007 -0.00018 0.00171
Cl25 0.00026 -0.00063 0.00079
Cl26 -0.00006 -0.00029 0.00030
Cl27 0.00016 0.00065 -0.00026
Cl28 -0.00034 0.00159 0.00123
Cl29 0.00143 0.00037 0.00034
Cl30 0.00021 0.00002 0.00011
Cl31 -0.00097 -0.00021 -0.00115
Cl32 -0.00004 -0.00052 -0.00070
Cl33 -0.00007 -0.00003 -0.00126
Cl34 0.00095 -0.00024 -0.00137
Cl35 -0.00015 -0.00104 -0.00111
Cl36 -0.00110 -0.00115 -0.00031
Br1 0.00061 -0.00024 -0.00027
Br2 -0.00008 -0.00005 0.00057
Br3 0.00116 -0.00306 0.00288
Br4 -0.00081 -0.00023 -0.00042
Br5 0.00116 -0.00007 0.00072
Br6 0.00008 -0.00046 -0.00091
Br7 -0.00008 0.00060 0.00025
Br8 -0.00031 0.00045 -0.00115

Cl23 moved by 0.01500 0.00001 0.00001
Na1 0.00454 0.00372 0.00769
Na2 -0.00032 0.00026 0.00065
Al1 -0.00109 -0.00262 0.00076
Al2 -0.00185 -0.00406 -0.00159
Al3 -0.00006 -0.00079 0.00006
Al4 -0.00028 0.00004 -0.00062
Al5 -0.00227 0.00048 0.00077
Al6 0.01515 0.02176 0.00067
Ti1 0.00052 0.00026 0.00031
Ti2 -0.00016 0.00043 -0.00040
Ti3 0.00106 0.00245 -0.00168
Ti4 -0.00024 0.00012 -0.00021
Ti5 0.00076 -0.00021 0.00165
Ti6 -0.00045 0.00037 0.00011
Cl1 0.00227 0.00034 0.00002
Cl2 -0.00290 -0.00124 -0.00091
Cl3 0.00025 0.00040 0.00040
Cl4 -0.00041 -0.00042 -0.00084
Cl5 0.00351 -0.00036 -0.00155
Cl6 -0.00323 -0.00128 0.00035
Cl7 -0.00196 -0.00220 -0.00245
Cl8 0.00300 0.00213 0.00287
Cl9 -0.00263 0.00292 0.00170
Cl10 0.00066 -0.00038 0.00055
Cl11 -0.00085 0.00012 -0.00061
Cl12 -0.00019 0.00145 -0.00194
Cl13 0.00014 -0.00049 0.00003
Cl14 0.00015 0.00044 -0.00107
Cl15 0.00026 -0.00021 -0.00015
Cl16 -0.00004 0.00101 0.00137
Cl17 0.00197 -0.00253 -0.00172
Cl18 0.00105 0.00018 0.00007
Cl19 0.00264 0.00031 -0.00016
Cl20 0.00069 -0.00017 0.00087
Cl21 -0.00026 0.00077 -0.00010
Cl22 0.00046 0.00047 0.00012
Cl23 -0.03201 -0.03049 -0.00673
Cl24 0.00016 0.00061 0.00099
Cl25 0.00028 -0.00064 0.00083
Cl26 -0.00027 0.00029 0.00030
Cl27 0.00032 0.00081 -0.00021
Cl28 -0.00037 0.00162 0.00124
Cl29 -0.00007 -0.00005 -0.00001
Cl30 0.00029 0.00007 0.00002
Cl31 0.00008 -0.00017 -0.00287
Cl32 -0.00076 -0.00015 -0.00015
Cl33 -0.00023 -0.00010 -0.00112
Cl34 0.00318 -0.00124 0.00114
Cl35 -0.00002 -0.00109 -0.00121
Cl36 0.00757 0.01145 0.00025
Br1 0.00067 0.00006 0.00023
Br2 -0.00008 -0.00010 0.00051
Br3 0.00122 -0.00314 0.00333
Br4 -0.00079 -0.00023 -0.00045
Br5 0.00086 -0.00051 0.00022
Br6 0.00001 -0.00053 -0.00097
Br7 0.00046 0.00041 0.00030
Br8 -0.00042 -0.00036 -0.00071

Cl23 moved by -0.01500 -0.00001 -0.00001
Na1 -0.00703 -0.00410 -0.00589
Na2 0.00002 0.00043 0.00036
Al1 0.00286 0.00029 0.00163
Al2 0.00075 0.00698 -0.00048
Al3 -0.00101 0.00109 -0.00039
Al4 0.00098 0.00068 -0.00157
Al5 -0.00005 -0.00140 0.00049
Al6 -0.01250 -0.02045 -0.00024
Ti1 0.00001 0.00043 0.00100
Ti2 -0.00004 0.00073 -0.00013
Ti3 0.00127 0.00216 -0.00105
Ti4 -0.00050 0.00027 0.00006
Ti5 -0.00055 0.00107 -0.00056
Ti6 -0.00060 0.00063 0.00017
Cl1 -0.00113 -0.00131 0.00020
Cl2 0.00254 0.00151 0.00098
Cl3 0.00024 0.00035 0.00036
Cl4 -0.00040 -0.00114 -0.00081
Cl5 -0.00456 0.00171 0.00206
Cl6 0.00281 0.00097 -0.00107
Cl7 -0.00206 -0.00234 -0.00256
Cl8 -0.00289 0.00152 -0.00026
Cl9 -0.00263 0.00297 0.00172
Cl10 0.00062 -0.00040 0.00056
Cl11 -0.00053 0.00016 -0.00061
Cl12 -0.00107 0.00154 -0.00236
Cl13 0.00012 -0.00066 -0.00005
Cl14 0.00030 0.00056 -0.00119
Cl15 0.00035 -0.00031 -0.00036
Cl16 0.00024 -0.00075 0.00014
Cl17 0.00102 -0.00280 -0.00182
Cl18 0.00127 0.00030 0.00011
Cl19 0.00054 0.00030 0.00016
Cl20 0.00068 -0.00017 0.00083
Cl21 0.00000 -0.00011 0.00011
Cl22 0.00046 0.00043 0.00011
Cl23 0.03244 0.02829 0.00642
Cl24 -0.00032 -0.00107 0.00259
Cl25 0.00028 -0.00071 0.00090
Cl26 0.00018 -0.00088 0.00051
Cl27 0.00004 0.00050 -0.00021
Cl28 -0.00028 0.00147 0.00118
Cl29 0.00010 -0.00007 -0.00001
Cl30 0.00022 -0.00015 0.00036
Cl31 -0.00171 -0.00047 0.00084
Cl32 -0.00095 -0.00056 -0.00017
Cl33 -0.00019 -0.00009 -0.00116
Cl34 -0.00199 0.00186 -0.00096
Cl35 -0.00026 -0.00104 -0.00097
Cl36 -0.00997 -0.01407 -0.00088
Br1 0.00060 0.00016 0.00001
Br2 -0.00004 -0.00018 0.00037
Br3 0.00111 -0.00297 0.00253
Br4 -0.00081 -0.00022 -0.00053
Br5 0.00075 -0.00032 0.00067
Br6 0.00001 -0.00057 -0.00098
Br7 0.00129 0.00051 0.00082
Br8 -0.00004 -0.00058 -0.00101

Cl23 moved by -0.00059 0.01499 -0.00001
Na1 0.00033 0.00133 0.00218
Na2 0.00080 -0.00159 0.00076
Al1 0.00150 0.00132 -0.00012
Al2 -0.00151 -0.00351 -0.00143
Al3 0.00013 -0.00470 0.00050
Al4 -0.00058 -0.00110 -0.00048
Al5 -0.00129 -0.00144 0.00103
Al6 0.02099 0.16727 -0.00357
Ti1 0.00006 0.00038 -0.00003
Ti2 0.00054 -0.00088 -0.00055
Ti3 0.00001 0.00428 -0.00217
Ti4 -0.00027 -0.00008 0.00013
Ti5 -0.00091 0.00169 0.00144
Ti6 0.00009 -0.00058 0.00071
Cl1 0.00146 0.00024 0.00008
Cl2 -0.00107 0.01169 0.00612
Cl3 0.00029 0.00044 0.00044
Cl4 -0.00003 0.00169 -0.00071
Cl5 -0.00286 0.00005 0.00177
Cl6 -0.00129 0.01159 -0.00834
Cl7 -0.00189 -0.00221 -0.00234
Cl8 0.00027 0.00075 0.00112
Cl9 -0.00206 0.00215 0.00127
Cl10 0.00028 -0.00015 0.00070
Cl11 -0.00058 0.00008 -0.00052
Cl12 -0.00036 0.00079 -0.00176
Cl13 0.00019 0.00005 0.00014
Cl14 -0.00002 0.00026 -0.00095
Cl15 0.00028 -0.00020 -0.00029
Cl16 0.00014 0.00107 0.00128
Cl17 0.00146 -0.00293 -0.00123
Cl18 0.00141 0.00104 0.00006
Cl19 0.00282 0.00048 -0.00027
Cl20 0.00065 -0.00009 0.00078
Cl21 -0.00047 0.00408 -0.00110
Cl22 0.00047 0.00052 0.00008
Cl23 -0.02642 -0.20239 0.00381
Cl24 0.00029 0.00069 0.00081
Cl25 0.00002 0.00002 -0.00007
Cl26 -0.00065 0.00317 0.00050
Cl27 0.00046 0.00132 -0.00005
Cl28 -0.00069 0.00208 0.00141
Cl29 -0.00003 -0.00002 -0.00002
Cl30 0.00025 0.00036 -0.00007
Cl31 -0.00075 -0.00086 -0.00066
Cl32 -0.00094 -0.00063 -0.00030
Cl33 -0.00011 0.00000 -0.00122
Cl34 -0.00097 0.00064 -0.00107
Cl35 -0.00023 -0.00073 -0.00127
Cl36 0.00770 0.00766 0.00009
Br1 0.00072 -0.00002 0.00037
Br2 -0.00019 0.00007 0.00076
Br3 0.00161 -0.00393 0.00444
Br4 -0.00098 0.00002 -0.00078
Br5 0.00101 -0.00070 0.00002
Br6 0.00000 -0.00052 -0.00098
Br7 0.00127 0.00033 0.00021
Br8 -0.00035 -0.00034 -0.00064

Cl23 moved by 0.00059 -0.01499 0.00001
Na1 -0.00282 -0.00184 -0.00052
Na2 -0.00111 0.00229 0.00024
Al1 0.00030 -0.00361 0.00254
Al2 0.00042 0.00640 -0.00065
Al3 -0.00119 0.00501 -0.00082
Al4 0.00128 0.00182 -0.00172
Al5 -0.00101 0.00053 0.00023
Al6 -0.02110 -0.17966 0.00436
Ti1 0.00048 0.00031 0.00135
Ti2 -0.00075 0.00204 0.00003
Ti3 0.00232 0.00032 -0.00055
Ti4 -0.00046 0.00048 -0.00028
Ti5 0.00111 -0.00080 -0.00038
Ti6 -0.00115 0.00158 -0.00044
Cl1 -0.00031 -0.00121 0.00015
Cl2 0.00075 -0.01170 -0.00620
Cl3 0.00020 0.00031 0.00032
Cl4 -0.00078 -0.00325 -0.00095
Cl5 0.00192 0.00120 -0.00132
Cl6 0.00091 -0.01218 0.00782
Cl7 -0.00213 -0.00233 -0.00266
Cl8 -0.00027 0.00289 0.00144
Cl9 -0.00320 0.00375 0.00216
Cl10 0.00101 -0.00063 0.00042
Cl11 -0.00081 0.00021 -0.00070
Cl12 -0.00091 0.00221 -0.00255
Cl13 0.00007 -0.00120 -0.00016
Cl14 0.00048 0.00075 -0.00131
Cl15 0.00033 -0.00032 -0.00022
Cl16 0.00005 -0.00080 0.00023
Cl17 0.00153 -0.00240 -0.00231
Cl18 0.00090 -0.00057 0.00011
Cl19 0.00036 0.00012 0.00027
Cl20 0.00073 -0.00025 0.00092
Cl21 0.00021 -0.00331 0.00105
Cl22 0.00045 0.00038 0.00016
Cl23 0.02947 0.21433 -0.00435
Cl24 -0.00046 -0.00115 0.00277
Cl25 0.00055 -0.00137 0.00181
Cl26 0.00056 -0.00369 0.00034
Cl27 -0.00010 0.00000 -0.00037
Cl28 0.00005 0.00101 0.00102
Cl29 0.00006 -0.00010 0.00000
Cl30 0.00027 -0.00043 0.00046
Cl31 -0.00093 0.00022 -0.00129
Cl32 -0.00077 -0.00009 -0.00002
Cl33 -0.00032 -0.00019 -0.00106
Cl34 0.00222 -0.00008 0.00128
Cl35 -0.00005 -0.00140 -0.00090
Cl36 -0.01006 -0.01012 -0.00072
Br1 0.00054 0.00024 -0.00013
Br2 0.00007 -0.00035 0.00012
Br3 0.00072 -0.00218 0.00141
Br4 -0.00063 -0.00047 -0.00019
Br5 0.00059 -0.00013 0.00087
Br6 0.00003 -0.00058 -0.00096
Br7 0.00047 0.00060 0.00092
Br8 -0.00012 -0.00061 -0.00108

Cl23 moved by -0.00102 -0.00151 0.01489
Na1 0.00551 0.00373 0.00786
Na2 -0.00077 0.00114 0.00102
Al1 0.00072 -0.00159 0.00094
Al2 -0.00052 0.00169 -0.00056
Al3 -0.00052 0.00037 0.00028
Al4 0.00028 0.00073 -0.00102
Al5 -0.00133 -0.00028 0.00250
Al6 -0.00260 -0.02650 0.01346
Ti1 0.00014 0.00015 -0.00017
Ti2 0.00019 0.00014 -0.00050
Ti3 0.00068 0.00294 -0.00328
Ti4 -0.00038 0.00041 -0.00058
Ti5 0.00147 0.00087 -0.00008
Ti6 -0.00072 0.00061 -0.00074
Cl1 0.00056 -0.00051 0.00004
Cl2 -0.00087 0.00764 0.00032
Cl3 0.00028 0.00050 0.00041
Cl4 -0.00043 -0.00088 -0.00097
Cl5 -0.00242 0.00179 0.00036
Cl6 0.00105 -0.01110 0.00215
Cl7 -0.00168 -0.00199 -0.00210
Cl8 0.00110 0.00188 0.00170
Cl9 -0.00264 0.00301 0.00185
Cl10 0.00050 -0.00033 0.00063
Cl11 -0.00062 0.00015 -0.00056
Cl12 -0.00063 0.00157 -0.00208
Cl13 0.00016 -0.00038 0.00003
Cl14 -0.00016 0.00021 -0.00073
Cl15 0.00025 -0.00021 -0.00012
Cl16 0.00026 0.00001 0.00045
Cl17 0.00150 -0.00252 -0.00167
Cl18 0.00113 0.00018 -0.00006
Cl19 0.00158 0.00034 -0.00032
Cl20 0.00078 -0.00028 0.00110
Cl21 -0.00009 -0.00075 0.00033
Cl22 0.00043 0.00032 0.00016
Cl23 -0.00123 0.02582 -0.02945
Cl24 -0.00016 -0.00010 0.00156
Cl25 0.00047 -0.00105 0.00150
Cl26 -0.00014 -0.00010 0.00014
Cl27 0.00015 0.00053 -0.00031
Cl28 -0.00034 0.00157 0.00126
Cl29 0.00001 -0.00007 0.00004
Cl30 0.00029 -0.00011 0.00024
Cl31 -0.00148 -0.00026 -0.00001
Cl32 -0.00098 -0.00086 -0.00014
Cl33 -0.00036 -0.00017 -0.00099
Cl34 0.00228 -0.00072 0.00020
Cl35 0.00003 -0.00127 -0.00111
Cl36 -0.00161 -0.00196 -0.00190
Br1 0.00074 -0.00005 0.00045
Br2 -0.00013 -0.00005 0.00064
Br3 0.00153 -0.00349 0.00472
Br4 -0.00084 -0.00018 -0.00055
Br5 0.00052 -0.00011 0.00113
Br6 0.00014 -0.00038 -0.00083
Br7 -0.00064 0.00022 0.00392
Br8 -0.00044 -0.00031 -0.00056

Cl23 moved by 0.00102 0.00151 -0.01489
Na1 -0.00791 -0.00415 -0.00626
Na2 0.00047 -0.00045 -0.00001
Al1 0.00107 -0.00073 0.00148
Al2 -0.00058 0.00117 -0.00152
Al3 -0.00056 -0.00007 -0.00061
Al4 0.00041 -0.00001 -0.00117
Al5 -0.00097 -0.00065 -0.00125
Al6 0.00496 0.02788 -0.01342
Ti1 0.00040 0.00054 0.00148
Ti2 -0.00039 0.00101 -0.00003
Ti3 0.00164 0.00168 0.00056
Ti4 -0.00035 -0.00002 0.00042
Ti5 -0.00129 0.00001 0.00114
Ti6 -0.00033 0.00038 0.00102
Cl1 0.00060 -0.00045 0.00019
Cl2 0.00054 -0.00746 -0.00026
Cl3 0.00021 0.00025 0.00035
Cl4 -0.00038 -0.00069 -0.00069
Cl5 0.00146 -0.00050 0.00008
Cl6 -0.00143 0.01055 -0.00281
Cl7 -0.00233 -0.00255 -0.00290
Cl8 -0.00106 0.00176 0.00087
Cl9 -0.00262 0.00289 0.00157
Cl10 0.00078 -0.00045 0.00049
Cl11 -0.00077 0.00014 -0.00066
Cl12 -0.00063 0.00142 -0.00223
Cl13 0.00010 -0.00078 -0.00005
Cl14 0.00062 0.00079 -0.00153
Cl15 0.00036 -0.00031 -0.00038
Cl16 -0.00006 0.00026 0.00106
Cl17 0.00149 -0.00281 -0.00187
Cl18 0.00119 0.00030 0.00024
Cl19 0.00159 0.00026 0.00033
Cl20 0.00060 -0.00005 0.00060
Cl21 -0.00016 0.00143 -0.00034
Cl22 0.00049 0.00058 0.00007
Cl23 0.00148 -0.02799 0.02991
Cl24 0.00000 -0.00036 0.00200
Cl25 0.00010 -0.00029 0.00023
Cl26 0.00006 -0.00050 0.00068
Cl27 0.00022 0.00079 -0.00011
Cl28 -0.00031 0.00153 0.00116
Cl29 0.00001 -0.00005 -0.00006
Cl30 0.00022 0.00004 0.00015
Cl31 -0.00018 -0.00039 -0.00198
Cl32 -0.00072 0.00016 -0.00017
Cl33 -0.00006 -0.00001 -0.00130
Cl34 -0.00105 0.00131 0.00002
Cl35 -0.00032 -0.00086 -0.00107
Cl36 -0.00058 -0.00036 0.00127
Br1 0.00053 0.00026 -0.00021
Br2 0.00002 -0.00022 0.00024
Br3 0.00080 -0.00261 0.00118
Br4 -0.00076 -0.00028 -0.00043
Br5 0.00109 -0.00073 -0.00025
Br6 -0.00012 -0.00072 -0.00111
Br7 0.00243 0.00071 -0.00300
Br8 -0.00003 -0.00064 -0.00115

Cl24 moved by 0.01500 0.00001 0.00001
Na1 -0.00150 -0.00053 0.00063
Na2 -0.00212 0.00067 0.00003
Al1 0.00155 -0.00128 0.00101
Al2 0.03204 -0.01739 0.03479
Al3 -0.00117 0.00163 -0.00062
Al4 0.05313 0.01718 -0.02721
Al5 -0.00016 -0.00005 0.00040
Al6 -0.00088 -0.00080 0.00120
Ti1 0.00013 0.00019 0.00121
Ti2 -0.00047 0.00049 -0.00029
Ti3 0.00069 0.00256 -0.00123
Ti4 -0.00044 0.00025 0.00028
Ti5 -0.00013 0.00053 0.00051
Ti6 -0.00124 0.00055 0.00003
Cl1 0.00562 -0.00449 0.00599
Cl2 0.00043 -0.00006 -0.00031
Cl3 0.00028 0.00048 0.00030
Cl4 0.00318 -0.00285 -0.00267
Cl5 -0.00065 0.00057 0.00037
Cl6 0.00235 0.00140 -0.00032
Cl7 -0.00203 -0.00231 -0.00255
Cl8 -0.00014 0.00180 0.00131
Cl9 -0.00233 0.00266 0.00155
Cl10 0.00092 -0.00036 0.00055
Cl11 -0.00061 0.00015 -0.00063
Cl12 -0.00082 0.00157 -0.00211
Cl13 0.00013 -0.00045 0.00003
Cl14 0.00035 0.00058 -0.00120
Cl15 0.00039 -0.00035 -0.00046
Cl16 -0.00253 -0.00038 -0.00357
Cl17 0.00134 -0.00253 -0.00173
Cl18 0.00098 -0.00029 0.00010
Cl19 0.00114 0.00039 0.00013
Cl20 0.00064 -0.00011 0.00072
Cl21 -0.00002 0.00009 -0.00007
Cl22 0.00045 0.00043 0.00010
Cl23 0.00058 -0.00018 -0.00005
Cl24 -0.10711 -0.00171 0.00147
Cl25 0.00202 -0.00127 0.00236
Cl26 0.00039 -0.00041 0.00084
Cl27 0.00898 0.00783 -0.00143
Cl28 -0.00008 0.00138 0.00105
Cl29 0.00008 -0.00006 -0.00002
Cl30 -0.00172 -0.00015 0.00024
Cl31 -0.00076 -0.00037 -0.00087
Cl32 -0.00086 -0.00038 -0.00016
Cl33 -0.00017 -0.00005 -0.00122
Cl34 0.00048 0.00028 0.00008
Cl35 0.00883 -0.00353 -0.00842
Cl36 -0.00211 0.00289 -0.00195
Br1 0.00059 0.00026 -0.00010
Br2 -0.00005 -0.00015 0.00039
Br3 0.00123 -0.00314 0.00307
Br4 -0.00075 -0.00031 -0.00050
Br5 0.00082 -0.00043 0.00039
Br6 0.00020 -0.00034 -0.00095
Br7 0.00102 0.00047 0.00055
Br8 -0.00012 -0.00058 -0.00108

Cl24 moved by -0.01500 -0.00001 -0.00001
Na1 -0.00113 -0.00007 0.00089
Na2 0.00179 0.00004 0.00097
Al1 0.00023 -0.00104 0.00140
Al2 -0.03272 0.02065 -0.03750
Al3 0.00010 -0.00127 0.00031
Al4 -0.05452 -0.01787 0.02731
Al5 -0.00215 -0.00087 0.00087
Al6 0.00317 0.00127 -0.00069
Ti1 0.00041 0.00051 0.00010
Ti2 0.00026 0.00067 -0.00024
Ti3 0.00164 0.00204 -0.00151
Ti4 -0.00028 0.00015 -0.00043
Ti5 0.00032 0.00034 0.00056
Ti6 0.00018 0.00047 0.00022
Cl1 -0.00456 0.00360 -0.00588
Cl2 -0.00078 0.00025 0.00034
Cl3 0.00021 0.00026 0.00046
Cl4 -0.00387 0.00119 0.00092
Cl5 -0.00028 0.00072 0.00006
Cl6 -0.00266 -0.00173 -0.00037
Cl7 -0.00198 -0.00222 -0.00246
Cl8 0.00018 0.00185 0.00126
Cl9 -0.00293 0.00324 0.00188
Cl10 0.00036 -0.00042 0.00056
Cl11 -0.00078 0.00013 -0.00058
Cl12 -0.00044 0.00143 -0.00220
Cl13 0.00014 -0.00070 -0.00005
Cl14 0.00010 0.00041 -0.00105
Cl15 0.00022 -0.00017 -0.00005
Cl16 0.00270 0.00062 0.00518
Cl17 0.00165 -0.00279 -0.00181
Cl18 0.00134 0.00077 0.00008
Cl19 0.00203 0.00022 -0.00012
Cl20 0.00074 -0.00023 0.00097
Cl21 -0.00023 0.00055 0.00007
Cl22 0.00047 0.00047 0.00013
Cl23 0.00010 -0.00094 -0.00001
Cl24 0.10887 0.00241 0.00028
Cl25 -0.00139 -0.00011 -0.00055
Cl26 -0.00047 -0.00020 -0.00003
Cl27 -0.00878 -0.00668 0.00103
Cl28 -0.00056 0.00171 0.00137
Cl29 -0.00005 -0.00007 0.00001
Cl30 0.00223 0.00012 0.00008
Cl31 -0.00092 -0.00027 -0.00111
Cl32 -0.00084 -0.00033 -0.00016
Cl33 -0.00027 -0.00014 -0.00106
Cl34 0.00078 0.00029 0.00014
Cl35 -0.00927 0.00146 0.00641
Cl36 -0.00021 -0.00537 0.00136
Br1 0.00068 -0.00005 0.00035
Br2 -0.00007 -0.00013 0.00049
Br3 0.00110 -0.00298 0.00279
Br4 -0.00085 -0.00015 -0.00047
Br5 0.00079 -0.00040 0.00050
Br6 -0.00018 -0.00076 -0.00099
Br7 0.00074 0.00046 0.00055
Br8 -0.00035 -0.00036 -0.00063

Cl24 moved by -0.00059 0.01499 -0.00001
Na1 -0.00144 -0.00091 0.00049
Na2 -0.00044 0.00186 -0.00046
Al1 0.00099 -0.00222 0.00023
Al2 -0.01386 0.02448 -0.03152
Al3 -0.00006 0.00083 -0.00100
Al4 0.00684 0.01176 -0.00849
Al5 -0.00105 -0.00206 0.00033
Al6 -0.00353 -0.00003 -0.00071
Ti1 0.00017 0.00078 0.00194
Ti2 -0.00018 0.00142 0.00021
Ti3 0.00113 0.00214 -0.00135
Ti4 -0.00026 -0.00016 0.00071
Ti5 0.00009 -0.00002 0.00130
Ti6 -0.00036 0.00092 0.00108
Cl1 -0.00493 -0.00033 -0.00287
Cl2 0.00031 -0.00002 -0.00024
Cl3 0.00018 0.00013 0.00024
Cl4 -0.00134 -0.00124 0.00009
Cl5 -0.00049 0.00094 0.00015
Cl6 0.00155 0.00030 0.00054
Cl7 -0.00198 -0.00221 -0.00248
Cl8 0.00011 0.00223 0.00172
Cl9 -0.00263 0.00297 0.00171
Cl10 0.00074 -0.00040 0.00051
Cl11 -0.00063 0.00013 -0.00069
Cl12 -0.00064 0.00157 -0.00194
Cl13 -0.00002 -0.00103 -0.00015
Cl14 0.00025 0.00053 -0.00116
Cl15 0.00041 -0.00038 -0.00053
Cl16 -0.00027 -0.00210 -0.00061
Cl17 0.00133 -0.00218 -0.00150
Cl18 0.00112 0.00215 0.00075
Cl19 0.00143 0.00059 0.00010
Cl20 0.00049 0.00008 0.00036
Cl21 -0.00026 0.00037 0.00025
Cl22 0.00051 0.00065 0.00009
Cl23 0.00117 0.00038 0.00026
Cl24 0.00235 -0.05373 0.05827
Cl25 -0.00040 -0.00045 0.00007
Cl26 0.00020 -0.00024 0.00073
Cl27 0.01005 0.00453 -0.00040
Cl28 -0.00010 0.00135 0.00102
Cl29 -0.00006 -0.00004 -0.00003
Cl30 0.00236 0.00389 -0.00854
Cl31 -0.00101 -0.00003 -0.00148
Cl32 -0.00079 -0.00012 -0.00017
Cl33 -0.00022 -0.00008 -0.00121
Cl34 0.00047 0.00096 0.00039
Cl35 -0.00251 -0.00335 0.00119
Cl36 0.00274 0.01059 -0.00752
Br1 0.00050 0.00030 -0.00035
Br2 0.00003 -0.00030 0.00011
Br3 0.00115 -0.00305 0.00295
Br4 -0.00080 -0.00038 -0.00055
Br5 0.00090 -0.00052 0.00019
Br6 -0.00024 -0.00086 -0.00120
Br7 0.00088 0.00047 0.00055
Br8 0.00004 -0.00085 -0.00144

Cl24 moved by 0.00059 -0.01499 0.00001
Na1 -0.00119 0.00031 0.00102
Na2 0.00012 -0.00117 0.00146
Al1 0.00079 -0.00010 0.00217
Al2 0.01247 -0.02154 0.02829
Al3 -0.00102 -0.00050 0.00067
Al4 -0.00626 -0.01106 0.00654
Al5 -0.00124 0.00114 0.00092
Al6 0.00573 0.00053 0.00116
Ti1 0.00037 -0.00009 -0.00062
Ti2 -0.00002 -0.00025 -0.00074
Ti3 0.00119 0.00247 -0.00138
Ti4 -0.00047 0.00056 -0.00087
Ti5 0.00010 0.00088 -0.00023
Ti6 -0.00070 0.00009 -0.00082
Cl1 0.00606 -0.00068 0.00309
Cl2 -0.00065 0.00021 0.00027
Cl3 0.00031 0.00061 0.00052
Cl4 0.00052 -0.00033 -0.00176
Cl5 -0.00043 0.00034 0.00028
Cl6 -0.00191 -0.00069 -0.00120
Cl7 -0.00203 -0.00233 -0.00253
Cl8 -0.00007 0.00142 0.00086
Cl9 -0.00262 0.00293 0.00171
Cl10 0.00054 -0.00038 0.00060
Cl11 -0.00076 0.00016 -0.00053
Cl12 -0.00063 0.00143 -0.00235
Cl13 0.00029 -0.00012 0.00013
Cl14 0.00021 0.00047 -0.00110
Cl15 0.00020 -0.00014 0.00003
Cl16 0.00046 0.00234 0.00217
Cl17 0.00167 -0.00315 -0.00204
Cl18 0.00121 -0.00175 -0.00062
Cl19 0.00173 0.00001 -0.00009
Cl20 0.00089 -0.00042 0.00133
Cl21 0.00002 0.00028 -0.00024
Cl22 0.00041 0.00025 0.00014
Cl23 -0.00048 -0.00149 -0.00031
Cl24 -0.00203 0.05313 -0.05366
Cl25 0.00097 -0.00090 0.00168
Cl26 -0.00028 -0.00037 0.00008
Cl27 -0.00981 -0.00323 -0.00003
Cl28 -0.00055 0.00174 0.00139
Cl29 0.00008 -0.00008 0.00001
Cl30 -0.00189 -0.00399 0.00907
Cl31 -0.00067 -0.00060 -0.00051
Cl32 -0.00092 -0.00058 -0.00015
Cl33 -0.00021 -0.00010 -0.00107
Cl34 0.00079 -0.00038 -0.00017
Cl35 0.00230 0.00121 -0.00340
Cl36 -0.00493 -0.01269 0.00668
Br1 0.00076 -0.00008 0.00059
Br2 -0.00015 0.00003 0.00078
Br3 0.00118 -0.00306 0.00292
Br4 -0.00081 -0.00008 -0.00042
Br5 0.00071 -0.00031 0.00070
Br6 0.00026 -0.00024 -0.00074
Br7 0.00088 0.00046 0.00055
Br8 -0.00050 -0.00010 -0.00028

Cl24 moved by -0.00102 -0.00151 0.01489
Na1 -0.00114 0.00025 0.00128
Na2 0.00061 -0.00087 0.00311
Al1 0.00073 -0.00055 0.00290
Al2 0.02091 -0.02577 0.06154
Al3 -0.00063 -0.00085 0.00151
Al4 -0.01758 -0.01089 0.02262
Al5 -0.00173 0.00032 0.00143
Al6 0.00597 0.00140 0.00189
Ti1 0.00053 0.00054 -0.00244
Ti2 -0.00005 -0.00038 -0.00189
Ti3 0.00166 0.00193 -0.00196
Ti4 -0.00041 0.00044 -0.00210
Ti5 0.00010 0.00086 -0.00073
Ti6 -0.00060 0.00084 -0.00160
Cl1 0.00853 -0.00310 0.00175
Cl2 -0.00062 -0.00010 -0.00003
Cl3 0.00021 0.00023 0.00083
Cl4 -0.00230 0.00088 -0.00049
Cl5 -0.00033 0.00060 -0.00016
Cl6 -0.00138 -0.00004 -0.00192
Cl7 -0.00189 -0.00215 -0.00234
Cl8 -0.00013 0.00146 0.00061
Cl9 -0.00305 0.00337 0.00199
Cl10 0.00042 -0.00041 0.00061
Cl11 -0.00084 0.00014 -0.00043
Cl12 -0.00065 0.00160 -0.00262
Cl13 0.00038 -0.00010 0.00021
Cl14 0.00006 0.00037 -0.00097
Cl15 -0.00005 0.00015 0.00063
Cl16 -0.00010 -0.00059 0.01797
Cl17 0.00168 -0.00317 -0.00220
Cl18 0.00124 0.00054 0.00019
Cl19 0.00185 0.00009 -0.00023
Cl20 0.00110 -0.00068 0.00188
Cl21 -0.00005 0.00039 -0.00030
Cl22 0.00042 0.00030 0.00019
Cl23 -0.00055 -0.00168 -0.00043
Cl24 0.01026 0.05997 -0.12601
Cl25 0.00160 -0.00146 0.00250
Cl26 -0.00029 -0.00026 -0.00032
Cl27 -0.00490 -0.00180 -0.00344
Cl28 -0.00047 0.00156 0.00142
Cl29 0.00004 -0.00008 0.00006
Cl30 -0.00326 -0.00945 0.01409
Cl31 -0.00058 -0.00074 -0.00028
Cl32 -0.00090 -0.00053 -0.00012
Cl33 -0.00036 -0.00021 -0.00089
Cl34 0.00084 -0.00017 -0.00014
Cl35 -0.01229 0.00271 0.00305
Cl36 -0.00412 -0.01130 0.00315
Br1 0.00102 -0.00053 0.00127
Br2 -0.00032 0.00029 0.00136
Br3 0.00114 -0.00300 0.00282
Br4 -0.00069 -0.00034 -0.00009
Br5 0.00062 -0.00022 0.00096
Br6 0.00020 -0.00033 -0.00062
Br7 0.00087 0.00046 0.00057
Br8 -0.00072 0.00011 0.00035

Cl24 moved by 0.00102 0.00151 -0.01489
Na1 -0.00149 -0.00086 0.00024
Na2 -0.00092 0.00159 -0.00211
Al1 0.00106 -0.00178 -0.00049
Al2 -0.02413 0.03151 -0.06813
Al3 -0.00044 0.00117 -0.00185
Al4 0.01626 0.01060 -0.02340
Al5 -0.00058 -0.00127 -0.00017
Al6 -0.00376 -0.00090 -0.00145
Ti1 0.00000 0.00014 0.00377
Ti2 -0.00016 0.00155 0.00136
Ti3 0.00067 0.00268 -0.00077
Ti4 -0.00032 -0.00004 0.00194
Ti5 0.00010 0.00000 0.00181
Ti6 -0.00046 0.00016 0.00189
Cl1 -0.00742 0.00214 -0.00148
Cl2 0.00029 0.00029 0.00007
Cl3 0.00028 0.00052 -0.00007
Cl4 0.00151 -0.00248 -0.00117
Cl5 -0.00060 0.00069 0.00058
Cl6 0.00097 -0.00039 0.00126
Cl7 -0.00213 -0.00239 -0.00267
Cl8 0.00017 0.00219 0.00196
Cl9 -0.00221 0.00253 0.00144
Cl10 0.00087 -0.00037 0.00050
Cl11 -0.00054 0.00015 -0.00078
Cl12 -0.00062 0.00140 -0.00168
Cl13 -0.00011 -0.00105 -0.00023
Cl14 0.00040 0.00063 -0.00128
Cl15 0.00066 -0.00067 -0.00113
Cl16 0.00029 0.00086 -0.01692
Cl17 0.00131 -0.00215 -0.00134
Cl18 0.00109 -0.00006 -0.00001
Cl19 0.00131 0.00052 0.00024
Cl20 0.00028 0.00034 -0.00018
Cl21 -0.00021 0.00027 0.00031
Cl22 0.00050 0.00061 0.00005
Cl23 0.00124 0.00057 0.00038
Cl24 -0.00616 -0.06223 0.13287
Cl25 -0.00099 0.00010 -0.00075
Cl26 0.00021 -0.00034 0.00113
Cl27 0.00538 0.00318 0.00297
Cl28 -0.00017 0.00153 0.00100
Cl29 -0.00001 -0.00004 -0.00008
Cl30 0.00369 0.00913 -0.01339
Cl31 -0.00111 0.00011 -0.00170
Cl32 -0.00080 -0.00017 -0.00020
Cl33 -0.00006 0.00003 -0.00140
Cl34 0.00042 0.00075 0.00037
Cl35 0.01189 -0.00480 -0.00524
Cl36 0.00187 0.00905 -0.00380
Br1 0.00024 0.00075 -0.00103
Br2 0.00021 -0.00056 -0.00047
Br3 0.00119 -0.00311 0.00304
Br4 -0.00091 -0.00012 -0.00088
Br5 0.00099 -0.00061 -0.00007
Br6 -0.00018 -0.00077 -0.00133
Br7 0.00088 0.00047 0.00054
Br8 0.00025 -0.00106 -0.00207

Cl25 moved by 0.01500 0.00001 0.00001
Na1 -0.00113 -0.00031 0.00094
Na2 0.00522 0.00257 -0.00482
Al1 0.00065 -0.00096 0.00152
Al2 -0.00081 0.00175 -0.00192
Al3 -0.00067 -0.00062 -0.00102
Al4 -0.00207 0.00097 -0.00104
Al5 -0.00134 -0.00075 0.00049
Al6 0.00079 0.00065 -0.00090
Ti1 0.00028 -0.00006 0.00065
Ti2 0.00013 0.00062 -0.00121
Ti3 0.00147 0.00274 -0.00094
Ti4 -0.00028 0.00043 -0.00043
Ti5 0.00024 0.00042 0.00012
Ti6 0.04364 -0.03024 0.06025
Cl1 0.00079 -0.00055 0.00023
Cl2 -0.00020 0.00012 0.00037
Cl3 0.00031 0.00062 0.00043
Cl4 -0.00038 -0.00036 -0.00023
Cl5 -0.00038 0.00069 0.00013
Cl6 -0.00002 -0.00076 0.00049
Cl7 -0.00219 -0.00252 -0.00271
Cl8 -0.00001 0.00175 0.00117
Cl9 -0.00260 0.00277 0.00162
Cl10 0.00047 -0.00041 0.00065
Cl11 -0.00080 0.00017 -0.00059
Cl12 -0.00058 0.00147 -0.00220
Cl13 0.00013 -0.00063 0.00013
Cl14 0.00016 0.00044 -0.00112
Cl15 0.00026 -0.00021 -0.00011
Cl16 0.00010 0.00018 0.00104
Cl17 0.00162 -0.00284 -0.00191
Cl18 0.00134 0.00044 0.00011
Cl19 0.00163 0.00032 0.00002
Cl20 0.00068 -0.00035 0.00104
Cl21 -0.00018 0.00049 0.00031
Cl22 0.00043 0.00035 0.00013
Cl23 0.00034 -0.00083 0.00013
Cl24 0.00159 -0.00083 0.00312
Cl25 -0.05070 0.02959 -0.05983
Cl26 -0.00020 0.00012 0.00069
Cl27 0.00068 0.00061 -0.00037
Cl28 0.00226 -0.00225 0.00408
Cl29 -0.00005 -0.00010 0.00001
Cl30 0.00354 0.00054 -0.00023
Cl31 -0.00078 -0.00040 -0.00082
Cl32 -0.00086 -0.00036 -0.00014
Cl33 -0.00816 0.00039 -0.00293
Cl34 0.00064 0.00035 0.00022
Cl35 0.00179 -0.00057 -0.00151
Cl36 -0.00100 -0.00125 -0.00018
Br1 0.00064 0.00018 0.00005
Br2 -0.00026 0.00002 0.00092
Br3 0.00113 -0.00304 0.00280
Br4 -0.00068 -0.00039 -0.00014
Br5 0.00070 -0.00034 0.00065
Br6 0.00218 0.00012 0.00295
Br7 0.00079 0.00046 0.00056
Br8 -0.00029 -0.00038 -0.00071

Cl25 moved by -0.01500 -0.00001 -0.00001
Na1 -0.00149 -0.00029 0.00058
Na2 -0.00547 -0.00177 0.00561
Al1 0.00114 -0.00137 0.00088
Al2 -0.00028 0.00114 -0.00013
Al3 -0.00041 0.00097 0.00070
Al4 0.00283 -0.00025 -0.00114
Al5 -0.00096 -0.00017 0.00078
Al6 0.00145 -0.00016 0.00138
Ti1 0.00026 0.00076 0.00067
Ti2 -0.00034 0.00055 0.00069
Ti3 0.00086 0.00187 -0.00179
Ti4 -0.00045 -0.00003 0.00028
Ti5 -0.00004 0.00044 0.00096
Ti6 -0.04514 0.03077 -0.05907
Cl1 0.00035 -0.00042 0.00000
Cl2 -0.00014 0.00008 -0.00034
Cl3 0.00017 0.00013 0.00033
Cl4 -0.00043 -0.00122 -0.00143
Cl5 -0.00055 0.00059 0.00030
Cl6 -0.00037 0.00035 -0.00117
Cl7 -0.00183 -0.00202 -0.00229
Cl8 0.00005 0.00190 0.00140
Cl9 -0.00266 0.00313 0.00181
Cl10 0.00082 -0.00037 0.00046
Cl11 -0.00058 0.00011 -0.00062
Cl12 -0.00069 0.00153 -0.00211
Cl13 0.00014 -0.00052 -0.00015
Cl14 0.00030 0.00056 -0.00113
Cl15 0.00035 -0.00031 -0.00040
Cl16 0.00010 0.00009 0.00047
Cl17 0.00137 -0.00248 -0.00163
Cl18 0.00098 0.00004 0.00007
Cl19 0.00153 0.00029 -0.00001
Cl20 0.00070 0.00001 0.00066
Cl21 -0.00006 0.00015 -0.00030
Cl22 0.00048 0.00056 0.00011
Cl23 0.00034 -0.00029 -0.00018
Cl24 -0.00182 0.00040 0.00040
Cl25 0.05186 -0.03046 0.06073
Cl26 0.00013 -0.00073 0.00013
Cl27 -0.00033 0.00070 -0.00005
Cl28 -0.00291 0.00530 -0.00156
Cl29 0.00007 -0.00002 -0.00003
Cl30 -0.00318 -0.00065 0.00064
Cl31 -0.00090 -0.00023 -0.00117
Cl32 -0.00084 -0.00035 -0.00018
Cl33 0.00769 -0.00059 0.00066
Cl34 0.00062 0.00022 0.00000
Cl35 -0.00205 -0.00153 -0.00066
Cl36 -0.00124 -0.00115 -0.00045
Br1 0.00062 0.00004 0.00019
Br2 0.00014 -0.00029 -0.00004
Br3 0.00121 -0.00307 0.00307
Br4 -0.00092 -0.00007 -0.00084
Br5 0.00091 -0.00050 0.00024
Br6 -0.00217 -0.00127 -0.00484
Br7 0.00097 0.00047 0.00055
Br8 -0.00017 -0.00057 -0.00101

Cl25 moved by -0.00059 0.01499 -0.00001
Na1 -0.00142 -0.00053 0.00046
Na2 -0.00069 0.00019 0.00112
Al1 0.00118 -0.00190 0.00067
Al2 -0.00040 0.00108 0.00050
Al3 -0.00061 0.00213 0.00011
Al4 0.00104 0.00198 -0.00192
Al5 -0.00099 -0.00009 0.00080
Al6 0.00161 -0.00048 0.00236
Ti1 0.00001 0.00105 0.00082
Ti2 -0.00022 0.00074 0.00133
Ti3 0.00110 0.00120 -0.00201
Ti4 -0.00064 -0.00028 0.00063
Ti5 -0.00008 0.00037 0.00127
Ti6 -0.03019 0.04993 -0.06534
Cl1 0.00053 -0.00039 -0.00018
Cl2 -0.00012 0.00007 -0.00060
Cl3 0.00015 0.00000 0.00031
Cl4 -0.00056 -0.00186 -0.00158
Cl5 -0.00053 0.00061 0.00031
Cl6 -0.00083 0.00310 -0.00357
Cl7 -0.00173 -0.00187 -0.00216
Cl8 0.00010 0.00208 0.00152
Cl9 -0.00298 0.00314 0.00193
Cl10 0.00075 -0.00037 0.00038
Cl11 -0.00041 0.00009 -0.00068
Cl12 -0.00071 0.00171 -0.00209
Cl13 0.00009 -0.00067 -0.00017
Cl14 0.00029 0.00057 -0.00112
Cl15 0.00041 -0.00037 -0.00055
Cl16 0.00015 0.00002 0.00023
Cl17 0.00126 -0.00226 -0.00150
Cl18 0.00101 -0.00011 0.00004
Cl19 0.00152 0.00026 -0.00003
Cl20 0.00066 0.00010 0.00050
Cl21 -0.00002 0.00002 -0.00023
Cl22 0.00053 0.00070 0.00010
Cl23 0.00038 0.00016 -0.00034
Cl24 -0.00073 0.00000 0.00092
Cl25 0.03193 -0.05226 0.07382
Cl26 -0.00006 0.00004 0.00129
Cl27 0.00029 0.00020 -0.00014
Cl28 -0.00482 0.00649 -0.00169
Cl29 0.00018 0.00004 -0.00007
Cl30 0.00014 -0.00061 0.00068
Cl31 -0.00097 -0.00015 -0.00133
Cl32 -0.00083 -0.00032 -0.00020
Cl33 0.00330 0.00178 -0.00499
Cl34 0.00062 0.00022 -0.00003
Cl35 0.00117 -0.00121 -0.00074
Cl36 -0.00130 -0.00110 -0.00057
Br1 0.00056 -0.00004 0.00021
Br2 0.00016 -0.00051 -0.00033
Br3 0.00112 -0.00299 0.00295
Br4 -0.00101 0.00005 -0.00107
Br5 0.00098 -0.00061 0.00004
Br6 -0.00122 -0.00891 0.00046
Br7 0.00099 0.00047 0.00055
Br8 -0.00012 -0.00063 -0.00112

Cl25 moved by 0.00059 -0.01499 0.00001
Na1 -0.00121 -0.00008 0.00106
Na2 0.00037 0.00052 -0.00011
Al1 0.00060 -0.00043 0.00174
Al2 -0.00068 0.00182 -0.00256
Al3 -0.00048 -0.00178 -0.00047
Al4 -0.00031 -0.00121 -0.00029
Al5 -0.00131 -0.00084 0.00046
Al6 0.00063 0.00097 -0.00186
Ti1 0.00053 -0.00035 0.00049
Ti2 0.00002 0.00043 -0.00185
Ti3 0.00123 0.00339 -0.00073
Ti4 -0.00009 0.00067 -0.00079
Ti5 0.00028 0.00049 -0.00020
Ti6 0.02977 -0.04883 0.06723
Cl1 0.00062 -0.00058 0.00041
Cl2 -0.00022 0.00012 0.00063
Cl3 0.00033 0.00075 0.00045
Cl4 -0.00026 0.00027 -0.00007
Cl5 -0.00039 0.00067 0.00012
Cl6 0.00042 -0.00340 0.00279
Cl7 -0.00228 -0.00266 -0.00284
Cl8 -0.00006 0.00157 0.00105
Cl9 -0.00228 0.00277 0.00150
Cl10 0.00054 -0.00041 0.00073
Cl11 -0.00098 0.00020 -0.00054
Cl12 -0.00056 0.00130 -0.00222
Cl13 0.00018 -0.00049 0.00015
Cl14 0.00017 0.00043 -0.00113
Cl15 0.00020 -0.00015 0.00004
Cl16 0.00005 0.00024 0.00128
Cl17 0.00173 -0.00306 -0.00204
Cl18 0.00132 0.00059 0.00014
Cl19 0.00164 0.00035 0.00004
Cl20 0.00072 -0.00044 0.00119
Cl21 -0.00023 0.00063 0.00024
Cl22 0.00039 0.00021 0.00013
Cl23 0.00031 -0.00126 0.00029
Cl24 0.00056 -0.00046 0.00264
Cl25 -0.03215 0.05075 -0.07373
Cl26 -0.00002 -0.00067 -0.00048
Cl27 0.00006 0.00110 -0.00028
Cl28 0.00427 -0.00347 0.00424
Cl29 -0.00015 -0.00016 0.00005
Cl30 0.00039 0.00053 -0.00028
Cl31 -0.00072 -0.00048 -0.00065
Cl32 -0.00087 -0.00038 -0.00012
Cl33 -0.00370 -0.00196 0.00274
Cl34 0.00064 0.00036 0.00026
Cl35 -0.00144 -0.00093 -0.00143
Cl36 -0.00095 -0.00130 -0.00007
Br1 0.00071 0.00026 0.00004
Br2 -0.00027 0.00024 0.00120
Br3 0.00121 -0.00312 0.00290
Br4 -0.00059 -0.00050 0.00009
Br5 0.00063 -0.00022 0.00085
Br6 0.00126 0.00786 -0.00242
Br7 0.00076 0.00046 0.00056
Br8 -0.00034 -0.00031 -0.00060

Cl25 moved by -0.00102 -0.00151 0.01489
Na1 -0.00089 -0.00032 0.00140
Na2 -0.00032 0.00031 0.00056
Al1 0.00030 -0.00016 0.00246
Al2 -0.00076 0.00229 -0.00409
Al3 -0.00108 -0.00311 -0.00231
Al4 -0.00041 -0.00127 0.00136
Al5 -0.00146 -0.00156 0.00008
Al6 0.00027 0.00157 -0.00365
Ti1 0.00118 -0.00119 -0.00016
Ti2 0.00022 0.00071 -0.00385
Ti3 0.00136 0.00343 0.00014
Ti4 0.00026 0.00098 -0.00141
Ti5 0.00049 0.00034 -0.00120
Ti6 0.05589 -0.06696 0.14810
Cl1 0.00060 -0.00071 0.00072
Cl2 -0.00028 0.00014 0.00120
Cl3 0.00045 0.00107 0.00059
Cl4 0.00011 0.00130 0.00236
Cl5 -0.00027 0.00080 -0.00007
Cl6 0.00083 -0.00379 0.00346
Cl7 -0.00247 -0.00291 -0.00308
Cl8 -0.00013 0.00143 0.00082
Cl9 -0.00228 0.00249 0.00137
Cl10 0.00039 -0.00044 0.00092
Cl11 -0.00146 0.00024 -0.00051
Cl12 -0.00052 0.00121 -0.00239
Cl13 0.00012 -0.00070 0.00037
Cl14 0.00033 0.00049 -0.00131
Cl15 0.00009 -0.00004 0.00037
Cl16 0.00001 0.00032 0.00181
Cl17 0.00196 -0.00338 -0.00236
Cl18 0.00166 0.00098 0.00021
Cl19 0.00164 0.00044 0.00011
Cl20 0.00072 -0.00064 0.00140
Cl21 -0.00036 0.00098 0.00096
Cl22 0.00036 0.00008 0.00015
Cl23 0.00030 -0.00154 0.00053
Cl24 0.00128 -0.00095 0.00341
Cl25 -0.06127 0.07536 -0.15891
Cl26 -0.00043 0.00162 0.00108
Cl27 -0.00091 0.00140 -0.00053
Cl28 0.00667 -0.00680 -0.00645
Cl29 -0.00038 -0.00028 0.00013
Cl30 0.00089 0.00076 -0.00109
Cl31 -0.00057 -0.00067 -0.00024
Cl32 -0.00086 -0.00030 -0.00007
Cl33 -0.00707 -0.00491 0.00631
Cl34 0.00061 0.00054 0.00054
Cl35 -0.00170 -0.00119 -0.00199
Cl36 -0.00083 -0.00142 0.00017
Br1 0.00075 0.00035 -0.00006
Br2 -0.00048 0.00043 0.00208
Br3 0.00107 -0.00301 0.00253
Br4 -0.00028 -0.00090 0.00087
Br5 0.00039 0.00000 0.00134
Br6 0.00617 0.00666 0.00531
Br7 0.00062 0.00046 0.00057
Br8 -0.00055 -0.00003 -0.00011

Cl25 moved by 0.00102 0.00151 -0.01489
Na1 -0.00173 -0.00028 0.00012
Na2 0.00027 0.00053 0.00013
Al1 0.00148 -0.00216 -0.00006
Al2 -0.00033 0.00061 0.00201
Al3 0.00000 0.00348 0.00198
Al4 0.00109 0.00200 -0.00364
Al5 -0.00084 0.00063 0.00118
Al6 0.00197 -0.00107 0.00413
Ti1 -0.00064 0.00187 0.00150
Ti2 -0.00043 0.00045 0.00333
Ti3 0.00097 0.00119 -0.00287
Ti4 -0.00099 -0.00058 0.00126
Ti5 -0.00029 0.00053 0.00228
Ti6 -0.05279 0.06353 -0.14042
Cl1 0.00055 -0.00025 -0.00050
Cl2 -0.00007 0.00006 -0.00117
Cl3 0.00004 -0.00032 0.00017
Cl4 -0.00094 -0.00291 -0.00412
Cl5 -0.00066 0.00048 0.00050
Cl6 -0.00123 0.00346 -0.00417
Cl7 -0.00155 -0.00163 -0.00193
Cl8 0.00017 0.00222 0.00176
Cl9 -0.00297 0.00340 0.00205
Cl10 0.00089 -0.00034 0.00020
Cl11 0.00008 0.00005 -0.00071
Cl12 -0.00075 0.00178 -0.00191
Cl13 0.00014 -0.00045 -0.00039
Cl14 0.00012 0.00050 -0.00094
Cl15 0.00052 -0.00048 -0.00087
Cl16 0.00019 -0.00005 -0.00030
Cl17 0.00104 -0.00195 -0.00118
Cl18 0.00066 -0.00050 -0.00004
Cl19 0.00152 0.00016 -0.00010
Cl20 0.00065 0.00030 0.00029
Cl21 0.00011 -0.00034 -0.00096
Cl22 0.00056 0.00083 0.00008
Cl23 0.00038 0.00043 -0.00058
Cl24 -0.00149 0.00050 0.00015
Cl25 0.05737 -0.07242 0.15370
Cl26 0.00035 -0.00225 -0.00026
Cl27 0.00130 -0.00008 0.00012
Cl28 -0.00725 0.00982 0.00865
Cl29 0.00040 0.00016 -0.00015
Cl30 -0.00031 -0.00084 0.00151
Cl31 -0.00111 0.00004 -0.00175
Cl32 -0.00085 -0.00041 -0.00025
Cl33 0.00656 0.00462 -0.00843
Cl34 0.00065 0.00004 -0.00031
Cl35 0.00140 -0.00094 -0.00017
Cl36 -0.00142 -0.00098 -0.00080
Br1 0.00051 -0.00013 0.00029
Br2 0.00036 -0.00070 -0.00120
Br3 0.00126 -0.00310 0.00334
Br4 -0.00132 0.00045 -0.00184
Br5 0.00122 -0.00084 -0.00045
Br6 -0.00607 -0.00766 -0.00718
Br7 0.00113 0.00047 0.00053
Br8 0.00008 -0.00092 -0.00161

Cl26 moved by 0.01500 0.00001 0.00001
Na1 0.00275 -0.00599 0.00027
Na2 0.00017 0.00015 0.00086
Al1 -0.00068 -0.00138 0.00252
Al2 -0.00085 0.00186 -0.00076
Al3 0.02271 -0.01735 0.03697
Al4 -0.00082 -0.00013 -0.00158
Al5 -0.00564 -0.00570 -0.00008
Al6 0.00125 0.00088 0.00040
Ti1 0.00034 0.00041 0.00042
Ti2 0.00017 0.00065 -0.00068
Ti3 0.00051 0.00290 -0.00242
Ti4 -0.00017 -0.00002 -0.00069
Ti5 0.00009 0.00031 0.00042
Ti6 0.00017 -0.00035 0.00001
Cl1 0.00068 -0.00050 0.00004
Cl2 -0.00012 -0.00016 -0.00009
Cl3 0.00023 0.00033 0.00040
Cl4 -0.00343 -0.00244 0.00031
Cl5 0.00200 0.00257 -0.00068
Cl6 -0.00021 -0.00032 -0.00043
Cl7 -0.00183 -0.00205 -0.00227
Cl8 0.00055 0.00185 0.00123
Cl9 -0.00246 0.00274 0.00164
Cl10 0.00051 -0.00041 0.00062
Cl11 -0.00074 0.00013 -0.00059
Cl12 -0.00054 0.00159 -0.00241
Cl13 0.00011 -0.00065 0.00001
Cl14 0.00002 0.00031 -0.00090
Cl15 0.00013 -0.00004 0.00013
Cl16 0.00018 -0.00011 0.00065
Cl17 0.00215 -0.00300 -0.00191
Cl18 0.01361 0.00037 0.00814
Cl19 0.00509 0.00069 -0.00056
Cl20 0.00075 -0.00025 0.00104
Cl21 -0.00350 0.00023 -0.00052
Cl22 0.00049 0.00054 0.00015
Cl23 0.00012 -0.00116 -0.00021
Cl24 0.00035 0.00003 0.00159
Cl25 0.00012 -0.00070 0.00045
Cl26 -0.03660 0.02645 -0.04527
Cl27 0.00224 0.00213 0.00042
Cl28 -0.00037 0.00231 0.00217
Cl29 -0.00012 -0.00006 0.00002
Cl30 0.00048 -0.00006 0.00028
Cl31 -0.00082 -0.00033 -0.00098
Cl32 -0.00083 -0.00026 -0.00014
Cl33 -0.00032 -0.00013 -0.00102
Cl34 0.00100 0.00100 0.00050
Cl35 -0.00005 -0.00091 -0.00102
Cl36 -0.00125 -0.00138 -0.00036
Br1 0.00066 0.00006 0.00022
Br2 -0.00014 -0.00005 0.00064
Br3 0.00134 -0.00348 0.00382
Br4 -0.00090 -0.00036 -0.00024
Br5 0.00078 -0.00038 0.00056
Br6 0.00006 -0.00043 -0.00091
Br7 0.00087 0.00046 0.00055
Br8 -0.00028 -0.00043 -0.00075

Cl26 moved by -0.01500 -0.00001 -0.00001
Na1 -0.00524 0.00510 0.00126
Na2 -0.00046 0.00056 0.00016
Al1 0.00246 -0.00094 -0.00011
Al2 -0.00024 0.00104 -0.00131
Al3 -0.02325 0.01778 -0.03745
Al4 0.00151 0.00084 -0.00063
Al5 0.00332 0.00480 0.00134
Al6 0.00098 -0.00038 0.00007
Ti1 0.00019 0.00028 0.00090
Ti2 -0.00036 0.00051 0.00014
Ti3 0.00181 0.00171 -0.00033
Ti4 -0.00057 0.00041 0.00052
Ti5 0.00011 0.00055 0.00065
Ti6 -0.00120 0.00133 0.00026
Cl1 0.00047 -0.00047 0.00019
Cl2 -0.00022 0.00035 0.00013
Cl3 0.00026 0.00042 0.00036
Cl4 0.00265 0.00078 -0.00193
Cl5 -0.00299 -0.00135 0.00111
Cl6 -0.00018 -0.00009 -0.00025
Cl7 -0.00218 -0.00249 -0.00273
Cl8 -0.00052 0.00179 0.00134
Cl9 -0.00279 0.00315 0.00179
Cl10 0.00077 -0.00037 0.00050
Cl11 -0.00064 0.00015 -0.00063
Cl12 -0.00073 0.00141 -0.00189
Cl13 0.00015 -0.00051 -0.00003
Cl14 0.00043 0.00069 -0.00135
Cl15 0.00048 -0.00048 -0.00063
Cl16 0.00003 0.00037 0.00086
Cl17 0.00085 -0.00233 -0.00163
Cl18 -0.01153 0.00017 -0.00817
Cl19 -0.00188 -0.00009 0.00055
Cl20 0.00063 -0.00009 0.00066
Cl21 0.00326 0.00042 0.00064
Cl22 0.00043 0.00037 0.00009
Cl23 0.00057 0.00005 0.00015
Cl24 -0.00051 -0.00049 0.00198
Cl25 0.00045 -0.00065 0.00127
Cl26 0.03600 -0.02684 0.04627
Cl27 -0.00181 -0.00076 -0.00083
Cl28 -0.00028 0.00081 0.00028
Cl29 0.00015 -0.00006 -0.00004
Cl30 0.00003 -0.00001 0.00011
Cl31 -0.00087 -0.00030 -0.00100
Cl32 -0.00087 -0.00044 -0.00018
Cl33 -0.00011 -0.00006 -0.00127
Cl34 0.00027 -0.00043 -0.00028
Cl35 -0.00023 -0.00122 -0.00116
Cl36 -0.00099 -0.00102 -0.00027
Br1 0.00060 0.00016 0.00002
Br2 0.00002 -0.00023 0.00025
Br3 0.00100 -0.00263 0.00204
Br4 -0.00071 -0.00009 -0.00073
Br5 0.00083 -0.00045 0.00033
Br6 -0.00004 -0.00067 -0.00103
Br7 0.00088 0.00047 0.00055
Br8 -0.00019 -0.00051 -0.00097

Cl26 moved by -0.00059 0.01499 -0.00001
Na1 -0.00691 0.00741 0.00152
Na2 -0.00112 -0.00094 -0.00060
Al1 0.00093 -0.00201 0.00163
Al2 -0.00026 0.00001 -0.00121
Al3 -0.01784 0.03665 -0.05290
Al4 0.00073 0.00003 -0.00226
Al5 -0.00017 0.00329 -0.00057
Al6 0.00080 -0.00317 0.00003
Ti1 0.00028 0.00001 0.00092
Ti2 -0.00066 0.00042 0.00082
Ti3 0.00242 0.00133 0.00021
Ti4 -0.00051 0.00061 0.00057
Ti5 0.00012 0.00049 0.00053
Ti6 -0.00171 0.00242 -0.00043
Cl1 0.00065 -0.00026 0.00012
Cl2 -0.00041 0.00147 0.00047
Cl3 0.00029 0.00055 0.00035
Cl4 -0.00176 0.01177 -0.01069
Cl5 0.00087 0.00121 0.00046
Cl6 -0.00029 0.00063 -0.00039
Cl7 -0.00236 -0.00275 -0.00295
Cl8 0.00001 0.00223 0.00139
Cl9 -0.00301 0.00343 0.00196
Cl10 0.00099 -0.00042 0.00040
Cl11 -0.00071 0.00018 -0.00063
Cl12 -0.00076 0.00176 -0.00228
Cl13 0.00021 -0.00036 -0.00006
Cl14 0.00061 0.00083 -0.00152
Cl15 0.00047 -0.00050 -0.00065
Cl16 -0.00027 0.00057 0.00083
Cl17 0.00119 -0.00245 -0.00195
Cl18 -0.00367 -0.00318 -0.00244
Cl19 -0.00009 -0.00015 0.00051
Cl20 0.00063 -0.00012 0.00067
Cl21 -0.00003 -0.00310 0.00160
Cl22 0.00041 0.00027 0.00009
Cl23 0.00093 0.00288 0.00056
Cl24 -0.00021 -0.00018 0.00183
Cl25 0.00071 -0.00028 0.00291
Cl26 0.02802 -0.06015 0.06627
Cl27 0.00132 0.00144 0.00032
Cl28 0.00026 0.00069 0.00085
Cl29 0.00012 -0.00009 -0.00005
Cl30 0.00030 -0.00013 0.00056
Cl31 -0.00085 -0.00030 -0.00095
Cl32 -0.00088 -0.00044 -0.00017
Cl33 -0.00025 -0.00015 -0.00116
Cl34 0.00051 -0.00015 0.00026
Cl35 -0.00030 -0.00077 -0.00083
Cl36 -0.00070 -0.00043 -0.00024
Br1 0.00058 0.00020 -0.00004
Br2 0.00012 -0.00036 -0.00002
Br3 0.00061 0.00113 -0.00183
Br4 -0.00091 -0.00006 -0.00088
Br5 0.00080 -0.00041 0.00036
Br6 0.00007 -0.00057 -0.00092
Br7 0.00087 0.00044 0.00052
Br8 -0.00022 -0.00047 -0.00091

Cl26 moved by 0.00059 -0.01499 0.00001
Na1 0.00475 -0.00852 0.00001
Na2 0.00081 0.00165 0.00160
Al1 0.00085 -0.00032 0.00078
Al2 -0.00082 0.00291 -0.00087
Al3 0.01634 -0.03653 0.05123
Al4 -0.00003 0.00071 0.00007
Al5 -0.00215 -0.00427 0.00185
Al6 0.00145 0.00369 0.00043
Ti1 0.00026 0.00068 0.00039
Ti2 0.00046 0.00075 -0.00135
Ti3 -0.00012 0.00329 -0.00296
Ti4 -0.00023 -0.00022 -0.00074
Ti5 0.00008 0.00036 0.00054
Ti6 0.00067 -0.00142 0.00072
Cl1 0.00050 -0.00071 0.00011
Cl2 0.00007 -0.00128 -0.00043
Cl3 0.00020 0.00019 0.00041
Cl4 0.00091 -0.01310 0.00879
Cl5 -0.00183 0.00006 -0.00004
Cl6 -0.00010 -0.00105 -0.00028
Cl7 -0.00165 -0.00178 -0.00204
Cl8 0.00003 0.00142 0.00118
Cl9 -0.00224 0.00246 0.00146
Cl10 0.00029 -0.00037 0.00071
Cl11 -0.00068 0.00011 -0.00058
Cl12 -0.00051 0.00124 -0.00202
Cl13 0.00006 -0.00080 0.00005
Cl14 -0.00017 0.00017 -0.00073
Cl15 0.00014 -0.00002 0.00015
Cl16 0.00047 -0.00031 0.00068
Cl17 0.00181 -0.00288 -0.00159
Cl18 0.00607 0.00364 0.00264
Cl19 0.00326 0.00077 -0.00050
Cl20 0.00075 -0.00022 0.00103
Cl21 -0.00022 0.00374 -0.00147
Cl22 0.00051 0.00064 0.00015
Cl23 -0.00025 -0.00407 -0.00064
Cl24 0.00004 -0.00028 0.00174
Cl25 -0.00015 -0.00103 -0.00115
Cl26 -0.02815 0.06019 -0.06415
Cl27 -0.00093 -0.00012 -0.00075
Cl28 -0.00092 0.00241 0.00156
Cl29 -0.00010 -0.00003 0.00004
Cl30 0.00021 0.00005 -0.00017
Cl31 -0.00084 -0.00033 -0.00104
Cl32 -0.00083 -0.00026 -0.00015
Cl33 -0.00017 -0.00003 -0.00113
Cl34 0.00075 0.00073 -0.00003
Cl35 0.00001 -0.00136 -0.00134
Cl36 -0.00155 -0.00198 -0.00039
Br1 0.00068 0.00002 0.00028
Br2 -0.00024 0.00009 0.00090
Br3 0.00172 -0.00735 0.00784
Br4 -0.00069 -0.00040 -0.00009
Br5 0.00081 -0.00043 0.00053
Br6 -0.00006 -0.00053 -0.00103
Br7 0.00088 0.00049 0.00059
Br8 -0.00025 -0.00048 -0.00081

Cl26 moved by -0.00102 -0.00151 0.01489
Na1 -0.00349 0.00273 0.00235
Na2 0.00046 0.00050 0.00201
Al1 0.00044 -0.00023 0.00213
Al2 -0.00084 0.00207 0.00006
Al3 0.03485 -0.05324 0.13634
Al4 -0.00024 -0.00025 -0.00001
Al5 -0.00248 -0.00462 0.00301
Al6 0.00100 0.00094 0.00127
Ti1 0.00033 0.00049 -0.00035
Ti2 0.00079 0.00132 -0.00222
Ti3 -0.00078 0.00367 -0.00456
Ti4 -0.00078 -0.00009 -0.00236
Ti5 0.00085 -0.00061 -0.00041
Ti6 0.00022 -0.00130 -0.00213
Cl1 0.00058 -0.00054 -0.00011
Cl2 -0.00002 -0.00051 -0.00029
Cl3 0.00021 0.00026 0.00046
Cl4 0.00082 -0.01024 0.00191
Cl5 -0.00087 0.00125 -0.00108
Cl6 -0.00027 -0.00035 -0.00094
Cl7 -0.00134 -0.00137 -0.00165
Cl8 -0.00007 0.00145 0.00082
Cl9 -0.00210 0.00231 0.00144
Cl10 0.00011 -0.00054 0.00073
Cl11 -0.00073 0.00013 -0.00052
Cl12 -0.00055 0.00130 -0.00229
Cl13 0.00000 -0.00103 0.00010
Cl14 -0.00051 -0.00009 -0.00039
Cl15 0.00006 0.00016 0.00073
Cl16 0.00042 -0.00029 0.00045
Cl17 0.00214 -0.00324 -0.00199
Cl18 0.00884 0.00082 0.00210
Cl19 0.00219 0.00097 -0.00047
Cl20 0.00101 -0.00058 0.00169
Cl21 0.00100 0.00052 0.01588
Cl22 0.00056 0.00071 0.00025
Cl23 0.00020 -0.00077 -0.00034
Cl24 0.00033 0.00009 0.00113
Cl25 0.00053 0.00019 0.00147
Cl26 -0.04380 0.06449 -0.16513
Cl27 0.00037 0.00080 -0.00052
Cl28 -0.00044 0.00324 0.00329
Cl29 0.00018 -0.00007 0.00028
Cl30 0.00016 0.00024 -0.00019
Cl31 -0.00087 -0.00024 -0.00100
Cl32 -0.00079 0.00013 0.00000
Cl33 -0.00069 -0.00030 -0.00064
Cl34 0.00096 0.00086 -0.00020
Cl35 0.00000 -0.00105 -0.00134
Cl36 -0.00116 -0.00142 -0.00046
Br1 0.00077 -0.00010 0.00056
Br2 -0.00039 0.00022 0.00134
Br3 0.00231 -0.00832 0.00867
Br4 -0.00051 -0.00063 0.00028
Br5 0.00056 -0.00012 0.00120
Br6 0.00042 0.00002 -0.00051
Br7 0.00043 0.00050 0.00063
Br8 -0.00039 -0.00029 -0.00048

Cl26 moved by 0.00102 0.00151 -0.01489
Na1 0.00085 -0.00332 -0.00076
Na2 -0.00077 0.00021 -0.00100
Al1 0.00133 -0.00211 0.00032
Al2 -0.00025 0.00083 -0.00214
Al3 -0.03950 0.05811 -0.14528
Al4 0.00095 0.00098 -0.00215
Al5 0.00019 0.00367 -0.00175
Al6 0.00123 -0.00048 -0.00080
Ti1 0.00021 0.00020 0.00166
Ti2 -0.00100 -0.00016 0.00168
Ti3 0.00308 0.00094 0.00180
Ti4 0.00005 0.00049 0.00219
Ti5 -0.00066 0.00148 0.00147
Ti6 -0.00126 0.00227 0.00240
Cl1 0.00058 -0.00043 0.00034
Cl2 -0.00032 0.00071 0.00034
Cl3 0.00028 0.00049 0.00030
Cl4 -0.00165 0.00874 -0.00357
Cl5 -0.00004 0.00005 0.00149
Cl6 -0.00013 -0.00005 0.00026
Cl7 -0.00267 -0.00315 -0.00334
Cl8 0.00010 0.00220 0.00175
Cl9 -0.00314 0.00357 0.00198
Cl10 0.00117 -0.00024 0.00039
Cl11 -0.00066 0.00015 -0.00070
Cl12 -0.00072 0.00170 -0.00202
Cl13 0.00026 -0.00013 -0.00011
Cl14 0.00096 0.00108 -0.00186
Cl15 0.00055 -0.00068 -0.00123
Cl16 -0.00022 0.00055 0.00107
Cl17 0.00086 -0.00209 -0.00156
Cl18 -0.00655 -0.00034 -0.00190
Cl19 0.00094 -0.00036 0.00048
Cl20 0.00037 0.00024 0.00001
Cl21 -0.00128 0.00011 -0.01624
Cl22 0.00036 0.00020 -0.00002
Cl23 0.00049 -0.00031 0.00029
Cl24 -0.00049 -0.00055 0.00244
Cl25 0.00004 -0.00152 0.00026
Cl26 0.04737 -0.06963 0.17465
Cl27 -0.00002 0.00050 0.00008
Cl28 -0.00018 -0.00011 -0.00079
Cl29 -0.00016 -0.00006 -0.00030
Cl30 0.00035 -0.00031 0.00057
Cl31 -0.00081 -0.00040 -0.00097
Cl32 -0.00092 -0.00083 -0.00032
Cl33 0.00026 0.00012 -0.00164
Cl34 0.00030 -0.00028 0.00043
Cl35 -0.00029 -0.00108 -0.00084
Cl36 -0.00108 -0.00098 -0.00017
Br1 0.00049 0.00031 -0.00032
Br2 0.00027 -0.00049 -0.00045
Br3 0.00003 0.00206 -0.00269
Br4 -0.00109 0.00017 -0.00124
Br5 0.00105 -0.00072 -0.00031
Br6 -0.00040 -0.00111 -0.00144
Br7 0.00133 0.00043 0.00048
Br8 -0.00008 -0.00066 -0.00124

Cl27 moved by 0.01500 0.00001 0.00001
Na1 -0.00137 -0.00091 0.00087
Na2 0.00319 -0.00247 0.00068
Al1 0.00110 -0.00149 0.00137
Al2 0.00249 -0.00135 0.00425
Al3 -0.00249 -0.00082 -0.00112
Al4 0.06331 0.05130 0.05541
Al5 0.00044 -0.00017 0.00071
Al6 0.00027 -0.00021 0.00054
Ti1 0.00001 0.00021 0.00021
Ti2 -0.00056 0.00129 -0.00123
Ti3 0.00119 0.00203 -0.00135
Ti4 -0.00062 0.00030 -0.00056
Ti5 0.00003 0.00021 0.00040
Ti6 -0.00166 0.00093 0.00178
Cl1 -0.00139 -0.00051 -0.00003
Cl2 0.00000 0.00003 -0.00012
Cl3 0.00026 0.00047 0.00043
Cl4 0.00167 -0.00036 0.00016
Cl5 -0.00061 0.00076 0.00007
Cl6 0.00033 -0.00017 -0.00038
Cl7 -0.00196 -0.00221 -0.00246
Cl8 -0.00003 0.00197 0.00123
Cl9 -0.00274 0.00309 0.00180
Cl10 0.00097 -0.00036 0.00058
Cl11 -0.00049 0.00016 -0.00058
Cl12 -0.00074 0.00163 -0.00221
Cl13 -0.00001 -0.00096 0.00000
Cl14 0.00029 0.00054 -0.00117
Cl15 0.00026 -0.00019 -0.00010
Cl16 0.00008 -0.00002 -0.00027
Cl17 0.00137 -0.00255 -0.00183
Cl18 0.00272 -0.00030 -0.00035
Cl19 0.00051 0.00066 0.00006
Cl20 0.00083 -0.00030 0.00114
Cl21 0.00010 0.00046 0.00018
Cl22 0.00046 0.00043 0.00013
Cl23 0.00048 -0.00027 -0.00002
Cl24 0.00889 0.01016 -0.00175
Cl25 0.00078 -0.00054 -0.00018
Cl26 0.00194 0.00088 0.00086
Cl27 -0.08144 -0.05756 -0.06516
Cl28 0.00065 0.00132 -0.00002
Cl29 0.00018 -0.00005 0.00000
Cl30 0.00467 0.00195 0.00951
Cl31 -0.00084 -0.00030 -0.00096
Cl32 -0.00080 -0.00021 -0.00014
Cl33 0.00058 0.00018 -0.00158
Cl34 0.00040 0.00031 0.00018
Cl35 -0.00429 -0.00185 -0.00177
Cl36 -0.00087 -0.00032 -0.00075
Br1 0.00067 0.00004 0.00033
Br2 -0.00014 -0.00002 0.00075
Br3 0.00111 -0.00299 0.00283
Br4 -0.00049 -0.00072 0.00042
Br5 0.00078 -0.00038 0.00052
Br6 -0.00013 -0.00081 -0.00115
Br7 0.00092 0.00047 0.00056
Br8 -0.00027 -0.00041 -0.00075

Cl27 moved by -0.01500 -0.00001 -0.00001
Na1 -0.00126 0.00032 0.00064
Na2 -0.00371 0.00347 0.00029
Al1 0.00068 -0.00083 0.00104
Al2 -0.00354 0.00426 -0.00631
Al3 0.00144 0.00117 0.00081
Al4 -0.06149 -0.04820 -0.05510
Al5 -0.00274 -0.00077 0.00054
Al6 0.00197 0.00070 -0.00008
Ti1 0.00053 0.00047 0.00112
Ti2 0.00036 -0.00013 0.00071
Ti3 0.00113 0.00258 -0.00138
Ti4 -0.00011 0.00010 0.00041
Ti5 0.00016 0.00065 0.00068
Ti6 0.00059 0.00008 -0.00152
Cl1 0.00254 -0.00048 0.00027
Cl2 -0.00034 0.00016 0.00016
Cl3 0.00023 0.00028 0.00033
Cl4 -0.00254 -0.00122 -0.00186
Cl5 -0.00032 0.00053 0.00037
Cl6 -0.00072 -0.00023 -0.00029
Cl7 -0.00206 -0.00233 -0.00255
Cl8 0.00007 0.00168 0.00134
Cl9 -0.00251 0.00280 0.00162
Cl10 0.00032 -0.00042 0.00054
Cl11 -0.00090 0.00013 -0.00064
Cl12 -0.00052 0.00136 -0.00209
Cl13 0.00028 -0.00019 -0.00002
Cl14 0.00017 0.00046 -0.00109
Cl15 0.00035 -0.00034 -0.00040
Cl16 0.00011 0.00028 0.00178
Cl17 0.00162 -0.00277 -0.00170
Cl18 -0.00036 0.00075 0.00049
Cl19 0.00267 -0.00003 -0.00004
Cl20 0.00055 -0.00004 0.00055
Cl21 -0.00035 0.00018 -0.00018
Cl22 0.00046 0.00048 0.00010
Cl23 0.00020 -0.00084 -0.00003
Cl24 -0.00887 -0.01041 0.00530
Cl25 -0.00023 -0.00081 0.00195
Cl26 -0.00210 -0.00154 -0.00006
Cl27 0.08079 0.05615 0.06224
Cl28 -0.00129 0.00177 0.00245
Cl29 -0.00016 -0.00007 -0.00002
Cl30 -0.00416 -0.00200 -0.00901
Cl31 -0.00084 -0.00034 -0.00102
Cl32 -0.00090 -0.00050 -0.00018
Cl33 -0.00101 -0.00037 -0.00071
Cl34 0.00087 0.00026 0.00004
Cl35 0.00399 -0.00042 -0.00049
Cl36 -0.00138 -0.00207 0.00012
Br1 0.00059 0.00018 -0.00009
Br2 0.00002 -0.00026 0.00013
Br3 0.00122 -0.00312 0.00304
Br4 -0.00112 0.00027 -0.00139
Br5 0.00083 -0.00046 0.00037
Br6 0.00016 -0.00028 -0.00079
Br7 0.00083 0.00046 0.00054
Br8 -0.00019 -0.00053 -0.00097

Cl27 moved by -0.00059 0.01499 -0.00001
Na1 -0.00159 -0.00133 0.00087
Na2 -0.00479 0.01064 0.00183
Al1 0.00109 -0.00333 0.00134
Al2 -0.00169 0.00083 0.00220
Al3 -0.00045 0.00103 -0.00117
Al4 0.05047 0.07032 0.05741
Al5 0.00030 -0.00207 0.00014
Al6 0.00066 -0.00076 0.00108
Ti1 0.00008 0.00088 0.00014
Ti2 -0.00054 0.00178 -0.00116
Ti3 0.00171 0.00109 -0.00170
Ti4 -0.00035 -0.00009 -0.00031
Ti5 0.00009 -0.00016 0.00039
Ti6 -0.00124 0.00305 0.00009
Cl1 0.00130 0.00219 -0.00222
Cl2 -0.00012 0.00014 -0.00023
Cl3 0.00015 0.00007 0.00037
Cl4 -0.00014 -0.00181 -0.00082
Cl5 -0.00043 0.00117 -0.00025
Cl6 -0.00024 0.00026 -0.00076
Cl7 -0.00179 -0.00200 -0.00229
Cl8 0.00014 0.00251 0.00141
Cl9 -0.00323 0.00367 0.00210
Cl10 0.00100 -0.00038 0.00056
Cl11 -0.00051 0.00013 -0.00060
Cl12 -0.00082 0.00224 -0.00239
Cl13 -0.00009 -0.00126 -0.00003
Cl14 0.00018 0.00049 -0.00109
Cl15 0.00025 -0.00017 -0.00008
Cl16 0.00041 -0.00031 -0.00008
Cl17 0.00122 -0.00178 -0.00165
Cl18 0.00021 0.00053 0.00038
Cl19 0.00080 0.00402 0.00217
Cl20 0.00069 -0.00017 0.00087
Cl21 -0.00033 0.00040 0.00039
Cl22 0.00051 0.00063 0.00014
Cl23 0.00049 0.00009 -0.00008
Cl24 0.00685 0.00352 0.00035
Cl25 0.00022 -0.00113 0.00160
Cl26 0.00130 0.00048 0.00072
Cl27 -0.05419 -0.09883 -0.06909
Cl28 0.00098 0.00039 0.00010
Cl29 0.00000 -0.00005 0.00001
Cl30 -0.00026 -0.00332 -0.00124
Cl31 -0.00090 -0.00017 -0.00108
Cl32 -0.00074 -0.00001 -0.00011
Cl33 -0.00018 -0.00018 -0.00111
Cl34 0.00033 0.00070 0.00047
Cl35 0.00156 0.01213 0.00974
Cl36 -0.00066 -0.00069 -0.00052
Br1 0.00074 -0.00021 0.00047
Br2 -0.00014 -0.00006 0.00070
Br3 0.00104 -0.00281 0.00258
Br4 -0.00037 -0.00093 0.00023
Br5 0.00075 -0.00033 0.00061
Br6 -0.00035 -0.00106 -0.00125
Br7 0.00087 0.00047 0.00056
Br8 -0.00029 -0.00043 -0.00074

Cl27 moved by 0.00059 -0.01499 0.00001
Na1 -0.00103 0.00074 0.00065
Na2 0.00404 -0.00949 -0.00084
Al1 0.00069 0.00102 0.00107
Al2 0.00061 0.00211 -0.00431
Al3 -0.00062 -0.00074 0.00087
Al4 -0.04744 -0.06853 -0.05714
Al5 -0.00264 0.00115 0.00113
Al6 0.00158 0.00128 -0.00062
Ti1 0.00046 -0.00018 0.00118
Ti2 0.00034 -0.00061 0.00063
Ti3 0.00062 0.00352 -0.00104
Ti4 -0.00038 0.00049 0.00016
Ti5 0.00010 0.00103 0.00069
Ti6 0.00020 -0.00207 0.00021
Cl1 -0.00015 -0.00309 0.00241
Cl2 -0.00023 0.00006 0.00027
Cl3 0.00034 0.00067 0.00039
Cl4 -0.00066 0.00026 -0.00083
Cl5 -0.00050 0.00011 0.00068
Cl6 -0.00016 -0.00067 0.00008
Cl7 -0.00222 -0.00253 -0.00271
Cl8 -0.00011 0.00113 0.00116
Cl9 -0.00203 0.00222 0.00133
Cl10 0.00028 -0.00040 0.00056
Cl11 -0.00088 0.00015 -0.00062
Cl12 -0.00044 0.00075 -0.00191
Cl13 0.00036 0.00010 0.00001
Cl14 0.00028 0.00051 -0.00117
Cl15 0.00036 -0.00035 -0.00043
Cl16 -0.00021 0.00058 0.00160
Cl17 0.00178 -0.00356 -0.00189
Cl18 0.00213 -0.00004 -0.00021
Cl19 0.00239 -0.00356 -0.00226
Cl20 0.00069 -0.00017 0.00082
Cl21 0.00008 0.00025 -0.00038
Cl22 0.00040 0.00027 0.00009
Cl23 0.00019 -0.00122 0.00003
Cl24 -0.00695 -0.00400 0.00324
Cl25 0.00035 -0.00022 0.00012
Cl26 -0.00143 -0.00110 0.00008
Cl27 0.05265 0.09846 0.06615
Cl28 -0.00163 0.00272 0.00232
Cl29 0.00002 -0.00007 -0.00003
Cl30 0.00070 0.00323 0.00153
Cl31 -0.00078 -0.00046 -0.00090
Cl32 -0.00096 -0.00069 -0.00021
Cl33 -0.00025 -0.00001 -0.00117
Cl34 0.00094 -0.00013 -0.00025
Cl35 -0.00182 -0.01399 -0.01166
Cl36 -0.00159 -0.00172 -0.00011
Br1 0.00052 0.00042 -0.00023
Br2 0.00002 -0.00022 0.00019
Br3 0.00129 -0.00331 0.00329
Br4 -0.00124 0.00048 -0.00119
Br5 0.00085 -0.00050 0.00028
Br6 0.00037 -0.00005 -0.00070
Br7 0.00088 0.00046 0.00054
Br8 -0.00018 -0.00052 -0.00098

Cl27 moved by -0.00102 -0.00151 0.01489
Na1 -0.00136 -0.00084 0.00118
Na2 -0.00008 0.00124 0.00263
Al1 0.00078 -0.00163 0.00216
Al2 0.00186 0.00272 -0.00070
Al3 -0.00055 -0.00049 -0.00044
Al4 0.04500 0.04705 0.06173
Al5 -0.00034 -0.00166 0.00077
Al6 0.00125 0.00023 0.00075
Ti1 0.00016 0.00026 -0.00068
Ti2 -0.00068 0.00164 -0.00242
Ti3 0.00151 0.00182 -0.00157
Ti4 -0.00048 0.00030 -0.00125
Ti5 0.00001 0.00019 -0.00024
Ti6 0.00019 -0.00034 -0.00036
Cl1 -0.00026 -0.00306 0.00122
Cl2 -0.00011 -0.00002 -0.00008
Cl3 0.00024 0.00040 0.00050
Cl4 0.00052 -0.00065 -0.00043
Cl5 -0.00043 0.00103 -0.00031
Cl6 -0.00031 -0.00018 -0.00075
Cl7 -0.00192 -0.00219 -0.00241
Cl8 -0.00006 0.00196 0.00097
Cl9 -0.00294 0.00330 0.00192
Cl10 0.00112 -0.00035 0.00061
Cl11 -0.00058 0.00017 -0.00052
Cl12 -0.00068 0.00182 -0.00243
Cl13 -0.00008 -0.00114 0.00004
Cl14 0.00019 0.00047 -0.00109
Cl15 0.00013 -0.00002 0.00024
Cl16 -0.00010 0.00003 0.00077
Cl17 0.00148 -0.00263 -0.00204
Cl18 0.00052 0.00071 0.00028
Cl19 0.00102 0.00230 0.00078
Cl20 0.00089 -0.00044 0.00140
Cl21 -0.00029 0.00054 0.00028
Cl22 0.00046 0.00043 0.00016
Cl23 0.00032 -0.00049 -0.00011
Cl24 -0.00267 -0.00162 -0.00110
Cl25 0.00010 -0.00058 0.00053
Cl26 0.00029 0.00008 0.00015
Cl27 -0.05257 -0.05589 -0.07919
Cl28 -0.00203 0.00115 0.00373
Cl29 0.00009 -0.00008 0.00004
Cl30 0.00912 0.00212 0.00753
Cl31 -0.00072 -0.00045 -0.00065
Cl32 -0.00079 -0.00017 -0.00011
Cl33 -0.00011 -0.00011 -0.00101
Cl34 0.00046 0.00055 0.00033
Cl35 0.00079 0.00832 0.00018
Cl36 -0.00144 -0.00133 -0.00043
Br1 0.00078 -0.00016 0.00066
Br2 -0.00034 0.00024 0.00139
Br3 0.00110 -0.00293 0.00272
Br4 0.00023 -0.00122 0.00443
Br5 0.00067 -0.00025 0.00083
Br6 0.00016 -0.00039 -0.00077
Br7 0.00093 0.00046 0.00057
Br8 -0.00044 -0.00021 -0.00036

Cl27 moved by 0.00102 0.00151 -0.01489
Na1 -0.00126 0.00024 0.00034
Na2 -0.00021 -0.00058 -0.00165
Al1 0.00100 -0.00069 0.00023
Al2 -0.00299 0.00018 -0.00143
Al3 -0.00052 0.00082 0.00011
Al4 -0.04247 -0.04445 -0.06324
Al5 -0.00198 0.00074 0.00049
Al6 0.00099 0.00028 -0.00030
Ti1 0.00038 0.00042 0.00201
Ti2 0.00049 -0.00050 0.00191
Ti3 0.00081 0.00279 -0.00115
Ti4 -0.00025 0.00010 0.00110
Ti5 0.00018 0.00068 0.00132
Ti6 -0.00125 0.00133 0.00067
Cl1 0.00142 0.00214 -0.00100
Cl2 -0.00023 0.00022 0.00012
Cl3 0.00025 0.00035 0.00026
Cl4 -0.00136 -0.00092 -0.00123
Cl5 -0.00049 0.00025 0.00075
Cl6 -0.00008 -0.00024 0.00008
Cl7 -0.00210 -0.00235 -0.00259
Cl8 0.00010 0.00170 0.00161
Cl9 -0.00231 0.00260 0.00150
Cl10 0.00015 -0.00043 0.00051
Cl11 -0.00081 0.00012 -0.00070
Cl12 -0.00059 0.00118 -0.00187
Cl13 0.00035 0.00000 -0.00006
Cl14 0.00026 0.00053 -0.00117
Cl15 0.00048 -0.00050 -0.00074
Cl16 0.00030 0.00023 0.00075
Cl17 0.00150 -0.00269 -0.00149
Cl18 0.00182 -0.00024 -0.00011
Cl19 0.00216 -0.00173 -0.00078
Cl20 0.00048 0.00010 0.00029
Cl21 0.00004 0.00010 -0.00027
Cl22 0.00046 0.00048 0.00007
Cl23 0.00037 -0.00063 0.00006
Cl24 0.00245 0.00109 0.00472
Cl25 0.00047 -0.00077 0.00119
Cl26 -0.00037 -0.00069 0.00068
Cl27 0.05106 0.05540 0.07818
Cl28 0.00134 0.00190 -0.00122
Cl29 -0.00007 -0.00004 -0.00006
Cl30 -0.00845 -0.00216 -0.00705
Cl31 -0.00096 -0.00018 -0.00133
Cl32 -0.00091 -0.00053 -0.00021
Cl33 -0.00031 -0.00007 -0.00128
Cl34 0.00081 0.00002 -0.00010
Cl35 -0.00106 -0.01041 -0.00242
Cl36 -0.00080 -0.00107 -0.00019
Br1 0.00048 0.00038 -0.00042
Br2 0.00023 -0.00052 -0.00052
Br3 0.00123 -0.00318 0.00315
Br4 -0.00186 0.00077 -0.00559
Br5 0.00094 -0.00058 0.00006
Br6 -0.00014 -0.00071 -0.00118
Br7 0.00083 0.00047 0.00054
Br8 -0.00003 -0.00074 -0.00136

Cl28 moved by 0.01500 0.00001 0.00001
Na1 -0.00108 0.00033 0.00157
Na2 0.00087 0.00029 -0.00023
Al1 -0.00008 0.00034 0.00205
Al2 -0.00072 0.00148 -0.00092
Al3 -0.00052 -0.00082 0.00070
Al4 -0.00163 -0.00240 -0.00067
Al5 -0.00140 -0.00048 0.00130
Al6 0.00095 0.00080 0.00002
Ti1 -0.00041 0.00074 0.00142
Ti2 0.00064 -0.00070 0.00003
Ti3 0.00162 0.00482 -0.00166
Ti4 -0.00091 0.00023 -0.00068
Ti5 0.00005 0.00088 0.00103
Ti6 0.09866 -0.09603 -0.03460
Cl1 0.00065 -0.00043 0.00005
Cl2 -0.00014 0.00000 -0.00002
Cl3 0.00023 0.00034 0.00018
Cl4 -0.00038 -0.00025 -0.00066
Cl5 -0.00021 0.00073 -0.00022
Cl6 -0.00007 -0.00053 -0.00001
Cl7 -0.00251 -0.00313 -0.00292
Cl8 -0.00009 0.00132 0.00083
Cl9 -0.00217 0.00227 0.00147
Cl10 0.00009 -0.00038 0.00042
Cl11 -0.00019 0.00002 -0.00073
Cl12 -0.00026 0.00095 -0.00201
Cl13 0.00034 0.00012 -0.00019
Cl14 -0.00035 0.00009 -0.00069
Cl15 0.00025 -0.00013 -0.00015
Cl16 0.00014 0.00013 0.00066
Cl17 0.00379 -0.00648 -0.00356
Cl18 0.00116 0.00036 -0.00004
Cl19 0.00175 0.00030 -0.00020
Cl20 0.00101 -0.00031 0.00136
Cl21 -0.00009 0.00038 -0.00023
Cl22 0.00044 0.00034 0.00013
Cl23 0.00030 -0.00093 -0.00008
Cl24 0.00016 0.00001 0.00167
Cl25 0.00286 -0.00510 0.00758
Cl26 -0.00008 0.00028 0.00034
Cl27 0.00115 0.00200 -0.00172
Cl28 -0.10356 0.10746 0.03946
Cl29 0.00032 0.00007 -0.00002
Cl30 0.00284 0.00098 0.00006
Cl31 -0.00090 -0.00026 -0.00116
Cl32 -0.00093 -0.00064 -0.00016
Cl33 0.00663 -0.00067 -0.00573
Cl34 0.00072 0.00018 -0.00015
Cl35 -0.00045 -0.00040 -0.00077
Cl36 -0.00106 -0.00126 -0.00032
Br1 0.00036 0.00000 -0.00002
Br2 -0.00058 0.00045 0.00056
Br3 0.00150 -0.00333 0.00350
Br4 -0.00093 -0.00007 -0.00072
Br5 0.00100 -0.00064 0.00013
Br6 -0.00963 -0.00305 -0.00456
Br7 0.00092 0.00046 0.00057
Br8 -0.00005 -0.00073 -0.00128

Cl28 moved by -0.01500 -0.00001 -0.00001
Na1 -0.00154 -0.00094 -0.00005
Na2 -0.00117 0.00042 0.00123
Al1 0.00184 -0.00266 0.00037
Al2 -0.00037 0.00142 -0.00115
Al3 -0.00058 0.00117 -0.00105
Al4 0.00233 0.00309 -0.00149
Al5 -0.00091 -0.00046 -0.00003
Al6 0.00129 -0.00031 0.00045
Ti1 0.00095 -0.00005 -0.00011
Ti2 -0.00085 0.00187 -0.00055
Ti3 0.00073 -0.00023 -0.00105
Ti4 0.00017 0.00018 0.00051
Ti5 0.00015 -0.00002 0.00004
Ti6 -0.10193 0.10157 0.03654
Cl1 0.00050 -0.00054 0.00018
Cl2 -0.00020 0.00019 0.00006
Cl3 0.00027 0.00041 0.00058
Cl4 -0.00043 -0.00133 -0.00100
Cl5 -0.00071 0.00056 0.00064
Cl6 -0.00032 0.00012 -0.00066
Cl7 -0.00151 -0.00141 -0.00209
Cl8 0.00012 0.00233 0.00174
Cl9 -0.00310 0.00364 0.00196
Cl10 0.00120 -0.00040 0.00069
Cl11 -0.00119 0.00026 -0.00049
Cl12 -0.00100 0.00204 -0.00229
Cl13 -0.00007 -0.00128 0.00018
Cl14 0.00080 0.00092 -0.00157
Cl15 0.00036 -0.00038 -0.00035
Cl16 0.00006 0.00014 0.00085
Cl17 -0.00077 0.00107 -0.00002
Cl18 0.00117 0.00011 0.00022
Cl19 0.00141 0.00031 0.00021
Cl20 0.00038 -0.00005 0.00036
Cl21 -0.00016 0.00027 0.00025
Cl22 0.00048 0.00056 0.00011
Cl23 0.00039 -0.00019 0.00003
Cl24 -0.00032 -0.00046 0.00189
Cl25 -0.00230 0.00378 -0.00587
Cl26 0.00001 -0.00090 0.00049
Cl27 -0.00079 -0.00068 0.00127
Cl28 0.10501 -0.10897 -0.03868
Cl29 -0.00028 -0.00019 0.00000
Cl30 -0.00224 -0.00101 0.00030
Cl31 -0.00078 -0.00037 -0.00083
Cl32 -0.00077 -0.00007 -0.00016
Cl33 -0.00716 0.00059 0.00352
Cl34 0.00054 0.00039 0.00037
Cl35 0.00016 -0.00172 -0.00141
Cl36 -0.00118 -0.00114 -0.00031
Br1 0.00090 0.00022 0.00027
Br2 0.00047 -0.00073 0.00028
Br3 0.00081 -0.00277 0.00234
Br4 -0.00068 -0.00039 -0.00026
Br5 0.00060 -0.00019 0.00076
Br6 0.00978 0.00193 0.00264
Br7 0.00084 0.00047 0.00054
Br8 -0.00041 -0.00022 -0.00044

Cl28 moved by -0.00059 0.01499 -0.00001
Na1 -0.00147 -0.00116 -0.00024
Na2 -0.00120 0.00028 0.00175
Al1 0.00202 -0.00315 0.00013
Al2 -0.00043 0.00128 -0.00096
Al3 -0.00079 0.00199 -0.00176
Al4 0.00122 0.00356 -0.00069
Al5 -0.00094 -0.00046 -0.00026
Al6 0.00128 -0.00059 0.00054
Ti1 0.00117 -0.00003 -0.00028
Ti2 -0.00103 0.00224 -0.00051
Ti3 0.00108 -0.00105 -0.00065
Ti4 0.00027 0.00008 0.00084
Ti5 0.00025 -0.00023 -0.00014
Ti6 -0.10506 0.14497 0.04469
Cl1 0.00051 -0.00050 0.00012
Cl2 -0.00021 0.00023 0.00007
Cl3 0.00021 0.00030 0.00053
Cl4 -0.00047 -0.00167 -0.00102
Cl5 -0.00074 0.00054 0.00075
Cl6 -0.00037 0.00026 -0.00077
Cl7 -0.00131 -0.00064 -0.00212
Cl8 0.00017 0.00251 0.00189
Cl9 -0.00341 0.00398 0.00212
Cl10 0.00132 -0.00041 0.00072
Cl11 -0.00146 0.00023 -0.00049
Cl12 -0.00108 0.00224 -0.00233
Cl13 -0.00012 -0.00148 0.00022
Cl14 0.00105 0.00108 -0.00177
Cl15 0.00038 -0.00044 -0.00043
Cl16 0.00008 0.00013 0.00081
Cl17 -0.00206 0.00224 0.00068
Cl18 0.00131 0.00007 0.00030
Cl19 0.00139 0.00030 0.00026
Cl20 0.00033 0.00005 0.00015
Cl21 -0.00018 0.00023 0.00053
Cl22 0.00051 0.00065 0.00010
Cl23 0.00042 -0.00001 0.00005
Cl24 -0.00026 -0.00045 0.00178
Cl25 -0.00362 0.00435 -0.00757
Cl26 0.00071 -0.00115 0.00206
Cl27 -0.00009 -0.00058 -0.00065
Cl28 0.11520 -0.15071 -0.04876
Cl29 -0.00040 -0.00033 0.00012
Cl30 -0.00043 -0.00080 0.00014
Cl31 -0.00077 -0.00038 -0.00079
Cl32 -0.00074 0.00006 -0.00015
Cl33 -0.00702 -0.01026 0.00465
Cl34 0.00053 0.00043 0.00046
Cl35 0.00048 -0.00168 -0.00162
Cl36 -0.00115 -0.00107 -0.00032
Br1 0.00090 0.00019 0.00030
Br2 0.00054 -0.00098 0.00023
Br3 0.00074 -0.00168 0.00191
Br4 -0.00067 -0.00039 -0.00025
Br5 0.00051 -0.00009 0.00091
Br6 0.00260 0.00752 0.00447
Br7 0.00077 0.00047 0.00053
Br8 -0.00047 -0.00015 -0.00032

Cl28 moved by 0.00059 -0.01499 0.00001
Na1 -0.00115 0.00055 0.00178
Na2 0.00088 0.00044 -0.00076
Al1 -0.00024 0.00084 0.00229
Al2 -0.00065 0.00164 -0.00113
Al3 -0.00029 -0.00167 0.00143
Al4 -0.00045 -0.00277 -0.00155
Al5 -0.00136 -0.00049 0.00154
Al6 0.00096 0.00109 -0.00007
Ti1 -0.00062 0.00073 0.00159
Ti2 0.00081 -0.00106 -0.00001
Ti3 0.00125 0.00568 -0.00208
Ti4 -0.00100 0.00031 -0.00101
Ti5 -0.00006 0.00110 0.00121
Ti6 0.09777 -0.13830 -0.04167
Cl1 0.00064 -0.00047 0.00011
Cl2 -0.00013 -0.00004 -0.00004
Cl3 0.00028 0.00044 0.00023
Cl4 -0.00034 0.00009 -0.00064
Cl5 -0.00018 0.00075 -0.00033
Cl6 -0.00002 -0.00068 0.00009
Cl7 -0.00271 -0.00395 -0.00287
Cl8 -0.00014 0.00113 0.00068
Cl9 -0.00183 0.00191 0.00130
Cl10 -0.00002 -0.00037 0.00039
Cl11 0.00007 0.00005 -0.00073
Cl12 -0.00018 0.00075 -0.00197
Cl13 0.00038 0.00031 -0.00024
Cl14 -0.00061 -0.00009 -0.00048
Cl15 0.00022 -0.00008 -0.00006
Cl16 0.00012 0.00014 0.00071
Cl17 0.00519 -0.00771 -0.00431
Cl18 0.00101 0.00041 -0.00013
Cl19 0.00177 0.00031 -0.00025
Cl20 0.00104 -0.00040 0.00155
Cl21 -0.00007 0.00042 -0.00052
Cl22 0.00041 0.00025 0.00014
Cl23 0.00027 -0.00111 -0.00011
Cl24 0.00009 -0.00002 0.00181
Cl25 0.00413 -0.00565 0.00921
Cl26 -0.00079 0.00055 -0.00125
Cl27 0.00043 0.00187 0.00026
Cl28 -0.10961 0.14837 0.04846
Cl29 0.00043 0.00021 -0.00014
Cl30 0.00091 0.00071 0.00026
Cl31 -0.00091 -0.00025 -0.00119
Cl32 -0.00096 -0.00076 -0.00017
Cl33 0.00655 0.00986 -0.00687
Cl34 0.00074 0.00014 -0.00023
Cl35 -0.00076 -0.00047 -0.00056
Cl36 -0.00110 -0.00134 -0.00031
Br1 0.00036 0.00002 -0.00006
Br2 -0.00065 0.00070 0.00060
Br3 0.00159 -0.00447 0.00396
Br4 -0.00094 -0.00006 -0.00073
Br5 0.00109 -0.00075 -0.00002
Br6 -0.00259 -0.00847 -0.00632
Br7 0.00099 0.00046 0.00058
Br8 0.00000 -0.00080 -0.00140

Cl28 moved by -0.00102 -0.00151 0.01489
Na1 -0.00130 -0.00059 0.00049
Na2 -0.00054 0.00058 0.00047
Al1 0.00117 -0.00170 0.00092
Al2 -0.00053 0.00148 -0.00147
Al3 -0.00065 0.00095 -0.00119
Al4 0.00158 0.00156 -0.00133
Al5 -0.00116 -0.00056 0.00021
Al6 0.00117 0.00001 0.00005
Ti1 0.00062 -0.00009 0.00056
Ti2 0.00053 -0.00010 -0.00178
Ti3 0.00115 0.00128 -0.00086
Ti4 -0.00004 0.00020 0.00049
Ti5 0.00020 0.00034 0.00028
Ti6 -0.03339 0.03627 0.02824
Cl1 0.00057 -0.00052 0.00024
Cl2 -0.00021 0.00017 0.00015
Cl3 0.00023 0.00050 0.00041
Cl4 -0.00043 -0.00109 -0.00077
Cl5 -0.00053 0.00061 0.00039
Cl6 -0.00021 -0.00012 -0.00033
Cl7 -0.00189 -0.00251 -0.00216
Cl8 0.00008 0.00202 0.00147
Cl9 -0.00280 0.00321 0.00178
Cl10 0.00029 -0.00046 0.00061
Cl11 -0.00096 0.00019 -0.00057
Cl12 -0.00077 0.00171 -0.00221
Cl13 0.00025 -0.00033 0.00006
Cl14 0.00048 0.00069 -0.00134
Cl15 0.00037 -0.00038 -0.00040
Cl16 0.00009 0.00018 0.00093
Cl17 0.00011 -0.00058 -0.00113
Cl18 0.00130 0.00022 0.00020
Cl19 0.00155 0.00029 0.00010
Cl20 0.00056 -0.00002 0.00050
Cl21 -0.00021 0.00031 0.00042
Cl22 0.00045 0.00047 0.00010
Cl23 0.00037 -0.00039 0.00004
Cl24 -0.00024 -0.00041 0.00198
Cl25 0.00327 -0.00368 -0.00641
Cl26 0.00080 -0.00058 0.00228
Cl27 -0.00106 -0.00044 0.00216
Cl28 0.03460 -0.03785 -0.03166
Cl29 -0.00016 -0.00008 -0.00006
Cl30 -0.00058 -0.00031 0.00016
Cl31 -0.00080 -0.00035 -0.00088
Cl32 -0.00086 -0.00032 -0.00016
Cl33 -0.00335 0.00281 0.00035
Cl34 0.00060 0.00036 0.00028
Cl35 -0.00010 -0.00142 -0.00114
Cl36 -0.00114 -0.00117 -0.00026
Br1 0.00061 0.00022 0.00000
Br2 -0.00028 0.00021 0.00606
Br3 0.00106 -0.00268 0.00266
Br4 -0.00059 -0.00049 0.00016
Br5 0.00072 -0.00031 0.00058
Br6 -0.00052 0.00258 0.00046
Br7 0.00080 0.00047 0.00054
Br8 -0.00030 -0.00037 -0.00070

Cl28 moved by 0.00102 0.00151 -0.01489
Na1 -0.00132 -0.00001 0.00104
Na2 0.00024 0.00012 0.00053
Al1 0.00060 -0.00061 0.00150
Al2 -0.00057 0.00141 -0.00060
Al3 -0.00043 -0.00063 0.00088
Al4 -0.00089 -0.00086 -0.00088
Al5 -0.00114 -0.00037 0.00106
Al6 0.00107 0.00050 0.00042
Ti1 -0.00009 0.00078 0.00076
Ti2 -0.00073 0.00125 0.00128
Ti3 0.00118 0.00334 -0.00189
Ti4 -0.00070 0.00019 -0.00064
Ti5 -0.00001 0.00052 0.00080
Ti6 0.03268 -0.03558 -0.02870
Cl1 0.00059 -0.00045 -0.00002
Cl2 -0.00013 0.00002 -0.00012
Cl3 0.00025 0.00024 0.00035
Cl4 -0.00039 -0.00049 -0.00089
Cl5 -0.00039 0.00068 0.00003
Cl6 -0.00018 -0.00029 -0.00034
Cl7 -0.00212 -0.00204 -0.00283
Cl8 -0.00004 0.00163 0.00110
Cl9 -0.00246 0.00268 0.00165
Cl10 0.00099 -0.00033 0.00051
Cl11 -0.00042 0.00009 -0.00065
Cl12 -0.00049 0.00128 -0.00208
Cl13 0.00002 -0.00082 -0.00008
Cl14 -0.00003 0.00031 -0.00092
Cl15 0.00024 -0.00014 -0.00010
Cl16 0.00011 0.00008 0.00057
Cl17 0.00290 -0.00477 -0.00241
Cl18 0.00102 0.00026 -0.00003
Cl19 0.00161 0.00031 -0.00010
Cl20 0.00082 -0.00032 0.00119
Cl21 -0.00004 0.00033 -0.00042
Cl22 0.00046 0.00044 0.00013
Cl23 0.00032 -0.00073 -0.00009
Cl24 0.00008 -0.00004 0.00160
Cl25 -0.00276 0.00237 0.00815
Cl26 -0.00093 -0.00003 -0.00154
Cl27 0.00148 0.00181 -0.00269
Cl28 -0.03548 0.04112 0.03483
Cl29 0.00020 -0.00004 0.00004
Cl30 0.00110 0.00024 0.00024
Cl31 -0.00088 -0.00028 -0.00111
Cl32 -0.00085 -0.00038 -0.00016
Cl33 0.00290 -0.00289 -0.00266
Cl34 0.00067 0.00021 -0.00006
Cl35 -0.00018 -0.00070 -0.00103
Cl36 -0.00111 -0.00123 -0.00037
Br1 0.00065 0.00000 0.00024
Br2 0.00018 -0.00049 -0.00501
Br3 0.00128 -0.00343 0.00321
Br4 -0.00102 0.00003 -0.00114
Br5 0.00089 -0.00052 0.00031
Br6 0.00047 -0.00369 -0.00243
Br7 0.00095 0.00046 0.00056
Br8 -0.00017 -0.00058 -0.00102

Cl29 moved by 0.01500 0.00001 0.00001
Na1 -0.00167 -0.00037 0.00086
Na2 -0.00027 0.00035 0.00055
Al1 0.00078 -0.00170 0.00083
Al2 -0.00098 0.00172 -0.00059
Al3 0.00085 -0.00056 -0.00056
Al4 -0.00024 0.00069 -0.00158
Al5 -0.00172 -0.00051 0.00161
Al6 0.00152 0.00032 0.00023
Ti1 0.00168 0.00068 0.00064
Ti2 -0.00210 -0.00068 -0.00176
Ti3 -0.00064 0.00451 0.00135
Ti4 0.21995 0.00656 -0.00233
Ti5 -0.00253 0.00137 0.00039
Ti6 -0.00217 -0.00013 0.00140
Cl1 0.00078 -0.00051 0.00008
Cl2 -0.00027 0.00006 0.00010
Cl3 -0.00003 -0.00021 0.00037
Cl4 -0.00055 -0.00067 -0.00078
Cl5 -0.00041 0.00072 0.00001
Cl6 -0.00025 -0.00021 -0.00040
Cl7 0.00145 -0.00389 -0.00458
Cl8 0.00016 0.00200 0.00140
Cl9 -0.00202 0.00230 0.00127
Cl10 0.00177 0.00073 0.00089
Cl11 -0.00161 0.00015 -0.00062
Cl12 -0.00065 0.00163 -0.00203
Cl13 0.00035 0.00004 0.00003
Cl14 0.00093 -0.00063 -0.00192
Cl15 0.00421 -0.00725 -0.01269
Cl16 0.00035 0.00000 0.00040
Cl17 0.00170 -0.00237 -0.00153
Cl18 0.00067 0.00027 -0.00007
Cl19 0.00190 0.00029 -0.00008
Cl20 0.00521 -0.00702 0.01284
Cl21 -0.00076 0.00093 0.00064
Cl22 0.00362 0.01483 0.00032
Cl23 0.00026 -0.00061 -0.00004
Cl24 -0.00002 -0.00030 0.00181
Cl25 0.00022 -0.00051 0.00049
Cl26 -0.00018 -0.00020 0.00058
Cl27 0.00035 0.00065 -0.00012
Cl28 -0.00003 0.00115 0.00101
Cl29 -0.23682 -0.00750 0.00219
Cl30 0.00054 -0.00028 0.00058
Cl31 -0.00055 -0.00054 -0.00058
Cl32 -0.00015 -0.00057 0.00016
Cl33 0.00110 0.00082 -0.00202
Cl34 0.00086 0.00030 -0.00039
Cl35 0.00008 -0.00122 -0.00106
Cl36 -0.00129 -0.00135 -0.00039
Br1 0.00058 0.00027 0.00008
Br2 0.00157 0.00157 0.00089
Br3 0.00129 -0.00292 0.00229
Br4 -0.00031 -0.00067 0.00029
Br5 0.00128 -0.00073 -0.00011
Br6 0.00014 -0.00030 -0.00081
Br7 0.00238 -0.00023 0.00119
Br8 -0.00028 -0.00028 -0.00078

Cl29 moved by -0.01500 -0.00001 -0.00001
Na1 -0.00095 -0.00023 0.00066
Na2 -0.00003 0.00035 0.00045
Al1 0.00100 -0.00062 0.00158
Al2 -0.00010 0.00118 -0.00149
Al3 -0.00195 0.00090 0.00025
Al4 0.00095 0.00004 -0.00062
Al5 -0.00058 -0.00042 -0.00035
Al6 0.00071 0.00018 0.00024
Ti1 -0.00115 0.00001 0.00068
Ti2 0.00198 0.00181 0.00121
Ti3 0.00305 0.00014 -0.00407
Ti4 -0.23658 -0.00673 0.00244
Ti5 0.00278 -0.00047 0.00068
Ti6 0.00116 0.00114 -0.00114
Cl1 0.00037 -0.00045 0.00015
Cl2 -0.00007 0.00013 -0.00007
Cl3 0.00052 0.00096 0.00039
Cl4 -0.00027 -0.00091 -0.00088
Cl5 -0.00051 0.00056 0.00041
Cl6 -0.00015 -0.00020 -0.00027
Cl7 -0.00536 -0.00073 -0.00053
Cl8 -0.00012 0.00166 0.00118
Cl9 -0.00324 0.00360 0.00215
Cl10 -0.00055 -0.00153 0.00020
Cl11 0.00023 0.00014 -0.00060
Cl12 -0.00062 0.00137 -0.00227
Cl13 -0.00009 -0.00120 -0.00004
Cl14 -0.00051 0.00163 -0.00031
Cl15 -0.00360 0.00686 0.01242
Cl16 -0.00015 0.00026 0.00112
Cl17 0.00130 -0.00295 -0.00202
Cl18 0.00166 0.00021 0.00024
Cl19 0.00126 0.00032 0.00009
Cl20 -0.00383 0.00681 -0.01138
Cl21 0.00052 -0.00029 -0.00065
Cl22 -0.00267 -0.01419 -0.00009
Cl23 0.00043 -0.00051 -0.00002
Cl24 -0.00015 -0.00016 0.00176
Cl25 0.00034 -0.00084 0.00125
Cl26 0.00010 -0.00041 0.00022
Cl27 0.00002 0.00066 -0.00030
Cl28 -0.00062 0.00196 0.00142
Cl29 0.25247 0.00795 -0.00239
Cl30 -0.00003 0.00021 -0.00019
Cl31 -0.00114 -0.00009 -0.00140
Cl32 -0.00153 -0.00018 -0.00047
Cl33 -0.00156 -0.00104 -0.00024
Cl34 0.00041 0.00027 0.00062
Cl35 -0.00036 -0.00091 -0.00112
Cl36 -0.00095 -0.00105 -0.00024
Br1 0.00068 -0.00006 0.00017
Br2 -0.00161 -0.00176 0.00002
Br3 0.00103 -0.00319 0.00357
Br4 -0.00130 0.00022 -0.00127
Br5 0.00032 -0.00010 0.00101
Br6 -0.00013 -0.00081 -0.00115
Br7 -0.00067 0.00118 -0.00009
Br8 -0.00019 -0.00067 -0.00094

Cl29 moved by -0.00059 0.01499 -0.00001
Na1 -0.00129 -0.00026 0.00074
Na2 -0.00016 0.00031 0.00053
Al1 0.00083 -0.00107 0.00115
Al2 -0.00054 0.00133 -0.00108
Al3 -0.00056 0.00032 -0.00010
Al4 0.00038 0.00028 -0.00102
Al5 -0.00119 -0.00032 0.00069
Al6 0.00109 0.00014 0.00024
Ti1 0.00020 -0.00012 0.00064
Ti2 -0.00087 0.00121 0.00030
Ti3 0.00188 0.00289 -0.00151
Ti4 -0.00192 0.01754 0.00006
Ti5 0.00079 0.00097 0.00043
Ti6 -0.00137 0.00037 0.00061
Cl1 0.00057 -0.00046 0.00012
Cl2 -0.00018 0.00015 0.00003
Cl3 0.00038 0.00060 0.00038
Cl4 -0.00042 -0.00085 -0.00084
Cl5 -0.00046 0.00062 0.00022
Cl6 -0.00020 -0.00017 -0.00034
Cl7 -0.00306 -0.00221 -0.00218
Cl8 0.00002 0.00181 0.00130
Cl9 -0.00275 0.00302 0.00179
Cl10 0.00187 0.00164 0.00186
Cl11 -0.00065 0.00015 -0.00060
Cl12 -0.00061 0.00147 -0.00212
Cl13 0.00020 -0.00045 -0.00003
Cl14 -0.00048 0.00188 -0.00007
Cl15 -0.00287 -0.00135 -0.00149
Cl16 0.00010 0.00016 0.00078
Cl17 0.00152 -0.00271 -0.00178
Cl18 0.00115 0.00019 0.00006
Cl19 0.00160 0.00027 0.00000
Cl20 -0.00276 -0.00138 0.00218
Cl21 -0.00012 0.00030 -0.00008
Cl22 0.00736 -0.00299 -0.00012
Cl23 0.00035 -0.00051 -0.00003
Cl24 -0.00008 -0.00021 0.00177
Cl25 0.00024 -0.00059 0.00067
Cl26 -0.00003 -0.00034 0.00039
Cl27 0.00018 0.00066 -0.00023
Cl28 -0.00020 0.00129 0.00118
Cl29 0.00121 -0.02047 -0.00097
Cl30 0.00024 -0.00002 0.00016
Cl31 -0.00094 -0.00025 -0.00114
Cl32 -0.00087 -0.00058 -0.00016
Cl33 0.00043 0.00165 -0.00257
Cl34 0.00063 0.00022 0.00009
Cl35 -0.00015 -0.00102 -0.00110
Cl36 -0.00110 -0.00115 -0.00030
Br1 0.00061 0.00013 0.00005
Br2 0.00089 0.00039 0.00026
Br3 0.00120 -0.00311 0.00303
Br4 -0.00078 -0.00031 -0.00041
Br5 0.00082 -0.00040 0.00053
Br6 0.00011 -0.00041 -0.00085
Br7 0.00000 0.00217 -0.00036
Br8 -0.00027 -0.00044 -0.00077

Cl29 moved by 0.00059 -0.01499 0.00001
Na1 -0.00134 -0.00034 0.00078
Na2 -0.00014 0.00040 0.00047
Al1 0.00095 -0.00126 0.00126
Al2 -0.00056 0.00157 -0.00099
Al3 -0.00052 0.00000 -0.00022
Al4 0.00032 0.00045 -0.00118
Al5 -0.00112 -0.00061 0.00058
Al6 0.00115 0.00036 0.00023
Ti1 0.00035 0.00082 0.00068
Ti2 0.00067 -0.00004 -0.00082
Ti3 0.00046 0.00174 -0.00121
Ti4 0.00274 -0.01708 -0.00023
Ti5 -0.00059 -0.00010 0.00065
Ti6 0.00031 0.00064 -0.00032
Cl1 0.00059 -0.00051 0.00011
Cl2 -0.00017 0.00004 0.00001
Cl3 0.00011 0.00015 0.00038
Cl4 -0.00040 -0.00072 -0.00082
Cl5 -0.00047 0.00066 0.00021
Cl6 -0.00019 -0.00024 -0.00033
Cl7 -0.00095 -0.00234 -0.00283
Cl8 0.00002 0.00184 0.00128
Cl9 -0.00250 0.00288 0.00163
Cl10 -0.00057 -0.00233 -0.00068
Cl11 -0.00073 0.00013 -0.00061
Cl12 -0.00065 0.00153 -0.00218
Cl13 0.00006 -0.00070 0.00001
Cl14 0.00094 -0.00096 -0.00224
Cl15 0.00345 0.00077 0.00093
Cl16 0.00010 0.00010 0.00073
Cl17 0.00147 -0.00261 -0.00176
Cl18 0.00117 0.00029 0.00011
Cl19 0.00156 0.00033 0.00001
Cl20 0.00412 0.00098 -0.00044
Cl21 -0.00014 0.00035 0.00008
Cl22 -0.00659 0.00389 0.00036
Cl23 0.00033 -0.00060 -0.00002
Cl24 -0.00008 -0.00025 0.00181
Cl25 0.00032 -0.00076 0.00106
Cl26 -0.00005 -0.00027 0.00042
Cl27 0.00018 0.00065 -0.00019
Cl28 -0.00044 0.00180 0.00124
Cl29 -0.00262 0.02039 0.00094
Cl30 0.00027 -0.00006 0.00023
Cl31 -0.00074 -0.00038 -0.00084
Cl32 -0.00084 -0.00014 -0.00015
Cl33 -0.00085 -0.00177 0.00023
Cl34 0.00063 0.00036 0.00013
Cl35 -0.00013 -0.00111 -0.00108
Cl36 -0.00115 -0.00125 -0.00033
Br1 0.00066 0.00009 0.00019
Br2 -0.00098 -0.00065 0.00063
Br3 0.00113 -0.00301 0.00282
Br4 -0.00083 -0.00015 -0.00056
Br5 0.00079 -0.00044 0.00036
Br6 -0.00009 -0.00069 -0.00109
Br7 0.00176 -0.00132 0.00151
Br8 -0.00019 -0.00051 -0.00095

Cl29 moved by -0.00102 -0.00151 0.01489
Na1 -0.00127 -0.00025 0.00059
Na2 -0.00014 0.00034 0.00040
Al1 0.00089 -0.00108 0.00092
Al2 -0.00051 0.00142 -0.00119
Al3 -0.00046 -0.00010 -0.00066
Al4 0.00042 0.00033 -0.00122
Al5 -0.00104 -0.00043 0.00020
Al6 0.00110 0.00029 0.00004
Ti1 0.00014 0.00035 0.00090
Ti2 -0.00027 0.00083 0.00013
Ti3 0.00215 0.00209 -0.00163
Ti4 -0.01763 -0.00194 0.01852
Ti5 -0.00036 -0.00005 0.00082
Ti6 0.00015 0.00069 -0.00024
Cl1 0.00056 -0.00048 0.00014
Cl2 -0.00018 0.00010 0.00008
Cl3 0.00026 0.00042 0.00038
Cl4 -0.00039 -0.00069 -0.00076
Cl5 -0.00049 0.00055 0.00040
Cl6 -0.00018 -0.00023 -0.00024
Cl7 -0.00391 -0.00176 -0.00198
Cl8 0.00003 0.00183 0.00137
Cl9 -0.00278 0.00309 0.00181
Cl10 0.00090 0.00063 0.00120
Cl11 -0.00061 0.00014 -0.00063
Cl12 -0.00060 0.00146 -0.00206
Cl13 0.00015 -0.00056 -0.00003
Cl14 -0.00030 0.00154 -0.00056
Cl15 -0.00543 -0.00103 -0.00178
Cl16 0.00008 0.00015 0.00081
Cl17 0.00146 -0.00268 -0.00172
Cl18 0.00114 0.00023 0.00015
Cl19 0.00152 0.00030 0.00007
Cl20 0.00676 0.00207 -0.00368
Cl21 -0.00027 0.00056 0.00092
Cl22 -0.00045 -0.00062 -0.00027
Cl23 0.00035 -0.00057 0.00002
Cl24 -0.00010 -0.00025 0.00185
Cl25 0.00031 -0.00075 0.00105
Cl26 0.00000 -0.00035 0.00068
Cl27 0.00018 0.00068 -0.00016
Cl28 -0.00036 0.00173 0.00120
Cl29 0.01916 0.00162 -0.01585
Cl30 0.00024 -0.00002 0.00019
Cl31 -0.00081 -0.00033 -0.00094
Cl32 -0.00083 -0.00019 -0.00012
Cl33 -0.00067 -0.00137 -0.00012
Cl34 0.00060 0.00035 0.00025
Cl35 -0.00018 -0.00103 -0.00105
Cl36 -0.00112 -0.00119 -0.00029
Br1 0.00060 0.00015 0.00003
Br2 -0.00024 -0.00036 0.00023
Br3 0.00111 -0.00308 0.00299
Br4 -0.00090 -0.00021 -0.00061
Br5 0.00083 -0.00047 0.00029
Br6 -0.00008 -0.00067 -0.00106
Br7 0.00162 -0.00066 0.00113
Br8 -0.00017 -0.00055 -0.00096

Cl29 moved by 0.00102 0.00151 -0.01489
Na1 -0.00135 -0.00036 0.00093
Na2 -0.00016 0.00036 0.00060
Al1 0.00089 -0.00125 0.00148
Al2 -0.00058 0.00148 -0.00088
Al3 -0.00062 0.00043 0.00035
Al4 0.00028 0.00040 -0.00098
Al5 -0.00126 -0.00050 0.00107
Al6 0.00114 0.00021 0.00042
Ti1 0.00040 0.00035 0.00041
Ti2 0.00008 0.00032 -0.00068
Ti3 0.00017 0.00254 -0.00107
Ti4 0.01830 0.00237 -0.01889
Ti5 0.00055 0.00092 0.00025
Ti6 -0.00122 0.00031 0.00053
Cl1 0.00059 -0.00049 0.00008
Cl2 -0.00016 0.00009 -0.00005
Cl3 0.00023 0.00033 0.00038
Cl4 -0.00043 -0.00089 -0.00090
Cl5 -0.00044 0.00074 0.00003
Cl6 -0.00022 -0.00018 -0.00044
Cl7 -0.00007 -0.00280 -0.00304
Cl8 0.00000 0.00183 0.00120
Cl9 -0.00247 0.00280 0.00162
Cl10 0.00038 -0.00139 -0.00008
Cl11 -0.00078 0.00014 -0.00059
Cl12 -0.00067 0.00154 -0.00224
Cl13 0.00011 -0.00059 0.00001
Cl14 0.00076 -0.00057 -0.00170
Cl15 0.00592 0.00050 0.00122
Cl16 0.00013 0.00012 0.00070
Cl17 0.00153 -0.00265 -0.00182
Cl18 0.00118 0.00024 0.00002
Cl19 0.00164 0.00031 -0.00006
Cl20 -0.00548 -0.00240 0.00541
Cl21 0.00002 0.00009 -0.00088
Cl22 0.00138 0.00163 0.00050
Cl23 0.00033 -0.00054 -0.00008
Cl24 -0.00006 -0.00021 0.00172
Cl25 0.00025 -0.00060 0.00068
Cl26 -0.00008 -0.00026 0.00013
Cl27 0.00018 0.00063 -0.00026
Cl28 -0.00028 0.00136 0.00123
Cl29 -0.02037 -0.00188 0.01600
Cl30 0.00028 -0.00006 0.00019
Cl31 -0.00087 -0.00030 -0.00104
Cl32 -0.00087 -0.00052 -0.00020
Cl33 0.00025 0.00123 -0.00219
Cl34 0.00067 0.00023 -0.00003
Cl35 -0.00010 -0.00110 -0.00112
Cl36 -0.00113 -0.00121 -0.00034
Br1 0.00067 0.00007 0.00021
Br2 0.00012 0.00009 0.00067
Br3 0.00122 -0.00304 0.00287
Br4 -0.00071 -0.00025 -0.00036
Br5 0.00078 -0.00036 0.00061
Br6 0.00010 -0.00043 -0.00088
Br7 0.00014 0.00155 -0.00001
Br8 -0.00029 -0.00040 -0.00076

Cl30 moved by 0.01500 0.00001 0.00001
Na1 -0.00144 -0.00036 0.00082
Na2 -0.00166 0.00071 0.00008
Al1 0.00119 -0.00060 0.00140
Al2 0.00112 0.00099 -0.00035
Al3 -0.00096 -0.00007 -0.00002
Al4 0.06154 -0.04706 0.07155
Al5 -0.00054 -0.00051 0.00059
Al6 0.00094 0.00030 0.00002
Ti1 0.00016 -0.00042 0.00015
Ti2 -0.00040 0.00080 -0.00097
Ti3 0.00067 0.00274 -0.00100
Ti4 -0.00080 0.00070 -0.00110
Ti5 0.00001 0.00046 0.00033
Ti6 -0.00346 0.00161 -0.00009
Cl1 -0.00018 -0.00061 0.00043
Cl2 -0.00014 0.00009 0.00008
Cl3 0.00039 0.00079 0.00050
Cl4 -0.00010 -0.00063 -0.00076
Cl5 -0.00060 0.00062 0.00020
Cl6 -0.00004 -0.00033 -0.00021
Cl7 -0.00208 -0.00239 -0.00262
Cl8 -0.00008 0.00158 0.00120
Cl9 -0.00229 0.00260 0.00151
Cl10 0.00086 -0.00037 0.00058
Cl11 -0.00058 0.00017 -0.00057
Cl12 -0.00073 0.00133 -0.00221
Cl13 0.00009 -0.00067 0.00002
Cl14 0.00039 0.00059 -0.00125
Cl15 0.00019 -0.00012 0.00003
Cl16 -0.00003 0.00013 0.00050
Cl17 0.00144 -0.00284 -0.00191
Cl18 0.00111 0.00017 0.00009
Cl19 0.00128 0.00044 0.00008
Cl20 0.00108 -0.00044 0.00152
Cl21 -0.00010 0.00038 0.00006
Cl22 0.00040 0.00019 0.00014
Cl23 0.00038 -0.00057 0.00001
Cl24 -0.00206 0.00178 -0.00159
Cl25 0.00372 -0.00065 0.00170
Cl26 0.00018 -0.00025 0.00033
Cl27 0.00460 0.00035 0.00886
Cl28 0.00220 0.00095 0.00048
Cl29 0.00030 -0.00006 -0.00001
Cl30 -0.07324 0.05238 -0.08374
Cl31 -0.00079 -0.00037 -0.00086
Cl32 -0.00085 -0.00035 -0.00015
Cl33 0.00282 -0.00015 -0.00026
Cl34 0.00054 0.00032 0.00019
Cl35 0.00375 -0.00877 0.00287
Cl36 -0.00109 -0.00088 -0.00041
Br1 0.00061 0.00027 0.00021
Br2 -0.00012 -0.00003 0.00073
Br3 0.00120 -0.00309 0.00300
Br4 -0.00058 -0.00051 -0.00004
Br5 0.00078 -0.00039 0.00050
Br6 0.00035 -0.00007 -0.00060
Br7 0.00094 0.00047 0.00056
Br8 -0.00031 -0.00036 -0.00066

Cl30 moved by -0.01500 -0.00001 -0.00001
Na1 -0.00119 -0.00024 0.00070
Na2 0.00136 0.00000 0.00093
Al1 0.00060 -0.00173 0.00101
Al2 -0.00223 0.00193 -0.00176
Al3 -0.00012 0.00040 -0.00030
Al4 -0.06108 0.04941 -0.07626
Al5 -0.00176 -0.00042 0.00067
Al6 0.00130 0.00021 0.00045
Ti1 0.00038 0.00110 0.00117
Ti2 0.00020 0.00037 0.00043
Ti3 0.00166 0.00187 -0.00173
Ti4 0.00006 -0.00030 0.00093
Ti5 0.00019 0.00041 0.00074
Ti6 0.00239 -0.00060 0.00035
Cl1 0.00134 -0.00036 -0.00020
Cl2 -0.00021 0.00011 -0.00004
Cl3 0.00010 -0.00003 0.00026
Cl4 -0.00072 -0.00094 -0.00090
Cl5 -0.00032 0.00066 0.00023
Cl6 -0.00036 -0.00009 -0.00047
Cl7 -0.00194 -0.00215 -0.00239
Cl8 0.00012 0.00208 0.00138
Cl9 -0.00297 0.00329 0.00192
Cl10 0.00043 -0.00041 0.00053
Cl11 -0.00081 0.00012 -0.00065
Cl12 -0.00054 0.00167 -0.00209
Cl13 0.00017 -0.00048 -0.00004
Cl14 0.00006 0.00041 -0.00101
Cl15 0.00041 -0.00040 -0.00053
Cl16 0.00023 0.00013 0.00102
Cl17 0.00155 -0.00248 -0.00163
Cl18 0.00121 0.00030 0.00009
Cl19 0.00188 0.00017 -0.00008
Cl20 0.00030 0.00010 0.00018
Cl21 -0.00015 0.00027 -0.00005
Cl22 0.00052 0.00071 0.00010
Cl23 0.00031 -0.00055 -0.00006
Cl24 0.00190 -0.00230 0.00526
Cl25 -0.00301 -0.00067 0.00003
Cl26 -0.00027 -0.00036 0.00048
Cl27 -0.00424 0.00095 -0.00941
Cl28 -0.00289 0.00210 0.00194
Cl29 -0.00027 -0.00006 -0.00001
Cl30 0.07383 -0.05412 0.08667
Cl31 -0.00089 -0.00026 -0.00112
Cl32 -0.00085 -0.00036 -0.00017
Cl33 -0.00315 -0.00004 -0.00197
Cl34 0.00072 0.00026 0.00003
Cl35 -0.00402 0.00673 -0.00509
Cl36 -0.00116 -0.00153 -0.00022
Br1 0.00066 -0.00005 0.00003
Br2 0.00000 -0.00024 0.00015
Br3 0.00114 -0.00302 0.00286
Br4 -0.00103 0.00005 -0.00094
Br5 0.00083 -0.00045 0.00039
Br6 -0.00032 -0.00103 -0.00133
Br7 0.00082 0.00046 0.00055
Br8 -0.00016 -0.00059 -0.00106

Cl30 moved by -0.00059 0.01499 -0.00001
Na1 -0.00140 -0.00064 0.00056
Na2 0.00072 0.00136 0.00125
Al1 0.00118 -0.00302 0.00078
Al2 0.00087 -0.00020 0.00209
Al3 -0.00034 0.00088 -0.00067
Al4 -0.05174 0.06207 -0.07681
Al5 -0.00117 -0.00079 0.00022
Al6 0.00061 -0.00044 0.00082
Ti1 -0.00001 0.00196 0.00038
Ti2 -0.00008 0.00096 0.00032
Ti3 0.00156 0.00123 -0.00166
Ti4 -0.00004 -0.00048 0.00103
Ti5 0.00012 0.00014 0.00076
Ti6 0.00073 0.00321 -0.00057
Cl1 0.00027 -0.00038 -0.00037
Cl2 -0.00008 0.00013 -0.00019
Cl3 0.00001 -0.00039 0.00018
Cl4 -0.00036 -0.00131 -0.00082
Cl5 -0.00037 0.00080 0.00021
Cl6 -0.00023 0.00006 -0.00061
Cl7 -0.00183 -0.00201 -0.00229
Cl8 0.00014 0.00242 0.00157
Cl9 -0.00309 0.00350 0.00200
Cl10 0.00065 -0.00040 0.00052
Cl11 -0.00052 0.00010 -0.00067
Cl12 -0.00079 0.00204 -0.00223
Cl13 0.00006 -0.00080 -0.00007
Cl14 0.00020 0.00051 -0.00110
Cl15 0.00045 -0.00043 -0.00058
Cl16 0.00019 -0.00005 -0.00046
Cl17 0.00128 -0.00194 -0.00147
Cl18 0.00106 0.00025 0.00013
Cl19 0.00162 0.00035 0.00006
Cl20 0.00035 0.00081 -0.00044
Cl21 -0.00016 0.00027 0.00007
Cl22 0.00058 0.00088 0.00011
Cl23 0.00045 -0.00016 -0.00005
Cl24 -0.00013 0.00362 -0.00708
Cl25 0.00074 -0.00122 0.00162
Cl26 -0.00007 -0.00039 0.00067
Cl27 0.00201 -0.00253 0.00143
Cl28 0.00058 0.00086 0.00096
Cl29 -0.00024 -0.00005 0.00000
Cl30 0.05729 -0.07032 0.08807
Cl31 -0.00091 -0.00020 -0.00117
Cl32 -0.00080 -0.00020 -0.00016
Cl33 -0.00195 -0.00050 -0.00119
Cl34 0.00060 0.00040 0.00019
Cl35 -0.00919 0.00567 -0.00655
Cl36 -0.00081 -0.00053 -0.00057
Br1 0.00080 0.00000 0.00101
Br2 0.00000 -0.00031 0.00013
Br3 0.00110 -0.00290 0.00270
Br4 -0.00086 -0.00017 -0.00066
Br5 0.00083 -0.00042 0.00041
Br6 -0.00052 -0.00120 -0.00143
Br7 0.00085 0.00046 0.00055
Br8 -0.00019 -0.00056 -0.00093

Cl30 moved by 0.00059 -0.01499 0.00001
Na1 -0.00122 0.00004 0.00096
Na2 -0.00103 -0.00064 -0.00024
Al1 0.00060 0.00071 0.00163
Al2 -0.00196 0.00311 -0.00419
Al3 -0.00075 -0.00056 0.00035
Al4 0.05077 -0.06109 0.07198
Al5 -0.00113 -0.00014 0.00105
Al6 0.00163 0.00094 -0.00035
Ti1 0.00055 -0.00128 0.00096
Ti2 -0.00012 0.00020 -0.00086
Ti3 0.00077 0.00338 -0.00107
Ti4 -0.00070 0.00089 -0.00121
Ti5 0.00007 0.00073 0.00031
Ti6 -0.00181 -0.00225 0.00088
Cl1 0.00088 -0.00060 0.00060
Cl2 -0.00026 0.00006 0.00023
Cl3 0.00048 0.00115 0.00058
Cl4 -0.00045 -0.00027 -0.00084
Cl5 -0.00055 0.00049 0.00022
Cl6 -0.00016 -0.00047 -0.00006
Cl7 -0.00219 -0.00253 -0.00271
Cl8 -0.00010 0.00123 0.00100
Cl9 -0.00217 0.00239 0.00143
Cl10 0.00064 -0.00038 0.00059
Cl11 -0.00087 0.00018 -0.00055
Cl12 -0.00047 0.00095 -0.00207
Cl13 0.00020 -0.00036 0.00005
Cl14 0.00026 0.00049 -0.00115
Cl15 0.00016 -0.00009 0.00008
Cl16 0.00001 0.00032 0.00198
Cl17 0.00171 -0.00339 -0.00208
Cl18 0.00126 0.00023 0.00004
Cl19 0.00153 0.00026 -0.00005
Cl20 0.00104 -0.00118 0.00218
Cl21 -0.00009 0.00038 -0.00006
Cl22 0.00034 0.00002 0.00013
Cl23 0.00023 -0.00096 0.00000
Cl24 -0.00003 -0.00409 0.01059
Cl25 -0.00019 -0.00012 0.00010
Cl26 -0.00001 -0.00021 0.00013
Cl27 -0.00157 0.00384 -0.00177
Cl28 -0.00122 0.00224 0.00146
Cl29 0.00027 -0.00007 -0.00001
Cl30 -0.05500 0.06991 -0.08503
Cl31 -0.00077 -0.00043 -0.00081
Cl32 -0.00090 -0.00051 -0.00016
Cl33 0.00156 0.00034 -0.00111
Cl34 0.00066 0.00017 0.00004
Cl35 0.00875 -0.00770 0.00429
Cl36 -0.00144 -0.00187 -0.00006
Br1 0.00046 0.00024 -0.00076
Br2 -0.00012 0.00004 0.00076
Br3 0.00123 -0.00321 0.00316
Br4 -0.00075 -0.00029 -0.00031
Br5 0.00078 -0.00041 0.00048
Br6 0.00054 0.00010 -0.00051
Br7 0.00090 0.00047 0.00056
Br8 -0.00027 -0.00039 -0.00080

Cl30 moved by -0.00102 -0.00151 0.01489
Na1 -0.00133 -0.00040 0.00114
Na2 -0.00130 0.00100 0.00086
Al1 0.00067 -0.00044 0.00222
Al2 -0.00308 0.00431 -0.00672
Al3 -0.00016 -0.00101 -0.00040
Al4 0.07306 -0.07112 0.12163
Al5 -0.00097 -0.00153 0.00045
Al6 0.00217 0.00088 -0.00017
Ti1 -0.00006 -0.00068 -0.00143
Ti2 -0.00034 0.00074 -0.00218
Ti3 0.00088 0.00272 -0.00079
Ti4 -0.00090 0.00086 -0.00211
Ti5 0.00004 0.00044 -0.00038
Ti6 -0.00190 -0.00120 0.00225
Cl1 0.00126 -0.00098 0.00070
Cl2 -0.00032 0.00003 0.00031
Cl3 0.00045 0.00098 0.00067
Cl4 -0.00029 -0.00028 -0.00065
Cl5 -0.00043 0.00082 -0.00013
Cl6 -0.00041 -0.00044 -0.00039
Cl7 -0.00212 -0.00246 -0.00269
Cl8 -0.00006 0.00152 0.00092
Cl9 -0.00234 0.00263 0.00152
Cl10 0.00079 -0.00038 0.00065
Cl11 -0.00046 0.00019 -0.00049
Cl12 -0.00066 0.00134 -0.00242
Cl13 0.00012 -0.00066 0.00012
Cl14 0.00040 0.00058 -0.00127
Cl15 0.00001 0.00010 0.00050
Cl16 -0.00001 0.00030 0.00259
Cl17 0.00163 -0.00300 -0.00215
Cl18 0.00114 0.00064 0.00004
Cl19 0.00145 0.00055 0.00006
Cl20 0.00124 -0.00134 0.00262
Cl21 -0.00027 0.00059 0.00033
Cl22 0.00037 0.00009 0.00017
Cl23 0.00016 -0.00087 -0.00002
Cl24 0.00015 -0.00939 0.01565
Cl25 -0.00045 -0.00015 -0.00057
Cl26 0.00003 0.00007 0.00005
Cl27 0.00880 -0.00001 0.00675
Cl28 -0.00071 0.00160 0.00123
Cl29 0.00040 -0.00008 0.00001
Cl30 -0.08216 0.08347 -0.14149
Cl31 -0.00068 -0.00053 -0.00053
Cl32 -0.00084 -0.00032 -0.00010
Cl33 0.00307 0.00004 -0.00058
Cl34 0.00055 0.00049 0.00040
Cl35 0.00260 -0.00349 -0.00237
Cl36 -0.00177 -0.00264 0.00024
Br1 0.00075 0.00019 0.00107
Br2 -0.00024 0.00026 0.00122
Br3 0.00116 -0.00303 0.00282
Br4 -0.00041 -0.00074 0.00040
Br5 0.00066 -0.00025 0.00081
Br6 0.00033 -0.00044 -0.00096
Br7 0.00091 0.00046 0.00056
Br8 -0.00057 -0.00003 -0.00002

Cl30 moved by 0.00102 0.00151 -0.01489
Na1 -0.00130 -0.00020 0.00037
Na2 0.00099 -0.00030 0.00013
Al1 0.00111 -0.00189 0.00019
Al2 0.00203 -0.00142 0.00466
Al3 -0.00091 0.00134 0.00006
Al4 -0.07734 0.07632 -0.12889
Al5 -0.00133 0.00059 0.00080
Al6 0.00006 -0.00038 0.00063
Ti1 0.00059 0.00134 0.00274
Ti2 0.00013 0.00042 0.00165
Ti3 0.00145 0.00190 -0.00193
Ti4 0.00016 -0.00045 0.00193
Ti5 0.00015 0.00043 0.00145
Ti6 0.00083 0.00217 -0.00188
Cl1 -0.00012 0.00001 -0.00047
Cl2 -0.00002 0.00016 -0.00027
Cl3 0.00005 -0.00022 0.00011
Cl4 -0.00052 -0.00130 -0.00101
Cl5 -0.00050 0.00046 0.00056
Cl6 0.00003 0.00003 -0.00028
Cl7 -0.00189 -0.00208 -0.00232
Cl8 0.00010 0.00213 0.00166
Cl9 -0.00291 0.00327 0.00190
Cl10 0.00049 -0.00040 0.00046
Cl11 -0.00092 0.00010 -0.00073
Cl12 -0.00061 0.00166 -0.00189
Cl13 0.00015 -0.00049 -0.00013
Cl14 0.00005 0.00042 -0.00099
Cl15 0.00060 -0.00062 -0.00100
Cl16 0.00021 -0.00004 -0.00109
Cl17 0.00136 -0.00232 -0.00139
Cl18 0.00119 -0.00016 0.00014
Cl19 0.00171 0.00006 -0.00005
Cl20 0.00014 0.00096 -0.00088
Cl21 0.00002 0.00005 -0.00031
Cl22 0.00055 0.00081 0.00007
Cl23 0.00052 -0.00025 -0.00003
Cl24 -0.00029 0.00915 -0.01235
Cl25 0.00099 -0.00118 0.00227
Cl26 -0.00011 -0.00067 0.00077
Cl27 -0.00857 0.00132 -0.00724
Cl28 0.00008 0.00150 0.00118
Cl29 -0.00037 -0.00004 -0.00003
Cl30 0.08764 -0.08814 0.14714
Cl31 -0.00100 -0.00010 -0.00145
Cl32 -0.00086 -0.00039 -0.00021
Cl33 -0.00339 -0.00022 -0.00170
Cl34 0.00071 0.00008 -0.00017
Cl35 -0.00284 0.00131 0.00026
Cl36 -0.00047 0.00025 -0.00087
Br1 0.00051 0.00004 -0.00083
Br2 0.00013 -0.00053 -0.00033
Br3 0.00117 -0.00308 0.00304
Br4 -0.00119 0.00028 -0.00137
Br5 0.00094 -0.00059 0.00008
Br6 -0.00031 -0.00067 -0.00099
Br7 0.00084 0.00047 0.00054
Br8 0.00011 -0.00092 -0.00170

Cl31 moved by 0.01500 0.00001 0.00001
Na1 -0.00099 -0.00055 0.00045
Na2 0.00003 0.00055 0.00029
Al1 0.00026 -0.00176 0.00005
Al2 -0.00159 0.00210 -0.00110
Al3 -0.00096 0.00040 0.00025
Al4 0.00037 0.00054 -0.00153
Al5 -0.00111 -0.00176 -0.00035
Al6 0.00146 0.00009 0.00007
Ti1 -0.00030 0.00052 0.00167
Ti2 -0.00004 0.00146 0.00001
Ti3 0.00118 0.00249 -0.00267
Ti4 -0.00077 0.00079 -0.00017
Ti5 0.04133 -0.03399 0.05939
Ti6 -0.00069 0.00040 -0.00029
Cl1 0.00105 -0.00122 0.00052
Cl2 0.00125 0.00141 -0.00049
Cl3 0.00018 0.00023 0.00040
Cl4 -0.00038 -0.00095 -0.00090
Cl5 -0.00041 0.00066 0.00042
Cl6 -0.00022 -0.00027 -0.00015
Cl7 -0.00181 -0.00217 -0.00223
Cl8 0.00033 0.00223 0.00250
Cl9 -0.00283 0.00311 0.00199
Cl10 0.00059 -0.00043 0.00052
Cl11 -0.00011 0.00019 -0.00065
Cl12 -0.00040 0.00143 -0.00179
Cl13 0.00000 -0.00106 0.00002
Cl14 -0.00001 0.00030 -0.00084
Cl15 0.00031 -0.00042 -0.00045
Cl16 0.00027 -0.00005 0.00056
Cl17 0.00141 -0.00238 -0.00145
Cl18 0.00141 0.00054 0.00014
Cl19 0.00143 0.00090 0.00015
Cl20 0.00079 -0.00033 0.00109
Cl21 0.00009 0.00026 -0.00037
Cl22 0.00039 0.00018 0.00021
Cl23 0.00122 -0.00043 -0.00060
Cl24 -0.00001 -0.00040 0.00204
Cl25 0.00035 -0.00080 0.00113
Cl26 -0.00001 -0.00031 0.00037
Cl27 0.00018 0.00060 -0.00009
Cl28 -0.00038 0.00162 0.00126
Cl29 0.00031 -0.00015 0.00004
Cl30 0.00030 -0.00011 0.00035
Cl31 -0.04577 0.03439 -0.06249
Cl32 -0.00448 -0.00509 -0.00324
Cl33 -0.00022 -0.00010 -0.00113
Cl34 0.00390 0.00325 0.00087
Cl35 -0.00015 -0.00109 -0.00094
Cl36 -0.00091 -0.00116 -0.00038
Br1 0.00047 0.00037 -0.00023
Br2 0.00006 -0.00036 0.00015
Br3 0.00128 -0.00328 0.00333
Br4 -0.00074 -0.00037 -0.00047
Br5 -0.00255 0.00391 0.00248
Br6 0.00018 -0.00039 -0.00083
Br7 0.00457 -0.00234 0.00552
Br8 0.00091 -0.00124 -0.00243

Cl31 moved by -0.01500 -0.00001 -0.00001
Na1 -0.00163 -0.00005 0.00108
Na2 -0.00032 0.00015 0.00072
Al1 0.00151 -0.00057 0.00234
Al2 0.00047 0.00081 -0.00098
Al3 -0.00013 -0.00007 -0.00057
Al4 0.00034 0.00019 -0.00067
Al5 -0.00118 0.00080 0.00159
Al6 0.00073 0.00039 0.00043
Ti1 0.00083 0.00018 -0.00034
Ti2 -0.00016 -0.00030 -0.00053
Ti3 0.00115 0.00212 -0.00008
Ti4 0.00004 -0.00039 0.00002
Ti5 -0.04053 0.03523 -0.05896
Ti6 -0.00037 0.00060 0.00056
Cl1 0.00011 0.00024 -0.00029
Cl2 -0.00163 -0.00126 0.00052
Cl3 0.00030 0.00052 0.00036
Cl4 -0.00044 -0.00062 -0.00076
Cl5 -0.00051 0.00063 0.00001
Cl6 -0.00017 -0.00013 -0.00053
Cl7 -0.00220 -0.00237 -0.00277
Cl8 -0.00029 0.00143 0.00008
Cl9 -0.00243 0.00279 0.00145
Cl10 0.00070 -0.00035 0.00059
Cl11 -0.00126 0.00009 -0.00056
Cl12 -0.00086 0.00157 -0.00250
Cl13 0.00026 -0.00010 -0.00004
Cl14 0.00047 0.00070 -0.00141
Cl15 0.00030 -0.00011 -0.00006
Cl16 -0.00007 0.00031 0.00095
Cl17 0.00158 -0.00294 -0.00208
Cl18 0.00092 -0.00006 0.00003
Cl19 0.00172 -0.00029 -0.00015
Cl20 0.00059 -0.00001 0.00060
Cl21 -0.00033 0.00039 0.00037
Cl22 0.00053 0.00073 0.00002
Cl23 -0.00056 -0.00068 0.00056
Cl24 -0.00016 -0.00006 0.00153
Cl25 0.00022 -0.00055 0.00060
Cl26 -0.00007 -0.00030 0.00043
Cl27 0.00018 0.00072 -0.00033
Cl28 -0.00026 0.00148 0.00116
Cl29 -0.00028 0.00002 -0.00005
Cl30 0.00021 0.00003 0.00004
Cl31 0.04353 -0.03550 0.06125
Cl32 0.00276 0.00436 0.00296
Cl33 -0.00020 -0.00009 -0.00116
Cl34 -0.00251 -0.00257 -0.00063
Cl35 -0.00013 -0.00104 -0.00123
Cl36 -0.00131 -0.00124 -0.00025
Br1 0.00079 -0.00015 0.00047
Br2 -0.00018 0.00008 0.00074
Br3 0.00105 -0.00284 0.00254
Br4 -0.00086 -0.00009 -0.00052
Br5 0.00415 -0.00476 -0.00154
Br6 -0.00016 -0.00072 -0.00111
Br7 -0.00291 0.00338 -0.00459
Br8 -0.00132 0.00026 0.00066

Cl31 moved by -0.00059 0.01499 -0.00001
Na1 -0.00162 0.00022 0.00119
Na2 -0.00031 0.00002 0.00082
Al1 0.00189 -0.00011 0.00275
Al2 0.00042 0.00033 -0.00086
Al3 -0.00025 -0.00049 -0.00085
Al4 0.00025 0.00003 -0.00052
Al5 -0.00086 0.00094 0.00048
Al6 0.00055 0.00090 0.00135
Ti1 0.00057 0.00036 -0.00032
Ti2 -0.00039 -0.00151 -0.00063
Ti3 0.00119 0.00217 0.00040
Ti4 -0.00009 -0.00081 0.00016
Ti5 -0.03743 0.06712 -0.08649
Ti6 -0.00033 0.00059 0.00067
Cl1 -0.00008 0.00171 -0.00114
Cl2 0.00222 0.00144 -0.00071
Cl3 0.00029 0.00043 0.00037
Cl4 -0.00038 -0.00039 -0.00072
Cl5 -0.00057 0.00041 0.00022
Cl6 -0.00027 -0.00009 -0.00081
Cl7 -0.00230 -0.00251 -0.00292
Cl8 -0.00063 0.00099 0.00006
Cl9 -0.00234 0.00271 0.00135
Cl10 0.00086 -0.00035 0.00061
Cl11 -0.00113 0.00002 -0.00063
Cl12 -0.00096 0.00155 -0.00264
Cl13 0.00055 0.00175 0.00043
Cl14 0.00046 0.00078 -0.00151
Cl15 0.00029 -0.00007 -0.00001
Cl16 -0.00001 0.00044 0.00101
Cl17 0.00160 -0.00309 -0.00219
Cl18 0.00099 0.00014 0.00014
Cl19 0.00191 0.00114 0.00086
Cl20 0.00054 0.00007 0.00048
Cl21 -0.00027 0.00056 0.00055
Cl22 0.00058 0.00093 0.00007
Cl23 0.00046 -0.00109 0.00002
Cl24 -0.00013 0.00006 0.00138
Cl25 0.00020 -0.00051 0.00051
Cl26 -0.00005 -0.00029 0.00049
Cl27 0.00020 0.00080 -0.00034
Cl28 -0.00026 0.00148 0.00117
Cl29 -0.00022 0.00000 -0.00003
Cl30 0.00020 0.00008 -0.00002
Cl31 0.03641 -0.07188 0.09024
Cl32 -0.00139 0.00532 -0.00426
Cl33 -0.00019 -0.00008 -0.00117
Cl34 0.00185 0.00070 0.00068
Cl35 -0.00013 -0.00101 -0.00127
Cl36 -0.00117 -0.00112 -0.00029
Br1 0.00089 -0.00019 0.00047
Br2 -0.00029 0.00031 0.00103
Br3 0.00101 -0.00276 0.00239
Br4 -0.00096 -0.00002 -0.00071
Br5 0.00518 -0.00675 -0.00207
Br6 -0.00018 -0.00073 -0.00115
Br7 -0.00564 -0.00058 0.00177
Br8 -0.00070 -0.00005 0.00011

Cl31 moved by 0.00059 -0.01499 0.00001
Na1 -0.00101 -0.00083 0.00035
Na2 0.00001 0.00069 0.00017
Al1 -0.00012 -0.00223 -0.00034
Al2 -0.00154 0.00258 -0.00122
Al3 -0.00082 0.00084 0.00054
Al4 0.00045 0.00070 -0.00168
Al5 -0.00139 -0.00183 0.00083
Al6 0.00169 -0.00045 -0.00090
Ti1 -0.00003 0.00034 0.00164
Ti2 0.00020 0.00271 0.00009
Ti3 0.00114 0.00244 -0.00314
Ti4 -0.00065 0.00122 -0.00032
Ti5 0.03652 -0.06590 0.08487
Ti6 -0.00072 0.00042 -0.00039
Cl1 0.00126 -0.00277 0.00143
Cl2 -0.00263 -0.00127 0.00077
Cl3 0.00020 0.00032 0.00039
Cl4 -0.00043 -0.00120 -0.00094
Cl5 -0.00036 0.00088 0.00019
Cl6 -0.00012 -0.00031 0.00014
Cl7 -0.00172 -0.00203 -0.00208
Cl8 0.00067 0.00268 0.00251
Cl9 -0.00292 0.00319 0.00208
Cl10 0.00042 -0.00043 0.00050
Cl11 -0.00026 0.00027 -0.00059
Cl12 -0.00031 0.00145 -0.00166
Cl13 -0.00030 -0.00301 -0.00049
Cl14 -0.00001 0.00022 -0.00075
Cl15 0.00032 -0.00045 -0.00050
Cl16 0.00022 -0.00018 0.00050
Cl17 0.00140 -0.00222 -0.00135
Cl18 0.00133 0.00033 0.00003
Cl19 0.00125 -0.00050 -0.00084
Cl20 0.00084 -0.00041 0.00122
Cl21 0.00002 0.00008 -0.00054
Cl22 0.00033 -0.00003 0.00017
Cl23 0.00023 0.00000 -0.00007
Cl24 -0.00003 -0.00052 0.00220
Cl25 0.00037 -0.00084 0.00122
Cl26 -0.00003 -0.00032 0.00032
Cl27 0.00016 0.00051 -0.00008
Cl28 -0.00038 0.00161 0.00125
Cl29 0.00025 -0.00012 0.00002
Cl30 0.00032 -0.00015 0.00041
Cl31 -0.03699 0.07097 -0.08947
Cl32 -0.00037 -0.00592 0.00377
Cl33 -0.00024 -0.00010 -0.00112
Cl34 -0.00059 -0.00013 -0.00047
Cl35 -0.00015 -0.00112 -0.00090
Cl36 -0.00107 -0.00128 -0.00034
Br1 0.00037 0.00040 -0.00023
Br2 0.00017 -0.00058 -0.00014
Br3 0.00132 -0.00335 0.00347
Br4 -0.00064 -0.00043 -0.00026
Br5 -0.00352 0.00588 0.00298
Br6 0.00020 -0.00037 -0.00079
Br7 0.00740 0.00151 -0.00063
Br8 0.00024 -0.00090 -0.00185

Cl31 moved by -0.00102 -0.00151 0.01489
Na1 -0.00072 -0.00105 -0.00054
Na2 0.00015 0.00089 -0.00009
Al1 -0.00066 -0.00262 -0.00160
Al2 -0.00254 0.00357 -0.00111
Al3 -0.00116 0.00073 0.00072
Al4 0.00041 0.00078 -0.00236
Al5 -0.00301 -0.00264 0.00048
Al6 0.00211 0.00091 -0.00106
Ti1 -0.00043 0.00008 0.00174
Ti2 -0.00005 0.00249 0.00076
Ti3 0.00079 0.00315 -0.00511
Ti4 -0.00087 0.00194 -0.00034
Ti5 0.05742 -0.08200 0.15517
Ti6 -0.00088 0.00021 -0.00111
Cl1 0.00160 -0.00261 0.00121
Cl2 -0.00209 -0.00112 0.00007
Cl3 0.00026 0.00052 0.00035
Cl4 -0.00037 -0.00121 -0.00098
Cl5 -0.00030 0.00074 0.00049
Cl6 -0.00003 -0.00060 0.00045
Cl7 -0.00153 -0.00215 -0.00174
Cl8 0.00147 0.00287 0.00719
Cl9 -0.00308 0.00327 0.00254
Cl10 0.00057 -0.00047 0.00046
Cl11 0.00003 0.00029 -0.00062
Cl12 -0.00001 0.00130 -0.00118
Cl13 -0.00021 -0.00133 0.00031
Cl14 -0.00003 -0.00005 -0.00039
Cl15 0.00033 -0.00062 -0.00073
Cl16 0.00040 -0.00046 0.00020
Cl17 0.00130 -0.00200 -0.00097
Cl18 0.00174 0.00060 0.00003
Cl19 0.00236 0.00219 0.00064
Cl20 0.00094 -0.00056 0.00146
Cl21 0.00019 0.00007 -0.00077
Cl22 0.00025 -0.00041 0.00018
Cl23 -0.00160 -0.00027 0.00090
Cl24 0.00004 -0.00072 0.00249
Cl25 0.00046 -0.00101 0.00162
Cl26 -0.00004 -0.00026 0.00038
Cl27 0.00021 0.00055 0.00013
Cl28 -0.00049 0.00174 0.00134
Cl29 0.00042 -0.00020 0.00005
Cl30 0.00039 -0.00022 0.00066
Cl31 -0.06053 0.08836 -0.16571
Cl32 -0.00552 -0.01066 -0.00246
Cl33 -0.00029 -0.00012 -0.00105
Cl34 0.00173 0.00135 -0.00078
Cl35 -0.00017 -0.00108 -0.00068
Cl36 -0.00099 -0.00150 -0.00038
Br1 0.00035 0.00039 -0.00017
Br2 0.00025 -0.00068 -0.00032
Br3 0.00151 -0.00370 0.00406
Br4 -0.00077 -0.00041 -0.00060
Br5 -0.00106 0.00205 0.01071
Br6 0.00040 -0.00019 -0.00066
Br7 0.01184 0.00226 -0.00212
Br8 -0.00049 -0.00042 -0.00111

Cl31 moved by 0.00102 0.00151 -0.01489
Na1 -0.00190 0.00044 0.00206
Na2 -0.00045 -0.00018 0.00109
Al1 0.00241 0.00026 0.00399
Al2 0.00142 -0.00066 -0.00095
Al3 0.00008 -0.00041 -0.00103
Al4 0.00029 -0.00005 0.00015
Al5 0.00068 0.00170 0.00083
Al6 0.00014 -0.00039 0.00154
Ti1 0.00098 0.00059 -0.00048
Ti2 -0.00016 -0.00139 -0.00128
Ti3 0.00155 0.00145 0.00239
Ti4 0.00015 -0.00154 0.00018
Ti5 -0.06152 0.08842 -0.16168
Ti6 -0.00017 0.00078 0.00137
Cl1 -0.00043 0.00159 -0.00097
Cl2 0.00175 0.00130 -0.00006
Cl3 0.00023 0.00024 0.00041
Cl4 -0.00045 -0.00037 -0.00068
Cl5 -0.00062 0.00055 -0.00008
Cl6 -0.00036 0.00018 -0.00113
Cl7 -0.00248 -0.00239 -0.00326
Cl8 -0.00140 0.00080 -0.00437
Cl9 -0.00218 0.00263 0.00089
Cl10 0.00073 -0.00031 0.00065
Cl11 -0.00144 0.00000 -0.00059
Cl12 -0.00125 0.00170 -0.00311
Cl13 0.00049 0.00022 -0.00033
Cl14 0.00048 0.00105 -0.00186
Cl15 0.00029 0.00010 0.00023
Cl16 -0.00020 0.00072 0.00131
Cl17 0.00169 -0.00332 -0.00257
Cl18 0.00059 -0.00013 0.00013
Cl19 0.00081 -0.00156 -0.00063
Cl20 0.00044 0.00022 0.00024
Cl21 -0.00044 0.00058 0.00078
Cl22 0.00066 0.00131 0.00005
Cl23 0.00224 -0.00084 -0.00093
Cl24 -0.00020 0.00026 0.00109
Cl25 0.00011 -0.00034 0.00012
Cl26 -0.00005 -0.00035 0.00042
Cl27 0.00016 0.00076 -0.00055
Cl28 -0.00016 0.00135 0.00109
Cl29 -0.00040 0.00007 -0.00007
Cl30 0.00012 0.00015 -0.00027
Cl31 0.06318 -0.09453 0.17112
Cl32 0.00392 0.01007 0.00223
Cl33 -0.00013 -0.00006 -0.00123
Cl34 -0.00049 -0.00080 0.00096
Cl35 -0.00012 -0.00105 -0.00149
Cl36 -0.00125 -0.00091 -0.00025
Br1 0.00093 -0.00018 0.00043
Br2 -0.00037 0.00041 0.00122
Br3 0.00082 -0.00242 0.00180
Br4 -0.00084 -0.00003 -0.00039
Br5 0.00267 -0.00289 -0.01008
Br6 -0.00038 -0.00091 -0.00128
Br7 -0.01021 -0.00141 0.00334
Br8 0.00002 -0.00052 -0.00057

Cl32 moved by 0.01500 0.00001 0.00001
Na1 -0.00118 -0.00006 0.00077
Na2 -0.00014 0.00021 0.00049
Al1 0.00115 -0.00068 0.00123
Al2 -0.00045 0.00107 -0.00108
Al3 -0.00068 0.00008 -0.00020
Al4 0.00030 0.00013 -0.00119
Al5 -0.00145 -0.00052 -0.00060
Al6 0.00087 0.00019 0.00067
Ti1 -0.00011 -0.00038 0.00040
Ti2 0.00030 -0.00127 -0.00013
Ti3 0.00145 0.00356 -0.00161
Ti4 -0.00115 -0.00011 0.00034
Ti5 0.03716 0.06214 0.00121
Ti6 -0.00060 0.00009 0.00018
Cl1 0.00053 -0.00033 0.00011
Cl2 -0.00010 0.00021 -0.00020
Cl3 0.00039 0.00086 0.00038
Cl4 -0.00040 -0.00071 -0.00079
Cl5 -0.00049 0.00045 0.00055
Cl6 -0.00020 -0.00015 -0.00046
Cl7 -0.00250 -0.00306 -0.00245
Cl8 -0.00013 0.00161 0.00108
Cl9 -0.00246 0.00273 0.00179
Cl10 0.00036 -0.00029 0.00055
Cl11 -0.00045 0.00025 -0.00056
Cl12 -0.00066 0.00141 -0.00214
Cl13 0.00041 0.00035 -0.00003
Cl14 -0.00001 0.00023 -0.00086
Cl15 0.00214 0.00062 -0.00071
Cl16 0.00010 0.00027 0.00083
Cl17 0.00149 -0.00280 -0.00177
Cl18 0.00137 0.00036 0.00010
Cl19 0.00146 0.00011 0.00081
Cl20 0.00061 -0.00002 0.00061
Cl21 0.00075 0.00005 -0.00059
Cl22 0.00203 0.00050 -0.00062
Cl23 0.00044 -0.00064 -0.00016
Cl24 -0.00009 -0.00016 0.00175
Cl25 0.00027 -0.00066 0.00086
Cl26 -0.00002 -0.00033 0.00047
Cl27 0.00023 0.00077 -0.00013
Cl28 -0.00040 0.00165 0.00121
Cl29 0.00071 -0.00005 0.00006
Cl30 0.00026 0.00001 0.00021
Cl31 -0.00447 -0.00095 -0.00608
Cl32 -0.03994 -0.06691 -0.00025
Cl33 -0.00015 -0.00002 -0.00124
Cl34 0.00216 -0.00030 0.00171
Cl35 -0.00017 -0.00097 -0.00106
Cl36 -0.00105 -0.00110 -0.00033
Br1 0.00060 0.00013 0.00017
Br2 -0.00021 0.00015 0.00078
Br3 0.00119 -0.00313 0.00298
Br4 -0.00106 0.00009 -0.00099
Br5 -0.00223 -0.00136 0.00490
Br6 0.00013 -0.00038 -0.00090
Br7 0.00435 0.00723 0.00056
Br8 -0.00027 -0.00019 -0.00068

Cl32 moved by -0.01500 -0.00001 -0.00001
Na1 -0.00144 -0.00054 0.00075
Na2 -0.00016 0.00049 0.00052
Al1 0.00063 -0.00164 0.00117
Al2 -0.00064 0.00183 -0.00100
Al3 -0.00041 0.00026 -0.00011
Al4 0.00040 0.00060 -0.00101
Al5 -0.00085 -0.00041 0.00184
Al6 0.00137 0.00031 -0.00020
Ti1 0.00064 0.00106 0.00091
Ti2 -0.00049 0.00241 -0.00040
Ti3 0.00088 0.00106 -0.00113
Ti4 0.00038 0.00050 -0.00049
Ti5 -0.03628 -0.06160 -0.00014
Ti6 -0.00045 0.00090 0.00009
Cl1 0.00063 -0.00064 0.00012
Cl2 -0.00024 -0.00001 0.00024
Cl3 0.00010 -0.00010 0.00038
Cl4 -0.00042 -0.00087 -0.00087
Cl5 -0.00044 0.00084 -0.00011
Cl6 -0.00019 -0.00026 -0.00022
Cl7 -0.00151 -0.00148 -0.00254
Cl8 0.00017 0.00204 0.00149
Cl9 -0.00280 0.00317 0.00164
Cl10 0.00092 -0.00049 0.00056
Cl11 -0.00094 0.00004 -0.00066
Cl12 -0.00061 0.00159 -0.00216
Cl13 -0.00014 -0.00150 0.00001
Cl14 0.00046 0.00077 -0.00140
Cl15 -0.00145 -0.00109 0.00018
Cl16 0.00010 -0.00001 0.00069
Cl17 0.00150 -0.00252 -0.00177
Cl18 0.00096 0.00012 0.00007
Cl19 0.00169 0.00050 -0.00080
Cl20 0.00077 -0.00031 0.00108
Cl21 -0.00103 0.00060 0.00061
Cl22 -0.00104 0.00040 0.00082
Cl23 0.00025 -0.00048 0.00011
Cl24 -0.00008 -0.00030 0.00183
Cl25 0.00029 -0.00069 0.00087
Cl26 -0.00006 -0.00028 0.00034
Cl27 0.00013 0.00054 -0.00029
Cl28 -0.00024 0.00144 0.00121
Cl29 -0.00067 -0.00007 -0.00008
Cl30 0.00026 -0.00009 0.00018
Cl31 0.00276 0.00036 0.00408
Cl32 0.03754 0.06666 -0.00009
Cl33 -0.00027 -0.00017 -0.00105
Cl34 -0.00084 0.00084 -0.00143
Cl35 -0.00012 -0.00116 -0.00112
Cl36 -0.00120 -0.00130 -0.00030
Br1 0.00067 0.00009 0.00007
Br2 0.00008 -0.00043 0.00012
Br3 0.00115 -0.00299 0.00289
Br4 -0.00055 -0.00054 -0.00001
Br5 0.00381 0.00056 -0.00399
Br6 -0.00011 -0.00072 -0.00105
Br7 -0.00269 -0.00653 0.00055
Br8 -0.00019 -0.00075 -0.00104

Cl32 moved by -0.00059 0.01499 -0.00001
Na1 -0.00105 0.00044 0.00075
Na2 -0.00017 -0.00009 0.00044
Al1 0.00137 0.00011 0.00149
Al2 -0.00022 0.00019 -0.00114
Al3 -0.00068 -0.00091 -0.00164
Al4 0.00020 -0.00035 -0.00138
Al5 -0.00308 0.00136 -0.00082
Al6 0.00052 0.00011 0.00149
Ti1 -0.00048 -0.00191 -0.00037
Ti2 0.00068 -0.00426 0.00011
Ti3 0.00258 0.00663 -0.00145
Ti4 -0.00179 0.00220 0.00254
Ti5 0.05890 0.20085 0.00072
Ti6 -0.00087 -0.00088 0.00015
Cl1 0.00041 -0.00001 0.00009
Cl2 0.00017 0.00041 -0.00054
Cl3 0.00068 0.00185 0.00038
Cl4 -0.00034 -0.00026 -0.00058
Cl5 -0.00034 0.00016 0.00071
Cl6 -0.00024 -0.00003 -0.00070
Cl7 -0.00356 -0.00466 -0.00418
Cl8 -0.00034 0.00123 0.00076
Cl9 -0.00204 0.00220 0.00181
Cl10 0.00004 -0.00025 0.00055
Cl11 -0.00016 0.00034 -0.00051
Cl12 -0.00068 0.00127 -0.00217
Cl13 0.00099 0.00231 -0.00009
Cl14 -0.00057 -0.00034 -0.00019
Cl15 0.00274 0.00001 -0.00187
Cl16 0.00007 0.00059 0.00097
Cl17 0.00157 -0.00309 -0.00185
Cl18 0.00112 0.00019 0.00028
Cl19 0.00207 -0.00043 0.00136
Cl20 0.00052 0.00023 0.00013
Cl21 -0.00062 0.00105 0.00119
Cl22 0.00078 -0.00119 0.00019
Cl23 0.00054 -0.00081 -0.00055
Cl24 -0.00011 0.00000 0.00163
Cl25 0.00028 -0.00065 0.00092
Cl26 0.00005 -0.00039 0.00088
Cl27 0.00032 0.00100 0.00001
Cl28 -0.00060 0.00194 0.00126
Cl29 -0.00021 -0.00029 0.00011
Cl30 0.00026 0.00012 0.00024
Cl31 -0.00537 0.00510 -0.01091
Cl32 -0.06340 -0.21366 -0.00107
Cl33 0.00004 0.00013 -0.00145
Cl34 0.00098 -0.00094 -0.00006
Cl35 -0.00021 -0.00079 -0.00100
Cl36 -0.00095 -0.00092 -0.00033
Br1 0.00055 0.00011 0.00029
Br2 -0.00052 0.00227 0.00071
Br3 0.00116 -0.00316 0.00292
Br4 -0.00155 0.00297 -0.00088
Br5 -0.00288 0.00505 0.01046
Br6 0.00046 0.00008 -0.00069
Br7 0.01330 -0.00240 0.00087
Br8 -0.00037 0.00016 -0.00007

Cl32 moved by 0.00059 -0.01499 0.00001
Na1 -0.00158 -0.00105 0.00077
Na2 -0.00014 0.00080 0.00056
Al1 0.00040 -0.00245 0.00092
Al2 -0.00088 0.00271 -0.00094
Al3 -0.00039 0.00126 0.00132
Al4 0.00051 0.00108 -0.00082
Al5 0.00080 -0.00226 0.00213
Al6 0.00172 0.00037 -0.00104
Ti1 0.00103 0.00260 0.00169
Ti2 -0.00087 0.00542 -0.00064
Ti3 -0.00027 -0.00207 -0.00130
Ti4 0.00106 -0.00172 -0.00267
Ti5 -0.06372 -0.21292 0.00036
Ti6 -0.00018 0.00188 0.00014
Cl1 0.00075 -0.00096 0.00014
Cl2 -0.00051 -0.00021 0.00058
Cl3 -0.00019 -0.00110 0.00038
Cl4 -0.00048 -0.00132 -0.00108
Cl5 -0.00058 0.00113 -0.00030
Cl6 -0.00015 -0.00038 0.00003
Cl7 -0.00043 0.00015 -0.00076
Cl8 0.00038 0.00243 0.00182
Cl9 -0.00323 0.00371 0.00161
Cl10 0.00123 -0.00053 0.00057
Cl11 -0.00123 -0.00005 -0.00071
Cl12 -0.00059 0.00174 -0.00213
Cl13 -0.00072 -0.00345 0.00007
Cl14 0.00103 0.00134 -0.00207
Cl15 -0.00208 -0.00053 0.00134
Cl16 0.00013 -0.00033 0.00055
Cl17 0.00142 -0.00223 -0.00169
Cl18 0.00119 0.00027 -0.00011
Cl19 0.00107 0.00103 -0.00139
Cl20 0.00086 -0.00057 0.00157
Cl21 0.00037 -0.00041 -0.00118
Cl22 0.00010 0.00204 0.00005
Cl23 0.00014 -0.00030 0.00050
Cl24 -0.00006 -0.00046 0.00195
Cl25 0.00029 -0.00070 0.00081
Cl26 -0.00013 -0.00022 -0.00008
Cl27 0.00004 0.00031 -0.00043
Cl28 -0.00004 0.00115 0.00116
Cl29 0.00023 0.00017 -0.00014
Cl30 0.00025 -0.00019 0.00014
Cl31 0.00378 -0.00581 0.00911
Cl32 0.06675 0.22562 0.00070
Cl33 -0.00047 -0.00032 -0.00083
Cl34 0.00026 0.00151 0.00024
Cl35 -0.00008 -0.00134 -0.00118
Cl36 -0.00129 -0.00147 -0.00030
Br1 0.00072 0.00010 -0.00005
Br2 0.00041 -0.00246 0.00013
Br3 0.00117 -0.00295 0.00294
Br4 -0.00006 -0.00331 -0.00005
Br5 0.00455 -0.00596 -0.00975
Br6 -0.00044 -0.00118 -0.00126
Br7 -0.01174 0.00350 0.00022
Br8 -0.00009 -0.00111 -0.00165

Cl32 moved by -0.00102 -0.00151 0.01489
Na1 -0.00121 -0.00028 0.00045
Na2 -0.00015 0.00039 0.00045
Al1 0.00089 -0.00117 0.00078
Al2 -0.00061 0.00167 -0.00101
Al3 -0.00057 -0.00003 -0.00048
Al4 0.00036 0.00038 -0.00124
Al5 -0.00165 -0.00071 0.00066
Al6 0.00122 0.00051 -0.00001
Ti1 0.00035 0.00064 0.00089
Ti2 -0.00024 0.00121 -0.00028
Ti3 0.00010 0.00093 -0.00228
Ti4 -0.00055 0.00043 -0.00009
Ti5 -0.00774 -0.02433 0.01650
Ti6 -0.00055 0.00066 0.00002
Cl1 0.00061 -0.00056 0.00013
Cl2 -0.00024 0.00003 0.00008
Cl3 0.00019 0.00019 0.00038
Cl4 -0.00037 -0.00071 -0.00080
Cl5 -0.00043 0.00055 0.00038
Cl6 -0.00017 -0.00028 -0.00020
Cl7 -0.00112 -0.00136 0.00164
Cl8 0.00008 0.00187 0.00142
Cl9 -0.00291 0.00325 0.00183
Cl10 0.00074 -0.00041 0.00056
Cl11 -0.00072 0.00009 -0.00064
Cl12 -0.00059 0.00147 -0.00204
Cl13 0.00003 -0.00091 -0.00002
Cl14 0.00050 0.00070 -0.00146
Cl15 -0.00005 -0.00051 -0.00033
Cl16 0.00010 0.00006 0.00070
Cl17 0.00143 -0.00263 -0.00158
Cl18 0.00115 0.00033 0.00012
Cl19 0.00228 0.00048 0.00303
Cl20 0.00079 -0.00026 0.00097
Cl21 -0.00084 0.00076 0.00071
Cl22 -0.00033 0.00070 0.00067
Cl23 0.00032 -0.00067 0.00004
Cl24 -0.00008 -0.00027 0.00184
Cl25 0.00031 -0.00072 0.00095
Cl26 -0.00003 -0.00030 0.00051
Cl27 0.00019 0.00067 -0.00018
Cl28 -0.00029 0.00151 0.00120
Cl29 0.00030 -0.00003 0.00004
Cl30 0.00027 -0.00006 0.00024
Cl31 -0.00321 -0.00499 -0.00261
Cl32 0.00822 0.02518 -0.01943
Cl33 -0.00025 -0.00012 -0.00111
Cl34 0.00135 0.00015 0.00063
Cl35 -0.00015 -0.00105 -0.00105
Cl36 -0.00118 -0.00128 -0.00032
Br1 0.00067 0.00011 0.00005
Br2 0.00005 -0.00112 0.00083
Br3 0.00131 -0.00323 0.00325
Br4 -0.00077 0.00047 0.00014
Br5 0.00417 0.00339 -0.00310
Br6 0.00000 -0.00059 -0.00098
Br7 -0.00077 0.00040 0.00015
Br8 -0.00019 -0.00059 -0.00101

Cl32 moved by 0.00102 0.00151 -0.01489
Na1 -0.00142 -0.00032 0.00108
Na2 -0.00015 0.00032 0.00056
Al1 0.00090 -0.00116 0.00164
Al2 -0.00048 0.00122 -0.00107
Al3 -0.00051 0.00036 0.00016
Al4 0.00035 0.00035 -0.00096
Al5 -0.00063 -0.00021 0.00062
Al6 0.00101 -0.00002 0.00048
Ti1 0.00019 0.00004 0.00041
Ti2 0.00005 -0.00007 -0.00025
Ti3 0.00226 0.00371 -0.00045
Ti4 -0.00019 -0.00002 -0.00004
Ti5 0.00833 0.02645 -0.01571
Ti6 -0.00050 0.00033 0.00026
Cl1 0.00054 -0.00041 0.00010
Cl2 -0.00010 0.00016 -0.00005
Cl3 0.00031 0.00057 0.00038
Cl4 -0.00045 -0.00087 -0.00086
Cl5 -0.00050 0.00074 0.00004
Cl6 -0.00022 -0.00013 -0.00048
Cl7 -0.00293 -0.00320 -0.00685
Cl8 -0.00004 0.00178 0.00115
Cl9 -0.00234 0.00264 0.00160
Cl10 0.00054 -0.00037 0.00055
Cl11 -0.00066 0.00020 -0.00057
Cl12 -0.00068 0.00153 -0.00227
Cl13 0.00024 -0.00023 0.00000
Cl14 -0.00006 0.00030 -0.00078
Cl15 0.00067 -0.00001 -0.00019
Cl16 0.00010 0.00021 0.00081
Cl17 0.00156 -0.00270 -0.00196
Cl18 0.00117 0.00014 0.00005
Cl19 0.00090 0.00013 -0.00288
Cl20 0.00058 -0.00008 0.00072
Cl21 0.00057 -0.00011 -0.00069
Cl22 0.00128 0.00018 -0.00045
Cl23 0.00036 -0.00045 -0.00009
Cl24 -0.00008 -0.00019 0.00173
Cl25 0.00026 -0.00063 0.00078
Cl26 -0.00005 -0.00030 0.00030
Cl27 0.00018 0.00065 -0.00024
Cl28 -0.00036 0.00159 0.00122
Cl29 -0.00027 -0.00009 -0.00006
Cl30 0.00024 -0.00001 0.00014
Cl31 0.00149 0.00424 0.00058
Cl32 -0.01038 -0.02699 0.01946
Cl33 -0.00018 -0.00007 -0.00118
Cl34 -0.00007 0.00042 -0.00040
Cl35 -0.00013 -0.00108 -0.00112
Cl36 -0.00107 -0.00112 -0.00031
Br1 0.00060 0.00011 0.00019
Br2 -0.00017 0.00088 0.00005
Br3 0.00102 -0.00288 0.00260
Br4 -0.00084 -0.00091 -0.00111
Br5 -0.00257 -0.00429 0.00401
Br6 0.00002 -0.00052 -0.00096
Br7 0.00260 0.00052 0.00096
Br8 -0.00027 -0.00035 -0.00071

Cl33 moved by 0.01500 0.00001 0.00001
Na1 -0.00129 -0.00010 0.00092
Na2 -0.00071 -0.00006 0.00162
Al1 0.00039 -0.00096 0.00128
Al2 -0.00077 0.00137 -0.00012
Al3 -0.00036 0.00047 0.00093
Al4 -0.00136 0.00167 -0.00224
Al5 -0.00129 -0.00030 0.00106
Al6 0.00128 0.00007 0.00117
Ti1 -0.00149 0.00295 0.00086
Ti2 0.00342 0.00063 -0.00019
Ti3 0.00206 0.00151 -0.00221
Ti4 -0.00246 -0.00135 0.00142
Ti5 0.00070 -0.00004 0.00021
Ti6 0.14584 0.06363 -0.09737
Cl1 0.00067 -0.00043 -0.00010
Cl2 -0.00013 0.00004 -0.00032
Cl3 0.00159 -0.00120 -0.00077
Cl4 -0.00048 -0.00104 -0.00128
Cl5 -0.00036 0.00068 0.00006
Cl6 -0.00037 0.00014 -0.00091
Cl7 -0.00201 -0.00204 -0.00230
Cl8 0.00006 0.00179 0.00123
Cl9 -0.00310 0.00349 0.00201
Cl10 -0.00137 -0.00050 -0.00004
Cl11 0.00006 -0.00065 -0.00132
Cl12 -0.00049 0.00145 -0.00204
Cl13 -0.00007 -0.00122 0.00012
Cl14 -0.00008 0.00043 -0.00090
Cl15 0.00066 -0.00058 -0.00098
Cl16 0.00019 0.00002 0.00040
Cl17 0.00179 -0.00296 -0.00186
Cl18 0.00103 0.00014 -0.00002
Cl19 0.00169 0.00028 -0.00011
Cl20 0.00219 0.00150 0.00007
Cl21 -0.00006 0.00019 -0.00044
Cl22 0.00078 0.00144 0.00009
Cl23 0.00032 -0.00045 -0.00017
Cl24 -0.00003 -0.00023 0.00163
Cl25 -0.00774 0.00251 -0.00624
Cl26 -0.00015 -0.00035 -0.00009
Cl27 0.00097 0.00073 -0.00005
Cl28 0.00663 -0.00501 -0.00215
Cl29 0.00136 0.00063 -0.00032
Cl30 0.00320 -0.00166 0.00344
Cl31 -0.00085 -0.00029 -0.00107
Cl32 -0.00079 -0.00009 -0.00017
Cl33 -0.15857 -0.06557 0.09861
Cl34 0.00070 0.00022 -0.00012
Cl35 0.00074 -0.00151 -0.00129
Cl36 -0.00117 -0.00120 -0.00045
Br1 0.00122 -0.00036 0.00095
Br2 0.00159 -0.00062 0.00333
Br3 0.00108 -0.00303 0.00301
Br4 -0.00098 -0.00007 -0.00065
Br5 0.00057 -0.00017 0.00098
Br6 0.00528 0.00635 0.00361
Br7 0.00046 0.00046 0.00052
Br8 -0.00001 -0.00075 -0.00128

Cl33 moved by -0.01500 -0.00001 -0.00001
Na1 -0.00133 -0.00050 0.00060
Na2 0.00041 0.00076 -0.00061
Al1 0.00139 -0.00137 0.00113
Al2 -0.00031 0.00153 -0.00194
Al3 -0.00073 -0.00014 -0.00124
Al4 0.00207 -0.00096 0.00006
Al5 -0.00101 -0.00063 0.00020
Al6 0.00096 0.00043 -0.00069
Ti1 0.00199 -0.00229 0.00044
Ti2 -0.00362 0.00056 -0.00026
Ti3 0.00027 0.00307 -0.00053
Ti4 0.00170 0.00177 -0.00161
Ti5 -0.00051 0.00089 0.00087
Ti6 -0.14104 -0.05895 0.09197
Cl1 0.00048 -0.00053 0.00033
Cl2 -0.00021 0.00015 0.00035
Cl3 -0.00115 0.00200 0.00158
Cl4 -0.00034 -0.00054 -0.00039
Cl5 -0.00057 0.00061 0.00037
Cl6 -0.00003 -0.00055 0.00023
Cl7 -0.00200 -0.00249 -0.00270
Cl8 -0.00003 0.00186 0.00135
Cl9 -0.00216 0.00242 0.00142
Cl10 0.00267 -0.00028 0.00114
Cl11 -0.00141 0.00092 0.00010
Cl12 -0.00078 0.00155 -0.00226
Cl13 0.00032 0.00004 -0.00014
Cl14 0.00053 0.00057 -0.00136
Cl15 -0.00006 0.00006 0.00048
Cl16 0.00000 0.00024 0.00111
Cl17 0.00120 -0.00237 -0.00168
Cl18 0.00129 0.00033 0.00020
Cl19 0.00147 0.00032 0.00011
Cl20 -0.00088 -0.00192 0.00165
Cl21 -0.00018 0.00046 0.00045
Cl22 0.00014 -0.00054 0.00015
Cl23 0.00036 -0.00066 0.00012
Cl24 -0.00013 -0.00022 0.00193
Cl25 0.00811 -0.00385 0.00793
Cl26 0.00007 -0.00026 0.00090
Cl27 -0.00062 0.00059 -0.00038
Cl28 -0.00717 0.00804 0.00451
Cl29 -0.00130 -0.00075 0.00029
Cl30 -0.00277 0.00162 -0.00315
Cl31 -0.00083 -0.00034 -0.00091
Cl32 -0.00091 -0.00061 -0.00015
Cl33 0.15248 0.06171 -0.09514
Cl34 0.00056 0.00036 0.00034
Cl35 -0.00103 -0.00061 -0.00089
Cl36 -0.00108 -0.00120 -0.00018
Br1 0.00005 0.00058 -0.00071
Br2 -0.00165 0.00031 -0.00244
Br3 0.00124 -0.00308 0.00285
Br4 -0.00064 -0.00038 -0.00034
Br5 0.00103 -0.00066 -0.00008
Br6 -0.00518 -0.00738 -0.00552
Br7 0.00130 0.00047 0.00058
Br8 -0.00045 -0.00020 -0.00044

Cl33 moved by -0.00059 0.01499 -0.00001
Na1 -0.00129 -0.00025 0.00081
Na2 -0.00049 0.00013 0.00118
Al1 0.00068 -0.00116 0.00127
Al2 -0.00060 0.00145 -0.00053
Al3 -0.00050 0.00040 0.00027
Al4 -0.00037 0.00105 -0.00148
Al5 -0.00118 -0.00044 0.00080
Al6 0.00121 0.00011 0.00071
Ti1 0.00056 0.00222 0.00052
Ti2 0.00050 0.00129 0.00060
Ti3 0.00152 0.00156 -0.00164
Ti4 -0.00095 -0.00009 0.00010
Ti5 0.00026 0.00007 0.00034
Ti6 0.05354 0.04426 -0.03865
Cl1 0.00061 -0.00048 -0.00001
Cl2 -0.00015 0.00007 -0.00014
Cl3 -0.00015 -0.00056 0.00053
Cl4 -0.00045 -0.00097 -0.00107
Cl5 -0.00041 0.00067 0.00013
Cl6 -0.00029 -0.00002 -0.00064
Cl7 -0.00190 -0.00222 -0.00236
Cl8 0.00004 0.00183 0.00126
Cl9 -0.00289 0.00325 0.00188
Cl10 0.00010 -0.00036 0.00041
Cl11 -0.00113 0.00132 0.00042
Cl12 -0.00059 0.00151 -0.00213
Cl13 -0.00003 -0.00110 0.00003
Cl14 0.00021 0.00054 -0.00110
Cl15 0.00038 -0.00034 -0.00047
Cl16 0.00014 0.00005 0.00056
Cl17 0.00165 -0.00282 -0.00184
Cl18 0.00111 0.00020 0.00005
Cl19 0.00161 0.00031 -0.00005
Cl20 0.00149 0.00078 0.00045
Cl21 -0.00009 0.00027 -0.00017
Cl22 0.00061 0.00092 0.00012
Cl23 0.00034 -0.00047 -0.00009
Cl24 -0.00004 -0.00022 0.00168
Cl25 0.00112 0.00108 -0.00343
Cl26 -0.00007 -0.00036 0.00020
Cl27 0.00043 0.00058 -0.00023
Cl28 -0.00119 -0.00830 0.00313
Cl29 0.00087 0.00161 -0.00104
Cl30 0.00009 -0.00040 0.00015
Cl31 -0.00085 -0.00031 -0.00102
Cl32 -0.00078 -0.00013 -0.00015
Cl33 -0.05802 -0.04277 0.04200
Cl34 0.00065 0.00028 0.00003
Cl35 0.00029 -0.00125 -0.00125
Cl36 -0.00116 -0.00121 -0.00039
Br1 0.00094 -0.00017 0.00052
Br2 -0.00072 -0.00020 -0.00069
Br3 0.00108 -0.00310 0.00281
Br4 -0.00093 -0.00006 -0.00083
Br5 0.00068 -0.00031 0.00069
Br6 0.00400 0.00228 -0.00192
Br7 0.00075 0.00048 0.00055
Br8 -0.00024 -0.00052 -0.00091

Cl33 moved by 0.00059 -0.01499 0.00001
Na1 -0.00134 -0.00035 0.00071
Na2 0.00019 0.00058 -0.00019
Al1 0.00110 -0.00116 0.00114
Al2 -0.00049 0.00145 -0.00155
Al3 -0.00058 -0.00007 -0.00060
Al4 0.00108 -0.00033 -0.00072
Al5 -0.00112 -0.00049 0.00046
Al6 0.00103 0.00040 -0.00025
Ti1 -0.00007 -0.00153 0.00082
Ti2 -0.00071 -0.00014 -0.00112
Ti3 0.00080 0.00306 -0.00109
Ti4 0.00024 0.00050 -0.00027
Ti5 -0.00007 0.00080 0.00074
Ti6 -0.05414 -0.04389 0.03863
Cl1 0.00054 -0.00049 0.00024
Cl2 -0.00019 0.00012 0.00018
Cl3 0.00064 0.00133 0.00023
Cl4 -0.00037 -0.00061 -0.00059
Cl5 -0.00052 0.00061 0.00030
Cl6 -0.00010 -0.00040 -0.00003
Cl7 -0.00212 -0.00232 -0.00265
Cl8 0.00000 0.00182 0.00132
Cl9 -0.00236 0.00264 0.00155
Cl10 0.00120 -0.00042 0.00070
Cl11 -0.00023 -0.00099 -0.00160
Cl12 -0.00068 0.00148 -0.00217
Cl13 0.00030 -0.00004 -0.00005
Cl14 0.00024 0.00046 -0.00115
Cl15 0.00022 -0.00017 -0.00003
Cl16 0.00006 0.00021 0.00096
Cl17 0.00135 -0.00251 -0.00170
Cl18 0.00121 0.00028 0.00013
Cl19 0.00155 0.00029 0.00006
Cl20 -0.00014 -0.00115 0.00126
Cl21 -0.00016 0.00038 0.00018
Cl22 0.00030 -0.00003 0.00012
Cl23 0.00035 -0.00065 0.00004
Cl24 -0.00012 -0.00024 0.00190
Cl25 -0.00048 -0.00244 0.00517
Cl26 -0.00001 -0.00024 0.00061
Cl27 -0.00006 0.00074 -0.00019
Cl28 0.00059 0.01137 -0.00073
Cl29 -0.00088 -0.00182 0.00108
Cl30 0.00043 0.00032 0.00024
Cl31 -0.00084 -0.00032 -0.00097
Cl32 -0.00092 -0.00057 -0.00016
Cl33 0.05701 0.04331 -0.04402
Cl34 0.00061 0.00030 0.00020
Cl35 -0.00058 -0.00088 -0.00092
Cl36 -0.00109 -0.00119 -0.00024
Br1 0.00033 0.00039 -0.00028
Br2 0.00061 -0.00006 0.00157
Br3 0.00126 -0.00302 0.00306
Br4 -0.00068 -0.00040 -0.00014
Br5 0.00093 -0.00053 0.00019
Br6 -0.00390 -0.00338 -0.00010
Br7 0.00100 0.00045 0.00055
Br8 -0.00023 -0.00043 -0.00081

Cl33 moved by -0.00102 -0.00151 0.01489
Na1 -0.00129 -0.00051 0.00058
Na2 0.00051 0.00082 -0.00081
Al1 0.00128 -0.00138 0.00111
Al2 -0.00044 0.00151 -0.00214
Al3 -0.00073 -0.00005 -0.00152
Al4 0.00181 -0.00044 -0.00049
Al5 -0.00110 -0.00062 0.00009
Al6 0.00096 0.00041 -0.00082
Ti1 0.00164 -0.00189 0.00081
Ti2 -0.00147 -0.00048 -0.00188
Ti3 0.00062 0.00300 -0.00031
Ti4 0.00101 0.00153 -0.00130
Ti5 -0.00039 0.00100 0.00086
Ti6 -0.10550 -0.04919 0.09248
Cl1 0.00051 -0.00052 0.00037
Cl2 -0.00023 0.00017 0.00040
Cl3 -0.00056 0.00182 0.00115
Cl4 -0.00035 -0.00056 -0.00032
Cl5 -0.00053 0.00059 0.00038
Cl6 0.00000 -0.00057 0.00029
Cl7 -0.00215 -0.00252 -0.00280
Cl8 -0.00001 0.00186 0.00136
Cl9 -0.00223 0.00249 0.00144
Cl10 0.00180 -0.00048 0.00213
Cl11 -0.00137 0.00134 0.00017
Cl12 -0.00075 0.00154 -0.00225
Cl13 0.00039 0.00035 -0.00020
Cl14 0.00049 0.00057 -0.00133
Cl15 0.00012 -0.00004 0.00027
Cl16 0.00003 0.00027 0.00118
Cl17 0.00123 -0.00239 -0.00168
Cl18 0.00131 0.00034 0.00021
Cl19 0.00150 0.00030 0.00014
Cl20 0.00038 -0.00103 0.00151
Cl21 -0.00021 0.00046 0.00052
Cl22 0.00017 -0.00046 0.00014
Cl23 0.00036 -0.00065 0.00014
Cl24 -0.00017 -0.00031 0.00206
Cl25 -0.00095 -0.00493 0.00859
Cl26 0.00009 -0.00031 0.00097
Cl27 -0.00032 0.00067 -0.00011
Cl28 -0.00532 0.00853 0.00300
Cl29 -0.00106 -0.00174 0.00096
Cl30 0.00091 0.00010 0.00059
Cl31 -0.00083 -0.00034 -0.00090
Cl32 -0.00096 -0.00070 -0.00016
Cl33 0.11053 0.05420 -0.09877
Cl34 0.00057 0.00036 0.00037
Cl35 -0.00082 -0.00088 -0.00098
Cl36 -0.00106 -0.00119 -0.00015
Br1 0.00010 0.00059 -0.00065
Br2 0.00131 -0.00030 0.00233
Br3 0.00116 -0.00302 0.00270
Br4 -0.00054 -0.00056 0.00018
Br5 0.00103 -0.00071 -0.00013
Br6 -0.00132 -0.00628 -0.00987
Br7 0.00121 0.00048 0.00058
Br8 -0.00041 -0.00025 -0.00051

Cl33 moved by 0.00102 0.00151 -0.01489
Na1 -0.00134 -0.00009 0.00094
Na2 -0.00081 -0.00011 0.00181
Al1 0.00050 -0.00096 0.00129
Al2 -0.00065 0.00139 0.00005
Al3 -0.00035 0.00038 0.00117
Al4 -0.00113 0.00121 -0.00177
Al5 -0.00120 -0.00031 0.00116
Al6 0.00128 0.00009 0.00127
Ti1 -0.00110 0.00255 0.00053
Ti2 0.00123 0.00165 0.00135
Ti3 0.00171 0.00160 -0.00240
Ti4 -0.00172 -0.00112 0.00114
Ti5 0.00058 -0.00013 0.00021
Ti6 0.10936 0.05232 -0.09410
Cl1 0.00064 -0.00045 -0.00014
Cl2 -0.00012 0.00002 -0.00036
Cl3 0.00102 -0.00104 -0.00037
Cl4 -0.00047 -0.00102 -0.00133
Cl5 -0.00039 0.00069 0.00005
Cl6 -0.00039 0.00016 -0.00096
Cl7 -0.00186 -0.00202 -0.00221
Cl8 0.00005 0.00179 0.00122
Cl9 -0.00302 0.00341 0.00198
Cl10 -0.00049 -0.00031 -0.00093
Cl11 -0.00003 -0.00103 -0.00138
Cl12 -0.00052 0.00146 -0.00206
Cl13 -0.00012 -0.00150 0.00018
Cl14 -0.00003 0.00043 -0.00093
Cl15 0.00048 -0.00048 -0.00077
Cl16 0.00017 -0.00001 0.00034
Cl17 0.00176 -0.00293 -0.00186
Cl18 0.00101 0.00013 -0.00004
Cl19 0.00166 0.00030 -0.00013
Cl20 0.00098 0.00069 0.00017
Cl21 -0.00004 0.00019 -0.00051
Cl22 0.00075 0.00136 0.00010
Cl23 0.00032 -0.00047 -0.00019
Cl24 0.00000 -0.00016 0.00153
Cl25 0.00163 0.00369 -0.00701
Cl26 -0.00017 -0.00030 -0.00015
Cl27 0.00070 0.00064 -0.00030
Cl28 0.00469 -0.00548 -0.00059
Cl29 0.00107 0.00156 -0.00095
Cl30 -0.00040 -0.00020 -0.00018
Cl31 -0.00086 -0.00029 -0.00108
Cl32 -0.00075 0.00000 -0.00016
Cl33 -0.11591 -0.05659 0.09827
Cl34 0.00069 0.00021 -0.00014
Cl35 0.00054 -0.00127 -0.00119
Cl36 -0.00119 -0.00121 -0.00047
Br1 0.00116 -0.00037 0.00088
Br2 -0.00139 0.00001 -0.00144
Br3 0.00116 -0.00308 0.00316
Br4 -0.00106 0.00010 -0.00114
Br5 0.00057 -0.00013 0.00103
Br6 0.00129 0.00523 0.00803
Br7 0.00054 0.00045 0.00052
Br8 -0.00006 -0.00070 -0.00120

Cl34 moved by 0.01500 0.00001 0.00001
Na1 -0.00251 -0.00123 0.00143
Na2 -0.00030 0.00049 0.00047
Al1 0.00166 -0.00142 0.00192
Al2 -0.00013 0.00194 -0.00115
Al3 -0.00021 -0.00110 -0.00201
Al4 0.00087 0.00073 -0.00083
Al5 0.03928 -0.03874 -0.06229
Al6 0.00109 0.00157 0.00011
Ti1 -0.00010 0.00060 0.00135
Ti2 -0.00045 0.00074 -0.00061
Ti3 0.00100 0.00221 -0.00117
Ti4 -0.00063 -0.00063 0.00058
Ti5 -0.00040 0.00014 -0.00076
Ti6 -0.00068 0.00063 0.00030
Cl1 0.00039 -0.00054 0.00016
Cl2 -0.00006 -0.00008 -0.00013
Cl3 0.00020 0.00020 0.00036
Cl4 -0.00053 -0.00074 -0.00066
Cl5 -0.00313 0.00007 0.00029
Cl6 -0.00012 -0.00049 -0.00011
Cl7 -0.00199 -0.00228 -0.00252
Cl8 -0.00004 0.00212 0.00107
Cl9 -0.00258 0.00294 0.00169
Cl10 0.00089 -0.00037 0.00055
Cl11 -0.00042 0.00016 -0.00060
Cl12 -0.00078 0.00157 -0.00225
Cl13 0.00012 -0.00067 0.00000
Cl14 0.00033 0.00056 -0.00120
Cl15 0.00020 -0.00004 -0.00035
Cl16 0.00005 0.00006 0.00079
Cl17 0.00124 -0.00246 -0.00205
Cl18 -0.00148 0.00151 0.00067
Cl19 0.01036 -0.00440 -0.00814
Cl20 0.00058 -0.00001 0.00059
Cl21 0.00314 0.00318 0.00081
Cl22 0.00060 0.00089 -0.00016
Cl23 0.00297 -0.00208 0.00171
Cl24 -0.00023 -0.00040 0.00197
Cl25 0.00029 -0.00068 0.00085
Cl26 0.00032 -0.00041 0.00075
Cl27 -0.00005 0.00034 -0.00044
Cl28 -0.00023 0.00145 0.00117
Cl29 0.00024 -0.00005 -0.00003
Cl30 0.00017 -0.00007 0.00010
Cl31 0.00232 0.00099 0.00048
Cl32 0.00063 0.00007 0.00069
Cl33 -0.00014 -0.00007 -0.00120
Cl34 -0.05475 0.04109 0.06796
Cl35 -0.00017 -0.00121 -0.00118
Cl36 -0.00126 -0.00161 -0.00035
Br1 0.00054 0.00023 -0.00010
Br2 -0.00009 -0.00009 0.00052
Br3 0.00115 -0.00300 0.00283
Br4 -0.00062 -0.00023 -0.00023
Br5 0.00064 -0.00027 0.00071
Br6 0.00000 -0.00059 -0.00100
Br7 0.00280 0.00017 0.00000
Br8 0.00002 -0.00069 -0.00141

Cl34 moved by -0.01500 -0.00001 -0.00001
Na1 -0.00012 0.00062 0.00008
Na2 0.00000 0.00022 0.00054
Al1 0.00008 -0.00093 0.00050
Al2 -0.00096 0.00097 -0.00093
Al3 -0.00081 0.00142 0.00167
Al4 -0.00017 -0.00001 -0.00136
Al5 -0.04090 0.03844 0.06458
Al6 0.00116 -0.00105 0.00035
Ti1 0.00063 0.00010 -0.00002
Ti2 0.00025 0.00043 0.00009
Ti3 0.00133 0.00240 -0.00156
Ti4 -0.00010 0.00100 -0.00073
Ti5 0.00054 0.00071 0.00180
Ti6 -0.00037 0.00038 -0.00002
Cl1 0.00076 -0.00043 0.00007
Cl2 -0.00028 0.00027 0.00016
Cl3 0.00029 0.00054 0.00040
Cl4 -0.00029 -0.00084 -0.00100
Cl5 0.00223 0.00122 0.00003
Cl6 -0.00027 0.00007 -0.00057
Cl7 -0.00203 -0.00226 -0.00248
Cl8 0.00009 0.00154 0.00151
Cl9 -0.00267 0.00296 0.00174
Cl10 0.00039 -0.00041 0.00056
Cl11 -0.00096 0.00012 -0.00062
Cl12 -0.00049 0.00144 -0.00206
Cl13 0.00015 -0.00049 -0.00001
Cl14 0.00012 0.00044 -0.00106
Cl15 0.00040 -0.00048 -0.00014
Cl16 0.00015 0.00020 0.00073
Cl17 0.00176 -0.00286 -0.00150
Cl18 0.00378 -0.00110 -0.00054
Cl19 -0.00734 0.00511 0.00829
Cl20 0.00079 -0.00032 0.00111
Cl21 -0.00329 -0.00244 -0.00078
Cl22 0.00032 0.00002 0.00039
Cl23 -0.00220 0.00091 -0.00169
Cl24 0.00007 -0.00006 0.00161
Cl25 0.00027 -0.00067 0.00089
Cl26 -0.00041 -0.00019 0.00006
Cl27 0.00042 0.00097 0.00001
Cl28 -0.00041 0.00165 0.00125
Cl29 -0.00021 -0.00007 0.00001
Cl30 0.00035 0.00000 0.00029
Cl31 -0.00410 -0.00170 -0.00247
Cl32 -0.00237 -0.00076 -0.00104
Cl33 -0.00028 -0.00012 -0.00109
Cl34 0.05539 -0.04114 -0.06874
Cl35 -0.00012 -0.00092 -0.00100
Cl36 -0.00099 -0.00079 -0.00028
Br1 0.00073 -0.00001 0.00033
Br2 -0.00002 -0.00018 0.00037
Br3 0.00118 -0.00311 0.00303
Br4 -0.00098 -0.00023 -0.00075
Br5 0.00097 -0.00056 0.00019
Br6 0.00002 -0.00051 -0.00094
Br7 -0.00098 0.00074 0.00107
Br8 -0.00048 -0.00025 -0.00031

Cl34 moved by -0.00059 0.01499 -0.00001
Na1 -0.00081 0.00076 0.00041
Na2 -0.00018 -0.00014 0.00039
Al1 0.00120 -0.00027 0.00125
Al2 -0.00096 -0.00093 -0.00100
Al3 -0.00636 -0.00023 0.00026
Al4 0.00024 -0.00046 -0.00181
Al5 -0.04238 0.06289 0.08777
Al6 0.00211 -0.00084 0.00076
Ti1 0.00055 -0.00028 -0.00016
Ti2 -0.00007 -0.00022 0.00058
Ti3 0.00119 0.00265 -0.00187
Ti4 -0.00050 0.00288 0.00032
Ti5 0.00003 0.00239 -0.00094
Ti6 -0.00055 0.00025 -0.00040
Cl1 0.00071 -0.00018 0.00003
Cl2 -0.00031 0.00044 0.00007
Cl3 0.00038 0.00085 0.00040
Cl4 0.00052 0.00019 -0.00082
Cl5 -0.00102 -0.00177 -0.00057
Cl6 -0.00042 0.00016 -0.00068
Cl7 -0.00199 -0.00228 -0.00244
Cl8 -0.00012 0.00137 0.00112
Cl9 -0.00264 0.00292 0.00176
Cl10 0.00059 -0.00037 0.00053
Cl11 -0.00094 0.00015 -0.00063
Cl12 -0.00063 0.00126 -0.00199
Cl13 0.00028 -0.00007 -0.00004
Cl14 0.00008 0.00037 -0.00098
Cl15 0.00087 0.00026 -0.00247
Cl16 0.00002 0.00073 0.00089
Cl17 0.00160 -0.00297 -0.00164
Cl18 0.00478 0.01071 0.00778
Cl19 -0.00333 -0.00067 0.00404
Cl20 0.00075 -0.00032 0.00094
Cl21 0.00256 0.00104 -0.00077
Cl22 0.00011 -0.00071 0.00053
Cl23 -0.00130 -0.00019 -0.00118
Cl24 -0.00008 0.00044 0.00139
Cl25 0.00035 -0.00074 0.00112
Cl26 0.00066 -0.00071 0.00097
Cl27 0.00022 0.00108 0.00010
Cl28 -0.00043 0.00169 0.00129
Cl29 0.00002 -0.00013 0.00005
Cl30 0.00029 0.00008 0.00042
Cl31 0.00191 0.00016 0.00028
Cl32 -0.00147 -0.00160 -0.00049
Cl33 -0.00029 -0.00011 -0.00107
Cl34 0.04463 -0.07705 -0.09603
Cl35 -0.00023 -0.00075 -0.00094
Cl36 -0.00108 0.00076 -0.00056
Br1 0.00074 -0.00003 0.00038
Br2 0.00003 -0.00024 0.00025
Br3 0.00125 -0.00320 0.00316
Br4 -0.00096 0.00002 -0.00107
Br5 0.00063 -0.00022 0.00087
Br6 0.00013 -0.00038 -0.00084
Br7 0.00019 0.00040 0.00067
Br8 -0.00061 0.00117 0.00062

Cl34 moved by 0.00059 -0.01499 0.00001
Na1 -0.00182 -0.00137 0.00111
Na2 -0.00012 0.00085 0.00061
Al1 0.00054 -0.00209 0.00117
Al2 -0.00012 0.00385 -0.00107
Al3 0.00525 0.00060 -0.00056
Al4 0.00047 0.00119 -0.00039
Al5 0.03875 -0.06353 -0.08349
Al6 0.00011 0.00133 -0.00030
Ti1 -0.00001 0.00098 0.00150
Ti2 -0.00013 0.00139 -0.00111
Ti3 0.00113 0.00195 -0.00086
Ti4 -0.00023 -0.00250 -0.00051
Ti5 0.00015 -0.00157 0.00203
Ti6 -0.00051 0.00075 0.00068
Cl1 0.00044 -0.00079 0.00020
Cl2 -0.00003 -0.00024 -0.00003
Cl3 0.00011 -0.00011 0.00036
Cl4 -0.00133 -0.00177 -0.00084
Cl5 0.00012 0.00307 0.00088
Cl6 0.00003 -0.00057 0.00001
Cl7 -0.00202 -0.00225 -0.00256
Cl8 0.00016 0.00229 0.00146
Cl9 -0.00262 0.00298 0.00167
Cl10 0.00069 -0.00041 0.00059
Cl11 -0.00044 0.00013 -0.00059
Cl12 -0.00063 0.00175 -0.00232
Cl13 -0.00001 -0.00109 0.00002
Cl14 0.00037 0.00064 -0.00128
Cl15 -0.00026 -0.00073 0.00194
Cl16 0.00018 -0.00047 0.00062
Cl17 0.00140 -0.00236 -0.00190
Cl18 -0.00242 -0.01002 -0.00742
Cl19 0.00650 0.00122 -0.00403
Cl20 0.00063 -0.00002 0.00076
Cl21 -0.00278 -0.00039 0.00077
Cl22 0.00082 0.00163 -0.00029
Cl23 0.00200 -0.00091 0.00115
Cl24 -0.00009 -0.00091 0.00220
Cl25 0.00022 -0.00061 0.00062
Cl26 -0.00074 0.00010 -0.00016
Cl27 0.00015 0.00023 -0.00053
Cl28 -0.00021 0.00140 0.00113
Cl29 0.00000 0.00001 -0.00006
Cl30 0.00022 -0.00015 -0.00003
Cl31 -0.00365 -0.00079 -0.00228
Cl32 -0.00022 0.00092 0.00018
Cl33 -0.00014 -0.00008 -0.00121
Cl34 -0.04209 0.07724 0.09320
Cl35 -0.00005 -0.00138 -0.00124
Cl36 -0.00116 -0.00323 -0.00004
Br1 0.00052 0.00025 -0.00015
Br2 -0.00015 -0.00003 0.00063
Br3 0.00108 -0.00291 0.00270
Br4 -0.00064 -0.00048 0.00010
Br5 0.00098 -0.00061 0.00002
Br6 -0.00011 -0.00073 -0.00111
Br7 0.00157 0.00053 0.00044
Br8 0.00016 -0.00219 -0.00240

Cl34 moved by -0.00102 -0.00151 0.01489
Na1 -0.00053 0.00023 0.00046
Na2 -0.00009 0.00020 0.00052
Al1 0.00616 0.00300 -0.00245
Al2 -0.00045 0.00114 -0.00026
Al3 -0.00390 0.00006 0.00238
Al4 0.00009 -0.00008 -0.00172
Al5 -0.06579 0.08211 0.14692
Al6 0.00124 0.00044 0.00155
Ti1 0.00082 -0.00018 -0.00101
Ti2 0.00006 0.00027 0.00038
Ti3 0.00109 0.00285 -0.00345
Ti4 0.00030 0.00119 -0.00249
Ti5 0.00003 -0.00076 0.00052
Ti6 -0.00035 0.00016 -0.00091
Cl1 0.00061 -0.00044 -0.00008
Cl2 -0.00009 0.00009 -0.00045
Cl3 0.00032 0.00073 0.00042
Cl4 0.00013 -0.00039 -0.00108
Cl5 -0.00369 -0.00092 0.01781
Cl6 -0.00027 -0.00021 -0.00061
Cl7 -0.00173 -0.00194 -0.00201
Cl8 -0.00095 0.00098 0.00119
Cl9 -0.00277 0.00298 0.00194
Cl10 0.00049 -0.00040 0.00053
Cl11 -0.00110 0.00015 -0.00061
Cl12 -0.00067 0.00010 -0.00079
Cl13 0.00021 -0.00032 -0.00004
Cl14 -0.00020 0.00019 -0.00072
Cl15 0.00004 -0.00115 0.00156
Cl16 0.00014 0.00022 0.00039
Cl17 0.00024 -0.00250 -0.00086
Cl18 0.00287 0.00565 0.00101
Cl19 -0.00429 0.00358 0.00184
Cl20 0.00108 -0.00069 0.00185
Cl21 -0.00023 -0.00070 -0.00191
Cl22 0.00027 -0.00032 0.00147
Cl23 0.00137 -0.00161 0.00002
Cl24 -0.00010 -0.00001 0.00159
Cl25 0.00038 -0.00081 0.00126
Cl26 0.00024 -0.00009 0.00005
Cl27 0.00027 0.00100 0.00003
Cl28 -0.00057 0.00187 0.00139
Cl29 -0.00050 -0.00010 0.00009
Cl30 0.00034 0.00003 0.00047
Cl31 -0.00059 0.00014 -0.00196
Cl32 0.00065 -0.00034 0.00042
Cl33 -0.00044 -0.00018 -0.00092
Cl34 0.07029 -0.08920 -0.16841
Cl35 -0.00016 -0.00094 -0.00095
Cl36 -0.00107 -0.00169 -0.00007
Br1 0.00089 -0.00021 0.00076
Br2 0.00001 -0.00025 0.00030
Br3 0.00140 -0.00365 0.00378
Br4 -0.00100 -0.00007 -0.00088
Br5 0.00056 -0.00012 0.00110
Br6 0.00018 -0.00032 -0.00077
Br7 -0.00041 0.00058 0.00071
Br8 -0.00083 0.00067 0.00068

Cl34 moved by 0.00102 0.00151 -0.01489
Na1 -0.00209 -0.00083 0.00107
Na2 -0.00021 0.00050 0.00048
Al1 -0.00432 -0.00529 0.00486
Al2 -0.00065 0.00173 -0.00183
Al3 0.00285 0.00029 -0.00269
Al4 0.00061 0.00080 -0.00046
Al5 0.05963 -0.07744 -0.13931
Al6 0.00102 0.00002 -0.00108
Ti1 -0.00029 0.00088 0.00235
Ti2 -0.00026 0.00089 -0.00092
Ti3 0.00123 0.00176 0.00073
Ti4 -0.00104 -0.00082 0.00234
Ti5 0.00015 0.00165 0.00051
Ti6 -0.00070 0.00084 0.00119
Cl1 0.00055 -0.00053 0.00031
Cl2 -0.00025 0.00011 0.00049
Cl3 0.00017 0.00001 0.00034
Cl4 -0.00095 -0.00119 -0.00058
Cl5 0.00273 0.00222 -0.01693
Cl6 -0.00013 -0.00020 -0.00008
Cl7 -0.00228 -0.00259 -0.00300
Cl8 0.00098 0.00267 0.00138
Cl9 -0.00248 0.00292 0.00148
Cl10 0.00079 -0.00038 0.00058
Cl11 -0.00028 0.00013 -0.00061
Cl12 -0.00060 0.00289 -0.00351
Cl13 0.00005 -0.00084 0.00002
Cl14 0.00066 0.00081 -0.00154
Cl15 0.00057 0.00068 -0.00209
Cl16 0.00006 0.00005 0.00113
Cl17 0.00274 -0.00282 -0.00268
Cl18 -0.00057 -0.00518 -0.00089
Cl19 0.00745 -0.00295 -0.00187
Cl20 0.00030 0.00036 -0.00017
Cl21 -0.00005 0.00133 0.00193
Cl22 0.00065 0.00124 -0.00132
Cl23 -0.00068 0.00050 -0.00008
Cl24 -0.00006 -0.00045 0.00198
Cl25 0.00018 -0.00054 0.00047
Cl26 -0.00033 -0.00051 0.00076
Cl27 0.00010 0.00031 -0.00046
Cl28 -0.00007 0.00122 0.00103
Cl29 0.00054 -0.00003 -0.00011
Cl30 0.00018 -0.00010 -0.00009
Cl31 -0.00106 -0.00078 0.00003
Cl32 -0.00238 -0.00036 -0.00075
Cl33 0.00002 0.00000 -0.00137
Cl34 -0.06518 0.08412 0.16203
Cl35 -0.00013 -0.00119 -0.00123
Cl36 -0.00117 -0.00071 -0.00055
Br1 0.00037 0.00044 -0.00052
Br2 -0.00013 -0.00002 0.00059
Br3 0.00093 -0.00247 0.00208
Br4 -0.00060 -0.00039 -0.00009
Br5 0.00104 -0.00071 -0.00021
Br6 -0.00016 -0.00079 -0.00118
Br7 0.00220 0.00034 0.00039
Br8 0.00037 -0.00164 -0.00242

Cl35 moved by 0.01500 0.00001 0.00001
Na1 -0.00133 -0.00006 0.00066
Na2 0.00442 0.00207 0.00437
Al1 0.00151 -0.00031 0.00137
Al2 0.00284 -0.00204 0.00387
Al3 -0.00091 0.00050 -0.00012
Al4 0.05835 -0.07154 -0.02074
Al5 -0.00084 0.00008 0.00053
Al6 0.00012 0.00030 -0.00098
Ti1 -0.00012 0.00030 0.00045
Ti2 -0.00017 0.00045 0.00005
Ti3 0.00027 0.00314 -0.00073
Ti4 -0.00068 0.00053 -0.00025
Ti5 0.00001 0.00055 0.00071
Ti6 -0.00169 -0.00188 0.00162
Cl1 -0.00164 -0.00014 0.00031
Cl2 -0.00006 0.00018 0.00024
Cl3 0.00025 0.00048 0.00038
Cl4 0.00009 -0.00081 -0.00083
Cl5 -0.00062 0.00043 0.00038
Cl6 0.00092 -0.00081 0.00074
Cl7 -0.00223 -0.00254 -0.00276
Cl8 -0.00016 0.00135 0.00125
Cl9 -0.00058 -0.00050 -0.00021
Cl10 0.00072 -0.00038 0.00054
Cl11 -0.00039 0.00018 -0.00061
Cl12 -0.00066 0.00181 -0.00208
Cl13 0.00014 -0.00049 -0.00005
Cl14 0.00056 0.00074 -0.00137
Cl15 0.00032 -0.00029 -0.00030
Cl16 -0.00014 0.00030 -0.00043
Cl17 0.00144 -0.00291 -0.00185
Cl18 0.00113 0.00001 0.00010
Cl19 0.00147 0.00022 0.00007
Cl20 0.00082 -0.00030 0.00110
Cl21 -0.00006 0.00024 -0.00006
Cl22 0.00042 0.00030 0.00011
Cl23 0.00046 -0.00064 0.00015
Cl24 0.00906 -0.00233 -0.01008
Cl25 0.00217 0.00068 -0.00041
Cl26 0.00005 -0.00045 0.00054
Cl27 -0.00396 0.00227 0.00064
Cl28 -0.00062 0.00215 0.00129
Cl29 0.00023 -0.00006 -0.00003
Cl30 0.00414 -0.00891 0.00231
Cl31 -0.00085 -0.00031 -0.00101
Cl32 -0.00088 -0.00042 -0.00018
Cl33 0.00066 0.00037 -0.00172
Cl34 0.00060 0.00020 0.00009
Cl35 -0.07845 0.08205 0.02160
Cl36 -0.00059 -0.00037 -0.00040
Br1 0.00124 0.00019 0.00136
Br2 -0.00001 -0.00017 0.00029
Br3 0.00128 -0.00326 0.00324
Br4 -0.00085 -0.00015 -0.00063
Br5 0.00086 -0.00046 0.00032
Br6 0.00126 0.00044 -0.00260
Br7 0.00094 0.00047 0.00055
Br8 -0.00023 -0.00046 -0.00081

Cl35 moved by -0.01500 -0.00001 -0.00001
Na1 -0.00129 -0.00055 0.00087
Na2 -0.00500 -0.00149 -0.00372
Al1 0.00026 -0.00201 0.00103
Al2 -0.00390 0.00493 -0.00595
Al3 -0.00017 -0.00017 -0.00021
Al4 -0.05691 0.06929 0.01766
Al5 -0.00145 -0.00101 0.00073
Al6 0.00213 0.00019 0.00147
Ti1 0.00067 0.00039 0.00088
Ti2 -0.00003 0.00071 -0.00059
Ti3 0.00208 0.00145 -0.00201
Ti4 -0.00005 -0.00013 0.00010
Ti5 0.00018 0.00031 0.00036
Ti6 0.00062 0.00290 -0.00137
Cl1 0.00279 -0.00083 -0.00004
Cl2 -0.00028 0.00002 -0.00021
Cl3 0.00024 0.00027 0.00038
Cl4 -0.00090 -0.00077 -0.00084
Cl5 -0.00030 0.00085 0.00004
Cl6 -0.00134 0.00042 -0.00144
Cl7 -0.00178 -0.00199 -0.00224
Cl8 0.00021 0.00230 0.00132
Cl9 -0.00470 0.00648 0.00368
Cl10 0.00057 -0.00040 0.00057
Cl11 -0.00100 0.00010 -0.00061
Cl12 -0.00060 0.00118 -0.00222
Cl13 0.00013 -0.00067 0.00004
Cl14 -0.00012 0.00025 -0.00088
Cl15 0.00029 -0.00023 -0.00020
Cl16 0.00034 -0.00003 0.00193
Cl17 0.00156 -0.00242 -0.00169
Cl18 0.00119 0.00046 0.00007
Cl19 0.00168 0.00039 -0.00006
Cl20 0.00055 -0.00004 0.00059
Cl21 -0.00019 0.00041 0.00007
Cl22 0.00050 0.00061 0.00013
Cl23 0.00022 -0.00047 -0.00020
Cl24 -0.00904 0.00179 0.01344
Cl25 -0.00167 -0.00208 0.00217
Cl26 -0.00013 -0.00015 0.00027
Cl27 0.00432 -0.00083 -0.00099
Cl28 -0.00001 0.00094 0.00113
Cl29 -0.00021 -0.00006 0.00001
Cl30 -0.00364 0.00874 -0.00190
Cl31 -0.00083 -0.00033 -0.00096
Cl32 -0.00083 -0.00029 -0.00014
Cl33 -0.00110 -0.00056 -0.00056
Cl34 0.00066 0.00038 0.00014
Cl35 0.07763 -0.08105 -0.02253
Cl36 -0.00167 -0.00203 -0.00024
Br1 0.00003 0.00004 -0.00110
Br2 -0.00011 -0.00011 0.00060
Br3 0.00105 -0.00285 0.00262
Br4 -0.00075 -0.00031 -0.00034
Br5 0.00075 -0.00038 0.00058
Br6 -0.00124 -0.00155 0.00068
Br7 0.00082 0.00046 0.00056
Br8 -0.00023 -0.00049 -0.00091

Cl35 moved by -0.00059 0.01499 -0.00001
Na1 -0.00130 -0.00127 0.00099
Na2 0.00237 0.00535 0.00486
Al1 0.00084 -0.00411 0.00155
Al2 -0.00267 0.00429 -0.00238
Al3 -0.00047 -0.00010 -0.00080
Al4 -0.06976 0.12719 0.03362
Al5 -0.00049 -0.00199 0.00074
Al6 0.00142 -0.00013 0.00162
Ti1 0.00009 0.00173 -0.00011
Ti2 -0.00029 0.00135 -0.00087
Ti3 0.00243 0.00051 -0.00242
Ti4 -0.00013 -0.00059 0.00009
Ti5 0.00012 -0.00004 0.00030
Ti6 -0.00034 0.00259 0.00132
Cl1 0.00159 -0.00136 -0.00113
Cl2 -0.00014 -0.00004 -0.00033
Cl3 0.00001 -0.00041 0.00032
Cl4 -0.00033 -0.00087 -0.00065
Cl5 -0.00029 0.00133 -0.00044
Cl6 -0.00092 0.00019 -0.00137
Cl7 -0.00151 -0.00166 -0.00196
Cl8 0.00007 0.00347 0.00110
Cl9 -0.00662 0.00831 0.00494
Cl10 0.00078 -0.00040 0.00056
Cl11 -0.00042 0.00009 -0.00061
Cl12 -0.00039 0.00334 -0.00229
Cl13 0.00000 -0.00103 -0.00003
Cl14 -0.00017 0.00021 -0.00084
Cl15 0.00027 -0.00018 -0.00012
Cl16 0.00034 -0.00023 0.00109
Cl17 0.00122 -0.00171 -0.00161
Cl18 0.00108 0.00061 0.00010
Cl19 0.00120 0.00106 0.00011
Cl20 0.00052 0.00004 0.00050
Cl21 -0.00022 0.00052 0.00031
Cl22 0.00057 0.00087 0.00015
Cl23 0.00031 -0.00022 -0.00021
Cl24 -0.00295 -0.00251 0.00564
Cl25 0.00069 -0.00084 0.00081
Cl26 0.00011 0.00001 0.00045
Cl27 -0.00039 0.01350 0.01034
Cl28 0.00034 0.00095 0.00083
Cl29 -0.00015 -0.00002 0.00002
Cl30 -0.00758 0.00665 -0.00217
Cl31 -0.00086 -0.00026 -0.00100
Cl32 -0.00076 -0.00007 -0.00011
Cl33 -0.00069 -0.00031 -0.00098
Cl34 0.00049 0.00060 0.00026
Cl35 0.08182 -0.15705 -0.05149
Cl36 -0.00137 -0.00179 -0.00030
Br1 0.00098 -0.00049 0.00101
Br2 -0.00014 -0.00011 0.00061
Br3 0.00093 -0.00266 0.00233
Br4 -0.00054 -0.00059 -0.00006
Br5 0.00076 -0.00033 0.00064
Br6 0.00000 -0.00145 -0.00281
Br7 0.00085 0.00046 0.00057
Br8 -0.00031 -0.00041 -0.00068

Cl35 moved by 0.00059 -0.01499 0.00001
Na1 -0.00132 0.00066 0.00053
Na2 -0.00271 -0.00459 -0.00391
Al1 0.00094 0.00175 0.00087
Al2 0.00159 -0.00137 0.00028
Al3 -0.00061 0.00041 0.00048
Al4 0.07615 -0.13329 -0.03856
Al5 -0.00182 0.00105 0.00053
Al6 0.00082 0.00063 -0.00115
Ti1 0.00045 -0.00103 0.00143
Ti2 0.00009 -0.00019 0.00034
Ti3 -0.00008 0.00408 -0.00033
Ti4 -0.00060 0.00098 -0.00025
Ti5 0.00007 0.00090 0.00077
Ti6 -0.00073 -0.00165 -0.00102
Cl1 -0.00044 0.00038 0.00139
Cl2 -0.00020 0.00023 0.00036
Cl3 0.00048 0.00116 0.00044
Cl4 -0.00049 -0.00069 -0.00100
Cl5 -0.00063 -0.00004 0.00086
Cl6 0.00052 -0.00061 0.00068
Cl7 -0.00250 -0.00286 -0.00303
Cl8 -0.00004 0.00023 0.00145
Cl9 0.00122 -0.00224 -0.00139
Cl10 0.00050 -0.00038 0.00055
Cl11 -0.00096 0.00020 -0.00060
Cl12 -0.00086 -0.00029 -0.00201
Cl13 0.00027 -0.00012 0.00002
Cl14 0.00061 0.00078 -0.00141
Cl15 0.00034 -0.00034 -0.00038
Cl16 -0.00014 0.00049 0.00043
Cl17 0.00177 -0.00361 -0.00193
Cl18 0.00125 -0.00013 0.00007
Cl19 0.00196 -0.00045 -0.00011
Cl20 0.00086 -0.00037 0.00120
Cl21 -0.00003 0.00013 -0.00030
Cl22 0.00034 0.00004 0.00009
Cl23 0.00037 -0.00090 0.00015
Cl24 0.00274 0.00208 -0.00201
Cl25 -0.00012 -0.00049 0.00091
Cl26 -0.00019 -0.00061 0.00035
Cl27 0.00076 -0.01244 -0.01100
Cl28 -0.00099 0.00216 0.00159
Cl29 0.00017 -0.00010 -0.00004
Cl30 0.00823 -0.00680 0.00260
Cl31 -0.00082 -0.00037 -0.00098
Cl32 -0.00095 -0.00063 -0.00021
Cl33 0.00028 0.00013 -0.00132
Cl34 0.00078 -0.00002 -0.00004
Cl35 -0.08773 0.16174 0.05217
Cl36 -0.00089 -0.00062 -0.00033
Br1 0.00028 0.00070 -0.00078
Br2 0.00002 -0.00017 0.00027
Br3 0.00140 -0.00345 0.00352
Br4 -0.00107 0.00014 -0.00092
Br5 0.00085 -0.00050 0.00026
Br6 0.00004 0.00037 0.00085
Br7 0.00090 0.00047 0.00054
Br8 -0.00015 -0.00054 -0.00104

Cl35 moved by -0.00102 -0.00151 0.01489
Na1 -0.00136 -0.00047 0.00104
Na2 0.00403 0.00366 0.00747
Al1 0.00097 -0.00149 0.00204
Al2 0.00142 0.00265 -0.00364
Al3 -0.00047 -0.00071 -0.00018
Al4 -0.01775 0.02994 0.02229
Al5 -0.00084 -0.00108 0.00064
Al6 0.00165 0.00066 0.00025
Ti1 0.00017 0.00097 -0.00094
Ti2 -0.00027 0.00063 -0.00156
Ti3 0.00132 0.00201 -0.00132
Ti4 -0.00041 0.00019 -0.00076
Ti5 0.00004 0.00038 -0.00028
Ti6 0.00078 0.00206 0.00133
Cl1 -0.00050 -0.00130 0.00553
Cl2 -0.00017 -0.00001 0.00010
Cl3 0.00011 0.00003 0.00044
Cl4 -0.00043 -0.00023 -0.00069
Cl5 -0.00044 0.00085 -0.00009
Cl6 -0.00017 -0.00046 -0.00049
Cl7 -0.00192 -0.00219 -0.00243
Cl8 -0.00002 0.00160 0.00114
Cl9 -0.00410 0.00528 0.00261
Cl10 0.00074 -0.00039 0.00063
Cl11 -0.00053 0.00015 -0.00055
Cl12 -0.00070 0.00174 -0.00243
Cl13 0.00016 -0.00059 0.00018
Cl14 0.00022 0.00046 -0.00113
Cl15 0.00019 -0.00012 0.00007
Cl16 -0.00029 0.00032 0.00158
Cl17 0.00148 -0.00265 -0.00197
Cl18 0.00118 0.00048 0.00007
Cl19 0.00140 0.00059 0.00010
Cl20 0.00079 -0.00032 0.00113
Cl21 -0.00019 0.00051 0.00018
Cl22 0.00048 0.00048 0.00014
Cl23 0.00022 -0.00077 -0.00007
Cl24 -0.00776 0.00212 0.00610
Cl25 -0.00032 -0.00043 0.00005
Cl26 0.00001 -0.00006 0.00017
Cl27 -0.00012 0.00982 0.00102
Cl28 -0.00004 0.00105 0.00116
Cl29 0.00004 -0.00007 0.00003
Cl30 0.00473 -0.00530 -0.00131
Cl31 -0.00069 -0.00050 -0.00059
Cl32 -0.00083 -0.00028 -0.00011
Cl33 -0.00043 -0.00028 -0.00104
Cl34 0.00056 0.00041 0.00025
Cl35 0.01921 -0.04157 -0.04534
Cl36 -0.00170 -0.00175 -0.00028
Br1 0.00178 -0.00020 0.00268
Br2 -0.00022 0.00007 0.00097
Br3 0.00110 -0.00293 0.00269
Br4 -0.00058 -0.00052 0.00002
Br5 0.00068 -0.00027 0.00078
Br6 -0.00262 -0.00248 0.00196
Br7 0.00091 0.00046 0.00056
Br8 -0.00049 -0.00015 -0.00023

Cl35 moved by 0.00102 0.00151 -0.01489
Na1 -0.00127 -0.00014 0.00049
Na2 -0.00464 -0.00308 -0.00665
Al1 0.00082 -0.00084 0.00038
Al2 -0.00252 0.00026 0.00152
Al3 -0.00061 0.00104 -0.00015
Al4 0.01820 -0.02890 -0.02385
Al5 -0.00146 0.00014 0.00062
Al6 0.00059 -0.00016 0.00021
Ti1 0.00037 -0.00026 0.00225
Ti2 0.00007 0.00054 0.00102
Ti3 0.00103 0.00258 -0.00142
Ti4 -0.00032 0.00020 0.00060
Ti5 0.00015 0.00048 0.00135
Ti6 -0.00181 -0.00103 -0.00102
Cl1 0.00166 0.00035 -0.00550
Cl2 -0.00017 0.00021 -0.00007
Cl3 0.00038 0.00071 0.00032
Cl4 -0.00038 -0.00134 -0.00097
Cl5 -0.00049 0.00043 0.00051
Cl6 -0.00022 0.00005 -0.00019
Cl7 -0.00209 -0.00234 -0.00257
Cl8 0.00005 0.00206 0.00142
Cl9 -0.00119 0.00067 0.00082
Cl10 0.00054 -0.00039 0.00049
Cl11 -0.00086 0.00014 -0.00067
Cl12 -0.00057 0.00126 -0.00188
Cl13 0.00011 -0.00058 -0.00020
Cl14 0.00023 0.00053 -0.00113
Cl15 0.00042 -0.00040 -0.00057
Cl16 0.00049 -0.00006 -0.00005
Cl17 0.00151 -0.00268 -0.00157
Cl18 0.00114 0.00001 0.00010
Cl19 0.00176 0.00002 -0.00009
Cl20 0.00058 -0.00002 0.00056
Cl21 -0.00006 0.00014 -0.00017
Cl22 0.00044 0.00042 0.00009
Cl23 0.00047 -0.00034 0.00002
Cl24 0.00770 -0.00263 -0.00252
Cl25 0.00089 -0.00092 0.00167
Cl26 -0.00009 -0.00054 0.00064
Cl27 0.00047 -0.00855 -0.00138
Cl28 -0.00059 0.00204 0.00126
Cl29 -0.00002 -0.00005 -0.00004
Cl30 -0.00422 0.00524 0.00166
Cl31 -0.00099 -0.00013 -0.00139
Cl32 -0.00087 -0.00042 -0.00020
Cl33 0.00000 0.00009 -0.00124
Cl34 0.00070 0.00017 -0.00002
Cl35 -0.01895 0.03930 0.04269
Cl36 -0.00055 -0.00065 -0.00035
Br1 -0.00047 0.00042 -0.00236
Br2 0.00010 -0.00034 -0.00008
Br3 0.00123 -0.00318 0.00317
Br4 -0.00103 0.00006 -0.00099
Br5 0.00093 -0.00056 0.00011
Br6 0.00254 0.00131 -0.00378
Br7 0.00084 0.00047 0.00054
Br8 0.00002 -0.00080 -0.00148

Cl36 moved by 0.01500 0.00001 0.00001
Na1 -0.00239 -0.00093 -0.00020
Na2 -0.00247 0.00124 0.00180
Al1 0.00131 -0.00032 0.00139
Al2 0.01641 0.01124 0.00083
Al3 0.00006 -0.00070 -0.00016
Al4 -0.00121 -0.00061 0.00092
Al5 -0.00114 -0.00110 0.00070
Al6 0.06804 -0.00240 0.00073
Ti1 0.00105 0.00028 0.00032
Ti2 -0.00090 0.00095 -0.00092
Ti3 0.00106 0.00210 -0.00208
Ti4 -0.00010 -0.00011 -0.00024
Ti5 -0.00079 0.00031 0.00067
Ti6 -0.00074 0.00058 -0.00017
Cl1 0.01795 0.01052 -0.00038
Cl2 0.01241 -0.00439 -0.00703
Cl3 0.00023 0.00029 0.00041
Cl4 -0.00055 -0.00059 -0.00089
Cl5 -0.00063 0.00058 0.00024
Cl6 0.01180 -0.00434 0.00804
Cl7 -0.00186 -0.00208 -0.00232
Cl8 0.00230 0.00065 0.00035
Cl9 -0.00267 0.00315 0.00189
Cl10 0.00099 -0.00046 0.00048
Cl11 -0.00122 0.00011 -0.00066
Cl12 -0.00067 0.00131 -0.00227
Cl13 0.00031 -0.00072 -0.00005
Cl14 0.00012 0.00044 -0.00101
Cl15 0.00021 -0.00013 -0.00003
Cl16 -0.00243 0.00332 0.00259
Cl17 0.00148 -0.00277 -0.00179
Cl18 0.00112 0.00055 0.00011
Cl19 0.00178 0.00040 -0.00002
Cl20 0.00067 -0.00014 0.00083
Cl21 -0.00026 0.00072 0.00002
Cl22 0.00048 0.00058 0.00011
Cl23 0.00920 0.00878 0.00100
Cl24 -0.00100 0.00363 -0.00096
Cl25 0.00040 -0.00085 0.00115
Cl26 -0.00017 0.00012 0.00040
Cl27 0.00045 0.00113 -0.00047
Cl28 -0.00026 0.00153 0.00120
Cl29 -0.00016 -0.00004 -0.00001
Cl30 0.00030 0.00028 -0.00044
Cl31 -0.00065 -0.00036 -0.00086
Cl32 -0.00078 -0.00018 -0.00019
Cl33 -0.00026 -0.00013 -0.00108
Cl34 0.00050 0.00032 0.00016
Cl35 0.00041 -0.00129 -0.00166
Cl36 -0.13070 -0.02621 -0.00415
Br1 0.00065 0.00007 0.00024
Br2 -0.00011 -0.00006 0.00063
Br3 0.00127 -0.00316 0.00323
Br4 -0.00060 -0.00045 0.00004
Br5 0.00086 -0.00047 0.00032
Br6 0.00006 -0.00049 -0.00095
Br7 0.00138 0.00049 0.00055
Br8 -0.00051 -0.00018 -0.00036

Cl36 moved by -0.01500 -0.00001 -0.00001
Na1 -0.00024 0.00032 0.00171
Na2 0.00217 -0.00052 -0.00080
Al1 0.00046 -0.00200 0.00101
Al2 -0.01768 -0.00912 -0.00298
Al3 -0.00113 0.00101 -0.00016
Al4 0.00185 0.00133 -0.00308
Al5 -0.00117 0.00016 0.00056
Al6 -0.05953 0.00328 -0.00015
Ti1 -0.00050 0.00041 0.00099
Ti2 0.00069 0.00022 0.00040
Ti3 0.00127 0.00250 -0.00066
Ti4 -0.00062 0.00051 0.00008
Ti5 0.00098 0.00055 0.00041
Ti6 -0.00031 0.00042 0.00044
Cl1 -0.01714 -0.01176 0.00059
Cl2 -0.01253 0.00449 0.00692
Cl3 0.00026 0.00046 0.00035
Cl4 -0.00027 -0.00098 -0.00077
Cl5 -0.00030 0.00070 0.00019
Cl6 -0.01198 0.00385 -0.00854
Cl7 -0.00215 -0.00245 -0.00268
Cl8 -0.00233 0.00304 0.00227
Cl9 -0.00259 0.00275 0.00154
Cl10 0.00029 -0.00032 0.00064
Cl11 -0.00017 0.00018 -0.00055
Cl12 -0.00059 0.00169 -0.00203
Cl13 -0.00004 -0.00044 0.00003
Cl14 0.00033 0.00056 -0.00125
Cl15 0.00040 -0.00039 -0.00046
Cl16 0.00265 -0.00294 -0.00102
Cl17 0.00151 -0.00255 -0.00174
Cl18 0.00120 -0.00007 0.00007
Cl19 0.00138 0.00021 0.00002
Cl20 0.00071 -0.00020 0.00087
Cl21 0.00001 -0.00007 -0.00001
Cl22 0.00043 0.00033 0.00012
Cl23 -0.00834 -0.00971 -0.00105
Cl24 0.00090 -0.00397 0.00445
Cl25 0.00016 -0.00050 0.00058
Cl26 0.00009 -0.00072 0.00041
Cl27 -0.00007 0.00018 0.00005
Cl28 -0.00038 0.00157 0.00122
Cl29 0.00018 -0.00008 -0.00001
Cl30 0.00022 -0.00035 0.00081
Cl31 -0.00105 -0.00027 -0.00114
Cl32 -0.00092 -0.00053 -0.00013
Cl33 -0.00017 -0.00006 -0.00120
Cl34 0.00076 0.00025 0.00007
Cl35 -0.00068 -0.00085 -0.00052
Cl36 0.12215 0.02422 0.00341
Br1 0.00061 0.00015 0.00001
Br2 -0.00001 -0.00021 0.00026
Br3 0.00106 -0.00296 0.00263
Br4 -0.00101 -0.00001 -0.00101
Br5 0.00075 -0.00037 0.00057
Br6 -0.00004 -0.00061 -0.00100
Br7 0.00037 0.00044 0.00056
Br8 0.00004 -0.00076 -0.00134

Cl36 moved by -0.00059 0.01499 -0.00001
Na1 -0.00206 -0.00127 -0.00037
Na2 -0.00090 0.00068 0.00104
Al1 0.00199 -0.00183 -0.00015
Al2 0.02182 0.08550 0.00912
Al3 -0.00021 -0.00197 -0.00011
Al4 -0.00433 -0.00054 0.00210
Al5 -0.00083 -0.00283 0.00074
Al6 -0.02015 0.01489 0.00109
Ti1 0.00014 0.00159 0.00090
Ti2 -0.00031 0.00060 -0.00104
Ti3 0.00079 0.00251 -0.00203
Ti4 -0.00014 -0.00055 -0.00046
Ti5 -0.00044 0.00024 0.00131
Ti6 -0.00036 0.00028 0.00039
Cl1 0.00698 0.00134 -0.00016
Cl2 -0.00178 -0.00285 0.00036
Cl3 0.00003 -0.00034 0.00048
Cl4 -0.00047 0.00002 -0.00084
Cl5 -0.00094 0.00253 0.00054
Cl6 -0.00066 -0.00349 -0.00058
Cl7 -0.00186 -0.00209 -0.00230
Cl8 -0.00093 0.00220 0.00190
Cl9 -0.00256 0.00286 0.00169
Cl10 0.00063 -0.00042 0.00053
Cl11 -0.00060 0.00010 -0.00060
Cl12 -0.00078 0.00155 -0.00159
Cl13 0.00020 -0.00064 0.00007
Cl14 0.00015 0.00046 -0.00105
Cl15 0.00012 0.00003 0.00018
Cl16 0.00131 0.00979 0.00713
Cl17 0.00127 -0.00235 -0.00149
Cl18 0.00151 0.00123 0.00015
Cl19 0.00162 0.00066 -0.00007
Cl20 0.00067 -0.00013 0.00084
Cl21 -0.00027 0.00101 0.00013
Cl22 0.00055 0.00083 0.00012
Cl23 0.01284 0.00851 0.00096
Cl24 0.00405 0.01128 -0.00677
Cl25 0.00023 -0.00057 0.00064
Cl26 -0.00021 0.00045 0.00025
Cl27 0.00104 0.00118 -0.00022
Cl28 -0.00038 0.00168 0.00125
Cl29 -0.00013 -0.00002 0.00000
Cl30 0.00058 0.00063 -0.00114
Cl31 -0.00081 -0.00023 -0.00129
Cl32 -0.00076 -0.00008 -0.00020
Cl33 -0.00021 -0.00010 -0.00114
Cl34 0.00022 0.00230 -0.00023
Cl35 0.00067 -0.00160 -0.00162
Cl36 -0.01965 -0.12777 -0.01099
Br1 0.00065 0.00009 0.00011
Br2 -0.00017 0.00003 0.00077
Br3 0.00129 -0.00333 0.00338
Br4 -0.00060 -0.00041 -0.00015
Br5 0.00094 -0.00058 0.00016
Br6 -0.00003 -0.00060 -0.00103
Br7 0.00117 0.00044 0.00059
Br8 0.00005 -0.00091 -0.00132

Cl36 moved by 0.00059 -0.01499 0.00001
Na1 -0.00056 0.00067 0.00189
Na2 0.00061 0.00001 -0.00004
Al1 -0.00020 -0.00050 0.00254
Al2 -0.02582 -0.08840 -0.01200
Al3 -0.00088 0.00229 -0.00021
Al4 0.00508 0.00126 -0.00432
Al5 -0.00147 0.00190 0.00053
Al6 0.02223 -0.01407 -0.00062
Ti1 0.00039 -0.00090 0.00041
Ti2 0.00012 0.00056 0.00051
Ti3 0.00153 0.00210 -0.00070
Ti4 -0.00060 0.00095 0.00030
Ti5 0.00064 0.00063 -0.00023
Ti6 -0.00069 0.00071 -0.00011
Cl1 -0.00589 -0.00232 0.00038
Cl2 0.00134 0.00310 -0.00028
Cl3 0.00046 0.00109 0.00028
Cl4 -0.00034 -0.00159 -0.00082
Cl5 0.00000 -0.00116 -0.00007
Cl6 0.00015 0.00313 -0.00016
Cl7 -0.00216 -0.00245 -0.00270
Cl8 0.00095 0.00146 0.00068
Cl9 -0.00269 0.00303 0.00173
Cl10 0.00065 -0.00036 0.00059
Cl11 -0.00078 0.00018 -0.00062
Cl12 -0.00049 0.00145 -0.00270
Cl13 0.00007 -0.00051 -0.00009
Cl14 0.00030 0.00054 -0.00121
Cl15 0.00049 -0.00055 -0.00068
Cl16 -0.00114 -0.00971 -0.00577
Cl17 0.00172 -0.00297 -0.00205
Cl18 0.00082 -0.00075 0.00002
Cl19 0.00154 -0.00006 0.00008
Cl20 0.00070 -0.00021 0.00085
Cl21 0.00002 -0.00036 -0.00012
Cl22 0.00036 0.00007 0.00012
Cl23 -0.01195 -0.00954 -0.00101
Cl24 -0.00428 -0.01202 0.01055
Cl25 0.00034 -0.00078 0.00109
Cl26 0.00013 -0.00105 0.00056
Cl27 -0.00068 0.00013 -0.00021
Cl28 -0.00026 0.00141 0.00117
Cl29 0.00016 -0.00010 -0.00001
Cl30 -0.00007 -0.00071 0.00154
Cl31 -0.00087 -0.00040 -0.00070
Cl32 -0.00095 -0.00063 -0.00012
Cl33 -0.00022 -0.00009 -0.00115
Cl34 0.00104 -0.00166 0.00042
Cl35 -0.00096 -0.00052 -0.00056
Cl36 0.02062 0.13100 0.01113
Br1 0.00061 0.00013 0.00013
Br2 0.00006 -0.00031 0.00012
Br3 0.00104 -0.00279 0.00248
Br4 -0.00101 -0.00004 -0.00083
Br5 0.00067 -0.00026 0.00073
Br6 0.00004 -0.00051 -0.00091
Br7 0.00058 0.00049 0.00052
Br8 -0.00052 -0.00004 -0.00038

Cl36 moved by -0.00102 -0.00151 0.01489
Na1 -0.00121 -0.00031 0.00094
Na2 -0.00028 0.00078 0.00091
Al1 0.00079 -0.00136 0.00161
Al2 -0.00177 0.00105 0.00710
Al3 -0.00062 0.00018 0.00016
Al4 0.00270 0.00103 -0.00266
Al5 -0.00110 -0.00056 0.00057
Al6 -0.00273 -0.00003 0.00857
Ti1 0.00058 -0.00001 -0.00043
Ti2 0.00011 0.00012 -0.00048
Ti3 0.00133 0.00205 -0.00184
Ti4 -0.00030 0.00015 -0.00047
Ti5 0.00029 0.00055 0.00054
Ti6 -0.00066 0.00069 -0.00065
Cl1 -0.00030 -0.00093 -0.00175
Cl2 -0.00746 0.00236 0.00124
Cl3 0.00032 0.00052 0.00041
Cl4 -0.00040 -0.00084 -0.00098
Cl5 -0.00042 0.00107 0.00033
Cl6 0.00758 -0.00192 0.00201
Cl7 -0.00193 -0.00217 -0.00239
Cl8 -0.00067 0.00222 0.00151
Cl9 -0.00279 0.00316 0.00187
Cl10 0.00050 -0.00037 0.00058
Cl11 -0.00089 0.00010 -0.00058
Cl12 -0.00073 0.00171 -0.00206
Cl13 0.00013 -0.00037 0.00005
Cl14 0.00013 0.00045 -0.00103
Cl15 0.00022 -0.00014 -0.00005
Cl16 0.00070 0.00627 0.00198
Cl17 0.00150 -0.00263 -0.00181
Cl18 0.00118 0.00023 0.00010
Cl19 0.00155 0.00031 -0.00002
Cl20 0.00075 -0.00024 0.00101
Cl21 -0.00008 0.00031 -0.00011
Cl22 0.00046 0.00046 0.00012
Cl23 -0.00098 -0.00173 -0.00170
Cl24 -0.00207 -0.00886 0.00550
Cl25 0.00041 -0.00092 0.00134
Cl26 -0.00006 -0.00033 0.00028
Cl27 -0.00036 0.00035 -0.00037
Cl28 -0.00033 0.00153 0.00126
Cl29 -0.00003 -0.00006 0.00001
Cl30 0.00013 -0.00038 0.00090
Cl31 -0.00093 -0.00030 -0.00104
Cl32 -0.00088 -0.00040 -0.00016
Cl33 -0.00034 -0.00017 -0.00101
Cl34 0.00065 -0.00016 0.00035
Cl35 -0.00034 -0.00098 -0.00096
Cl36 0.00644 0.00222 -0.02479
Br1 0.00077 -0.00008 0.00057
Br2 -0.00012 -0.00004 0.00064
Br3 0.00117 -0.00307 0.00296
Br4 -0.00081 -0.00018 -0.00055
Br5 0.00078 -0.00043 0.00048
Br6 0.00010 -0.00043 -0.00085
Br7 0.00080 0.00049 0.00052
Br8 -0.00053 0.00003 0.00227

Cl36 moved by 0.00102 0.00151 -0.01489
Na1 -0.00141 -0.00030 0.00058
Na2 -0.00002 -0.00008 0.00009
Al1 0.00099 -0.00096 0.00078
Al2 0.00082 0.00259 -0.00910
Al3 -0.00046 0.00014 -0.00048
Al4 -0.00200 -0.00031 0.00046
Al5 -0.00120 -0.00040 0.00070
Al6 0.00443 0.00065 -0.00804
Ti1 -0.00005 0.00071 0.00174
Ti2 -0.00030 0.00104 -0.00005
Ti3 0.00100 0.00255 -0.00090
Ti4 -0.00043 0.00025 0.00031
Ti5 -0.00010 0.00032 0.00054
Ti6 -0.00039 0.00031 0.00093
Cl1 0.00146 -0.00004 0.00197
Cl2 0.00717 -0.00220 -0.00120
Cl3 0.00016 0.00022 0.00035
Cl4 -0.00041 -0.00073 -0.00068
Cl5 -0.00051 0.00023 0.00010
Cl6 -0.00789 0.00148 -0.00267
Cl7 -0.00209 -0.00237 -0.00261
Cl8 0.00069 0.00145 0.00107
Cl9 -0.00247 0.00274 0.00156
Cl10 0.00078 -0.00041 0.00054
Cl11 -0.00050 0.00019 -0.00064
Cl12 -0.00053 0.00129 -0.00223
Cl13 0.00013 -0.00079 -0.00006
Cl14 0.00033 0.00055 -0.00123
Cl15 0.00039 -0.00038 -0.00046
Cl16 -0.00049 -0.00605 -0.00046
Cl17 0.00149 -0.00269 -0.00173
Cl18 0.00114 0.00025 0.00008
Cl19 0.00161 0.00030 0.00003
Cl20 0.00063 -0.00010 0.00068
Cl21 -0.00017 0.00034 0.00012
Cl22 0.00046 0.00044 0.00011
Cl23 0.00167 0.00059 0.00165
Cl24 0.00191 0.00827 -0.00191
Cl25 0.00015 -0.00043 0.00039
Cl26 -0.00003 -0.00027 0.00053
Cl27 0.00072 0.00097 -0.00006
Cl28 -0.00032 0.00156 0.00116
Cl29 0.00006 -0.00007 -0.00003
Cl30 0.00039 0.00031 -0.00051
Cl31 -0.00076 -0.00033 -0.00094
Cl32 -0.00082 -0.00030 -0.00016
Cl33 -0.00008 -0.00002 -0.00128
Cl34 0.00061 0.00076 -0.00014
Cl35 0.00006 -0.00115 -0.00121
Cl36 -0.00845 -0.00525 0.02411
Br1 0.00050 0.00030 -0.00033
Br2 0.00000 -0.00024 0.00025
Br3 0.00116 -0.00304 0.00290
Br4 -0.00080 -0.00027 -0.00043
Br5 0.00083 -0.00041 0.00041
Br6 -0.00008 -0.00068 -0.00109
Br7 0.00095 0.00044 0.00059
Br8 0.00006 -0.00098 -0.00412

Br1 moved by 0.01500 0.00001 0.00001
Na1 -0.00136 -0.00029 0.00063
Na2 -0.00022 0.00035 0.00025
Al1 0.00030 -0.00054 0.00033
Al2 -0.00040 0.00149 -0.00191
Al3 -0.00054 0.00025 -0.00045
Al4 0.00045 -0.00006 -0.00182
Al5 -0.00111 -0.00044 0.00009
Al6 0.00107 0.00006 -0.00046
Ti1 0.03406 -0.02520 0.04789
Ti2 -0.00047 0.00104 -0.00037
Ti3 0.00130 0.00269 -0.00119
Ti4 -0.00035 0.00096 0.00015
Ti5 -0.00033 0.00047 0.00133
Ti6 -0.00102 -0.00030 0.00030
Cl1 0.00048 -0.00050 0.00029
Cl2 -0.00022 0.00023 0.00033
Cl3 -0.00290 -0.00329 -0.00252
Cl4 -0.00040 -0.00082 -0.00074
Cl5 -0.00049 0.00040 0.00061
Cl6 -0.00015 -0.00026 -0.00003
Cl7 -0.00208 -0.00233 -0.00258
Cl8 0.00020 0.00183 0.00151
Cl9 -0.00246 0.00279 0.00166
Cl10 0.00092 -0.00046 0.00059
Cl11 0.00272 -0.00301 0.00569
Cl12 -0.00022 0.00122 -0.00178
Cl13 0.00006 -0.00082 0.00008
Cl14 0.00204 0.00173 -0.00102
Cl15 0.00040 -0.00048 -0.00051
Cl16 0.00002 0.00016 0.00112
Cl17 0.00164 -0.00280 -0.00169
Cl18 0.00115 0.00023 0.00016
Cl19 0.00155 0.00028 0.00010
Cl20 0.00075 -0.00031 0.00087
Cl21 -0.00014 0.00032 0.00010
Cl22 0.00037 0.00000 0.00008
Cl23 0.00038 -0.00047 0.00009
Cl24 -0.00012 -0.00036 0.00216
Cl25 0.00029 -0.00075 0.00098
Cl26 -0.00001 -0.00035 0.00054
Cl27 0.00022 0.00076 -0.00005
Cl28 -0.00059 0.00180 0.00120
Cl29 -0.00003 -0.00009 -0.00005
Cl30 0.00024 0.00013 0.00033
Cl31 -0.00100 -0.00007 -0.00126
Cl32 -0.00089 -0.00044 -0.00013
Cl33 0.00036 0.00023 -0.00159
Cl34 0.00054 0.00040 0.00038
Cl35 0.00046 -0.00070 0.00011
Cl36 -0.00110 -0.00118 -0.00018
Br1 -0.03608 0.02578 -0.05208
Br2 -0.00006 -0.00023 0.00031
Br3 0.00113 -0.00302 0.00289
Br4 -0.00072 -0.00034 -0.00030
Br5 0.00182 -0.00111 -0.00100
Br6 0.00256 0.00137 -0.00041
Br7 0.00134 0.00042 0.00049
Br8 -0.00335 0.00358 0.00046

Br1 moved by -0.01500 -0.00001 -0.00001
Na1 -0.00126 -0.00032 0.00089
Na2 -0.00008 0.00035 0.00076
Al1 0.00150 -0.00179 0.00209
Al2 -0.00069 0.00141 -0.00015
Al3 -0.00054 0.00008 0.00013
Al4 0.00024 0.00080 -0.00037
Al5 -0.00119 -0.00049 0.00118
Al6 0.00117 0.00044 0.00093
Ti1 -0.03401 0.02567 -0.04616
Ti2 0.00027 0.00012 -0.00015
Ti3 0.00107 0.00193 -0.00157
Ti4 -0.00038 -0.00057 -0.00030
Ti5 0.00052 0.00040 -0.00027
Ti6 -0.00002 0.00131 -0.00002
Cl1 0.00067 -0.00047 -0.00006
Cl2 -0.00013 -0.00004 -0.00030
Cl3 0.00341 0.00408 0.00325
Cl4 -0.00041 -0.00076 -0.00092
Cl5 -0.00044 0.00088 -0.00019
Cl6 -0.00024 -0.00015 -0.00065
Cl7 -0.00193 -0.00221 -0.00243
Cl8 -0.00017 0.00182 0.00106
Cl9 -0.00282 0.00312 0.00177
Cl10 0.00036 -0.00032 0.00053
Cl11 -0.00403 0.00320 -0.00671
Cl12 -0.00106 0.00178 -0.00253
Cl13 0.00021 -0.00034 -0.00010
Cl14 -0.00154 -0.00069 -0.00122
Cl15 0.00021 -0.00004 0.00001
Cl16 0.00019 0.00010 0.00039
Cl17 0.00135 -0.00252 -0.00185
Cl18 0.00117 0.00025 0.00002
Cl19 0.00161 0.00032 -0.00009
Cl20 0.00062 -0.00003 0.00082
Cl21 -0.00011 0.00032 -0.00009
Cl22 0.00055 0.00090 0.00015
Cl23 0.00031 -0.00065 -0.00014
Cl24 -0.00004 -0.00010 0.00141
Cl25 0.00027 -0.00060 0.00075
Cl26 -0.00007 -0.00025 0.00026
Cl27 0.00015 0.00055 -0.00038
Cl28 -0.00005 0.00128 0.00122
Cl29 0.00006 -0.00004 0.00003
Cl30 0.00028 -0.00021 0.00006
Cl31 -0.00068 -0.00057 -0.00071
Cl32 -0.00082 -0.00026 -0.00019
Cl33 -0.00080 -0.00042 -0.00068
Cl34 0.00073 0.00018 -0.00016
Cl35 -0.00075 -0.00144 -0.00232
Cl36 -0.00114 -0.00122 -0.00045
Br1 0.03783 -0.02529 0.05180
Br2 -0.00005 -0.00004 0.00057
Br3 0.00120 -0.00309 0.00298
Br4 -0.00089 -0.00011 -0.00067
Br5 -0.00026 0.00030 0.00195
Br6 -0.00266 -0.00256 -0.00155
Br7 0.00040 0.00051 0.00061
Br8 0.00290 -0.00452 -0.00223

Br1 moved by -0.00059 0.01499 -0.00001
Na1 -0.00131 -0.00036 0.00101
Na2 0.00007 0.00043 0.00091
Al1 0.00115 -0.00153 0.00187
Al2 -0.00080 0.00142 0.00030
Al3 -0.00054 0.00002 0.00023
Al4 -0.00018 0.00171 0.00014
Al5 -0.00122 -0.00050 0.00131
Al6 0.00124 0.00049 0.00124
Ti1 -0.02613 0.05260 -0.06622
Ti2 0.00024 -0.00026 -0.00006
Ti3 0.00067 0.00132 -0.00124
Ti4 -0.00053 -0.00158 -0.00043
Ti5 0.00028 0.00053 -0.00029
Ti6 0.00029 0.00105 -0.00062
Cl1 0.00074 -0.00046 -0.00019
Cl2 -0.00015 -0.00007 -0.00043
Cl3 -0.00068 0.00614 -0.00480
Cl4 -0.00041 -0.00074 -0.00095
Cl5 -0.00042 0.00091 -0.00025
Cl6 -0.00029 -0.00012 -0.00077
Cl7 -0.00164 -0.00189 -0.00213
Cl8 -0.00009 0.00183 0.00106
Cl9 -0.00272 0.00307 0.00183
Cl10 0.00032 -0.00035 0.00054
Cl11 -0.00681 -0.00086 0.00007
Cl12 -0.00068 0.00321 -0.00409
Cl13 0.00025 -0.00014 -0.00005
Cl14 0.00219 0.00183 -0.00158
Cl15 0.00010 0.00022 0.00030
Cl16 0.00026 0.00000 0.00021
Cl17 0.00144 -0.00255 -0.00187
Cl18 0.00117 0.00024 0.00000
Cl19 0.00163 0.00033 -0.00013
Cl20 0.00056 0.00008 0.00066
Cl21 -0.00010 0.00033 -0.00012
Cl22 0.00073 0.00260 0.00071
Cl23 0.00029 -0.00069 -0.00020
Cl24 0.00008 -0.00004 0.00116
Cl25 0.00035 -0.00082 0.00110
Cl26 -0.00009 -0.00021 0.00020
Cl27 0.00012 0.00033 -0.00053
Cl28 -0.00043 0.00162 0.00132
Cl29 0.00018 -0.00003 0.00004
Cl30 0.00042 -0.00017 0.00027
Cl31 -0.00058 -0.00061 -0.00071
Cl32 -0.00083 -0.00035 -0.00016
Cl33 -0.00071 -0.00040 -0.00070
Cl34 0.00075 0.00015 -0.00023
Cl35 -0.00009 -0.00168 -0.00150
Cl36 -0.00116 -0.00122 -0.00052
Br1 0.02727 -0.05602 0.07369
Br2 -0.00008 -0.00002 0.00066
Br3 0.00096 -0.00281 0.00257
Br4 -0.00094 -0.00004 -0.00079
Br5 0.00043 -0.00001 0.00142
Br6 0.00116 0.00006 -0.00114
Br7 0.00050 0.00044 0.00049
Br8 0.00376 -0.00645 -0.00264

Br1 moved by 0.00059 -0.01499 0.00001
Na1 -0.00131 -0.00025 0.00051
Na2 -0.00037 0.00028 0.00010
Al1 0.00064 -0.00081 0.00055
Al2 -0.00029 0.00149 -0.00237
Al3 -0.00055 0.00030 -0.00055
Al4 0.00085 -0.00096 -0.00238
Al5 -0.00108 -0.00044 -0.00004
Al6 0.00100 0.00002 -0.00077
Ti1 0.02736 -0.05201 0.06940
Ti2 -0.00044 0.00142 -0.00046
Ti3 0.00166 0.00327 -0.00148
Ti4 -0.00021 0.00193 0.00028
Ti5 -0.00009 0.00033 0.00136
Ti6 -0.00134 -0.00007 0.00088
Cl1 0.00041 -0.00051 0.00041
Cl2 -0.00020 0.00026 0.00047
Cl3 0.00122 -0.00551 0.00575
Cl4 -0.00040 -0.00084 -0.00071
Cl5 -0.00051 0.00038 0.00067
Cl6 -0.00010 -0.00030 0.00010
Cl7 -0.00237 -0.00264 -0.00287
Cl8 0.00012 0.00182 0.00151
Cl9 -0.00254 0.00283 0.00160
Cl10 0.00097 -0.00043 0.00057
Cl11 0.00541 0.00115 -0.00132
Cl12 -0.00059 -0.00016 -0.00029
Cl13 0.00001 -0.00102 0.00003
Cl14 -0.00168 -0.00080 -0.00068
Cl15 0.00051 -0.00073 -0.00079
Cl16 -0.00006 0.00027 0.00130
Cl17 0.00155 -0.00277 -0.00167
Cl18 0.00116 0.00024 0.00017
Cl19 0.00153 0.00028 0.00014
Cl20 0.00082 -0.00041 0.00102
Cl21 -0.00015 0.00031 0.00013
Cl22 0.00019 -0.00161 -0.00044
Cl23 0.00039 -0.00043 0.00015
Cl24 -0.00024 -0.00043 0.00242
Cl25 0.00021 -0.00053 0.00064
Cl26 0.00001 -0.00039 0.00061
Cl27 0.00026 0.00098 0.00011
Cl28 -0.00022 0.00148 0.00110
Cl29 -0.00015 -0.00009 -0.00006
Cl30 0.00010 0.00008 0.00013
Cl31 -0.00111 -0.00002 -0.00128
Cl32 -0.00088 -0.00036 -0.00016
Cl33 0.00028 0.00022 -0.00158
Cl34 0.00051 0.00043 0.00046
Cl35 -0.00019 -0.00047 -0.00067
Cl36 -0.00108 -0.00118 -0.00012
Br1 -0.02671 0.05629 -0.07540
Br2 -0.00004 -0.00025 0.00022
Br3 0.00137 -0.00330 0.00328
Br4 -0.00067 -0.00042 -0.00018
Br5 0.00117 -0.00082 -0.00051
Br6 -0.00116 -0.00115 -0.00080
Br7 0.00126 0.00050 0.00062
Br8 -0.00426 0.00552 0.00089

Br1 moved by -0.00102 -0.00151 0.01489
Na1 -0.00135 -0.00024 0.00026
Na2 -0.00041 0.00032 -0.00023
Al1 0.00007 -0.00018 -0.00055
Al2 -0.00009 0.00172 -0.00367
Al3 -0.00055 0.00040 -0.00103
Al4 0.00059 -0.00072 -0.00359
Al5 -0.00106 -0.00046 -0.00083
Al6 0.00078 -0.00017 -0.00181
Ti1 0.04844 -0.07075 0.14404
Ti2 -0.00066 0.00212 -0.00049
Ti3 0.00173 0.00416 -0.00109
Ti4 -0.00034 0.00243 0.00085
Ti5 -0.00056 0.00020 0.00190
Ti6 -0.00122 -0.00087 0.00096
Cl1 0.00028 -0.00055 0.00065
Cl2 -0.00016 0.00037 0.00090
Cl3 -0.00366 -0.00961 -0.00134
Cl4 -0.00039 -0.00088 -0.00058
Cl5 -0.00054 0.00008 0.00120
Cl6 0.00001 -0.00039 0.00052
Cl7 -0.00255 -0.00290 -0.00311
Cl8 0.00033 0.00186 0.00185
Cl9 -0.00222 0.00249 0.00137
Cl10 0.00114 -0.00048 0.00059
Cl11 0.01061 0.00187 -0.00340
Cl12 -0.00016 -0.00093 0.00054
Cl13 -0.00007 -0.00141 0.00004
Cl14 -0.00082 -0.00023 -0.00058
Cl15 0.00061 -0.00092 -0.00104
Cl16 -0.00017 0.00012 0.00182
Cl17 0.00166 -0.00291 -0.00152
Cl18 0.00115 0.00024 0.00027
Cl19 0.00150 0.00027 0.00029
Cl20 0.00076 -0.00047 0.00082
Cl21 -0.00019 0.00034 0.00029
Cl22 0.00006 -0.00050 0.00035
Cl23 0.00045 -0.00030 0.00034
Cl24 -0.00032 -0.00071 0.00291
Cl25 0.00021 -0.00057 0.00066
Cl26 0.00006 -0.00046 0.00084
Cl27 0.00040 0.00104 0.00040
Cl28 -0.00044 0.00169 0.00109
Cl29 -0.00005 -0.00014 -0.00011
Cl30 0.00033 0.00084 0.00122
Cl31 -0.00121 0.00004 -0.00130
Cl32 -0.00081 -0.00018 -0.00021
Cl33 0.00062 0.00034 -0.00181
Cl34 0.00041 0.00055 0.00078
Cl35 0.00100 -0.00011 0.00152
Cl36 -0.00100 -0.00120 0.00015
Br1 -0.05264 0.07807 -0.15344
Br2 -0.00007 -0.00040 0.00002
Br3 0.00142 -0.00338 0.00338
Br4 -0.00058 -0.00053 0.00000
Br5 0.00037 -0.00050 -0.00009
Br6 0.00004 -0.00031 -0.00050
Br7 0.00156 0.00042 0.00052
Br8 -0.00231 0.00237 0.00901

Br1 moved by 0.00102 0.00151 -0.01489
Na1 -0.00127 -0.00037 0.00126
Na2 0.00011 0.00038 0.00124
Al1 0.00173 -0.00216 0.00297
Al2 -0.00099 0.00118 0.00160
Al3 -0.00053 -0.00006 0.00071
Al4 0.00011 0.00146 0.00141
Al5 -0.00124 -0.00047 0.00210
Al6 0.00145 0.00067 0.00228
Ti1 -0.04450 0.06700 -0.13592
Ti2 0.00046 -0.00096 -0.00004
Ti3 0.00061 0.00044 -0.00167
Ti4 -0.00038 -0.00198 -0.00101
Ti5 0.00074 0.00068 -0.00077
Ti6 0.00015 0.00185 -0.00070
Cl1 0.00087 -0.00042 -0.00043
Cl2 -0.00018 -0.00018 -0.00086
Cl3 0.00407 0.01027 0.00202
Cl4 -0.00042 -0.00070 -0.00108
Cl5 -0.00038 0.00121 -0.00078
Cl6 -0.00040 -0.00002 -0.00119
Cl7 -0.00146 -0.00163 -0.00189
Cl8 -0.00030 0.00179 0.00072
Cl9 -0.00305 0.00342 0.00207
Cl10 0.00014 -0.00030 0.00052
Cl11 -0.01188 -0.00151 0.00207
Cl12 -0.00111 0.00402 -0.00492
Cl13 0.00034 0.00026 -0.00006
Cl14 0.00125 0.00121 -0.00166
Cl15 0.00000 0.00039 0.00053
Cl16 0.00037 0.00014 -0.00031
Cl17 0.00132 -0.00241 -0.00202
Cl18 0.00117 0.00024 -0.00010
Cl19 0.00166 0.00034 -0.00028
Cl20 0.00062 0.00012 0.00088
Cl21 -0.00006 0.00031 -0.00029
Cl22 0.00085 0.00136 -0.00011
Cl23 0.00023 -0.00081 -0.00039
Cl24 0.00015 0.00026 0.00066
Cl25 0.00036 -0.00078 0.00108
Cl26 -0.00014 -0.00014 -0.00004
Cl27 -0.00003 0.00027 -0.00082
Cl28 -0.00021 0.00141 0.00134
Cl29 0.00007 0.00001 0.00009
Cl30 0.00018 -0.00093 -0.00083
Cl31 -0.00048 -0.00066 -0.00070
Cl32 -0.00090 -0.00054 -0.00011
Cl33 -0.00104 -0.00053 -0.00047
Cl34 0.00085 0.00003 -0.00055
Cl35 -0.00134 -0.00205 -0.00379
Cl36 -0.00124 -0.00120 -0.00078
Br1 0.05051 -0.07348 0.14705
Br2 -0.00004 0.00012 0.00086
Br3 0.00092 -0.00273 0.00249
Br4 -0.00102 0.00007 -0.00097
Br5 0.00124 -0.00035 0.00094
Br6 0.00001 -0.00076 -0.00143
Br7 0.00020 0.00051 0.00058
Br8 0.00184 -0.00331 -0.01051

Br2 moved by 0.01500 0.00001 0.00001
Na1 -0.00136 -0.00036 0.00102
Na2 -0.00021 0.00039 0.00087
Al1 0.00082 -0.00112 0.00167
Al2 -0.00014 0.00174 -0.00049
Al3 -0.00067 -0.00033 0.00040
Al4 0.00036 0.00039 -0.00047
Al5 -0.00088 -0.00089 0.00072
Al6 0.00106 0.00054 0.00074
Ti1 -0.00025 -0.00071 0.00000
Ti2 0.03645 -0.02779 -0.05131
Ti3 0.00192 0.00328 -0.00059
Ti4 -0.00022 0.00001 0.00004
Ti5 0.00014 0.00114 0.00021
Ti6 0.00097 -0.00078 0.00085
Cl1 0.00046 -0.00058 -0.00008
Cl2 -0.00007 -0.00010 -0.00025
Cl3 0.00281 0.00310 0.00047
Cl4 -0.00035 -0.00061 -0.00107
Cl5 -0.00046 0.00077 0.00002
Cl6 -0.00022 -0.00021 -0.00057
Cl7 -0.00291 -0.00294 -0.00307
Cl8 -0.00002 0.00178 0.00112
Cl9 -0.00241 0.00270 0.00156
Cl10 0.00410 -0.00309 -0.00440
Cl11 -0.00016 0.00019 -0.00053
Cl12 -0.00066 0.00152 -0.00228
Cl13 -0.00293 -0.00455 0.00287
Cl14 -0.00001 0.00032 -0.00094
Cl15 0.00197 -0.00085 0.00020
Cl16 -0.00008 -0.00007 0.00053
Cl17 0.00157 -0.00273 -0.00192
Cl18 0.00118 0.00038 0.00006
Cl19 0.00146 0.00052 -0.00012
Cl20 0.00202 -0.00066 0.00035
Cl21 -0.00001 0.00047 -0.00010
Cl22 0.00043 0.00037 0.00013
Cl23 0.00032 -0.00069 -0.00012
Cl24 -0.00007 -0.00014 0.00153
Cl25 0.00008 -0.00047 0.00045
Cl26 -0.00012 -0.00012 0.00008
Cl27 0.00010 0.00057 -0.00051
Cl28 -0.00085 0.00213 0.00101
Cl29 0.00159 0.00092 0.00002
Cl30 0.00020 0.00002 0.00001
Cl31 -0.00072 -0.00054 -0.00069
Cl32 -0.00100 -0.00082 -0.00011
Cl33 0.00137 -0.00069 0.00026
Cl34 0.00060 0.00038 0.00019
Cl35 -0.00009 -0.00114 -0.00125
Cl36 -0.00117 -0.00132 -0.00039
Br1 0.00062 0.00009 0.00010
Br2 -0.04241 0.03071 0.05297
Br3 0.00107 -0.00288 0.00260
Br4 -0.00434 0.00372 -0.00165
Br5 0.00084 -0.00055 0.00049
Br6 -0.00012 -0.00061 -0.00092
Br7 0.00083 0.00044 0.00058
Br8 -0.00045 -0.00026 -0.00035

Br2 moved by -0.01500 -0.00001 -0.00001
Na1 -0.00127 -0.00025 0.00050
Na2 -0.00010 0.00032 0.00014
Al1 0.00096 -0.00121 0.00075
Al2 -0.00094 0.00116 -0.00158
Al3 -0.00041 0.00066 -0.00072
Al4 0.00034 0.00033 -0.00173
Al5 -0.00142 -0.00004 0.00055
Al6 0.00117 -0.00003 -0.00028
Ti1 0.00078 0.00138 0.00131
Ti2 -0.03622 0.02931 0.05138
Ti3 0.00042 0.00134 -0.00213
Ti4 -0.00055 0.00038 -0.00019
Ti5 0.00005 -0.00027 0.00086
Ti6 -0.00198 0.00179 -0.00062
Cl1 0.00069 -0.00039 0.00031
Cl2 -0.00027 0.00029 0.00029
Cl3 -0.00222 -0.00225 0.00029
Cl4 -0.00047 -0.00097 -0.00059
Cl5 -0.00047 0.00052 0.00041
Cl6 -0.00017 -0.00020 -0.00011
Cl7 -0.00112 -0.00158 -0.00193
Cl8 0.00005 0.00187 0.00145
Cl9 -0.00284 0.00320 0.00186
Cl10 -0.00290 0.00240 0.00569
Cl11 -0.00122 0.00010 -0.00068
Cl12 -0.00061 0.00148 -0.00203
Cl13 0.00318 0.00336 -0.00292
Cl14 0.00046 0.00068 -0.00132
Cl15 -0.00128 0.00029 -0.00068
Cl16 0.00028 0.00033 0.00098
Cl17 0.00142 -0.00260 -0.00162
Cl18 0.00115 0.00010 0.00011
Cl19 0.00170 0.00009 0.00013
Cl20 -0.00058 0.00029 0.00132
Cl21 -0.00024 0.00017 0.00011
Cl22 0.00049 0.00054 0.00010
Cl23 0.00036 -0.00043 0.00007
Cl24 -0.00009 -0.00032 0.00204
Cl25 0.00048 -0.00088 0.00128
Cl26 0.00004 -0.00048 0.00072
Cl27 0.00026 0.00074 0.00009
Cl28 0.00019 0.00098 0.00143
Cl29 -0.00159 -0.00108 -0.00004
Cl30 0.00032 -0.00009 0.00038
Cl31 -0.00096 -0.00009 -0.00129
Cl32 -0.00071 0.00012 -0.00021
Cl33 -0.00188 0.00051 -0.00257
Cl34 0.00067 0.00020 0.00004
Cl35 -0.00019 -0.00099 -0.00092
Cl36 -0.00107 -0.00109 -0.00024
Br1 0.00064 0.00013 0.00013
Br2 0.04184 -0.03139 -0.05276
Br3 0.00126 -0.00322 0.00325
Br4 0.00272 -0.00419 0.00064
Br5 0.00077 -0.00029 0.00040
Br6 0.00014 -0.00051 -0.00102
Br7 0.00092 0.00049 0.00052
Br8 -0.00002 -0.00068 -0.00136

Br2 moved by -0.00059 0.01499 -0.00001
Na1 -0.00127 -0.00027 0.00045
Na2 -0.00005 0.00034 0.00001
Al1 0.00098 -0.00130 0.00062
Al2 -0.00108 0.00107 -0.00192
Al3 -0.00040 0.00096 -0.00069
Al4 0.00025 0.00050 -0.00205
Al5 -0.00149 0.00007 0.00060
Al6 0.00114 -0.00024 -0.00048
Ti1 0.00081 0.00098 0.00146
Ti2 -0.03022 0.05296 0.06911
Ti3 0.00067 0.00164 -0.00188
Ti4 -0.00070 -0.00016 0.00088
Ti5 -0.00013 -0.00120 0.00089
Ti6 -0.00171 0.00297 -0.00105
Cl1 0.00075 -0.00042 0.00040
Cl2 -0.00030 0.00039 0.00041
Cl3 0.00141 0.00063 0.00025
Cl4 -0.00053 -0.00105 -0.00056
Cl5 -0.00047 0.00051 0.00043
Cl6 -0.00016 -0.00020 -0.00003
Cl7 -0.00148 0.00242 0.00024
Cl8 0.00007 0.00190 0.00150
Cl9 -0.00287 0.00323 0.00189
Cl10 -0.00547 -0.00146 -0.00071
Cl11 -0.00112 0.00013 -0.00070
Cl12 -0.00061 0.00151 -0.00200
Cl13 -0.00087 0.00544 0.00459
Cl14 0.00044 0.00066 -0.00135
Cl15 -0.00051 -0.00025 -0.00125
Cl16 0.00027 0.00037 0.00105
Cl17 0.00142 -0.00254 -0.00157
Cl18 0.00117 0.00006 0.00008
Cl19 0.00172 0.00004 0.00016
Cl20 -0.00025 0.00031 0.00086
Cl21 -0.00030 0.00001 0.00007
Cl22 0.00066 0.00098 0.00009
Cl23 0.00038 -0.00034 0.00009
Cl24 -0.00009 -0.00040 0.00221
Cl25 0.00045 -0.00105 0.00143
Cl26 0.00005 -0.00053 0.00076
Cl27 0.00030 0.00074 0.00020
Cl28 0.00028 0.00073 0.00154
Cl29 0.00159 0.00048 -0.00006
Cl30 0.00037 -0.00021 0.00059
Cl31 -0.00106 0.00012 -0.00152
Cl32 -0.00056 0.00200 -0.00089
Cl33 -0.00074 -0.00016 -0.00139
Cl34 0.00068 0.00018 -0.00001
Cl35 -0.00017 -0.00103 -0.00087
Cl36 -0.00105 -0.00102 -0.00019
Br1 0.00054 0.00022 -0.00013
Br2 0.03310 -0.06264 -0.07344
Br3 0.00124 -0.00326 0.00324
Br4 0.00350 -0.00587 0.00124
Br5 0.00071 -0.00025 0.00057
Br6 -0.00029 0.00142 -0.00254
Br7 0.00103 0.00046 0.00052
Br8 -0.00002 -0.00057 -0.00117

Br2 moved by 0.00059 -0.01499 0.00001
Na1 -0.00136 -0.00034 0.00107
Na2 -0.00025 0.00037 0.00099
Al1 0.00080 -0.00102 0.00179
Al2 -0.00001 0.00183 -0.00015
Al3 -0.00068 -0.00064 0.00036
Al4 0.00045 0.00022 -0.00015
Al5 -0.00081 -0.00101 0.00066
Al6 0.00110 0.00074 0.00094
Ti1 -0.00026 -0.00024 -0.00014
Ti2 0.02922 -0.05165 -0.06774
Ti3 0.00167 0.00298 -0.00083
Ti4 -0.00004 0.00056 -0.00104
Ti5 0.00033 0.00210 0.00019
Ti6 0.00065 -0.00201 0.00124
Cl1 0.00040 -0.00055 -0.00017
Cl2 -0.00005 -0.00020 -0.00037
Cl3 -0.00090 0.00010 0.00051
Cl4 -0.00028 -0.00052 -0.00110
Cl5 -0.00046 0.00078 0.00000
Cl6 -0.00023 -0.00022 -0.00065
Cl7 -0.00255 -0.00715 -0.00537
Cl8 -0.00003 0.00175 0.00107
Cl9 -0.00238 0.00266 0.00154
Cl10 0.00677 0.00067 0.00179
Cl11 -0.00027 0.00015 -0.00052
Cl12 -0.00065 0.00149 -0.00230
Cl13 0.00108 -0.00646 -0.00442
Cl14 0.00001 0.00034 -0.00090
Cl15 0.00114 -0.00026 0.00076
Cl16 -0.00007 -0.00011 0.00046
Cl17 0.00157 -0.00278 -0.00197
Cl18 0.00115 0.00042 0.00009
Cl19 0.00144 0.00057 -0.00015
Cl20 0.00165 -0.00065 0.00083
Cl21 0.00005 0.00064 -0.00006
Cl22 0.00026 -0.00008 0.00014
Cl23 0.00030 -0.00078 -0.00014
Cl24 -0.00007 -0.00006 0.00137
Cl25 0.00012 -0.00030 0.00032
Cl26 -0.00013 -0.00007 0.00005
Cl27 0.00006 0.00057 -0.00062
Cl28 -0.00094 0.00240 0.00091
Cl29 -0.00160 -0.00061 0.00004
Cl30 0.00015 0.00014 -0.00020
Cl31 -0.00062 -0.00076 -0.00045
Cl32 -0.00115 -0.00280 0.00061
Cl33 0.00033 -0.00003 -0.00088
Cl34 0.00058 0.00039 0.00024
Cl35 -0.00011 -0.00110 -0.00130
Cl36 -0.00120 -0.00138 -0.00044
Br1 0.00073 -0.00001 0.00038
Br2 -0.03244 0.06231 0.07244
Br3 0.00109 -0.00284 0.00261
Br4 -0.00506 0.00538 -0.00225
Br5 0.00090 -0.00060 0.00030
Br6 0.00032 -0.00243 0.00056
Br7 0.00071 0.00047 0.00058
Br8 -0.00045 -0.00038 -0.00056

Br2 moved by -0.00102 -0.00151 0.01489
Na1 -0.00122 -0.00021 0.00011
Na2 0.00010 0.00027 -0.00066
Al1 0.00109 -0.00137 0.00001
Al2 -0.00161 0.00067 -0.00277
Al3 -0.00013 0.00147 -0.00162
Al4 0.00022 0.00037 -0.00311
Al5 -0.00177 0.00054 0.00032
Al6 0.00114 -0.00044 -0.00112
Ti1 0.00084 0.00169 0.00236
Ti2 -0.04997 0.06334 0.12897
Ti3 -0.00024 0.00065 -0.00265
Ti4 0.00022 -0.00037 0.00214
Ti5 0.00009 -0.00104 0.00153
Ti6 -0.00264 0.00353 -0.00557
Cl1 0.00093 -0.00019 0.00065
Cl2 -0.00038 0.00057 0.00069
Cl3 -0.00050 -0.00118 0.00003
Cl4 -0.00075 -0.00120 -0.00023
Cl5 -0.00048 0.00034 0.00071
Cl6 -0.00011 -0.00024 0.00031
Cl7 -0.00086 0.00106 -0.00061
Cl8 0.00011 0.00196 0.00172
Cl9 -0.00299 0.00337 0.00196
Cl10 -0.01010 -0.00164 -0.00135
Cl11 -0.00136 0.00020 -0.00079
Cl12 -0.00059 0.00149 -0.00184
Cl13 0.00473 0.00927 -0.00315
Cl14 0.00068 0.00084 -0.00153
Cl15 0.00047 -0.00107 -0.00103
Cl16 0.00040 0.00059 0.00131
Cl17 0.00132 -0.00245 -0.00136
Cl18 0.00112 -0.00008 0.00011
Cl19 0.00182 -0.00011 0.00026
Cl20 -0.00096 0.00075 0.00052
Cl21 -0.00043 -0.00009 0.00028
Cl22 0.00055 0.00107 0.00006
Cl23 0.00041 -0.00025 0.00021
Cl24 -0.00013 -0.00055 0.00264
Cl25 0.00075 -0.00139 0.00243
Cl26 0.00015 -0.00074 0.00125
Cl27 0.00048 0.00092 0.00077
Cl28 -0.00021 0.00142 0.00660
Cl29 0.00019 -0.00035 -0.00021
Cl30 0.00054 -0.00032 0.00093
Cl31 -0.00112 0.00023 -0.00169
Cl32 -0.00053 -0.00023 0.00036
Cl33 0.00255 -0.00105 0.00075
Cl34 0.00070 0.00011 -0.00004
Cl35 -0.00030 -0.00090 -0.00056
Cl36 -0.00095 -0.00088 -0.00008
Br1 0.00051 0.00031 -0.00026
Br2 0.05384 -0.06865 -0.14153
Br3 0.00135 -0.00344 0.00356
Br4 0.00086 -0.00201 0.01034
Br5 0.00085 -0.00024 0.00020
Br6 0.00015 -0.00402 0.00091
Br7 0.00089 0.00051 0.00051
Br8 0.00030 -0.00080 -0.00174

Br2 moved by 0.00102 0.00151 -0.01489
Na1 -0.00140 -0.00039 0.00142
Na2 -0.00040 0.00043 0.00166
Al1 0.00069 -0.00096 0.00241
Al2 0.00051 0.00223 0.00071
Al3 -0.00094 -0.00113 0.00132
Al4 0.00048 0.00035 0.00092
Al5 -0.00053 -0.00146 0.00096
Al6 0.00110 0.00094 0.00159
Ti1 -0.00030 -0.00098 -0.00105
Ti2 0.04686 -0.05810 -0.12404
Ti3 0.00258 0.00396 -0.00008
Ti4 -0.00097 0.00076 -0.00238
Ti5 0.00009 0.00184 -0.00046
Ti6 0.00166 -0.00259 0.00595
Cl1 0.00022 -0.00078 -0.00043
Cl2 0.00004 -0.00037 -0.00065
Cl3 0.00098 0.00191 0.00074
Cl4 -0.00007 -0.00038 -0.00143
Cl5 -0.00045 0.00094 -0.00029
Cl6 -0.00028 -0.00016 -0.00099
Cl7 -0.00316 -0.00564 -0.00440
Cl8 -0.00008 0.00169 0.00085
Cl9 -0.00226 0.00253 0.00146
Cl10 0.01130 0.00080 0.00239
Cl11 -0.00004 0.00009 -0.00042
Cl12 -0.00068 0.00151 -0.00246
Cl13 -0.00437 -0.01036 0.00302
Cl14 -0.00023 0.00016 -0.00072
Cl15 0.00011 0.00058 0.00056
Cl16 -0.00020 -0.00033 0.00020
Cl17 0.00167 -0.00288 -0.00218
Cl18 0.00121 0.00056 0.00006
Cl19 0.00134 0.00071 -0.00026
Cl20 0.00238 -0.00113 0.00120
Cl21 0.00018 0.00073 -0.00028
Cl22 0.00037 -0.00015 0.00017
Cl23 0.00028 -0.00087 -0.00026
Cl24 -0.00003 0.00009 0.00093
Cl25 -0.00019 0.00005 -0.00071
Cl26 -0.00023 0.00013 -0.00045
Cl27 -0.00011 0.00039 -0.00119
Cl28 -0.00043 0.00168 -0.00442
Cl29 -0.00013 0.00023 0.00020
Cl30 -0.00002 0.00025 -0.00054
Cl31 -0.00056 -0.00085 -0.00030
Cl32 -0.00115 -0.00043 -0.00067
Cl33 -0.00305 0.00087 -0.00306
Cl34 0.00056 0.00047 0.00026
Cl35 0.00002 -0.00123 -0.00161
Cl36 -0.00130 -0.00152 -0.00055
Br1 0.00076 -0.00010 0.00051
Br2 -0.05104 0.06427 0.13710
Br3 0.00099 -0.00267 0.00230
Br4 -0.00248 0.00157 -0.01104
Br5 0.00075 -0.00059 0.00070
Br6 -0.00013 0.00301 -0.00288
Br7 0.00087 0.00042 0.00060
Br8 -0.00076 -0.00015 0.00002

Br3 moved by 0.01500 0.00001 0.00001
Na1 0.00454 0.00030 -0.00530
Na2 0.00000 0.00045 0.00059
Al1 -0.00088 -0.00018 0.00170
Al2 -0.00068 0.00134 -0.00118
Al3 -0.00112 0.00067 -0.00164
Al4 0.00018 0.00073 -0.00091
Al5 -0.00127 -0.00047 0.00010
Al6 0.00105 -0.00047 -0.00017
Ti1 0.00033 0.00067 0.00035
Ti2 0.00005 0.00064 -0.00061
Ti3 0.04726 -0.03695 0.05197
Ti4 -0.00076 -0.00034 0.00006
Ti5 0.00026 0.00042 -0.00040
Ti6 -0.00033 0.00162 0.00079
Cl1 0.00063 -0.00049 0.00013
Cl2 -0.00022 0.00022 0.00020
Cl3 0.00021 0.00021 0.00039
Cl4 -0.00039 -0.00117 -0.00062
Cl5 0.00134 0.00032 0.00173
Cl6 -0.00026 0.00008 -0.00026
Cl7 0.00071 -0.00147 0.00170
Cl8 0.00008 0.00182 0.00122
Cl9 0.00043 -0.00090 0.00357
Cl10 0.00055 -0.00040 0.00057
Cl11 -0.00072 0.00009 -0.00060
Cl12 0.00354 0.00340 -0.00216
Cl13 0.00011 -0.00063 0.00001
Cl14 -0.00738 0.00138 -0.00287
Cl15 0.00029 -0.00020 -0.00013
Cl16 0.00012 0.00015 0.00083
Cl17 0.00512 -0.00226 -0.00271
Cl18 0.00138 0.00029 0.00021
Cl19 0.00169 0.00028 0.00009
Cl20 0.00072 -0.00008 0.00075
Cl21 -0.00015 0.00039 0.00047
Cl22 0.00058 0.00082 0.00017
Cl23 0.00040 -0.00011 0.00039
Cl24 -0.00002 -0.00024 0.00176
Cl25 0.00024 -0.00072 0.00077
Cl26 0.00013 -0.00085 0.00151
Cl27 0.00013 0.00053 -0.00029
Cl28 0.00003 0.00113 0.00108
Cl29 0.00014 -0.00002 -0.00005
Cl30 0.00029 -0.00010 0.00018
Cl31 -0.00073 -0.00047 -0.00065
Cl32 -0.00083 -0.00036 -0.00001
Cl33 -0.00029 -0.00018 -0.00116
Cl34 0.00061 0.00037 0.00035
Cl35 -0.00003 -0.00129 -0.00117
Cl36 -0.00102 -0.00108 -0.00029
Br1 0.00060 -0.00010 0.00035
Br2 -0.00015 -0.00007 0.00062
Br3 -0.05660 0.03481 -0.05062
Br4 -0.00074 -0.00030 -0.00035
Br5 0.00062 -0.00031 0.00094
Br6 -0.00025 -0.00093 -0.00127
Br7 0.00074 0.00045 0.00064
Br8 -0.00027 -0.00045 -0.00078

Br3 moved by -0.01500 -0.00001 -0.00001
Na1 -0.00708 -0.00086 0.00657
Na2 -0.00030 0.00025 0.00042
Al1 0.00271 -0.00216 0.00071
Al2 -0.00040 0.00156 -0.00090
Al3 0.00005 -0.00035 0.00134
Al4 0.00052 -0.00001 -0.00129
Al5 -0.00102 -0.00047 0.00118
Al6 0.00118 0.00098 0.00063
Ti1 0.00021 0.00002 0.00096
Ti2 -0.00026 0.00052 0.00009
Ti3 -0.04504 0.04072 -0.05350
Ti4 0.00003 0.00074 -0.00022
Ti5 -0.00007 0.00044 0.00148
Ti6 -0.00074 -0.00062 -0.00051
Cl1 0.00053 -0.00048 0.00010
Cl2 -0.00013 -0.00002 -0.00017
Cl3 0.00028 0.00054 0.00037
Cl4 -0.00042 -0.00040 -0.00104
Cl5 -0.00233 0.00097 -0.00138
Cl6 -0.00013 -0.00049 -0.00041
Cl7 -0.00472 -0.00311 -0.00665
Cl8 -0.00006 0.00184 0.00136
Cl9 -0.00567 0.00676 -0.00006
Cl10 0.00074 -0.00039 0.00054
Cl11 -0.00066 0.00020 -0.00062
Cl12 -0.00498 -0.00050 -0.00215
Cl13 0.00016 -0.00053 -0.00003
Cl14 0.00778 -0.00039 0.00061
Cl15 0.00032 -0.00033 -0.00037
Cl16 0.00008 0.00012 0.00068
Cl17 -0.00204 -0.00303 -0.00084
Cl18 0.00094 0.00019 -0.00004
Cl19 0.00146 0.00033 -0.00008
Cl20 0.00066 -0.00026 0.00095
Cl21 -0.00010 0.00026 -0.00047
Cl22 0.00034 0.00008 0.00007
Cl23 0.00029 -0.00101 -0.00044
Cl24 -0.00014 -0.00022 0.00181
Cl25 0.00033 -0.00063 0.00097
Cl26 -0.00022 0.00024 -0.00070
Cl27 0.00024 0.00079 -0.00013
Cl28 -0.00066 0.00195 0.00134
Cl29 -0.00012 -0.00010 0.00003
Cl30 0.00023 0.00003 0.00021
Cl31 -0.00096 -0.00016 -0.00134
Cl32 -0.00087 -0.00035 -0.00031
Cl33 -0.00013 0.00000 -0.00113
Cl34 0.00065 0.00020 -0.00013
Cl35 -0.00026 -0.00084 -0.00101
Cl36 -0.00123 -0.00133 -0.00034
Br1 0.00067 0.00032 -0.00011
Br2 0.00004 -0.00021 0.00026
Br3 0.05909 -0.03995 0.05547
Br4 -0.00087 -0.00016 -0.00063
Br5 0.00099 -0.00053 -0.00005
Br6 0.00027 -0.00018 -0.00067
Br7 0.00101 0.00048 0.00046
Br8 -0.00019 -0.00050 -0.00094

Br3 moved by -0.00059 0.01499 -0.00001
Na1 -0.00281 -0.00064 0.00226
Na2 -0.00027 0.00014 0.00034
Al1 0.00269 0.00043 0.00104
Al2 -0.00038 0.00171 -0.00082
Al3 -0.00016 -0.00029 0.00155
Al4 0.00057 -0.00036 -0.00142
Al5 -0.00089 -0.00094 0.00235
Al6 0.00104 0.00180 0.00039
Ti1 -0.00002 -0.00020 0.00120
Ti2 -0.00030 0.00048 0.00039
Ti3 -0.03576 0.06100 -0.06274
Ti4 -0.00029 0.00111 -0.00026
Ti5 0.00002 0.00057 0.00218
Ti6 -0.00030 -0.00124 -0.00087
Cl1 0.00051 -0.00052 0.00008
Cl2 -0.00008 -0.00014 -0.00019
Cl3 0.00032 0.00066 0.00037
Cl4 -0.00038 -0.00014 -0.00113
Cl5 -0.00109 0.00085 -0.00085
Cl6 -0.00010 -0.00054 -0.00006
Cl7 -0.00398 -0.01113 -0.00319
Cl8 -0.00013 0.00137 0.00123
Cl9 -0.00769 0.00811 0.00063
Cl10 0.00076 -0.00038 0.00054
Cl11 -0.00053 0.00025 -0.00065
Cl12 -0.00005 0.00141 -0.00205
Cl13 0.00017 -0.00051 -0.00004
Cl14 0.00378 0.00409 -0.00607
Cl15 0.00036 -0.00038 -0.00048
Cl16 0.00009 0.00009 0.00062
Cl17 0.00242 -0.00325 -0.00159
Cl18 0.00104 0.00036 -0.00015
Cl19 0.00146 0.00042 -0.00031
Cl20 0.00068 -0.00038 0.00116
Cl21 -0.00005 0.00024 -0.00061
Cl22 0.00030 -0.00006 0.00006
Cl23 0.00025 -0.00146 -0.00057
Cl24 -0.00016 -0.00022 0.00184
Cl25 0.00030 -0.00060 0.00092
Cl26 -0.00047 0.00400 -0.00454
Cl27 0.00025 0.00092 -0.00005
Cl28 -0.00062 0.00298 0.00172
Cl29 0.00014 -0.00011 -0.00002
Cl30 0.00022 0.00012 0.00023
Cl31 -0.00106 -0.00002 -0.00163
Cl32 -0.00092 -0.00046 -0.00036
Cl33 -0.00018 -0.00013 -0.00111
Cl34 0.00069 0.00014 -0.00050
Cl35 -0.00035 -0.00066 -0.00093
Cl36 -0.00123 -0.00148 -0.00036
Br1 0.00067 0.00036 -0.00019
Br2 0.00012 -0.00034 0.00004
Br3 0.04016 -0.06618 0.07490
Br4 -0.00093 -0.00009 -0.00077
Br5 0.00097 -0.00073 -0.00041
Br6 0.00040 0.00003 -0.00049
Br7 0.00096 0.00049 0.00042
Br8 -0.00015 -0.00054 -0.00104

Br3 moved by 0.00059 -0.01499 0.00001
Na1 0.00015 0.00006 -0.00071
Na2 -0.00003 0.00055 0.00067
Al1 -0.00090 -0.00271 0.00134
Al2 -0.00071 0.00118 -0.00126
Al3 -0.00091 0.00061 -0.00186
Al4 0.00013 0.00107 -0.00077
Al5 -0.00141 0.00001 -0.00108
Al6 0.00119 -0.00130 0.00004
Ti1 0.00056 0.00089 0.00012
Ti2 0.00010 0.00068 -0.00092
Ti3 0.03933 -0.05705 0.06229
Ti4 -0.00044 -0.00070 0.00010
Ti5 0.00017 0.00030 -0.00111
Ti6 -0.00074 0.00221 0.00114
Cl1 0.00064 -0.00045 0.00015
Cl2 -0.00026 0.00033 0.00023
Cl3 0.00017 0.00009 0.00039
Cl4 -0.00044 -0.00142 -0.00054
Cl5 0.00016 0.00043 0.00128
Cl6 -0.00029 0.00013 -0.00060
Cl7 -0.00003 0.00668 -0.00184
Cl8 0.00016 0.00228 0.00135
Cl9 0.00252 -0.00229 0.00287
Cl10 0.00052 -0.00040 0.00058
Cl11 -0.00086 0.00003 -0.00057
Cl12 -0.00121 0.00156 -0.00223
Cl13 0.00010 -0.00065 0.00002
Cl14 -0.00333 -0.00312 0.00389
Cl15 0.00025 -0.00014 -0.00002
Cl16 0.00011 0.00018 0.00090
Cl17 0.00056 -0.00209 -0.00195
Cl18 0.00128 0.00012 0.00032
Cl19 0.00170 0.00019 0.00032
Cl20 0.00070 0.00004 0.00054
Cl21 -0.00020 0.00041 0.00061
Cl22 0.00062 0.00096 0.00018
Cl23 0.00043 0.00033 0.00054
Cl24 0.00000 -0.00023 0.00174
Cl25 0.00026 -0.00074 0.00080
Cl26 0.00039 -0.00449 0.00520
Cl27 0.00012 0.00040 -0.00037
Cl28 -0.00002 0.00017 0.00071
Cl29 -0.00012 -0.00002 0.00001
Cl30 0.00029 -0.00019 0.00015
Cl31 -0.00062 -0.00061 -0.00034
Cl32 -0.00078 -0.00024 0.00004
Cl33 -0.00024 -0.00006 -0.00117
Cl34 0.00057 0.00043 0.00073
Cl35 0.00007 -0.00146 -0.00124
Cl36 -0.00102 -0.00092 -0.00026
Br1 0.00059 -0.00014 0.00043
Br2 -0.00023 0.00007 0.00085
Br3 -0.03915 0.06058 -0.07133
Br4 -0.00068 -0.00036 -0.00021
Br5 0.00063 -0.00010 0.00130
Br6 -0.00038 -0.00113 -0.00145
Br7 0.00080 0.00044 0.00068
Br8 -0.00031 -0.00041 -0.00068

Br3 moved by -0.00102 -0.00151 0.01489
Na1 -0.00312 -0.00046 0.00253
Na2 0.00014 0.00046 0.00076
Al1 -0.00042 -0.00314 0.00170
Al2 -0.00079 0.00087 -0.00153
Al3 -0.00129 0.00101 -0.00329
Al4 0.00000 0.00129 -0.00046
Al5 -0.00127 0.00001 -0.00171
Al6 0.00084 -0.00221 -0.00090
Ti1 0.00076 0.00107 -0.00013
Ti2 0.00020 0.00060 -0.00151
Ti3 0.04995 -0.06066 0.10208
Ti4 0.00032 -0.00137 -0.00018
Ti5 0.00026 0.00048 -0.00231
Ti6 -0.00054 0.00245 0.00187
Cl1 0.00065 -0.00040 0.00020
Cl2 -0.00033 0.00053 0.00060
Cl3 0.00015 0.00000 0.00040
Cl4 -0.00044 -0.00168 -0.00034
Cl5 0.00121 0.00007 0.00238
Cl6 -0.00043 0.00065 -0.00028
Cl7 0.00408 0.00231 0.00430
Cl8 -0.00015 0.00248 0.00109
Cl9 0.00335 -0.00271 -0.00702
Cl10 0.00046 -0.00039 0.00061
Cl11 -0.00099 -0.00004 -0.00053
Cl12 0.00041 0.00237 -0.00263
Cl13 0.00009 -0.00062 0.00005
Cl14 -0.00457 -0.00610 0.00612
Cl15 0.00011 0.00006 0.00033
Cl16 0.00010 0.00025 0.00106
Cl17 -0.00026 -0.00217 -0.00228
Cl18 0.00141 0.00014 0.00046
Cl19 0.00154 0.00014 0.00052
Cl20 0.00068 0.00021 0.00021
Cl21 -0.00023 0.00047 0.00106
Cl22 0.00070 0.00115 0.00025
Cl23 0.00074 0.00101 0.00192
Cl24 0.00006 -0.00021 0.00169
Cl25 0.00015 -0.00066 0.00046
Cl26 0.00087 -0.00538 0.00601
Cl27 0.00007 0.00028 -0.00048
Cl28 0.00026 0.00043 0.00083
Cl29 -0.00064 0.00002 0.00002
Cl30 0.00033 -0.00028 0.00007
Cl31 -0.00044 -0.00085 0.00015
Cl32 -0.00080 -0.00035 0.00018
Cl33 -0.00013 -0.00020 -0.00138
Cl34 0.00052 0.00052 0.00102
Cl35 0.00018 -0.00167 -0.00137
Cl36 -0.00083 -0.00073 -0.00021
Br1 0.00058 -0.00026 0.00054
Br2 -0.00039 0.00018 0.00110
Br3 -0.05298 0.07285 -0.11451
Br4 -0.00058 -0.00047 0.00002
Br5 0.00055 -0.00008 0.00183
Br6 -0.00052 -0.00131 -0.00159
Br7 0.00073 0.00042 0.00073
Br8 -0.00037 -0.00037 -0.00056

Br3 moved by 0.00102 0.00151 -0.01489
Na1 0.00077 -0.00009 -0.00132
Na2 -0.00044 0.00025 0.00024
Al1 0.00219 0.00082 0.00066
Al2 -0.00030 0.00204 -0.00055
Al3 0.00021 -0.00068 0.00298
Al4 0.00070 -0.00056 -0.00174
Al5 -0.00104 -0.00095 0.00298
Al6 0.00140 0.00274 0.00136
Ti1 -0.00021 -0.00037 0.00145
Ti2 -0.00040 0.00056 0.00100
Ti3 -0.04454 0.06174 -0.10088
Ti4 -0.00107 0.00176 0.00006
Ti5 -0.00007 0.00038 0.00338
Ti6 -0.00051 -0.00141 -0.00160
Cl1 0.00050 -0.00057 0.00003
Cl2 -0.00001 -0.00034 -0.00057
Cl3 0.00034 0.00074 0.00036
Cl4 -0.00038 0.00012 -0.00133
Cl5 -0.00220 0.00122 -0.00199
Cl6 0.00004 -0.00107 -0.00040
Cl7 -0.00801 -0.00681 -0.00921
Cl8 0.00020 0.00117 0.00150
Cl9 -0.00857 0.00859 0.01027
Cl10 0.00082 -0.00040 0.00051
Cl11 -0.00040 0.00033 -0.00069
Cl12 -0.00163 0.00064 -0.00164
Cl13 0.00017 -0.00054 -0.00007
Cl14 0.00498 0.00695 -0.00822
Cl15 0.00050 -0.00058 -0.00085
Cl16 0.00010 0.00002 0.00046
Cl17 0.00324 -0.00315 -0.00124
Cl18 0.00091 0.00034 -0.00029
Cl19 0.00162 0.00047 -0.00052
Cl20 0.00070 -0.00054 0.00148
Cl21 -0.00002 0.00018 -0.00106
Cl22 0.00022 -0.00024 -0.00002
Cl23 -0.00006 -0.00215 -0.00203
Cl24 -0.00023 -0.00025 0.00189
Cl25 0.00042 -0.00069 0.00128
Cl26 -0.00096 0.00493 -0.00533
Cl27 0.00029 0.00103 0.00006
Cl28 -0.00090 0.00265 0.00159
Cl29 0.00067 -0.00014 -0.00004
Cl30 0.00018 0.00020 0.00032
Cl31 -0.00125 0.00022 -0.00214
Cl32 -0.00090 -0.00035 -0.00050
Cl33 -0.00030 0.00001 -0.00090
Cl34 0.00074 0.00006 -0.00080
Cl35 -0.00046 -0.00046 -0.00080
Cl36 -0.00143 -0.00168 -0.00042
Br1 0.00068 0.00047 -0.00030
Br2 0.00028 -0.00046 -0.00022
Br3 0.05192 -0.07553 0.11690
Br4 -0.00103 0.00002 -0.00100
Br5 0.00105 -0.00075 -0.00094
Br6 0.00053 0.00019 -0.00036
Br7 0.00103 0.00051 0.00037
Br8 -0.00010 -0.00058 -0.00117

Br4 moved by 0.01500 0.00001 0.00001
Na1 -0.00114 -0.00010 0.00049
Na2 0.00019 0.00004 0.00013
Al1 0.00089 -0.00100 0.00073
Al2 -0.00073 0.00051 -0.00165
Al3 0.00037 0.00009 -0.00048
Al4 -0.00028 -0.00033 -0.00216
Al5 -0.00230 0.00005 0.00061
Al6 0.00079 0.00051 0.00057
Ti1 -0.00016 0.00088 0.00054
Ti2 0.03919 -0.03039 0.05328
Ti3 0.00098 0.00213 -0.00187
Ti4 -0.00092 0.00018 0.00091
Ti5 0.00020 0.00153 0.00089
Ti6 -0.00060 0.00061 -0.00111
Cl1 0.00046 0.00037 0.00033
Cl2 -0.00001 0.00007 -0.00030
Cl3 0.00014 0.00010 0.00048
Cl4 0.00137 -0.00085 -0.00193
Cl5 -0.00036 0.00046 0.00047
Cl6 -0.00018 -0.00021 -0.00037
Cl7 -0.00179 -0.00200 -0.00225
Cl8 0.00004 0.00177 0.00144
Cl9 -0.00271 0.00303 0.00179
Cl10 0.00426 -0.00290 0.00508
Cl11 -0.00036 0.00007 -0.00057
Cl12 -0.00058 0.00142 -0.00200
Cl13 -0.00326 -0.00524 -0.00269
Cl14 0.00021 0.00050 -0.00111
Cl15 0.00136 -0.00088 -0.00168
Cl16 0.00382 0.00321 0.00126
Cl17 0.00147 -0.00266 -0.00160
Cl18 0.00166 0.00018 0.00023
Cl19 0.00210 -0.00057 0.00052
Cl20 0.00051 0.00008 0.00056
Cl21 0.00173 0.00203 -0.00046
Cl22 0.00044 0.00041 0.00012
Cl23 0.00035 -0.00073 -0.00008
Cl24 -0.00003 -0.00022 0.00190
Cl25 0.00041 -0.00088 0.00138
Cl26 -0.00013 -0.00041 0.00067
Cl27 0.00050 0.00111 0.00092
Cl28 -0.00045 0.00168 0.00143
Cl29 0.00051 -0.00002 -0.00006
Cl30 0.00048 -0.00008 0.00060
Cl31 -0.00078 -0.00047 -0.00097
Cl32 -0.00111 -0.00111 -0.00021
Cl33 -0.00038 -0.00023 -0.00090
Cl34 0.00081 0.00013 -0.00009
Cl35 -0.00019 -0.00080 -0.00084
Cl36 -0.00092 -0.00099 -0.00028
Br1 0.00072 -0.00003 0.00034
Br2 -0.00360 0.00399 0.00233
Br3 0.00123 -0.00318 0.00315
Br4 -0.04588 0.03043 -0.05634
Br5 0.00095 -0.00069 0.00008
Br6 0.00018 -0.00044 -0.00078
Br7 0.00077 0.00044 0.00052
Br8 -0.00023 -0.00062 -0.00101

Br4 moved by -0.01500 -0.00001 -0.00001
Na1 -0.00148 -0.00051 0.00102
Na2 -0.00048 0.00067 0.00088
Al1 0.00089 -0.00133 0.00167
Al2 -0.00036 0.00237 -0.00044
Al3 -0.00151 0.00021 0.00021
Al4 0.00097 0.00104 -0.00006
Al5 -0.00003 -0.00097 0.00065
Al6 0.00144 -0.00001 -0.00011
Ti1 0.00070 -0.00019 0.00078
Ti2 -0.03900 0.03200 -0.05458
Ti3 0.00135 0.00247 -0.00086
Ti4 0.00017 0.00023 -0.00105
Ti5 0.00000 -0.00065 0.00019
Ti6 -0.00045 0.00039 0.00137
Cl1 0.00068 -0.00134 -0.00011
Cl2 -0.00032 0.00013 0.00034
Cl3 0.00035 0.00066 0.00028
Cl4 -0.00225 -0.00070 0.00030
Cl5 -0.00056 0.00082 -0.00004
Cl6 -0.00021 -0.00020 -0.00031
Cl7 -0.00223 -0.00254 -0.00276
Cl8 0.00000 0.00188 0.00113
Cl9 -0.00255 0.00288 0.00164
Cl10 -0.00306 0.00221 -0.00413
Cl11 -0.00103 0.00022 -0.00065
Cl12 -0.00069 0.00157 -0.00230
Cl13 0.00351 0.00406 0.00270
Cl14 0.00024 0.00050 -0.00115
Cl15 -0.00070 0.00033 0.00112
Cl16 -0.00348 -0.00283 0.00026
Cl17 0.00152 -0.00266 -0.00194
Cl18 0.00071 0.00030 -0.00005
Cl19 0.00107 0.00117 -0.00051
Cl20 0.00086 -0.00042 0.00113
Cl21 -0.00203 -0.00143 0.00046
Cl22 0.00048 0.00049 0.00012
Cl23 0.00033 -0.00039 0.00003
Cl24 -0.00013 -0.00023 0.00168
Cl25 0.00016 -0.00047 0.00035
Cl26 0.00005 -0.00019 0.00013
Cl27 -0.00013 0.00021 -0.00133
Cl28 -0.00020 0.00142 0.00099
Cl29 -0.00048 -0.00011 0.00005
Cl30 0.00004 0.00001 -0.00021
Cl31 -0.00090 -0.00016 -0.00101
Cl32 -0.00060 0.00041 -0.00010
Cl33 -0.00004 0.00004 -0.00138
Cl34 0.00045 0.00044 0.00032
Cl35 -0.00009 -0.00133 -0.00134
Cl36 -0.00133 -0.00141 -0.00035
Br1 0.00055 0.00024 -0.00009
Br2 0.00347 -0.00429 -0.00140
Br3 0.00110 -0.00293 0.00272
Br4 0.04395 -0.03143 0.05618
Br5 0.00066 -0.00015 0.00081
Br6 -0.00016 -0.00067 -0.00116
Br7 0.00098 0.00049 0.00058
Br8 -0.00024 -0.00033 -0.00071

Br4 moved by -0.00059 0.01499 -0.00001
Na1 -0.00140 -0.00052 0.00101
Na2 -0.00053 0.00086 0.00102
Al1 0.00080 -0.00137 0.00171
Al2 0.00007 0.00327 -0.00067
Al3 -0.00100 0.00039 0.00067
Al4 0.00110 0.00130 0.00035
Al5 -0.00086 -0.00146 0.00076
Al6 0.00143 -0.00017 -0.00029
Ti1 0.00069 -0.00051 0.00083
Ti2 -0.03323 0.05503 -0.07177
Ti3 0.00138 0.00249 -0.00081
Ti4 0.00001 0.00031 -0.00119
Ti5 -0.00014 -0.00131 0.00018
Ti6 -0.00040 0.00039 0.00175
Cl1 0.00108 0.00147 0.00149
Cl2 -0.00027 0.00020 0.00045
Cl3 0.00037 0.00081 0.00035
Cl4 -0.00050 -0.00121 -0.00065
Cl5 -0.00047 0.00089 -0.00011
Cl6 -0.00021 -0.00022 -0.00027
Cl7 -0.00225 -0.00256 -0.00280
Cl8 0.00002 0.00191 0.00115
Cl9 -0.00254 0.00287 0.00164
Cl10 -0.00580 -0.00153 0.00189
Cl11 -0.00106 0.00019 -0.00064
Cl12 -0.00069 0.00159 -0.00232
Cl13 -0.00070 0.00513 -0.00422
Cl14 0.00025 0.00050 -0.00115
Cl15 -0.00025 0.00018 0.00085
Cl16 0.00150 0.00057 0.00114
Cl17 0.00154 -0.00266 -0.00193
Cl18 0.00098 0.00048 0.00003
Cl19 0.00105 0.00332 -0.00189
Cl20 0.00098 -0.00047 0.00116
Cl21 0.00254 0.00205 -0.00038
Cl22 0.00049 0.00045 0.00012
Cl23 0.00034 -0.00031 0.00005
Cl24 -0.00016 -0.00038 0.00164
Cl25 0.00012 -0.00040 0.00018
Cl26 -0.00017 -0.00014 0.00000
Cl27 -0.00032 -0.00008 -0.00137
Cl28 -0.00015 0.00138 0.00093
Cl29 -0.00045 -0.00016 -0.00003
Cl30 -0.00003 0.00002 -0.00035
Cl31 -0.00098 -0.00012 -0.00116
Cl32 -0.00053 0.00277 0.00085
Cl33 -0.00005 0.00009 -0.00145
Cl34 0.00062 0.00054 0.00031
Cl35 -0.00006 -0.00144 -0.00142
Cl36 -0.00136 -0.00141 -0.00031
Br1 0.00051 0.00030 -0.00018
Br2 0.00406 -0.00579 -0.00171
Br3 0.00109 -0.00292 0.00269
Br4 0.03235 -0.06399 0.07411
Br5 0.00058 0.00001 0.00102
Br6 -0.00021 -0.00078 -0.00122
Br7 0.00110 0.00044 0.00057
Br8 -0.00027 -0.00031 -0.00062

Br4 moved by 0.00059 -0.01499 0.00001
Na1 -0.00122 -0.00008 0.00051
Na2 0.00022 -0.00016 0.00000
Al1 0.00099 -0.00094 0.00070
Al2 -0.00110 -0.00034 -0.00136
Al3 -0.00008 -0.00010 -0.00101
Al4 -0.00041 -0.00060 -0.00255
Al5 -0.00145 0.00054 0.00050
Al6 0.00081 0.00068 0.00076
Ti1 -0.00014 0.00121 0.00048
Ti2 0.03212 -0.05364 0.06920
Ti3 0.00095 0.00212 -0.00192
Ti4 -0.00075 0.00009 0.00105
Ti5 0.00034 0.00221 0.00089
Ti6 -0.00065 0.00061 -0.00148
Cl1 0.00007 -0.00236 -0.00123
Cl2 -0.00007 -0.00001 -0.00041
Cl3 0.00012 -0.00006 0.00041
Cl4 -0.00031 -0.00034 -0.00102
Cl5 -0.00046 0.00038 0.00055
Cl6 -0.00018 -0.00019 -0.00041
Cl7 -0.00176 -0.00198 -0.00220
Cl8 0.00002 0.00174 0.00142
Cl9 -0.00272 0.00303 0.00179
Cl10 0.00709 0.00074 -0.00074
Cl11 -0.00033 0.00009 -0.00058
Cl12 -0.00058 0.00141 -0.00198
Cl13 0.00091 -0.00616 0.00404
Cl14 0.00021 0.00050 -0.00111
Cl15 0.00087 -0.00071 -0.00136
Cl16 -0.00130 -0.00031 0.00037
Cl17 0.00145 -0.00267 -0.00161
Cl18 0.00136 0.00000 0.00015
Cl19 0.00214 -0.00283 0.00198
Cl20 0.00040 0.00013 0.00053
Cl21 -0.00287 -0.00143 0.00040
Cl22 0.00043 0.00045 0.00011
Cl23 0.00034 -0.00082 -0.00010
Cl24 0.00000 -0.00007 0.00192
Cl25 0.00045 -0.00095 0.00155
Cl26 0.00009 -0.00047 0.00081
Cl27 0.00069 0.00141 0.00094
Cl28 -0.00049 0.00171 0.00149
Cl29 0.00048 0.00004 0.00001
Cl30 0.00055 -0.00009 0.00074
Cl31 -0.00070 -0.00052 -0.00080
Cl32 -0.00118 -0.00361 -0.00123
Cl33 -0.00038 -0.00027 -0.00083
Cl34 0.00064 0.00003 -0.00008
Cl35 -0.00023 -0.00069 -0.00076
Cl36 -0.00090 -0.00101 -0.00033
Br1 0.00075 -0.00008 0.00043
Br2 -0.00413 0.00548 0.00263
Br3 0.00124 -0.00319 0.00318
Br4 -0.03307 0.06339 -0.07302
Br5 0.00103 -0.00085 -0.00014
Br6 0.00023 -0.00033 -0.00073
Br7 0.00064 0.00049 0.00053
Br8 -0.00020 -0.00064 -0.00110

Br4 moved by -0.00102 -0.00151 0.01489
Na1 -0.00105 0.00009 0.00016
Na2 0.00034 -0.00027 -0.00075
Al1 0.00099 -0.00085 0.00001
Al2 -0.00221 -0.00060 -0.00162
Al3 0.00026 0.00100 -0.00127
Al4 -0.00051 -0.00066 -0.00332
Al5 -0.00269 0.00158 0.00036
Al6 0.00057 0.00070 0.00079
Ti1 -0.00040 0.00189 0.00048
Ti2 0.05059 -0.06669 0.12852
Ti3 0.00077 0.00192 -0.00255
Ti4 -0.00120 -0.00009 0.00164
Ti5 0.00023 0.00269 0.00160
Ti6 -0.00102 0.00113 -0.00323
Cl1 0.00134 0.00224 0.00116
Cl2 0.00008 -0.00005 -0.00055
Cl3 0.00003 -0.00041 0.00041
Cl4 -0.00319 -0.00028 0.00051
Cl5 -0.00036 0.00014 0.00089
Cl6 -0.00017 -0.00018 -0.00032
Cl7 -0.00155 -0.00176 -0.00199
Cl8 0.00007 0.00176 0.00167
Cl9 -0.00281 0.00312 0.00188
Cl10 0.01170 0.00161 -0.00223
Cl11 -0.00012 0.00004 -0.00056
Cl12 -0.00051 0.00132 -0.00177
Cl13 -0.00378 -0.01043 -0.00146
Cl14 0.00016 0.00048 -0.00106
Cl15 0.00031 -0.00052 -0.00119
Cl16 0.00110 0.00125 0.00008
Cl17 0.00140 -0.00260 -0.00137
Cl18 0.00160 -0.00020 0.00016
Cl19 0.00251 -0.00261 0.00166
Cl20 0.00030 0.00020 0.00049
Cl21 -0.00200 -0.00096 -0.00029
Cl22 0.00049 0.00061 0.00007
Cl23 0.00038 -0.00086 -0.00012
Cl24 -0.00009 -0.00027 0.00218
Cl25 0.00064 -0.00125 0.00222
Cl26 0.00022 -0.00069 0.00117
Cl27 0.00112 0.00145 0.00509
Cl28 -0.00056 0.00178 0.00188
Cl29 0.00079 0.00005 -0.00006
Cl30 0.00072 -0.00019 0.00112
Cl31 -0.00081 -0.00054 -0.00111
Cl32 -0.00135 -0.00103 0.00029
Cl33 -0.00038 -0.00045 -0.00051
Cl34 0.00088 -0.00030 -0.00033
Cl35 -0.00029 -0.00062 -0.00053
Cl36 -0.00060 -0.00084 -0.00031
Br1 0.00082 -0.00020 0.00061
Br2 -0.00137 0.00183 0.01117
Br3 0.00131 -0.00333 0.00343
Br4 -0.05481 0.07265 -0.14151
Br5 0.00114 -0.00102 -0.00038
Br6 0.00036 -0.00041 -0.00050
Br7 0.00076 0.00043 0.00052
Br8 -0.00020 -0.00081 -0.00129

Br4 moved by 0.00102 0.00151 -0.01489
Na1 -0.00158 -0.00069 0.00135
Na2 -0.00064 0.00097 0.00175
Al1 0.00079 -0.00147 0.00239
Al2 0.00109 0.00350 -0.00042
Al3 -0.00133 -0.00064 0.00097
Al4 0.00119 0.00136 0.00112
Al5 0.00036 -0.00249 0.00092
Al6 0.00167 -0.00020 -0.00032
Ti1 0.00094 -0.00119 0.00084
Ti2 -0.05442 0.07214 -0.13499
Ti3 0.00156 0.00268 -0.00019
Ti4 0.00048 0.00047 -0.00185
Ti5 -0.00005 -0.00188 -0.00051
Ti6 -0.00003 -0.00014 0.00351
Cl1 -0.00018 -0.00317 -0.00093
Cl2 -0.00042 0.00024 0.00058
Cl3 0.00045 0.00116 0.00035
Cl4 0.00231 -0.00128 -0.00215
Cl5 -0.00056 0.00114 -0.00045
Cl6 -0.00022 -0.00023 -0.00036
Cl7 -0.00246 -0.00277 -0.00301
Cl8 -0.00003 0.00189 0.00091
Cl9 -0.00245 0.00278 0.00156
Cl10 -0.01053 -0.00247 0.00345
Cl11 -0.00128 0.00024 -0.00066
Cl12 -0.00076 0.00167 -0.00252
Cl13 0.00413 0.00935 0.00151
Cl14 0.00029 0.00052 -0.00120
Cl15 0.00029 0.00001 0.00073
Cl16 -0.00092 -0.00101 0.00139
Cl17 0.00160 -0.00273 -0.00217
Cl18 0.00074 0.00067 0.00001
Cl19 0.00067 0.00313 -0.00161
Cl20 0.00108 -0.00055 0.00122
Cl21 0.00176 0.00159 0.00026
Cl22 0.00043 0.00031 0.00017
Cl23 0.00030 -0.00025 0.00007
Cl24 -0.00007 -0.00018 0.00139
Cl25 -0.00007 -0.00010 -0.00049
Cl26 -0.00030 0.00008 -0.00036
Cl27 -0.00072 -0.00012 -0.00528
Cl28 -0.00008 0.00131 0.00054
Cl29 -0.00078 -0.00017 0.00005
Cl30 -0.00020 0.00012 -0.00073
Cl31 -0.00088 -0.00009 -0.00089
Cl32 -0.00034 0.00038 -0.00061
Cl33 -0.00005 0.00026 -0.00177
Cl34 0.00039 0.00087 0.00055
Cl35 0.00000 -0.00150 -0.00164
Cl36 -0.00165 -0.00156 -0.00032
Br1 0.00044 0.00041 -0.00036
Br2 0.00124 -0.00210 -0.01056
Br3 0.00102 -0.00278 0.00243
Br4 0.05690 -0.07735 0.14634
Br5 0.00046 0.00019 0.00128
Br6 -0.00034 -0.00069 -0.00145
Br7 0.00100 0.00050 0.00058
Br8 -0.00026 -0.00015 -0.00043

Br5 moved by 0.01500 0.00001 0.00001
Na1 -0.00135 -0.00026 0.00112
Na2 -0.00017 0.00029 0.00073
Al1 0.00090 -0.00116 0.00184
Al2 -0.00033 0.00110 -0.00100
Al3 -0.00061 0.00050 0.00042
Al4 0.00029 0.00040 -0.00067
Al5 -0.00080 -0.00019 0.00121
Al6 0.00094 -0.00029 0.00075
Ti1 0.00074 -0.00004 0.00115
Ti2 -0.00007 0.00134 -0.00064
Ti3 0.00264 0.00105 -0.00083
Ti4 -0.00074 -0.00069 -0.00077
Ti5 0.03437 -0.02666 -0.04812
Ti6 0.00010 0.00130 0.00072
Cl1 0.00047 -0.00034 0.00003
Cl2 -0.00007 0.00025 -0.00009
Cl3 0.00018 0.00027 0.00040
Cl4 -0.00043 -0.00095 -0.00094
Cl5 -0.00047 0.00075 -0.00004
Cl6 -0.00025 -0.00004 -0.00062
Cl7 -0.00218 -0.00239 -0.00234
Cl8 -0.00008 0.00175 0.00099
Cl9 -0.00301 0.00346 0.00149
Cl10 0.00061 -0.00042 0.00061
Cl11 0.00053 0.00092 -0.00064
Cl12 -0.00069 0.00156 -0.00232
Cl13 -0.00006 -0.00108 0.00002
Cl14 0.00268 -0.00036 0.00062
Cl15 0.00009 -0.00008 0.00031
Cl16 0.00006 0.00019 0.00084
Cl17 0.00156 -0.00272 -0.00196
Cl18 0.00113 0.00013 0.00000
Cl19 0.00150 0.00023 -0.00018
Cl20 0.00067 -0.00019 0.00080
Cl21 -0.00002 0.00007 -0.00034
Cl22 0.00283 0.00312 0.00019
Cl23 0.00040 -0.00035 -0.00029
Cl24 -0.00006 -0.00013 0.00161
Cl25 0.00018 -0.00050 0.00045
Cl26 -0.00007 -0.00031 0.00016
Cl27 0.00016 0.00061 -0.00036
Cl28 -0.00012 0.00126 0.00110
Cl29 0.00050 -0.00003 0.00005
Cl30 0.00023 -0.00001 0.00005
Cl31 -0.00419 0.00389 -0.00268
Cl32 -0.00387 -0.00419 0.00263
Cl33 -0.00045 -0.00023 -0.00094
Cl34 0.00047 0.00011 -0.00016
Cl35 -0.00009 -0.00110 -0.00121
Cl36 -0.00106 -0.00107 -0.00032
Br1 0.00170 -0.00023 -0.00029
Br2 -0.00002 -0.00023 0.00048
Br3 0.00098 -0.00289 0.00269
Br4 -0.00066 -0.00045 -0.00016
Br5 -0.04182 0.02994 0.04981
Br6 -0.00071 -0.00085 -0.00118
Br7 0.00478 -0.00229 -0.00422
Br8 0.00275 -0.00176 -0.00001

Br5 moved by -0.01500 -0.00001 -0.00001
Na1 -0.00128 -0.00034 0.00041
Na2 -0.00013 0.00041 0.00027
Al1 0.00089 -0.00116 0.00057
Al2 -0.00075 0.00180 -0.00108
Al3 -0.00047 -0.00017 -0.00074
Al4 0.00041 0.00033 -0.00153
Al5 -0.00150 -0.00074 0.00006
Al6 0.00130 0.00079 -0.00028
Ti1 -0.00023 0.00072 0.00019
Ti2 -0.00013 -0.00017 0.00011
Ti3 -0.00028 0.00357 -0.00195
Ti4 0.00001 0.00106 0.00061
Ti5 -0.03372 0.02782 0.04969
Ti6 -0.00115 -0.00029 -0.00044
Cl1 0.00068 -0.00063 0.00019
Cl2 -0.00027 -0.00005 0.00012
Cl3 0.00031 0.00048 0.00036
Cl4 -0.00038 -0.00063 -0.00072
Cl5 -0.00046 0.00054 0.00047
Cl6 -0.00014 -0.00037 -0.00006
Cl7 -0.00183 -0.00216 -0.00266
Cl8 0.00011 0.00190 0.00158
Cl9 -0.00226 0.00246 0.00196
Cl10 0.00068 -0.00036 0.00051
Cl11 -0.00193 -0.00067 -0.00058
Cl12 -0.00058 0.00144 -0.00198
Cl13 0.00033 -0.00007 -0.00005
Cl14 -0.00233 0.00138 -0.00292
Cl15 0.00051 -0.00044 -0.00080
Cl16 0.00013 0.00007 0.00068
Cl17 0.00143 -0.00260 -0.00159
Cl18 0.00119 0.00035 0.00017
Cl19 0.00166 0.00038 0.00019
Cl20 0.00071 -0.00015 0.00089
Cl21 -0.00023 0.00058 0.00035
Cl22 -0.00182 -0.00211 0.00005
Cl23 0.00029 -0.00077 0.00024
Cl24 -0.00010 -0.00033 0.00196
Cl25 0.00039 -0.00084 0.00127
Cl26 -0.00002 -0.00030 0.00065
Cl27 0.00021 0.00071 -0.00007
Cl28 -0.00052 0.00183 0.00132
Cl29 -0.00046 -0.00009 -0.00007
Cl30 0.00028 -0.00006 0.00033
Cl31 0.00250 -0.00454 0.00066
Cl32 0.00216 0.00345 -0.00298
Cl33 0.00002 0.00004 -0.00134
Cl34 0.00079 0.00047 0.00038
Cl35 -0.00019 -0.00102 -0.00096
Cl36 -0.00118 -0.00133 -0.00031
Br1 -0.00038 0.00043 0.00051
Br2 -0.00009 -0.00004 0.00040
Br3 0.00136 -0.00322 0.00318
Br4 -0.00095 -0.00001 -0.00082
Br5 0.04295 -0.03113 -0.04950
Br6 0.00072 -0.00024 -0.00076
Br7 -0.00314 0.00331 0.00549
Br8 -0.00310 0.00075 -0.00167

Br5 moved by -0.00059 0.01499 -0.00001
Na1 -0.00123 -0.00032 0.00030
Na2 -0.00013 0.00040 0.00024
Al1 0.00081 -0.00099 0.00031
Al2 -0.00081 0.00188 -0.00103
Al3 -0.00053 -0.00036 -0.00090
Al4 0.00040 0.00025 -0.00164
Al5 -0.00163 -0.00085 -0.00030
Al6 0.00131 0.00103 -0.00028
Ti1 -0.00034 0.00018 0.00126
Ti2 -0.00036 -0.00118 0.00012
Ti3 0.00018 0.00496 -0.00185
Ti4 0.00000 0.00061 0.00072
Ti5 -0.02906 0.05211 0.06813
Ti6 -0.00101 -0.00006 -0.00023
Cl1 0.00070 -0.00067 0.00022
Cl2 -0.00032 -0.00019 0.00011
Cl3 0.00044 0.00080 0.00035
Cl4 -0.00036 -0.00055 -0.00071
Cl5 -0.00046 0.00046 0.00061
Cl6 -0.00013 -0.00041 -0.00003
Cl7 -0.00243 0.00030 -0.00446
Cl8 0.00016 0.00190 0.00168
Cl9 -0.00205 0.00221 0.00173
Cl10 0.00086 -0.00038 0.00050
Cl11 0.00056 0.00056 -0.00064
Cl12 -0.00053 0.00134 -0.00183
Cl13 0.00053 0.00259 -0.00103
Cl14 -0.00070 0.00037 -0.00156
Cl15 0.00052 -0.00030 -0.00056
Cl16 0.00014 0.00006 0.00064
Cl17 0.00144 -0.00264 -0.00154
Cl18 0.00123 0.00042 0.00022
Cl19 0.00170 0.00037 0.00030
Cl20 0.00059 -0.00004 0.00060
Cl21 -0.00024 0.00064 0.00043
Cl22 0.00171 0.00097 -0.00008
Cl23 0.00025 -0.00085 0.00026
Cl24 -0.00010 -0.00034 0.00198
Cl25 0.00036 -0.00087 0.00128
Cl26 0.00000 -0.00029 0.00072
Cl27 0.00022 0.00074 -0.00003
Cl28 -0.00055 0.00187 0.00134
Cl29 -0.00032 -0.00006 -0.00008
Cl30 0.00029 -0.00004 0.00037
Cl31 0.00365 -0.00664 0.00121
Cl32 -0.00173 0.00533 0.00418
Cl33 0.00004 0.00003 -0.00141
Cl34 0.00078 0.00050 0.00045
Cl35 -0.00018 -0.00098 -0.00093
Cl36 -0.00118 -0.00137 -0.00034
Br1 -0.00010 0.00050 0.00005
Br2 -0.00019 0.00003 0.00062
Br3 0.00129 -0.00337 0.00326
Br4 -0.00108 0.00019 -0.00109
Br5 0.03344 -0.06209 -0.07046
Br6 0.00057 0.00275 0.00124
Br7 -0.00477 -0.00022 -0.00057
Br8 -0.00166 -0.00026 -0.00188

Br5 moved by 0.00059 -0.01499 0.00001
Na1 -0.00139 -0.00028 0.00122
Na2 -0.00017 0.00030 0.00077
Al1 0.00098 -0.00134 0.00210
Al2 -0.00028 0.00101 -0.00105
Al3 -0.00055 0.00070 0.00058
Al4 0.00030 0.00047 -0.00055
Al5 -0.00067 -0.00007 0.00157
Al6 0.00092 -0.00054 0.00074
Ti1 0.00089 0.00052 0.00005
Ti2 0.00017 0.00238 -0.00064
Ti3 0.00213 -0.00037 -0.00097
Ti4 -0.00073 -0.00016 -0.00088
Ti5 0.02849 -0.05110 -0.06521
Ti6 -0.00003 0.00108 0.00051
Cl1 0.00045 -0.00030 0.00001
Cl2 -0.00003 0.00039 -0.00008
Cl3 0.00004 -0.00006 0.00041
Cl4 -0.00046 -0.00103 -0.00095
Cl5 -0.00047 0.00082 -0.00019
Cl6 -0.00026 0.00001 -0.00065
Cl7 -0.00157 -0.00472 -0.00057
Cl8 -0.00012 0.00176 0.00090
Cl9 -0.00323 0.00371 0.00172
Cl10 0.00042 -0.00040 0.00061
Cl11 -0.00198 -0.00029 -0.00058
Cl12 -0.00074 0.00166 -0.00247
Cl13 -0.00027 -0.00388 0.00107
Cl14 0.00116 0.00063 -0.00069
Cl15 0.00009 -0.00023 0.00005
Cl16 0.00006 0.00020 0.00088
Cl17 0.00155 -0.00268 -0.00200
Cl18 0.00109 0.00006 -0.00004
Cl19 0.00146 0.00023 -0.00029
Cl20 0.00079 -0.00031 0.00110
Cl21 -0.00001 0.00000 -0.00042
Cl22 -0.00077 -0.00009 0.00031
Cl23 0.00044 -0.00026 -0.00031
Cl24 -0.00006 -0.00012 0.00159
Cl25 0.00020 -0.00047 0.00044
Cl26 -0.00008 -0.00031 0.00009
Cl27 0.00014 0.00057 -0.00039
Cl28 -0.00008 0.00121 0.00108
Cl29 0.00035 -0.00007 0.00007
Cl30 0.00023 -0.00003 0.00002
Cl31 -0.00528 0.00597 -0.00322
Cl32 -0.00003 -0.00591 -0.00432
Cl33 -0.00047 -0.00022 -0.00087
Cl34 0.00048 0.00008 -0.00023
Cl35 -0.00010 -0.00115 -0.00125
Cl36 -0.00107 -0.00103 -0.00028
Br1 0.00139 -0.00028 0.00019
Br2 0.00008 -0.00031 0.00025
Br3 0.00105 -0.00275 0.00262
Br4 -0.00053 -0.00065 0.00011
Br5 -0.03110 0.06116 0.06949
Br6 -0.00057 -0.00398 -0.00329
Br7 0.00654 0.00115 0.00165
Br8 0.00122 -0.00067 0.00018

Br5 moved by -0.00102 -0.00151 0.01489
Na1 -0.00109 -0.00035 -0.00037
Na2 -0.00010 0.00046 -0.00010
Al1 0.00078 -0.00100 -0.00082
Al2 -0.00106 0.00225 -0.00134
Al3 -0.00053 -0.00058 -0.00171
Al4 0.00052 0.00017 -0.00223
Al5 -0.00207 -0.00121 -0.00131
Al6 0.00158 0.00146 -0.00129
Ti1 0.00053 0.00011 0.00285
Ti2 -0.00012 -0.00106 0.00086
Ti3 -0.00158 0.00660 -0.00757
Ti4 -0.00001 0.00128 0.00178
Ti5 -0.04824 0.06171 0.12722
Ti6 -0.00180 -0.00077 -0.00073
Cl1 0.00080 -0.00079 0.00033
Cl2 -0.00045 -0.00026 0.00040
Cl3 0.00032 0.00083 0.00032
Cl4 -0.00034 -0.00045 -0.00055
Cl5 -0.00047 0.00026 0.00110
Cl6 -0.00005 -0.00060 0.00046
Cl7 -0.00178 -0.00655 -0.00072
Cl8 0.00034 0.00204 0.00224
Cl9 -0.00263 0.00244 0.00613
Cl10 0.00065 -0.00032 0.00047
Cl11 -0.00055 -0.00017 -0.00073
Cl12 -0.00036 0.00121 -0.00151
Cl13 0.00046 -0.00066 0.00060
Cl14 0.00408 -0.00080 0.00109
Cl15 0.00086 -0.00053 -0.00125
Cl16 0.00016 0.00002 0.00063
Cl17 0.00130 -0.00253 -0.00122
Cl18 0.00130 0.00054 0.00034
Cl19 0.00181 0.00051 0.00055
Cl20 0.00056 0.00004 0.00048
Cl21 -0.00034 0.00088 0.00082
Cl22 -0.00027 -0.00102 -0.00029
Cl23 0.00012 -0.00098 0.00059
Cl24 -0.00013 -0.00048 0.00227
Cl25 0.00048 -0.00106 0.00172
Cl26 0.00007 -0.00038 0.00114
Cl27 0.00026 0.00081 0.00018
Cl28 -0.00063 0.00199 0.00136
Cl29 -0.00054 -0.00001 -0.00020
Cl30 0.00031 -0.00007 0.00055
Cl31 0.00093 -0.00240 0.00932
Cl32 0.00390 0.00960 -0.00306
Cl33 0.00030 0.00017 -0.00164
Cl34 0.00089 0.00071 0.00081
Cl35 -0.00027 -0.00089 -0.00075
Cl36 -0.00125 -0.00148 -0.00032
Br1 -0.00080 0.00097 -0.00035
Br2 -0.00001 -0.00001 0.00020
Br3 0.00165 -0.00386 0.00425
Br4 -0.00115 0.00031 -0.00127
Br5 0.05153 -0.06613 -0.13796
Br6 0.00099 0.00204 0.00049
Br7 -0.00949 -0.00030 -0.00111
Br8 0.00061 -0.00174 -0.00118

Br5 moved by 0.00102 0.00151 -0.01489
Na1 -0.00153 -0.00026 0.00190
Na2 -0.00020 0.00024 0.00111
Al1 0.00100 -0.00133 0.00323
Al2 -0.00003 0.00065 -0.00072
Al3 -0.00055 0.00090 0.00139
Al4 0.00017 0.00055 0.00004
Al5 -0.00024 0.00028 0.00258
Al6 0.00066 -0.00095 0.00177
Ti1 0.00000 0.00057 -0.00163
Ti2 -0.00010 0.00215 -0.00139
Ti3 0.00400 -0.00210 0.00495
Ti4 -0.00072 -0.00087 -0.00194
Ti5 0.04562 -0.05683 -0.12068
Ti6 0.00077 0.00177 0.00100
Cl1 0.00036 -0.00018 -0.00010
Cl2 0.00011 0.00045 -0.00038
Cl3 0.00017 -0.00006 0.00045
Cl4 -0.00048 -0.00113 -0.00111
Cl5 -0.00045 0.00102 -0.00068
Cl6 -0.00035 0.00019 -0.00115
Cl7 -0.00223 0.00212 -0.00430
Cl8 -0.00030 0.00162 0.00033
Cl9 -0.00263 0.00348 -0.00290
Cl10 0.00065 -0.00046 0.00064
Cl11 -0.00082 0.00046 -0.00048
Cl12 -0.00090 0.00179 -0.00279
Cl13 -0.00017 -0.00046 -0.00061
Cl14 -0.00373 0.00182 -0.00337
Cl15 -0.00025 0.00001 0.00074
Cl16 0.00004 0.00025 0.00087
Cl17 0.00170 -0.00280 -0.00232
Cl18 0.00102 -0.00006 -0.00017
Cl19 0.00135 0.00010 -0.00054
Cl20 0.00082 -0.00039 0.00122
Cl21 0.00009 -0.00023 -0.00081
Cl22 0.00117 0.00190 0.00053
Cl23 0.00056 -0.00014 -0.00065
Cl24 -0.00003 0.00003 0.00130
Cl25 0.00008 -0.00029 0.00001
Cl26 -0.00015 -0.00022 -0.00034
Cl27 0.00011 0.00050 -0.00061
Cl28 -0.00001 0.00111 0.00106
Cl29 0.00057 -0.00012 0.00018
Cl30 0.00020 0.00000 -0.00016
Cl31 -0.00263 0.00179 -0.01104
Cl32 -0.00551 -0.01023 0.00264
Cl33 -0.00074 -0.00036 -0.00063
Cl34 0.00038 -0.00014 -0.00059
Cl35 -0.00001 -0.00124 -0.00142
Cl36 -0.00100 -0.00093 -0.00032
Br1 0.00212 -0.00079 0.00063
Br2 -0.00012 -0.00026 0.00071
Br3 0.00067 -0.00224 0.00160
Br4 -0.00046 -0.00075 0.00027
Br5 -0.04709 0.06124 0.13347
Br6 -0.00098 -0.00318 -0.00245
Br7 0.01115 0.00119 0.00214
Br8 -0.00110 0.00082 -0.00050

Br6 moved by 0.01500 0.00001 0.00001
Na1 -0.00129 -0.00057 0.00062
Na2 0.00063 0.00088 -0.00006
Al1 0.00105 -0.00183 0.00104
Al2 -0.00083 0.00170 -0.00159
Al3 -0.00069 0.00006 -0.00106
Al4 -0.00066 0.00215 -0.00083
Al5 -0.00125 -0.00075 0.00025
Al6 0.00103 0.00030 -0.00041
Ti1 0.00066 0.00090 0.00089
Ti2 0.00065 0.00223 -0.00072
Ti3 0.00179 0.00068 -0.00107
Ti4 -0.00065 -0.00057 0.00070
Ti5 0.00077 -0.00029 -0.00078
Ti6 0.06387 0.06493 0.04896
Cl1 0.00068 -0.00055 0.00018
Cl2 -0.00021 0.00013 0.00026
Cl3 0.00076 0.00020 0.00031
Cl4 -0.00038 -0.00070 -0.00052
Cl5 -0.00047 0.00067 0.00031
Cl6 -0.00010 -0.00046 0.00005
Cl7 -0.00185 -0.00194 -0.00235
Cl8 0.00007 0.00202 0.00140
Cl9 -0.00313 0.00365 0.00193
Cl10 0.00009 -0.00047 0.00056
Cl11 0.00117 -0.00049 -0.00239
Cl12 -0.00070 0.00168 -0.00221
Cl13 -0.00020 -0.00182 0.00042
Cl14 0.00030 0.00074 -0.00128
Cl15 0.00040 -0.00035 -0.00044
Cl16 0.00013 0.00012 0.00094
Cl17 0.00131 -0.00223 -0.00160
Cl18 0.00130 0.00037 0.00017
Cl19 0.00158 0.00034 0.00011
Cl20 0.00060 0.00019 0.00035
Cl21 -0.00020 0.00043 0.00033
Cl22 0.00058 0.00089 0.00010
Cl23 0.00035 -0.00057 0.00011
Cl24 0.00011 -0.00047 0.00196
Cl25 0.00245 -0.00185 0.00707
Cl26 0.00001 -0.00024 0.00083
Cl27 0.00004 0.00029 -0.00011
Cl28 -0.00999 0.00377 0.00029
Cl29 0.00015 0.00005 -0.00008
Cl30 0.00060 -0.00055 0.00048
Cl31 -0.00067 -0.00050 -0.00061
Cl32 -0.00073 0.00011 -0.00012
Cl33 0.00500 0.00402 -0.00172
Cl34 0.00062 0.00040 0.00029
Cl35 0.00111 -0.00104 -0.00362
Cl36 -0.00108 -0.00123 -0.00023
Br1 0.00330 0.00140 0.00046
Br2 -0.00019 -0.00043 0.00053
Br3 0.00090 -0.00267 0.00242
Br4 -0.00064 -0.00044 -0.00014
Br5 0.00008 0.00013 0.00145
Br6 -0.06836 -0.07242 -0.05154
Br7 0.00041 0.00048 0.00052
Br8 -0.00029 -0.00046 -0.00083

Br6 moved by -0.01500 -0.00001 -0.00001
Na1 -0.00133 -0.00004 0.00090
Na2 -0.00092 -0.00017 0.00106
Al1 0.00073 -0.00049 0.00136
Al2 -0.00026 0.00120 -0.00048
Al3 -0.00039 0.00027 0.00074
Al4 0.00136 -0.00142 -0.00135
Al5 -0.00105 -0.00018 0.00101
Al6 0.00120 0.00021 0.00087
Ti1 -0.00019 -0.00022 0.00043
Ti2 -0.00084 -0.00106 0.00021
Ti3 0.00056 0.00393 -0.00167
Ti4 -0.00009 0.00097 -0.00086
Ti5 -0.00057 0.00115 0.00184
Ti6 -0.06547 -0.06609 -0.05025
Cl1 0.00048 -0.00042 0.00005
Cl2 -0.00013 0.00006 -0.00022
Cl3 -0.00023 0.00056 0.00046
Cl4 -0.00044 -0.00087 -0.00114
Cl5 -0.00046 0.00061 0.00012
Cl6 -0.00029 0.00004 -0.00073
Cl7 -0.00216 -0.00260 -0.00265
Cl8 -0.00004 0.00163 0.00118
Cl9 -0.00213 0.00224 0.00150
Cl10 0.00119 -0.00031 0.00055
Cl11 -0.00256 0.00080 0.00123
Cl12 -0.00057 0.00132 -0.00209
Cl13 0.00046 0.00065 -0.00044
Cl14 0.00014 0.00025 -0.00097
Cl15 0.00021 -0.00017 -0.00006
Cl16 0.00007 0.00014 0.00057
Cl17 0.00168 -0.00310 -0.00194
Cl18 0.00103 0.00011 0.00000
Cl19 0.00159 0.00026 -0.00010
Cl20 0.00078 -0.00053 0.00135
Cl21 -0.00005 0.00022 -0.00032
Cl22 0.00034 0.00002 0.00014
Cl23 0.00034 -0.00054 -0.00016
Cl24 -0.00027 0.00002 0.00161
Cl25 -0.00190 0.00047 -0.00536
Cl26 -0.00009 -0.00037 -0.00002
Cl27 0.00033 0.00102 -0.00031
Cl28 0.00944 -0.00069 0.00216
Cl29 -0.00012 -0.00017 0.00006
Cl30 -0.00007 0.00048 -0.00010
Cl31 -0.00101 -0.00013 -0.00137
Cl32 -0.00097 -0.00081 -0.00020
Cl33 -0.00548 -0.00431 -0.00063
Cl34 0.00064 0.00017 -0.00007
Cl35 -0.00139 -0.00108 0.00140
Cl36 -0.00117 -0.00117 -0.00040
Br1 -0.00192 -0.00113 -0.00019
Br2 0.00007 0.00018 0.00033
Br3 0.00143 -0.00344 0.00344
Br4 -0.00097 -0.00001 -0.00083
Br5 0.00152 -0.00097 -0.00055
Br6 0.06883 0.07351 0.05119
Br7 0.00134 0.00045 0.00058
Br8 -0.00017 -0.00049 -0.00090

Br6 moved by -0.00059 0.01499 -0.00001
Na1 -0.00129 -0.00069 0.00055
Na2 0.00073 0.00101 -0.00018
Al1 0.00122 -0.00214 0.00108
Al2 -0.00074 0.00178 -0.00174
Al3 -0.00079 0.00015 -0.00122
Al4 -0.00029 0.00264 -0.00085
Al5 -0.00118 -0.00088 0.00016
Al6 0.00098 0.00021 -0.00058
Ti1 0.00059 0.00090 -0.00016
Ti2 0.00038 0.00431 -0.00001
Ti3 0.00174 0.00002 -0.00109
Ti4 -0.00082 -0.00087 0.00082
Ti5 0.00056 -0.00030 -0.00051
Ti6 0.06087 0.09952 0.06455
Cl1 0.00064 -0.00059 0.00020
Cl2 -0.00021 0.00015 0.00033
Cl3 0.00053 -0.00017 0.00033
Cl4 -0.00035 -0.00073 -0.00050
Cl5 -0.00049 0.00071 0.00030
Cl6 -0.00006 -0.00055 0.00021
Cl7 -0.00170 -0.00179 -0.00220
Cl8 0.00005 0.00207 0.00141
Cl9 -0.00331 0.00462 0.00175
Cl10 0.00030 -0.00046 0.00054
Cl11 -0.00238 0.00008 -0.00007
Cl12 -0.00078 0.00180 -0.00229
Cl13 -0.00051 -0.00256 0.00059
Cl14 0.00066 0.00062 -0.00143
Cl15 0.00040 -0.00037 -0.00045
Cl16 0.00010 0.00010 0.00101
Cl17 0.00125 -0.00210 -0.00158
Cl18 0.00134 0.00041 0.00020
Cl19 0.00153 0.00037 0.00013
Cl20 0.00062 0.00019 0.00026
Cl21 -0.00019 0.00045 0.00039
Cl22 0.00065 0.00109 0.00010
Cl23 0.00036 -0.00053 0.00014
Cl24 0.00012 -0.00052 0.00199
Cl25 0.00091 -0.00892 0.00701
Cl26 0.00007 -0.00032 0.00096
Cl27 -0.00008 0.00015 -0.00012
Cl28 -0.00245 0.00928 0.00498
Cl29 0.00027 0.00008 -0.00009
Cl30 0.00072 -0.00065 0.00027
Cl31 -0.00068 -0.00048 -0.00065
Cl32 -0.00068 0.00027 -0.00012
Cl33 0.00642 0.00283 -0.00610
Cl34 0.00059 0.00046 0.00036
Cl35 0.00081 -0.00195 -0.00292
Cl36 -0.00107 -0.00124 -0.00019
Br1 0.00251 0.00074 0.00055
Br2 -0.00009 0.00175 -0.00290
Br3 0.00080 -0.00250 0.00222
Br4 -0.00070 -0.00044 -0.00038
Br5 0.00052 0.00298 0.00341
Br6 -0.06839 -0.11033 -0.06869
Br7 0.00050 0.00045 0.00048
Br8 -0.00052 -0.00011 -0.00028

Br6 moved by 0.00059 -0.01499 0.00001
Na1 -0.00133 0.00008 0.00097
Na2 -0.00104 -0.00030 0.00119
Al1 0.00057 -0.00019 0.00133
Al2 -0.00035 0.00113 -0.00033
Al3 -0.00030 0.00018 0.00090
Al4 0.00099 -0.00190 -0.00137
Al5 -0.00113 -0.00006 0.00110
Al6 0.00126 0.00029 0.00105
Ti1 -0.00006 -0.00016 0.00146
Ti2 -0.00060 -0.00313 -0.00045
Ti3 0.00061 0.00456 -0.00166
Ti4 0.00009 0.00125 -0.00097
Ti5 -0.00036 0.00116 0.00157
Ti6 -0.06519 -0.10145 -0.06752
Cl1 0.00052 -0.00039 0.00003
Cl2 -0.00013 0.00004 -0.00030
Cl3 -0.00005 0.00088 0.00043
Cl4 -0.00047 -0.00085 -0.00116
Cl5 -0.00044 0.00058 0.00013
Cl6 -0.00034 0.00014 -0.00089
Cl7 -0.00230 -0.00273 -0.00279
Cl8 -0.00002 0.00158 0.00117
Cl9 -0.00196 0.00135 0.00166
Cl10 0.00100 -0.00032 0.00057
Cl11 0.00100 0.00020 -0.00115
Cl12 -0.00049 0.00120 -0.00201
Cl13 0.00077 0.00138 -0.00063
Cl14 -0.00021 0.00038 -0.00083
Cl15 0.00021 -0.00015 -0.00005
Cl16 0.00010 0.00016 0.00050
Cl17 0.00174 -0.00322 -0.00196
Cl18 0.00098 0.00007 -0.00003
Cl19 0.00163 0.00024 -0.00012
Cl20 0.00076 -0.00053 0.00143
Cl21 -0.00006 0.00020 -0.00038
Cl22 0.00027 -0.00018 0.00014
Cl23 0.00032 -0.00059 -0.00019
Cl24 -0.00028 0.00006 0.00159
Cl25 -0.00030 0.00770 -0.00530
Cl26 -0.00015 -0.00028 -0.00016
Cl27 0.00044 0.00116 -0.00030
Cl28 0.00178 -0.00634 -0.00267
Cl29 -0.00024 -0.00020 0.00007
Cl30 -0.00021 0.00057 0.00013
Cl31 -0.00100 -0.00015 -0.00132
Cl32 -0.00102 -0.00096 -0.00020
Cl33 -0.00689 -0.00304 0.00386
Cl34 0.00067 0.00012 -0.00013
Cl35 -0.00109 -0.00020 0.00075
Cl36 -0.00118 -0.00116 -0.00044
Br1 -0.00120 -0.00052 -0.00029
Br2 0.00000 -0.00211 0.00380
Br3 0.00153 -0.00360 0.00363
Br4 -0.00092 -0.00001 -0.00061
Br5 0.00109 -0.00369 -0.00241
Br6 0.07166 0.11211 0.06994
Br7 0.00124 0.00048 0.00062
Br8 0.00006 -0.00084 -0.00144

Br6 moved by -0.00102 -0.00151 0.01489
Na1 -0.00130 -0.00054 0.00065
Na2 0.00034 0.00080 -0.00022
Al1 0.00110 -0.00171 0.00118
Al2 -0.00064 0.00169 -0.00180
Al3 -0.00067 0.00005 -0.00103
Al4 0.00039 0.00119 -0.00115
Al5 -0.00120 -0.00074 0.00027
Al6 0.00106 0.00029 -0.00037
Ti1 0.00066 0.00106 -0.00006
Ti2 0.00051 0.00059 -0.00102
Ti3 0.00167 0.00084 -0.00111
Ti4 -0.00064 -0.00037 0.00052
Ti5 0.00039 0.00022 -0.00004
Ti6 0.03576 0.05096 0.05347
Cl1 0.00062 -0.00055 0.00029
Cl2 -0.00020 0.00013 0.00024
Cl3 0.00048 -0.00025 0.00053
Cl4 -0.00038 -0.00069 -0.00054
Cl5 -0.00047 0.00068 0.00028
Cl6 -0.00011 -0.00042 -0.00002
Cl7 -0.00187 -0.00201 -0.00235
Cl8 0.00004 0.00195 0.00134
Cl9 -0.00314 0.00326 0.00217
Cl10 0.00018 -0.00039 0.00044
Cl11 -0.00282 0.00041 0.00032
Cl12 -0.00072 0.00167 -0.00227
Cl13 0.00023 -0.00115 0.00230
Cl14 0.00038 0.00067 -0.00126
Cl15 0.00039 -0.00034 -0.00040
Cl16 0.00009 0.00015 0.00100
Cl17 0.00135 -0.00232 -0.00167
Cl18 0.00129 0.00037 0.00017
Cl19 0.00156 0.00034 0.00011
Cl20 0.00064 0.00007 0.00048
Cl21 -0.00019 0.00042 0.00031
Cl22 0.00056 0.00079 0.00011
Cl23 0.00035 -0.00057 0.00009
Cl24 -0.00010 -0.00041 0.00209
Cl25 0.00387 0.00178 0.00642
Cl26 0.00000 -0.00025 0.00079
Cl27 0.00004 0.00045 -0.00006
Cl28 -0.00300 0.00582 0.00262
Cl29 0.00015 0.00004 -0.00006
Cl30 0.00054 -0.00038 0.00016
Cl31 -0.00073 -0.00046 -0.00074
Cl32 -0.00080 -0.00016 -0.00014
Cl33 0.00326 -0.00141 -0.00930
Cl34 0.00060 0.00040 0.00029
Cl35 -0.00193 -0.00283 0.00180
Cl36 -0.00111 -0.00125 -0.00022
Br1 0.00083 -0.00019 0.00054
Br2 0.00001 -0.00187 0.00253
Br3 0.00092 -0.00267 0.00245
Br4 -0.00064 -0.00043 -0.00006
Br5 0.00067 0.00147 0.00177
Br6 -0.03838 -0.05437 -0.06189
Br7 0.00063 0.00044 0.00051
Br8 -0.00049 -0.00026 -0.00048

Br6 moved by 0.00102 0.00151 -0.01489
Na1 -0.00133 -0.00006 0.00087
Na2 -0.00065 -0.00009 0.00121
Al1 0.00069 -0.00062 0.00122
Al2 -0.00044 0.00121 -0.00030
Al3 -0.00041 0.00028 0.00069
Al4 0.00035 -0.00049 -0.00108
Al5 -0.00111 -0.00019 0.00098
Al6 0.00118 0.00021 0.00082
Ti1 -0.00012 -0.00037 0.00137
Ti2 -0.00071 0.00058 0.00050
Ti3 0.00065 0.00377 -0.00159
Ti4 -0.00009 0.00076 -0.00066
Ti5 -0.00019 0.00064 0.00110
Ti6 -0.03754 -0.05104 -0.05305
Cl1 0.00053 -0.00042 -0.00005
Cl2 -0.00014 0.00007 -0.00020
Cl3 0.00002 0.00099 0.00024
Cl4 -0.00043 -0.00088 -0.00112
Cl5 -0.00045 0.00061 0.00015
Cl6 -0.00028 0.00000 -0.00064
Cl7 -0.00214 -0.00253 -0.00265
Cl8 -0.00001 0.00170 0.00124
Cl9 -0.00211 0.00264 0.00125
Cl10 0.00111 -0.00039 0.00067
Cl11 0.00138 -0.00011 -0.00152
Cl12 -0.00055 0.00133 -0.00203
Cl13 0.00004 -0.00003 -0.00218
Cl14 0.00008 0.00033 -0.00100
Cl15 0.00022 -0.00018 -0.00011
Cl16 0.00011 0.00012 0.00052
Cl17 0.00164 -0.00300 -0.00187
Cl18 0.00104 0.00011 0.00001
Cl19 0.00160 0.00027 -0.00009
Cl20 0.00074 -0.00041 0.00121
Cl21 -0.00006 0.00022 -0.00030
Cl22 0.00036 0.00012 0.00013
Cl23 0.00034 -0.00055 -0.00013
Cl24 -0.00007 -0.00005 0.00150
Cl25 -0.00341 -0.00324 -0.00478
Cl26 -0.00008 -0.00036 0.00002
Cl27 0.00032 0.00087 -0.00035
Cl28 0.00233 -0.00271 -0.00020
Cl29 -0.00012 -0.00016 0.00005
Cl30 -0.00004 0.00031 0.00023
Cl31 -0.00095 -0.00018 -0.00123
Cl32 -0.00090 -0.00054 -0.00018
Cl33 -0.00372 0.00125 0.00704
Cl34 0.00066 0.00018 -0.00006
Cl35 0.00170 0.00076 -0.00407
Cl36 -0.00114 -0.00115 -0.00041
Br1 0.00044 0.00041 -0.00030
Br2 -0.00012 0.00155 -0.00162
Br3 0.00141 -0.00344 0.00341
Br4 -0.00096 -0.00003 -0.00091
Br5 0.00093 -0.00227 -0.00086
Br6 0.03926 0.05439 0.05978
Br7 0.00111 0.00049 0.00059
Br8 0.00002 -0.00068 -0.00123

Br7 moved by 0.01500 0.00001 0.00001
Na1 -0.00070 -0.00026 0.00081
Na2 0.00011 0.00035 0.00057
Al1 0.00015 -0.00154 0.00084
Al2 -0.00159 0.00135 -0.00103
Al3 -0.00149 0.00085 0.00119
Al4 0.00011 0.00041 -0.00116
Al5 -0.00259 -0.00057 0.00064
Al6 0.00077 -0.00131 0.00186
Ti1 -0.00147 -0.00062 -0.00047
Ti2 0.00117 0.00072 -0.00019
Ti3 0.00490 0.00268 -0.00048
Ti4 -0.00321 0.00125 -0.00019
Ti5 0.20445 0.00424 0.00173
Ti6 0.00039 0.00102 0.00047
Cl1 0.00100 -0.00067 0.00027
Cl2 -0.00057 0.00083 -0.00076
Cl3 0.00044 0.00095 0.00043
Cl4 -0.00039 -0.00125 -0.00108
Cl5 -0.00025 0.00072 0.00017
Cl6 -0.00028 0.00011 -0.00077
Cl7 -0.00275 -0.00272 -0.00340
Cl8 0.00030 0.00210 0.00173
Cl9 -0.00314 0.00352 0.00152
Cl10 -0.00019 -0.00039 0.00056
Cl11 0.00044 0.00123 -0.00038
Cl12 -0.00044 0.00146 -0.00202
Cl13 -0.00009 -0.00099 0.00000
Cl14 -0.00207 -0.00042 -0.00008
Cl15 0.00087 -0.00060 -0.00094
Cl16 0.00030 0.00013 0.00067
Cl17 0.00155 -0.00254 -0.00166
Cl18 0.00162 0.00035 0.00000
Cl19 0.00223 0.00035 0.00021
Cl20 0.00097 -0.00043 0.00125
Cl21 0.00041 -0.00045 -0.00130
Cl22 0.00216 -0.00012 0.00112
Cl23 -0.00006 -0.00017 -0.00157
Cl24 0.00006 -0.00022 0.00179
Cl25 0.00019 -0.00056 0.00061
Cl26 -0.00005 -0.00030 -0.00005
Cl27 0.00023 0.00065 -0.00016
Cl28 -0.00028 0.00144 0.00113
Cl29 0.00157 -0.00089 0.00076
Cl30 0.00032 -0.00006 0.00023
Cl31 0.00290 -0.00674 0.00982
Cl32 0.00265 0.01243 -0.00033
Cl33 -0.00063 -0.00024 -0.00085
Cl34 0.00249 -0.00031 -0.00110
Cl35 -0.00008 -0.00109 -0.00105
Cl36 -0.00061 -0.00088 -0.00032
Br1 0.00111 -0.00026 0.00081
Br2 -0.00011 0.00002 0.00047
Br3 0.00103 -0.00298 0.00278
Br4 -0.00091 0.00000 -0.00060
Br5 0.00478 -0.00598 -0.01033
Br6 -0.00046 -0.00094 -0.00129
Br7 -0.21995 -0.00494 -0.00048
Br8 0.00269 0.00227 -0.00040

Br7 moved by -0.01500 -0.00001 -0.00001
Na1 -0.00192 -0.00034 0.00071
Na2 -0.00041 0.00036 0.00044
Al1 0.00163 -0.00079 0.00157
Al2 0.00050 0.00155 -0.00105
Al3 0.00040 -0.00051 -0.00148
Al4 0.00059 0.00031 -0.00104
Al5 0.00028 -0.00038 0.00059
Al6 0.00144 0.00179 -0.00138
Ti1 0.00193 0.00134 0.00182
Ti2 -0.00136 0.00044 -0.00034
Ti3 -0.00252 0.00193 -0.00226
Ti4 0.00241 -0.00090 0.00005
Ti5 -0.19105 -0.00307 -0.00052
Ti6 -0.00144 -0.00002 -0.00019
Cl1 0.00016 -0.00030 -0.00004
Cl2 0.00023 -0.00062 0.00077
Cl3 0.00005 -0.00020 0.00033
Cl4 -0.00042 -0.00033 -0.00059
Cl5 -0.00068 0.00056 0.00027
Cl6 -0.00012 -0.00051 0.00008
Cl7 -0.00127 -0.00183 -0.00161
Cl8 -0.00026 0.00156 0.00085
Cl9 -0.00212 0.00239 0.00191
Cl10 0.00146 -0.00039 0.00056
Cl11 -0.00176 -0.00093 -0.00081
Cl12 -0.00082 0.00153 -0.00228
Cl13 0.00036 -0.00017 -0.00002
Cl14 0.00249 0.00141 -0.00213
Cl15 -0.00026 0.00009 0.00043
Cl16 -0.00010 0.00013 0.00085
Cl17 0.00144 -0.00278 -0.00188
Cl18 0.00072 0.00013 0.00017
Cl19 0.00092 0.00026 -0.00019
Cl20 0.00040 0.00010 0.00044
Cl21 -0.00065 0.00106 0.00128
Cl22 -0.00130 0.00109 -0.00094
Cl23 0.00076 -0.00093 0.00148
Cl24 -0.00022 -0.00024 0.00178
Cl25 0.00037 -0.00079 0.00111
Cl26 -0.00004 -0.00030 0.00085
Cl27 0.00014 0.00066 -0.00026
Cl28 -0.00036 0.00165 0.00129
Cl29 -0.00149 0.00075 -0.00077
Cl30 0.00020 -0.00002 0.00015
Cl31 -0.00458 0.00599 -0.01161
Cl32 -0.00437 -0.01290 0.00001
Cl33 0.00021 0.00005 -0.00143
Cl34 -0.00129 0.00092 0.00139
Cl35 -0.00020 -0.00104 -0.00112
Cl36 -0.00162 -0.00152 -0.00031
Br1 0.00016 0.00048 -0.00056
Br2 -0.00001 -0.00029 0.00042
Br3 0.00130 -0.00313 0.00308
Br4 -0.00070 -0.00045 -0.00038
Br5 -0.00315 0.00504 0.01104
Br6 0.00047 -0.00016 -0.00066
Br7 0.20872 0.00560 0.00144
Br8 -0.00326 -0.00335 -0.00136

Br7 moved by -0.00059 0.01499 -0.00001
Na1 -0.00132 -0.00029 0.00076
Na2 -0.00016 0.00032 0.00052
Al1 0.00088 -0.00117 0.00125
Al2 -0.00049 0.00144 -0.00104
Al3 -0.00042 0.00032 -0.00027
Al4 0.00035 0.00036 -0.00109
Al5 -0.00126 -0.00022 0.00085
Al6 0.00095 0.00054 0.00034
Ti1 0.00002 0.00146 0.00172
Ti2 -0.00017 0.00038 -0.00028
Ti3 0.00101 0.00228 -0.00123
Ti4 -0.00016 0.00106 -0.00048
Ti5 -0.00530 0.01497 -0.00021
Ti6 -0.00054 0.00046 0.00011
Cl1 0.00056 -0.00049 0.00012
Cl2 -0.00012 0.00095 -0.00086
Cl3 0.00025 0.00031 0.00036
Cl4 -0.00041 -0.00057 -0.00073
Cl5 -0.00045 0.00065 0.00016
Cl6 -0.00019 -0.00023 -0.00040
Cl7 -0.00206 -0.00229 -0.00246
Cl8 0.00002 0.00182 0.00129
Cl9 -0.00259 0.00291 0.00169
Cl10 0.00069 -0.00041 0.00056
Cl11 0.00021 0.00233 0.00065
Cl12 -0.00064 0.00151 -0.00216
Cl13 0.00023 -0.00052 -0.00001
Cl14 0.00025 0.00052 -0.00134
Cl15 0.00038 -0.00031 -0.00019
Cl16 0.00009 0.00012 0.00078
Cl17 0.00151 -0.00267 -0.00178
Cl18 0.00110 0.00017 0.00008
Cl19 0.00162 0.00026 -0.00005
Cl20 0.00065 -0.00019 0.00085
Cl21 -0.00034 0.00274 0.00187
Cl22 0.00016 0.00033 -0.00009
Cl23 0.00031 -0.00071 -0.00024
Cl24 -0.00009 -0.00023 0.00178
Cl25 0.00029 -0.00068 0.00088
Cl26 -0.00005 -0.00033 0.00046
Cl27 0.00018 0.00066 -0.00022
Cl28 -0.00033 0.00156 0.00122
Cl29 -0.00076 0.00173 -0.00106
Cl30 0.00026 -0.00004 0.00019
Cl31 -0.00383 -0.00120 0.00010
Cl32 0.00596 -0.00352 -0.00001
Cl33 -0.00020 -0.00007 -0.00114
Cl34 0.00027 0.00023 0.00026
Cl35 -0.00014 -0.00107 -0.00109
Cl36 -0.00112 -0.00124 -0.00029
Br1 0.00057 0.00009 0.00004
Br2 -0.00008 -0.00015 0.00048
Br3 0.00115 -0.00303 0.00290
Br4 -0.00082 -0.00026 -0.00052
Br5 -0.00213 -0.00098 -0.00014
Br6 0.00004 -0.00055 -0.00099
Br7 0.00465 -0.01964 -0.00073
Br8 0.00156 0.00056 -0.00114

Br7 moved by 0.00059 -0.01499 0.00001
Na1 -0.00130 -0.00032 0.00076
Na2 -0.00015 0.00038 0.00049
Al1 0.00091 -0.00116 0.00116
Al2 -0.00059 0.00146 -0.00103
Al3 -0.00066 0.00002 -0.00005
Al4 0.00035 0.00037 -0.00111
Al5 -0.00103 -0.00072 0.00040
Al6 0.00128 -0.00003 0.00013
Ti1 0.00050 -0.00078 -0.00042
Ti2 -0.00003 0.00078 -0.00025
Ti3 0.00130 0.00233 -0.00150
Ti4 -0.00058 -0.00067 0.00032
Ti5 0.00420 -0.01411 0.00129
Ti6 -0.00052 0.00054 0.00017
Cl1 0.00059 -0.00048 0.00011
Cl2 -0.00021 -0.00080 0.00093
Cl3 0.00023 0.00044 0.00040
Cl4 -0.00041 -0.00100 -0.00093
Cl5 -0.00048 0.00064 0.00027
Cl6 -0.00020 -0.00018 -0.00028
Cl7 -0.00196 -0.00225 -0.00254
Cl8 0.00001 0.00183 0.00128
Cl9 -0.00266 0.00298 0.00174
Cl10 0.00059 -0.00037 0.00055
Cl11 -0.00161 -0.00215 -0.00193
Cl12 -0.00063 0.00149 -0.00214
Cl13 0.00004 -0.00063 -0.00001
Cl14 0.00022 0.00048 -0.00091
Cl15 0.00023 -0.00021 -0.00031
Cl16 0.00011 0.00014 0.00073
Cl17 0.00148 -0.00266 -0.00176
Cl18 0.00123 0.00031 0.00010
Cl19 0.00154 0.00035 0.00006
Cl20 0.00072 -0.00015 0.00084
Cl21 0.00009 -0.00199 -0.00178
Cl22 0.00076 0.00059 0.00032
Cl23 0.00038 -0.00041 0.00018
Cl24 -0.00008 -0.00023 0.00180
Cl25 0.00028 -0.00067 0.00086
Cl26 -0.00004 -0.00028 0.00035
Cl27 0.00018 0.00065 -0.00021
Cl28 -0.00031 0.00154 0.00120
Cl29 0.00077 -0.00177 0.00098
Cl30 0.00026 -0.00004 0.00020
Cl31 0.00218 0.00061 -0.00212
Cl32 -0.00753 0.00283 -0.00031
Cl33 -0.00022 -0.00012 -0.00115
Cl34 0.00098 0.00034 -0.00002
Cl35 -0.00014 -0.00106 -0.00108
Cl36 -0.00113 -0.00116 -0.00034
Br1 0.00069 0.00013 0.00020
Br2 -0.00004 -0.00012 0.00040
Br3 0.00118 -0.00308 0.00297
Br4 -0.00078 -0.00019 -0.00046
Br5 0.00376 0.00018 0.00107
Br6 -0.00002 -0.00055 -0.00096
Br7 -0.00170 0.02046 0.00187
Br8 -0.00207 -0.00154 -0.00059

Br7 moved by -0.00102 -0.00151 0.01489
Na1 -0.00138 -0.00033 0.00062
Na2 -0.00019 0.00036 0.00046
Al1 0.00091 -0.00115 0.00112
Al2 -0.00049 0.00146 -0.00108
Al3 -0.00036 0.00020 -0.00048
Al4 0.00037 0.00035 -0.00114
Al5 -0.00131 -0.00021 0.00100
Al6 0.00135 0.00045 0.00023
Ti1 0.00038 0.00068 0.00078
Ti2 -0.00019 0.00062 -0.00016
Ti3 0.00140 0.00279 -0.00175
Ti4 -0.00042 -0.00080 0.00017
Ti5 -0.01354 -0.00208 0.01466
Ti6 -0.00055 0.00052 0.00010
Cl1 0.00054 -0.00045 0.00010
Cl2 -0.00010 -0.00061 0.00067
Cl3 0.00025 0.00034 0.00037
Cl4 -0.00042 -0.00067 -0.00074
Cl5 -0.00045 0.00063 0.00017
Cl6 -0.00017 -0.00028 -0.00024
Cl7 -0.00193 -0.00226 -0.00269
Cl8 0.00002 0.00182 0.00128
Cl9 -0.00271 0.00304 0.00178
Cl10 0.00070 -0.00039 0.00056
Cl11 -0.00073 0.00124 0.00005
Cl12 -0.00064 0.00150 -0.00214
Cl13 0.00013 -0.00058 0.00000
Cl14 -0.00020 0.00040 0.00185
Cl15 0.00026 -0.00023 -0.00021
Cl16 0.00009 0.00014 0.00076
Cl17 0.00148 -0.00267 -0.00175
Cl18 0.00107 0.00014 0.00008
Cl19 0.00166 0.00025 -0.00008
Cl20 0.00067 -0.00011 0.00079
Cl21 -0.00040 0.00187 0.00119
Cl22 0.00092 0.00062 0.00041
Cl23 0.00012 -0.00093 0.00360
Cl24 -0.00009 -0.00023 0.00180
Cl25 0.00029 -0.00069 0.00090
Cl26 -0.00004 -0.00034 0.00050
Cl27 0.00019 0.00066 -0.00020
Cl28 -0.00031 0.00153 0.00121
Cl29 0.00061 -0.00106 0.00055
Cl30 0.00026 -0.00004 0.00020
Cl31 0.00425 0.00162 -0.00414
Cl32 -0.00179 -0.00066 -0.00053
Cl33 -0.00021 -0.00009 -0.00114
Cl34 -0.00001 0.00044 0.00033
Cl35 -0.00015 -0.00105 -0.00108
Cl36 -0.00116 -0.00118 -0.00035
Br1 0.00054 0.00007 0.00003
Br2 -0.00002 -0.00018 0.00039
Br3 0.00126 -0.00319 0.00312
Br4 -0.00082 -0.00022 -0.00050
Br5 -0.00395 -0.00126 -0.00080
Br6 0.00001 -0.00060 -0.00100
Br7 0.01567 0.00157 -0.01860
Br8 -0.00066 -0.00077 -0.00107

Br7 moved by 0.00102 0.00151 -0.01489
Na1 -0.00124 -0.00027 0.00090
Na2 -0.00011 0.00035 0.00055
Al1 0.00088 -0.00117 0.00129
Al2 -0.00059 0.00144 -0.00100
Al3 -0.00072 0.00013 0.00015
Al4 0.00033 0.00038 -0.00106
Al5 -0.00098 -0.00072 0.00026
Al6 0.00089 0.00004 0.00024
Ti1 0.00015 0.00002 0.00056
Ti2 -0.00002 0.00054 -0.00037
Ti3 0.00092 0.00181 -0.00100
Ti4 -0.00031 0.00119 -0.00033
Ti5 0.01248 0.00293 -0.01346
Ti6 -0.00051 0.00048 0.00018
Cl1 0.00061 -0.00052 0.00013
Cl2 -0.00024 0.00078 -0.00062
Cl3 0.00024 0.00040 0.00039
Cl4 -0.00040 -0.00091 -0.00092
Cl5 -0.00048 0.00066 0.00026
Cl6 -0.00022 -0.00014 -0.00043
Cl7 -0.00208 -0.00227 -0.00231
Cl8 0.00002 0.00183 0.00129
Cl9 -0.00255 0.00286 0.00165
Cl10 0.00059 -0.00039 0.00055
Cl11 -0.00065 -0.00098 -0.00127
Cl12 -0.00063 0.00150 -0.00216
Cl13 0.00013 -0.00058 -0.00002
Cl14 0.00066 0.00059 -0.00424
Cl15 0.00034 -0.00029 -0.00030
Cl16 0.00011 0.00013 0.00075
Cl17 0.00151 -0.00266 -0.00179
Cl18 0.00126 0.00034 0.00010
Cl19 0.00150 0.00036 0.00009
Cl20 0.00071 -0.00023 0.00090
Cl21 0.00014 -0.00119 -0.00117
Cl22 -0.00001 0.00030 -0.00019
Cl23 0.00056 -0.00019 -0.00347
Cl24 -0.00007 -0.00023 0.00177
Cl25 0.00027 -0.00066 0.00083
Cl26 -0.00004 -0.00027 0.00031
Cl27 0.00018 0.00065 -0.00022
Cl28 -0.00033 0.00156 0.00122
Cl29 -0.00060 0.00098 -0.00059
Cl30 0.00026 -0.00004 0.00018
Cl31 -0.00585 -0.00226 0.00213
Cl32 0.00008 -0.00011 0.00022
Cl33 -0.00021 -0.00010 -0.00115
Cl34 0.00125 0.00015 -0.00009
Cl35 -0.00013 -0.00108 -0.00110
Cl36 -0.00108 -0.00122 -0.00028
Br1 0.00072 0.00015 0.00020
Br2 -0.00010 -0.00010 0.00049
Br3 0.00107 -0.00292 0.00274
Br4 -0.00078 -0.00023 -0.00047
Br5 0.00566 0.00042 0.00171
Br6 0.00001 -0.00051 -0.00095
Br7 -0.01280 -0.00056 0.01953
Br8 0.00021 -0.00018 -0.00067

Br8 moved by 0.01500 0.00001 0.00001
Na1 -0.00129 -0.00025 0.00098
Na2 -0.00014 0.00026 0.00077
Al1 0.00095 -0.00134 0.00189
Al2 -0.00092 0.00031 0.00015
Al3 -0.00037 0.00019 0.00007
Al4 0.00024 0.00033 -0.00026
Al5 -0.00146 -0.00008 0.00152
Al6 0.00210 0.00006 0.00110
Ti1 0.03679 -0.02953 -0.05044
Ti2 -0.00061 -0.00050 -0.00099
Ti3 0.00086 0.00199 -0.00143
Ti4 -0.00035 0.00103 -0.00038
Ti5 0.00042 0.00035 0.00093
Ti6 -0.00081 0.00087 0.00082
Cl1 0.00077 -0.00040 0.00002
Cl2 0.00006 0.00015 0.00024
Cl3 -0.00308 -0.00388 0.00318
Cl4 -0.00046 -0.00078 -0.00090
Cl5 -0.00039 0.00079 -0.00016
Cl6 -0.00038 -0.00005 -0.00065
Cl7 -0.00192 -0.00220 -0.00238
Cl8 -0.00004 0.00179 0.00109
Cl9 -0.00270 0.00303 0.00178
Cl10 0.00118 -0.00034 0.00062
Cl11 0.00338 -0.00269 -0.00584
Cl12 -0.00077 0.00171 -0.00248
Cl13 0.00230 0.00187 0.00009
Cl14 0.00054 0.00058 -0.00120
Cl15 0.00033 -0.00041 -0.00025
Cl16 -0.00014 0.00078 0.00057
Cl17 0.00152 -0.00269 -0.00191
Cl18 0.00107 0.00004 -0.00003
Cl19 0.00176 0.00025 -0.00014
Cl20 0.00080 -0.00042 0.00114
Cl21 -0.00014 0.00026 -0.00005
Cl22 0.00034 -0.00003 0.00015
Cl23 0.00015 -0.00068 -0.00026
Cl24 0.00003 0.00004 0.00134
Cl25 0.00023 -0.00057 0.00056
Cl26 -0.00009 -0.00029 0.00025
Cl27 0.00014 0.00060 -0.00042
Cl28 -0.00014 0.00132 0.00114
Cl29 -0.00003 -0.00010 0.00004
Cl30 0.00019 0.00000 -0.00015
Cl31 0.00024 -0.00073 -0.00121
Cl32 -0.00089 -0.00049 -0.00014
Cl33 0.00000 -0.00009 -0.00130
Cl34 0.00088 -0.00008 -0.00051
Cl35 -0.00014 -0.00114 -0.00135
Cl36 -0.00139 -0.00093 -0.00060
Br1 -0.00248 0.00400 -0.00175
Br2 -0.00027 0.00007 0.00098
Br3 0.00113 -0.00298 0.00280
Br4 -0.00080 -0.00026 -0.00045
Br5 0.00367 -0.00171 0.00135
Br6 -0.00005 -0.00084 -0.00126
Br7 0.00388 0.00244 0.00052
Br8 -0.04368 0.03134 0.05276

Br8 moved by -0.01500 -0.00001 -0.00001
Na1 -0.00133 -0.00036 0.00054
Na2 -0.00017 0.00045 0.00023
Al1 0.00083 -0.00098 0.00051
Al2 -0.00017 0.00261 -0.00225
Al3 -0.00071 0.00013 -0.00039
Al4 0.00046 0.00039 -0.00195
Al5 -0.00084 -0.00086 -0.00028
Al6 0.00012 0.00045 -0.00061
Ti1 -0.03666 0.02982 0.05111
Ti2 0.00042 0.00168 0.00047
Ti3 0.00147 0.00262 -0.00130
Ti4 -0.00038 -0.00064 0.00022
Ti5 -0.00020 0.00053 0.00012
Ti6 -0.00024 0.00013 -0.00054
Cl1 0.00038 -0.00057 0.00021
Cl2 -0.00038 0.00003 -0.00020
Cl3 0.00358 0.00465 -0.00239
Cl4 -0.00035 -0.00079 -0.00076
Cl5 -0.00054 0.00049 0.00060
Cl6 -0.00001 -0.00036 -0.00003
Cl7 -0.00210 -0.00234 -0.00263
Cl8 0.00008 0.00187 0.00148
Cl9 -0.00256 0.00287 0.00165
Cl10 0.00009 -0.00044 0.00049
Cl11 -0.00467 0.00287 0.00444
Cl12 -0.00049 0.00128 -0.00181
Cl13 -0.00212 -0.00312 -0.00011
Cl14 -0.00009 0.00041 -0.00106
Cl15 0.00028 -0.00011 -0.00026
Cl16 0.00034 -0.00051 0.00093
Cl17 0.00147 -0.00264 -0.00163
Cl18 0.00126 0.00044 0.00021
Cl19 0.00140 0.00036 0.00015
Cl20 0.00058 0.00008 0.00055
Cl21 -0.00011 0.00039 0.00005
Cl22 0.00058 0.00093 0.00009
Cl23 0.00053 -0.00044 0.00020
Cl24 -0.00020 -0.00051 0.00224
Cl25 0.00034 -0.00078 0.00118
Cl26 0.00000 -0.00032 0.00056
Cl27 0.00023 0.00071 0.00000
Cl28 -0.00050 0.00177 0.00129
Cl29 0.00006 -0.00002 -0.00006
Cl30 0.00033 -0.00007 0.00054
Cl31 -0.00198 0.00012 -0.00076
Cl32 -0.00081 -0.00022 -0.00018
Cl33 -0.00043 -0.00010 -0.00098
Cl34 0.00038 0.00066 0.00074
Cl35 -0.00014 -0.00098 -0.00082
Cl36 -0.00084 -0.00147 -0.00003
Br1 0.00376 -0.00376 0.00204
Br2 0.00016 -0.00035 -0.00011
Br3 0.00121 -0.00314 0.00306
Br4 -0.00080 -0.00020 -0.00051
Br5 -0.00218 0.00094 -0.00050
Br6 0.00007 -0.00026 -0.00069
Br7 -0.00207 -0.00143 0.00059
Br8 0.04367 -0.03193 -0.05368

Br8 moved by -0.00059 0.01499 -0.00001
Na1 -0.00133 -0.00042 0.00047
Na2 -0.00015 0.00055 0.00011
Al1 0.00070 -0.00103 0.00031
Al2 -0.00039 0.00354 -0.00260
Al3 -0.00068 0.00004 -0.00048
Al4 0.00044 0.00047 -0.00223
Al5 -0.00105 -0.00078 -0.00008
Al6 -0.00001 0.00039 -0.00096
Ti1 -0.03047 0.05583 0.06903
Ti2 0.00043 0.00105 0.00064
Ti3 0.00142 0.00263 -0.00110
Ti4 -0.00056 -0.00176 0.00024
Ti5 -0.00054 0.00018 0.00127
Ti6 -0.00019 -0.00003 -0.00087
Cl1 0.00033 -0.00079 0.00045
Cl2 0.00011 -0.00011 0.00018
Cl3 -0.00047 0.00620 0.00427
Cl4 -0.00035 -0.00078 -0.00076
Cl5 -0.00052 0.00049 0.00059
Cl6 0.00004 -0.00042 0.00011
Cl7 -0.00212 -0.00236 -0.00266
Cl8 0.00014 0.00193 0.00159
Cl9 -0.00251 0.00282 0.00157
Cl10 0.00018 -0.00040 0.00048
Cl11 -0.00742 -0.00078 -0.00155
Cl12 -0.00044 0.00123 -0.00172
Cl13 0.00111 -0.00031 -0.00015
Cl14 -0.00012 0.00040 -0.00099
Cl15 0.00018 0.00002 -0.00003
Cl16 0.00031 0.00164 -0.00076
Cl17 0.00148 -0.00261 -0.00159
Cl18 0.00127 0.00049 0.00023
Cl19 0.00147 0.00038 0.00015
Cl20 0.00046 0.00035 0.00027
Cl21 -0.00013 0.00043 0.00011
Cl22 0.00079 0.00298 -0.00058
Cl23 0.00046 -0.00042 0.00017
Cl24 -0.00020 -0.00062 0.00234
Cl25 0.00038 -0.00084 0.00132
Cl26 0.00000 -0.00030 0.00060
Cl27 0.00024 0.00070 0.00007
Cl28 -0.00059 0.00187 0.00134
Cl29 0.00021 -0.00002 -0.00007
Cl30 0.00037 -0.00011 0.00065
Cl31 -0.00164 0.00010 -0.00094
Cl32 -0.00057 0.00030 -0.00020
Cl33 -0.00049 -0.00015 -0.00094
Cl34 0.00040 0.00201 0.00148
Cl35 -0.00012 -0.00099 -0.00074
Cl36 -0.00082 -0.00164 0.00018
Br1 0.00478 -0.00585 0.00274
Br2 0.00016 -0.00023 0.00010
Br3 0.00119 -0.00312 0.00304
Br4 -0.00095 -0.00007 -0.00082
Br5 -0.00058 -0.00021 -0.00096
Br6 0.00003 -0.00018 -0.00071
Br7 0.00360 0.00156 0.00057
Br8 0.03273 -0.06331 -0.07224

Br8 moved by 0.00059 -0.01499 0.00001
Na1 -0.00129 -0.00019 0.00104
Na2 -0.00015 0.00016 0.00090
Al1 0.00109 -0.00129 0.00209
Al2 -0.00072 -0.00060 0.00059
Al3 -0.00040 0.00027 0.00016
Al4 0.00026 0.00025 0.00004
Al5 -0.00125 -0.00016 0.00133
Al6 0.00224 0.00013 0.00143
Ti1 0.03193 -0.05545 -0.06983
Ti2 -0.00063 0.00008 -0.00118
Ti3 0.00091 0.00198 -0.00162
Ti4 -0.00018 0.00212 -0.00041
Ti5 0.00074 0.00068 -0.00019
Ti6 -0.00086 0.00103 0.00114
Cl1 0.00083 -0.00019 -0.00023
Cl2 -0.00046 0.00029 -0.00016
Cl3 0.00102 -0.00558 -0.00367
Cl4 -0.00046 -0.00079 -0.00091
Cl5 -0.00041 0.00079 -0.00016
Cl6 -0.00043 0.00000 -0.00079
Cl7 -0.00190 -0.00218 -0.00234
Cl8 -0.00010 0.00173 0.00099
Cl9 -0.00274 0.00308 0.00186
Cl10 0.00111 -0.00038 0.00063
Cl11 0.00603 0.00107 0.00036
Cl12 -0.00083 0.00176 -0.00258
Cl13 -0.00086 -0.00083 0.00013
Cl14 0.00058 0.00060 -0.00127
Cl15 0.00042 -0.00053 -0.00046
Cl16 -0.00010 -0.00146 0.00229
Cl17 0.00151 -0.00272 -0.00195
Cl18 0.00106 0.00000 -0.00005
Cl19 0.00169 0.00023 -0.00014
Cl20 0.00092 -0.00069 0.00142
Cl21 -0.00011 0.00022 -0.00010
Cl22 0.00014 -0.00197 0.00077
Cl23 0.00022 -0.00071 -0.00022
Cl24 0.00003 0.00016 0.00122
Cl25 0.00019 -0.00051 0.00041
Cl26 -0.00008 -0.00031 0.00021
Cl27 0.00012 0.00061 -0.00049
Cl28 -0.00006 0.00122 0.00109
Cl29 -0.00018 -0.00010 0.00005
Cl30 0.00014 0.00004 -0.00027
Cl31 -0.00006 -0.00073 -0.00103
Cl32 -0.00113 -0.00100 -0.00012
Cl33 0.00007 -0.00003 -0.00135
Cl34 0.00086 -0.00136 -0.00120
Cl35 -0.00016 -0.00114 -0.00144
Cl36 -0.00143 -0.00078 -0.00082
Br1 -0.00356 0.00610 -0.00247
Br2 -0.00028 -0.00004 0.00079
Br3 0.00114 -0.00299 0.00282
Br4 -0.00066 -0.00038 -0.00016
Br5 0.00216 -0.00063 0.00183
Br6 -0.00001 -0.00093 -0.00123
Br7 -0.00178 -0.00061 0.00053
Br8 -0.03410 0.06264 0.07269

Br8 moved by -0.00102 -0.00151 0.01489
Na1 -0.00133 -0.00043 0.00025
Na2 -0.00020 0.00061 -0.00019
Al1 0.00069 -0.00083 -0.00036
Al2 0.00007 0.00300 -0.00393
Al3 -0.00093 0.00016 -0.00071
Al4 0.00057 0.00043 -0.00319
Al5 -0.00062 -0.00119 -0.00116
Al6 -0.00008 0.00023 -0.00186
Ti1 -0.04725 0.06111 0.12085
Ti2 0.00055 0.00191 0.00136
Ti3 0.00181 0.00304 -0.00136
Ti4 -0.00039 -0.00180 0.00076
Ti5 0.00057 -0.00027 0.00230
Ti6 -0.00004 -0.00038 -0.00138
Cl1 0.00022 -0.00068 0.00046
Cl2 0.00085 -0.00026 0.00107
Cl3 0.00493 0.00967 -0.00255
Cl4 -0.00029 -0.00081 -0.00068
Cl5 -0.00060 0.00030 0.00102
Cl6 0.00010 -0.00051 0.00044
Cl7 -0.00222 -0.00245 -0.00277
Cl8 0.00020 0.00195 0.00177
Cl9 -0.00254 0.00283 0.00154
Cl10 -0.00011 -0.00033 0.00043
Cl11 -0.01098 -0.00108 -0.00262
Cl12 -0.00031 0.00108 -0.00146
Cl13 -0.00054 -0.00211 -0.00030
Cl14 -0.00036 0.00028 -0.00088
Cl15 0.00030 0.00002 -0.00031
Cl16 0.00015 -0.00330 0.00309
Cl17 0.00145 -0.00259 -0.00145
Cl18 0.00136 0.00063 0.00034
Cl19 0.00126 0.00043 0.00032
Cl20 0.00042 0.00043 0.00016
Cl21 -0.00008 0.00045 0.00012
Cl22 0.00078 0.00086 0.00057
Cl23 0.00050 -0.00034 0.00030
Cl24 -0.00031 -0.00080 0.00290
Cl25 0.00042 -0.00092 0.00158
Cl26 0.00006 -0.00035 0.00078
Cl27 0.00029 0.00078 0.00030
Cl28 -0.00072 0.00205 0.00139
Cl29 0.00007 0.00003 -0.00009
Cl30 0.00045 -0.00009 0.00102
Cl31 -0.00240 0.00061 -0.00128
Cl32 -0.00070 0.00037 -0.00022
Cl33 -0.00061 -0.00015 -0.00084
Cl34 0.00008 0.00164 0.00169
Cl35 -0.00010 -0.00089 -0.00046
Cl36 -0.00064 -0.00162 0.00292
Br1 0.00179 -0.00129 0.00956
Br2 0.00044 -0.00043 -0.00044
Br3 0.00125 -0.00324 0.00323
Br4 -0.00093 -0.00002 -0.00086
Br5 0.00156 -0.00135 0.00012
Br6 0.00005 0.00001 -0.00054
Br7 0.00085 -0.00005 0.00036
Br8 0.05119 -0.06437 -0.13113

Br8 moved by 0.00102 0.00151 -0.01489
Na1 -0.00129 -0.00018 0.00127
Na2 -0.00010 0.00010 0.00119
Al1 0.00110 -0.00150 0.00276
Al2 -0.00115 -0.00007 0.00182
Al3 -0.00016 0.00018 0.00040
Al4 0.00015 0.00030 0.00098
Al5 -0.00167 0.00026 0.00241
Al6 0.00229 0.00026 0.00231
Ti1 0.05060 -0.06447 -0.12451
Ti2 -0.00076 -0.00075 -0.00188
Ti3 0.00052 0.00157 -0.00139
Ti4 -0.00033 0.00226 -0.00091
Ti5 -0.00036 0.00114 -0.00114
Ti6 -0.00102 0.00138 0.00164
Cl1 0.00092 -0.00029 -0.00023
Cl2 -0.00116 0.00045 -0.00102
Cl3 -0.00454 -0.00897 0.00340
Cl4 -0.00053 -0.00077 -0.00098
Cl5 -0.00033 0.00098 -0.00059
Cl6 -0.00049 0.00010 -0.00111
Cl7 -0.00179 -0.00209 -0.00223
Cl8 -0.00016 0.00171 0.00081
Cl9 -0.00272 0.00307 0.00189
Cl10 0.00139 -0.00045 0.00069
Cl11 0.00967 0.00142 0.00147
Cl12 -0.00096 0.00192 -0.00284
Cl13 0.00082 0.00098 0.00028
Cl14 0.00081 0.00071 -0.00137
Cl15 0.00031 -0.00055 -0.00020
Cl16 0.00006 0.00347 -0.00154
Cl17 0.00154 -0.00273 -0.00209
Cl18 0.00097 -0.00015 -0.00017
Cl19 0.00190 0.00017 -0.00031
Cl20 0.00096 -0.00078 0.00155
Cl21 -0.00016 0.00020 -0.00012
Cl22 0.00012 0.00000 -0.00034
Cl23 0.00019 -0.00078 -0.00035
Cl24 0.00014 0.00033 0.00068
Cl25 0.00014 -0.00043 0.00016
Cl26 -0.00015 -0.00026 0.00003
Cl27 0.00008 0.00054 -0.00072
Cl28 0.00008 0.00104 0.00103
Cl29 -0.00005 -0.00016 0.00008
Cl30 0.00007 0.00001 -0.00063
Cl31 0.00066 -0.00120 -0.00074
Cl32 -0.00101 -0.00110 -0.00010
Cl33 0.00019 -0.00003 -0.00144
Cl34 0.00117 -0.00104 -0.00145
Cl35 -0.00019 -0.00124 -0.00172
Cl36 -0.00158 -0.00079 -0.00339
Br1 -0.00049 0.00147 -0.00955
Br2 -0.00056 0.00015 0.00132
Br3 0.00108 -0.00288 0.00264
Br4 -0.00067 -0.00044 -0.00011
Br5 0.00006 0.00049 0.00074
Br6 -0.00002 -0.00111 -0.00140
Br7 0.00087 0.00096 0.00075
Br8 -0.05447 0.06756 0.13424
```

### The stretched cell

Its vectors, as rows in Å, are:

```
 9.3266  -0.0034   0.0045
-0.5287  13.0139  -0.0017
-1.0061  -1.4676  14.5298
```

It returned this stress in GPa, positive in tension:

```
 0.0929  -0.0007   0.0007
-0.0007   0.0914   0.0003
 0.0007   0.0003   0.0916
```

So its pressure is -0.0920 GPa from the relaxed cell's 0.0001, at a volume +1.20% from it. The largest force left on an atom is 4.3 meV/Å. Its displaced cells returned these forces in eV/Å, with the shifts in Å:

```
at rest
Na1 -0.00131 -0.00029 0.00077
Na2 -0.00015 0.00035 0.00051
Al1 0.00090 -0.00114 0.00123
Al2 -0.00050 0.00141 -0.00106
Al3 -0.00050 0.00008 -0.00015
Al4 0.00038 0.00036 -0.00108
Al5 -0.00112 -0.00051 0.00059
Al6 0.00112 0.00017 0.00023
Ti1 0.00027 0.00036 0.00060
Ti2 -0.00006 0.00055 -0.00024
Ti3 0.00116 0.00225 -0.00140
Ti4 -0.00039 0.00024 -0.00013
Ti5 0.00016 0.00043 0.00056
Ti6 -0.00055 0.00048 0.00014
Cl1 0.00045 -0.00042 0.00012
Cl2 -0.00013 0.00006 0.00001
Cl3 0.00017 0.00027 0.00037
Cl4 -0.00038 -0.00062 -0.00084
Cl5 -0.00044 0.00064 0.00022
Cl6 -0.00018 -0.00022 -0.00029
Cl7 -0.00192 -0.00234 -0.00247
Cl8 0.00001 0.00184 0.00131
Cl9 -0.00266 0.00294 0.00156
Cl10 0.00044 -0.00039 0.00056
Cl11 -0.00050 0.00013 -0.00062
Cl12 -0.00061 0.00135 -0.00227
Cl13 0.00021 -0.00045 -0.00001
Cl14 0.00024 0.00047 -0.00113
Cl15 0.00026 -0.00019 -0.00021
Cl16 0.00013 0.00011 0.00073
Cl17 0.00150 -0.00266 -0.00164
Cl18 0.00106 0.00031 0.00011
Cl19 0.00145 0.00035 0.00003
Cl20 0.00066 -0.00012 0.00078
Cl21 -0.00009 0.00027 -0.00002
Cl22 0.00037 0.00033 0.00013
Cl23 0.00037 -0.00039 -0.00004
Cl24 -0.00004 -0.00025 0.00179
Cl25 0.00021 -0.00059 0.00085
Cl26 -0.00003 -0.00031 0.00042
Cl27 0.00020 0.00065 -0.00019
Cl28 -0.00030 0.00149 0.00114
Cl29 0.00022 -0.00006 -0.00004
Cl30 0.00028 -0.00009 0.00019
Cl31 -0.00081 -0.00038 -0.00102
Cl32 -0.00077 -0.00024 -0.00017
Cl33 -0.00024 -0.00014 -0.00109
Cl34 0.00066 0.00027 0.00011
Cl35 -0.00014 -0.00104 -0.00102
Cl36 -0.00124 -0.00114 -0.00028
Br1 0.00062 0.00014 0.00009
Br2 -0.00002 -0.00018 0.00041
Br3 0.00112 -0.00286 0.00306
Br4 -0.00076 -0.00028 -0.00049
Br5 0.00083 -0.00045 0.00042
Br6 0.00004 -0.00055 -0.00096
Br7 0.00065 0.00047 0.00056
Br8 -0.00027 -0.00044 -0.00087

Na1 moved by 0.01500 -0.00001 0.00001
Na1 -0.03704 0.00335 -0.00314
Na2 -0.00075 0.00028 0.00040
Al1 0.01182 -0.00512 0.00478
Al2 0.00030 0.00177 -0.00124
Al3 0.00251 -0.00232 0.00416
Al4 0.00097 0.00064 -0.00107
Al5 0.00610 -0.00013 -0.00061
Al6 0.00249 0.00565 -0.00005
Ti1 0.00047 0.00042 0.00070
Ti2 -0.00046 0.00070 -0.00053
Ti3 -0.00278 0.00481 -0.00446
Ti4 0.00015 -0.00006 0.00025
Ti5 -0.00090 0.00033 -0.00029
Ti6 -0.00100 0.00071 -0.00030
Cl1 0.00006 -0.00029 0.00025
Cl2 0.00002 -0.00101 -0.00054
Cl3 0.00015 0.00022 0.00036
Cl4 -0.00058 0.00030 -0.00138
Cl5 -0.00231 0.00016 0.00078
Cl6 0.00010 -0.00121 0.00019
Cl7 -0.00109 -0.00152 -0.00182
Cl8 0.00368 -0.00263 0.00060
Cl9 -0.00135 0.00194 0.00083
Cl10 0.00071 -0.00038 0.00052
Cl11 -0.00064 0.00012 -0.00063
Cl12 -0.00223 0.00235 -0.00327
Cl13 0.00021 -0.00052 -0.00001
Cl14 -0.00025 -0.00003 -0.00058
Cl15 0.00025 -0.00019 -0.00024
Cl16 -0.00003 0.00008 0.00078
Cl17 0.00527 -0.00077 0.00239
Cl18 -0.00126 -0.00055 -0.00017
Cl19 0.00286 0.00403 -0.00469
Cl20 0.00050 0.00011 0.00040
Cl21 -0.00024 0.00054 -0.00111
Cl22 0.00039 0.00040 0.00014
Cl23 0.00608 0.00120 0.00679
Cl24 -0.00023 -0.00038 0.00195
Cl25 0.00038 -0.00069 0.00128
Cl26 0.00379 -0.00557 -0.00220
Cl27 0.00015 0.00037 -0.00027
Cl28 -0.00007 0.00135 0.00115
Cl29 -0.00013 -0.00006 -0.00003
Cl30 0.00015 -0.00019 0.00016
Cl31 -0.00048 -0.00068 -0.00041
Cl32 -0.00065 0.00003 -0.00003
Cl33 -0.00022 -0.00012 -0.00106
Cl34 -0.00057 0.00074 0.00089
Cl35 -0.00016 -0.00103 -0.00106
Cl36 -0.00235 -0.00197 -0.00033
Br1 0.00057 0.00014 0.00004
Br2 -0.00006 -0.00014 0.00049
Br3 0.00646 -0.00397 0.00196
Br4 -0.00060 -0.00037 -0.00022
Br5 0.00080 -0.00037 0.00065
Br6 0.00006 -0.00053 -0.00094
Br7 0.00127 0.00048 0.00054
Br8 -0.00025 -0.00046 -0.00089

Na1 moved by -0.01500 0.00001 -0.00001
Na1 0.03411 -0.00386 0.00473
Na2 0.00045 0.00041 0.00062
Al1 -0.00991 0.00274 -0.00222
Al2 -0.00130 0.00105 -0.00088
Al3 -0.00351 0.00248 -0.00446
Al4 -0.00021 0.00007 -0.00109
Al5 -0.00833 -0.00086 0.00176
Al6 -0.00026 -0.00531 0.00051
Ti1 0.00007 0.00030 0.00050
Ti2 0.00035 0.00040 0.00004
Ti3 0.00511 -0.00030 0.00164
Ti4 -0.00093 0.00053 -0.00051
Ti5 0.00122 0.00052 0.00141
Ti6 -0.00009 0.00024 0.00057
Cl1 0.00083 -0.00056 -0.00001
Cl2 -0.00029 0.00112 0.00056
Cl3 0.00019 0.00031 0.00037
Cl4 -0.00018 -0.00153 -0.00030
Cl5 0.00144 0.00112 -0.00034
Cl6 -0.00047 0.00078 -0.00077
Cl7 -0.00274 -0.00316 -0.00312
Cl8 -0.00346 0.00604 0.00202
Cl9 -0.00397 0.00394 0.00229
Cl10 0.00018 -0.00040 0.00060
Cl11 -0.00037 0.00015 -0.00062
Cl12 0.00101 0.00035 -0.00127
Cl13 0.00021 -0.00038 -0.00001
Cl14 0.00073 0.00097 -0.00169
Cl15 0.00027 -0.00019 -0.00018
Cl16 0.00029 0.00014 0.00068
Cl17 -0.00202 -0.00450 -0.00541
Cl18 0.00338 0.00117 0.00038
Cl19 0.00023 -0.00316 0.00451
Cl20 0.00083 -0.00035 0.00115
Cl21 0.00006 0.00000 0.00108
Cl22 0.00036 0.00025 0.00011
Cl23 -0.00552 -0.00223 -0.00716
Cl24 0.00014 -0.00011 0.00163
Cl25 0.00004 -0.00050 0.00043
Cl26 -0.00401 0.00525 0.00304
Cl27 0.00024 0.00092 -0.00011
Cl28 -0.00052 0.00164 0.00113
Cl29 0.00056 -0.00007 -0.00005
Cl30 0.00040 0.00000 0.00021
Cl31 -0.00113 -0.00008 -0.00163
Cl32 -0.00090 -0.00050 -0.00029
Cl33 -0.00025 -0.00016 -0.00113
Cl34 0.00189 -0.00022 -0.00066
Cl35 -0.00012 -0.00105 -0.00099
Cl36 -0.00015 -0.00032 -0.00024
Br1 0.00067 0.00014 0.00014
Br2 0.00002 -0.00022 0.00032
Br3 -0.00433 -0.00178 0.00435
Br4 -0.00093 -0.00020 -0.00076
Br5 0.00087 -0.00053 0.00019
Br6 0.00002 -0.00057 -0.00097
Br7 0.00004 0.00045 0.00058
Br8 -0.00029 -0.00042 -0.00085

Na1 moved by -0.00061 0.01499 0.00000
Na1 0.00379 -0.02469 -0.00026
Na2 -0.00022 0.00180 0.00056
Al1 -0.00466 -0.00774 -0.00423
Al2 -0.00078 0.00349 -0.00098
Al3 -0.00299 0.00373 -0.00670
Al4 0.00108 0.00243 -0.00017
Al5 0.00224 -0.00379 0.00129
Al6 0.00275 0.00440 0.00198
Ti1 0.00023 0.00085 0.00070
Ti2 -0.00009 0.00132 -0.00077
Ti3 0.00140 0.00185 -0.00325
Ti4 -0.00033 -0.00031 -0.00051
Ti5 0.00016 -0.00095 0.00133
Ti6 -0.00103 0.00170 0.00111
Cl1 0.00057 -0.00098 0.00012
Cl2 0.00003 -0.00083 -0.00079
Cl3 0.00009 -0.00002 0.00036
Cl4 -0.00046 -0.00253 -0.00024
Cl5 0.00001 0.00230 -0.00095
Cl6 -0.00042 -0.00152 -0.00038
Cl7 -0.00153 -0.00191 -0.00206
Cl8 -0.00288 0.01147 0.00403
Cl9 -0.00309 0.00334 0.00208
Cl10 0.00048 -0.00044 0.00057
Cl11 -0.00045 0.00010 -0.00064
Cl12 -0.00001 0.00201 -0.00131
Cl13 0.00008 -0.00092 -0.00003
Cl14 -0.00002 0.00033 -0.00095
Cl15 0.00018 -0.00003 0.00009
Cl16 0.00029 -0.00040 0.00050
Cl17 0.00222 0.00113 0.00124
Cl18 0.00193 0.00067 0.00061
Cl19 0.00271 0.00367 -0.00430
Cl20 0.00066 -0.00007 0.00077
Cl21 0.00012 0.00035 0.00181
Cl22 0.00046 0.00062 0.00016
Cl23 0.00396 0.00122 0.00384
Cl24 -0.00026 -0.00085 0.00226
Cl25 0.00018 -0.00079 0.00077
Cl26 -0.00569 0.00755 0.00415
Cl27 -0.00041 -0.00040 -0.00087
Cl28 0.00027 0.00073 0.00084
Cl29 0.00016 -0.00003 0.00001
Cl30 0.00023 -0.00043 0.00005
Cl31 -0.00108 0.00015 -0.00180
Cl32 -0.00053 0.00052 -0.00007
Cl33 -0.00005 -0.00009 -0.00127
Cl34 -0.00022 0.00130 0.00066
Cl35 0.00010 -0.00198 -0.00127
Cl36 -0.00187 -0.00213 -0.00043
Br1 0.00064 0.00008 0.00016
Br2 -0.00007 -0.00014 0.00050
Br3 0.00164 -0.00316 0.00300
Br4 -0.00056 -0.00050 -0.00010
Br5 0.00087 -0.00047 0.00036
Br6 -0.00021 -0.00094 -0.00125
Br7 0.00066 0.00048 0.00054
Br8 -0.00022 -0.00055 -0.00100

Na1 moved by 0.00061 -0.01499 0.00000
Na1 -0.00630 0.02404 0.00211
Na2 -0.00008 -0.00111 0.00046
Al1 0.00646 0.00552 0.00672
Al2 -0.00022 -0.00066 -0.00115
Al3 0.00196 -0.00356 0.00638
Al4 -0.00031 -0.00171 -0.00198
Al5 -0.00450 0.00278 -0.00010
Al6 -0.00054 -0.00403 -0.00155
Ti1 0.00030 -0.00013 0.00050
Ti2 -0.00002 -0.00022 0.00028
Ti3 0.00090 0.00269 0.00043
Ti4 -0.00044 0.00078 0.00025
Ti5 0.00016 0.00180 -0.00021
Ti6 -0.00006 -0.00074 -0.00082
Cl1 0.00031 0.00013 0.00013
Cl2 -0.00029 0.00094 0.00080
Cl3 0.00025 0.00055 0.00038
Cl4 -0.00029 0.00130 -0.00144
Cl5 -0.00088 -0.00102 0.00139
Cl6 0.00006 0.00109 -0.00018
Cl7 -0.00230 -0.00276 -0.00287
Cl8 0.00333 -0.00825 -0.00146
Cl9 -0.00221 0.00253 0.00103
Cl10 0.00041 -0.00034 0.00055
Cl11 -0.00055 0.00017 -0.00061
Cl12 -0.00121 0.00069 -0.00323
Cl13 0.00033 0.00001 0.00000
Cl14 0.00049 0.00061 -0.00131
Cl15 0.00034 -0.00035 -0.00051
Cl16 -0.00002 0.00061 0.00097
Cl17 0.00078 -0.00649 -0.00455
Cl18 0.00021 -0.00004 -0.00040
Cl19 0.00028 -0.00297 0.00427
Cl20 0.00067 -0.00016 0.00079
Cl21 -0.00029 0.00019 -0.00183
Cl22 0.00029 0.00003 0.00009
Cl23 -0.00334 -0.00207 -0.00404
Cl24 0.00017 0.00036 0.00132
Cl25 0.00024 -0.00039 0.00093
Cl26 0.00516 -0.00766 -0.00329
Cl27 0.00079 0.00168 0.00048
Cl28 -0.00086 0.00225 0.00145
Cl29 0.00027 -0.00010 -0.00009
Cl30 0.00032 0.00025 0.00032
Cl31 -0.00053 -0.00092 -0.00024
Cl32 -0.00102 -0.00100 -0.00026
Cl33 -0.00042 -0.00018 -0.00091
Cl34 0.00154 -0.00077 -0.00044
Cl35 -0.00039 -0.00010 -0.00078
Cl36 -0.00062 -0.00016 -0.00014
Br1 0.00060 0.00019 0.00003
Br2 0.00003 -0.00021 0.00031
Br3 0.00063 -0.00256 0.00312
Br4 -0.00096 -0.00007 -0.00088
Br5 0.00079 -0.00043 0.00048
Br6 0.00029 -0.00017 -0.00066
Br7 0.00065 0.00045 0.00058
Br8 -0.00032 -0.00033 -0.00073

Na1 moved by -0.00103 -0.00150 0.01489
Na1 -0.00320 0.00051 -0.02289
Na2 -0.00021 0.00026 0.00006
Al1 0.00599 -0.00517 -0.00428
Al2 -0.00031 0.00211 -0.00136
Al3 -0.00010 -0.00182 -0.00180
Al4 0.00041 0.00011 -0.00228
Al5 -0.00762 0.00116 -0.00116
Al6 0.00157 0.00555 -0.00125
Ti1 0.00018 0.00034 0.00173
Ti2 -0.00009 0.00047 0.00116
Ti3 0.00326 -0.00154 0.00521
Ti4 -0.00050 0.00026 0.00172
Ti5 0.00013 0.00065 0.00352
Ti6 -0.00148 0.00165 0.00022
Cl1 0.00027 -0.00049 0.00024
Cl2 -0.00004 -0.00083 -0.00023
Cl3 0.00017 0.00027 0.00032
Cl4 -0.00018 -0.00017 -0.00050
Cl5 -0.00061 -0.00058 0.00277
Cl6 0.00013 -0.00105 0.00105
Cl7 -0.00269 -0.00322 -0.00368
Cl8 -0.00010 0.00338 0.00388
Cl9 -0.00330 0.00407 0.00154
Cl10 0.00044 -0.00037 0.00049
Cl11 -0.00046 0.00016 -0.00070
Cl12 -0.00089 0.00203 -0.00154
Cl13 0.00022 -0.00040 -0.00008
Cl14 0.00144 0.00152 -0.00237
Cl15 0.00053 -0.00056 -0.00102
Cl16 0.00010 0.00006 0.00072
Cl17 0.00420 0.00042 0.00561
Cl18 0.00245 0.00086 0.00044
Cl19 -0.00055 -0.00510 0.00658
Cl20 0.00039 0.00021 0.00005
Cl21 -0.00070 0.00121 -0.00001
Cl22 0.00038 0.00036 -0.00003
Cl23 0.00587 0.00066 0.00601
Cl24 -0.00015 -0.00045 0.00222
Cl25 0.00037 -0.00084 0.00143
Cl26 -0.00034 0.00016 0.00198
Cl27 0.00036 0.00088 0.00031
Cl28 0.00039 0.00065 0.00088
Cl29 0.00034 -0.00008 -0.00020
Cl30 0.00035 -0.00024 0.00056
Cl31 -0.00112 0.00000 -0.00232
Cl32 -0.00079 -0.00033 -0.00049
Cl33 -0.00010 -0.00009 -0.00123
Cl34 0.00149 -0.00019 -0.00024
Cl35 -0.00027 -0.00073 -0.00072
Cl36 -0.00205 -0.00214 -0.00026
Br1 0.00049 0.00039 -0.00040
Br2 0.00024 -0.00047 -0.00025
Br3 -0.00492 -0.00162 0.00434
Br4 -0.00105 -0.00002 -0.00112
Br5 0.00119 -0.00090 -0.00073
Br6 -0.00007 -0.00071 -0.00106
Br7 0.00064 0.00046 0.00042
Br8 -0.00006 -0.00070 -0.00137

Na1 moved by 0.00103 0.00150 -0.01489
Na1 0.00042 -0.00118 0.02427
Na2 -0.00009 0.00043 0.00097
Al1 -0.00421 0.00287 0.00668
Al2 -0.00069 0.00071 -0.00076
Al3 -0.00089 0.00198 0.00156
Al4 0.00034 0.00060 0.00012
Al5 0.00539 -0.00218 0.00234
Al6 0.00066 -0.00519 0.00171
Ti1 0.00035 0.00038 -0.00053
Ti2 -0.00003 0.00063 -0.00165
Ti3 -0.00094 0.00603 -0.00797
Ti4 -0.00028 0.00021 -0.00199
Ti5 0.00019 0.00020 -0.00240
Ti6 0.00038 -0.00069 0.00005
Cl1 0.00062 -0.00036 0.00000
Cl2 -0.00023 0.00094 0.00024
Cl3 0.00017 0.00026 0.00042
Cl4 -0.00058 -0.00106 -0.00119
Cl5 -0.00026 0.00187 -0.00234
Cl6 -0.00049 0.00062 -0.00162
Cl7 -0.00115 -0.00146 -0.00125
Cl8 0.00008 0.00036 -0.00123
Cl9 -0.00201 0.00182 0.00157
Cl10 0.00045 -0.00041 0.00063
Cl11 -0.00054 0.00011 -0.00054
Cl12 -0.00032 0.00068 -0.00299
Cl13 0.00019 -0.00050 0.00006
Cl14 -0.00096 -0.00057 0.00010
Cl15 -0.00001 0.00018 0.00060
Cl16 0.00016 0.00016 0.00074
Cl17 -0.00091 -0.00565 -0.00865
Cl18 -0.00033 -0.00024 -0.00023
Cl19 0.00380 0.00605 -0.00677
Cl20 0.00094 -0.00044 0.00151
Cl21 0.00054 -0.00069 -0.00004
Cl22 0.00037 0.00029 0.00028
Cl23 -0.00533 -0.00162 -0.00619
Cl24 0.00006 -0.00005 0.00137
Cl25 0.00006 -0.00035 0.00029
Cl26 0.00032 -0.00083 -0.00117
Cl27 0.00003 0.00042 -0.00068
Cl28 -0.00098 0.00233 0.00140
Cl29 0.00010 -0.00005 0.00012
Cl30 0.00021 0.00006 -0.00018
Cl31 -0.00049 -0.00076 0.00029
Cl32 -0.00076 -0.00014 0.00016
Cl33 -0.00037 -0.00019 -0.00095
Cl34 -0.00017 0.00072 0.00046
Cl35 -0.00002 -0.00135 -0.00133
Cl36 -0.00044 -0.00015 -0.00030
Br1 0.00075 -0.00011 0.00058
Br2 -0.00028 0.00012 0.00106
Br3 0.00690 -0.00415 0.00206
Br4 -0.00048 -0.00054 0.00014
Br5 0.00048 0.00001 0.00158
Br6 0.00014 -0.00039 -0.00085
Br7 0.00067 0.00047 0.00069
Br8 -0.00048 -0.00018 -0.00037

Na2 moved by 0.01500 -0.00001 0.00001
Na1 -0.00191 -0.00038 0.00067
Na2 -0.03591 0.00258 -0.00609
Al1 0.00144 -0.00070 0.00128
Al2 0.00698 0.00163 -0.00190
Al3 0.00086 0.00549 -0.00049
Al4 0.01117 -0.00276 0.00318
Al5 -0.00033 -0.00012 0.00038
Al6 0.00422 -0.00275 0.00456
Ti1 0.00068 0.00009 0.00091
Ti2 -0.00117 0.00054 -0.00100
Ti3 0.00069 0.00248 -0.00166
Ti4 -0.00018 0.00028 0.00000
Ti5 -0.00027 0.00058 0.00029
Ti6 -0.00395 0.00262 -0.00417
Cl1 0.00135 0.00280 -0.00414
Cl2 -0.00029 0.00053 -0.00125
Cl3 0.00019 0.00036 0.00038
Cl4 0.00546 0.00140 0.00626
Cl5 -0.00062 0.00047 0.00038
Cl6 0.00397 -0.00554 -0.00363
Cl7 -0.00189 -0.00233 -0.00245
Cl8 -0.00003 0.00154 0.00120
Cl9 -0.00241 0.00282 0.00151
Cl10 0.00113 -0.00037 0.00047
Cl11 -0.00081 0.00014 -0.00063
Cl12 -0.00076 0.00119 -0.00228
Cl13 0.00030 -0.00027 0.00009
Cl14 0.00027 0.00050 -0.00111
Cl15 0.00026 -0.00020 -0.00024
Cl16 -0.00119 0.00063 0.00148
Cl17 0.00150 -0.00270 -0.00171
Cl18 0.00000 -0.00051 0.00010
Cl19 0.00108 0.00046 0.00018
Cl20 0.00060 -0.00009 0.00070
Cl21 0.00004 -0.00079 -0.00059
Cl22 0.00035 0.00028 0.00012
Cl23 0.00019 0.00057 -0.00057
Cl24 -0.00202 -0.00060 0.00239
Cl25 0.00498 -0.00111 0.00154
Cl26 0.00030 -0.00127 0.00098
Cl27 0.00373 -0.00372 -0.00029
Cl28 0.00071 0.00051 0.00074
Cl29 0.00010 -0.00008 -0.00004
Cl30 -0.00124 0.00071 -0.00101
Cl31 -0.00064 -0.00053 -0.00073
Cl32 -0.00076 -0.00025 -0.00016
Cl33 -0.00080 -0.00049 -0.00051
Cl34 0.00051 0.00022 0.00016
Cl35 0.00419 0.00153 0.00357
Cl36 -0.00363 -0.00201 -0.00065
Br1 0.00055 0.00035 -0.00014
Br2 -0.00008 -0.00008 0.00066
Br3 0.00127 -0.00297 0.00337
Br4 -0.00043 -0.00064 0.00001
Br5 0.00081 -0.00044 0.00046
Br6 0.00079 0.00036 -0.00032
Br7 0.00091 0.00047 0.00054
Br8 -0.00026 -0.00043 -0.00091

Na2 moved by -0.01500 0.00001 -0.00001
Na1 -0.00071 -0.00020 0.00088
Na2 0.03525 -0.00184 0.00705
Al1 0.00036 -0.00158 0.00119
Al2 -0.00796 0.00122 -0.00026
Al3 -0.00186 -0.00533 0.00018
Al4 -0.01031 0.00340 -0.00523
Al5 -0.00190 -0.00090 0.00080
Al6 -0.00198 0.00310 -0.00408
Ti1 -0.00014 0.00063 0.00029
Ti2 0.00106 0.00056 0.00051
Ti3 0.00164 0.00203 -0.00115
Ti4 -0.00059 0.00019 -0.00026
Ti5 0.00059 0.00027 0.00083
Ti6 0.00285 -0.00166 0.00444
Cl1 -0.00025 -0.00350 0.00415
Cl2 0.00002 -0.00042 0.00126
Cl3 0.00015 0.00018 0.00036
Cl4 -0.00640 -0.00289 -0.00824
Cl5 -0.00025 0.00081 0.00006
Cl6 -0.00450 0.00542 0.00309
Cl7 -0.00194 -0.00235 -0.00248
Cl8 0.00005 0.00213 0.00142
Cl9 -0.00290 0.00306 0.00160
Cl10 -0.00024 -0.00041 0.00065
Cl11 -0.00020 0.00013 -0.00061
Cl12 -0.00047 0.00152 -0.00225
Cl13 0.00011 -0.00064 -0.00011
Cl14 0.00021 0.00044 -0.00116
Cl15 0.00025 -0.00018 -0.00018
Cl16 0.00145 -0.00042 -0.00001
Cl17 0.00150 -0.00262 -0.00157
Cl18 0.00212 0.00112 0.00011
Cl19 0.00182 0.00025 -0.00012
Cl20 0.00072 -0.00014 0.00085
Cl21 -0.00021 0.00132 0.00056
Cl22 0.00040 0.00037 0.00013
Cl23 0.00056 -0.00134 0.00049
Cl24 0.00194 0.00011 0.00119
Cl25 -0.00464 -0.00013 0.00032
Cl26 -0.00036 0.00065 -0.00013
Cl27 -0.00313 0.00476 -0.00005
Cl28 -0.00130 0.00248 0.00154
Cl29 0.00034 -0.00005 -0.00004
Cl30 0.00179 -0.00090 0.00138
Cl31 -0.00097 -0.00024 -0.00131
Cl32 -0.00079 -0.00022 -0.00017
Cl33 0.00033 0.00021 -0.00168
Cl34 0.00081 0.00031 0.00007
Cl35 -0.00423 -0.00352 -0.00533
Cl36 0.00113 -0.00028 0.00009
Br1 0.00069 -0.00007 0.00033
Br2 0.00004 -0.00028 0.00015
Br3 0.00097 -0.00275 0.00276
Br4 -0.00110 0.00008 -0.00099
Br5 0.00085 -0.00046 0.00038
Br6 -0.00071 -0.00146 -0.00159
Br7 0.00040 0.00046 0.00058
Br8 -0.00028 -0.00044 -0.00082

Na2 moved by -0.00061 0.01499 0.00000
Na1 -0.00135 0.00116 0.00084
Na2 0.00360 -0.02540 -0.00242
Al1 0.00162 0.00078 0.00220
Al2 0.00255 -0.00180 -0.00042
Al3 0.00107 0.00440 0.00143
Al4 -0.00428 -0.00789 -0.00605
Al5 -0.00139 0.00156 0.00058
Al6 -0.00191 0.00445 -0.00622
Ti1 0.00035 -0.00030 0.00023
Ti2 0.00004 -0.00090 0.00049
Ti3 0.00071 0.00342 -0.00055
Ti4 -0.00037 0.00077 -0.00003
Ti5 0.00019 0.00124 -0.00007
Ti6 -0.00122 0.00090 -0.00297
Cl1 0.00139 0.00239 -0.00360
Cl2 0.00030 -0.00007 0.00207
Cl3 0.00028 0.00064 0.00041
Cl4 0.00368 0.00122 0.00358
Cl5 -0.00066 -0.00002 0.00071
Cl6 -0.00609 0.00786 0.00447
Cl7 -0.00216 -0.00270 -0.00277
Cl8 -0.00062 0.00092 0.00059
Cl9 -0.00214 0.00230 0.00119
Cl10 0.00039 -0.00035 0.00051
Cl11 -0.00060 0.00017 -0.00057
Cl12 -0.00062 0.00101 -0.00240
Cl13 0.00045 0.00039 0.00007
Cl14 0.00035 0.00049 -0.00125
Cl15 0.00030 -0.00030 -0.00037
Cl16 -0.00076 0.00117 0.00131
Cl17 0.00171 -0.00348 -0.00195
Cl18 0.00041 -0.00068 0.00001
Cl19 0.00158 -0.00020 0.00004
Cl20 0.00069 -0.00020 0.00087
Cl21 0.00006 -0.00060 -0.00077
Cl22 0.00029 0.00003 0.00011
Cl23 0.00031 -0.00239 0.00057
Cl24 0.00037 0.00131 0.00069
Cl25 0.00194 -0.00069 0.00120
Cl26 -0.00022 -0.00158 0.00043
Cl27 -0.00260 0.01046 0.00152
Cl28 -0.00039 0.00144 0.00136
Cl29 0.00022 -0.00011 -0.00006
Cl30 0.00069 0.00091 0.00100
Cl31 -0.00061 -0.00070 -0.00051
Cl32 -0.00091 -0.00069 -0.00018
Cl33 -0.00063 -0.00036 -0.00070
Cl34 0.00080 -0.00023 -0.00009
Cl35 0.00121 0.00388 0.00263
Cl36 -0.00026 -0.00073 0.00025
Br1 0.00062 0.00020 0.00009
Br2 0.00002 -0.00019 0.00031
Br3 0.00119 -0.00303 0.00311
Br4 -0.00110 0.00023 -0.00114
Br5 0.00077 -0.00040 0.00053
Br6 0.00052 0.00009 -0.00043
Br7 0.00064 0.00044 0.00056
Br8 -0.00037 -0.00025 -0.00059

Na2 moved by 0.00061 -0.01499 0.00000
Na1 -0.00127 -0.00175 0.00071
Na2 -0.00371 0.02604 0.00353
Al1 0.00020 -0.00306 0.00028
Al2 -0.00357 0.00462 -0.00170
Al3 -0.00209 -0.00422 -0.00178
Al4 0.00502 0.00867 0.00390
Al5 -0.00084 -0.00257 0.00060
Al6 0.00410 -0.00409 0.00667
Ti1 0.00018 0.00102 0.00097
Ti2 -0.00015 0.00200 -0.00098
Ti3 0.00161 0.00109 -0.00225
Ti4 -0.00040 -0.00030 -0.00023
Ti5 0.00013 -0.00039 0.00119
Ti6 0.00011 0.00008 0.00323
Cl1 -0.00041 -0.00325 0.00377
Cl2 -0.00056 0.00018 -0.00204
Cl3 0.00006 -0.00011 0.00033
Cl4 -0.00459 -0.00254 -0.00540
Cl5 -0.00021 0.00130 -0.00027
Cl6 0.00524 -0.00776 -0.00495
Cl7 -0.00168 -0.00198 -0.00216
Cl8 0.00063 0.00275 0.00202
Cl9 -0.00317 0.00358 0.00193
Cl10 0.00050 -0.00043 0.00061
Cl11 -0.00041 0.00010 -0.00067
Cl12 -0.00060 0.00170 -0.00214
Cl13 -0.00004 -0.00129 -0.00010
Cl14 0.00013 0.00045 -0.00101
Cl15 0.00021 -0.00009 -0.00005
Cl16 0.00102 -0.00095 0.00016
Cl17 0.00130 -0.00184 -0.00134
Cl18 0.00172 0.00129 0.00020
Cl19 0.00131 0.00090 0.00003
Cl20 0.00063 -0.00003 0.00069
Cl21 -0.00023 0.00113 0.00074
Cl22 0.00046 0.00062 0.00014
Cl23 0.00044 0.00161 -0.00064
Cl24 -0.00045 -0.00181 0.00289
Cl25 -0.00152 -0.00049 0.00055
Cl26 0.00017 0.00096 0.00042
Cl27 0.00341 -0.00961 -0.00188
Cl28 -0.00020 0.00153 0.00092
Cl29 0.00022 -0.00002 -0.00003
Cl30 -0.00014 -0.00110 -0.00064
Cl31 -0.00100 -0.00006 -0.00153
Cl32 -0.00063 0.00021 -0.00015
Cl33 0.00015 0.00008 -0.00148
Cl34 0.00052 0.00076 0.00031
Cl35 -0.00148 -0.00601 -0.00467
Cl36 -0.00221 -0.00155 -0.00081
Br1 0.00062 0.00008 0.00010
Br2 -0.00006 -0.00016 0.00050
Br3 0.00105 -0.00269 0.00301
Br4 -0.00043 -0.00080 0.00016
Br5 0.00089 -0.00049 0.00031
Br6 -0.00044 -0.00119 -0.00148
Br7 0.00067 0.00050 0.00055
Br8 -0.00017 -0.00063 -0.00115

Na2 moved by -0.00103 -0.00150 0.01489
Na1 -0.00137 -0.00039 0.00032
Na2 -0.00451 -0.00045 -0.02193
Al1 0.00087 -0.00117 -0.00004
Al2 -0.00660 0.00294 -0.00340
Al3 -0.00004 0.00542 -0.00163
Al4 0.00616 -0.00337 -0.00486
Al5 -0.00090 0.00019 0.00018
Al6 0.00187 -0.00199 -0.00315
Ti1 0.00019 0.00037 0.00234
Ti2 -0.00010 0.00070 0.00274
Ti3 0.00050 0.00302 -0.00087
Ti4 -0.00047 0.00020 0.00104
Ti5 0.00009 0.00033 0.00187
Ti6 0.00171 -0.00339 0.00775
Cl1 -0.00095 -0.00507 0.00590
Cl2 -0.00119 0.00153 0.00026
Cl3 0.00019 0.00030 0.00023
Cl4 0.00537 0.00087 0.00530
Cl5 -0.00051 0.00041 0.00066
Cl6 -0.00118 0.00113 0.00232
Cl7 -0.00204 -0.00249 -0.00265
Cl8 0.00019 0.00199 0.00184
Cl9 -0.00214 0.00238 0.00127
Cl10 0.00043 -0.00043 0.00032
Cl11 -0.00045 0.00012 -0.00076
Cl12 -0.00054 0.00112 -0.00192
Cl13 0.00023 -0.00046 -0.00032
Cl14 0.00037 0.00054 -0.00127
Cl15 0.00046 -0.00045 -0.00076
Cl16 0.00088 -0.00027 0.00052
Cl17 0.00138 -0.00241 -0.00129
Cl18 0.00024 -0.00068 0.00017
Cl19 0.00125 0.00030 0.00019
Cl20 0.00052 0.00015 0.00028
Cl21 -0.00002 -0.00061 -0.00024
Cl22 0.00037 0.00033 0.00007
Cl23 0.00054 0.00001 0.00050
Cl24 -0.00043 -0.00134 0.00433
Cl25 -0.00498 0.00005 0.00013
Cl26 0.00032 -0.00118 0.00177
Cl27 0.00046 0.00124 0.00197
Cl28 -0.00109 0.00278 0.00118
Cl29 0.00027 -0.00003 -0.00013
Cl30 -0.00011 0.00047 0.00059
Cl31 -0.00104 -0.00003 -0.00166
Cl32 -0.00077 -0.00025 -0.00022
Cl33 0.00096 0.00062 -0.00233
Cl34 0.00062 0.00021 0.00014
Cl35 0.00300 0.00269 0.00579
Cl36 0.00010 -0.00056 0.00025
Br1 0.00037 0.00050 -0.00060
Br2 0.00034 -0.00066 -0.00078
Br3 0.00119 -0.00300 0.00330
Br4 -0.00113 0.00017 -0.00172
Br5 0.00107 -0.00070 -0.00019
Br6 -0.00061 -0.00139 -0.00189
Br7 0.00070 0.00049 0.00052
Br8 0.00001 -0.00083 -0.00160

Na2 moved by 0.00103 0.00150 -0.01489
Na1 -0.00125 -0.00020 0.00123
Na2 0.00405 0.00115 0.02279
Al1 0.00093 -0.00112 0.00250
Al2 0.00561 -0.00012 0.00128
Al3 -0.00095 -0.00524 0.00132
Al4 -0.00541 0.00407 0.00265
Al5 -0.00133 -0.00120 0.00100
Al6 0.00036 0.00233 0.00369
Ti1 0.00034 0.00035 -0.00114
Ti2 -0.00002 0.00040 -0.00324
Ti3 0.00182 0.00149 -0.00194
Ti4 -0.00031 0.00027 -0.00130
Ti5 0.00023 0.00052 -0.00074
Ti6 -0.00281 0.00432 -0.00743
Cl1 0.00216 0.00442 -0.00586
Cl2 0.00094 -0.00144 -0.00026
Cl3 0.00016 0.00023 0.00051
Cl4 -0.00634 -0.00231 -0.00707
Cl5 -0.00036 0.00087 -0.00022
Cl6 0.00085 -0.00161 -0.00295
Cl7 -0.00179 -0.00218 -0.00228
Cl8 -0.00017 0.00169 0.00078
Cl9 -0.00317 0.00349 0.00185
Cl10 0.00046 -0.00035 0.00080
Cl11 -0.00055 0.00015 -0.00048
Cl12 -0.00068 0.00159 -0.00262
Cl13 0.00018 -0.00045 0.00030
Cl14 0.00010 0.00039 -0.00099
Cl15 0.00006 0.00007 0.00034
Cl16 -0.00062 0.00048 0.00095
Cl17 0.00163 -0.00291 -0.00199
Cl18 0.00189 0.00129 0.00004
Cl19 0.00164 0.00041 -0.00013
Cl20 0.00081 -0.00038 0.00127
Cl21 -0.00015 0.00114 0.00020
Cl22 0.00038 0.00032 0.00018
Cl23 0.00021 -0.00078 -0.00058
Cl24 0.00034 0.00085 -0.00075
Cl25 0.00517 -0.00135 0.00182
Cl26 -0.00038 0.00055 -0.00091
Cl27 -0.00010 0.00011 -0.00233
Cl28 0.00049 0.00022 0.00110
Cl29 0.00016 -0.00010 0.00005
Cl30 0.00067 -0.00066 -0.00021
Cl31 -0.00057 -0.00073 -0.00039
Cl32 -0.00077 -0.00022 -0.00011
Cl33 -0.00142 -0.00089 0.00014
Cl34 0.00070 0.00032 0.00008
Cl35 -0.00302 -0.00466 -0.00763
Cl36 -0.00260 -0.00173 -0.00083
Br1 0.00087 -0.00023 0.00078
Br2 -0.00039 0.00031 0.00159
Br3 0.00105 -0.00273 0.00283
Br4 -0.00040 -0.00074 0.00074
Br5 0.00060 -0.00020 0.00103
Br6 0.00069 0.00029 -0.00003
Br7 0.00061 0.00044 0.00060
Br8 -0.00055 -0.00005 -0.00014

Al1 moved by 0.01500 -0.00001 0.00001
Na1 0.00950 -0.00538 0.00610
Na2 0.00039 0.00108 0.00059
Al1 -0.24353 0.06802 -0.08100
Al2 -0.00416 0.00086 -0.00085
Al3 0.00300 0.00165 -0.00034
Al4 -0.00080 -0.00027 -0.00059
Al5 -0.01868 0.00968 -0.01948
Al6 0.00394 -0.00100 0.00058
Ti1 0.00121 -0.00050 0.00173
Ti2 0.00032 0.00067 -0.00057
Ti3 0.00942 0.00082 -0.00307
Ti4 -0.00038 0.00182 -0.00140
Ti5 0.00116 -0.00092 0.00191
Ti6 0.00120 -0.00119 -0.00041
Cl1 0.00217 -0.00142 -0.00029
Cl2 -0.00052 0.00017 -0.00009
Cl3 0.00033 0.00084 0.00035
Cl4 -0.00100 -0.00150 -0.00101
Cl5 0.04955 0.01391 -0.00972
Cl6 -0.00145 -0.00001 -0.00067
Cl7 -0.00288 -0.00296 -0.00243
Cl8 0.06504 0.04741 0.06097
Cl9 -0.00609 0.00450 0.00378
Cl10 0.00018 -0.00042 0.00057
Cl11 -0.00122 0.00012 -0.00060
Cl12 0.07252 -0.06329 0.07047
Cl13 0.00017 -0.00056 -0.00002
Cl14 -0.00149 -0.00049 -0.00002
Cl15 0.00011 -0.00003 0.00028
Cl16 0.00065 0.00004 0.00058
Cl17 0.05808 -0.06716 -0.03339
Cl18 -0.00041 -0.00426 0.00212
Cl19 0.00810 0.00056 -0.00060
Cl20 0.00120 -0.00090 0.00173
Cl21 -0.00070 0.00022 0.00034
Cl22 0.00017 -0.00051 0.00009
Cl23 -0.00154 0.00013 -0.00031
Cl24 0.00060 -0.00012 0.00167
Cl25 -0.00003 -0.00033 0.00029
Cl26 -0.00163 -0.00029 -0.00017
Cl27 0.00040 0.00087 -0.00027
Cl28 -0.00129 0.00262 0.00147
Cl29 0.00009 -0.00013 -0.00006
Cl30 0.00058 0.00020 0.00004
Cl31 -0.00140 0.00056 -0.00247
Cl32 -0.00052 0.00025 -0.00011
Cl33 -0.00076 -0.00038 -0.00075
Cl34 0.00145 0.00061 0.00556
Cl35 0.00045 -0.00109 -0.00091
Cl36 -0.00086 -0.00010 -0.00025
Br1 0.00007 0.00036 -0.00071
Br2 -0.00009 -0.00009 0.00061
Br3 -0.00058 -0.00140 0.00192
Br4 -0.00076 -0.00038 -0.00040
Br5 0.00084 -0.00053 0.00031
Br6 0.00021 -0.00021 -0.00070
Br7 -0.00007 0.00042 0.00052
Br8 -0.00022 -0.00061 -0.00107

Al1 moved by -0.01500 0.00001 -0.00001
Na1 -0.01223 0.00487 -0.00464
Na2 -0.00069 -0.00039 0.00043
Al1 0.24473 -0.06996 0.08414
Al2 0.00315 0.00194 -0.00127
Al3 -0.00400 -0.00150 0.00004
Al4 0.00156 0.00098 -0.00156
Al5 0.01642 -0.01068 0.02061
Al6 -0.00169 0.00133 -0.00013
Ti1 -0.00068 0.00122 -0.00053
Ti2 -0.00043 0.00043 0.00009
Ti3 -0.00712 0.00370 0.00034
Ti4 -0.00039 -0.00135 0.00113
Ti5 -0.00084 0.00176 -0.00078
Ti6 -0.00228 0.00213 0.00068
Cl1 -0.00127 0.00057 0.00053
Cl2 0.00025 -0.00005 0.00010
Cl3 0.00002 -0.00031 0.00038
Cl4 0.00023 0.00026 -0.00067
Cl5 -0.04857 -0.01118 0.00843
Cl6 0.00108 -0.00041 0.00010
Cl7 -0.00097 -0.00173 -0.00251
Cl8 -0.06633 -0.04580 -0.06120
Cl9 0.00083 0.00138 -0.00072
Cl10 0.00071 -0.00036 0.00054
Cl11 0.00022 0.00015 -0.00064
Cl12 -0.07283 0.06350 -0.07221
Cl13 0.00024 -0.00035 0.00000
Cl14 0.00199 0.00144 -0.00226
Cl15 0.00041 -0.00035 -0.00069
Cl16 -0.00039 0.00017 0.00088
Cl17 -0.05581 0.06449 0.03134
Cl18 0.00253 0.00487 -0.00190
Cl19 -0.00521 0.00015 0.00068
Cl20 0.00012 0.00067 -0.00017
Cl21 0.00053 0.00032 -0.00037
Cl22 0.00058 0.00116 0.00016
Cl23 0.00228 -0.00090 0.00024
Cl24 -0.00069 -0.00038 0.00191
Cl25 0.00045 -0.00086 0.00142
Cl26 0.00158 -0.00033 0.00102
Cl27 -0.00001 0.00043 -0.00011
Cl28 0.00069 0.00037 0.00082
Cl29 0.00035 0.00000 -0.00002
Cl30 -0.00003 -0.00038 0.00034
Cl31 -0.00021 -0.00132 0.00042
Cl32 -0.00102 -0.00073 -0.00022
Cl33 0.00028 0.00010 -0.00144
Cl34 -0.00013 -0.00008 -0.00532
Cl35 -0.00074 -0.00099 -0.00113
Cl36 -0.00162 -0.00217 -0.00032
Br1 0.00118 -0.00008 0.00090
Br2 0.00005 -0.00026 0.00020
Br3 0.00281 -0.00431 0.00418
Br4 -0.00077 -0.00019 -0.00058
Br5 0.00082 -0.00037 0.00053
Br6 -0.00013 -0.00089 -0.00121
Br7 0.00137 0.00051 0.00060
Br8 -0.00032 -0.00026 -0.00066

Al1 moved by -0.00061 0.01499 0.00000
Na1 -0.00569 -0.00689 -0.00445
Na2 0.00027 0.00226 0.00071
Al1 0.08117 -0.26628 -0.01379
Al2 -0.00149 0.00472 0.00017
Al3 0.00120 0.00255 -0.00225
Al4 -0.00046 0.00659 -0.00081
Al5 -0.00360 0.00519 -0.01347
Al6 0.00029 -0.00183 0.00241
Ti1 -0.00039 0.00199 -0.00100
Ti2 -0.00016 0.00184 -0.00027
Ti3 -0.00035 -0.00726 -0.00132
Ti4 0.00051 -0.00267 0.00128
Ti5 0.00061 -0.00205 0.00139
Ti6 -0.00213 0.00443 0.00106
Cl1 0.00078 -0.00121 -0.00012
Cl2 0.00019 -0.00004 -0.00072
Cl3 -0.00013 -0.00078 0.00038
Cl4 -0.00078 -0.00212 -0.00075
Cl5 0.01936 0.01520 -0.00779
Cl6 -0.00042 -0.00044 -0.00107
Cl7 0.00006 -0.00014 -0.00166
Cl8 0.04099 0.05742 0.05279
Cl9 -0.00540 0.00692 0.00321
Cl10 0.00056 -0.00045 0.00055
Cl11 0.00005 0.00009 -0.00064
Cl12 -0.06451 0.07937 -0.07424
Cl13 -0.00002 -0.00123 -0.00006
Cl14 0.00161 0.00161 -0.00193
Cl15 0.00028 -0.00019 -0.00023
Cl16 0.00048 -0.00076 0.00012
Cl17 -0.06846 0.11472 0.05367
Cl18 -0.00016 -0.00117 0.00076
Cl19 0.00302 0.00045 0.00268
Cl20 -0.00013 0.00110 -0.00099
Cl21 -0.00041 0.00020 0.00070
Cl22 0.00078 0.00183 0.00033
Cl23 -0.00093 0.00184 -0.00033
Cl24 -0.00018 -0.00130 0.00232
Cl25 0.00041 -0.00130 0.00179
Cl26 -0.00013 -0.00115 0.00134
Cl27 -0.00014 -0.00153 -0.00089
Cl28 0.00125 -0.00050 0.00053
Cl29 -0.00028 0.00002 0.00002
Cl30 0.00081 -0.00192 0.00077
Cl31 -0.00137 0.00060 -0.00234
Cl32 -0.00032 0.00103 -0.00002
Cl33 0.00000 -0.00012 -0.00131
Cl34 0.00036 0.00116 0.00403
Cl35 0.00068 -0.00389 -0.00158
Cl36 -0.00047 -0.00180 -0.00049
Br1 0.00123 -0.00021 0.00110
Br2 0.00003 -0.00032 0.00019
Br3 0.00212 -0.00137 0.00135
Br4 -0.00060 -0.00048 -0.00019
Br5 0.00083 -0.00028 0.00059
Br6 -0.00063 -0.00156 -0.00166
Br7 0.00031 0.00045 0.00054
Br8 -0.00043 -0.00033 -0.00055

Al1 moved by 0.00061 -0.01499 0.00000
Na1 0.00305 0.00627 0.00599
Na2 -0.00057 -0.00156 0.00031
Al1 -0.07647 0.26012 0.01160
Al2 0.00049 -0.00192 -0.00231
Al3 -0.00220 -0.00241 0.00195
Al4 0.00123 -0.00590 -0.00136
Al5 0.00148 -0.00626 0.01469
Al6 0.00197 0.00218 -0.00194
Ti1 0.00092 -0.00127 0.00221
Ti2 0.00005 -0.00074 -0.00023
Ti3 0.00267 0.01179 -0.00148
Ti4 -0.00128 0.00313 -0.00154
Ti5 -0.00029 0.00289 -0.00026
Ti6 0.00105 -0.00348 -0.00078
Cl1 0.00012 0.00036 0.00036
Cl2 -0.00046 0.00015 0.00073
Cl3 0.00047 0.00131 0.00036
Cl4 0.00002 0.00089 -0.00093
Cl5 -0.01971 -0.01376 0.00771
Cl6 0.00004 0.00001 0.00050
Cl7 -0.00388 -0.00454 -0.00328
Cl8 -0.04246 -0.05397 -0.05183
Cl9 0.00012 -0.00106 -0.00012
Cl10 0.00033 -0.00033 0.00057
Cl11 -0.00106 0.00017 -0.00061
Cl12 0.06610 -0.07797 0.07298
Cl13 0.00043 0.00033 0.00003
Cl14 -0.00113 -0.00067 -0.00034
Cl15 0.00024 -0.00020 -0.00019
Cl16 -0.00022 0.00098 0.00135
Cl17 0.06663 -0.11474 -0.05341
Cl18 0.00229 0.00182 -0.00055
Cl19 -0.00015 0.00026 -0.00259
Cl20 0.00145 -0.00133 0.00253
Cl21 0.00024 0.00034 -0.00074
Cl22 -0.00003 -0.00118 -0.00007
Cl23 0.00167 -0.00261 0.00026
Cl24 0.00009 0.00081 0.00127
Cl25 0.00001 0.00012 -0.00009
Cl26 0.00007 0.00053 -0.00049
Cl27 0.00053 0.00283 0.00052
Cl28 -0.00185 0.00349 0.00176
Cl29 0.00071 -0.00014 -0.00010
Cl30 -0.00026 0.00173 -0.00040
Cl31 -0.00025 -0.00136 0.00029
Cl32 -0.00123 -0.00150 -0.00031
Cl33 -0.00047 -0.00016 -0.00087
Cl34 0.00095 -0.00063 -0.00382
Cl35 -0.00097 0.00183 -0.00046
Cl36 -0.00203 -0.00047 -0.00007
Br1 0.00001 0.00049 -0.00092
Br2 -0.00007 -0.00003 0.00062
Br3 0.00012 -0.00435 0.00478
Br4 -0.00093 -0.00008 -0.00079
Br5 0.00084 -0.00062 0.00025
Br6 0.00071 0.00046 -0.00025
Br7 0.00100 0.00048 0.00057
Br8 -0.00011 -0.00055 -0.00118

Al1 moved by -0.00103 -0.00150 0.01489
Na1 0.00181 -0.00457 -0.00485
Na2 -0.00019 0.00106 -0.00068
Al1 -0.07264 0.00627 -0.23390
Al2 -0.00116 0.00477 -0.00163
Al3 -0.00370 -0.00172 0.00004
Al4 0.00098 -0.00025 -0.00396
Al5 0.00156 -0.01309 0.02047
Al6 0.00049 0.00372 -0.00026
Ti1 0.00081 -0.00029 0.00462
Ti2 0.00004 0.00066 0.00239
Ti3 -0.00123 0.00457 0.00114
Ti4 0.00013 0.00092 0.00490
Ti5 0.00075 -0.00001 0.00568
Ti6 -0.00171 0.00166 -0.00048
Cl1 0.00093 -0.00146 0.00015
Cl2 0.00022 -0.00073 -0.00065
Cl3 0.00027 0.00067 0.00022
Cl4 0.00019 0.00021 -0.00064
Cl5 -0.02800 -0.01138 0.01903
Cl6 -0.00066 -0.00147 0.00116
Cl7 -0.00212 -0.00283 -0.00343
Cl8 0.05131 0.04874 0.07526
Cl9 -0.00041 0.00203 0.00008
Cl10 0.00034 -0.00039 0.00042
Cl11 -0.00097 0.00017 -0.00076
Cl12 0.07218 -0.07369 0.09424
Cl13 0.00019 -0.00051 -0.00018
Cl14 0.00010 0.00030 -0.00131
Cl15 0.00097 -0.00112 -0.00227
Cl16 0.00034 -0.00045 0.00021
Cl17 -0.02589 0.04041 0.03572
Cl18 0.00327 0.00387 -0.00125
Cl19 -0.00158 0.00316 -0.00184
Cl20 -0.00001 0.00062 -0.00127
Cl21 0.00033 0.00054 -0.00052
Cl22 0.00025 -0.00006 -0.00043
Cl23 0.00019 -0.00196 -0.00038
Cl24 -0.00028 -0.00109 0.00328
Cl25 0.00052 -0.00105 0.00203
Cl26 0.00139 0.00019 0.00142
Cl27 0.00037 0.00097 0.00085
Cl28 0.00040 0.00065 0.00090
Cl29 -0.00009 -0.00014 -0.00036
Cl30 0.00040 -0.00034 0.00112
Cl31 -0.00183 0.00091 -0.00351
Cl32 -0.00081 -0.00013 -0.00057
Cl33 -0.00018 -0.00008 -0.00115
Cl34 0.00135 0.00021 -0.00426
Cl35 -0.00011 -0.00044 -0.00012
Cl36 -0.00119 -0.00240 -0.00004
Br1 -0.00027 0.00081 -0.00173
Br2 0.00042 -0.00073 -0.00078
Br3 0.00158 -0.00327 0.00399
Br4 -0.00123 0.00022 -0.00168
Br5 0.00146 -0.00133 -0.00161
Br6 -0.00004 -0.00057 -0.00092
Br7 0.00037 0.00050 0.00045
Br8 0.00041 -0.00128 -0.00247

Al1 moved by 0.00103 0.00150 -0.01489
Na1 -0.00443 0.00396 0.00643
Na2 -0.00011 -0.00037 0.00171
Al1 0.07135 -0.00466 0.23695
Al2 0.00015 -0.00196 -0.00048
Al3 0.00270 0.00187 -0.00034
Al4 -0.00022 0.00096 0.00181
Al5 -0.00363 0.01216 -0.01933
Al6 0.00177 -0.00338 0.00073
Ti1 -0.00028 0.00101 -0.00342
Ti2 -0.00015 0.00044 -0.00288
Ti3 0.00350 -0.00002 -0.00394
Ti4 -0.00090 -0.00044 -0.00515
Ti5 -0.00043 0.00086 -0.00455
Ti6 0.00063 -0.00072 0.00074
Cl1 -0.00003 0.00061 0.00009
Cl2 -0.00049 0.00084 0.00066
Cl3 0.00007 -0.00014 0.00052
Cl4 -0.00095 -0.00144 -0.00104
Cl5 0.02886 0.01384 -0.01975
Cl6 0.00028 0.00104 -0.00173
Cl7 -0.00171 -0.00185 -0.00150
Cl8 -0.05371 -0.04720 -0.07406
Cl9 -0.00483 0.00384 0.00299
Cl10 0.00055 -0.00039 0.00070
Cl11 -0.00004 0.00010 -0.00048
Cl12 -0.06950 0.07279 -0.09627
Cl13 0.00023 -0.00039 0.00016
Cl14 0.00038 0.00064 -0.00096
Cl15 -0.00045 0.00073 0.00185
Cl16 -0.00008 0.00067 0.00125
Cl17 0.02863 -0.04512 -0.03949
Cl18 -0.00115 -0.00323 0.00145
Cl19 0.00447 -0.00248 0.00193
Cl20 0.00133 -0.00086 0.00281
Cl21 -0.00050 -0.00001 0.00048
Cl22 0.00049 0.00070 0.00067
Cl23 0.00055 0.00119 0.00030
Cl24 0.00020 0.00060 0.00030
Cl25 -0.00010 -0.00014 -0.00032
Cl26 -0.00145 -0.00081 -0.00057
Cl27 0.00002 0.00033 -0.00122
Cl28 -0.00100 0.00235 0.00139
Cl29 0.00052 0.00001 0.00027
Cl30 0.00016 0.00015 -0.00074
Cl31 0.00022 -0.00167 0.00147
Cl32 -0.00074 -0.00034 0.00024
Cl33 -0.00030 -0.00020 -0.00104
Cl34 -0.00004 0.00031 0.00447
Cl35 -0.00018 -0.00164 -0.00193
Cl36 -0.00130 0.00012 -0.00053
Br1 0.00152 -0.00053 0.00191
Br2 -0.00047 0.00037 0.00159
Br3 0.00064 -0.00246 0.00215
Br4 -0.00029 -0.00078 0.00071
Br5 0.00020 0.00043 0.00246
Br6 0.00011 -0.00053 -0.00098
Br7 0.00093 0.00043 0.00066
Br8 -0.00095 0.00040 0.00073

Al2 moved by 0.01500 -0.00001 0.00001
Na1 -0.00051 -0.00054 0.00100
Na2 0.00730 0.00371 -0.00477
Al1 -0.00274 -0.00228 0.00021
Al2 -0.27797 0.05149 0.04216
Al3 0.00044 -0.00115 -0.00020
Al4 -0.01703 -0.00030 -0.00030
Al5 -0.00317 -0.00064 0.00078
Al6 0.01710 0.00632 0.00090
Ti1 0.00115 0.00098 -0.00070
Ti2 0.00243 0.00259 0.00298
Ti3 0.00183 0.00203 -0.00113
Ti4 0.00018 -0.00012 -0.00085
Ti5 0.00176 -0.00067 0.00290
Ti6 0.00037 0.00047 0.00061
Cl1 0.18144 -0.02958 -0.00017
Cl2 -0.00477 0.00039 0.00152
Cl3 0.00009 -0.00018 0.00061
Cl4 -0.00134 -0.00050 -0.00107
Cl5 0.00052 0.00084 -0.00020
Cl6 -0.00413 0.00038 -0.00166
Cl7 -0.00204 -0.00241 -0.00257
Cl8 0.00167 0.00322 0.00256
Cl9 -0.00289 0.00309 0.00159
Cl10 -0.00137 -0.00056 0.00042
Cl11 -0.00115 0.00006 -0.00057
Cl12 0.00010 0.00126 -0.00212
Cl13 -0.00018 -0.00217 -0.00067
Cl14 0.00010 0.00042 -0.00110
Cl15 0.00001 0.00005 0.00041
Cl16 0.04363 -0.04121 -0.06707
Cl17 0.00179 -0.00206 -0.00113
Cl18 0.00115 0.00068 0.00018
Cl19 0.00226 0.00039 -0.00009
Cl20 0.00073 -0.00017 0.00087
Cl21 -0.00042 0.00049 0.00032
Cl22 0.00041 0.00047 0.00015
Cl23 -0.00099 -0.00146 -0.00021
Cl24 0.03181 -0.01212 0.02523
Cl25 -0.00005 -0.00048 0.00064
Cl26 -0.00033 -0.00005 0.00014
Cl27 0.00318 -0.00037 0.00237
Cl28 -0.00047 0.00159 0.00116
Cl29 -0.00021 -0.00007 -0.00003
Cl30 0.00196 0.00135 -0.00210
Cl31 -0.00179 0.00053 -0.00294
Cl32 -0.00068 0.00009 -0.00019
Cl33 -0.00046 -0.00020 -0.00101
Cl34 0.00108 -0.00013 0.00017
Cl35 0.00315 -0.00303 0.00102
Cl36 0.01614 0.02402 0.00217
Br1 0.00077 -0.00011 0.00052
Br2 0.00037 -0.00069 -0.00066
Br3 0.00098 -0.00270 0.00281
Br4 -0.00096 0.00027 -0.00208
Br5 0.00103 -0.00069 -0.00008
Br6 -0.00023 -0.00075 -0.00109
Br7 -0.00038 0.00047 0.00053
Br8 -0.00063 -0.00030 -0.00027

Al2 moved by -0.01500 0.00001 -0.00001
Na1 -0.00211 -0.00005 0.00055
Na2 -0.00765 -0.00302 0.00583
Al1 0.00457 0.00000 0.00226
Al2 0.29225 -0.05116 -0.04387
Al3 -0.00146 0.00126 -0.00010
Al4 0.01790 0.00102 -0.00187
Al5 0.00095 -0.00038 0.00041
Al6 -0.01496 -0.00581 -0.00040
Ti1 -0.00063 -0.00026 0.00192
Ti2 -0.00256 -0.00151 -0.00351
Ti3 0.00050 0.00248 -0.00168
Ti4 -0.00096 0.00059 0.00060
Ti5 -0.00144 0.00153 -0.00179
Ti6 -0.00147 0.00048 -0.00033
Cl1 -0.19483 0.03130 0.00076
Cl2 0.00448 -0.00032 -0.00151
Cl3 0.00026 0.00072 0.00013
Cl4 0.00060 -0.00070 -0.00062
Cl5 -0.00139 0.00044 0.00063
Cl6 0.00377 -0.00084 0.00108
Cl7 -0.00180 -0.00226 -0.00236
Cl8 -0.00167 0.00043 0.00004
Cl9 -0.00242 0.00279 0.00152
Cl10 0.00227 -0.00022 0.00070
Cl11 0.00015 0.00021 -0.00067
Cl12 -0.00133 0.00145 -0.00241
Cl13 0.00060 0.00128 0.00066
Cl14 0.00038 0.00052 -0.00116
Cl15 0.00051 -0.00043 -0.00084
Cl16 -0.04402 0.04071 0.06735
Cl17 0.00121 -0.00325 -0.00215
Cl18 0.00098 -0.00006 0.00003
Cl19 0.00063 0.00031 0.00016
Cl20 0.00059 -0.00006 0.00068
Cl21 0.00025 0.00005 -0.00035
Cl22 0.00034 0.00018 0.00011
Cl23 0.00178 0.00070 0.00013
Cl24 -0.03223 0.01146 -0.02132
Cl25 0.00048 -0.00071 0.00107
Cl26 0.00028 -0.00057 0.00071
Cl27 -0.00281 0.00168 -0.00278
Cl28 -0.00012 0.00139 0.00113
Cl29 0.00065 -0.00005 -0.00005
Cl30 -0.00142 -0.00155 0.00249
Cl31 0.00019 -0.00131 0.00092
Cl32 -0.00087 -0.00057 -0.00014
Cl33 -0.00001 -0.00008 -0.00118
Cl34 0.00024 0.00066 0.00005
Cl35 -0.00346 0.00096 -0.00309
Cl36 -0.01860 -0.02565 -0.00266
Br1 0.00047 0.00039 -0.00034
Br2 -0.00042 0.00034 0.00148
Br3 0.00126 -0.00302 0.00332
Br4 -0.00055 -0.00082 0.00113
Br5 0.00063 -0.00020 0.00093
Br6 0.00031 -0.00035 -0.00082
Br7 0.00169 0.00046 0.00058
Br8 0.00009 -0.00059 -0.00147

Al2 moved by -0.00061 0.01499 0.00000
Na1 -0.00099 0.00180 0.00170
Na2 -0.00024 -0.00298 0.00195
Al1 0.00051 0.00221 0.00497
Al2 0.05940 -0.19300 -0.06011
Al3 -0.00207 0.00406 -0.00007
Al4 0.01351 0.00443 -0.01258
Al5 -0.00104 0.00677 0.00060
Al6 0.03583 -0.00216 0.00007
Ti1 0.00058 -0.00402 -0.00086
Ti2 0.00040 -0.00254 0.00229
Ti3 0.00146 0.00259 -0.00015
Ti4 -0.00082 0.00219 0.00085
Ti5 0.00030 0.00250 -0.00253
Ti6 -0.00103 0.00065 -0.00104
Cl1 -0.03524 0.01615 -0.00092
Cl2 -0.00503 0.00357 0.00394
Cl3 0.00083 0.00263 -0.00002
Cl4 0.00057 -0.00174 -0.00065
Cl5 -0.00022 -0.00099 0.00102
Cl6 -0.00511 0.00332 -0.00440
Cl7 -0.00223 -0.00280 -0.00290
Cl8 0.00030 0.00034 -0.00012
Cl9 -0.00254 0.00279 0.00138
Cl10 0.00065 -0.00017 0.00066
Cl11 -0.00072 0.00027 -0.00062
Cl12 -0.00060 0.00100 -0.00353
Cl13 0.00038 0.00158 0.00004
Cl14 0.00038 0.00049 -0.00125
Cl15 0.00066 -0.00074 -0.00117
Cl16 -0.04161 0.06292 0.08465
Cl17 0.00200 -0.00397 -0.00249
Cl18 0.00037 -0.00206 -0.00014
Cl19 0.00150 -0.00085 0.00017
Cl20 0.00070 -0.00023 0.00081
Cl21 0.00029 -0.00103 -0.00055
Cl22 0.00011 -0.00070 0.00013
Cl23 -0.00513 -0.00559 -0.00067
Cl24 -0.02000 0.02266 -0.02653
Cl25 0.00050 -0.00092 0.00167
Cl26 0.00039 -0.00175 0.00093
Cl27 -0.00277 -0.00004 0.00069
Cl28 -0.00026 0.00132 0.00117
Cl29 0.00050 -0.00017 -0.00006
Cl30 -0.00031 -0.00184 0.00302
Cl31 -0.00013 -0.00149 0.00107
Cl32 -0.00115 -0.00150 -0.00009
Cl33 -0.00030 -0.00014 -0.00105
Cl34 0.00112 -0.00203 -0.00042
Cl35 -0.00380 0.00176 0.00009
Cl36 0.00991 0.08729 0.00884
Br1 0.00066 0.00012 0.00035
Br2 0.00024 -0.00051 -0.00033
Br3 0.00099 -0.00257 0.00244
Br4 -0.00167 0.00138 -0.00232
Br5 0.00048 -0.00003 0.00124
Br6 0.00029 -0.00021 -0.00066
Br7 0.00059 0.00045 0.00056
Br8 -0.00138 0.00152 0.00081

Al2 moved by 0.00061 -0.01499 0.00000
Na1 -0.00164 -0.00239 -0.00015
Na2 -0.00004 0.00369 -0.00095
Al1 0.00129 -0.00448 -0.00249
Al2 -0.06607 0.19064 0.05880
Al3 0.00111 -0.00389 -0.00023
Al4 -0.01266 -0.00365 0.01043
Al5 -0.00120 -0.00780 0.00059
Al6 -0.03339 0.00251 0.00040
Ti1 -0.00004 0.00471 0.00205
Ti2 -0.00052 0.00369 -0.00281
Ti3 0.00087 0.00192 -0.00265
Ti4 0.00004 -0.00171 -0.00111
Ti5 0.00002 -0.00164 0.00365
Ti6 -0.00007 0.00031 0.00131
Cl1 0.03694 -0.01759 0.00117
Cl2 0.00471 -0.00344 -0.00392
Cl3 -0.00048 -0.00209 0.00076
Cl4 -0.00134 0.00049 -0.00104
Cl5 -0.00065 0.00227 -0.00059
Cl6 0.00469 -0.00373 0.00381
Cl7 -0.00160 -0.00188 -0.00203
Cl8 -0.00028 0.00333 0.00274
Cl9 -0.00277 0.00309 0.00173
Cl10 0.00025 -0.00061 0.00046
Cl11 -0.00029 -0.00001 -0.00062
Cl12 -0.00062 0.00170 -0.00101
Cl13 0.00003 -0.00250 -0.00006
Cl14 0.00010 0.00045 -0.00101
Cl15 -0.00015 0.00036 0.00076
Cl16 0.04326 -0.06292 -0.08603
Cl17 0.00101 -0.00134 -0.00080
Cl18 0.00175 0.00269 0.00036
Cl19 0.00140 0.00156 -0.00011
Cl20 0.00062 -0.00001 0.00075
Cl21 -0.00047 0.00156 0.00052
Cl22 0.00064 0.00135 0.00012
Cl23 0.00589 0.00482 0.00059
Cl24 0.02032 -0.02327 0.03129
Cl25 -0.00007 -0.00027 0.00005
Cl26 -0.00045 0.00112 -0.00009
Cl27 0.00316 0.00132 -0.00111
Cl28 -0.00033 0.00166 0.00112
Cl29 -0.00007 0.00004 -0.00002
Cl30 0.00084 0.00163 -0.00262
Cl31 -0.00147 0.00072 -0.00310
Cl32 -0.00040 0.00102 -0.00024
Cl33 -0.00018 -0.00014 -0.00114
Cl34 0.00020 0.00256 0.00065
Cl35 0.00350 -0.00384 -0.00213
Cl36 -0.00959 -0.08359 -0.00859
Br1 0.00059 0.00016 -0.00016
Br2 -0.00028 0.00016 0.00114
Br3 0.00125 -0.00314 0.00368
Br4 0.00016 -0.00196 0.00138
Br5 0.00118 -0.00087 -0.00039
Br6 -0.00021 -0.00089 -0.00125
Br7 0.00072 0.00049 0.00055
Br8 0.00083 -0.00239 -0.00251

Al2 moved by -0.00103 -0.00150 0.01489
Na1 -0.00158 -0.00042 0.00036
Na2 -0.00149 0.00105 -0.00160
Al1 0.00142 -0.00015 0.00048
Al2 0.05306 -0.03571 -0.23981
Al3 -0.00032 0.00048 -0.00347
Al4 -0.02074 -0.01199 0.01849
Al5 -0.00080 -0.00099 -0.00093
Al6 -0.00019 -0.00061 -0.00507
Ti1 -0.00118 -0.00015 0.00755
Ti2 0.00004 0.00252 0.00191
Ti3 0.00058 0.00300 0.00073
Ti4 -0.00102 0.00086 0.00327
Ti5 0.00006 0.00020 0.00097
Ti6 -0.00003 -0.00086 0.00545
Cl1 -0.01451 -0.00073 0.01239
Cl2 0.00077 0.00149 0.00239
Cl3 0.00030 0.00078 -0.00022
Cl4 -0.00011 -0.00046 0.00109
Cl5 -0.00070 0.00037 0.00095
Cl6 -0.00024 -0.00187 0.00243
Cl7 -0.00230 -0.00282 -0.00305
Cl8 0.00004 0.00142 0.00152
Cl9 -0.00197 0.00222 0.00101
Cl10 0.00112 -0.00028 0.00066
Cl11 0.00046 0.00022 -0.00095
Cl12 -0.00056 0.00073 -0.00222
Cl13 -0.00058 -0.00147 -0.00008
Cl14 0.00068 0.00073 -0.00159
Cl15 0.00103 -0.00109 -0.00205
Cl16 -0.06314 0.07577 0.13886
Cl17 0.00147 -0.00264 -0.00157
Cl18 0.00101 0.00045 0.00008
Cl19 0.00118 0.00043 0.00054
Cl20 0.00014 0.00050 -0.00058
Cl21 -0.00035 0.00032 0.00099
Cl22 0.00034 0.00011 0.00003
Cl23 0.00048 -0.00018 0.00042
Cl24 0.03618 -0.03168 0.07021
Cl25 -0.00063 0.00085 -0.00211
Cl26 0.00023 -0.00037 0.00148
Cl27 0.00559 0.00424 0.00065
Cl28 -0.00019 0.00160 0.00073
Cl29 0.00066 -0.00008 -0.00016
Cl30 0.00094 0.00310 -0.00527
Cl31 -0.00086 -0.00017 -0.00115
Cl32 -0.00079 -0.00024 -0.00016
Cl33 0.00067 0.00039 -0.00205
Cl34 0.00047 0.00057 0.00092
Cl35 0.00491 -0.00232 -0.00359
Cl36 -0.00164 -0.00134 0.00807
Br1 -0.00027 0.00144 -0.00250
Br2 0.00046 -0.00096 -0.00120
Br3 0.00101 -0.00270 0.00267
Br4 -0.00125 -0.00016 -0.00083
Br5 0.00090 -0.00046 0.00009
Br6 -0.00050 -0.00129 -0.00183
Br7 0.00075 0.00047 0.00053
Br8 0.00104 -0.00213 -0.00400

Al2 moved by 0.00103 0.00150 -0.01489
Na1 -0.00104 -0.00018 0.00119
Na2 0.00119 -0.00034 0.00259
Al1 0.00038 -0.00213 0.00195
Al2 -0.06142 0.04798 0.23910
Al3 -0.00068 -0.00033 0.00316
Al4 0.02148 0.01256 -0.02049
Al5 -0.00143 -0.00005 0.00212
Al6 0.00225 0.00095 0.00554
Ti1 0.00173 0.00084 -0.00639
Ti2 -0.00017 -0.00147 -0.00238
Ti3 0.00174 0.00151 -0.00354
Ti4 0.00024 -0.00039 -0.00353
Ti5 0.00027 0.00065 0.00018
Ti6 -0.00106 0.00181 -0.00517
Cl1 0.01677 -0.00035 -0.01232
Cl2 -0.00103 -0.00139 -0.00240
Cl3 0.00005 -0.00023 0.00096
Cl4 -0.00067 -0.00077 -0.00277
Cl5 -0.00018 0.00092 -0.00051
Cl6 -0.00011 0.00142 -0.00297
Cl7 -0.00153 -0.00186 -0.00188
Cl8 -0.00002 0.00226 0.00111
Cl9 -0.00334 0.00366 0.00210
Cl10 -0.00023 -0.00050 0.00046
Cl11 -0.00148 0.00005 -0.00029
Cl12 -0.00066 0.00197 -0.00231
Cl13 0.00101 0.00060 0.00005
Cl14 -0.00020 0.00021 -0.00067
Cl15 -0.00051 0.00071 0.00163
Cl16 0.06741 -0.08101 -0.14352
Cl17 0.00154 -0.00267 -0.00171
Cl18 0.00112 0.00019 0.00013
Cl19 0.00171 0.00028 -0.00047
Cl20 0.00118 -0.00073 0.00214
Cl21 0.00018 0.00022 -0.00103
Cl22 0.00041 0.00054 0.00022
Cl23 0.00030 -0.00056 -0.00049
Cl24 -0.03401 0.02825 -0.06184
Cl25 0.00105 -0.00203 0.00382
Cl26 -0.00029 -0.00026 -0.00063
Cl27 -0.00517 -0.00292 -0.00103
Cl28 -0.00041 0.00139 0.00155
Cl29 -0.00022 -0.00005 0.00008
Cl30 -0.00041 -0.00330 0.00567
Cl31 -0.00075 -0.00059 -0.00091
Cl32 -0.00076 -0.00024 -0.00017
Cl33 -0.00114 -0.00067 -0.00013
Cl34 0.00085 -0.00004 -0.00070
Cl35 -0.00517 0.00025 0.00152
Cl36 -0.00102 -0.00169 -0.00870
Br1 0.00152 -0.00116 0.00269
Br2 -0.00050 0.00061 0.00200
Br3 0.00123 -0.00302 0.00346
Br4 -0.00027 -0.00039 -0.00016
Br5 0.00077 -0.00044 0.00074
Br6 0.00058 0.00020 -0.00008
Br7 0.00056 0.00047 0.00059
Br8 -0.00160 0.00126 0.00232

Al3 moved by 0.01500 -0.00001 0.00001
Na1 0.00169 -0.00265 0.00115
Na2 0.00119 0.00198 0.00122
Al1 0.00439 0.00069 -0.00155
Al2 0.00045 -0.00013 -0.00097
Al3 -0.13366 0.02598 0.01165
Al4 0.00260 0.00005 -0.00185
Al5 0.01518 0.03487 0.00271
Al6 -0.00026 0.00020 0.00042
Ti1 -0.00036 0.00062 0.00095
Ti2 0.00019 0.00190 -0.00184
Ti3 0.00195 0.00179 -0.00074
Ti4 -0.00272 0.00105 0.00124
Ti5 0.00186 0.00010 0.00110
Ti6 -0.00049 0.00102 0.00116
Cl1 -0.00027 -0.00036 0.00012
Cl2 0.00003 -0.00026 -0.00001
Cl3 0.00016 0.00017 0.00035
Cl4 0.01274 0.01973 -0.00130
Cl5 -0.00249 -0.00430 0.00454
Cl6 -0.00004 -0.00047 -0.00041
Cl7 -0.00207 -0.00254 -0.00259
Cl8 -0.00081 0.00132 0.00137
Cl9 -0.00297 0.00320 0.00174
Cl10 0.00027 -0.00060 0.00080
Cl11 -0.00005 0.00014 -0.00060
Cl12 -0.00070 0.00061 -0.00123
Cl13 0.00001 -0.00108 0.00005
Cl14 0.00042 0.00062 -0.00130
Cl15 0.00118 -0.00120 -0.00173
Cl16 0.00021 0.00099 0.00101
Cl17 0.00053 -0.00249 -0.00106
Cl18 0.05842 -0.01896 -0.00272
Cl19 -0.00835 -0.00357 0.00098
Cl20 0.00062 -0.00002 0.00055
Cl21 0.02881 -0.03100 -0.04913
Cl22 0.00038 0.00025 0.00009
Cl23 0.00084 0.00031 0.00008
Cl24 -0.00069 0.00015 0.00172
Cl25 0.00009 -0.00066 0.00032
Cl26 0.02330 -0.01700 0.03832
Cl27 -0.00171 0.00059 -0.00041
Cl28 -0.00025 0.00122 0.00099
Cl29 0.00160 -0.00003 0.00012
Cl30 -0.00016 0.00010 0.00051
Cl31 -0.00122 -0.00010 -0.00166
Cl32 -0.00092 -0.00037 -0.00022
Cl33 -0.00004 -0.00009 -0.00127
Cl34 0.00092 -0.00555 -0.00385
Cl35 -0.00051 -0.00101 -0.00098
Cl36 -0.00065 -0.00079 -0.00028
Br1 0.00063 0.00014 0.00008
Br2 -0.00016 -0.00003 0.00083
Br3 0.00055 -0.00252 0.00228
Br4 0.00015 -0.00077 0.00041
Br5 0.00077 -0.00045 0.00042
Br6 -0.00011 -0.00080 -0.00113
Br7 -0.00027 0.00055 0.00068
Br8 -0.00010 -0.00057 -0.00124

Al3 moved by -0.01500 0.00001 -0.00001
Na1 -0.00434 0.00207 0.00041
Na2 -0.00153 -0.00129 -0.00021
Al1 -0.00261 -0.00299 0.00404
Al2 -0.00145 0.00297 -0.00115
Al3 0.14132 -0.02420 -0.01205
Al4 -0.00183 0.00070 -0.00028
Al5 -0.01757 -0.03612 -0.00154
Al6 0.00252 0.00013 0.00004
Ti1 0.00090 0.00010 0.00025
Ti2 -0.00037 -0.00077 0.00130
Ti3 0.00037 0.00272 -0.00207
Ti4 0.00197 -0.00059 -0.00152
Ti5 -0.00156 0.00075 0.00002
Ti6 -0.00061 -0.00007 -0.00091
Cl1 0.00117 -0.00049 0.00012
Cl2 -0.00030 0.00039 0.00002
Cl3 0.00019 0.00037 0.00039
Cl4 -0.01398 -0.02195 -0.00034
Cl5 0.00164 0.00563 -0.00414
Cl6 -0.00033 0.00005 -0.00016
Cl7 -0.00175 -0.00213 -0.00234
Cl8 0.00083 0.00236 0.00125
Cl9 -0.00234 0.00267 0.00137
Cl10 0.00066 -0.00018 0.00032
Cl11 -0.00096 0.00013 -0.00064
Cl12 -0.00053 0.00210 -0.00331
Cl13 0.00040 0.00016 -0.00008
Cl14 0.00006 0.00031 -0.00096
Cl15 -0.00068 0.00083 0.00134
Cl16 0.00005 -0.00079 0.00046
Cl17 0.00248 -0.00282 -0.00223
Cl18 -0.06277 0.01934 0.00310
Cl19 0.01121 0.00428 -0.00092
Cl20 0.00070 -0.00021 0.00101
Cl21 -0.02982 0.03137 0.04888
Cl22 0.00037 0.00040 0.00016
Cl23 -0.00010 -0.00109 -0.00016
Cl24 0.00060 -0.00066 0.00186
Cl25 0.00034 -0.00053 0.00141
Cl26 -0.02395 0.01629 -0.03739
Cl27 0.00210 0.00068 0.00002
Cl28 -0.00035 0.00177 0.00130
Cl29 -0.00117 -0.00010 -0.00020
Cl30 0.00070 -0.00029 -0.00015
Cl31 -0.00038 -0.00066 -0.00037
Cl32 -0.00063 -0.00010 -0.00011
Cl33 -0.00044 -0.00019 -0.00091
Cl34 0.00040 0.00613 0.00410
Cl35 0.00022 -0.00108 -0.00107
Cl36 -0.00184 -0.00150 -0.00029
Br1 0.00062 0.00013 0.00010
Br2 0.00011 -0.00031 -0.00001
Br3 0.00169 -0.00321 0.00386
Br4 -0.00165 0.00016 -0.00132
Br5 0.00090 -0.00045 0.00042
Br6 0.00019 -0.00029 -0.00078
Br7 0.00159 0.00038 0.00044
Br8 -0.00044 -0.00030 -0.00049

Al3 moved by -0.00061 0.01499 0.00000
Na1 -0.00382 0.00336 -0.00094
Na2 0.00521 0.00483 0.00670
Al1 0.00233 0.00133 -0.00009
Al2 -0.00175 0.00541 -0.00034
Al3 0.02786 -0.30432 -0.02726
Al4 -0.00130 -0.00117 0.00200
Al5 0.00428 -0.00401 -0.00038
Al6 0.00116 0.00946 0.00079
Ti1 0.00019 0.00122 0.00021
Ti2 0.00231 -0.00066 -0.00321
Ti3 0.00004 0.00384 -0.00237
Ti4 0.00104 -0.00065 0.00088
Ti5 -0.00113 0.00309 0.00131
Ti6 0.00150 -0.00321 0.00188
Cl1 -0.00014 -0.00097 0.00018
Cl2 0.00049 -0.00321 -0.00073
Cl3 0.00009 -0.00015 0.00047
Cl4 0.02008 0.17977 -0.00721
Cl5 -0.00131 0.00029 0.00107
Cl6 0.00033 -0.00336 -0.00011
Cl7 -0.00176 -0.00220 -0.00229
Cl8 -0.00036 0.00090 0.00113
Cl9 -0.00206 0.00219 0.00119
Cl10 -0.00120 0.00005 0.00120
Cl11 -0.00045 0.00001 -0.00057
Cl12 -0.00048 0.00058 -0.00182
Cl13 0.00008 -0.00061 0.00021
Cl14 0.00000 0.00025 -0.00095
Cl15 -0.00010 0.00018 -0.00021
Cl16 0.00174 -0.00129 0.00061
Cl17 0.00151 -0.00305 -0.00131
Cl18 -0.00436 0.01531 0.00117
Cl19 0.00372 0.00133 -0.00018
Cl20 0.00040 0.00023 0.00031
Cl21 -0.03267 0.06689 0.08470
Cl22 0.00034 0.00042 -0.00001
Cl23 -0.00054 -0.00530 -0.00038
Cl24 0.00138 0.00038 0.00098
Cl25 -0.00059 0.00131 -0.00240
Cl26 -0.01877 0.03711 -0.05430
Cl27 -0.00075 0.00144 -0.00087
Cl28 -0.00133 0.00330 0.00200
Cl29 -0.00054 0.00007 -0.00033
Cl30 0.00006 0.00058 -0.00094
Cl31 -0.00056 -0.00102 -0.00049
Cl32 -0.00086 -0.00129 -0.00047
Cl33 0.00009 0.00012 -0.00127
Cl34 -0.00061 0.00005 0.00004
Cl35 0.00017 -0.00129 -0.00188
Cl36 -0.00211 -0.00327 -0.00054
Br1 0.00071 0.00000 0.00032
Br2 -0.00050 0.00060 0.00172
Br3 0.00164 -0.00331 0.00401
Br4 -0.00085 -0.00006 0.00036
Br5 0.00117 -0.00097 -0.00035
Br6 -0.00007 -0.00058 -0.00109
Br7 0.00136 0.00061 0.00064
Br8 -0.00025 -0.00055 -0.00088

Al3 moved by 0.00061 -0.01499 0.00000
Na1 0.00122 -0.00393 0.00252
Na2 -0.00548 -0.00409 -0.00565
Al1 -0.00053 -0.00360 0.00257
Al2 0.00074 -0.00258 -0.00177
Al3 -0.03321 0.29152 0.02899
Al4 0.00204 0.00186 -0.00415
Al5 -0.00657 0.00316 0.00158
Al6 0.00107 -0.00916 -0.00032
Ti1 0.00035 -0.00049 0.00098
Ti2 -0.00239 0.00175 0.00271
Ti3 0.00228 0.00068 -0.00044
Ti4 -0.00181 0.00112 -0.00113
Ti5 0.00146 -0.00222 -0.00019
Ti6 -0.00257 0.00414 -0.00158
Cl1 0.00104 0.00012 0.00006
Cl2 -0.00076 0.00333 0.00074
Cl3 0.00026 0.00069 0.00027
Cl4 -0.01859 -0.16789 0.00538
Cl5 0.00044 0.00098 -0.00063
Cl6 -0.00070 0.00293 -0.00046
Cl7 -0.00207 -0.00248 -0.00264
Cl8 0.00037 0.00277 0.00149
Cl9 -0.00324 0.00368 0.00193
Cl10 0.00207 -0.00083 -0.00006
Cl11 -0.00056 0.00026 -0.00067
Cl12 -0.00075 0.00213 -0.00271
Cl13 0.00034 -0.00029 -0.00023
Cl14 0.00048 0.00069 -0.00132
Cl15 0.00062 -0.00057 -0.00021
Cl16 -0.00146 0.00149 0.00086
Cl17 0.00150 -0.00227 -0.00197
Cl18 0.00702 -0.01479 -0.00097
Cl19 -0.00086 -0.00065 0.00025
Cl20 0.00092 -0.00046 0.00124
Cl21 0.03367 -0.06687 -0.08793
Cl22 0.00041 0.00023 0.00026
Cl23 0.00129 0.00456 0.00030
Cl24 -0.00144 -0.00086 0.00259
Cl25 0.00100 -0.00249 0.00407
Cl26 0.01913 -0.03745 0.05640
Cl27 0.00113 -0.00013 0.00049
Cl28 0.00073 -0.00031 0.00029
Cl29 0.00097 -0.00019 0.00024
Cl30 0.00049 -0.00076 0.00131
Cl31 -0.00105 0.00025 -0.00154
Cl32 -0.00069 0.00081 0.00014
Cl33 -0.00056 -0.00039 -0.00091
Cl34 0.00195 0.00046 0.00018
Cl35 -0.00046 -0.00079 -0.00017
Cl36 -0.00038 0.00099 -0.00003
Br1 0.00053 0.00028 -0.00013
Br2 0.00046 -0.00095 -0.00091
Br3 0.00060 -0.00241 0.00212
Br4 -0.00071 -0.00050 -0.00134
Br5 0.00050 0.00007 0.00119
Br6 0.00015 -0.00052 -0.00082
Br7 -0.00006 0.00032 0.00048
Br8 -0.00030 -0.00033 -0.00085

Al3 moved by -0.00103 -0.00150 0.01489
Na1 0.00301 -0.00682 -0.00110
Na2 -0.00112 0.00136 -0.00151
Al1 0.00032 -0.00362 0.00153
Al2 -0.00049 0.00119 -0.00445
Al3 0.01481 0.00631 -0.30258
Al4 0.00113 0.00258 -0.00091
Al5 -0.00205 -0.00402 -0.00482
Al6 0.00128 -0.00090 -0.00088
Ti1 0.00042 -0.00006 0.00232
Ti2 -0.00312 -0.00188 0.00306
Ti3 0.00303 0.00044 0.00397
Ti4 0.00066 0.00101 0.00529
Ti5 -0.00242 0.00374 0.00186
Ti6 -0.00095 0.00246 0.00585
Cl1 0.00055 -0.00045 0.00081
Cl2 -0.00035 0.00037 0.00075
Cl3 0.00027 0.00059 0.00023
Cl4 -0.00267 -0.02166 0.01271
Cl5 0.00074 0.00050 0.00108
Cl6 -0.00011 0.00002 0.00060
Cl7 -0.00282 -0.00350 -0.00377
Cl8 0.00042 0.00271 0.00191
Cl9 -0.00301 0.00344 0.00152
Cl10 0.00254 0.00015 0.00037
Cl11 -0.00064 0.00012 -0.00080
Cl12 -0.00079 0.00201 -0.00264
Cl13 0.00060 0.00095 -0.00017
Cl14 0.00134 0.00127 -0.00221
Cl15 0.00080 -0.00122 -0.00267
Cl16 -0.00010 0.00071 0.00214
Cl17 0.00079 -0.00170 -0.00171
Cl18 -0.00453 0.00143 0.00880
Cl19 0.00134 0.00060 0.00050
Cl20 -0.00009 0.00085 -0.00121
Cl21 -0.04711 0.07702 0.13904
Cl22 0.00012 -0.00037 -0.00016
Cl23 0.00065 0.00072 0.00051
Cl24 -0.00060 -0.00117 0.00338
Cl25 -0.00053 -0.00053 -0.00093
Cl26 0.03920 -0.05552 0.14421
Cl27 -0.00049 -0.00047 -0.00054
Cl28 0.00065 -0.00017 0.00000
Cl29 -0.00022 -0.00003 -0.00054
Cl30 0.00045 -0.00066 0.00004
Cl31 -0.00039 -0.00101 -0.00020
Cl32 -0.00081 -0.00157 -0.00059
Cl33 0.00078 0.00028 -0.00226
Cl34 -0.00104 0.00107 0.00285
Cl35 -0.00011 -0.00163 -0.00100
Cl36 -0.00120 -0.00091 0.00006
Br1 0.00033 0.00052 -0.00076
Br2 0.00059 -0.00076 -0.00120
Br3 -0.00031 -0.00129 -0.00010
Br4 -0.00119 0.00056 -0.00172
Br5 0.00138 -0.00112 -0.00105
Br6 -0.00081 -0.00162 -0.00195
Br7 0.00197 0.00038 0.00031
Br8 -0.00006 -0.00072 -0.00140

Al3 moved by 0.00103 0.00150 -0.01489
Na1 -0.00561 0.00621 0.00265
Na2 0.00081 -0.00067 0.00250
Al1 0.00149 0.00133 0.00093
Al2 -0.00051 0.00162 0.00233
Al3 -0.02283 0.00518 0.29986
Al4 -0.00038 -0.00186 -0.00127
Al5 -0.00014 0.00316 0.00600
Al6 0.00096 0.00122 0.00134
Ti1 0.00012 0.00079 -0.00111
Ti2 0.00307 0.00299 -0.00354
Ti3 -0.00070 0.00407 -0.00677
Ti4 -0.00143 -0.00056 -0.00558
Ti5 0.00273 -0.00289 -0.00073
Ti6 -0.00012 -0.00151 -0.00555
Cl1 0.00035 -0.00040 -0.00057
Cl2 0.00008 -0.00025 -0.00074
Cl3 0.00007 -0.00007 0.00051
Cl4 0.00176 0.01928 -0.01406
Cl5 -0.00160 0.00077 -0.00062
Cl6 -0.00026 -0.00045 -0.00117
Cl7 -0.00101 -0.00117 -0.00116
Cl8 -0.00040 0.00096 0.00072
Cl9 -0.00230 0.00244 0.00159
Cl10 -0.00170 -0.00094 0.00076
Cl11 -0.00037 0.00015 -0.00044
Cl12 -0.00043 0.00070 -0.00189
Cl13 -0.00020 -0.00187 0.00014
Cl14 -0.00086 -0.00033 -0.00005
Cl15 -0.00029 0.00085 0.00228
Cl16 0.00036 -0.00050 -0.00069
Cl17 0.00221 -0.00361 -0.00157
Cl18 0.00716 -0.00089 -0.00867
Cl19 0.00150 0.00009 -0.00043
Cl20 0.00141 -0.00109 0.00277
Cl21 0.05003 -0.08214 -0.14544
Cl22 0.00063 0.00103 0.00041
Cl23 0.00010 -0.00147 -0.00058
Cl24 0.00050 0.00068 0.00021
Cl25 0.00095 -0.00066 0.00262
Cl26 -0.03570 0.05039 -0.13481
Cl27 0.00087 0.00177 0.00017
Cl28 -0.00125 0.00316 0.00228
Cl29 0.00065 -0.00009 0.00046
Cl30 0.00011 0.00047 0.00034
Cl31 -0.00122 0.00025 -0.00185
Cl32 -0.00074 0.00110 0.00026
Cl33 -0.00125 -0.00056 0.00007
Cl34 0.00237 -0.00056 -0.00265
Cl35 -0.00018 -0.00045 -0.00104
Cl36 -0.00128 -0.00138 -0.00063
Br1 0.00092 -0.00025 0.00095
Br2 -0.00063 0.00041 0.00201
Br3 0.00255 -0.00443 0.00622
Br4 -0.00036 -0.00113 0.00073
Br5 0.00029 0.00022 0.00189
Br6 0.00088 0.00051 0.00004
Br7 -0.00066 0.00056 0.00081
Br8 -0.00048 -0.00016 -0.00034

Al4 moved by 0.01500 -0.00001 0.00001
Na1 -0.00072 0.00043 0.00092
Na2 0.01053 -0.00384 0.00661
Al1 -0.00028 -0.00204 0.00166
Al2 -0.01797 0.01381 -0.02231
Al3 0.00173 -0.00151 0.00059
Al4 -0.23398 0.05643 -0.08661
Al5 -0.00454 -0.00101 0.00124
Al6 0.00475 0.00194 0.00040
Ti1 0.00091 0.00179 0.00025
Ti2 0.00099 -0.00059 0.00067
Ti3 0.00294 0.00091 -0.00256
Ti4 0.00045 -0.00062 0.00073
Ti5 0.00052 0.00064 0.00034
Ti6 0.00664 0.00065 -0.00137
Cl1 0.00738 -0.00065 -0.00039
Cl2 -0.00074 -0.00006 0.00024
Cl3 -0.00006 -0.00063 0.00032
Cl4 -0.00208 0.00012 -0.00109
Cl5 0.00015 0.00083 0.00000
Cl6 -0.00193 -0.00022 -0.00099
Cl7 -0.00168 -0.00199 -0.00210
Cl8 0.00023 0.00225 0.00118
Cl9 -0.00373 0.00391 0.00207
Cl10 -0.00040 -0.00044 0.00057
Cl11 -0.00092 0.00005 -0.00065
Cl12 -0.00011 0.00178 -0.00235
Cl13 0.00044 0.00008 0.00004
Cl14 -0.00037 0.00010 -0.00072
Cl15 0.00027 -0.00022 -0.00026
Cl16 0.00077 0.00025 0.00665
Cl17 0.00185 -0.00272 -0.00154
Cl18 0.00149 0.00128 0.00006
Cl19 0.00304 -0.00048 -0.00053
Cl20 0.00024 0.00027 -0.00004
Cl21 -0.00036 0.00044 -0.00016
Cl22 0.00048 0.00073 0.00013
Cl23 -0.00028 -0.00136 -0.00026
Cl24 0.05455 0.00852 -0.01119
Cl25 -0.00217 -0.00013 0.00012
Cl26 -0.00117 0.00000 -0.00022
Cl27 0.06109 0.05057 0.05148
Cl28 -0.00219 0.00219 0.00226
Cl29 -0.00035 -0.00006 -0.00001
Cl30 0.06190 -0.04908 0.07665
Cl31 -0.00079 -0.00048 -0.00097
Cl32 -0.00082 -0.00040 -0.00018
Cl33 -0.00197 -0.00092 0.00017
Cl34 0.00117 0.00016 -0.00013
Cl35 0.05781 -0.07038 -0.02177
Cl36 -0.00288 -0.00593 0.00152
Br1 0.00073 -0.00036 0.00028
Br2 -0.00001 -0.00027 0.00027
Br3 0.00095 -0.00265 0.00271
Br4 -0.00136 0.00043 -0.00131
Br5 0.00077 -0.00040 0.00060
Br6 -0.00094 -0.00122 -0.00106
Br7 0.00042 0.00045 0.00056
Br8 -0.00038 -0.00036 -0.00066

Al4 moved by -0.01500 0.00001 -0.00001
Na1 -0.00190 -0.00101 0.00063
Na2 -0.01095 0.00460 -0.00568
Al1 0.00208 -0.00024 0.00081
Al2 0.01693 -0.01096 0.02012
Al3 -0.00270 0.00166 -0.00091
Al4 0.23419 -0.05626 0.08585
Al5 0.00229 -0.00001 -0.00006
Al6 -0.00251 -0.00161 0.00006
Ti1 -0.00038 -0.00107 0.00095
Ti2 -0.00110 0.00169 -0.00116
Ti3 -0.00061 0.00359 -0.00024
Ti4 -0.00123 0.00109 -0.00100
Ti5 -0.00019 0.00021 0.00078
Ti6 -0.00776 0.00029 0.00174
Cl1 -0.00648 -0.00020 0.00063
Cl2 0.00047 0.00017 -0.00023
Cl3 0.00041 0.00117 0.00042
Cl4 0.00132 -0.00135 -0.00059
Cl5 -0.00102 0.00045 0.00043
Cl6 0.00156 -0.00022 0.00042
Cl7 -0.00215 -0.00269 -0.00283
Cl8 -0.00021 0.00143 0.00144
Cl9 -0.00159 0.00197 0.00104
Cl10 0.00128 -0.00034 0.00055
Cl11 -0.00009 0.00022 -0.00060
Cl12 -0.00111 0.00092 -0.00218
Cl13 -0.00003 -0.00098 -0.00007
Cl14 0.00084 0.00084 -0.00154
Cl15 0.00024 -0.00016 -0.00015
Cl16 -0.00051 -0.00004 -0.00517
Cl17 0.00116 -0.00260 -0.00174
Cl18 0.00063 -0.00065 0.00016
Cl19 -0.00014 0.00119 0.00059
Cl20 0.00109 -0.00050 0.00160
Cl21 0.00019 0.00010 0.00013
Cl22 0.00027 -0.00008 0.00013
Cl23 0.00102 0.00058 0.00018
Cl24 -0.05235 -0.00774 0.01268
Cl25 0.00259 -0.00104 0.00154
Cl26 0.00110 -0.00062 0.00107
Cl27 -0.06173 -0.05144 -0.05423
Cl28 0.00161 0.00081 0.00000
Cl29 0.00079 -0.00007 -0.00007
Cl30 -0.06112 0.04736 -0.07387
Cl31 -0.00082 -0.00028 -0.00107
Cl32 -0.00073 -0.00008 -0.00015
Cl33 0.00151 0.00066 -0.00237
Cl34 0.00015 0.00037 0.00035
Cl35 -0.05888 0.07117 0.02051
Cl36 0.00038 0.00363 -0.00208
Br1 0.00051 0.00063 -0.00010
Br2 -0.00003 -0.00008 0.00054
Br3 0.00129 -0.00307 0.00342
Br4 -0.00016 -0.00099 0.00033
Br5 0.00089 -0.00050 0.00025
Br6 0.00101 0.00011 -0.00087
Br7 0.00089 0.00048 0.00056
Br8 -0.00016 -0.00052 -0.00107

Al4 moved by -0.00061 0.01499 0.00000
Na1 -0.00105 0.00176 0.00075
Na2 -0.00367 -0.00790 -0.00454
Al1 0.00033 0.00511 0.00118
Al2 -0.00039 0.00488 -0.01217
Al3 -0.00090 -0.00138 0.00188
Al4 0.06921 -0.27073 -0.00407
Al5 -0.00242 0.00281 0.00129
Al6 0.00226 0.00240 -0.00231
Ti1 0.00079 -0.00277 0.00122
Ti2 0.00057 -0.00180 0.00050
Ti3 -0.00079 0.00604 0.00013
Ti4 -0.00088 0.00186 -0.00134
Ti5 0.00011 0.00165 0.00045
Ti6 -0.00138 -0.00749 -0.00053
Cl1 0.00118 -0.00002 0.00273
Cl2 -0.00038 0.00007 0.00083
Cl3 0.00067 0.00199 0.00064
Cl4 -0.00164 0.00115 -0.00115
Cl5 -0.00068 -0.00067 0.00114
Cl6 0.00017 -0.00115 0.00112
Cl7 -0.00262 -0.00335 -0.00328
Cl8 -0.00027 -0.00024 0.00083
Cl9 -0.00090 0.00104 0.00060
Cl10 -0.00006 -0.00037 0.00060
Cl11 -0.00096 0.00024 -0.00055
Cl12 -0.00009 -0.00087 -0.00170
Cl13 0.00063 0.00088 0.00011
Cl14 0.00056 0.00059 -0.00140
Cl15 0.00019 -0.00017 -0.00009
Cl16 -0.00035 0.00092 0.00384
Cl17 0.00226 -0.00514 -0.00220
Cl18 0.00169 -0.00032 -0.00006
Cl19 0.00199 -0.00062 -0.00016
Cl20 0.00117 -0.00065 0.00182
Cl21 0.00019 0.00012 -0.00070
Cl22 0.00013 -0.00057 0.00011
Cl23 0.00008 -0.00181 0.00017
Cl24 0.01469 0.01129 -0.00576
Cl25 0.00089 0.00097 -0.00053
Cl26 -0.00046 -0.00069 -0.00021
Cl27 0.04565 0.06984 0.05307
Cl28 -0.00289 0.00442 0.00237
Cl29 0.00055 -0.00013 -0.00006
Cl30 -0.04891 0.06040 -0.07235
Cl31 -0.00063 -0.00070 -0.00063
Cl32 -0.00100 -0.00094 -0.00023
Cl33 0.00113 0.00062 -0.00180
Cl34 0.00101 -0.00054 -0.00037
Cl35 -0.07587 0.13202 0.03827
Cl36 -0.00216 -0.00183 0.00015
Br1 0.00019 0.00140 -0.00087
Br2 0.00000 -0.00004 0.00043
Br3 0.00146 -0.00352 0.00395
Br4 -0.00140 0.00060 -0.00142
Br5 0.00087 -0.00056 0.00022
Br6 0.00179 0.00177 0.00023
Br7 0.00071 0.00046 0.00055
Br8 -0.00031 -0.00032 -0.00077

Al4 moved by 0.00061 -0.01499 0.00000
Na1 -0.00158 -0.00235 0.00079
Na2 0.00336 0.00857 0.00556
Al1 0.00148 -0.00740 0.00127
Al2 -0.00050 -0.00214 0.01011
Al3 -0.00006 0.00155 -0.00218
Al4 -0.06233 0.26599 -0.00063
Al5 0.00019 -0.00384 -0.00013
Al6 -0.00004 -0.00208 0.00278
Ti1 -0.00026 0.00347 0.00000
Ti2 -0.00068 0.00290 -0.00098
Ti3 0.00312 -0.00153 -0.00293
Ti4 0.00011 -0.00139 0.00108
Ti5 0.00021 -0.00080 0.00067
Ti6 0.00027 0.00847 0.00082
Cl1 -0.00032 -0.00083 -0.00247
Cl2 0.00012 0.00004 -0.00082
Cl3 -0.00032 -0.00145 0.00010
Cl4 0.00087 -0.00239 -0.00053
Cl5 -0.00019 0.00196 -0.00069
Cl6 -0.00053 0.00072 -0.00169
Cl7 -0.00121 -0.00133 -0.00165
Cl8 0.00029 0.00391 0.00180
Cl9 -0.00441 0.00485 0.00252
Cl10 0.00094 -0.00041 0.00052
Cl11 -0.00005 0.00003 -0.00070
Cl12 -0.00114 0.00356 -0.00283
Cl13 -0.00022 -0.00178 -0.00014
Cl14 -0.00008 0.00035 -0.00086
Cl15 0.00033 -0.00022 -0.00033
Cl16 0.00061 -0.00071 -0.00240
Cl17 0.00075 -0.00016 -0.00108
Cl18 0.00043 0.00095 0.00028
Cl19 0.00091 0.00132 0.00024
Cl20 0.00015 0.00042 -0.00027
Cl21 -0.00037 0.00041 0.00067
Cl22 0.00062 0.00122 0.00015
Cl23 0.00067 0.00104 -0.00025
Cl24 -0.01467 -0.01183 0.00914
Cl25 -0.00046 -0.00215 0.00224
Cl26 0.00039 0.00006 0.00106
Cl27 -0.04747 -0.06964 -0.05581
Cl28 0.00232 -0.00145 -0.00009
Cl29 -0.00011 0.00000 -0.00002
Cl30 0.05102 -0.06077 0.07515
Cl31 -0.00098 -0.00006 -0.00141
Cl32 -0.00054 0.00047 -0.00010
Cl33 -0.00159 -0.00089 -0.00040
Cl34 0.00031 0.00107 0.00060
Cl35 0.06992 -0.12726 -0.03765
Cl36 -0.00033 -0.00043 -0.00072
Br1 0.00105 -0.00112 0.00103
Br2 -0.00004 -0.00032 0.00038
Br3 0.00078 -0.00219 0.00218
Br4 -0.00013 -0.00116 0.00044
Br5 0.00079 -0.00034 0.00063
Br6 -0.00171 -0.00286 -0.00215
Br7 0.00060 0.00047 0.00057
Br8 -0.00023 -0.00056 -0.00096

Al4 moved by -0.00103 -0.00150 0.01489
Na1 -0.00137 0.00035 -0.00034
Na2 0.00359 -0.00330 -0.00335
Al1 0.00153 -0.00142 -0.00162
Al2 0.00162 -0.01121 0.01996
Al3 -0.00139 0.00337 0.00003
Al4 -0.07762 0.02086 -0.24686
Al5 -0.00155 0.00260 0.00027
Al6 -0.00205 -0.00173 0.00029
Ti1 0.00088 0.00099 0.00614
Ti2 0.00042 0.00010 0.00460
Ti3 0.00065 0.00280 -0.00178
Ti4 0.00031 -0.00068 0.00404
Ti5 0.00025 0.00058 0.00313
Ti6 -0.00132 0.00159 -0.00112
Cl1 -0.00252 0.00228 -0.00203
Cl2 0.00020 0.00039 -0.00046
Cl3 0.00007 -0.00014 -0.00017
Cl4 -0.00028 -0.00228 -0.00125
Cl5 -0.00064 -0.00018 0.00150
Cl6 0.00126 0.00036 0.00069
Cl7 -0.00191 -0.00225 -0.00241
Cl8 0.00019 0.00197 0.00238
Cl9 -0.00241 0.00274 0.00148
Cl10 0.00015 -0.00038 0.00029
Cl11 -0.00096 0.00004 -0.00095
Cl12 -0.00056 0.00107 -0.00140
Cl13 0.00024 -0.00019 -0.00041
Cl14 0.00011 0.00042 -0.00104
Cl15 0.00087 -0.00095 -0.00188
Cl16 0.00087 0.00002 -0.00375
Cl17 0.00134 -0.00215 -0.00069
Cl18 0.00104 -0.00093 0.00023
Cl19 0.00181 -0.00049 -0.00002
Cl20 -0.00030 0.00094 -0.00139
Cl21 0.00030 -0.00050 -0.00080
Cl22 0.00046 0.00073 -0.00001
Cl23 0.00094 0.00049 0.00014
Cl24 -0.03093 -0.00959 0.02263
Cl25 0.00038 -0.00159 0.00352
Cl26 -0.00035 -0.00143 0.00141
Cl27 0.04420 0.04810 0.06236
Cl28 0.00055 0.00156 0.00076
Cl29 -0.00022 0.00000 -0.00018
Cl30 0.07675 -0.07507 0.12845
Cl31 -0.00124 0.00020 -0.00227
Cl32 -0.00083 -0.00043 -0.00032
Cl33 -0.00140 -0.00056 -0.00059
Cl34 0.00085 -0.00031 -0.00046
Cl35 -0.01572 0.02523 0.02167
Cl36 0.00101 0.00254 -0.00155
Br1 -0.00009 0.00123 -0.00224
Br2 0.00060 -0.00110 -0.00162
Br3 0.00130 -0.00314 0.00367
Br4 -0.00169 0.00095 -0.00249
Br5 0.00125 -0.00096 -0.00070
Br6 0.00020 -0.00048 -0.00109
Br7 0.00061 0.00047 0.00051
Br8 0.00057 -0.00154 -0.00302

Al4 moved by 0.00103 0.00150 -0.01489
Na1 -0.00125 -0.00093 0.00189
Na2 -0.00390 0.00398 0.00442
Al1 0.00028 -0.00087 0.00409
Al2 -0.00244 0.01410 -0.02215
Al3 0.00041 -0.00321 -0.00032
Al4 0.07252 -0.01451 0.24222
Al5 -0.00070 -0.00362 0.00092
Al6 0.00428 0.00206 0.00019
Ti1 -0.00034 -0.00027 -0.00492
Ti2 -0.00053 0.00099 -0.00509
Ti3 0.00169 0.00170 -0.00104
Ti4 -0.00108 0.00115 -0.00430
Ti5 0.00007 0.00028 -0.00200
Ti6 0.00019 -0.00063 0.00139
Cl1 0.00341 -0.00316 0.00230
Cl2 -0.00047 -0.00028 0.00047
Cl3 0.00027 0.00067 0.00090
Cl4 -0.00049 0.00105 -0.00043
Cl5 -0.00023 0.00146 -0.00107
Cl6 -0.00163 -0.00079 -0.00127
Cl7 -0.00192 -0.00242 -0.00251
Cl8 -0.00018 0.00171 0.00024
Cl9 -0.00291 0.00315 0.00164
Cl10 0.00074 -0.00040 0.00083
Cl11 -0.00005 0.00022 -0.00029
Cl12 -0.00066 0.00164 -0.00314
Cl13 0.00017 -0.00071 0.00038
Cl14 0.00036 0.00051 -0.00122
Cl15 -0.00036 0.00057 0.00146
Cl16 -0.00063 0.00019 0.00520
Cl17 0.00166 -0.00316 -0.00259
Cl18 0.00108 0.00156 -0.00002
Cl19 0.00109 0.00119 0.00008
Cl20 0.00162 -0.00117 0.00294
Cl21 -0.00047 0.00103 0.00076
Cl22 0.00029 -0.00008 0.00026
Cl23 -0.00019 -0.00126 -0.00021
Cl24 0.03287 0.01011 -0.02041
Cl25 0.00003 0.00039 -0.00180
Cl26 0.00028 0.00081 -0.00056
Cl27 -0.04551 -0.04862 -0.06342
Cl28 -0.00112 0.00142 0.00152
Cl29 0.00065 -0.00013 0.00010
Cl30 -0.07122 0.07049 -0.12294
Cl31 -0.00037 -0.00097 0.00023
Cl32 -0.00072 -0.00005 -0.00001
Cl33 0.00094 0.00029 -0.00161
Cl34 0.00048 0.00084 0.00068
Cl35 0.01584 -0.02779 -0.02430
Cl36 -0.00351 -0.00481 0.00098
Br1 0.00133 -0.00096 0.00241
Br2 -0.00064 0.00074 0.00243
Br3 0.00094 -0.00258 0.00245
Br4 0.00016 -0.00151 0.00151
Br5 0.00041 0.00006 0.00154
Br6 -0.00011 -0.00061 -0.00082
Br7 0.00070 0.00046 0.00060
Br8 -0.00111 0.00066 0.00128

Al5 moved by 0.01500 -0.00001 0.00001
Na1 0.00588 0.00336 -0.00489
Na2 0.00063 0.00010 0.00076
Al1 -0.01661 -0.00440 0.00231
Al2 -0.00255 0.00140 -0.00088
Al3 0.01583 0.00626 0.00065
Al4 -0.00302 -0.00109 -0.00189
Al5 -0.27388 0.04730 0.04541
Al6 0.00210 -0.00069 0.00019
Ti1 0.00090 0.00001 -0.00001
Ti2 0.00170 -0.00034 0.00194
Ti3 0.00209 0.00217 -0.00092
Ti4 0.00028 0.00070 -0.00155
Ti5 0.00227 0.00271 0.00403
Ti6 0.00013 0.00017 0.00046
Cl1 0.00129 -0.00040 0.00001
Cl2 -0.00043 0.00021 0.00029
Cl3 0.00023 0.00048 0.00039
Cl4 -0.00178 -0.00172 -0.00107
Cl5 0.03259 -0.01031 0.02598
Cl6 -0.00049 -0.00002 -0.00052
Cl7 -0.00220 -0.00255 -0.00269
Cl8 0.00318 0.00070 0.00416
Cl9 -0.00289 0.00306 0.00164
Cl10 -0.00083 -0.00045 0.00061
Cl11 -0.00098 0.00012 -0.00064
Cl12 0.00081 0.00337 -0.00438
Cl13 0.00034 0.00011 -0.00008
Cl14 0.00008 0.00042 -0.00109
Cl15 0.00003 -0.00002 0.00058
Cl16 0.00056 -0.00033 0.00076
Cl17 0.00506 -0.00443 -0.00040
Cl18 0.01908 0.02664 0.00185
Cl19 0.17959 -0.02833 -0.00653
Cl20 0.00087 -0.00037 0.00121
Cl21 -0.00440 0.00045 0.00143
Cl22 0.00033 0.00000 0.00032
Cl23 -0.00070 -0.00048 -0.00030
Cl24 0.00094 -0.00008 0.00132
Cl25 0.00002 -0.00044 0.00053
Cl26 -0.00453 0.00050 -0.00117
Cl27 0.00170 0.00214 0.00088
Cl28 -0.00054 0.00169 0.00114
Cl29 -0.00033 -0.00012 0.00003
Cl30 0.00088 -0.00008 0.00041
Cl31 -0.00081 -0.00012 -0.00283
Cl32 -0.00110 -0.00214 -0.00086
Cl33 -0.00037 -0.00018 -0.00106
Cl34 0.04041 -0.03913 -0.06410
Cl35 0.00015 -0.00038 -0.00064
Cl36 -0.00122 -0.00084 -0.00021
Br1 0.00067 0.00007 0.00018
Br2 0.00024 -0.00050 -0.00021
Br3 0.00100 -0.00265 0.00296
Br4 -0.00185 -0.00001 -0.00205
Br5 0.00118 -0.00092 -0.00050
Br6 -0.00006 -0.00059 -0.00101
Br7 -0.00079 0.00030 0.00029
Br8 -0.00056 -0.00035 -0.00037

Al5 moved by -0.01500 0.00001 -0.00001
Na1 -0.00855 -0.00396 0.00648
Na2 -0.00094 0.00059 0.00026
Al1 0.01852 0.00213 0.00014
Al2 0.00157 0.00141 -0.00124
Al3 -0.01690 -0.00593 -0.00093
Al4 0.00380 0.00181 -0.00027
Al5 0.28675 -0.05094 -0.04483
Al6 0.00011 0.00098 0.00028
Ti1 -0.00037 0.00072 0.00122
Ti2 -0.00182 0.00145 -0.00244
Ti3 0.00023 0.00234 -0.00189
Ti4 -0.00106 -0.00023 0.00130
Ti5 -0.00196 -0.00188 -0.00294
Ti6 -0.00123 0.00079 -0.00018
Cl1 -0.00041 -0.00045 0.00023
Cl2 0.00017 -0.00009 -0.00027
Cl3 0.00012 0.00005 0.00035
Cl4 0.00106 0.00050 -0.00062
Cl5 -0.03377 0.01138 -0.02509
Cl6 0.00013 -0.00041 -0.00006
Cl7 -0.00163 -0.00212 -0.00224
Cl8 -0.00319 0.00300 -0.00157
Cl9 -0.00242 0.00282 0.00147
Cl10 0.00173 -0.00033 0.00050
Cl11 -0.00002 0.00015 -0.00061
Cl12 -0.00205 -0.00068 -0.00014
Cl13 0.00007 -0.00102 0.00005
Cl14 0.00040 0.00052 -0.00117
Cl15 0.00049 -0.00036 -0.00100
Cl16 -0.00030 0.00055 0.00070
Cl17 -0.00206 -0.00087 -0.00290
Cl18 -0.01692 -0.02533 -0.00158
Cl19 -0.19074 0.03159 0.00757
Cl20 0.00045 0.00014 0.00035
Cl21 0.00422 0.00005 -0.00146
Cl22 0.00042 0.00065 -0.00007
Cl23 0.00146 -0.00026 0.00022
Cl24 -0.00103 -0.00041 0.00227
Cl25 0.00040 -0.00074 0.00118
Cl26 0.00447 -0.00115 0.00201
Cl27 -0.00131 -0.00086 -0.00127
Cl28 -0.00005 0.00129 0.00114
Cl29 0.00078 -0.00001 -0.00011
Cl30 -0.00033 -0.00010 -0.00004
Cl31 -0.00079 -0.00063 0.00082
Cl32 -0.00044 0.00168 0.00055
Cl33 -0.00010 -0.00010 -0.00113
Cl34 -0.03983 0.03909 0.06341
Cl35 -0.00044 -0.00170 -0.00141
Cl36 -0.00126 -0.00144 -0.00036
Br1 0.00058 0.00021 0.00000
Br2 -0.00028 0.00015 0.00103
Br3 0.00124 -0.00307 0.00317
Br4 0.00034 -0.00057 0.00110
Br5 0.00048 0.00002 0.00135
Br6 0.00013 -0.00052 -0.00090
Br7 0.00210 0.00063 0.00083
Br8 0.00003 -0.00053 -0.00137

Al5 moved by -0.00061 0.01499 0.00000
Na1 -0.00123 -0.00370 0.00237
Na2 0.00021 0.00244 0.00144
Al1 0.01185 0.00517 -0.01017
Al2 -0.00054 0.00868 -0.00081
Al3 0.03441 -0.00231 -0.00156
Al4 0.00001 0.00373 0.00239
Al5 0.05636 -0.19761 -0.05942
Al6 -0.00043 0.00392 0.00053
Ti1 -0.00026 0.00225 0.00147
Ti2 0.00008 0.00274 -0.00361
Ti3 0.00100 0.00233 -0.00246
Ti4 -0.00029 -0.00394 -0.00185
Ti5 0.00110 -0.00232 0.00323
Ti6 -0.00007 0.00053 0.00171
Cl1 0.00056 -0.00161 0.00020
Cl2 0.00032 -0.00128 -0.00058
Cl3 -0.00013 -0.00085 0.00039
Cl4 -0.00592 -0.00580 -0.00141
Cl5 -0.01978 0.02215 -0.02820
Cl6 0.00016 -0.00156 0.00009
Cl7 -0.00165 -0.00195 -0.00204
Cl8 -0.00296 0.00103 0.00242
Cl9 -0.00271 0.00289 0.00164
Cl10 0.00049 -0.00046 0.00071
Cl11 -0.00009 0.00003 -0.00062
Cl12 -0.00066 -0.00067 0.00003
Cl13 -0.00021 -0.00191 0.00007
Cl14 0.00010 0.00046 -0.00106
Cl15 -0.00069 0.00160 0.00180
Cl16 0.00064 -0.00223 0.00012
Cl17 -0.00195 -0.00052 -0.00004
Cl18 0.01322 0.09061 0.00751
Cl19 -0.03392 0.01696 0.00052
Cl20 0.00068 -0.00004 0.00098
Cl21 -0.00484 0.00383 0.00420
Cl22 0.00095 0.00249 -0.00021
Cl23 0.00131 -0.00138 0.00012
Cl24 0.00031 -0.00176 0.00247
Cl25 -0.00008 -0.00023 -0.00025
Cl26 -0.00512 0.00323 -0.00363
Cl27 0.00039 -0.00099 -0.00156
Cl28 -0.00031 0.00151 0.00105
Cl29 0.00021 0.00008 0.00000
Cl30 0.00022 -0.00043 -0.00089
Cl31 -0.00205 0.00089 -0.00302
Cl32 -0.00078 0.00161 -0.00019
Cl33 -0.00006 -0.00010 -0.00124
Cl34 -0.03902 0.06447 0.08547
Cl35 0.00038 -0.00255 -0.00175
Cl36 -0.00187 -0.00350 -0.00064
Br1 0.00064 0.00011 0.00009
Br2 -0.00044 0.00034 0.00143
Br3 0.00111 -0.00331 0.00351
Br4 -0.00020 -0.00125 0.00151
Br5 0.00107 -0.00080 -0.00027
Br6 -0.00024 -0.00097 -0.00130
Br7 0.00063 0.00071 0.00084
Br8 0.00014 -0.00075 -0.00163

Al5 moved by 0.00061 -0.01499 0.00000
Na1 -0.00137 0.00314 -0.00084
Na2 -0.00051 -0.00174 -0.00041
Al1 -0.00994 -0.00737 0.01268
Al2 -0.00046 -0.00588 -0.00131
Al3 -0.03519 0.00248 0.00125
Al4 0.00074 -0.00300 -0.00453
Al5 -0.06431 0.19135 0.06186
Al6 0.00269 -0.00357 -0.00006
Ti1 0.00079 -0.00153 -0.00027
Ti2 -0.00019 -0.00163 0.00310
Ti3 0.00132 0.00219 -0.00035
Ti4 -0.00049 0.00439 0.00157
Ti5 -0.00079 0.00321 -0.00213
Ti6 -0.00102 0.00042 -0.00142
Cl1 0.00034 0.00077 0.00004
Cl2 -0.00059 0.00139 0.00060
Cl3 0.00047 0.00138 0.00035
Cl4 0.00517 0.00458 -0.00027
Cl5 0.01932 -0.02095 0.02975
Cl6 -0.00053 0.00112 -0.00067
Cl7 -0.00218 -0.00272 -0.00289
Cl8 0.00298 0.00263 0.00015
Cl9 -0.00260 0.00298 0.00148
Cl10 0.00040 -0.00032 0.00041
Cl11 -0.00092 0.00023 -0.00063
Cl12 -0.00058 0.00334 -0.00454
Cl13 0.00063 0.00101 -0.00010
Cl14 0.00038 0.00048 -0.00121
Cl15 0.00120 -0.00197 -0.00219
Cl16 -0.00037 0.00245 0.00135
Cl17 0.00495 -0.00480 -0.00324
Cl18 -0.00819 -0.08390 -0.00668
Cl19 0.03761 -0.01685 -0.00048
Cl20 0.00064 -0.00019 0.00058
Cl21 0.00462 -0.00328 -0.00422
Cl22 -0.00020 -0.00183 0.00046
Cl23 -0.00057 0.00059 -0.00020
Cl24 -0.00039 0.00127 0.00110
Cl25 0.00050 -0.00095 0.00195
Cl26 0.00501 -0.00383 0.00446
Cl27 0.00001 0.00228 0.00118
Cl28 -0.00029 0.00148 0.00123
Cl29 0.00022 -0.00021 -0.00008
Cl30 0.00033 0.00024 0.00125
Cl31 0.00046 -0.00167 0.00102
Cl32 -0.00077 -0.00210 -0.00014
Cl33 -0.00041 -0.00018 -0.00094
Cl34 0.04170 -0.06423 -0.08821
Cl35 -0.00067 0.00046 -0.00030
Cl36 -0.00062 0.00122 0.00007
Br1 0.00060 0.00016 0.00010
Br2 0.00040 -0.00069 -0.00062
Br3 0.00113 -0.00241 0.00262
Br4 -0.00132 0.00068 -0.00247
Br5 0.00059 -0.00010 0.00112
Br6 0.00032 -0.00013 -0.00062
Br7 0.00068 0.00022 0.00028
Br8 -0.00067 -0.00012 -0.00010

Al5 moved by -0.00103 -0.00150 0.01489
Na1 -0.00302 0.00044 -0.00076
Na2 -0.00045 0.00013 -0.00003
Al1 -0.01883 -0.01640 0.01940
Al2 -0.00016 0.00068 -0.00261
Al3 -0.00315 -0.00101 -0.00541
Al4 0.00131 0.00086 -0.00159
Al5 0.05449 -0.03829 -0.24131
Al6 0.00109 -0.00014 -0.00299
Ti1 -0.00039 0.00092 0.00403
Ti2 -0.00021 0.00030 0.00042
Ti3 0.00145 0.00070 0.00421
Ti4 -0.00175 -0.00060 0.00668
Ti5 0.00105 0.00317 0.00264
Ti6 -0.00115 0.00147 0.00195
Cl1 0.00017 -0.00025 0.00061
Cl2 -0.00037 0.00027 0.00108
Cl3 0.00013 0.00000 0.00026
Cl4 -0.00009 -0.00019 -0.00035
Cl5 0.03769 -0.02905 0.07002
Cl6 0.00005 -0.00011 0.00070
Cl7 -0.00268 -0.00328 -0.00392
Cl8 0.00527 0.00550 0.00230
Cl9 -0.00239 0.00303 0.00103
Cl10 0.00057 -0.00032 0.00052
Cl11 -0.00008 0.00011 -0.00070
Cl12 -0.00037 0.00548 -0.00726
Cl13 0.00018 -0.00045 -0.00001
Cl14 0.00134 0.00122 -0.00220
Cl15 0.00138 -0.00134 -0.00345
Cl16 -0.00007 0.00046 0.00154
Cl17 0.00629 -0.00334 -0.00470
Cl18 0.00011 -0.00222 0.00852
Cl19 -0.01986 0.00135 0.01325
Cl20 -0.00028 0.00112 -0.00173
Cl21 0.00110 0.00173 0.00224
Cl22 0.00051 0.00090 -0.00047
Cl23 0.00053 0.00006 0.00180
Cl24 -0.00038 -0.00042 0.00250
Cl25 0.00012 -0.00049 0.00047
Cl26 0.00013 -0.00195 0.00318
Cl27 0.00017 0.00024 -0.00001
Cl28 0.00037 0.00063 0.00072
Cl29 0.00123 0.00002 -0.00041
Cl30 0.00021 -0.00046 0.00009
Cl31 -0.00161 -0.00069 -0.00101
Cl32 -0.00189 -0.00169 -0.00034
Cl33 0.00017 0.00004 -0.00155
Cl34 -0.05895 0.07699 0.13951
Cl35 -0.00032 -0.00082 -0.00095
Cl36 -0.00113 -0.00085 -0.00029
Br1 0.00008 0.00079 -0.00132
Br2 0.00009 -0.00024 0.00005
Br3 0.00063 -0.00123 0.00078
Br4 -0.00076 -0.00008 -0.00082
Br5 0.00135 -0.00129 -0.00138
Br6 -0.00029 -0.00098 -0.00134
Br7 0.00081 0.00066 0.00091
Br8 0.00059 -0.00108 -0.00260

Al5 moved by 0.00103 0.00150 -0.01489
Na1 0.00040 -0.00100 0.00227
Na2 0.00015 0.00056 0.00105
Al1 0.02062 0.01397 -0.01679
Al2 -0.00083 0.00212 0.00049
Al3 0.00200 0.00117 0.00513
Al4 -0.00056 -0.00014 -0.00059
Al5 -0.06393 0.04674 0.24416
Al6 0.00115 0.00048 0.00345
Ti1 0.00092 -0.00019 -0.00282
Ti2 0.00010 0.00080 -0.00089
Ti3 0.00087 0.00380 -0.00701
Ti4 0.00100 0.00105 -0.00698
Ti5 -0.00075 -0.00237 -0.00150
Ti6 0.00005 -0.00051 -0.00168
Cl1 0.00072 -0.00060 -0.00037
Cl2 0.00010 -0.00015 -0.00107
Cl3 0.00021 0.00053 0.00047
Cl4 -0.00064 -0.00101 -0.00133
Cl5 -0.03614 0.02747 -0.06481
Cl6 -0.00042 -0.00032 -0.00127
Cl7 -0.00115 -0.00139 -0.00101
Cl8 -0.00523 -0.00181 0.00033
Cl9 -0.00292 0.00285 0.00208
Cl10 0.00032 -0.00046 0.00059
Cl11 -0.00093 0.00016 -0.00054
Cl12 -0.00087 -0.00279 0.00274
Cl13 0.00023 -0.00046 -0.00002
Cl14 -0.00086 -0.00028 -0.00006
Cl15 -0.00088 0.00096 0.00308
Cl16 0.00033 -0.00023 -0.00008
Cl17 -0.00326 -0.00196 0.00140
Cl18 0.00184 0.00210 -0.00833
Cl19 0.02399 -0.00084 -0.01348
Cl20 0.00161 -0.00136 0.00329
Cl21 -0.00127 -0.00121 -0.00230
Cl22 0.00024 -0.00024 0.00073
Cl23 0.00020 -0.00083 -0.00187
Cl24 0.00029 -0.00007 0.00108
Cl25 0.00031 -0.00069 0.00125
Cl26 -0.00019 0.00131 -0.00230
Cl27 0.00022 0.00105 -0.00036
Cl28 -0.00096 0.00235 0.00157
Cl29 -0.00081 -0.00015 0.00033
Cl30 0.00035 0.00027 0.00029
Cl31 0.00001 -0.00006 -0.00104
Cl32 0.00036 0.00125 0.00002
Cl33 -0.00065 -0.00032 -0.00063
Cl34 0.06408 -0.08203 -0.14555
Cl35 0.00003 -0.00126 -0.00110
Cl36 -0.00136 -0.00142 -0.00027
Br1 0.00117 -0.00051 0.00150
Br2 -0.00012 -0.00012 0.00076
Br3 0.00160 -0.00449 0.00535
Br4 -0.00076 -0.00049 -0.00016
Br5 0.00032 0.00039 0.00223
Br6 0.00036 -0.00012 -0.00057
Br7 0.00051 0.00027 0.00020
Br8 -0.00113 0.00021 0.00086

Al6 moved by 0.01500 -0.00001 0.00001
Na1 0.00004 0.00141 0.00149
Na2 0.00293 -0.00254 0.00120
Al1 0.00372 -0.00185 0.00073
Al2 0.01547 0.03658 0.00238
Al3 -0.00188 0.00006 -0.00009
Al4 0.00400 0.00165 -0.00388
Al5 -0.00012 -0.00202 0.00048
Al6 -0.13631 0.02805 0.01764
Ti1 -0.00216 0.00126 0.00187
Ti2 0.00149 -0.00012 0.00003
Ti3 0.00120 0.00279 -0.00064
Ti4 -0.00096 0.00049 0.00018
Ti5 0.00071 0.00179 -0.00117
Ti6 -0.00009 0.00011 0.00095
Cl1 -0.00932 -0.00439 0.00064
Cl2 0.03302 -0.03435 -0.05279
Cl3 0.00013 0.00012 0.00034
Cl4 0.00012 0.00016 -0.00068
Cl5 -0.00102 0.00102 0.00011
Cl6 0.02089 -0.01506 0.03335
Cl7 -0.00205 -0.00255 -0.00263
Cl8 -0.00231 0.00177 0.00085
Cl9 -0.00259 0.00267 0.00140
Cl10 -0.00033 -0.00020 0.00077
Cl11 0.00104 0.00018 -0.00044
Cl12 -0.00127 0.00179 -0.00178
Cl13 0.00014 -0.00038 -0.00003
Cl14 0.00037 0.00051 -0.00127
Cl15 0.00040 -0.00035 -0.00058
Cl16 0.00050 -0.00550 -0.00326
Cl17 0.00111 -0.00263 -0.00166
Cl18 0.00166 0.00067 0.00012
Cl19 0.00073 0.00042 0.00008
Cl20 0.00068 -0.00014 0.00080
Cl21 0.00009 -0.00001 0.00003
Cl22 0.00038 0.00027 0.00012
Cl23 0.01384 0.01931 -0.00057
Cl24 -0.00214 -0.00497 0.00611
Cl25 -0.00012 -0.00011 0.00000
Cl26 0.00010 -0.00061 0.00031
Cl27 -0.00068 0.00015 -0.00016
Cl28 -0.00047 0.00165 0.00120
Cl29 0.00061 -0.00007 -0.00003
Cl30 0.00009 -0.00061 0.00120
Cl31 -0.00044 -0.00099 0.00001
Cl32 -0.00102 -0.00085 -0.00013
Cl33 -0.00007 -0.00004 -0.00124
Cl34 0.00063 0.00122 0.00034
Cl35 -0.00118 -0.00077 -0.00052
Cl36 0.05833 -0.02002 -0.00167
Br1 0.00057 0.00026 -0.00024
Br2 -0.00008 -0.00016 0.00042
Br3 0.00104 -0.00293 0.00276
Br4 -0.00109 0.00003 -0.00104
Br5 0.00065 -0.00026 0.00089
Br6 -0.00005 -0.00069 -0.00104
Br7 0.00038 0.00029 0.00074
Br8 0.00069 -0.00151 -0.00211

Al6 moved by -0.01500 0.00001 -0.00001
Na1 -0.00271 -0.00200 0.00005
Na2 -0.00327 0.00323 -0.00016
Al1 -0.00190 -0.00040 0.00178
Al2 -0.01661 -0.03400 -0.00451
Al3 0.00091 0.00009 -0.00021
Al4 -0.00327 -0.00094 0.00174
Al5 -0.00211 0.00103 0.00071
Al6 0.14718 -0.02593 -0.01640
Ti1 0.00272 -0.00055 -0.00068
Ti2 -0.00162 0.00122 -0.00052
Ti3 0.00112 0.00172 -0.00218
Ti4 0.00020 -0.00002 -0.00045
Ti5 -0.00044 -0.00091 0.00225
Ti6 -0.00101 0.00085 -0.00069
Cl1 0.01018 0.00355 -0.00041
Cl2 -0.03403 0.03406 0.05223
Cl3 0.00021 0.00042 0.00040
Cl4 -0.00089 -0.00140 -0.00101
Cl5 0.00015 0.00024 0.00033
Cl6 -0.02186 0.01466 -0.03410
Cl7 -0.00177 -0.00212 -0.00230
Cl8 0.00231 0.00187 0.00174
Cl9 -0.00272 0.00321 0.00171
Cl10 0.00123 -0.00058 0.00035
Cl11 -0.00206 0.00009 -0.00081
Cl12 0.00004 0.00092 -0.00277
Cl13 0.00028 -0.00052 0.00000
Cl14 0.00010 0.00042 -0.00099
Cl15 0.00011 -0.00003 0.00017
Cl16 -0.00024 0.00577 0.00475
Cl17 0.00190 -0.00270 -0.00163
Cl18 0.00046 -0.00006 0.00010
Cl19 0.00217 0.00028 -0.00002
Cl20 0.00065 -0.00009 0.00075
Cl21 -0.00027 0.00055 -0.00006
Cl22 0.00037 0.00038 0.00013
Cl23 -0.01355 -0.02108 0.00053
Cl24 0.00207 0.00452 -0.00256
Cl25 0.00054 -0.00108 0.00172
Cl26 -0.00016 -0.00001 0.00054
Cl27 0.00108 0.00115 -0.00021
Cl28 -0.00012 0.00133 0.00109
Cl29 -0.00018 -0.00006 -0.00005
Cl30 0.00046 0.00042 -0.00084
Cl31 -0.00116 0.00020 -0.00200
Cl32 -0.00053 0.00037 -0.00020
Cl33 -0.00041 -0.00024 -0.00094
Cl34 0.00069 -0.00071 -0.00011
Cl35 0.00090 -0.00131 -0.00153
Cl36 -0.06744 0.01747 0.00102
Br1 0.00067 0.00002 0.00043
Br2 0.00003 -0.00019 0.00039
Br3 0.00120 -0.00279 0.00338
Br4 -0.00043 -0.00059 0.00007
Br5 0.00102 -0.00064 -0.00004
Br6 0.00013 -0.00040 -0.00088
Br7 0.00096 0.00064 0.00038
Br8 -0.00124 0.00064 0.00040

Al6 moved by -0.00061 0.01499 0.00000
Na1 0.00413 0.00409 0.00699
Na2 -0.00318 0.00461 -0.00146
Al1 -0.00039 -0.00318 0.00454
Al2 0.00488 -0.00203 -0.00177
Al3 -0.00041 0.00937 -0.00028
Al4 0.00200 0.00263 -0.00251
Al5 -0.00199 0.00327 0.00060
Al6 0.03149 -0.30382 -0.02280
Ti1 0.00154 -0.00034 0.00141
Ti2 -0.00122 0.00328 0.00059
Ti3 0.00329 -0.00129 -0.00030
Ti4 -0.00050 0.00113 -0.00045
Ti5 0.00247 -0.00097 -0.00198
Ti6 -0.00151 0.00221 -0.00098
Cl1 0.00276 0.00053 0.00002
Cl2 -0.03608 0.06711 0.08251
Cl3 0.00015 0.00039 0.00025
Cl4 -0.00134 -0.00557 -0.00120
Cl5 0.00091 0.00131 -0.00038
Cl6 -0.01691 0.03790 -0.05506
Cl7 -0.00209 -0.00240 -0.00268
Cl8 -0.00124 0.00259 0.00051
Cl9 -0.00370 0.00456 0.00254
Cl10 0.00108 -0.00058 0.00041
Cl11 -0.00128 0.00027 -0.00087
Cl12 -0.00101 0.00233 -0.00346
Cl13 0.00010 -0.00168 -0.00030
Cl14 0.00056 0.00078 -0.00130
Cl15 0.00032 -0.00039 -0.00023
Cl16 -0.00109 -0.00013 0.00055
Cl17 0.00179 -0.00271 -0.00258
Cl18 0.00016 -0.00175 0.00000
Cl19 0.00064 -0.00024 0.00024
Cl20 0.00076 -0.00031 0.00096
Cl21 0.00035 -0.00270 -0.00048
Cl22 0.00030 -0.00004 0.00022
Cl23 0.02054 0.17864 -0.00798
Cl24 -0.00100 -0.00035 0.00264
Cl25 0.00062 -0.00133 0.00222
Cl26 0.00060 -0.00367 0.00085
Cl27 -0.00021 -0.00036 -0.00035
Cl28 0.00027 0.00067 0.00087
Cl29 0.00026 -0.00017 0.00000
Cl30 0.00033 -0.00076 0.00071
Cl31 -0.00096 0.00025 -0.00029
Cl32 -0.00085 -0.00037 0.00007
Cl33 -0.00043 -0.00030 -0.00095
Cl34 0.00197 -0.00084 0.00024
Cl35 -0.00003 -0.00145 -0.00067
Cl36 -0.00643 0.01394 0.00070
Br1 0.00044 0.00036 -0.00031
Br2 0.00027 -0.00066 -0.00032
Br3 0.00037 -0.00131 0.00059
Br4 -0.00050 -0.00070 -0.00006
Br5 0.00031 0.00031 0.00164
Br6 0.00009 -0.00057 -0.00090
Br7 -0.00086 0.00068 0.00070
Br8 -0.00050 -0.00026 -0.00082

Al6 moved by 0.00061 -0.01499 0.00000
Na1 -0.00671 -0.00464 -0.00541
Na2 0.00291 -0.00392 0.00251
Al1 0.00218 0.00086 -0.00207
Al2 -0.00594 0.00501 -0.00034
Al3 -0.00059 -0.00925 -0.00002
Al4 -0.00125 -0.00190 0.00036
Al5 -0.00025 -0.00428 0.00058
Al6 -0.03371 0.29137 0.02545
Ti1 -0.00100 0.00107 -0.00020
Ti2 0.00111 -0.00216 -0.00108
Ti3 -0.00095 0.00578 -0.00249
Ti4 -0.00027 -0.00066 0.00018
Ti5 -0.00212 0.00181 0.00309
Ti6 0.00041 -0.00124 0.00125
Cl1 -0.00190 -0.00140 0.00022
Cl2 0.03715 -0.06759 -0.08568
Cl3 0.00019 0.00014 0.00049
Cl4 0.00058 0.00437 -0.00049
Cl5 -0.00176 -0.00003 0.00081
Cl6 0.01690 -0.03804 0.05571
Cl7 -0.00174 -0.00228 -0.00225
Cl8 0.00124 0.00109 0.00211
Cl9 -0.00162 0.00132 0.00058
Cl10 -0.00019 -0.00020 0.00071
Cl11 0.00027 -0.00001 -0.00038
Cl12 -0.00022 0.00038 -0.00108
Cl13 0.00031 0.00076 0.00027
Cl14 -0.00008 0.00016 -0.00097
Cl15 0.00020 0.00001 -0.00018
Cl16 0.00138 0.00033 0.00091
Cl17 0.00122 -0.00260 -0.00070
Cl18 0.00197 0.00238 0.00021
Cl19 0.00226 0.00095 -0.00017
Cl20 0.00056 0.00007 0.00059
Cl21 -0.00052 0.00325 0.00045
Cl22 0.00045 0.00069 0.00004
Cl23 -0.01758 -0.16637 0.00760
Cl24 0.00093 -0.00016 0.00095
Cl25 -0.00020 0.00014 -0.00051
Cl26 -0.00066 0.00305 -0.00001
Cl27 0.00060 0.00165 -0.00003
Cl28 -0.00086 0.00231 0.00142
Cl29 0.00017 0.00004 -0.00008
Cl30 0.00022 0.00057 -0.00034
Cl31 -0.00067 -0.00101 -0.00175
Cl32 -0.00070 -0.00011 -0.00040
Cl33 -0.00004 0.00002 -0.00124
Cl34 -0.00063 0.00136 -0.00001
Cl35 -0.00026 -0.00064 -0.00138
Cl36 0.00449 -0.01631 -0.00127
Br1 0.00080 -0.00009 0.00049
Br2 -0.00031 0.00030 0.00113
Br3 0.00186 -0.00441 0.00551
Br4 -0.00103 0.00013 -0.00092
Br5 0.00136 -0.00121 -0.00079
Br6 -0.00002 -0.00053 -0.00101
Br7 0.00215 0.00025 0.00044
Br8 -0.00003 -0.00062 -0.00092

Al6 moved by -0.00103 -0.00150 0.01489
Na1 -0.00223 0.00088 -0.00124
Na2 0.00423 -0.00612 -0.00309
Al1 0.00117 0.00129 0.00067
Al2 -0.00154 -0.00087 -0.00651
Al3 -0.00021 -0.00031 -0.00118
Al4 0.00012 -0.00249 -0.00093
Al5 -0.00114 -0.00049 -0.00259
Al6 0.02168 0.01032 -0.29899
Ti1 0.00118 0.00099 0.00546
Ti2 -0.00224 0.00397 0.00142
Ti3 0.00034 0.00448 0.00380
Ti4 -0.00029 -0.00008 0.00154
Ti5 -0.00249 -0.00182 0.00386
Ti6 0.00084 -0.00116 0.00534
Cl1 0.00083 -0.00031 0.00054
Cl2 -0.05064 0.07461 0.13304
Cl3 -0.00001 -0.00027 0.00013
Cl4 -0.00029 -0.00008 -0.00031
Cl5 -0.00097 -0.00038 0.00183
Cl6 0.03480 -0.05618 0.14795
Cl7 -0.00280 -0.00339 -0.00370
Cl8 -0.00069 0.00090 0.00113
Cl9 -0.00144 0.00117 0.00013
Cl10 0.00150 -0.00074 0.00014
Cl11 -0.00108 0.00016 -0.00104
Cl12 -0.00004 0.00051 -0.00214
Cl13 0.00011 -0.00191 -0.00044
Cl14 0.00113 0.00096 -0.00218
Cl15 0.00046 -0.00046 -0.00075
Cl16 -0.00143 0.00063 0.00311
Cl17 0.00160 -0.00329 -0.00154
Cl18 0.00095 0.00035 0.00042
Cl19 0.00155 0.00024 0.00070
Cl20 0.00037 0.00024 -0.00005
Cl21 -0.00027 0.00044 0.00064
Cl22 0.00043 0.00057 -0.00002
Cl23 -0.00207 -0.02321 0.01413
Cl24 0.00110 -0.00079 0.00306
Cl25 -0.00089 0.00144 -0.00297
Cl26 0.00007 -0.00014 0.00139
Cl27 0.00059 0.00164 0.00046
Cl28 -0.00057 0.00188 0.00100
Cl29 0.00018 -0.00005 -0.00022
Cl30 0.00006 0.00059 -0.00029
Cl31 -0.00101 0.00071 -0.00238
Cl32 -0.00033 0.00107 -0.00028
Cl33 0.00070 0.00038 -0.00202
Cl34 0.00041 0.00081 0.00139
Cl35 -0.00133 0.00032 -0.00101
Cl36 -0.00479 -0.00042 0.00823
Br1 -0.00004 0.00107 -0.00181
Br2 0.00046 -0.00082 -0.00089
Br3 0.00075 -0.00283 0.00212
Br4 -0.00042 -0.00077 0.00004
Br5 0.00141 -0.00102 -0.00122
Br6 -0.00058 -0.00136 -0.00168
Br7 0.00235 0.00064 0.00061
Br8 0.00049 -0.00150 -0.00290

Al6 moved by 0.00103 0.00150 -0.01489
Na1 -0.00040 -0.00148 0.00276
Na2 -0.00451 0.00678 0.00411
Al1 0.00062 -0.00357 0.00176
Al2 0.00059 0.00384 0.00440
Al3 -0.00078 0.00044 0.00088
Al4 0.00064 0.00320 -0.00124
Al5 -0.00109 -0.00053 0.00378
Al6 -0.02643 0.00114 0.29600
Ti1 -0.00064 -0.00028 -0.00428
Ti2 0.00212 -0.00287 -0.00189
Ti3 0.00200 0.00003 -0.00659
Ti4 -0.00048 0.00056 -0.00179
Ti5 0.00286 0.00268 -0.00273
Ti6 -0.00193 0.00211 -0.00506
Cl1 0.00001 -0.00056 -0.00029
Cl2 0.05363 -0.07989 -0.13883
Cl3 0.00036 0.00081 0.00061
Cl4 -0.00048 -0.00113 -0.00137
Cl5 0.00010 0.00166 -0.00138
Cl6 -0.03189 0.05113 -0.13956
Cl7 -0.00103 -0.00129 -0.00124
Cl8 0.00070 0.00277 0.00150
Cl9 -0.00387 0.00471 0.00298
Cl10 -0.00061 -0.00004 0.00098
Cl11 0.00007 0.00011 -0.00020
Cl12 -0.00117 0.00219 -0.00239
Cl13 0.00030 0.00101 0.00041
Cl14 -0.00065 -0.00002 -0.00008
Cl15 0.00005 0.00008 0.00032
Cl16 0.00170 -0.00043 -0.00167
Cl17 0.00140 -0.00203 -0.00173
Cl18 0.00117 0.00027 -0.00021
Cl19 0.00135 0.00047 -0.00063
Cl20 0.00095 -0.00047 0.00160
Cl21 0.00010 0.00011 -0.00068
Cl22 0.00032 0.00007 0.00027
Cl23 0.00268 0.02134 -0.01385
Cl24 -0.00119 0.00028 0.00054
Cl25 0.00131 -0.00261 0.00467
Cl26 -0.00013 -0.00048 -0.00054
Cl27 -0.00020 -0.00035 -0.00083
Cl28 -0.00003 0.00111 0.00128
Cl29 0.00026 -0.00008 0.00014
Cl30 0.00049 -0.00078 0.00067
Cl31 -0.00061 -0.00147 0.00033
Cl32 -0.00123 -0.00155 -0.00005
Cl33 -0.00117 -0.00066 -0.00017
Cl34 0.00091 -0.00028 -0.00118
Cl35 0.00103 -0.00240 -0.00103
Cl36 0.00286 -0.00194 -0.00882
Br1 0.00129 -0.00080 0.00200
Br2 -0.00050 0.00046 0.00170
Br3 0.00149 -0.00290 0.00400
Br4 -0.00111 0.00021 -0.00102
Br5 0.00025 0.00012 0.00207
Br6 0.00066 0.00026 -0.00023
Br7 -0.00107 0.00029 0.00051
Br8 -0.00103 0.00063 0.00119

Ti1 moved by 0.01500 -0.00001 0.00001
Na1 -0.00111 -0.00032 0.00070
Na2 0.00027 0.00045 0.00048
Al1 0.00186 -0.00177 0.00180
Al2 0.00041 0.00176 -0.00244
Al3 -0.00114 -0.00003 -0.00005
Al4 0.00103 0.00091 -0.00036
Al5 -0.00047 -0.00102 -0.00008
Al6 -0.00135 0.00135 0.00111
Ti1 -0.34901 -0.01291 -0.00095
Ti2 0.00549 -0.00045 0.00054
Ti3 0.00360 0.00343 -0.00288
Ti4 -0.00242 0.00038 -0.00010
Ti5 0.00406 0.00195 0.00142
Ti6 0.00231 -0.00054 -0.00307
Cl1 -0.00008 -0.00047 0.00025
Cl2 0.00117 -0.00101 -0.00096
Cl3 0.03847 0.06178 0.00042
Cl4 -0.00023 -0.00055 -0.00085
Cl5 -0.00052 0.00079 0.00016
Cl6 0.00005 -0.00034 -0.00070
Cl7 -0.00215 -0.00269 -0.00276
Cl8 -0.00027 0.00186 0.00118
Cl9 -0.00313 0.00336 0.00195
Cl10 -0.00245 0.00028 0.00003
Cl11 0.23500 0.00573 0.00427
Cl12 -0.00113 0.00183 -0.00278
Cl13 -0.00057 -0.00093 -0.00046
Cl14 -0.00143 -0.00016 -0.00038
Cl15 0.00030 -0.00062 -0.00029
Cl16 -0.00018 -0.00019 0.00137
Cl17 0.00117 -0.00243 -0.00164
Cl18 0.00134 0.00059 0.00020
Cl19 0.00112 0.00044 0.00009
Cl20 0.00072 -0.00049 0.00083
Cl21 0.00010 0.00028 -0.00020
Cl22 0.00067 0.00089 0.00016
Cl23 0.00064 -0.00058 -0.00016
Cl24 -0.00018 -0.00035 0.00203
Cl25 0.00023 -0.00086 0.00175
Cl26 0.00004 -0.00030 0.00049
Cl27 -0.00007 0.00044 -0.00035
Cl28 -0.00099 0.00237 0.00153
Cl29 0.00162 -0.00008 -0.00008
Cl30 0.00017 -0.00037 -0.00017
Cl31 -0.00137 -0.00010 -0.00176
Cl32 -0.00116 -0.00102 -0.00019
Cl33 -0.00199 0.00005 0.00019
Cl34 0.00031 0.00053 0.00066
Cl35 -0.00053 -0.00124 -0.00119
Cl36 -0.00046 -0.00123 0.00006
Br1 0.03557 -0.02525 0.04647
Br2 -0.00053 0.00034 0.00100
Br3 0.00118 -0.00313 0.00353
Br4 -0.00120 0.00011 -0.00115
Br5 0.00124 -0.00100 0.00066
Br6 0.00045 -0.00019 -0.00052
Br7 -0.00112 0.00012 0.00051
Br8 0.03665 -0.02939 -0.04945

Ti1 moved by -0.01500 0.00001 -0.00001
Na1 -0.00151 -0.00027 0.00085
Na2 -0.00056 0.00024 0.00055
Al1 -0.00003 -0.00053 0.00068
Al2 -0.00138 0.00107 0.00029
Al3 0.00013 0.00018 -0.00025
Al4 -0.00025 -0.00019 -0.00179
Al5 -0.00174 -0.00001 0.00125
Al6 0.00353 -0.00100 -0.00062
Ti1 0.33123 0.01295 0.00156
Ti2 -0.00556 0.00146 -0.00101
Ti3 -0.00125 0.00110 0.00004
Ti4 0.00160 0.00011 -0.00017
Ti5 -0.00371 -0.00106 -0.00023
Ti6 -0.00341 0.00143 0.00328
Cl1 0.00095 -0.00038 -0.00001
Cl2 -0.00142 0.00110 0.00095
Cl3 -0.03723 -0.06218 0.00033
Cl4 -0.00053 -0.00068 -0.00083
Cl5 -0.00036 0.00050 0.00027
Cl6 -0.00042 -0.00010 0.00012
Cl7 -0.00169 -0.00199 -0.00217
Cl8 0.00027 0.00181 0.00144
Cl9 -0.00218 0.00252 0.00117
Cl10 0.00331 -0.00102 0.00107
Cl11 -0.21989 -0.00494 -0.00516
Cl12 -0.00011 0.00089 -0.00178
Cl13 0.00099 0.00010 0.00041
Cl14 0.00188 0.00107 -0.00186
Cl15 0.00021 0.00022 -0.00013
Cl16 0.00043 0.00041 0.00010
Cl17 0.00183 -0.00288 -0.00164
Cl18 0.00079 0.00004 0.00002
Cl19 0.00177 0.00027 -0.00003
Cl20 0.00060 0.00025 0.00073
Cl21 -0.00027 0.00026 0.00016
Cl22 0.00009 -0.00023 0.00009
Cl23 0.00012 -0.00019 0.00008
Cl24 0.00009 -0.00015 0.00156
Cl25 0.00020 -0.00033 -0.00002
Cl26 -0.00010 -0.00032 0.00036
Cl27 0.00045 0.00085 -0.00003
Cl28 0.00038 0.00064 0.00077
Cl29 -0.00115 -0.00005 0.00000
Cl30 0.00038 0.00018 0.00054
Cl31 -0.00025 -0.00065 -0.00030
Cl32 -0.00040 0.00052 -0.00015
Cl33 0.00150 -0.00030 -0.00236
Cl34 0.00100 0.00001 -0.00042
Cl35 0.00023 -0.00084 -0.00086
Cl36 -0.00201 -0.00106 -0.00062
Br1 -0.03363 0.02597 -0.04707
Br2 0.00049 -0.00067 -0.00017
Br3 0.00106 -0.00259 0.00260
Br4 -0.00034 -0.00066 0.00015
Br5 0.00042 0.00007 0.00015
Br6 -0.00037 -0.00086 -0.00135
Br7 0.00240 0.00077 0.00059
Br8 -0.03659 0.02914 0.04877

Ti1 moved by -0.00061 0.01499 0.00000
Na1 -0.00126 0.00020 0.00081
Na2 -0.00043 -0.00032 0.00044
Al1 0.00000 0.00047 0.00065
Al2 0.00008 -0.00292 -0.00189
Al3 -0.00021 0.00095 -0.00048
Al4 0.00176 -0.00271 -0.00069
Al5 -0.00150 0.00138 0.00134
Al6 0.00212 -0.00055 0.00083
Ti1 0.00528 -0.32933 -0.00037
Ti2 -0.00108 -0.00114 -0.00358
Ti3 0.00305 0.00535 -0.00232
Ti4 -0.00092 0.01074 -0.00009
Ti5 0.00175 0.00286 0.00123
Ti6 -0.00364 -0.00211 0.00372
Cl1 0.00024 0.00024 0.00034
Cl2 -0.00076 0.00074 -0.00006
Cl3 0.05922 0.20057 -0.00012
Cl4 -0.00049 -0.00088 -0.00067
Cl5 -0.00039 0.00027 0.00043
Cl6 -0.00038 0.00012 -0.00043
Cl7 -0.00267 -0.00352 -0.00332
Cl8 0.00013 0.00156 0.00136
Cl9 -0.00256 0.00274 0.00151
Cl10 0.00245 0.00026 0.00020
Cl11 -0.00545 0.01685 -0.00091
Cl12 -0.00008 0.00076 -0.00181
Cl13 0.00000 0.00176 0.00028
Cl14 -0.00102 -0.00014 -0.00022
Cl15 0.00099 -0.00238 -0.00211
Cl16 -0.00082 0.00315 0.00167
Cl17 0.00182 -0.00334 -0.00179
Cl18 0.00076 -0.00041 0.00000
Cl19 0.00169 -0.00006 -0.00006
Cl20 0.00152 -0.00231 0.00269
Cl21 -0.00013 -0.00015 0.00003
Cl22 -0.00125 -0.00466 0.00009
Cl23 0.00028 -0.00033 -0.00022
Cl24 -0.00019 0.00018 0.00200
Cl25 -0.00017 0.00007 -0.00063
Cl26 0.00003 -0.00064 0.00055
Cl27 0.00009 0.00117 -0.00021
Cl28 0.00009 0.00113 0.00071
Cl29 0.00048 -0.00052 -0.00006
Cl30 -0.00045 0.00143 -0.00067
Cl31 -0.00065 -0.00036 -0.00125
Cl32 -0.00147 -0.00245 -0.00014
Cl33 0.00236 0.00169 -0.00293
Cl34 0.00092 -0.00037 -0.00049
Cl35 -0.00021 0.00029 -0.00033
Cl36 -0.00133 0.00008 -0.00051
Br1 -0.02687 0.05271 -0.06831
Br2 -0.00101 0.00035 0.00165
Br3 0.00142 -0.00334 0.00373
Br4 -0.00023 -0.00112 0.00103
Br5 0.00049 -0.00063 0.00011
Br6 0.00055 0.00000 -0.00020
Br7 -0.00028 0.00148 0.00089
Br8 -0.03164 0.05519 0.06848

Ti1 moved by 0.00061 -0.01499 0.00000
Na1 -0.00136 -0.00079 0.00074
Na2 0.00013 0.00102 0.00059
Al1 0.00180 -0.00277 0.00181
Al2 -0.00109 0.00579 -0.00021
Al3 -0.00079 -0.00079 0.00018
Al4 -0.00103 0.00346 -0.00147
Al5 -0.00074 -0.00241 -0.00015
Al6 0.00011 0.00087 -0.00037
Ti1 0.00386 0.34318 0.00130
Ti2 0.00098 0.00230 0.00312
Ti3 -0.00071 -0.00086 -0.00050
Ti4 0.00018 -0.01030 -0.00017
Ti5 -0.00140 -0.00206 -0.00011
Ti6 0.00259 0.00313 -0.00345
Cl1 0.00065 -0.00109 -0.00011
Cl2 0.00049 -0.00063 0.00008
Cl3 -0.06417 -0.21314 0.00089
Cl4 -0.00027 -0.00035 -0.00101
Cl5 -0.00048 0.00102 0.00000
Cl6 0.00002 -0.00055 -0.00014
Cl7 -0.00116 -0.00115 -0.00160
Cl8 -0.00011 0.00212 0.00127
Cl9 -0.00275 0.00315 0.00161
Cl10 -0.00160 -0.00105 0.00092
Cl11 0.00339 -0.01688 -0.00035
Cl12 -0.00115 0.00195 -0.00272
Cl13 0.00043 -0.00270 -0.00031
Cl14 0.00149 0.00108 -0.00205
Cl15 -0.00048 0.00202 0.00170
Cl16 0.00110 -0.00296 -0.00025
Cl17 0.00119 -0.00197 -0.00149
Cl18 0.00137 0.00104 0.00022
Cl19 0.00120 0.00077 0.00012
Cl20 -0.00021 0.00211 -0.00114
Cl21 -0.00004 0.00068 -0.00007
Cl22 0.00199 0.00530 0.00016
Cl23 0.00047 -0.00044 0.00015
Cl24 0.00010 -0.00068 0.00158
Cl25 0.00060 -0.00125 0.00234
Cl26 -0.00009 0.00002 0.00030
Cl27 0.00031 0.00012 -0.00017
Cl28 -0.00068 0.00184 0.00157
Cl29 -0.00006 0.00040 -0.00002
Cl30 0.00101 -0.00163 0.00106
Cl31 -0.00097 -0.00039 -0.00080
Cl32 -0.00007 0.00199 -0.00019
Cl33 -0.00288 -0.00199 0.00078
Cl34 0.00040 0.00090 0.00071
Cl35 -0.00008 -0.00238 -0.00172
Cl36 -0.00116 -0.00238 -0.00005
Br1 0.02710 -0.05239 0.06634
Br2 0.00099 -0.00070 -0.00086
Br3 0.00082 -0.00238 0.00240
Br4 -0.00130 0.00055 -0.00201
Br5 0.00116 -0.00026 0.00076
Br6 -0.00047 -0.00112 -0.00173
Br7 0.00156 -0.00055 0.00022
Br8 0.02987 -0.05580 -0.06778

Ti1 moved by -0.00103 -0.00150 0.01489
Na1 -0.00123 -0.00024 0.00193
Na2 0.00015 0.00005 0.00225
Al1 0.00203 -0.00280 0.00519
Al2 -0.00194 0.00032 0.00587
Al3 -0.00013 -0.00038 0.00157
Al4 -0.00017 0.00121 0.00438
Al5 -0.00174 0.00018 0.00402
Al6 0.00247 0.00102 0.00516
Ti1 0.02775 0.02893 -0.29506
Ti2 0.00042 -0.00244 -0.00174
Ti3 -0.00047 -0.00097 -0.00159
Ti4 -0.00015 -0.00076 -0.00198
Ti5 0.00052 0.00110 -0.00266
Ti6 -0.00141 0.00298 0.00136
Cl1 0.00138 -0.00016 -0.00112
Cl2 -0.00049 -0.00033 -0.00195
Cl3 -0.00892 -0.02550 0.01703
Cl4 -0.00052 -0.00039 -0.00135
Cl5 -0.00019 0.00156 -0.00167
Cl6 -0.00070 0.00032 -0.00228
Cl7 -0.00103 -0.00130 -0.00139
Cl8 -0.00054 0.00168 0.00009
Cl9 -0.00320 0.00363 0.00217
Cl10 0.00007 -0.00066 0.00088
Cl11 -0.01297 -0.00193 0.01629
Cl12 -0.00171 0.00255 -0.00403
Cl13 0.00070 0.00161 0.00018
Cl14 0.00178 0.00098 -0.00209
Cl15 -0.00009 0.00036 0.00087
Cl16 0.00093 0.00021 -0.00178
Cl17 0.00137 -0.00244 -0.00230
Cl18 0.00093 0.00004 -0.00032
Cl19 0.00185 0.00028 -0.00061
Cl20 0.00079 -0.00021 0.00146
Cl21 -0.00005 0.00016 -0.00051
Cl22 0.00052 0.00071 0.00014
Cl23 0.00001 -0.00109 -0.00092
Cl24 0.00055 0.00099 -0.00116
Cl25 0.00021 -0.00045 0.00008
Cl26 -0.00028 -0.00003 -0.00056
Cl27 -0.00021 0.00010 -0.00158
Cl28 0.00046 0.00058 0.00103
Cl29 0.00006 -0.00004 0.00020
Cl30 -0.00016 -0.00048 -0.00187
Cl31 0.00018 -0.00131 0.00015
Cl32 -0.00092 -0.00096 -0.00005
Cl33 -0.00015 -0.00049 -0.00089
Cl34 0.00132 -0.00049 -0.00154
Cl35 -0.00030 -0.00189 -0.00272
Cl36 -0.00162 -0.00101 -0.00135
Br1 0.04582 -0.06607 0.13535
Br2 -0.00052 0.00049 0.00193
Br3 0.00077 -0.00226 0.00215
Br4 -0.00089 -0.00007 -0.00075
Br5 0.00126 0.00025 0.00268
Br6 0.00014 -0.00146 -0.00185
Br7 -0.00027 0.00133 0.00065
Br8 -0.05142 0.06496 0.12454

Ti1 moved by 0.00103 0.00150 -0.01489
Na1 -0.00139 -0.00035 -0.00037
Na2 -0.00046 0.00064 -0.00123
Al1 -0.00024 0.00054 -0.00273
Al2 0.00092 0.00249 -0.00795
Al3 -0.00085 0.00052 -0.00188
Al4 0.00091 -0.00051 -0.00656
Al5 -0.00050 -0.00119 -0.00285
Al6 -0.00022 -0.00066 -0.00468
Ti1 -0.01938 -0.03861 0.29843
Ti2 -0.00053 0.00354 0.00120
Ti3 0.00281 0.00549 -0.00120
Ti4 -0.00063 0.00129 0.00171
Ti5 -0.00020 -0.00025 0.00378
Ti6 0.00032 -0.00204 -0.00103
Cl1 -0.00048 -0.00069 0.00136
Cl2 0.00021 0.00044 0.00195
Cl3 0.00929 0.02703 -0.01667
Cl4 -0.00025 -0.00084 -0.00033
Cl5 -0.00069 -0.00028 0.00212
Cl6 0.00033 -0.00075 0.00170
Cl7 -0.00281 -0.00338 -0.00355
Cl8 0.00055 0.00200 0.00254
Cl9 -0.00210 0.00224 0.00094
Cl10 0.00082 -0.00012 0.00024
Cl11 0.01081 0.00246 -0.01751
Cl12 0.00049 0.00014 -0.00049
Cl13 -0.00028 -0.00250 -0.00020
Cl14 -0.00132 -0.00006 -0.00017
Cl15 0.00061 -0.00076 -0.00129
Cl16 -0.00065 0.00002 0.00321
Cl17 0.00164 -0.00288 -0.00099
Cl18 0.00120 0.00058 0.00054
Cl19 0.00105 0.00042 0.00068
Cl20 0.00054 -0.00004 0.00010
Cl21 -0.00012 0.00038 0.00049
Cl22 0.00022 -0.00011 0.00011
Cl23 0.00073 0.00030 0.00084
Cl24 -0.00063 -0.00148 0.00473
Cl25 0.00020 -0.00072 0.00161
Cl26 0.00022 -0.00060 0.00141
Cl27 0.00061 0.00120 0.00121
Cl28 -0.00105 0.00240 0.00126
Cl29 0.00038 -0.00009 -0.00028
Cl30 0.00071 0.00030 0.00225
Cl31 -0.00178 0.00054 -0.00217
Cl32 -0.00063 0.00049 -0.00028
Cl33 -0.00031 0.00022 -0.00130
Cl34 0.00000 0.00101 0.00177
Cl35 0.00002 -0.00018 0.00069
Cl36 -0.00087 -0.00127 0.00077
Br1 -0.04822 0.07107 -0.14203
Br2 0.00046 -0.00084 -0.00110
Br3 0.00147 -0.00346 0.00398
Br4 -0.00063 -0.00050 -0.00021
Br5 0.00043 -0.00115 -0.00184
Br6 -0.00006 0.00035 -0.00006
Br7 0.00157 -0.00040 0.00046
Br8 0.04781 -0.06142 -0.12116

Ti2 moved by 0.01500 -0.00001 0.00001
Na1 -0.00171 -0.00035 0.00071
Na2 -0.00125 0.00040 0.00040
Al1 0.00127 -0.00123 0.00135
Al2 0.00196 0.00199 -0.00069
Al3 -0.00021 0.00242 -0.00299
Al4 0.00140 0.00102 -0.00046
Al5 0.00063 -0.00031 0.00058
Al6 0.00266 -0.00092 -0.00195
Ti1 0.00577 -0.00040 0.00138
Ti2 -0.33516 -0.00825 -0.00236
Ti3 -0.00031 0.00140 -0.00207
Ti4 0.00433 0.00228 0.00120
Ti5 -0.00171 0.00014 0.00065
Ti6 -0.00553 0.00054 -0.00042
Cl1 -0.00049 -0.00071 -0.00026
Cl2 -0.00094 0.00055 0.00140
Cl3 -0.00059 -0.00036 -0.00008
Cl4 0.00060 -0.00168 0.00025
Cl5 -0.00067 0.00063 0.00019
Cl6 -0.00021 -0.00020 0.00039
Cl7 -0.00115 -0.00158 -0.00177
Cl8 -0.00006 0.00185 0.00122
Cl9 -0.00271 0.00305 0.00167
Cl10 0.22188 0.00680 -0.00151
Cl11 -0.00339 0.00074 -0.00119
Cl12 -0.00071 0.00140 -0.00234
Cl13 0.03588 0.05980 -0.00029
Cl14 0.00082 0.00068 -0.00149
Cl15 -0.00028 -0.00076 -0.00008
Cl16 -0.00043 0.00023 0.00111
Cl17 0.00141 -0.00261 -0.00169
Cl18 0.00014 -0.00028 0.00023
Cl19 0.00066 0.00062 -0.00017
Cl20 0.00000 0.00020 -0.00012
Cl21 0.00092 -0.00007 0.00144
Cl22 -0.00004 -0.00063 0.00010
Cl23 0.00031 0.00024 0.00031
Cl24 -0.00040 -0.00033 0.00180
Cl25 0.00043 -0.00069 0.00117
Cl26 0.00023 -0.00084 0.00125
Cl27 -0.00025 0.00020 -0.00084
Cl28 0.00042 0.00062 0.00169
Cl29 -0.00184 -0.00090 -0.00041
Cl30 -0.00001 -0.00009 -0.00007
Cl31 -0.00075 -0.00064 -0.00099
Cl32 -0.00038 0.00055 -0.00020
Cl33 0.00307 0.00057 -0.00210
Cl34 0.00032 0.00029 0.00025
Cl35 -0.00020 -0.00123 -0.00121
Cl36 -0.00204 -0.00139 -0.00016
Br1 0.00025 0.00045 -0.00044
Br2 0.03592 -0.02855 -0.04859
Br3 0.00126 -0.00304 0.00335
Br4 0.03817 -0.03139 0.05227
Br5 0.00087 -0.00070 0.00036
Br6 0.00075 -0.00004 -0.00026
Br7 0.00188 0.00045 0.00056
Br8 -0.00078 0.00006 -0.00021

Ti2 moved by -0.01500 0.00001 -0.00001
Na1 -0.00090 -0.00024 0.00084
Na2 0.00097 0.00029 0.00062
Al1 0.00053 -0.00105 0.00111
Al2 -0.00303 0.00086 -0.00137
Al3 -0.00078 -0.00231 0.00273
Al4 -0.00068 -0.00033 -0.00170
Al5 -0.00290 -0.00072 0.00061
Al6 -0.00044 0.00128 0.00245
Ti1 -0.00528 0.00122 -0.00018
Ti2 0.35324 0.01060 0.00152
Ti3 0.00268 0.00312 -0.00072
Ti4 -0.00515 -0.00186 -0.00152
Ti5 0.00207 0.00071 0.00047
Ti6 0.00454 0.00041 0.00071
Cl1 0.00142 -0.00014 0.00050
Cl2 0.00068 -0.00046 -0.00141
Cl3 0.00093 0.00083 0.00083
Cl4 -0.00137 0.00047 -0.00197
Cl5 -0.00019 0.00065 0.00024
Cl6 -0.00016 -0.00023 -0.00097
Cl7 -0.00270 -0.00311 -0.00318
Cl8 0.00007 0.00182 0.00140
Cl9 -0.00260 0.00283 0.00144
Cl10 -0.23720 -0.00829 0.00276
Cl11 0.00241 -0.00051 -0.00004
Cl12 -0.00051 0.00130 -0.00220
Cl13 -0.03638 -0.05993 0.00026
Cl14 -0.00035 0.00025 -0.00077
Cl15 0.00080 0.00042 -0.00030
Cl16 0.00073 -0.00005 0.00029
Cl17 0.00160 -0.00270 -0.00159
Cl18 0.00200 0.00091 -0.00002
Cl19 0.00225 0.00007 0.00024
Cl20 0.00133 -0.00044 0.00170
Cl21 -0.00110 0.00063 -0.00151
Cl22 0.00080 0.00130 0.00015
Cl23 0.00043 -0.00103 -0.00039
Cl24 0.00032 -0.00015 0.00176
Cl25 -0.00002 -0.00049 0.00053
Cl26 -0.00030 0.00022 -0.00042
Cl27 0.00065 0.00111 0.00048
Cl28 -0.00104 0.00238 0.00058
Cl29 0.00230 0.00080 0.00035
Cl30 0.00057 -0.00010 0.00044
Cl31 -0.00087 -0.00011 -0.00105
Cl32 -0.00117 -0.00104 -0.00012
Cl33 -0.00359 -0.00086 -0.00004
Cl34 0.00101 0.00024 -0.00003
Cl35 -0.00008 -0.00084 -0.00083
Cl36 -0.00044 -0.00090 -0.00041
Br1 0.00100 -0.00019 0.00064
Br2 -0.03656 0.02762 0.04842
Br3 0.00097 -0.00268 0.00277
Br4 -0.04023 0.03011 -0.05207
Br5 0.00080 -0.00018 0.00048
Br6 -0.00069 -0.00107 -0.00166
Br7 -0.00060 0.00049 0.00056
Br8 0.00025 -0.00096 -0.00155

Ti2 moved by -0.00061 0.01499 0.00000
Na1 -0.00114 0.00049 0.00079
Na2 -0.00012 -0.00112 0.00052
Al1 0.00101 0.00016 0.00148
Al2 0.00147 -0.00167 0.00077
Al3 0.00082 -0.00115 -0.00251
Al4 -0.00081 -0.00208 -0.00188
Al5 -0.00208 0.00165 0.00049
Al6 0.00038 0.00291 0.00401
Ti1 -0.00091 -0.00140 -0.00270
Ti2 0.00007 -0.34183 0.00375
Ti3 0.00204 0.00493 -0.00097
Ti4 0.00094 0.00284 0.00077
Ti5 0.00004 0.01029 0.00064
Ti6 -0.00046 -0.00573 0.00076
Cl1 -0.00043 0.00161 -0.00065
Cl2 0.00046 -0.00122 -0.00232
Cl3 -0.00001 0.00256 0.00069
Cl4 -0.00116 0.00058 -0.00022
Cl5 -0.00037 0.00015 0.00063
Cl6 -0.00028 -0.00015 -0.00144
Cl7 -0.00276 -0.00345 -0.00321
Cl8 -0.00018 0.00130 0.00102
Cl9 -0.00222 0.00236 0.00138
Cl10 -0.00065 0.01694 0.00046
Cl11 0.00150 0.00077 -0.00095
Cl12 -0.00052 0.00100 -0.00221
Cl13 0.06147 0.21392 -0.00146
Cl14 -0.00031 -0.00007 -0.00061
Cl15 0.00060 -0.00055 -0.00093
Cl16 0.00031 0.00203 0.00015
Cl17 0.00164 -0.00313 -0.00178
Cl18 0.00094 0.00001 0.00019
Cl19 0.00187 -0.00013 0.00008
Cl20 0.00085 -0.00008 0.00059
Cl21 -0.00102 0.00056 0.00097
Cl22 -0.00021 -0.00181 0.00011
Cl23 0.00023 -0.00185 -0.00064
Cl24 -0.00011 0.00058 0.00091
Cl25 0.00024 -0.00043 0.00100
Cl26 0.00002 -0.00046 0.00112
Cl27 0.00092 0.00188 0.00106
Cl28 -0.00162 0.00314 0.00055
Cl29 -0.00093 0.00049 0.00020
Cl30 0.00050 0.00029 0.00041
Cl31 0.00004 -0.00236 0.00072
Cl32 -0.00258 -0.00516 -0.00014
Cl33 -0.00029 0.00054 -0.00203
Cl34 0.00083 -0.00052 -0.00027
Cl35 -0.00027 -0.00027 -0.00091
Cl36 -0.00085 -0.00108 -0.00071
Br1 0.00109 -0.00069 0.00160
Br2 -0.02929 0.05266 0.06562
Br3 0.00116 -0.00294 0.00306
Br4 -0.03249 0.05359 -0.06732
Br5 0.00160 -0.00220 -0.00137
Br6 0.00160 0.00309 -0.00038
Br7 0.00077 0.00026 0.00058
Br8 -0.00132 -0.00002 0.00040

Ti2 moved by 0.00061 -0.01499 0.00000
Na1 -0.00148 -0.00107 0.00076
Na2 -0.00019 0.00179 0.00051
Al1 0.00080 -0.00243 0.00099
Al2 -0.00242 0.00444 -0.00289
Al3 -0.00182 0.00135 0.00221
Al4 0.00155 0.00277 -0.00029
Al5 -0.00015 -0.00263 0.00070
Al6 0.00185 -0.00256 -0.00350
Ti1 0.00144 0.00206 0.00388
Ti2 -0.00869 0.32959 -0.00409
Ti3 0.00028 -0.00041 -0.00185
Ti4 -0.00173 -0.00231 -0.00102
Ti5 0.00025 -0.00941 0.00049
Ti6 -0.00066 0.00659 -0.00047
Cl1 0.00129 -0.00245 0.00086
Cl2 -0.00072 0.00131 0.00230
Cl3 0.00034 -0.00199 0.00005
Cl4 0.00039 -0.00183 -0.00145
Cl5 -0.00050 0.00113 -0.00020
Cl6 -0.00009 -0.00028 0.00086
Cl7 -0.00107 -0.00122 -0.00171
Cl8 0.00019 0.00237 0.00160
Cl9 -0.00309 0.00351 0.00173
Cl10 0.00260 -0.01736 0.00065
Cl11 -0.00247 -0.00050 -0.00030
Cl12 -0.00071 0.00170 -0.00232
Cl13 -0.05596 -0.20151 0.00124
Cl14 0.00079 0.00100 -0.00165
Cl15 -0.00008 0.00015 0.00049
Cl16 -0.00006 -0.00179 0.00132
Cl17 0.00137 -0.00219 -0.00151
Cl18 0.00118 0.00060 0.00002
Cl19 0.00102 0.00084 -0.00002
Cl20 0.00048 -0.00016 0.00097
Cl21 0.00086 -0.00005 -0.00103
Cl22 0.00095 0.00243 0.00014
Cl23 0.00051 0.00107 0.00056
Cl24 0.00001 -0.00106 0.00266
Cl25 0.00018 -0.00075 0.00071
Cl26 -0.00008 -0.00017 -0.00027
Cl27 -0.00052 -0.00057 -0.00142
Cl28 0.00101 -0.00014 0.00173
Cl29 0.00139 -0.00063 -0.00028
Cl30 0.00005 -0.00047 -0.00003
Cl31 -0.00164 0.00158 -0.00275
Cl32 0.00103 0.00470 -0.00019
Cl33 -0.00016 -0.00080 -0.00018
Cl34 0.00049 0.00104 0.00049
Cl35 -0.00002 -0.00180 -0.00114
Cl36 -0.00164 -0.00120 0.00014
Br1 0.00016 0.00097 -0.00141
Br2 0.03036 -0.05311 -0.06703
Br3 0.00108 -0.00278 0.00307
Br4 0.03219 -0.05430 0.06863
Br5 0.00007 0.00127 0.00221
Br6 -0.00150 -0.00415 -0.00148
Br7 0.00056 0.00067 0.00053
Br8 0.00076 -0.00085 -0.00211

Ti2 moved by -0.00103 -0.00150 0.01489
Na1 -0.00158 -0.00090 0.00211
Na2 -0.00082 0.00119 0.00353
Al1 0.00054 -0.00130 0.00381
Al2 0.00236 0.00434 0.00135
Al3 -0.00223 -0.00300 0.00318
Al4 0.00134 0.00134 0.00395
Al5 0.00103 -0.00399 0.00107
Al6 0.00136 0.00082 0.00176
Ti1 0.00075 -0.00270 -0.00085
Ti2 0.01868 0.04381 -0.29733
Ti3 0.00287 0.00429 0.00146
Ti4 -0.00009 0.00088 -0.00451
Ti5 0.00031 -0.00099 -0.00158
Ti6 0.00171 -0.00194 0.00957
Cl1 -0.00079 -0.00157 0.00001
Cl2 0.00004 -0.00052 -0.00049
Cl3 0.00070 0.00237 0.00058
Cl4 0.00082 0.00037 -0.00161
Cl5 -0.00046 0.00153 -0.00104
Cl6 -0.00028 -0.00025 -0.00116
Cl7 -0.00342 -0.00404 -0.00400
Cl8 -0.00014 0.00175 0.00048
Cl9 -0.00213 0.00238 0.00116
Cl10 -0.01714 -0.00298 0.01696
Cl11 -0.00091 -0.00013 -0.00028
Cl12 -0.00080 0.00159 -0.00306
Cl13 -0.00885 -0.02827 0.01650
Cl14 -0.00003 0.00025 -0.00095
Cl15 0.00021 0.00092 0.00266
Cl16 -0.00107 -0.00166 0.00040
Cl17 0.00179 -0.00294 -0.00252
Cl18 0.00119 0.00127 0.00008
Cl19 0.00060 0.00149 -0.00055
Cl20 0.00183 -0.00115 0.00213
Cl21 0.00132 0.00128 -0.00045
Cl22 0.00029 -0.00035 0.00025
Cl23 0.00026 -0.00060 -0.00028
Cl24 -0.00004 0.00013 0.00034
Cl25 -0.00072 0.00090 -0.00267
Cl26 -0.00044 0.00079 -0.00152
Cl27 -0.00080 -0.00037 -0.00257
Cl28 0.00003 0.00121 -0.00028
Cl29 -0.00097 0.00040 0.00032
Cl30 -0.00041 0.00041 -0.00171
Cl31 -0.00062 -0.00052 -0.00019
Cl32 -0.00051 0.00050 -0.00013
Cl33 -0.00038 0.00058 -0.00248
Cl34 0.00032 0.00115 0.00083
Cl35 0.00018 -0.00169 -0.00232
Cl36 -0.00189 -0.00192 -0.00059
Br1 0.00049 0.00039 -0.00023
Br2 -0.04849 0.06035 0.12382
Br3 0.00075 -0.00221 0.00179
Br4 0.05474 -0.07281 0.13410
Br5 0.00039 0.00011 0.00169
Br6 -0.00064 -0.00081 -0.00189
Br7 0.00060 0.00048 0.00066
Br8 -0.00082 0.00034 0.00057

Ti2 moved by 0.00103 0.00150 -0.01489
Na1 -0.00104 0.00031 -0.00056
Na2 0.00052 -0.00048 -0.00250
Al1 0.00127 -0.00099 -0.00134
Al2 -0.00332 -0.00151 -0.00351
Al3 0.00121 0.00311 -0.00350
Al4 -0.00056 -0.00060 -0.00609
Al5 -0.00325 0.00296 0.00010
Al6 0.00088 -0.00049 -0.00132
Ti1 -0.00021 0.00342 0.00210
Ti2 -0.02694 -0.03248 0.29616
Ti3 -0.00055 0.00021 -0.00425
Ti4 -0.00067 -0.00041 0.00427
Ti5 0.00001 0.00178 0.00270
Ti6 -0.00283 0.00292 -0.00933
Cl1 0.00165 0.00071 0.00023
Cl2 -0.00031 0.00063 0.00051
Cl3 -0.00037 -0.00185 0.00015
Cl4 -0.00155 -0.00158 -0.00007
Cl5 -0.00041 -0.00024 0.00147
Cl6 -0.00009 -0.00019 0.00059
Cl7 -0.00041 -0.00062 -0.00093
Cl8 0.00015 0.00192 0.00215
Cl9 -0.00318 0.00349 0.00195
Cl10 0.01909 0.00197 -0.01604
Cl11 -0.00011 0.00040 -0.00097
Cl12 -0.00042 0.00112 -0.00148
Cl13 0.00926 0.02642 -0.01618
Cl14 0.00051 0.00069 -0.00132
Cl15 0.00027 -0.00130 -0.00307
Cl16 0.00132 0.00187 0.00109
Cl17 0.00121 -0.00237 -0.00076
Cl18 0.00095 -0.00064 0.00013
Cl19 0.00228 -0.00078 0.00062
Cl20 -0.00052 0.00093 -0.00059
Cl21 -0.00147 -0.00073 0.00042
Cl22 0.00046 0.00100 0.00000
Cl23 0.00049 -0.00017 0.00021
Cl24 -0.00005 -0.00063 0.00326
Cl25 0.00114 -0.00209 0.00438
Cl26 0.00038 -0.00140 0.00237
Cl27 0.00118 0.00166 0.00217
Cl28 -0.00061 0.00177 0.00259
Cl29 0.00141 -0.00053 -0.00040
Cl30 0.00096 -0.00060 0.00207
Cl31 -0.00099 -0.00023 -0.00186
Cl32 -0.00102 -0.00092 -0.00020
Cl33 -0.00007 -0.00085 0.00030
Cl34 0.00100 -0.00062 -0.00060
Cl35 -0.00047 -0.00040 0.00027
Cl36 -0.00061 -0.00037 0.00003
Br1 0.00074 -0.00011 0.00039
Br2 0.05162 -0.06514 -0.12854
Br3 0.00148 -0.00350 0.00433
Br4 -0.05236 0.06763 -0.12900
Br5 0.00127 -0.00100 -0.00083
Br6 0.00071 -0.00031 0.00000
Br7 0.00071 0.00045 0.00045
Br8 0.00029 -0.00122 -0.00232

Ti3 moved by 0.01500 -0.00001 0.00001
Na1 -0.00528 -0.00021 0.00264
Na2 -0.00063 -0.00012 -0.00023
Al1 0.00918 -0.00232 -0.00073
Al2 0.00017 0.00173 -0.00156
Al3 0.00030 -0.00102 0.00169
Al4 0.00215 -0.00153 -0.00167
Al5 -0.00019 -0.00063 0.00094
Al6 0.00116 0.00230 -0.00038
Ti1 0.00269 0.00233 -0.00067
Ti2 -0.00155 0.00136 0.00145
Ti3 -0.35525 -0.01324 0.01776
Ti4 0.00410 -0.00195 -0.00042
Ti5 -0.00529 0.00007 0.00305
Ti6 -0.00287 -0.00023 -0.00015
Cl1 0.00011 -0.00044 0.00031
Cl2 -0.00010 -0.00021 0.00015
Cl3 -0.00018 -0.00080 0.00043
Cl4 -0.00033 0.00015 -0.00104
Cl5 -0.00130 0.00062 0.00050
Cl6 0.00043 -0.00113 0.00058
Cl7 0.07087 0.06995 0.06088
Cl8 -0.00118 0.00148 0.00232
Cl9 0.10326 -0.09112 -0.04991
Cl10 0.00148 -0.00035 0.00061
Cl11 -0.00202 -0.00055 -0.00032
Cl12 -0.00377 0.00281 -0.00314
Cl13 0.00014 -0.00088 -0.00006
Cl14 0.13425 0.07042 -0.08034
Cl15 -0.00012 0.00007 0.00023
Cl16 -0.00003 0.00010 0.00091
Cl17 -0.00001 -0.00287 0.00067
Cl18 0.00068 0.00035 -0.00005
Cl19 0.00117 0.00033 0.00014
Cl20 -0.00040 0.00067 -0.00025
Cl21 -0.00009 0.00034 -0.00046
Cl22 -0.00032 0.00089 0.00048
Cl23 0.00026 -0.00157 -0.00070
Cl24 -0.00053 -0.00031 0.00227
Cl25 0.00052 -0.00067 0.00112
Cl26 -0.00067 0.00090 -0.00133
Cl27 0.00022 0.00120 0.00024
Cl28 0.00015 0.00134 0.00113
Cl29 -0.00148 0.00051 0.00079
Cl30 -0.00022 0.00027 -0.00008
Cl31 -0.00078 -0.00036 -0.00138
Cl32 -0.00049 0.00110 -0.00097
Cl33 0.00066 0.00025 -0.00154
Cl34 0.00050 0.00029 0.00004
Cl35 -0.00106 0.00019 -0.00078
Cl36 -0.00138 -0.00154 -0.00017
Br1 0.00072 -0.00030 0.00053
Br2 0.00068 -0.00063 -0.00093
Br3 0.04611 -0.03592 0.04997
Br4 -0.00094 -0.00009 -0.00086
Br5 0.00226 -0.00139 -0.00219
Br6 0.00065 0.00006 -0.00033
Br7 0.00420 0.00046 0.00101
Br8 -0.00056 -0.00022 -0.00026

Ti3 moved by -0.01500 0.00001 -0.00001
Na1 0.00262 -0.00039 -0.00108
Na2 0.00032 0.00082 0.00126
Al1 -0.00736 0.00003 0.00313
Al2 -0.00117 0.00108 -0.00055
Al3 -0.00128 0.00117 -0.00197
Al4 -0.00140 0.00225 -0.00049
Al5 -0.00204 -0.00038 0.00024
Al6 0.00108 -0.00195 0.00085
Ti1 -0.00216 -0.00162 0.00190
Ti2 0.00144 -0.00028 -0.00195
Ti3 0.35982 0.02383 -0.02404
Ti4 -0.00491 0.00245 0.00017
Ti5 0.00562 0.00083 -0.00190
Ti6 0.00179 0.00116 0.00042
Cl1 0.00078 -0.00041 -0.00007
Cl2 -0.00017 0.00032 -0.00015
Cl3 0.00053 0.00134 0.00031
Cl4 -0.00043 -0.00138 -0.00065
Cl5 0.00041 0.00065 -0.00006
Cl6 -0.00080 0.00070 -0.00116
Cl7 -0.07394 -0.07215 -0.06345
Cl8 0.00120 0.00220 0.00032
Cl9 -0.10574 0.09221 0.05054
Cl10 -0.00060 -0.00043 0.00050
Cl11 0.00102 0.00083 -0.00093
Cl12 0.00253 -0.00012 -0.00136
Cl13 0.00028 -0.00001 0.00003
Cl14 -0.13937 -0.07404 0.08310
Cl15 0.00064 -0.00046 -0.00066
Cl16 0.00029 0.00012 0.00055
Cl17 0.00298 -0.00247 -0.00389
Cl18 0.00144 0.00026 0.00026
Cl19 0.00172 0.00038 -0.00007
Cl20 0.00173 -0.00091 0.00181
Cl21 -0.00008 0.00020 0.00042
Cl22 0.00108 -0.00026 -0.00024
Cl23 0.00048 0.00079 0.00061
Cl24 0.00044 -0.00018 0.00131
Cl25 -0.00010 -0.00051 0.00059
Cl26 0.00060 -0.00152 0.00217
Cl27 0.00017 0.00009 -0.00061
Cl28 -0.00075 0.00166 0.00116
Cl29 0.00194 -0.00066 -0.00089
Cl30 0.00077 -0.00046 0.00045
Cl31 -0.00083 -0.00040 -0.00067
Cl32 -0.00106 -0.00160 0.00064
Cl33 -0.00113 -0.00053 -0.00064
Cl34 0.00082 0.00024 0.00018
Cl35 0.00077 -0.00228 -0.00126
Cl36 -0.00111 -0.00075 -0.00040
Br1 0.00052 0.00060 -0.00036
Br2 -0.00073 0.00028 0.00175
Br3 -0.04400 0.03101 -0.04518
Br4 -0.00059 -0.00048 -0.00012
Br5 -0.00059 0.00050 0.00295
Br6 -0.00057 -0.00115 -0.00158
Br7 -0.00290 0.00047 0.00009
Br8 0.00002 -0.00066 -0.00147

Ti3 moved by -0.00061 0.01499 0.00000
Na1 0.00139 -0.00062 -0.00296
Na2 0.00009 0.00154 0.00144
Al1 -0.00087 -0.01069 0.00255
Al2 -0.00075 0.00173 -0.00027
Al3 -0.00099 0.00168 -0.00192
Al4 -0.00103 0.00416 -0.00022
Al5 -0.00124 -0.00044 -0.00098
Al6 0.00165 -0.00342 0.00217
Ti1 0.00134 0.00344 -0.00221
Ti2 -0.00086 0.00315 0.00196
Ti3 -0.00596 -0.33954 -0.03312
Ti4 -0.00192 -0.00257 0.00241
Ti5 -0.00007 -0.00674 -0.00312
Ti6 -0.00108 0.00855 0.00129
Cl1 0.00065 -0.00053 -0.00014
Cl2 -0.00014 0.00031 -0.00047
Cl3 -0.00041 -0.00168 0.00044
Cl4 -0.00046 -0.00167 -0.00077
Cl5 -0.00029 0.00110 0.00072
Cl6 -0.00089 0.00116 -0.00216
Cl7 0.06760 0.10346 0.07943
Cl8 0.00072 0.00412 0.00055
Cl9 -0.09565 0.12271 0.05656
Cl10 0.00102 -0.00051 0.00058
Cl11 -0.00099 -0.00014 -0.00048
Cl12 0.00143 0.00428 -0.00364
Cl13 -0.00022 -0.00207 -0.00003
Cl14 0.06834 0.05962 -0.04469
Cl15 0.00063 -0.00073 -0.00123
Cl16 0.00024 -0.00018 0.00045
Cl17 -0.00102 0.00099 -0.00008
Cl18 0.00122 0.00019 0.00033
Cl19 0.00146 0.00042 0.00035
Cl20 -0.00027 0.00024 -0.00049
Cl21 -0.00010 0.00019 0.00038
Cl22 0.00027 0.00290 0.00003
Cl23 0.00052 0.00162 0.00085
Cl24 0.00024 -0.00037 0.00137
Cl25 0.00061 -0.00162 0.00185
Cl26 0.00055 -0.00125 0.00168
Cl27 -0.00007 -0.00058 -0.00084
Cl28 0.00220 -0.00178 0.00002
Cl29 0.00231 0.00053 -0.00008
Cl30 0.00071 -0.00113 0.00051
Cl31 -0.00063 -0.00049 -0.00019
Cl32 0.00043 0.00396 -0.00095
Cl33 -0.00103 -0.00091 -0.00052
Cl34 0.00058 0.00058 0.00064
Cl35 0.00075 -0.00284 -0.00146
Cl36 -0.00140 -0.00091 -0.00052
Br1 0.00100 -0.00081 0.00188
Br2 0.00089 -0.00082 -0.00119
Br3 -0.03773 0.05295 -0.05775
Br4 -0.00092 -0.00011 -0.00085
Br5 -0.00049 0.00214 0.00470
Br6 -0.00158 -0.00291 -0.00282
Br7 0.00088 0.00047 0.00099
Br8 -0.00059 -0.00011 -0.00012

Ti3 moved by 0.00061 -0.01499 0.00000
Na1 -0.00403 0.00003 0.00452
Na2 -0.00039 -0.00085 -0.00042
Al1 0.00269 0.00838 -0.00008
Al2 -0.00025 0.00109 -0.00185
Al3 0.00000 -0.00154 0.00163
Al4 0.00179 -0.00345 -0.00194
Al5 -0.00099 -0.00059 0.00217
Al6 0.00058 0.00378 -0.00172
Ti1 -0.00080 -0.00270 0.00339
Ti2 0.00074 -0.00205 -0.00243
Ti3 0.00221 0.34495 0.03106
Ti4 0.00111 0.00301 -0.00268
Ti5 0.00034 0.00763 0.00428
Ti6 -0.00002 -0.00760 -0.00102
Cl1 0.00024 -0.00032 0.00038
Cl2 -0.00012 -0.00020 0.00048
Cl3 0.00075 0.00220 0.00030
Cl4 -0.00030 0.00044 -0.00091
Cl5 -0.00058 0.00018 -0.00029
Cl6 0.00053 -0.00160 0.00161
Cl7 -0.06786 -0.10537 -0.08051
Cl8 -0.00072 -0.00044 0.00207
Cl9 0.09589 -0.12104 -0.05673
Cl10 -0.00012 -0.00027 0.00054
Cl11 -0.00001 0.00040 -0.00076
Cl12 -0.00266 -0.00156 -0.00090
Cl13 0.00064 0.00117 0.00000
Cl14 -0.06968 -0.05879 0.04359
Cl15 -0.00012 0.00034 0.00081
Cl16 0.00003 0.00040 0.00102
Cl17 0.00399 -0.00629 -0.00318
Cl18 0.00091 0.00043 -0.00011
Cl19 0.00143 0.00029 -0.00029
Cl20 0.00159 -0.00047 0.00204
Cl21 -0.00007 0.00035 -0.00041
Cl22 0.00048 -0.00223 0.00022
Cl23 0.00022 -0.00240 -0.00093
Cl24 -0.00033 -0.00012 0.00221
Cl25 -0.00018 0.00043 -0.00014
Cl26 -0.00062 0.00064 -0.00085
Cl27 0.00046 0.00188 0.00046
Cl28 -0.00279 0.00476 0.00227
Cl29 -0.00183 -0.00066 -0.00002
Cl30 -0.00016 0.00094 -0.00014
Cl31 -0.00098 -0.00027 -0.00186
Cl32 -0.00198 -0.00444 0.00061
Cl33 0.00056 0.00063 -0.00167
Cl34 0.00074 -0.00005 -0.00042
Cl35 -0.00104 0.00077 -0.00058
Cl36 -0.00109 -0.00138 -0.00005
Br1 0.00024 0.00108 -0.00169
Br2 -0.00093 0.00044 0.00199
Br3 0.03880 -0.05799 0.06150
Br4 -0.00060 -0.00045 -0.00013
Br5 0.00216 -0.00304 -0.00398
Br6 0.00166 0.00183 0.00091
Br7 0.00045 0.00047 0.00012
Br8 0.00005 -0.00076 -0.00161

Ti3 moved by -0.00103 -0.00150 0.01489
Na1 -0.00431 -0.00221 0.00718
Na2 -0.00039 0.00110 0.00108
Al1 -0.00121 -0.00011 0.00367
Al2 -0.00025 0.00260 0.00118
Al3 0.00015 -0.00093 0.00521
Al4 -0.00077 0.00160 -0.00142
Al5 -0.00069 -0.00153 0.00626
Al6 0.00182 0.00148 0.00545
Ti1 -0.00147 -0.00106 0.00057
Ti2 -0.00053 0.00063 0.00225
Ti3 0.05140 0.00531 -0.31268
Ti4 -0.00363 0.00407 0.00022
Ti5 -0.00031 0.00103 0.01090
Ti6 0.00003 -0.00040 -0.00333
Cl1 0.00052 -0.00059 -0.00045
Cl2 0.00029 -0.00055 -0.00204
Cl3 0.00034 0.00094 0.00036
Cl4 -0.00037 -0.00006 -0.00167
Cl5 -0.00033 0.00167 -0.00207
Cl6 -0.00038 -0.00055 -0.00249
Cl7 0.05038 0.06777 0.07540
Cl8 0.00076 0.00140 0.00012
Cl9 -0.04958 0.05024 0.04350
Cl10 0.00073 -0.00046 0.00045
Cl11 0.00077 0.00062 -0.00074
Cl12 -0.00068 -0.00002 -0.00172
Cl13 0.00031 -0.00033 -0.00012
Cl14 -0.10428 -0.06013 0.08268
Cl15 0.00086 -0.00113 -0.00186
Cl16 0.00028 -0.00031 -0.00031
Cl17 0.00412 -0.00203 -0.00215
Cl18 0.00088 0.00054 -0.00070
Cl19 0.00146 0.00073 -0.00125
Cl20 0.00094 -0.00126 0.00239
Cl21 0.00024 -0.00016 -0.00211
Cl22 0.00002 -0.00101 -0.00024
Cl23 0.00005 -0.00141 -0.00211
Cl24 0.00009 -0.00023 0.00127
Cl25 0.00057 -0.00110 0.00223
Cl26 -0.00110 0.00129 -0.00270
Cl27 0.00024 0.00044 -0.00035
Cl28 -0.00081 0.00235 0.00174
Cl29 0.00267 -0.00021 -0.00020
Cl30 0.00063 -0.00029 0.00075
Cl31 -0.00208 0.00130 -0.00472
Cl32 -0.00114 -0.00083 -0.00096
Cl33 -0.00104 -0.00039 -0.00020
Cl34 0.00088 -0.00026 -0.00203
Cl35 0.00044 -0.00191 -0.00099
Cl36 -0.00193 -0.00185 -0.00084
Br1 0.00075 0.00039 0.00017
Br2 0.00058 -0.00058 -0.00061
Br3 0.05253 -0.06300 0.10682
Br4 -0.00123 0.00022 -0.00159
Br5 0.00145 -0.00110 -0.00585
Br6 0.00042 -0.00009 -0.00055
Br7 0.00121 0.00064 0.00014
Br8 -0.00025 -0.00027 -0.00099

Ti3 moved by 0.00103 0.00150 -0.01489
Na1 0.00172 0.00164 -0.00567
Na2 0.00010 -0.00040 -0.00004
Al1 0.00302 -0.00223 -0.00119
Al2 -0.00075 0.00021 -0.00330
Al3 -0.00115 0.00109 -0.00552
Al4 0.00151 -0.00086 -0.00073
Al5 -0.00154 0.00052 -0.00508
Al6 0.00041 -0.00117 -0.00498
Ti1 0.00200 0.00178 0.00059
Ti2 0.00043 0.00045 -0.00276
Ti3 -0.04314 -0.00407 0.31242
Ti4 0.00282 -0.00360 -0.00051
Ti5 0.00059 -0.00011 -0.00964
Ti6 -0.00112 0.00136 0.00362
Cl1 0.00037 -0.00025 0.00069
Cl2 -0.00056 0.00066 0.00205
Cl3 0.00000 -0.00040 0.00038
Cl4 -0.00040 -0.00118 -0.00001
Cl5 -0.00054 -0.00038 0.00250
Cl6 0.00001 0.00014 0.00191
Cl7 -0.05259 -0.06990 -0.07965
Cl8 -0.00075 0.00229 0.00249
Cl9 0.04483 -0.04516 -0.04009
Cl10 0.00015 -0.00032 0.00067
Cl11 -0.00177 -0.00035 -0.00050
Cl12 -0.00051 0.00274 -0.00281
Cl13 0.00011 -0.00056 0.00009
Cl14 0.10020 0.05874 -0.08364
Cl15 -0.00034 0.00075 0.00145
Cl16 -0.00002 0.00053 0.00177
Cl17 -0.00117 -0.00329 -0.00112
Cl18 0.00125 0.00007 0.00091
Cl19 0.00143 -0.00002 0.00131
Cl20 0.00039 0.00102 -0.00082
Cl21 -0.00041 0.00069 0.00208
Cl22 0.00073 0.00166 0.00050
Cl23 0.00070 0.00065 0.00204
Cl24 -0.00017 -0.00026 0.00230
Cl25 -0.00015 -0.00009 -0.00052
Cl26 0.00104 -0.00193 0.00356
Cl27 0.00015 0.00085 -0.00003
Cl28 0.00021 0.00063 0.00055
Cl29 -0.00221 0.00007 0.00011
Cl30 -0.00007 0.00010 -0.00038
Cl31 0.00046 -0.00205 0.00265
Cl32 -0.00041 0.00032 0.00063
Cl33 0.00057 0.00011 -0.00199
Cl34 0.00044 0.00079 0.00225
Cl35 -0.00072 -0.00019 -0.00106
Cl36 -0.00055 -0.00043 0.00027
Br1 0.00050 -0.00012 0.00003
Br2 -0.00063 0.00024 0.00144
Br3 -0.05377 0.06106 -0.10529
Br4 -0.00030 -0.00079 0.00062
Br5 0.00017 0.00025 0.00649
Br6 -0.00034 -0.00101 -0.00137
Br7 0.00012 0.00030 0.00098
Br8 -0.00030 -0.00059 -0.00072

Ti4 moved by 0.01500 -0.00001 0.00001
Na1 -0.00077 -0.00022 0.00071
Na2 0.00006 0.00037 0.00045
Al1 0.00091 -0.00024 0.00185
Al2 0.00008 0.00100 -0.00170
Al3 -0.00287 0.00142 0.00087
Al4 0.00123 -0.00011 -0.00036
Al5 -0.00043 -0.00038 -0.00074
Al6 0.00053 0.00003 0.00028
Ti1 -0.00177 -0.00028 0.00064
Ti2 0.00470 0.00210 0.00056
Ti3 0.00567 0.00089 -0.00451
Ti4 -0.36313 0.00086 0.00045
Ti5 0.00533 0.00106 0.00114
Ti6 0.00239 0.00152 -0.00174
Cl1 0.00016 -0.00037 0.00018
Cl2 0.00001 0.00010 -0.00013
Cl3 0.00060 0.00114 0.00037
Cl4 -0.00016 -0.00089 -0.00097
Cl5 -0.00048 0.00053 0.00045
Cl6 -0.00012 -0.00021 -0.00022
Cl7 -0.00300 -0.00244 -0.00243
Cl8 -0.00017 0.00158 0.00115
Cl9 -0.00347 0.00368 0.00205
Cl10 -0.00219 -0.00130 0.00021
Cl11 0.00088 0.00012 -0.00062
Cl12 -0.00051 0.00111 -0.00240
Cl13 -0.00014 -0.00122 -0.00003
Cl14 -0.00140 0.00094 0.00011
Cl15 0.04127 -0.03164 -0.05675
Cl16 -0.00020 0.00027 0.00122
Cl17 0.00125 -0.00306 -0.00203
Cl18 0.00188 0.00027 0.00028
Cl19 0.00102 0.00036 0.00016
Cl20 0.04690 -0.03459 0.06111
Cl21 0.00122 -0.00089 -0.00108
Cl22 0.03687 0.05890 0.00076
Cl23 0.00050 -0.00028 -0.00003
Cl24 -0.00012 -0.00015 0.00175
Cl25 0.00029 -0.00085 0.00145
Cl26 0.00017 -0.00044 0.00000
Cl27 -0.00006 0.00065 -0.00032
Cl28 -0.00084 0.00210 0.00150
Cl29 0.23613 0.00707 -0.00326
Cl30 -0.00014 0.00020 -0.00033
Cl31 -0.00121 -0.00012 -0.00153
Cl32 -0.00155 -0.00172 -0.00051
Cl33 -0.00230 -0.00086 0.00007
Cl34 0.00042 0.00012 0.00075
Cl35 -0.00046 -0.00083 -0.00107
Cl36 -0.00099 -0.00091 -0.00018
Br1 0.00064 -0.00001 0.00010
Br2 0.00009 -0.00048 0.00094
Br3 0.00079 -0.00285 0.00374
Br4 -0.00131 0.00008 -0.00136
Br5 0.00045 -0.00009 0.00080
Br6 -0.00023 -0.00101 -0.00129
Br7 -0.00218 0.00058 0.00031
Br8 -0.00025 -0.00062 -0.00092

Ti4 moved by -0.01500 0.00001 -0.00001
Na1 -0.00184 -0.00037 0.00084
Na2 -0.00036 0.00032 0.00058
Al1 0.00090 -0.00203 0.00063
Al2 -0.00106 0.00181 -0.00043
Al3 0.00183 -0.00125 -0.00117
Al4 -0.00045 0.00081 -0.00178
Al5 -0.00177 -0.00063 0.00190
Al6 0.00169 0.00030 0.00019
Ti1 0.00226 0.00100 0.00056
Ti2 -0.00478 -0.00095 -0.00097
Ti3 -0.00334 0.00355 0.00163
Ti4 0.34354 -0.00168 0.00001
Ti5 -0.00497 -0.00029 -0.00001
Ti6 -0.00345 -0.00054 0.00199
Cl1 0.00072 -0.00047 0.00006
Cl2 -0.00028 0.00001 0.00013
Cl3 -0.00024 -0.00059 0.00037
Cl4 -0.00060 -0.00035 -0.00071
Cl5 -0.00039 0.00074 -0.00001
Cl6 -0.00025 -0.00023 -0.00035
Cl7 -0.00083 -0.00218 -0.00245
Cl8 0.00018 0.00209 0.00147
Cl9 -0.00186 0.00222 0.00108
Cl10 0.00306 0.00049 0.00089
Cl11 -0.00186 0.00015 -0.00063
Cl12 -0.00072 0.00159 -0.00214
Cl13 0.00054 0.00029 0.00000
Cl14 0.00186 0.00002 -0.00236
Cl15 -0.03991 0.03188 0.05738
Cl16 0.00046 -0.00005 0.00026
Cl17 0.00174 -0.00226 -0.00126
Cl18 0.00027 0.00035 -0.00006
Cl19 0.00186 0.00035 -0.00009
Cl20 -0.04480 0.03513 -0.06089
Cl21 -0.00137 0.00141 0.00102
Cl22 -0.03515 -0.05896 -0.00054
Cl23 0.00025 -0.00049 -0.00005
Cl24 0.00003 -0.00034 0.00183
Cl25 0.00013 -0.00033 0.00027
Cl26 -0.00022 -0.00019 0.00084
Cl27 0.00044 0.00065 -0.00005
Cl28 0.00024 0.00089 0.00080
Cl29 -0.21949 -0.00659 0.00282
Cl30 0.00068 -0.00038 0.00069
Cl31 -0.00042 -0.00063 -0.00053
Cl32 0.00002 0.00130 0.00017
Cl33 0.00180 0.00055 -0.00222
Cl34 0.00089 0.00041 -0.00051
Cl35 0.00016 -0.00125 -0.00098
Cl36 -0.00150 -0.00137 -0.00038
Br1 0.00061 0.00028 0.00009
Br2 -0.00013 0.00008 -0.00017
Br3 0.00145 -0.00287 0.00241
Br4 -0.00022 -0.00063 0.00035
Br5 0.00121 -0.00079 0.00006
Br6 0.00031 -0.00010 -0.00063
Br7 0.00346 0.00039 0.00079
Br8 -0.00029 -0.00027 -0.00082

Ti4 moved by -0.00061 0.01499 0.00000
Na1 -0.00163 -0.00085 0.00073
Na2 -0.00012 0.00088 0.00054
Al1 0.00248 -0.00400 0.00172
Al2 -0.00088 0.00336 -0.00023
Al3 0.00042 -0.00084 0.00056
Al4 -0.00051 0.00196 -0.00193
Al5 -0.00068 -0.00463 -0.00056
Al6 0.00140 0.00108 0.00002
Ti1 0.00051 0.01091 0.00064
Ti2 0.00183 0.00312 0.00078
Ti3 -0.00120 -0.00053 0.00214
Ti4 0.01946 -0.35114 -0.00217
Ti5 -0.00046 -0.00068 -0.00269
Ti6 0.00163 0.00317 -0.00123
Cl1 0.00067 -0.00082 0.00001
Cl2 -0.00015 -0.00037 0.00004
Cl3 -0.00188 -0.00571 0.00040
Cl4 -0.00043 -0.00046 -0.00103
Cl5 -0.00056 0.00103 0.00050
Cl6 -0.00013 -0.00054 -0.00023
Cl7 -0.00179 -0.00191 -0.00211
Cl8 -0.00012 0.00234 0.00135
Cl9 -0.00225 0.00270 0.00104
Cl10 -0.00110 0.00009 0.00074
Cl11 -0.00045 -0.00026 -0.00063
Cl12 -0.00125 0.00229 -0.00329
Cl13 -0.00043 -0.00265 0.00002
Cl14 0.00242 0.00249 -0.00257
Cl15 -0.03365 0.06258 0.08168
Cl16 0.00044 -0.00063 0.00009
Cl17 0.00128 -0.00132 -0.00096
Cl18 0.00109 0.00156 0.00002
Cl19 0.00121 0.00097 0.00030
Cl20 -0.03692 0.06467 -0.08154
Cl21 -0.00074 0.00103 -0.00008
Cl22 0.05566 0.20299 0.00199
Cl23 0.00029 -0.00069 0.00013
Cl24 0.00000 -0.00060 0.00200
Cl25 0.00043 -0.00103 0.00157
Cl26 -0.00025 0.00009 0.00020
Cl27 0.00030 0.00037 -0.00011
Cl28 -0.00024 0.00133 0.00112
Cl29 -0.00266 0.01746 0.00008
Cl30 0.00077 -0.00075 0.00083
Cl31 -0.00022 -0.00136 0.00068
Cl32 -0.00107 0.00165 0.00024
Cl33 -0.00171 -0.00051 0.00003
Cl34 -0.00012 0.00284 0.00131
Cl35 0.00019 -0.00179 -0.00108
Cl36 -0.00157 -0.00190 -0.00043
Br1 0.00138 -0.00154 0.00216
Br2 -0.00016 -0.00054 -0.00025
Br3 0.00065 -0.00206 0.00158
Br4 -0.00078 -0.00018 -0.00074
Br5 0.00000 -0.00012 0.00142
Br6 -0.00069 -0.00160 -0.00166
Br7 0.00179 0.00130 -0.00019
Br8 0.00055 -0.00228 -0.00302

Ti4 moved by 0.00061 -0.01499 0.00000
Na1 -0.00099 0.00027 0.00083
Na2 -0.00018 -0.00019 0.00049
Al1 -0.00069 0.00175 0.00075
Al2 -0.00012 -0.00055 -0.00188
Al3 -0.00141 0.00098 -0.00089
Al4 0.00127 -0.00126 -0.00023
Al5 -0.00156 0.00366 0.00177
Al6 0.00084 -0.00074 0.00046
Ti1 0.00007 -0.01019 0.00056
Ti2 -0.00192 -0.00208 -0.00128
Ti3 0.00356 0.00513 -0.00494
Ti4 -0.01140 0.36523 0.00209
Ti5 0.00078 0.00159 0.00384
Ti6 -0.00272 -0.00225 0.00150
Cl1 0.00022 -0.00002 0.00023
Cl2 -0.00012 0.00048 -0.00003
Cl3 0.00222 0.00620 0.00033
Cl4 -0.00033 -0.00076 -0.00065
Cl5 -0.00031 0.00025 -0.00007
Cl6 -0.00024 0.00011 -0.00034
Cl7 -0.00202 -0.00279 -0.00284
Cl8 0.00014 0.00133 0.00127
Cl9 -0.00306 0.00317 0.00207
Cl10 0.00196 -0.00086 0.00038
Cl11 -0.00058 0.00053 -0.00061
Cl12 0.00004 0.00041 -0.00123
Cl13 0.00085 0.00177 -0.00005
Cl14 -0.00199 -0.00159 0.00033
Cl15 0.03285 -0.06289 -0.07932
Cl16 -0.00018 0.00085 0.00137
Cl17 0.00173 -0.00401 -0.00233
Cl18 0.00104 -0.00095 0.00019
Cl19 0.00169 -0.00027 -0.00024
Cl20 0.03682 -0.06482 0.08032
Cl21 0.00057 -0.00049 0.00006
Cl22 -0.05994 -0.21586 -0.00190
Cl23 0.00046 -0.00008 -0.00021
Cl24 -0.00009 0.00011 0.00158
Cl25 -0.00001 -0.00015 0.00014
Cl26 0.00019 -0.00072 0.00066
Cl27 0.00009 0.00093 -0.00026
Cl28 -0.00037 0.00167 0.00118
Cl29 0.00202 -0.01794 -0.00016
Cl30 -0.00022 0.00056 -0.00045
Cl31 -0.00139 0.00060 -0.00273
Cl32 -0.00046 -0.00216 -0.00058
Cl33 0.00123 0.00023 -0.00222
Cl34 0.00145 -0.00233 -0.00112
Cl35 -0.00048 -0.00028 -0.00097
Cl36 -0.00092 -0.00038 -0.00014
Br1 -0.00014 0.00184 -0.00198
Br2 0.00011 0.00019 0.00107
Br3 0.00160 -0.00367 0.00455
Br4 -0.00075 -0.00037 -0.00025
Br5 0.00169 -0.00078 -0.00060
Br6 0.00077 0.00051 -0.00025
Br7 -0.00052 -0.00037 0.00131
Br8 -0.00109 0.00143 0.00129

Ti4 moved by -0.00103 -0.00150 0.01489
Na1 -0.00094 -0.00061 0.00263
Na2 -0.00004 0.00040 0.00171
Al1 -0.00052 0.00042 0.00621
Al2 -0.00123 0.00219 0.00235
Al3 0.00096 0.00114 0.00535
Al4 0.00126 -0.00093 0.00306
Al5 -0.00264 -0.00186 0.00738
Al6 0.00145 -0.00022 0.00190
Ti1 0.00043 -0.00058 -0.00124
Ti2 0.00076 0.00112 -0.00462
Ti3 0.00078 0.00515 -0.00090
Ti4 0.02890 0.02769 -0.35444
Ti5 0.00033 -0.00307 -0.00100
Ti6 -0.00236 -0.00296 0.00119
Cl1 0.00086 -0.00054 -0.00050
Cl2 -0.00009 -0.00008 -0.00048
Cl3 0.00031 0.00074 0.00033
Cl4 -0.00076 -0.00146 -0.00183
Cl5 0.00010 0.00196 -0.00266
Cl6 -0.00040 0.00003 -0.00122
Cl7 -0.00239 -0.00344 -0.00335
Cl8 -0.00029 0.00121 -0.00010
Cl9 -0.00206 0.00216 0.00142
Cl10 -0.00105 0.00008 0.00089
Cl11 -0.00059 0.00018 -0.00039
Cl12 -0.00069 0.00094 -0.00366
Cl13 0.00009 -0.00113 0.00013
Cl14 0.00008 -0.00001 -0.00081
Cl15 -0.05841 0.07712 0.15876
Cl16 0.00086 -0.00065 -0.00090
Cl17 0.00172 -0.00395 -0.00363
Cl18 0.00078 0.00063 -0.00093
Cl19 0.00239 0.00062 -0.00118
Cl20 0.05939 -0.07887 0.15724
Cl21 -0.00059 -0.00019 -0.00227
Cl22 -0.00766 -0.02341 0.01848
Cl23 0.00024 -0.00017 -0.00053
Cl24 0.00032 0.00055 -0.00009
Cl25 -0.00017 0.00016 -0.00057
Cl26 -0.00062 0.00028 -0.00172
Cl27 -0.00026 0.00043 -0.00138
Cl28 -0.00085 0.00235 0.00170
Cl29 -0.02017 -0.00222 0.01906
Cl30 -0.00070 0.00097 -0.00176
Cl31 -0.00092 -0.00008 -0.00138
Cl32 -0.00026 0.00224 0.00007
Cl33 0.00155 0.00023 -0.00235
Cl34 0.00140 0.00046 -0.00240
Cl35 -0.00031 -0.00084 -0.00168
Cl36 -0.00139 -0.00146 -0.00071
Br1 0.00077 -0.00003 0.00079
Br2 0.00007 0.00087 0.00277
Br3 0.00127 -0.00303 0.00291
Br4 0.00024 -0.00138 0.00129
Br5 0.00027 0.00026 0.00212
Br6 0.00087 0.00050 -0.00015
Br7 0.00064 0.00002 0.00084
Br8 -0.00065 0.00008 0.00018

Ti4 moved by 0.00103 0.00150 -0.01489
Na1 -0.00168 0.00001 -0.00108
Na2 -0.00026 0.00030 -0.00068
Al1 0.00232 -0.00273 -0.00375
Al2 0.00022 0.00063 -0.00447
Al3 -0.00194 -0.00097 -0.00563
Al4 -0.00052 0.00166 -0.00523
Al5 0.00038 0.00084 -0.00616
Al6 0.00079 0.00055 -0.00145
Ti1 0.00011 0.00136 0.00245
Ti2 -0.00088 -0.00002 0.00410
Ti3 0.00155 -0.00064 -0.00183
Ti4 -0.02016 -0.03970 0.35507
Ti5 -0.00001 0.00391 0.00207
Ti6 0.00128 0.00393 -0.00090
Cl1 0.00004 -0.00031 0.00074
Cl2 -0.00018 0.00019 0.00050
Cl3 0.00002 -0.00027 0.00041
Cl4 0.00000 0.00021 0.00014
Cl5 -0.00097 -0.00067 0.00309
Cl6 0.00004 -0.00047 0.00065
Cl7 -0.00144 -0.00124 -0.00160
Cl8 0.00030 0.00247 0.00273
Cl9 -0.00324 0.00372 0.00168
Cl10 0.00193 -0.00086 0.00023
Cl11 -0.00041 0.00008 -0.00085
Cl12 -0.00054 0.00178 -0.00087
Cl13 0.00032 0.00022 -0.00015
Cl14 0.00041 0.00095 -0.00146
Cl15 0.05511 -0.07191 -0.15200
Cl16 -0.00060 0.00086 0.00236
Cl17 0.00130 -0.00134 0.00036
Cl18 0.00134 -0.00001 0.00113
Cl19 0.00052 0.00009 0.00124
Cl20 -0.06282 0.08433 -0.16357
Cl21 0.00040 0.00072 0.00222
Cl22 0.00837 0.02501 -0.01853
Cl23 0.00051 -0.00060 0.00046
Cl24 -0.00040 -0.00104 0.00368
Cl25 0.00059 -0.00134 0.00228
Cl26 0.00056 -0.00090 0.00257
Cl27 0.00065 0.00086 0.00101
Cl28 0.00026 0.00063 0.00058
Cl29 0.01965 0.00236 -0.01897
Cl30 0.00126 -0.00118 0.00214
Cl31 -0.00068 -0.00070 -0.00064
Cl32 -0.00128 -0.00270 -0.00040
Cl33 -0.00203 -0.00051 0.00017
Cl34 -0.00006 0.00009 0.00259
Cl35 0.00003 -0.00125 -0.00037
Cl36 -0.00110 -0.00082 0.00014
Br1 0.00047 0.00030 -0.00059
Br2 -0.00008 -0.00122 -0.00196
Br3 0.00095 -0.00267 0.00319
Br4 -0.00175 0.00080 -0.00225
Br5 0.00138 -0.00115 -0.00126
Br6 -0.00080 -0.00160 -0.00177
Br7 0.00067 0.00092 0.00028
Br8 0.00011 -0.00096 -0.00193

Ti5 moved by 0.01500 -0.00001 0.00001
Na1 -0.00236 -0.00034 0.00067
Na2 -0.00057 0.00036 0.00041
Al1 0.00188 -0.00066 0.00195
Al2 0.00108 0.00161 -0.00103
Al3 0.00121 -0.00114 -0.00273
Al4 0.00073 0.00032 -0.00097
Al5 0.00096 0.00054 0.00178
Al6 0.00169 0.00247 -0.00217
Ti1 0.00414 0.00207 0.00137
Ti2 -0.00193 0.00036 -0.00025
Ti3 -0.00424 0.00183 -0.00226
Ti4 0.00475 -0.00014 0.00035
Ti5 -0.30427 -0.00293 -0.01274
Ti6 -0.00181 -0.00021 -0.00032
Cl1 -0.00021 -0.00024 -0.00007
Cl2 0.00066 -0.00039 0.00118
Cl3 -0.00016 -0.00053 0.00034
Cl4 -0.00043 0.00012 -0.00042
Cl5 -0.00073 0.00060 0.00002
Cl6 -0.00002 -0.00071 0.00043
Cl7 -0.00094 -0.00174 -0.00134
Cl8 -0.00040 0.00147 0.00072
Cl9 -0.00193 0.00212 0.00194
Cl10 0.00171 -0.00039 0.00055
Cl11 -0.00253 -0.00074 -0.00096
Cl12 -0.00092 0.00144 -0.00252
Cl13 0.00052 0.00013 -0.00005
Cl14 0.00391 0.00146 -0.00199
Cl15 -0.00039 0.00022 0.00043
Cl16 -0.00018 0.00010 0.00086
Cl17 0.00147 -0.00284 -0.00185
Cl18 0.00011 -0.00010 0.00021
Cl19 0.00082 0.00007 -0.00052
Cl20 0.00026 0.00017 0.00029
Cl21 -0.00090 0.00103 0.00175
Cl22 -0.00022 -0.00040 -0.00035
Cl23 0.00103 -0.00135 0.00120
Cl24 -0.00026 -0.00026 0.00178
Cl25 0.00034 -0.00076 0.00122
Cl26 -0.00003 -0.00030 0.00118
Cl27 0.00013 0.00064 -0.00028
Cl28 -0.00034 0.00163 0.00125
Cl29 -0.00244 0.00049 -0.00058
Cl30 0.00019 -0.00008 0.00012
Cl31 0.03977 -0.03549 0.05831
Cl32 0.03575 0.06275 0.00048
Cl33 0.00034 0.00004 -0.00149
Cl34 0.00016 0.00017 -0.00002
Cl35 -0.00022 -0.00102 -0.00108
Cl36 -0.00211 -0.00170 -0.00021
Br1 0.00019 0.00031 -0.00058
Br2 0.00003 -0.00040 0.00036
Br3 0.00128 -0.00292 0.00322
Br4 -0.00066 -0.00049 -0.00038
Br5 0.03503 -0.02837 -0.04762
Br6 0.00067 -0.00009 -0.00059
Br7 0.19045 0.00319 0.00132
Br8 -0.00006 -0.00099 -0.00044

Ti5 moved by -0.01500 0.00001 -0.00001
Na1 -0.00024 -0.00025 0.00088
Na2 0.00028 0.00034 0.00061
Al1 -0.00011 -0.00164 0.00051
Al2 -0.00212 0.00120 -0.00109
Al3 -0.00221 0.00132 0.00247
Al4 0.00002 0.00040 -0.00119
Al5 -0.00327 -0.00153 -0.00054
Al6 0.00054 -0.00217 0.00267
Ti1 -0.00363 -0.00140 -0.00023
Ti2 0.00186 0.00074 -0.00024
Ti3 0.00667 0.00269 -0.00052
Ti4 -0.00556 0.00069 -0.00062
Ti5 0.32040 0.00444 0.01387
Ti6 0.00075 0.00118 0.00061
Cl1 0.00112 -0.00061 0.00031
Cl2 -0.00094 0.00051 -0.00119
Cl3 0.00051 0.00108 0.00040
Cl4 -0.00034 -0.00136 -0.00127
Cl5 -0.00013 0.00069 0.00040
Cl6 -0.00035 0.00028 -0.00102
Cl7 -0.00291 -0.00295 -0.00361
Cl8 0.00043 0.00222 0.00192
Cl9 -0.00340 0.00377 0.00116
Cl10 -0.00085 -0.00039 0.00057
Cl11 0.00154 0.00103 -0.00027
Cl12 -0.00030 0.00126 -0.00201
Cl13 -0.00011 -0.00104 0.00003
Cl14 -0.00349 -0.00054 -0.00023
Cl15 0.00091 -0.00062 -0.00087
Cl16 0.00045 0.00011 0.00060
Cl17 0.00154 -0.00247 -0.00143
Cl18 0.00202 0.00072 -0.00001
Cl19 0.00211 0.00064 0.00059
Cl20 0.00107 -0.00042 0.00128
Cl21 0.00073 -0.00053 -0.00181
Cl22 0.00097 0.00100 0.00062
Cl23 -0.00028 0.00059 -0.00131
Cl24 0.00018 -0.00023 0.00181
Cl25 0.00008 -0.00042 0.00048
Cl26 -0.00003 -0.00033 -0.00034
Cl27 0.00026 0.00066 -0.00010
Cl28 -0.00025 0.00135 0.00103
Cl29 0.00290 -0.00064 0.00051
Cl30 0.00037 -0.00011 0.00025
Cl31 -0.04221 0.03407 -0.05927
Cl32 -0.03824 -0.06240 -0.00082
Cl33 -0.00082 -0.00032 -0.00069
Cl34 0.00118 0.00032 0.00018
Cl35 -0.00006 -0.00106 -0.00096
Cl36 -0.00037 -0.00057 -0.00036
Br1 0.00106 -0.00004 0.00079
Br2 -0.00007 0.00006 0.00045
Br3 0.00096 -0.00280 0.00289
Br4 -0.00087 -0.00006 -0.00061
Br5 -0.03400 0.02696 0.04756
Br6 -0.00061 -0.00102 -0.00134
Br7 -0.20262 -0.00255 -0.00037
Br8 -0.00048 0.00016 -0.00125

Ti5 moved by -0.00061 0.01499 0.00000
Na1 -0.00136 -0.00168 0.00086
Na2 0.00002 0.00117 0.00051
Al1 -0.00048 -0.00370 0.00041
Al2 -0.00166 0.00344 -0.00116
Al3 -0.00089 0.00277 0.00355
Al4 0.00058 0.00160 -0.00079
Al5 0.00111 -0.00325 0.00322
Al6 0.00244 -0.00124 -0.00197
Ti1 0.00160 0.00283 0.00161
Ti2 -0.00028 0.01040 -0.00067
Ti3 0.00099 -0.00498 -0.00154
Ti4 0.00009 -0.00088 -0.00374
Ti5 0.00469 -0.34913 0.01945
Ti6 0.00019 0.00273 0.00036
Cl1 0.00095 -0.00108 0.00022
Cl2 -0.00108 0.00042 0.00101
Cl3 -0.00043 -0.00173 0.00038
Cl4 -0.00054 -0.00203 -0.00144
Cl5 -0.00046 0.00160 -0.00083
Cl6 -0.00017 -0.00030 0.00036
Cl7 -0.00001 0.00192 -0.00071
Cl8 0.00083 0.00309 0.00251
Cl9 -0.00396 0.00455 0.00114
Cl10 0.00063 -0.00077 0.00056
Cl11 -0.00139 0.00069 -0.00049
Cl12 -0.00038 0.00174 -0.00211
Cl13 -0.00160 -0.00572 0.00010
Cl14 0.00013 0.00138 -0.00209
Cl15 -0.00114 0.00009 0.00136
Cl16 0.00030 -0.00065 0.00039
Cl17 0.00139 -0.00182 -0.00142
Cl18 0.00128 0.00028 -0.00036
Cl19 0.00065 0.00190 -0.00113
Cl20 0.00106 -0.00095 0.00217
Cl21 0.00033 -0.00085 -0.00208
Cl22 -0.00012 0.00222 0.00054
Cl23 -0.00029 0.00081 0.00043
Cl24 0.00005 -0.00068 0.00218
Cl25 0.00019 -0.00065 0.00074
Cl26 -0.00016 -0.00024 -0.00066
Cl27 -0.00002 0.00005 -0.00050
Cl28 0.00015 0.00084 0.00102
Cl29 0.00119 0.00043 -0.00035
Cl30 0.00030 -0.00038 0.00016
Cl31 -0.03579 0.06532 -0.08258
Cl32 0.06201 0.21243 -0.00065
Cl33 -0.00073 -0.00052 -0.00059
Cl34 0.00042 0.00215 -0.00084
Cl35 -0.00002 -0.00151 -0.00111
Cl36 -0.00136 -0.00134 -0.00020
Br1 0.00068 0.00022 -0.00008
Br2 0.00069 -0.00180 -0.00120
Br3 0.00111 -0.00272 0.00312
Br4 0.00028 -0.00194 0.00162
Br5 -0.02756 0.05199 0.06432
Br6 -0.00068 -0.00133 -0.00133
Br7 -0.00345 0.01546 -0.00020
Br8 -0.00030 -0.00068 -0.00163

Ti5 moved by 0.00061 -0.01499 0.00000
Na1 -0.00126 0.00107 0.00069
Na2 -0.00032 -0.00047 0.00052
Al1 0.00228 0.00139 0.00205
Al2 0.00066 -0.00059 -0.00096
Al3 -0.00011 -0.00261 -0.00382
Al4 0.00018 -0.00087 -0.00136
Al5 -0.00330 0.00218 -0.00204
Al6 -0.00021 0.00162 0.00244
Ti1 -0.00109 -0.00206 -0.00040
Ti2 0.00013 -0.00929 0.00017
Ti3 0.00131 0.00938 -0.00125
Ti4 -0.00085 0.00130 0.00345
Ti5 -0.01292 0.33699 -0.01899
Ti6 -0.00128 -0.00176 -0.00009
Cl1 -0.00006 0.00023 0.00001
Cl2 0.00083 -0.00033 -0.00101
Cl3 0.00076 0.00224 0.00035
Cl4 -0.00023 0.00079 -0.00025
Cl5 -0.00041 -0.00030 0.00126
Cl6 -0.00020 -0.00014 -0.00094
Cl7 -0.00379 -0.00655 -0.00415
Cl8 -0.00081 0.00060 0.00012
Cl9 -0.00136 0.00134 0.00197
Cl10 0.00027 -0.00001 0.00056
Cl11 0.00041 -0.00043 -0.00076
Cl12 -0.00084 0.00097 -0.00243
Cl13 0.00201 0.00484 -0.00013
Cl14 0.00037 -0.00042 -0.00020
Cl15 0.00162 -0.00047 -0.00175
Cl16 -0.00003 0.00086 0.00107
Cl17 0.00161 -0.00348 -0.00186
Cl18 0.00085 0.00034 0.00057
Cl19 0.00222 -0.00118 0.00117
Cl20 0.00026 0.00072 -0.00061
Cl21 -0.00049 0.00137 0.00202
Cl22 0.00084 -0.00153 -0.00029
Cl23 0.00103 -0.00159 -0.00049
Cl24 -0.00014 0.00019 0.00140
Cl25 0.00023 -0.00054 0.00097
Cl26 0.00009 -0.00038 0.00150
Cl27 0.00041 0.00124 0.00012
Cl28 -0.00074 0.00214 0.00127
Cl29 -0.00074 -0.00055 0.00027
Cl30 0.00025 0.00019 0.00021
Cl31 0.03561 -0.06635 0.08352
Cl32 -0.05839 -0.19975 0.00023
Cl33 0.00025 0.00024 -0.00159
Cl34 0.00088 -0.00159 0.00106
Cl35 -0.00027 -0.00058 -0.00094
Cl36 -0.00113 -0.00096 -0.00037
Br1 0.00057 0.00005 0.00027
Br2 -0.00073 0.00143 0.00202
Br3 0.00113 -0.00299 0.00300
Br4 -0.00180 0.00135 -0.00259
Br5 0.03031 -0.05303 -0.06571
Br6 0.00076 0.00024 -0.00058
Br7 0.00563 -0.01427 0.00131
Br8 -0.00023 -0.00020 -0.00012

Ti5 moved by -0.00103 -0.00150 0.01489
Na1 -0.00208 0.00058 0.00375
Na2 -0.00041 -0.00038 0.00174
Al1 0.00231 -0.00003 0.00657
Al2 0.00184 -0.00180 -0.00080
Al3 -0.00004 0.00065 0.00106
Al4 0.00011 0.00011 0.00142
Al5 0.00199 0.00250 0.00282
Al6 -0.00077 -0.00246 0.00355
Ti1 0.00067 0.00069 -0.00264
Ti2 0.00019 -0.00038 -0.00233
Ti3 0.00401 -0.00056 0.00873
Ti4 -0.00024 -0.00284 -0.00160
Ti5 0.00472 0.05936 -0.32076
Ti6 0.00099 0.00204 0.00268
Cl1 -0.00055 0.00074 -0.00039
Cl2 0.00130 0.00086 -0.00062
Cl3 0.00011 -0.00022 0.00046
Cl4 -0.00053 -0.00071 -0.00103
Cl5 -0.00061 0.00099 -0.00115
Cl6 -0.00049 0.00077 -0.00212
Cl7 -0.00285 -0.00240 -0.00416
Cl8 -0.00129 0.00069 -0.00135
Cl9 -0.00211 0.00264 -0.00011
Cl10 0.00031 -0.00034 0.00077
Cl11 -0.00149 0.00058 -0.00040
Cl12 -0.00141 0.00188 -0.00401
Cl13 0.00030 -0.00023 -0.00004
Cl14 -0.00021 0.00126 -0.00220
Cl15 -0.00022 0.00054 0.00133
Cl16 -0.00023 0.00090 0.00149
Cl17 0.00193 -0.00343 -0.00314
Cl18 0.00033 -0.00048 -0.00016
Cl19 0.00008 -0.00074 -0.00010
Cl20 0.00049 0.00019 0.00035
Cl21 -0.00006 -0.00021 -0.00026
Cl22 0.00077 0.00233 0.00045
Cl23 0.00152 0.00052 -0.00067
Cl24 -0.00006 0.00055 0.00058
Cl25 -0.00020 0.00012 -0.00085
Cl26 -0.00013 -0.00034 -0.00043
Cl27 0.00009 0.00057 -0.00093
Cl28 0.00014 0.00091 0.00087
Cl29 0.00017 -0.00024 0.00027
Cl30 0.00007 0.00015 -0.00070
Cl31 0.06046 -0.08925 0.16149
Cl32 -0.00899 -0.02611 0.01657
Cl33 -0.00054 -0.00031 -0.00086
Cl34 -0.00053 -0.00141 -0.00007
Cl35 0.00001 -0.00120 -0.00182
Cl36 -0.00100 -0.00032 -0.00022
Br1 0.00142 -0.00066 0.00145
Br2 -0.00040 0.00034 0.00154
Br3 0.00020 -0.00132 0.00024
Br4 -0.00053 -0.00045 0.00033
Br5 -0.04581 0.05860 0.12111
Br6 -0.00118 -0.00159 -0.00172
Br7 -0.01163 -0.00200 0.01495
Br8 0.00006 0.00035 0.00095

Ti5 moved by 0.00103 0.00150 -0.01489
Na1 -0.00055 -0.00116 -0.00219
Na2 0.00010 0.00106 -0.00072
Al1 -0.00048 -0.00222 -0.00408
Al2 -0.00282 0.00459 -0.00133
Al3 -0.00095 -0.00051 -0.00140
Al4 0.00065 0.00059 -0.00358
Al5 -0.00418 -0.00350 -0.00168
Al6 0.00298 0.00276 -0.00309
Ti1 -0.00013 0.00004 0.00386
Ti2 -0.00030 0.00142 0.00184
Ti3 -0.00171 0.00509 -0.01158
Ti4 -0.00054 0.00331 0.00139
Ti5 -0.01284 -0.04709 0.31947
Ti6 -0.00210 -0.00109 -0.00239
Cl1 0.00144 -0.00158 0.00063
Cl2 -0.00155 -0.00074 0.00064
Cl3 0.00023 0.00076 0.00027
Cl4 -0.00023 -0.00051 -0.00065
Cl5 -0.00027 0.00028 0.00160
Cl6 0.00013 -0.00119 0.00154
Cl7 -0.00098 -0.00229 -0.00075
Cl8 0.00129 0.00297 0.00393
Cl9 -0.00320 0.00323 0.00324
Cl10 0.00058 -0.00044 0.00035
Cl11 0.00049 -0.00032 -0.00085
Cl12 0.00018 0.00083 -0.00053
Cl13 0.00012 -0.00062 0.00001
Cl14 0.00071 -0.00033 -0.00006
Cl15 0.00075 -0.00092 -0.00176
Cl16 0.00049 -0.00067 -0.00001
Cl17 0.00107 -0.00190 -0.00015
Cl18 0.00178 0.00110 0.00038
Cl19 0.00277 0.00142 0.00017
Cl20 0.00082 -0.00041 0.00118
Cl21 -0.00011 0.00075 0.00025
Cl22 -0.00002 -0.00170 -0.00020
Cl23 -0.00074 -0.00127 0.00060
Cl24 -0.00003 -0.00103 0.00300
Cl25 0.00062 -0.00130 0.00255
Cl26 0.00007 -0.00029 0.00129
Cl27 0.00030 0.00073 0.00055
Cl28 -0.00073 0.00207 0.00142
Cl29 0.00026 0.00012 -0.00036
Cl30 0.00047 -0.00033 0.00107
Cl31 -0.05753 0.08258 -0.15577
Cl32 0.00745 0.02472 -0.01657
Cl33 0.00007 0.00003 -0.00133
Cl34 0.00183 0.00193 0.00032
Cl35 -0.00031 -0.00087 -0.00023
Cl36 -0.00148 -0.00196 -0.00034
Br1 -0.00019 0.00094 -0.00128
Br2 0.00036 -0.00069 -0.00072
Br3 0.00204 -0.00440 0.00589
Br4 -0.00100 -0.00010 -0.00132
Br5 0.05053 -0.06388 -0.12578
Br6 0.00126 0.00050 -0.00019
Br7 0.01381 0.00270 -0.01393
Br8 -0.00064 -0.00123 -0.00269

Ti6 moved by 0.01500 -0.00001 0.00001
Na1 -0.00176 -0.00080 -0.00024
Na2 -0.00358 -0.00047 0.00249
Al1 0.00264 -0.00267 0.00002
Al2 0.00042 0.00097 -0.00052
Al3 -0.00043 0.00213 -0.00035
Al4 0.00758 -0.00015 -0.00145
Al5 -0.00043 -0.00001 0.00009
Al6 0.00158 -0.00078 0.00158
Ti1 0.00311 -0.00262 -0.00037
Ti2 -0.00509 0.00047 0.00170
Ti3 -0.00116 0.00162 -0.00105
Ti4 0.00253 0.00252 -0.00152
Ti5 -0.00112 0.00110 0.00210
Ti6 -0.35036 0.00606 0.02224
Cl1 0.00012 -0.00040 0.00018
Cl2 -0.00013 0.00016 -0.00030
Cl3 -0.00036 0.00141 0.00082
Cl4 -0.00050 -0.00170 -0.00162
Cl5 -0.00089 0.00045 0.00078
Cl6 -0.00058 0.00076 -0.00146
Cl7 -0.00130 -0.00165 -0.00208
Cl8 0.00002 0.00228 0.00184
Cl9 -0.00216 0.00247 0.00139
Cl10 0.00374 -0.00030 0.00109
Cl11 -0.00104 0.00081 0.00000
Cl12 -0.00109 0.00175 -0.00237
Cl13 0.00041 0.00044 -0.00062
Cl14 0.00112 0.00091 -0.00166
Cl15 -0.00010 -0.00001 0.00044
Cl16 -0.00003 0.00017 0.00064
Cl17 0.00062 -0.00160 -0.00110
Cl18 0.00088 -0.00015 0.00019
Cl19 0.00111 0.00031 0.00023
Cl20 0.00037 -0.00065 0.00110
Cl21 -0.00003 0.00000 0.00005
Cl22 -0.00004 -0.00087 0.00015
Cl23 0.00044 0.00023 -0.00016
Cl24 -0.00074 -0.00012 0.00170
Cl25 0.04364 -0.02735 0.05442
Cl26 0.00065 -0.00145 0.00108
Cl27 -0.00086 -0.00009 0.00036
Cl28 0.10206 -0.09898 -0.03439
Cl29 -0.00142 -0.00090 0.00042
Cl30 -0.00269 0.00097 -0.00123
Cl31 -0.00095 -0.00021 -0.00135
Cl32 -0.00085 -0.00058 -0.00023
Cl33 0.14098 0.05677 -0.08987
Cl34 0.00051 0.00024 0.00027
Cl35 -0.00126 -0.00089 0.00020
Cl36 -0.00145 -0.00099 -0.00042
Br1 0.00012 0.00091 -0.00056
Br2 0.00138 -0.00127 -0.00164
Br3 0.00132 -0.00271 0.00313
Br4 -0.00083 -0.00016 -0.00096
Br5 0.00143 -0.00090 -0.00081
Br6 0.06356 0.06513 0.04729
Br7 0.00152 0.00049 0.00059
Br8 -0.00055 -0.00013 -0.00038

Ti6 moved by -0.01500 0.00001 -0.00001
Na1 -0.00086 0.00021 0.00179
Na2 0.00323 0.00115 -0.00144
Al1 -0.00084 0.00038 0.00244
Al2 -0.00142 0.00185 -0.00160
Al3 -0.00055 -0.00195 0.00006
Al4 -0.00682 0.00091 -0.00081
Al5 -0.00180 -0.00101 0.00110
Al6 0.00067 0.00111 -0.00109
Ti1 -0.00260 0.00337 0.00159
Ti2 0.00498 0.00067 -0.00216
Ti3 0.00350 0.00287 -0.00176
Ti4 -0.00331 -0.00207 0.00128
Ti5 0.00145 -0.00026 -0.00098
Ti6 0.35218 0.00098 -0.02691
Cl1 0.00077 -0.00045 0.00006
Cl2 -0.00014 -0.00005 0.00030
Cl3 0.00071 -0.00090 -0.00009
Cl4 -0.00027 0.00045 -0.00008
Cl5 0.00002 0.00084 -0.00034
Cl6 0.00021 -0.00118 0.00087
Cl7 -0.00253 -0.00302 -0.00285
Cl8 -0.00001 0.00140 0.00078
Cl9 -0.00316 0.00342 0.00173
Cl10 -0.00285 -0.00048 0.00002
Cl11 0.00005 -0.00056 -0.00127
Cl12 -0.00013 0.00096 -0.00216
Cl13 0.00000 -0.00137 0.00060
Cl14 -0.00064 0.00002 -0.00060
Cl15 0.00062 -0.00037 -0.00086
Cl16 0.00029 0.00005 0.00083
Cl17 0.00238 -0.00370 -0.00218
Cl18 0.00124 0.00077 0.00002
Cl19 0.00179 0.00039 -0.00016
Cl20 0.00095 0.00043 0.00043
Cl21 -0.00014 0.00053 -0.00009
Cl22 0.00079 0.00153 0.00011
Cl23 0.00030 -0.00100 0.00008
Cl24 0.00065 -0.00038 0.00190
Cl25 -0.04302 0.02667 -0.05386
Cl26 -0.00071 0.00082 -0.00023
Cl27 0.00126 0.00138 -0.00071
Cl28 -0.10018 0.09701 0.03511
Cl29 0.00186 0.00078 -0.00051
Cl30 0.00325 -0.00119 0.00166
Cl31 -0.00066 -0.00056 -0.00069
Cl32 -0.00070 0.00011 -0.00010
Cl33 -0.14761 -0.06086 0.09356
Cl34 0.00081 0.00029 -0.00005
Cl35 0.00097 -0.00122 -0.00222
Cl36 -0.00104 -0.00130 -0.00015
Br1 0.00112 -0.00064 0.00074
Br2 -0.00142 0.00092 0.00238
Br3 0.00092 -0.00300 0.00300
Br4 -0.00070 -0.00040 -0.00002
Br5 0.00023 0.00000 0.00166
Br6 -0.06281 -0.06402 -0.04738
Br7 -0.00022 0.00044 0.00052
Br8 0.00001 -0.00076 -0.00136

Ti6 moved by -0.00061 0.01499 0.00000
Na1 -0.00105 0.00096 0.00213
Na2 0.00211 0.00087 -0.00324
Al1 -0.00082 0.00280 0.00275
Al2 -0.00054 0.00159 -0.00241
Al3 0.00004 -0.00364 0.00151
Al4 0.00028 -0.00760 -0.00074
Al5 -0.00145 -0.00049 0.00158
Al6 0.00073 0.00191 -0.00132
Ti1 -0.00085 -0.00220 0.00283
Ti2 0.00018 -0.00559 -0.00338
Ti3 0.00057 0.01032 -0.00153
Ti4 0.00053 0.00291 -0.00320
Ti5 -0.00048 0.00262 0.00226
Ti6 0.01173 -0.33555 -0.00290
Cl1 0.00045 -0.00039 0.00046
Cl2 -0.00013 -0.00011 0.00031
Cl3 0.00003 0.00239 0.00038
Cl4 -0.00022 0.00130 0.00010
Cl5 -0.00015 0.00062 -0.00035
Cl6 0.00030 -0.00118 0.00089
Cl7 -0.00324 -0.00456 -0.00394
Cl8 -0.00022 0.00066 0.00050
Cl9 -0.00053 0.00018 0.00041
Cl10 0.00032 -0.00031 0.00089
Cl11 0.00098 0.00076 -0.00039
Cl12 -0.00005 0.00013 -0.00200
Cl13 0.00122 0.00318 -0.00067
Cl14 -0.00100 -0.00067 -0.00024
Cl15 -0.00009 0.00022 0.00068
Cl16 0.00008 0.00034 0.00111
Cl17 0.00253 -0.00461 -0.00252
Cl18 0.00096 0.00065 -0.00014
Cl19 0.00172 0.00031 -0.00027
Cl20 0.00122 -0.00116 0.00268
Cl21 -0.00012 0.00056 -0.00047
Cl22 -0.00010 -0.00136 0.00019
Cl23 0.00025 -0.00148 -0.00004
Cl24 0.00001 0.00017 0.00213
Cl25 -0.03096 0.04769 -0.06461
Cl26 -0.00088 0.00154 -0.00123
Cl27 0.00059 0.00316 -0.00069
Cl28 -0.10034 0.14060 0.04263
Cl29 -0.00035 -0.00019 0.00008
Cl30 0.00137 0.00254 -0.00107
Cl31 -0.00090 -0.00031 -0.00129
Cl32 -0.00117 -0.00159 -0.00017
Cl33 0.05409 0.04371 -0.03846
Cl34 0.00079 0.00003 -0.00025
Cl35 -0.00247 0.00097 0.00048
Cl36 -0.00115 -0.00134 -0.00011
Br1 -0.00015 0.00064 -0.00123
Br2 -0.00133 0.00225 0.00351
Br3 0.00210 -0.00440 0.00479
Br4 -0.00065 -0.00038 0.00013
Br5 0.00158 -0.00100 -0.00081
Br6 0.06346 0.10201 0.06526
Br7 0.00112 0.00044 0.00061
Br8 0.00010 -0.00094 -0.00177

Ti6 moved by 0.00061 -0.01499 0.00000
Na1 -0.00156 -0.00155 -0.00059
Na2 -0.00245 -0.00019 0.00429
Al1 0.00263 -0.00509 -0.00030
Al2 -0.00045 0.00121 0.00030
Al3 -0.00104 0.00383 -0.00183
Al4 0.00050 0.00830 -0.00141
Al5 -0.00078 -0.00052 -0.00041
Al6 0.00151 -0.00158 0.00179
Ti1 0.00136 0.00288 -0.00163
Ti2 -0.00035 0.00672 0.00291
Ti3 0.00176 -0.00582 -0.00126
Ti4 -0.00129 -0.00241 0.00292
Ti5 0.00080 -0.00177 -0.00112
Ti6 -0.02171 0.33891 0.00389
Cl1 0.00044 -0.00046 -0.00022
Cl2 -0.00014 0.00022 -0.00030
Cl3 0.00032 -0.00184 0.00036
Cl4 -0.00054 -0.00255 -0.00179
Cl5 -0.00072 0.00066 0.00079
Cl6 -0.00067 0.00076 -0.00147
Cl7 -0.00059 -0.00010 -0.00100
Cl8 0.00023 0.00302 0.00213
Cl9 -0.00478 0.00569 0.00271
Cl10 0.00060 -0.00047 0.00024
Cl11 -0.00196 -0.00049 -0.00086
Cl12 -0.00118 0.00258 -0.00254
Cl13 -0.00080 -0.00408 0.00064
Cl14 0.00148 0.00160 -0.00203
Cl15 0.00061 -0.00060 -0.00109
Cl16 0.00018 -0.00012 0.00035
Cl17 0.00046 -0.00069 -0.00075
Cl18 0.00117 -0.00003 0.00036
Cl19 0.00117 0.00040 0.00034
Cl20 0.00010 0.00092 -0.00112
Cl21 -0.00005 -0.00003 0.00044
Cl22 0.00085 0.00199 0.00006
Cl23 0.00050 0.00072 -0.00004
Cl24 -0.00011 -0.00066 0.00145
Cl25 0.03083 -0.04886 0.06440
Cl26 0.00083 -0.00217 0.00211
Cl27 -0.00021 -0.00187 0.00032
Cl28 0.10641 -0.14356 -0.04304
Cl29 0.00078 0.00006 -0.00016
Cl30 -0.00083 -0.00272 0.00144
Cl31 -0.00071 -0.00045 -0.00075
Cl32 -0.00038 0.00111 -0.00016
Cl33 -0.05524 -0.04363 0.03687
Cl34 0.00053 0.00050 0.00047
Cl35 0.00216 -0.00304 -0.00251
Cl36 -0.00134 -0.00094 -0.00046
Br1 0.00139 -0.00037 0.00140
Br2 0.00130 -0.00262 -0.00280
Br3 0.00013 -0.00130 0.00133
Br4 -0.00087 -0.00019 -0.00112
Br5 0.00009 0.00008 0.00163
Br6 -0.05986 -0.09996 -0.06384
Br7 0.00019 0.00049 0.00051
Br8 -0.00064 0.00007 0.00004

Ti6 moved by -0.00103 -0.00150 0.01489
Na1 -0.00173 0.00055 0.00087
Na2 -0.00439 -0.00288 0.00768
Al1 0.00040 -0.00052 0.00063
Al2 -0.00009 0.00028 0.00426
Al3 0.00046 0.00205 0.00564
Al4 -0.00167 0.00045 -0.00251
Al5 -0.00082 0.00101 0.00253
Al6 0.00193 -0.00100 0.00543
Ti1 -0.00299 0.00427 0.00175
Ti2 -0.00030 0.00181 0.00945
Ti3 0.00112 0.00263 -0.00480
Ti4 -0.00255 -0.00164 0.00103
Ti5 -0.00014 0.00035 0.00279
Ti6 0.05248 0.02964 -0.32354
Cl1 0.00038 -0.00010 -0.00099
Cl2 0.00012 -0.00020 -0.00188
Cl3 -0.00007 -0.00128 -0.00006
Cl4 -0.00072 -0.00197 -0.00324
Cl5 -0.00047 0.00054 0.00000
Cl6 -0.00121 0.00176 -0.00349
Cl7 -0.00156 -0.00192 -0.00176
Cl8 0.00008 0.00182 0.00137
Cl9 -0.00280 0.00295 0.00193
Cl10 0.00071 -0.00024 -0.00031
Cl11 0.00145 -0.00006 -0.00078
Cl12 -0.00038 0.00123 -0.00179
Cl13 -0.00013 -0.00122 -0.00063
Cl14 -0.00057 0.00007 -0.00035
Cl15 0.00046 -0.00027 -0.00094
Cl16 0.00029 -0.00029 -0.00117
Cl17 0.00174 -0.00305 -0.00147
Cl18 0.00022 -0.00058 -0.00040
Cl19 0.00155 0.00019 -0.00047
Cl20 0.00086 0.00041 0.00057
Cl21 0.00035 -0.00049 -0.00223
Cl22 0.00066 0.00127 0.00010
Cl23 0.00035 0.00028 -0.00083
Cl24 -0.00007 0.00060 0.00016
Cl25 0.05608 -0.06386 0.14361
Cl26 -0.00011 -0.00104 -0.00171
Cl27 0.00188 0.00047 -0.00055
Cl28 -0.03124 0.03400 0.02890
Cl29 0.00164 0.00049 -0.00033
Cl30 0.00021 -0.00112 0.00236
Cl31 -0.00120 0.00011 -0.00218
Cl32 -0.00069 -0.00008 -0.00028
Cl33 -0.11201 -0.05095 0.09206
Cl34 0.00081 -0.00024 -0.00092
Cl35 0.00168 -0.00007 0.00005
Cl36 -0.00154 -0.00090 -0.00107
Br1 0.00090 -0.00066 0.00096
Br2 0.00073 -0.00144 -0.00535
Br3 0.00163 -0.00363 0.00457
Br4 -0.00197 0.00123 -0.00377
Br5 0.00128 -0.00074 -0.00025
Br6 0.03778 0.05286 0.05302
Br7 0.00086 0.00045 0.00053
Br8 0.00038 -0.00137 -0.00236

Ti6 moved by 0.00103 0.00150 -0.01489
Na1 -0.00088 -0.00114 0.00070
Na2 0.00413 0.00361 -0.00672
Al1 0.00138 -0.00174 0.00187
Al2 -0.00090 0.00255 -0.00639
Al3 -0.00147 -0.00193 -0.00595
Al4 0.00244 0.00024 0.00039
Al5 -0.00142 -0.00205 -0.00134
Al6 0.00030 0.00136 -0.00498
Ti1 0.00351 -0.00354 -0.00058
Ti2 0.00015 -0.00063 -0.00983
Ti3 0.00122 0.00189 0.00199
Ti4 0.00176 0.00210 -0.00134
Ti5 0.00047 0.00048 -0.00170
Ti6 -0.04427 -0.03302 0.32960
Cl1 0.00051 -0.00075 0.00123
Cl2 -0.00039 0.00031 0.00189
Cl3 0.00041 0.00181 0.00080
Cl4 -0.00003 0.00075 0.00157
Cl5 -0.00039 0.00075 0.00042
Cl6 0.00085 -0.00222 0.00294
Cl7 -0.00227 -0.00276 -0.00317
Cl8 -0.00007 0.00184 0.00124
Cl9 -0.00251 0.00293 0.00118
Cl10 0.00019 -0.00054 0.00142
Cl11 -0.00245 0.00032 -0.00047
Cl12 -0.00083 0.00147 -0.00275
Cl13 0.00053 0.00028 0.00061
Cl14 0.00104 0.00086 -0.00191
Cl15 0.00005 -0.00010 0.00055
Cl16 -0.00003 0.00050 0.00264
Cl17 0.00128 -0.00229 -0.00182
Cl18 0.00191 0.00121 0.00061
Cl19 0.00134 0.00052 0.00053
Cl20 0.00046 -0.00066 0.00100
Cl21 -0.00052 0.00103 0.00220
Cl22 0.00010 -0.00061 0.00015
Cl23 0.00039 -0.00106 0.00075
Cl24 -0.00001 -0.00110 0.00342
Cl25 -0.06011 0.06733 -0.14986
Cl26 0.00004 0.00044 0.00256
Cl27 -0.00151 0.00084 0.00016
Cl28 0.03039 -0.03094 -0.02625
Cl29 -0.00119 -0.00061 0.00025
Cl30 0.00038 0.00095 -0.00200
Cl31 -0.00041 -0.00087 0.00015
Cl32 -0.00086 -0.00038 -0.00005
Cl33 0.10620 0.04861 -0.09235
Cl34 0.00051 0.00077 0.00115
Cl35 -0.00201 -0.00202 -0.00210
Cl36 -0.00095 -0.00139 0.00050
Br1 0.00035 0.00092 -0.00077
Br2 -0.00081 0.00112 0.00596
Br3 0.00061 -0.00210 0.00156
Br4 0.00044 -0.00179 0.00277
Br5 0.00037 -0.00015 0.00112
Br6 -0.03691 -0.05239 -0.05492
Br7 0.00044 0.00048 0.00059
Br8 -0.00093 0.00050 0.00064

Cl1 moved by 0.01500 -0.00001 0.00001
Na1 -0.00170 -0.00018 0.00058
Na2 0.00053 0.00120 -0.00079
Al1 0.00264 -0.00073 0.00189
Al2 0.19470 -0.02838 -0.00684
Al3 -0.00122 -0.00053 -0.00017
Al4 0.00734 0.00138 -0.00347
Al5 -0.00026 -0.00036 0.00039
Al6 -0.00863 0.00209 0.00017
Ti1 -0.00025 0.00013 0.00148
Ti2 -0.00102 -0.00035 -0.00163
Ti3 0.00083 0.00245 -0.00133
Ti4 -0.00067 0.00045 0.00028
Ti5 -0.00050 0.00091 -0.00044
Ti6 -0.00087 0.00047 0.00004
Cl1 -0.22885 0.02914 0.00650
Cl2 0.00399 -0.00143 0.00011
Cl3 0.00019 0.00045 0.00025
Cl4 0.00049 0.00032 -0.00059
Cl5 -0.00088 0.00044 0.00042
Cl6 0.00247 -0.00145 0.00041
Cl7 -0.00190 -0.00235 -0.00247
Cl8 -0.00116 0.00093 0.00040
Cl9 -0.00250 0.00281 0.00150
Cl10 0.00134 -0.00030 0.00064
Cl11 -0.00013 0.00017 -0.00065
Cl12 -0.00096 0.00145 -0.00237
Cl13 0.00025 0.00021 0.00079
Cl14 0.00034 0.00051 -0.00118
Cl15 0.00039 -0.00034 -0.00055
Cl16 0.00983 -0.00490 -0.00497
Cl17 0.00140 -0.00300 -0.00194
Cl18 0.00121 0.00029 0.00009
Cl19 0.00115 0.00031 0.00011
Cl20 0.00062 -0.00008 0.00070
Cl21 0.00002 0.00036 -0.00002
Cl22 0.00036 0.00024 0.00012
Cl23 0.00212 0.00062 0.00015
Cl24 0.00496 -0.00561 0.00972
Cl25 0.00042 -0.00062 0.00089
Cl26 0.00008 -0.00024 0.00045
Cl27 -0.00177 0.00132 -0.00114
Cl28 -0.00022 0.00144 0.00113
Cl29 0.00042 -0.00006 -0.00005
Cl30 -0.00051 -0.00042 0.00081
Cl31 -0.00033 -0.00101 -0.00005
Cl32 -0.00082 -0.00041 -0.00015
Cl33 -0.00014 -0.00010 -0.00115
Cl34 0.00048 0.00039 0.00015
Cl35 -0.00237 -0.00008 -0.00226
Cl36 0.01655 0.00593 0.00079
Br1 0.00052 0.00030 -0.00019
Br2 -0.00014 0.00000 0.00078
Br3 0.00117 -0.00293 0.00314
Br4 -0.00082 0.00018 0.00034
Br5 0.00073 -0.00033 0.00065
Br6 0.00014 -0.00048 -0.00090
Br7 0.00108 0.00046 0.00055
Br8 -0.00007 -0.00068 -0.00124

Cl1 moved by -0.01500 0.00001 -0.00001
Na1 -0.00093 -0.00041 0.00096
Na2 -0.00107 -0.00066 0.00204
Al1 -0.00081 -0.00154 0.00059
Al2 -0.18157 0.02868 0.00440
Al3 0.00022 0.00071 -0.00014
Al4 -0.00653 -0.00069 0.00133
Al5 -0.00196 -0.00065 0.00080
Al6 0.01086 -0.00178 0.00030
Ti1 0.00078 0.00059 -0.00027
Ti2 0.00089 0.00145 0.00114
Ti3 0.00150 0.00206 -0.00147
Ti4 -0.00010 0.00002 -0.00054
Ti5 0.00082 -0.00005 0.00156
Ti6 -0.00023 0.00048 0.00022
Cl1 0.21543 -0.02738 -0.00614
Cl2 -0.00437 0.00158 -0.00014
Cl3 0.00015 0.00008 0.00049
Cl4 -0.00127 -0.00158 -0.00110
Cl5 0.00000 0.00084 0.00002
Cl6 -0.00287 0.00103 -0.00096
Cl7 -0.00193 -0.00232 -0.00246
Cl8 0.00117 0.00270 0.00220
Cl9 -0.00281 0.00307 0.00162
Cl10 -0.00043 -0.00048 0.00047
Cl11 -0.00088 0.00010 -0.00059
Cl12 -0.00027 0.00126 -0.00217
Cl13 0.00018 -0.00110 -0.00081
Cl14 0.00014 0.00043 -0.00108
Cl15 0.00012 -0.00004 0.00013
Cl16 -0.00946 0.00504 0.00635
Cl17 0.00161 -0.00232 -0.00135
Cl18 0.00091 0.00032 0.00013
Cl19 0.00174 0.00039 -0.00005
Cl20 0.00070 -0.00015 0.00085
Cl21 -0.00019 0.00017 -0.00002
Cl22 0.00039 0.00041 0.00014
Cl23 -0.00135 -0.00137 -0.00023
Cl24 -0.00497 0.00504 -0.00603
Cl25 0.00001 -0.00057 0.00083
Cl26 -0.00014 -0.00038 0.00040
Cl27 0.00216 0.00001 0.00074
Cl28 -0.00037 0.00155 0.00115
Cl29 0.00002 -0.00006 -0.00004
Cl30 0.00105 0.00024 -0.00043
Cl31 -0.00128 0.00023 -0.00198
Cl32 -0.00072 -0.00006 -0.00018
Cl33 -0.00033 -0.00017 -0.00104
Cl34 0.00084 0.00014 0.00008
Cl35 0.00208 -0.00199 0.00016
Cl36 -0.01874 -0.00805 -0.00134
Br1 0.00072 -0.00002 0.00038
Br2 0.00010 -0.00035 0.00004
Br3 0.00107 -0.00280 0.00299
Br4 -0.00069 -0.00074 -0.00130
Br5 0.00093 -0.00057 0.00020
Br6 -0.00006 -0.00062 -0.00101
Br7 0.00024 0.00047 0.00056
Br8 -0.00047 -0.00020 -0.00049

Cl1 moved by -0.00061 0.01499 0.00000
Na1 -0.00115 -0.00085 0.00068
Na2 0.00294 0.00329 -0.00367
Al1 -0.00017 -0.00199 0.00001
Al2 -0.03882 0.01853 -0.00155
Al3 -0.00040 -0.00045 -0.00023
Al4 -0.00014 0.00070 0.00179
Al5 -0.00113 -0.00171 0.00066
Al6 -0.00244 0.00088 0.00016
Ti1 0.00024 0.00104 0.00089
Ti2 -0.00030 0.00260 -0.00116
Ti3 0.00117 0.00214 -0.00159
Ti4 -0.00033 -0.00018 -0.00030
Ti5 0.00037 -0.00024 0.00172
Ti6 -0.00051 0.00051 0.00048
Cl1 0.03800 -0.03212 0.00220
Cl2 -0.00020 -0.00019 -0.00059
Cl3 0.00008 -0.00010 0.00041
Cl4 -0.00049 -0.00053 -0.00081
Cl5 -0.00030 0.00097 0.00001
Cl6 0.00023 -0.00067 0.00030
Cl7 -0.00186 -0.00225 -0.00239
Cl8 0.00034 0.00602 0.00410
Cl9 -0.00270 0.00298 0.00158
Cl10 0.00051 -0.00044 0.00052
Cl11 -0.00048 0.00010 -0.00063
Cl12 -0.00045 0.00135 -0.00198
Cl13 -0.00006 -0.00138 -0.00006
Cl14 0.00021 0.00047 -0.00112
Cl15 0.00019 -0.00008 -0.00003
Cl16 -0.00520 -0.00082 0.00367
Cl17 0.00145 -0.00201 -0.00116
Cl18 0.00117 0.00066 0.00013
Cl19 0.00143 0.00064 -0.00001
Cl20 0.00065 -0.00009 0.00076
Cl21 -0.00012 0.00047 0.00007
Cl22 0.00043 0.00054 0.00013
Cl23 0.00112 0.00035 0.00005
Cl24 -0.00432 0.00005 -0.00152
Cl25 0.00014 -0.00050 0.00063
Cl26 -0.00005 -0.00008 0.00039
Cl27 0.00029 0.00308 -0.00241
Cl28 -0.00025 0.00148 0.00111
Cl29 0.00018 -0.00004 -0.00004
Cl30 0.00020 0.00003 -0.00035
Cl31 -0.00150 0.00155 -0.00281
Cl32 -0.00062 0.00023 -0.00019
Cl33 -0.00019 -0.00013 -0.00112
Cl34 0.00062 0.00057 0.00019
Cl35 0.00032 -0.00195 -0.00188
Cl36 0.00907 0.00067 0.00022
Br1 0.00061 0.00015 0.00003
Br2 -0.00011 -0.00012 0.00067
Br3 0.00112 -0.00290 0.00315
Br4 0.00006 0.00129 0.00218
Br5 0.00098 -0.00063 0.00011
Br6 -0.00003 -0.00065 -0.00104
Br7 0.00047 0.00046 0.00057
Br8 -0.00019 -0.00073 -0.00108

Cl1 moved by 0.00061 -0.01499 0.00000
Na1 -0.00146 0.00026 0.00088
Na2 -0.00331 -0.00253 0.00474
Al1 0.00195 -0.00030 0.00244
Al2 0.03717 -0.01505 -0.00057
Al3 -0.00059 0.00059 -0.00008
Al4 0.00088 -0.00001 -0.00393
Al5 -0.00111 0.00068 0.00053
Al6 0.00470 -0.00056 0.00030
Ti1 0.00030 -0.00031 0.00031
Ti2 0.00019 -0.00151 0.00065
Ti3 0.00117 0.00237 -0.00122
Ti4 -0.00045 0.00064 0.00004
Ti5 -0.00005 0.00109 -0.00058
Ti6 -0.00058 0.00044 -0.00020
Cl1 -0.03639 0.03042 -0.00205
Cl2 -0.00008 0.00031 0.00060
Cl3 0.00027 0.00063 0.00033
Cl4 -0.00027 -0.00070 -0.00087
Cl5 -0.00057 0.00031 0.00043
Cl6 -0.00061 0.00024 -0.00087
Cl7 -0.00197 -0.00243 -0.00254
Cl8 -0.00033 -0.00219 -0.00137
Cl9 -0.00261 0.00290 0.00153
Cl10 0.00038 -0.00034 0.00060
Cl11 -0.00053 0.00017 -0.00062
Cl12 -0.00078 0.00136 -0.00256
Cl13 0.00047 0.00047 0.00004
Cl14 0.00026 0.00046 -0.00114
Cl15 0.00032 -0.00030 -0.00039
Cl16 0.00546 0.00108 -0.00221
Cl17 0.00156 -0.00330 -0.00211
Cl18 0.00096 -0.00003 0.00008
Cl19 0.00147 0.00007 0.00008
Cl20 0.00068 -0.00014 0.00079
Cl21 -0.00005 0.00007 -0.00010
Cl22 0.00032 0.00011 0.00013
Cl23 -0.00037 -0.00112 -0.00013
Cl24 0.00424 -0.00050 0.00510
Cl25 0.00028 -0.00068 0.00108
Cl26 -0.00001 -0.00054 0.00046
Cl27 0.00010 -0.00186 0.00209
Cl28 -0.00035 0.00150 0.00118
Cl29 0.00025 -0.00009 -0.00004
Cl30 0.00036 -0.00021 0.00072
Cl31 -0.00013 -0.00224 0.00071
Cl32 -0.00092 -0.00070 -0.00014
Cl33 -0.00028 -0.00015 -0.00107
Cl34 0.00070 -0.00004 0.00004
Cl35 -0.00060 -0.00013 -0.00019
Cl36 -0.01152 -0.00296 -0.00078
Br1 0.00063 0.00012 0.00015
Br2 0.00007 -0.00023 0.00014
Br3 0.00112 -0.00282 0.00298
Br4 -0.00159 -0.00195 -0.00322
Br5 0.00069 -0.00027 0.00073
Br6 0.00011 -0.00045 -0.00088
Br7 0.00084 0.00047 0.00054
Br8 -0.00035 -0.00015 -0.00066

Cl1 moved by -0.00103 -0.00150 0.01489
Na1 -0.00117 -0.00025 0.00093
Na2 -0.00479 -0.00393 0.00633
Al1 0.00048 -0.00134 0.00128
Al2 -0.01144 0.00084 0.01168
Al3 -0.00045 0.00024 0.00055
Al4 -0.00060 0.00281 -0.00312
Al5 -0.00129 -0.00032 0.00109
Al6 0.00274 -0.00013 0.00069
Ti1 0.00044 0.00054 -0.00070
Ti2 -0.00034 -0.00035 -0.00028
Ti3 0.00138 0.00200 -0.00197
Ti4 -0.00032 0.00015 -0.00077
Ti5 0.00000 0.00056 0.00001
Ti6 -0.00046 0.00082 -0.00096
Cl1 0.01993 0.00310 -0.02917
Cl2 -0.00009 -0.00002 0.00003
Cl3 0.00014 0.00013 0.00046
Cl4 -0.00060 -0.00087 -0.00122
Cl5 -0.00033 0.00073 0.00002
Cl6 -0.00066 0.00028 -0.00087
Cl7 -0.00180 -0.00221 -0.00230
Cl8 -0.00001 0.00373 0.00209
Cl9 -0.00287 0.00314 0.00171
Cl10 0.00054 -0.00042 0.00051
Cl11 -0.00060 0.00013 -0.00057
Cl12 -0.00057 0.00145 -0.00229
Cl13 0.00102 0.00083 0.00250
Cl14 0.00012 0.00039 -0.00102
Cl15 0.00013 -0.00003 0.00011
Cl16 -0.00812 0.00427 0.00211
Cl17 0.00154 -0.00261 -0.00158
Cl18 0.00105 0.00024 0.00007
Cl19 0.00155 0.00033 -0.00014
Cl20 0.00076 -0.00024 0.00105
Cl21 -0.00001 0.00020 -0.00028
Cl22 0.00038 0.00036 0.00015
Cl23 0.00008 -0.00058 -0.00015
Cl24 0.00599 -0.00270 0.00334
Cl25 0.00031 -0.00088 0.00145
Cl26 -0.00011 -0.00033 0.00020
Cl27 0.00016 -0.00189 0.00092
Cl28 -0.00037 0.00149 0.00127
Cl29 0.00017 -0.00006 -0.00001
Cl30 0.00065 -0.00055 0.00076
Cl31 -0.00042 -0.00156 -0.00006
Cl32 -0.00079 -0.00030 -0.00016
Cl33 -0.00046 -0.00027 -0.00087
Cl34 0.00073 0.00014 -0.00009
Cl35 0.00008 -0.00228 0.00456
Cl36 -0.00403 -0.00212 -0.00232
Br1 0.00081 -0.00016 0.00063
Br2 -0.00019 0.00008 0.00089
Br3 0.00113 -0.00288 0.00313
Br4 -0.00062 0.00068 0.00028
Br5 0.00075 -0.00034 0.00064
Br6 0.00010 -0.00046 -0.00078
Br7 0.00078 0.00047 0.00055
Br8 -0.00039 -0.00006 -0.00044

Cl1 moved by 0.00103 0.00150 -0.01489
Na1 -0.00145 -0.00034 0.00062
Na2 0.00419 0.00444 -0.00514
Al1 0.00132 -0.00094 0.00118
Al2 0.00923 0.00217 -0.01368
Al3 -0.00054 -0.00008 -0.00086
Al4 0.00132 -0.00209 0.00099
Al5 -0.00095 -0.00070 0.00010
Al6 -0.00044 0.00045 -0.00022
Ti1 0.00010 0.00018 0.00190
Ti2 0.00022 0.00146 -0.00024
Ti3 0.00095 0.00251 -0.00083
Ti4 -0.00046 0.00032 0.00051
Ti5 0.00033 0.00029 0.00112
Ti6 -0.00062 0.00014 0.00124
Cl1 -0.01749 -0.00380 0.02905
Cl2 -0.00021 0.00014 -0.00002
Cl3 0.00021 0.00040 0.00028
Cl4 -0.00017 -0.00037 -0.00046
Cl5 -0.00054 0.00055 0.00042
Cl6 0.00028 -0.00071 0.00030
Cl7 -0.00203 -0.00247 -0.00263
Cl8 0.00002 -0.00003 0.00053
Cl9 -0.00244 0.00274 0.00141
Cl10 0.00035 -0.00036 0.00060
Cl11 -0.00040 0.00014 -0.00068
Cl12 -0.00066 0.00126 -0.00225
Cl13 -0.00063 -0.00176 -0.00266
Cl14 0.00035 0.00055 -0.00125
Cl15 0.00039 -0.00035 -0.00053
Cl16 0.00844 -0.00410 -0.00062
Cl17 0.00146 -0.00271 -0.00171
Cl18 0.00108 0.00038 0.00014
Cl19 0.00135 0.00038 0.00020
Cl20 0.00057 0.00001 0.00051
Cl21 -0.00016 0.00034 0.00025
Cl22 0.00037 0.00030 0.00010
Cl23 0.00065 -0.00021 0.00007
Cl24 -0.00602 0.00220 0.00022
Cl25 0.00012 -0.00031 0.00026
Cl26 0.00005 -0.00029 0.00065
Cl27 0.00024 0.00314 -0.00128
Cl28 -0.00023 0.00149 0.00102
Cl29 0.00026 -0.00007 -0.00007
Cl30 -0.00009 0.00036 -0.00039
Cl31 -0.00121 0.00083 -0.00200
Cl32 -0.00076 -0.00018 -0.00017
Cl33 -0.00001 0.00000 -0.00132
Cl34 0.00059 0.00039 0.00032
Cl35 -0.00036 0.00016 -0.00640
Cl36 0.00143 -0.00020 0.00176
Br1 0.00044 0.00044 -0.00045
Br2 0.00015 -0.00043 -0.00008
Br3 0.00111 -0.00284 0.00300
Br4 -0.00091 -0.00126 -0.00126
Br5 0.00091 -0.00056 0.00020
Br6 -0.00002 -0.00065 -0.00114
Br7 0.00052 0.00046 0.00056
Br8 -0.00015 -0.00082 -0.00129

Cl2 moved by 0.01500 -0.00001 0.00001
Na1 -0.00115 -0.00012 0.00090
Na2 -0.00030 0.00077 -0.00053
Al1 0.00052 -0.00084 0.00160
Al2 -0.00514 -0.00364 -0.00098
Al3 -0.00033 0.00072 -0.00030
Al4 -0.00023 0.00008 -0.00082
Al5 -0.00142 -0.00006 0.00038
Al6 0.03498 -0.03487 -0.05312
Ti1 0.00156 -0.00021 0.00028
Ti2 -0.00087 0.00112 -0.00006
Ti3 0.00120 0.00225 -0.00097
Ti4 -0.00024 0.00023 -0.00008
Ti5 0.00098 -0.00050 0.00197
Ti6 -0.00054 0.00048 0.00040
Cl1 0.00468 -0.00033 0.00050
Cl2 -0.04599 0.03783 0.06129
Cl3 0.00018 0.00036 0.00033
Cl4 -0.00057 -0.00105 -0.00088
Cl5 -0.00033 0.00051 0.00030
Cl6 -0.00370 -0.00028 0.00000
Cl7 -0.00200 -0.00242 -0.00258
Cl8 0.00027 0.00164 0.00114
Cl9 -0.00261 0.00287 0.00146
Cl10 0.00100 -0.00055 0.00035
Cl11 -0.00117 0.00013 -0.00080
Cl12 -0.00054 0.00129 -0.00241
Cl13 0.00094 -0.00094 -0.00068
Cl14 0.00030 0.00052 -0.00121
Cl15 0.00025 -0.00020 -0.00018
Cl16 0.00307 0.00261 0.00129
Cl17 0.00157 -0.00273 -0.00170
Cl18 0.00089 0.00011 0.00013
Cl19 0.00153 0.00029 0.00010
Cl20 0.00064 -0.00009 0.00072
Cl21 -0.00011 0.00015 0.00005
Cl22 0.00037 0.00032 0.00012
Cl23 -0.00235 -0.00152 -0.00110
Cl24 0.00056 0.00027 0.00140
Cl25 0.00018 -0.00054 0.00075
Cl26 0.00002 -0.00055 0.00055
Cl27 0.00037 0.00071 -0.00011
Cl28 -0.00027 0.00145 0.00110
Cl29 0.00012 -0.00007 -0.00006
Cl30 0.00031 0.00000 0.00004
Cl31 0.00043 0.00191 -0.00255
Cl32 -0.00071 0.00010 -0.00020
Cl33 -0.00019 -0.00012 -0.00114
Cl34 0.00077 0.00013 0.00018
Cl35 -0.00003 -0.00101 -0.00102
Cl36 0.01097 -0.00211 -0.00676
Br1 0.00058 0.00016 0.00010
Br2 0.00008 -0.00030 0.00018
Br3 0.00107 -0.00277 0.00289
Br4 -0.00061 -0.00038 -0.00024
Br5 0.00094 -0.00059 0.00014
Br6 -0.00001 -0.00059 -0.00099
Br7 0.00026 0.00050 0.00060
Br8 -0.00014 -0.00013 0.00010

Cl2 moved by -0.01500 0.00001 -0.00001
Na1 -0.00146 -0.00046 0.00066
Na2 0.00001 -0.00008 0.00155
Al1 0.00128 -0.00145 0.00087
Al2 0.00411 0.00648 -0.00112
Al3 -0.00066 -0.00056 -0.00002
Al4 0.00099 0.00063 -0.00135
Al5 -0.00082 -0.00095 0.00080
Al6 -0.03207 0.03567 0.05427
Ti1 -0.00102 0.00093 0.00091
Ti2 0.00075 0.00000 -0.00041
Ti3 0.00113 0.00227 -0.00183
Ti4 -0.00053 0.00024 -0.00018
Ti5 -0.00063 0.00134 -0.00082
Ti6 -0.00055 0.00047 -0.00011
Cl1 -0.00368 -0.00055 -0.00023
Cl2 0.04517 -0.03816 -0.06195
Cl3 0.00017 0.00017 0.00041
Cl4 -0.00019 -0.00017 -0.00081
Cl5 -0.00054 0.00077 0.00014
Cl6 0.00334 -0.00016 -0.00068
Cl7 -0.00184 -0.00226 -0.00235
Cl8 -0.00026 0.00204 0.00148
Cl9 -0.00270 0.00300 0.00165
Cl10 -0.00011 -0.00023 0.00076
Cl11 0.00015 0.00014 -0.00044
Cl12 -0.00068 0.00142 -0.00212
Cl13 -0.00049 0.00001 0.00063
Cl14 0.00018 0.00042 -0.00106
Cl15 0.00027 -0.00019 -0.00024
Cl16 -0.00288 -0.00247 0.00016
Cl17 0.00143 -0.00258 -0.00158
Cl18 0.00124 0.00051 0.00008
Cl19 0.00136 0.00042 -0.00003
Cl20 0.00068 -0.00014 0.00084
Cl21 -0.00006 0.00038 -0.00008
Cl22 0.00038 0.00033 0.00014
Cl23 0.00312 0.00067 0.00098
Cl24 -0.00064 -0.00077 0.00219
Cl25 0.00024 -0.00064 0.00095
Cl26 -0.00008 -0.00008 0.00030
Cl27 0.00002 0.00058 -0.00027
Cl28 -0.00033 0.00153 0.00118
Cl29 0.00032 -0.00005 -0.00002
Cl30 0.00024 -0.00019 0.00033
Cl31 -0.00199 -0.00260 0.00047
Cl32 -0.00084 -0.00057 -0.00013
Cl33 -0.00028 -0.00016 -0.00105
Cl34 0.00055 0.00040 0.00005
Cl35 -0.00026 -0.00107 -0.00103
Cl36 -0.01369 -0.00009 0.00636
Br1 0.00066 0.00012 0.00008
Br2 -0.00012 -0.00006 0.00062
Br3 0.00117 -0.00295 0.00323
Br4 -0.00092 -0.00018 -0.00074
Br5 0.00073 -0.00031 0.00070
Br6 0.00008 -0.00051 -0.00092
Br7 0.00103 0.00043 0.00053
Br8 -0.00042 -0.00074 -0.00184

Cl2 moved by -0.00061 0.01499 0.00000
Na1 -0.00238 -0.00123 -0.00029
Na2 0.00033 0.00022 0.00206
Al1 0.00103 -0.00124 0.00043
Al2 0.00004 0.00511 0.00076
Al3 -0.00082 -0.00322 -0.00019
Al4 0.00028 0.00037 -0.00076
Al5 -0.00095 -0.00185 0.00069
Al6 -0.03512 0.06788 0.08607
Ti1 -0.00083 0.00102 0.00022
Ti2 0.00047 -0.00071 -0.00091
Ti3 0.00090 0.00251 -0.00202
Ti4 -0.00035 -0.00018 -0.00031
Ti5 -0.00031 0.00084 0.00130
Ti6 -0.00044 0.00032 -0.00013
Cl1 -0.00122 -0.00074 -0.00011
Cl2 0.04037 -0.08211 -0.09607
Cl3 0.00014 0.00011 0.00042
Cl4 0.00027 0.00405 -0.00162
Cl5 -0.00064 0.00071 0.00019
Cl6 -0.00011 -0.00394 -0.00055
Cl7 -0.00179 -0.00219 -0.00230
Cl8 0.00016 0.00192 0.00156
Cl9 -0.00261 0.00288 0.00155
Cl10 0.00006 0.00036 0.00116
Cl11 0.00014 0.00013 -0.00038
Cl12 -0.00055 0.00127 -0.00200
Cl13 -0.00005 0.00036 0.00047
Cl14 0.00012 0.00040 -0.00103
Cl15 0.00019 -0.00006 -0.00005
Cl16 0.00250 0.00068 0.00012
Cl17 0.00142 -0.00250 -0.00142
Cl18 0.00154 0.00107 0.00015
Cl19 0.00159 0.00058 -0.00005
Cl20 0.00065 -0.00009 0.00080
Cl21 -0.00018 0.00114 0.00019
Cl22 0.00042 0.00052 0.00012
Cl23 -0.00099 0.01136 0.00878
Cl24 -0.00021 -0.00040 0.00159
Cl25 0.00023 -0.00061 0.00089
Cl26 -0.00028 0.00100 -0.00005
Cl27 0.00012 0.00068 -0.00031
Cl28 -0.00039 0.00163 0.00123
Cl29 0.00019 -0.00001 -0.00003
Cl30 0.00026 -0.00007 0.00013
Cl31 0.00032 0.00082 -0.00191
Cl32 -0.00067 0.00005 -0.00019
Cl33 -0.00029 -0.00016 -0.00103
Cl34 0.00048 0.00060 0.00013
Cl35 -0.00008 -0.00117 -0.00114
Cl36 -0.00608 -0.00425 0.00160
Br1 0.00076 -0.00002 0.00036
Br2 -0.00022 0.00012 0.00090
Br3 0.00125 -0.00311 0.00352
Br4 -0.00080 -0.00018 -0.00063
Br5 0.00097 -0.00072 0.00008
Br6 0.00007 -0.00049 -0.00092
Br7 0.00135 0.00120 0.00011
Br8 -0.00020 -0.00064 -0.00125

Cl2 moved by 0.00061 -0.01499 0.00000
Na1 -0.00024 0.00065 0.00184
Na2 -0.00063 0.00046 -0.00106
Al1 0.00078 -0.00103 0.00204
Al2 -0.00105 -0.00234 -0.00290
Al3 -0.00016 0.00340 -0.00011
Al4 0.00047 0.00033 -0.00140
Al5 -0.00128 0.00085 0.00050
Al6 0.03599 -0.06690 -0.08230
Ti1 0.00138 -0.00031 0.00098
Ti2 -0.00060 0.00183 0.00044
Ti3 0.00142 0.00202 -0.00078
Ti4 -0.00042 0.00066 0.00005
Ti5 0.00065 0.00005 -0.00021
Ti6 -0.00065 0.00063 0.00042
Cl1 0.00212 -0.00010 0.00035
Cl2 -0.03928 0.08155 0.09276
Cl3 0.00020 0.00043 0.00031
Cl4 -0.00105 -0.00544 -0.00001
Cl5 -0.00023 0.00057 0.00025
Cl6 -0.00025 0.00349 -0.00013
Cl7 -0.00204 -0.00249 -0.00264
Cl8 -0.00015 0.00175 0.00106
Cl9 -0.00270 0.00300 0.00156
Cl10 0.00084 -0.00118 -0.00008
Cl11 -0.00115 0.00014 -0.00086
Cl12 -0.00068 0.00143 -0.00253
Cl13 0.00048 -0.00128 -0.00051
Cl14 0.00036 0.00054 -0.00123
Cl15 0.00033 -0.00033 -0.00037
Cl16 -0.00228 -0.00047 0.00135
Cl17 0.00159 -0.00282 -0.00186
Cl18 0.00058 -0.00046 0.00006
Cl19 0.00130 0.00012 0.00012
Cl20 0.00067 -0.00014 0.00076
Cl21 0.00001 -0.00061 -0.00023
Cl22 0.00033 0.00013 0.00013
Cl23 0.00170 -0.01189 -0.00866
Cl24 0.00013 -0.00009 0.00199
Cl25 0.00019 -0.00057 0.00082
Cl26 0.00023 -0.00164 0.00091
Cl27 0.00027 0.00062 -0.00006
Cl28 -0.00021 0.00136 0.00106
Cl29 0.00024 -0.00011 -0.00005
Cl30 0.00029 -0.00012 0.00024
Cl31 -0.00190 -0.00157 -0.00013
Cl32 -0.00088 -0.00053 -0.00014
Cl33 -0.00018 -0.00011 -0.00116
Cl34 0.00084 -0.00008 0.00010
Cl35 -0.00022 -0.00091 -0.00090
Cl36 0.00364 0.00194 -0.00218
Br1 0.00048 0.00030 -0.00017
Br2 0.00018 -0.00047 -0.00010
Br3 0.00099 -0.00261 0.00261
Br4 -0.00072 -0.00039 -0.00034
Br5 0.00069 -0.00018 0.00078
Br6 0.00000 -0.00061 -0.00100
Br7 -0.00004 -0.00024 0.00099
Br8 -0.00034 -0.00023 -0.00047

Cl2 moved by -0.00103 -0.00150 0.01489
Na1 -0.00176 -0.00102 0.00053
Na2 -0.00143 0.00232 0.00082
Al1 0.00082 -0.00187 0.00056
Al2 0.00129 0.00535 0.00165
Al3 -0.00049 -0.00038 0.00052
Al4 0.00066 0.00120 -0.00149
Al5 -0.00084 -0.00098 0.00163
Al6 -0.05159 0.08017 0.13917
Ti1 -0.00065 0.00023 -0.00136
Ti2 0.00133 -0.00158 -0.00082
Ti3 0.00134 0.00176 -0.00345
Ti4 -0.00053 0.00030 -0.00062
Ti5 0.00132 0.00150 -0.00007
Ti6 -0.00085 0.00079 -0.00172
Cl1 0.00043 -0.00099 0.00009
Cl2 0.06208 -0.08860 -0.15926
Cl3 0.00025 0.00051 0.00046
Cl4 -0.00051 -0.00210 -0.00058
Cl5 -0.00047 0.00092 -0.00012
Cl6 -0.00139 0.00195 0.01636
Cl7 -0.00158 -0.00194 -0.00199
Cl8 0.00014 0.00218 0.00161
Cl9 -0.00298 0.00348 0.00206
Cl10 -0.00036 0.00027 0.00122
Cl11 0.00013 0.00009 -0.00011
Cl12 -0.00063 0.00147 -0.00205
Cl13 -0.00035 0.00078 0.00081
Cl14 -0.00015 0.00024 -0.00072
Cl15 0.00021 -0.00010 -0.00011
Cl16 0.00065 -0.00071 -0.00103
Cl17 0.00142 -0.00237 -0.00146
Cl18 0.00110 0.00043 0.00000
Cl19 0.00146 0.00047 -0.00023
Cl20 0.00076 -0.00023 0.00107
Cl21 0.00001 0.00037 -0.00043
Cl22 0.00036 0.00026 0.00016
Cl23 -0.00026 0.00455 -0.00007
Cl24 -0.00040 -0.00053 0.00172
Cl25 0.00055 -0.00118 0.00200
Cl26 -0.00012 0.00001 0.00018
Cl27 0.00005 0.00038 -0.00032
Cl28 -0.00032 0.00152 0.00127
Cl29 0.00031 -0.00005 0.00002
Cl30 0.00034 -0.00031 0.00047
Cl31 -0.00145 -0.00139 -0.00081
Cl32 -0.00100 -0.00084 -0.00016
Cl33 -0.00057 -0.00031 -0.00076
Cl34 0.00053 0.00029 -0.00035
Cl35 0.00007 -0.00138 -0.00096
Cl36 -0.00852 -0.00074 0.00071
Br1 0.00092 -0.00028 0.00091
Br2 -0.00028 0.00018 0.00105
Br3 0.00131 -0.00305 0.00363
Br4 -0.00108 0.00012 -0.00102
Br5 0.00070 -0.00032 0.00086
Br6 0.00027 -0.00024 -0.00069
Br7 -0.00010 -0.00037 0.00101
Br8 -0.00013 -0.00025 0.00010

Cl2 moved by 0.00103 0.00150 -0.01489
Na1 -0.00085 0.00044 0.00103
Na2 0.00113 -0.00163 0.00024
Al1 0.00098 -0.00041 0.00192
Al2 -0.00229 -0.00256 -0.00377
Al3 -0.00051 0.00050 -0.00084
Al4 0.00009 -0.00049 -0.00065
Al5 -0.00140 -0.00004 -0.00045
Al6 0.05054 -0.07441 -0.13286
Ti1 0.00121 0.00049 0.00257
Ti2 -0.00147 0.00272 0.00032
Ti3 0.00099 0.00274 0.00066
Ti4 -0.00024 0.00016 0.00035
Ti5 -0.00102 -0.00066 0.00117
Ti6 -0.00024 0.00017 0.00201
Cl1 0.00045 0.00014 0.00015
Cl2 -0.05905 0.08324 0.15315
Cl3 0.00009 0.00002 0.00028
Cl4 -0.00025 0.00087 -0.00109
Cl5 -0.00040 0.00036 0.00055
Cl6 0.00099 -0.00232 -0.01653
Cl7 -0.00225 -0.00273 -0.00295
Cl8 -0.00013 0.00149 0.00101
Cl9 -0.00233 0.00240 0.00105
Cl10 0.00127 -0.00108 -0.00012
Cl11 -0.00116 0.00017 -0.00118
Cl12 -0.00060 0.00124 -0.00249
Cl13 0.00079 -0.00172 -0.00086
Cl14 0.00063 0.00070 -0.00155
Cl15 0.00031 -0.00028 -0.00031
Cl16 -0.00036 0.00095 0.00251
Cl17 0.00158 -0.00294 -0.00183
Cl18 0.00103 0.00020 0.00022
Cl19 0.00143 0.00024 0.00030
Cl20 0.00056 -0.00001 0.00049
Cl21 -0.00018 0.00018 0.00041
Cl22 0.00039 0.00039 0.00009
Cl23 0.00101 -0.00537 -0.00008
Cl24 0.00031 0.00005 0.00185
Cl25 -0.00013 0.00000 -0.00030
Cl26 0.00006 -0.00063 0.00067
Cl27 0.00034 0.00091 -0.00006
Cl28 -0.00027 0.00146 0.00102
Cl29 0.00012 -0.00007 -0.00011
Cl30 0.00021 0.00013 -0.00010
Cl31 -0.00015 0.00063 -0.00120
Cl32 -0.00055 0.00037 -0.00017
Cl33 0.00010 0.00004 -0.00142
Cl34 0.00079 0.00024 0.00058
Cl35 -0.00036 -0.00071 -0.00110
Cl36 0.00601 -0.00152 -0.00131
Br1 0.00032 0.00056 -0.00073
Br2 0.00024 -0.00053 -0.00024
Br3 0.00093 -0.00267 0.00249
Br4 -0.00043 -0.00069 0.00006
Br5 0.00096 -0.00058 -0.00001
Br6 -0.00020 -0.00087 -0.00123
Br7 0.00142 0.00133 0.00009
Br8 -0.00042 -0.00062 -0.00184

Cl3 moved by 0.01500 -0.00001 0.00001
Na1 -0.00133 -0.00038 0.00076
Na2 -0.00013 0.00045 0.00054
Al1 0.00106 -0.00143 0.00131
Al2 -0.00058 0.00206 -0.00088
Al3 -0.00051 -0.00001 -0.00006
Al4 0.00015 0.00084 -0.00115
Al5 -0.00106 -0.00081 0.00053
Al6 0.00108 0.00014 0.00004
Ti1 0.03778 0.06371 0.00045
Ti2 -0.00080 0.00034 0.00022
Ti3 0.00081 0.00166 -0.00131
Ti4 0.00002 -0.00178 -0.00016
Ti5 -0.00017 -0.00018 0.00042
Ti6 -0.00107 0.00032 -0.00016
Cl1 0.00047 -0.00052 0.00008
Cl2 -0.00013 0.00003 0.00009
Cl3 -0.03820 -0.06829 0.00124
Cl4 -0.00037 -0.00060 -0.00088
Cl5 -0.00044 0.00071 0.00017
Cl6 -0.00016 -0.00026 -0.00022
Cl7 -0.00177 -0.00211 -0.00229
Cl8 -0.00001 0.00189 0.00131
Cl9 -0.00270 0.00301 0.00157
Cl10 0.00160 -0.00053 0.00085
Cl11 0.00233 0.00685 -0.00068
Cl12 -0.00070 0.00149 -0.00237
Cl13 0.00140 -0.00026 -0.00045
Cl14 0.00051 0.00065 -0.00132
Cl15 0.00012 0.00027 0.00018
Cl16 0.00029 -0.00032 0.00054
Cl17 0.00146 -0.00254 -0.00161
Cl18 0.00110 0.00042 0.00011
Cl19 0.00142 0.00042 0.00004
Cl20 0.00051 0.00034 0.00041
Cl21 -0.00008 0.00032 -0.00004
Cl22 0.00062 0.00122 0.00013
Cl23 0.00038 -0.00035 0.00000
Cl24 -0.00002 -0.00031 0.00175
Cl25 0.00028 -0.00068 0.00105
Cl26 -0.00004 -0.00027 0.00039
Cl27 0.00021 0.00056 -0.00020
Cl28 -0.00031 0.00145 0.00113
Cl29 -0.00005 0.00006 -0.00003
Cl30 0.00041 -0.00031 0.00036
Cl31 -0.00086 -0.00035 -0.00100
Cl32 -0.00063 0.00020 -0.00017
Cl33 0.00081 -0.00040 -0.00163
Cl34 0.00062 0.00039 0.00020
Cl35 -0.00013 -0.00127 -0.00116
Cl36 -0.00126 -0.00135 -0.00023
Br1 -0.00258 -0.00100 -0.00411
Br2 0.00207 0.00082 0.00001
Br3 0.00108 -0.00279 0.00297
Br4 -0.00087 -0.00016 -0.00070
Br5 0.00077 -0.00026 0.00052
Br6 0.00038 -0.00027 -0.00076
Br7 0.00085 0.00048 0.00058
Br8 -0.00358 -0.00136 0.00355

Cl3 moved by -0.01500 0.00001 -0.00001
Na1 -0.00129 -0.00021 0.00078
Na2 -0.00017 0.00024 0.00048
Al1 0.00074 -0.00084 0.00115
Al2 -0.00041 0.00075 -0.00125
Al3 -0.00048 0.00016 -0.00025
Al4 0.00061 -0.00013 -0.00101
Al5 -0.00117 -0.00021 0.00066
Al6 0.00116 0.00019 0.00043
Ti1 -0.03792 -0.06258 0.00076
Ti2 0.00073 0.00076 -0.00072
Ti3 0.00152 0.00285 -0.00149
Ti4 -0.00081 0.00228 -0.00010
Ti5 0.00049 0.00104 0.00070
Ti6 0.00001 0.00065 0.00044
Cl1 0.00043 -0.00033 0.00016
Cl2 -0.00014 0.00009 -0.00007
Cl3 0.03918 0.06832 -0.00052
Cl4 -0.00039 -0.00063 -0.00080
Cl5 -0.00043 0.00057 0.00027
Cl6 -0.00021 -0.00017 -0.00035
Cl7 -0.00206 -0.00257 -0.00264
Cl8 0.00002 0.00178 0.00131
Cl9 -0.00261 0.00287 0.00154
Cl10 -0.00072 -0.00026 0.00029
Cl11 -0.00327 -0.00636 -0.00056
Cl12 -0.00052 0.00121 -0.00216
Cl13 -0.00104 -0.00064 0.00045
Cl14 -0.00003 0.00028 -0.00094
Cl15 0.00040 -0.00066 -0.00061
Cl16 -0.00003 0.00054 0.00092
Cl17 0.00155 -0.00278 -0.00168
Cl18 0.00103 0.00020 0.00010
Cl19 0.00148 0.00029 0.00003
Cl20 0.00082 -0.00058 0.00116
Cl21 -0.00009 0.00021 0.00001
Cl22 0.00012 -0.00058 0.00013
Cl23 0.00036 -0.00043 -0.00008
Cl24 -0.00007 -0.00018 0.00183
Cl25 0.00014 -0.00051 0.00066
Cl26 -0.00002 -0.00036 0.00046
Cl27 0.00018 0.00074 -0.00017
Cl28 -0.00029 0.00153 0.00116
Cl29 0.00049 -0.00019 -0.00005
Cl30 0.00014 0.00013 0.00001
Cl31 -0.00075 -0.00042 -0.00104
Cl32 -0.00092 -0.00069 -0.00016
Cl33 -0.00127 0.00010 -0.00056
Cl34 0.00070 0.00013 0.00002
Cl35 -0.00016 -0.00081 -0.00088
Cl36 -0.00123 -0.00093 -0.00033
Br1 0.00385 0.00123 0.00431
Br2 -0.00220 -0.00122 0.00082
Br3 0.00116 -0.00293 0.00316
Br4 -0.00066 -0.00040 -0.00028
Br5 0.00089 -0.00064 0.00033
Br6 -0.00033 -0.00084 -0.00117
Br7 0.00046 0.00045 0.00054
Br8 0.00307 0.00044 -0.00529

Cl3 moved by -0.00061 0.01499 0.00000
Na1 -0.00136 -0.00058 0.00075
Na2 -0.00006 0.00072 0.00059
Al1 0.00147 -0.00215 0.00158
Al2 -0.00095 0.00374 -0.00034
Al3 -0.00060 -0.00035 0.00012
Al4 -0.00052 0.00203 -0.00138
Al5 -0.00091 -0.00160 0.00023
Al6 0.00097 0.00029 -0.00030
Ti1 0.06333 0.21356 -0.00042
Ti2 -0.00063 0.00277 0.00204
Ti3 0.00010 0.00029 -0.00100
Ti4 0.00045 -0.00559 -0.00016
Ti5 -0.00063 -0.00157 -0.00018
Ti6 0.00063 0.00263 -0.00111
Cl1 0.00063 -0.00078 -0.00004
Cl2 -0.00004 -0.00010 0.00024
Cl3 -0.06921 -0.22441 0.00149
Cl4 -0.00034 -0.00052 -0.00096
Cl5 -0.00046 0.00088 0.00006
Cl6 -0.00011 -0.00038 -0.00012
Cl7 -0.00145 -0.00159 -0.00192
Cl8 -0.00006 0.00201 0.00129
Cl9 -0.00278 0.00315 0.00161
Cl10 -0.00046 -0.00063 0.00056
Cl11 0.01304 -0.00353 -0.00045
Cl12 -0.00095 0.00183 -0.00266
Cl13 0.00035 -0.00218 0.00013
Cl14 0.00112 0.00107 -0.00178
Cl15 -0.00019 0.00258 0.00044
Cl16 0.00064 -0.00119 -0.00017
Cl17 0.00133 -0.00225 -0.00154
Cl18 0.00122 0.00073 0.00016
Cl19 0.00132 0.00059 0.00008
Cl20 0.00015 0.00257 0.00010
Cl21 -0.00007 0.00048 -0.00007
Cl22 0.00119 0.00324 0.00013
Cl23 0.00040 -0.00034 0.00009
Cl24 0.00006 -0.00048 0.00163
Cl25 0.00044 -0.00093 0.00150
Cl26 -0.00007 -0.00013 0.00032
Cl27 0.00028 0.00037 -0.00018
Cl28 -0.00031 0.00140 0.00126
Cl29 -0.00034 0.00014 -0.00002
Cl30 0.00067 -0.00082 0.00071
Cl31 -0.00093 -0.00034 -0.00087
Cl32 -0.00031 0.00123 -0.00017
Cl33 -0.00173 -0.00108 0.00004
Cl34 0.00049 0.00072 0.00050
Cl35 -0.00003 -0.00178 -0.00139
Cl36 -0.00134 -0.00185 -0.00022
Br1 -0.00301 0.00586 -0.00947
Br2 0.00224 0.00003 -0.00086
Br3 0.00096 -0.00260 0.00271
Br4 -0.00103 0.00012 -0.00125
Br5 0.00072 -0.00003 0.00091
Br6 -0.00013 -0.00108 -0.00159
Br7 0.00121 0.00042 0.00057
Br8 -0.00440 0.00536 0.00871

Cl3 moved by 0.00061 -0.01499 0.00000
Na1 -0.00126 -0.00001 0.00080
Na2 -0.00024 -0.00003 0.00044
Al1 0.00033 -0.00014 0.00089
Al2 -0.00006 -0.00089 -0.00176
Al3 -0.00040 0.00049 -0.00043
Al4 0.00126 -0.00130 -0.00079
Al5 -0.00133 0.00058 0.00095
Al6 0.00127 0.00005 0.00077
Ti1 -0.05774 -0.20005 0.00160
Ti2 0.00050 -0.00175 -0.00254
Ti3 0.00222 0.00422 -0.00180
Ti4 -0.00124 0.00608 -0.00010
Ti5 0.00095 0.00242 0.00131
Ti6 -0.00173 -0.00171 0.00137
Cl1 0.00027 -0.00007 0.00027
Cl2 -0.00023 0.00021 -0.00023
Cl3 0.06445 0.21241 -0.00069
Cl4 -0.00042 -0.00071 -0.00072
Cl5 -0.00041 0.00040 0.00038
Cl6 -0.00026 -0.00006 -0.00045
Cl7 -0.00238 -0.00309 -0.00302
Cl8 0.00007 0.00167 0.00134
Cl9 -0.00252 0.00273 0.00150
Cl10 0.00135 -0.00015 0.00057
Cl11 -0.01385 0.00361 -0.00079
Cl12 -0.00027 0.00087 -0.00188
Cl13 0.00010 0.00133 -0.00017
Cl14 -0.00064 -0.00014 -0.00048
Cl15 0.00070 -0.00305 -0.00082
Cl16 -0.00037 0.00139 0.00160
Cl17 0.00168 -0.00306 -0.00174
Cl18 0.00091 -0.00011 0.00005
Cl19 0.00157 0.00012 -0.00001
Cl20 0.00117 -0.00289 0.00142
Cl21 -0.00010 0.00006 0.00004
Cl22 -0.00045 -0.00261 0.00013
Cl23 0.00035 -0.00044 -0.00017
Cl24 -0.00015 -0.00002 0.00194
Cl25 -0.00002 -0.00025 0.00021
Cl26 0.00001 -0.00049 0.00053
Cl27 0.00011 0.00093 -0.00019
Cl28 -0.00029 0.00159 0.00103
Cl29 0.00079 -0.00027 -0.00007
Cl30 -0.00012 0.00062 -0.00032
Cl31 -0.00068 -0.00042 -0.00116
Cl32 -0.00124 -0.00170 -0.00016
Cl33 0.00125 0.00080 -0.00223
Cl34 0.00082 -0.00019 -0.00027
Cl35 -0.00026 -0.00030 -0.00065
Cl36 -0.00115 -0.00044 -0.00035
Br1 0.00419 -0.00553 0.00951
Br2 -0.00233 -0.00039 0.00168
Br3 0.00127 -0.00312 0.00341
Br4 -0.00050 -0.00069 0.00027
Br5 0.00095 -0.00088 -0.00008
Br6 0.00023 0.00001 -0.00031
Br7 0.00008 0.00051 0.00055
Br8 0.00380 -0.00617 -0.01030

Cl3 moved by -0.00103 -0.00150 0.01489
Na1 -0.00131 -0.00027 0.00072
Na2 -0.00015 0.00034 0.00037
Al1 0.00082 -0.00101 0.00105
Al2 -0.00021 0.00074 -0.00176
Al3 -0.00050 0.00023 -0.00032
Al4 0.00043 0.00042 -0.00156
Al5 -0.00112 -0.00036 0.00053
Al6 0.00110 0.00004 0.00005
Ti1 -0.00871 -0.02609 0.01767
Ti2 -0.00039 0.00063 -0.00030
Ti3 0.00136 0.00257 -0.00145
Ti4 -0.00051 0.00102 -0.00016
Ti5 0.00024 0.00069 0.00075
Ti6 -0.00018 0.00029 -0.00011
Cl1 0.00031 -0.00035 0.00023
Cl2 -0.00018 0.00013 0.00007
Cl3 0.01078 0.02878 -0.01434
Cl4 -0.00038 -0.00067 -0.00079
Cl5 -0.00044 0.00058 0.00031
Cl6 -0.00017 -0.00022 -0.00020
Cl7 -0.00200 -0.00246 -0.00257
Cl8 0.00003 0.00183 0.00136
Cl9 -0.00264 0.00291 0.00154
Cl10 0.00116 -0.00043 0.00073
Cl11 -0.00212 0.00017 -0.00100
Cl12 -0.00054 0.00127 -0.00217
Cl13 -0.00034 -0.00019 0.00037
Cl14 0.00008 0.00037 -0.00102
Cl15 0.00033 -0.00114 0.00003
Cl16 -0.00023 0.00076 0.00236
Cl17 0.00152 -0.00269 -0.00162
Cl18 0.00104 0.00025 0.00011
Cl19 0.00145 0.00032 0.00005
Cl20 0.00073 0.00016 0.00120
Cl21 -0.00010 0.00023 0.00002
Cl22 0.00026 -0.00007 0.00011
Cl23 0.00039 -0.00034 -0.00002
Cl24 -0.00013 -0.00035 0.00222
Cl25 0.00023 -0.00061 0.00097
Cl26 -0.00001 -0.00036 0.00051
Cl27 0.00024 0.00068 -0.00006
Cl28 -0.00048 0.00163 0.00115
Cl29 0.00029 -0.00009 -0.00004
Cl30 0.00034 -0.00019 0.00033
Cl31 -0.00078 -0.00039 -0.00106
Cl32 -0.00083 -0.00042 -0.00017
Cl33 -0.00109 0.00002 -0.00060
Cl34 0.00066 0.00022 0.00011
Cl35 -0.00015 -0.00100 -0.00092
Cl36 -0.00121 -0.00096 -0.00025
Br1 -0.00164 -0.00561 -0.00106
Br2 -0.00032 -0.00039 0.00025
Br3 0.00114 -0.00290 0.00313
Br4 -0.00063 -0.00035 -0.00036
Br5 0.00086 -0.00054 0.00030
Br6 -0.00008 -0.00054 -0.00081
Br7 0.00063 0.00045 0.00055
Br8 0.00317 0.00324 -0.00455

Cl3 moved by 0.00103 0.00150 -0.01489
Na1 -0.00131 -0.00032 0.00082
Na2 -0.00015 0.00035 0.00065
Al1 0.00098 -0.00127 0.00142
Al2 -0.00079 0.00206 -0.00037
Al3 -0.00049 -0.00007 0.00001
Al4 0.00032 0.00029 -0.00061
Al5 -0.00112 -0.00066 0.00065
Al6 0.00113 0.00030 0.00042
Ti1 0.00886 0.02558 -0.01616
Ti2 0.00029 0.00045 -0.00020
Ti3 0.00098 0.00195 -0.00136
Ti4 -0.00028 -0.00051 -0.00009
Ti5 0.00009 0.00017 0.00039
Ti6 -0.00092 0.00065 0.00039
Cl1 0.00058 -0.00050 0.00002
Cl2 -0.00009 -0.00002 -0.00005
Cl3 -0.01002 -0.02721 0.01471
Cl4 -0.00038 -0.00057 -0.00089
Cl5 -0.00043 0.00070 0.00013
Cl6 -0.00020 -0.00021 -0.00038
Cl7 -0.00183 -0.00222 -0.00237
Cl8 -0.00002 0.00184 0.00126
Cl9 -0.00267 0.00297 0.00157
Cl10 -0.00026 -0.00035 0.00039
Cl11 0.00102 0.00011 -0.00024
Cl12 -0.00068 0.00143 -0.00237
Cl13 0.00073 -0.00070 -0.00039
Cl14 0.00039 0.00056 -0.00124
Cl15 0.00019 0.00072 -0.00045
Cl16 0.00049 -0.00053 -0.00079
Cl17 0.00149 -0.00262 -0.00166
Cl18 0.00109 0.00037 0.00011
Cl19 0.00145 0.00039 0.00001
Cl20 0.00059 -0.00041 0.00035
Cl21 -0.00008 0.00031 -0.00005
Cl22 0.00048 0.00070 0.00014
Cl23 0.00036 -0.00044 -0.00006
Cl24 0.00004 -0.00014 0.00137
Cl25 0.00019 -0.00057 0.00074
Cl26 -0.00005 -0.00027 0.00034
Cl27 0.00015 0.00062 -0.00031
Cl28 -0.00011 0.00135 0.00113
Cl29 0.00015 -0.00003 -0.00004
Cl30 0.00021 0.00000 0.00004
Cl31 -0.00084 -0.00037 -0.00098
Cl32 -0.00072 -0.00006 -0.00016
Cl33 0.00064 -0.00030 -0.00159
Cl34 0.00066 0.00031 0.00012
Cl35 -0.00014 -0.00108 -0.00113
Cl36 -0.00128 -0.00132 -0.00032
Br1 0.00291 0.00603 0.00127
Br2 0.00028 0.00004 0.00056
Br3 0.00110 -0.00282 0.00300
Br4 -0.00089 -0.00021 -0.00061
Br5 0.00080 -0.00037 0.00054
Br6 0.00016 -0.00055 -0.00110
Br7 0.00068 0.00048 0.00057
Br8 -0.00369 -0.00406 0.00279

Cl4 moved by 0.01500 -0.00001 0.00001
Na1 -0.00150 -0.00039 0.00095
Na2 0.00585 0.00485 0.00741
Al1 0.00029 -0.00157 0.00172
Al2 -0.00148 0.00233 -0.00075
Al3 0.01306 0.02029 0.00054
Al4 -0.00133 -0.00097 -0.00123
Al5 -0.00254 -0.00611 0.00021
Al6 0.00162 -0.00078 0.00027
Ti1 0.00042 0.00026 0.00047
Ti2 0.00094 -0.00019 0.00095
Ti3 0.00122 0.00217 -0.00139
Ti4 -0.00017 0.00020 -0.00050
Ti5 0.00012 0.00026 0.00039
Ti6 -0.00066 0.00064 -0.00020
Cl1 0.00133 -0.00050 -0.00004
Cl2 -0.00033 0.00072 -0.00007
Cl3 0.00018 0.00031 0.00038
Cl4 -0.03274 -0.02953 -0.00812
Cl5 -0.00018 0.00153 -0.00060
Cl6 -0.00038 0.00030 -0.00033
Cl7 -0.00192 -0.00234 -0.00248
Cl8 0.00014 0.00200 0.00131
Cl9 -0.00268 0.00299 0.00157
Cl10 -0.00005 -0.00049 0.00032
Cl11 -0.00061 0.00014 -0.00062
Cl12 -0.00060 0.00151 -0.00245
Cl13 0.00031 -0.00016 -0.00002
Cl14 0.00023 0.00046 -0.00112
Cl15 0.00012 -0.00009 0.00000
Cl16 0.00376 -0.00211 0.00232
Cl17 0.00163 -0.00266 -0.00177
Cl18 0.00997 0.01307 0.00030
Cl19 0.00318 0.00116 -0.00012
Cl20 0.00071 -0.00017 0.00087
Cl21 -0.00285 -0.00061 -0.00072
Cl22 0.00038 0.00032 0.00015
Cl23 0.00037 -0.00001 -0.00003
Cl24 0.00293 -0.00087 0.00036
Cl25 0.00023 -0.00074 0.00138
Cl26 -0.00305 -0.00184 0.00133
Cl27 0.00226 0.00101 0.00093
Cl28 -0.00027 0.00143 0.00112
Cl29 0.00007 -0.00008 -0.00003
Cl30 0.00059 -0.00005 0.00034
Cl31 -0.00077 -0.00036 -0.00097
Cl32 -0.00076 -0.00017 -0.00012
Cl33 -0.00031 -0.00018 -0.00104
Cl34 0.00054 0.00121 0.00075
Cl35 0.00031 -0.00093 -0.00098
Cl36 -0.00138 -0.00121 -0.00030
Br1 0.00062 0.00013 0.00011
Br2 0.00004 -0.00030 0.00006
Br3 0.00114 -0.00283 0.00304
Br4 0.00085 -0.00024 -0.00301
Br5 0.00081 -0.00040 0.00050
Br6 0.00007 -0.00049 -0.00092
Br7 0.00067 0.00047 0.00055
Br8 -0.00032 -0.00039 -0.00075

Cl4 moved by -0.01500 0.00001 -0.00001
Na1 -0.00110 -0.00021 0.00060
Na2 -0.00602 -0.00391 -0.00610
Al1 0.00152 -0.00072 0.00074
Al2 0.00046 0.00049 -0.00137
Al3 -0.01366 -0.01929 -0.00087
Al4 0.00207 0.00168 -0.00094
Al5 0.00031 0.00511 0.00098
Al6 0.00062 0.00109 0.00019
Ti1 0.00012 0.00046 0.00074
Ti2 -0.00103 0.00129 -0.00143
Ti3 0.00112 0.00233 -0.00141
Ti4 -0.00061 0.00027 0.00024
Ti5 0.00021 0.00058 0.00073
Ti6 -0.00043 0.00032 0.00048
Cl1 -0.00043 -0.00035 0.00028
Cl2 0.00005 -0.00059 0.00009
Cl3 0.00016 0.00023 0.00036
Cl4 0.03175 0.02716 0.00624
Cl5 -0.00069 -0.00025 0.00104
Cl6 0.00001 -0.00072 -0.00024
Cl7 -0.00191 -0.00234 -0.00245
Cl8 -0.00013 0.00168 0.00132
Cl9 -0.00263 0.00290 0.00154
Cl10 0.00093 -0.00029 0.00081
Cl11 -0.00040 0.00012 -0.00062
Cl12 -0.00063 0.00119 -0.00209
Cl13 0.00010 -0.00075 -0.00001
Cl14 0.00025 0.00047 -0.00114
Cl15 0.00039 -0.00029 -0.00042
Cl16 -0.00361 0.00240 -0.00093
Cl17 0.00138 -0.00265 -0.00151
Cl18 -0.00800 -0.01267 -0.00008
Cl19 -0.00030 -0.00046 0.00019
Cl20 0.00062 -0.00006 0.00068
Cl21 0.00266 0.00122 0.00073
Cl22 0.00037 0.00033 0.00011
Cl23 0.00038 -0.00075 -0.00004
Cl24 -0.00310 0.00042 0.00328
Cl25 0.00019 -0.00044 0.00033
Cl26 0.00296 0.00131 -0.00052
Cl27 -0.00182 0.00028 -0.00128
Cl28 -0.00032 0.00156 0.00117
Cl29 0.00036 -0.00005 -0.00005
Cl30 -0.00004 -0.00014 0.00003
Cl31 -0.00084 -0.00040 -0.00107
Cl32 -0.00079 -0.00031 -0.00021
Cl33 -0.00016 -0.00010 -0.00115
Cl34 0.00078 -0.00068 -0.00052
Cl35 -0.00060 -0.00115 -0.00106
Cl36 -0.00111 -0.00107 -0.00027
Br1 0.00062 0.00014 0.00007
Br2 -0.00008 -0.00005 0.00075
Br3 0.00110 -0.00289 0.00308
Br4 -0.00230 -0.00034 0.00197
Br5 0.00086 -0.00050 0.00035
Br6 0.00001 -0.00061 -0.00099
Br7 0.00063 0.00047 0.00057
Br8 -0.00022 -0.00049 -0.00099

Cl4 moved by -0.00061 0.01499 0.00000
Na1 -0.00039 -0.00217 0.00109
Na2 0.00183 0.00219 0.00226
Al1 0.00005 -0.00267 0.00182
Al2 -0.00036 0.00027 -0.00102
Al3 0.01875 0.16748 -0.00164
Al4 0.00119 0.00223 -0.00251
Al5 -0.00217 -0.00552 0.00042
Al6 0.00188 -0.00475 0.00032
Ti1 0.00033 0.00011 0.00082
Ti2 -0.00116 0.00176 0.00073
Ti3 0.00193 0.00123 -0.00090
Ti4 -0.00066 0.00037 -0.00096
Ti5 0.00090 -0.00095 0.00038
Ti6 -0.00161 0.00235 -0.00109
Cl1 0.00137 -0.00030 -0.00005
Cl2 -0.00056 0.00484 -0.00107
Cl3 0.00018 0.00036 0.00033
Cl4 -0.02637 -0.20321 0.00150
Cl5 -0.00007 0.00166 -0.00079
Cl6 -0.00068 0.00246 -0.00021
Cl7 -0.00199 -0.00241 -0.00256
Cl8 0.00026 0.00246 0.00148
Cl9 -0.00306 0.00345 0.00183
Cl10 0.00093 -0.00064 0.00001
Cl11 -0.00053 0.00019 -0.00064
Cl12 -0.00067 0.00182 -0.00251
Cl13 0.00016 -0.00076 -0.00013
Cl14 0.00038 0.00061 -0.00125
Cl15 0.00021 -0.00013 0.00011
Cl16 -0.00234 0.00085 -0.00077
Cl17 0.00147 -0.00235 -0.00180
Cl18 0.01006 0.00928 0.00018
Cl19 0.00237 0.00106 -0.00005
Cl20 0.00079 -0.00030 0.00106
Cl21 -0.00082 0.01140 0.00607
Cl22 0.00041 0.00038 0.00019
Cl23 0.00072 0.00209 0.00014
Cl24 -0.00196 -0.00070 0.00319
Cl25 0.00064 -0.00163 0.00292
Cl26 -0.00163 0.01198 -0.00777
Cl27 0.00058 -0.00036 -0.00014
Cl28 0.00025 0.00063 0.00081
Cl29 0.00033 -0.00012 0.00006
Cl30 0.00042 -0.00060 0.00065
Cl31 -0.00096 0.00001 -0.00140
Cl32 -0.00069 0.00029 -0.00003
Cl33 -0.00050 -0.00033 -0.00089
Cl34 0.00072 0.00123 0.00060
Cl35 -0.00016 -0.00114 -0.00049
Cl36 -0.00106 -0.00034 -0.00024
Br1 0.00059 0.00019 0.00000
Br2 0.00015 -0.00044 -0.00001
Br3 0.00075 -0.00227 0.00219
Br4 -0.00086 -0.00069 -0.00001
Br5 0.00067 -0.00021 0.00078
Br6 0.00013 -0.00047 -0.00084
Br7 0.00020 0.00065 0.00066
Br8 -0.00027 -0.00043 -0.00089

Cl4 moved by 0.00061 -0.01499 0.00000
Na1 -0.00223 0.00158 0.00046
Na2 -0.00197 -0.00138 -0.00108
Al1 0.00176 0.00038 0.00064
Al2 -0.00064 0.00257 -0.00110
Al3 -0.02202 -0.18027 0.00148
Al4 -0.00042 -0.00148 0.00036
Al5 -0.00006 0.00449 0.00077
Al6 0.00037 0.00505 0.00015
Ti1 0.00021 0.00062 0.00039
Ti2 0.00106 -0.00063 -0.00123
Ti3 0.00040 0.00328 -0.00192
Ti4 -0.00011 0.00009 0.00070
Ti5 -0.00058 0.00180 0.00075
Ti6 0.00052 -0.00140 0.00139
Cl1 -0.00046 -0.00055 0.00029
Cl2 0.00029 -0.00457 0.00102
Cl3 0.00016 0.00017 0.00041
Cl4 0.02788 0.21508 -0.00348
Cl5 -0.00081 -0.00037 0.00123
Cl6 0.00031 -0.00284 -0.00034
Cl7 -0.00184 -0.00226 -0.00237
Cl8 -0.00025 0.00122 0.00115
Cl9 -0.00225 0.00242 0.00129
Cl10 -0.00005 -0.00014 0.00113
Cl11 -0.00047 0.00008 -0.00060
Cl12 -0.00056 0.00088 -0.00202
Cl13 0.00025 -0.00016 0.00011
Cl14 0.00009 0.00032 -0.00101
Cl15 0.00030 -0.00025 -0.00053
Cl16 0.00258 -0.00065 0.00221
Cl17 0.00154 -0.00296 -0.00148
Cl18 -0.00805 -0.00873 0.00004
Cl19 0.00052 -0.00035 0.00012
Cl20 0.00053 0.00007 0.00050
Cl21 0.00066 -0.01105 -0.00622
Cl22 0.00034 0.00028 0.00006
Cl23 0.00003 -0.00286 -0.00021
Cl24 0.00186 0.00019 0.00041
Cl25 -0.00022 0.00046 -0.00124
Cl26 0.00158 -0.01280 0.00878
Cl27 -0.00021 0.00164 -0.00025
Cl28 -0.00085 0.00236 0.00148
Cl29 0.00010 0.00000 -0.00014
Cl30 0.00013 0.00040 -0.00028
Cl31 -0.00065 -0.00077 -0.00065
Cl32 -0.00085 -0.00076 -0.00030
Cl33 0.00003 0.00006 -0.00129
Cl34 0.00060 -0.00069 -0.00038
Cl35 -0.00013 -0.00095 -0.00156
Cl36 -0.00143 -0.00195 -0.00032
Br1 0.00065 0.00009 0.00018
Br2 -0.00020 0.00009 0.00083
Br3 0.00149 -0.00345 0.00394
Br4 -0.00068 0.00013 -0.00094
Br5 0.00100 -0.00069 0.00007
Br6 -0.00006 -0.00063 -0.00107
Br7 0.00111 0.00028 0.00045
Br8 -0.00027 -0.00045 -0.00085

Cl4 moved by -0.00103 -0.00150 0.01489
Na1 -0.00192 0.00047 0.00110
Na2 0.00652 0.00469 0.00703
Al1 0.00086 -0.00088 0.00134
Al2 -0.00066 0.00164 0.00084
Al3 -0.00393 -0.02459 0.01247
Al4 0.00018 -0.00004 -0.00138
Al5 -0.00114 -0.00020 0.00105
Al6 0.00117 0.00037 0.00072
Ti1 0.00024 0.00056 0.00010
Ti2 0.00108 0.00114 -0.00107
Ti3 0.00089 0.00243 -0.00229
Ti4 -0.00050 0.00003 -0.00104
Ti5 0.00051 0.00000 0.00037
Ti6 -0.00120 0.00119 -0.00208
Cl1 0.00055 -0.00039 -0.00021
Cl2 -0.00011 -0.00124 0.00028
Cl3 0.00013 0.00014 0.00041
Cl4 -0.00263 0.02405 -0.02953
Cl5 -0.00050 0.00075 0.00002
Cl6 -0.00029 -0.00009 -0.00056
Cl7 -0.00175 -0.00213 -0.00223
Cl8 -0.00002 0.00174 0.00121
Cl9 -0.00265 0.00292 0.00159
Cl10 -0.00102 -0.00062 0.00327
Cl11 -0.00048 0.00013 -0.00058
Cl12 -0.00059 0.00130 -0.00226
Cl13 0.00008 -0.00098 0.00001
Cl14 0.00007 0.00035 -0.00096
Cl15 0.00008 -0.00001 0.00017
Cl16 0.00239 -0.00129 0.00094
Cl17 0.00163 -0.00280 -0.00167
Cl18 0.00033 -0.00077 -0.00145
Cl19 0.00147 0.00033 -0.00005
Cl20 0.00078 -0.00028 0.00112
Cl21 -0.00068 0.00793 0.00054
Cl22 0.00042 0.00046 0.00016
Cl23 0.00032 -0.00054 -0.00018
Cl24 -0.00152 0.00060 0.00193
Cl25 0.00076 -0.00117 0.00389
Cl26 0.00152 -0.01096 0.00286
Cl27 0.00097 0.00079 0.00017
Cl28 -0.00018 0.00139 0.00122
Cl29 0.00026 -0.00007 0.00002
Cl30 0.00030 -0.00003 0.00030
Cl31 -0.00086 -0.00031 -0.00113
Cl32 -0.00074 -0.00005 -0.00013
Cl33 -0.00065 -0.00036 -0.00068
Cl34 0.00083 0.00012 -0.00022
Cl35 -0.00016 -0.00087 -0.00094
Cl36 -0.00131 -0.00123 -0.00044
Br1 0.00071 0.00002 0.00034
Br2 -0.00027 0.00012 0.00106
Br3 0.00135 -0.00319 0.00363
Br4 -0.00183 -0.00017 0.00085
Br5 0.00074 -0.00035 0.00066
Br6 0.00033 -0.00021 -0.00062
Br7 0.00046 0.00053 0.00063
Br8 -0.00033 -0.00037 -0.00073

Cl4 moved by 0.00103 0.00150 -0.01489
Na1 -0.00070 -0.00107 0.00045
Na2 -0.00663 -0.00382 -0.00597
Al1 0.00093 -0.00141 0.00113
Al2 -0.00033 0.00117 -0.00298
Al3 0.00306 0.02570 -0.01318
Al4 0.00058 0.00077 -0.00078
Al5 -0.00111 -0.00087 0.00013
Al6 0.00107 -0.00006 -0.00027
Ti1 0.00029 0.00016 0.00110
Ti2 -0.00120 -0.00004 0.00056
Ti3 0.00144 0.00208 -0.00051
Ti4 -0.00027 0.00044 0.00077
Ti5 -0.00019 0.00085 0.00075
Ti6 0.00010 -0.00022 0.00236
Cl1 0.00035 -0.00046 0.00045
Cl2 -0.00016 0.00139 -0.00028
Cl3 0.00021 0.00040 0.00033
Cl4 0.00145 -0.02638 0.02831
Cl5 -0.00037 0.00054 0.00041
Cl6 -0.00008 -0.00034 0.00000
Cl7 -0.00208 -0.00255 -0.00270
Cl8 0.00004 0.00194 0.00141
Cl9 -0.00267 0.00296 0.00153
Cl10 0.00194 -0.00016 -0.00231
Cl11 -0.00053 0.00013 -0.00066
Cl12 -0.00064 0.00141 -0.00228
Cl13 0.00033 0.00007 -0.00003
Cl14 0.00041 0.00059 -0.00131
Cl15 0.00043 -0.00037 -0.00058
Cl16 -0.00217 0.00152 0.00052
Cl17 0.00138 -0.00251 -0.00162
Cl18 0.00186 0.00146 0.00166
Cl19 0.00144 0.00038 0.00012
Cl20 0.00055 0.00005 0.00043
Cl21 0.00052 -0.00742 -0.00055
Cl22 0.00033 0.00019 0.00009
Cl23 0.00042 -0.00023 0.00010
Cl24 0.00140 -0.00108 0.00167
Cl25 -0.00033 0.00000 -0.00210
Cl26 -0.00156 0.01022 -0.00200
Cl27 -0.00058 0.00050 -0.00055
Cl28 -0.00042 0.00159 0.00106
Cl29 0.00017 -0.00006 -0.00010
Cl30 0.00025 -0.00016 0.00007
Cl31 -0.00075 -0.00045 -0.00091
Cl32 -0.00080 -0.00043 -0.00020
Cl33 0.00018 0.00009 -0.00151
Cl34 0.00048 0.00042 0.00045
Cl35 -0.00013 -0.00121 -0.00110
Cl36 -0.00118 -0.00105 -0.00012
Br1 0.00053 0.00026 -0.00015
Br2 0.00023 -0.00047 -0.00026
Br3 0.00089 -0.00253 0.00250
Br4 0.00033 -0.00040 -0.00184
Br5 0.00092 -0.00054 0.00019
Br6 -0.00026 -0.00089 -0.00129
Br7 0.00085 0.00040 0.00049
Br8 -0.00021 -0.00051 -0.00101

Cl5 moved by 0.01500 -0.00001 0.00001
Na1 -0.00319 0.00007 0.00051
Na2 -0.00034 0.00012 0.00040
Al1 0.04913 0.01960 -0.02087
Al2 0.00046 0.00167 -0.00123
Al3 -0.00254 -0.00090 0.00080
Al4 0.00097 0.00014 -0.00126
Al5 0.03225 -0.01855 0.03789
Al6 0.00054 0.00150 -0.00021
Ti1 0.00019 0.00040 0.00085
Ti2 -0.00030 0.00061 -0.00029
Ti3 0.00031 0.00237 -0.00135
Ti4 -0.00043 0.00011 0.00038
Ti5 -0.00014 0.00039 0.00036
Ti6 -0.00100 0.00074 0.00009
Cl1 0.00000 -0.00031 0.00021
Cl2 -0.00003 -0.00015 -0.00004
Cl3 0.00016 0.00024 0.00036
Cl4 -0.00013 -0.00024 -0.00086
Cl5 -0.10274 -0.00609 -0.00722
Cl6 0.00020 -0.00030 0.00005
Cl7 -0.00168 -0.00215 -0.00249
Cl8 0.00844 0.00904 0.00061
Cl9 -0.00230 0.00276 0.00131
Cl10 0.00061 -0.00038 0.00054
Cl11 -0.00045 0.00014 -0.00063
Cl12 -0.00268 0.00074 -0.00176
Cl13 0.00020 -0.00048 -0.00001
Cl14 0.00025 0.00050 -0.00118
Cl15 0.00034 -0.00029 -0.00044
Cl16 -0.00002 0.00014 0.00072
Cl17 0.00965 -0.00378 -0.00956
Cl18 0.00013 0.00442 -0.00177
Cl19 0.00726 -0.00388 0.00609
Cl20 0.00057 0.00002 0.00055
Cl21 0.00045 0.00013 -0.00035
Cl22 0.00039 0.00040 0.00008
Cl23 0.00388 -0.00241 -0.00162
Cl24 -0.00023 -0.00029 0.00192
Cl25 0.00030 -0.00066 0.00106
Cl26 0.00234 0.00100 0.00033
Cl27 0.00005 0.00067 -0.00016
Cl28 -0.00004 0.00122 0.00107
Cl29 0.00027 -0.00006 -0.00006
Cl30 0.00013 -0.00002 0.00022
Cl31 -0.00076 -0.00049 -0.00086
Cl32 -0.00080 -0.00013 -0.00012
Cl33 -0.00013 -0.00008 -0.00115
Cl34 -0.00207 -0.00039 -0.00347
Cl35 -0.00030 -0.00087 -0.00099
Cl36 -0.00140 -0.00158 -0.00028
Br1 0.00059 0.00018 0.00000
Br2 -0.00002 -0.00018 0.00038
Br3 0.00283 -0.00338 0.00469
Br4 -0.00067 -0.00029 -0.00038
Br5 0.00083 -0.00044 0.00041
Br6 0.00003 -0.00058 -0.00097
Br7 0.00087 0.00049 0.00059
Br8 -0.00020 -0.00049 -0.00100

Cl5 moved by -0.01500 0.00001 -0.00001
Na1 0.00055 -0.00066 0.00104
Na2 0.00003 0.00058 0.00063
Al1 -0.04901 -0.02349 0.02525
Al2 -0.00145 0.00115 -0.00089
Al3 0.00159 0.00102 -0.00107
Al4 -0.00021 0.00058 -0.00089
Al5 -0.03409 0.01791 -0.03743
Al6 0.00171 -0.00113 0.00068
Ti1 0.00035 0.00032 0.00035
Ti2 0.00018 0.00049 -0.00021
Ti3 0.00202 0.00215 -0.00147
Ti4 -0.00034 0.00036 -0.00066
Ti5 0.00046 0.00046 0.00076
Ti6 -0.00009 0.00021 0.00018
Cl1 0.00089 -0.00054 0.00003
Cl2 -0.00024 0.00026 0.00005
Cl3 0.00018 0.00029 0.00038
Cl4 -0.00064 -0.00100 -0.00083
Cl5 0.10339 0.00871 0.00633
Cl6 -0.00056 -0.00014 -0.00062
Cl7 -0.00214 -0.00253 -0.00244
Cl8 -0.00858 -0.00553 0.00202
Cl9 -0.00301 0.00311 0.00180
Cl10 0.00028 -0.00040 0.00058
Cl11 -0.00057 0.00013 -0.00062
Cl12 0.00144 0.00202 -0.00284
Cl13 0.00021 -0.00042 -0.00002
Cl14 0.00022 0.00043 -0.00108
Cl15 0.00017 -0.00010 0.00003
Cl16 0.00028 0.00007 0.00074
Cl17 -0.00677 -0.00150 0.00645
Cl18 0.00193 -0.00388 0.00203
Cl19 -0.00447 0.00468 -0.00615
Cl20 0.00076 -0.00026 0.00101
Cl21 -0.00063 0.00041 0.00031
Cl22 0.00036 0.00025 0.00018
Cl23 -0.00301 0.00155 0.00146
Cl24 0.00015 -0.00020 0.00167
Cl25 0.00013 -0.00052 0.00065
Cl26 -0.00232 -0.00155 0.00050
Cl27 0.00034 0.00062 -0.00022
Cl28 -0.00055 0.00177 0.00122
Cl29 0.00016 -0.00007 -0.00002
Cl30 0.00042 -0.00017 0.00015
Cl31 -0.00085 -0.00028 -0.00118
Cl32 -0.00075 -0.00035 -0.00021
Cl33 -0.00034 -0.00020 -0.00103
Cl34 0.00336 0.00091 0.00379
Cl35 0.00002 -0.00121 -0.00106
Cl36 -0.00110 -0.00071 -0.00028
Br1 0.00065 0.00009 0.00018
Br2 -0.00003 -0.00017 0.00043
Br3 -0.00053 -0.00236 0.00151
Br4 -0.00086 -0.00028 -0.00059
Br5 0.00083 -0.00045 0.00044
Br6 0.00004 -0.00053 -0.00094
Br7 0.00044 0.00044 0.00053
Br8 -0.00034 -0.00039 -0.00073

Cl5 moved by -0.00061 0.01499 0.00000
Na1 -0.00172 0.00133 -0.00032
Na2 -0.00031 -0.00031 0.00021
Al1 0.01121 0.01289 -0.00788
Al2 -0.00033 -0.00022 -0.00149
Al3 -0.00539 -0.00043 -0.00073
Al4 0.00055 -0.00094 -0.00202
Al5 -0.01343 0.02136 -0.02852
Al6 0.00153 0.00080 -0.00068
Ti1 0.00041 -0.00001 0.00149
Ti2 -0.00005 0.00005 0.00060
Ti3 0.00118 0.00271 -0.00033
Ti4 -0.00049 0.00063 0.00120
Ti5 0.00013 0.00137 0.00102
Ti6 -0.00072 0.00044 0.00002
Cl1 0.00026 -0.00011 0.00023
Cl2 -0.00027 0.00013 0.00029
Cl3 0.00024 0.00051 0.00034
Cl4 0.00050 0.00042 -0.00056
Cl5 -0.00327 -0.05589 0.05906
Cl6 0.00004 -0.00015 0.00006
Cl7 -0.00219 -0.00268 -0.00284
Cl8 0.00985 0.00601 0.00160
Cl9 -0.00237 0.00267 0.00130
Cl10 0.00042 -0.00036 0.00053
Cl11 -0.00063 0.00015 -0.00064
Cl12 0.00101 0.00769 -0.01175
Cl13 0.00029 -0.00015 -0.00004
Cl14 0.00030 0.00049 -0.00124
Cl15 0.00050 -0.00053 -0.00089
Cl16 -0.00005 0.00079 0.00105
Cl17 0.00096 -0.00531 -0.00036
Cl18 0.00495 0.01191 -0.00737
Cl19 -0.00473 0.00061 -0.00310
Cl20 0.00052 0.00005 0.00033
Cl21 0.00051 0.00014 -0.00039
Cl22 0.00032 0.00012 0.00000
Cl23 -0.00061 -0.00085 0.00092
Cl24 -0.00012 0.00004 0.00177
Cl25 0.00026 -0.00062 0.00102
Cl26 0.00168 0.00014 0.00123
Cl27 0.00031 0.00117 0.00026
Cl28 -0.00023 0.00141 0.00111
Cl29 0.00029 -0.00008 -0.00013
Cl30 0.00026 0.00005 0.00038
Cl31 -0.00079 -0.00060 -0.00095
Cl32 -0.00096 -0.00073 -0.00032
Cl33 -0.00021 -0.00011 -0.00113
Cl34 0.00021 -0.00216 -0.00146
Cl35 -0.00035 -0.00039 -0.00077
Cl36 -0.00129 0.00037 0.00019
Br1 0.00039 0.00038 -0.00043
Br2 0.00010 -0.00030 0.00011
Br3 0.00073 -0.00264 0.00243
Br4 -0.00094 -0.00004 -0.00097
Br5 0.00094 -0.00062 0.00004
Br6 0.00007 -0.00048 -0.00091
Br7 0.00072 0.00047 0.00054
Br8 -0.00013 -0.00057 -0.00119

Cl5 moved by 0.00061 -0.01499 0.00000
Na1 -0.00091 -0.00192 0.00186
Na2 0.00001 0.00100 0.00082
Al1 -0.00988 -0.01535 0.01086
Al2 -0.00066 0.00304 -0.00064
Al3 0.00436 0.00058 0.00042
Al4 0.00021 0.00166 -0.00015
Al5 0.01091 -0.02233 0.02862
Al6 0.00071 -0.00047 0.00114
Ti1 0.00012 0.00073 -0.00029
Ti2 -0.00006 0.00105 -0.00108
Ti3 0.00114 0.00180 -0.00248
Ti4 -0.00028 -0.00016 -0.00146
Ti5 0.00019 -0.00053 0.00010
Ti6 -0.00037 0.00052 0.00026
Cl1 0.00063 -0.00074 0.00001
Cl2 0.00000 -0.00002 -0.00027
Cl3 0.00010 0.00003 0.00040
Cl4 -0.00126 -0.00165 -0.00112
Cl5 0.00322 0.05722 -0.05797
Cl6 -0.00040 -0.00028 -0.00063
Cl7 -0.00164 -0.00200 -0.00209
Cl8 -0.00997 -0.00235 0.00101
Cl9 -0.00294 0.00321 0.00181
Cl10 0.00047 -0.00042 0.00059
Cl11 -0.00038 0.00012 -0.00060
Cl12 -0.00227 -0.00509 0.00741
Cl13 0.00013 -0.00076 0.00001
Cl14 0.00017 0.00044 -0.00102
Cl15 0.00001 0.00015 0.00047
Cl16 0.00031 -0.00057 0.00041
Cl17 0.00214 0.00000 -0.00298
Cl18 -0.00277 -0.01099 0.00737
Cl19 0.00760 0.00006 0.00316
Cl20 0.00080 -0.00028 0.00122
Cl21 -0.00067 0.00040 0.00036
Cl22 0.00043 0.00053 0.00026
Cl23 0.00135 0.00009 -0.00100
Cl24 0.00003 -0.00053 0.00181
Cl25 0.00016 -0.00056 0.00069
Cl26 -0.00170 -0.00074 -0.00038
Cl27 0.00008 0.00013 -0.00063
Cl28 -0.00036 0.00157 0.00117
Cl29 0.00014 -0.00005 0.00005
Cl30 0.00030 -0.00024 0.00000
Cl31 -0.00082 -0.00016 -0.00109
Cl32 -0.00058 0.00026 -0.00001
Cl33 -0.00026 -0.00017 -0.00106
Cl34 0.00110 0.00266 0.00175
Cl35 0.00006 -0.00169 -0.00128
Cl36 -0.00119 -0.00272 -0.00078
Br1 0.00085 -0.00010 0.00062
Br2 -0.00014 -0.00005 0.00070
Br3 0.00151 -0.00308 0.00370
Br4 -0.00059 -0.00052 -0.00001
Br5 0.00073 -0.00027 0.00080
Br6 0.00001 -0.00062 -0.00100
Br7 0.00058 0.00046 0.00057
Br8 -0.00041 -0.00030 -0.00054

Cl5 moved by -0.00103 -0.00150 0.01489
Na1 -0.00058 -0.00162 0.00338
Na2 0.00004 0.00092 0.00105
Al1 -0.01360 -0.01278 0.02241
Al2 -0.00100 0.00232 -0.00023
Al3 0.00443 0.00121 0.00108
Al4 0.00010 0.00140 0.00039
Al5 0.02189 -0.02774 0.06482
Al6 0.00101 -0.00060 0.00189
Ti1 0.00020 0.00060 -0.00138
Ti2 -0.00006 0.00100 -0.00154
Ti3 0.00150 0.00272 -0.00372
Ti4 -0.00015 0.00049 -0.00312
Ti5 0.00000 -0.00071 -0.00096
Ti6 0.00006 -0.00008 -0.00007
Cl1 0.00069 -0.00066 -0.00010
Cl2 -0.00005 0.00004 -0.00035
Cl3 0.00012 0.00008 0.00044
Cl4 -0.00130 -0.00178 -0.00122
Cl5 0.00277 0.06392 -0.12656
Cl6 -0.00035 -0.00021 -0.00099
Cl7 -0.00166 -0.00198 -0.00172
Cl8 -0.00410 -0.00010 -0.00221
Cl9 -0.00293 0.00297 0.00188
Cl10 0.00046 -0.00042 0.00061
Cl11 -0.00042 0.00012 -0.00057
Cl12 -0.00299 -0.01012 0.00997
Cl13 0.00014 -0.00072 0.00003
Cl14 -0.00011 0.00025 -0.00076
Cl15 -0.00016 0.00028 0.00106
Cl16 0.00034 -0.00039 0.00044
Cl17 -0.01144 -0.00019 0.00420
Cl18 -0.00198 -0.00962 0.00389
Cl19 0.00945 -0.00222 0.00137
Cl20 0.00109 -0.00068 0.00191
Cl21 -0.00068 0.00012 0.00005
Cl22 0.00034 0.00016 0.00052
Cl23 -0.00127 0.00110 0.00005
Cl24 0.00013 -0.00032 0.00142
Cl25 0.00012 -0.00049 0.00053
Cl26 -0.00128 -0.00022 -0.00096
Cl27 0.00004 0.00014 -0.00081
Cl28 -0.00074 0.00203 0.00134
Cl29 0.00001 -0.00007 0.00014
Cl30 0.00027 -0.00012 -0.00018
Cl31 -0.00060 -0.00034 -0.00073
Cl32 -0.00044 0.00032 0.00008
Cl33 -0.00039 -0.00023 -0.00094
Cl34 0.00093 -0.00017 0.01751
Cl35 0.00006 -0.00174 -0.00140
Cl36 -0.00120 -0.00107 -0.00023
Br1 0.00104 -0.00031 0.00110
Br2 -0.00022 0.00004 0.00093
Br3 0.00240 -0.00380 0.00500
Br4 -0.00050 -0.00062 0.00020
Br5 0.00057 -0.00004 0.00135
Br6 0.00012 -0.00047 -0.00089
Br7 0.00058 0.00041 0.00051
Br8 -0.00066 -0.00007 -0.00002

Cl5 moved by 0.00103 0.00150 -0.01489
Na1 -0.00204 0.00104 -0.00183
Na2 -0.00034 -0.00023 -0.00003
Al1 0.01369 0.00934 -0.01874
Al2 0.00000 0.00047 -0.00189
Al3 -0.00547 -0.00107 -0.00140
Al4 0.00065 -0.00069 -0.00255
Al5 -0.02639 0.02953 -0.06817
Al6 0.00123 0.00092 -0.00143
Ti1 0.00033 0.00012 0.00259
Ti2 -0.00005 0.00009 0.00105
Ti3 0.00082 0.00180 0.00093
Ti4 -0.00063 -0.00003 0.00287
Ti5 0.00032 0.00157 0.00208
Ti6 -0.00115 0.00103 0.00035
Cl1 0.00020 -0.00018 0.00034
Cl2 -0.00022 0.00008 0.00037
Cl3 0.00023 0.00045 0.00030
Cl4 0.00054 0.00055 -0.00046
Cl5 0.00046 -0.06426 0.13050
Cl6 -0.00001 -0.00022 0.00041
Cl7 -0.00217 -0.00270 -0.00321
Cl8 0.00424 0.00385 0.00480
Cl9 -0.00238 0.00290 0.00123
Cl10 0.00043 -0.00035 0.00051
Cl11 -0.00059 0.00014 -0.00068
Cl12 0.00170 0.01254 -0.01427
Cl13 0.00027 -0.00019 -0.00006
Cl14 0.00059 0.00069 -0.00151
Cl15 0.00068 -0.00066 -0.00147
Cl16 -0.00008 0.00062 0.00104
Cl17 0.01428 -0.00509 -0.00746
Cl18 0.00411 0.01040 -0.00371
Cl19 -0.00659 0.00293 -0.00126
Cl20 0.00023 0.00045 -0.00036
Cl21 0.00051 0.00041 -0.00008
Cl22 0.00041 0.00049 -0.00026
Cl23 0.00203 -0.00189 -0.00012
Cl24 -0.00022 -0.00017 0.00216
Cl25 0.00030 -0.00069 0.00117
Cl26 0.00122 -0.00042 0.00182
Cl27 0.00035 0.00116 0.00044
Cl28 0.00014 0.00096 0.00094
Cl29 0.00043 -0.00006 -0.00022
Cl30 0.00028 -0.00007 0.00055
Cl31 -0.00101 -0.00043 -0.00131
Cl32 -0.00111 -0.00080 -0.00041
Cl33 -0.00008 -0.00004 -0.00124
Cl34 0.00037 0.00070 -0.01774
Cl35 -0.00035 -0.00033 -0.00065
Cl36 -0.00128 -0.00120 -0.00034
Br1 0.00020 0.00059 -0.00091
Br2 0.00018 -0.00040 -0.00012
Br3 -0.00011 -0.00193 0.00116
Br4 -0.00103 0.00005 -0.00118
Br5 0.00110 -0.00086 -0.00051
Br6 -0.00004 -0.00063 -0.00103
Br7 0.00073 0.00052 0.00060
Br8 0.00012 -0.00081 -0.00171

Cl6 moved by 0.01500 -0.00001 0.00001
Na1 -0.00102 -0.00052 0.00109
Na2 0.00415 -0.00530 -0.00078
Al1 -0.00036 -0.00143 0.00064
Al2 -0.00446 -0.00365 -0.00191
Al3 -0.00035 0.00060 -0.00002
Al4 -0.00137 0.00065 0.00029
Al5 -0.00143 -0.00018 0.00084
Al6 0.02276 -0.01591 0.03375
Ti1 0.00050 0.00017 0.00007
Ti2 -0.00007 0.00045 -0.00035
Ti3 0.00179 0.00156 -0.00163
Ti4 -0.00032 0.00029 -0.00034
Ti5 0.00033 0.00045 0.00026
Ti6 -0.00095 0.00096 -0.00088
Cl1 0.00313 0.00010 -0.00012
Cl2 -0.00365 -0.00002 -0.00138
Cl3 0.00020 0.00034 0.00039
Cl4 -0.00058 -0.00112 -0.00101
Cl5 -0.00005 0.00088 0.00009
Cl6 -0.03436 0.02514 -0.04110
Cl7 -0.00187 -0.00223 -0.00239
Cl8 0.00181 0.00298 0.00186
Cl9 -0.00269 0.00360 0.00238
Cl10 0.00044 -0.00040 0.00056
Cl11 -0.00066 0.00013 -0.00061
Cl12 -0.00031 0.00125 -0.00221
Cl13 0.00022 -0.00038 0.00001
Cl14 0.00015 0.00043 -0.00103
Cl15 0.00022 -0.00015 -0.00011
Cl16 0.00039 0.00082 0.00118
Cl17 0.00161 -0.00255 -0.00155
Cl18 0.00095 0.00016 0.00007
Cl19 0.00155 0.00036 -0.00004
Cl20 0.00069 -0.00016 0.00086
Cl21 -0.00006 0.00008 -0.00010
Cl22 0.00036 0.00029 0.00014
Cl23 -0.00261 -0.00179 0.00096
Cl24 0.00228 0.00141 0.00093
Cl25 0.00040 -0.00121 0.00187
Cl26 -0.00004 -0.00042 0.00034
Cl27 0.00072 0.00062 -0.00027
Cl28 -0.00017 0.00132 0.00112
Cl29 0.00017 -0.00007 -0.00003
Cl30 0.00045 -0.00013 -0.00002
Cl31 -0.00083 -0.00045 -0.00087
Cl32 -0.00078 -0.00028 -0.00015
Cl33 -0.00041 -0.00025 -0.00091
Cl34 0.00074 0.00005 0.00002
Cl35 0.00102 -0.00174 -0.00099
Cl36 0.01049 -0.00105 0.00807
Br1 0.00067 0.00004 0.00029
Br2 -0.00004 -0.00014 0.00049
Br3 0.00105 -0.00277 0.00283
Br4 -0.00075 -0.00029 -0.00046
Br5 0.00077 -0.00038 0.00058
Br6 0.00014 -0.00040 -0.00085
Br7 0.00056 0.00046 0.00058
Br8 -0.00045 -0.00021 -0.00056

Cl6 moved by -0.01500 0.00001 -0.00001
Na1 -0.00159 -0.00006 0.00047
Na2 -0.00432 0.00570 0.00178
Al1 0.00216 -0.00086 0.00182
Al2 0.00344 0.00649 -0.00021
Al3 -0.00065 -0.00044 -0.00029
Al4 0.00212 0.00008 -0.00244
Al5 -0.00081 -0.00084 0.00035
Al6 -0.01999 0.01626 -0.03324
Ti1 0.00003 0.00055 0.00112
Ti2 -0.00003 0.00064 -0.00014
Ti3 0.00056 0.00293 -0.00118
Ti4 -0.00045 0.00018 0.00008
Ti5 0.00000 0.00040 0.00086
Ti6 -0.00015 0.00001 0.00115
Cl1 -0.00221 -0.00096 0.00035
Cl2 0.00338 0.00013 0.00150
Cl3 0.00015 0.00019 0.00035
Cl4 -0.00019 -0.00011 -0.00067
Cl5 -0.00081 0.00041 0.00034
Cl6 0.03348 -0.02525 0.04056
Cl7 -0.00196 -0.00244 -0.00254
Cl8 -0.00175 0.00074 0.00077
Cl9 -0.00262 0.00230 0.00076
Cl10 0.00044 -0.00038 0.00056
Cl11 -0.00034 0.00013 -0.00063
Cl12 -0.00091 0.00145 -0.00233
Cl13 0.00019 -0.00053 -0.00003
Cl14 0.00033 0.00050 -0.00123
Cl15 0.00029 -0.00023 -0.00031
Cl16 -0.00012 -0.00060 0.00028
Cl17 0.00139 -0.00276 -0.00173
Cl18 0.00118 0.00046 0.00014
Cl19 0.00134 0.00035 0.00011
Cl20 0.00063 -0.00007 0.00069
Cl21 -0.00011 0.00045 0.00007
Cl22 0.00039 0.00036 0.00011
Cl23 0.00338 0.00093 -0.00099
Cl24 -0.00242 -0.00195 0.00265
Cl25 0.00003 0.00002 -0.00015
Cl26 -0.00002 -0.00021 0.00050
Cl27 -0.00033 0.00068 -0.00011
Cl28 -0.00042 0.00166 0.00117
Cl29 0.00027 -0.00006 -0.00006
Cl30 0.00010 -0.00006 0.00040
Cl31 -0.00078 -0.00031 -0.00117
Cl32 -0.00077 -0.00020 -0.00018
Cl33 -0.00006 -0.00003 -0.00127
Cl34 0.00058 0.00049 0.00020
Cl35 -0.00129 -0.00036 -0.00105
Cl36 -0.01319 -0.00118 -0.00884
Br1 0.00057 0.00023 -0.00011
Br2 0.00000 -0.00021 0.00032
Br3 0.00118 -0.00295 0.00329
Br4 -0.00078 -0.00027 -0.00052
Br5 0.00089 -0.00051 0.00027
Br6 -0.00006 -0.00070 -0.00107
Br7 0.00074 0.00047 0.00054
Br8 -0.00009 -0.00066 -0.00117

Cl6 moved by -0.00061 0.01499 0.00000
Na1 -0.00231 -0.00163 -0.00029
Na2 -0.00556 0.00791 0.00229
Al1 0.00116 -0.00134 -0.00001
Al2 0.00027 0.00514 -0.00228
Al3 -0.00076 -0.00309 -0.00026
Al4 0.00044 -0.00058 -0.00065
Al5 -0.00091 -0.00185 0.00057
Al6 -0.01476 0.03810 -0.05305
Ti1 0.00014 0.00070 0.00118
Ti2 -0.00004 0.00061 -0.00026
Ti3 0.00023 0.00363 -0.00166
Ti4 -0.00038 -0.00009 0.00010
Ti5 -0.00034 0.00033 0.00151
Ti6 0.00043 -0.00047 0.00214
Cl1 -0.00090 -0.00095 0.00049
Cl2 -0.00005 -0.00366 0.00189
Cl3 0.00013 0.00010 0.00035
Cl4 0.00013 0.00205 -0.00041
Cl5 -0.00053 0.00069 0.00023
Cl6 0.02628 -0.05714 0.06373
Cl7 -0.00186 -0.00234 -0.00243
Cl8 0.00100 0.00243 0.00181
Cl9 -0.00208 0.00234 0.00140
Cl10 0.00044 -0.00039 0.00055
Cl11 -0.00041 0.00010 -0.00065
Cl12 -0.00056 0.00121 -0.00189
Cl13 0.00018 -0.00052 -0.00003
Cl14 0.00020 0.00041 -0.00115
Cl15 0.00026 -0.00017 -0.00025
Cl16 0.00006 -0.00032 0.00087
Cl17 0.00137 -0.00243 -0.00135
Cl18 0.00145 0.00101 0.00014
Cl19 0.00155 0.00058 0.00001
Cl20 0.00061 -0.00002 0.00063
Cl21 -0.00026 0.00139 0.00032
Cl22 0.00041 0.00048 0.00010
Cl23 -0.00077 0.01158 -0.00981
Cl24 0.00122 0.00009 0.00217
Cl25 -0.00033 0.00240 -0.00239
Cl26 -0.00015 0.00052 0.00035
Cl27 0.00018 0.00111 -0.00011
Cl28 -0.00063 0.00195 0.00124
Cl29 0.00022 -0.00003 -0.00006
Cl30 0.00015 0.00017 -0.00002
Cl31 -0.00087 -0.00027 -0.00141
Cl32 -0.00071 -0.00005 -0.00022
Cl33 0.00012 0.00007 -0.00142
Cl34 0.00038 0.00063 0.00014
Cl35 -0.00082 -0.00063 -0.00128
Cl36 -0.00579 -0.00460 -0.00291
Br1 0.00056 0.00023 -0.00009
Br2 -0.00002 -0.00017 0.00037
Br3 0.00142 -0.00317 0.00398
Br4 -0.00076 -0.00030 -0.00046
Br5 0.00100 -0.00065 0.00002
Br6 -0.00021 -0.00091 -0.00122
Br7 0.00096 0.00045 0.00051
Br8 -0.00011 -0.00065 -0.00120

Cl6 moved by 0.00061 -0.01499 0.00000
Na1 -0.00031 0.00105 0.00183
Na2 0.00573 -0.00772 -0.00135
Al1 0.00065 -0.00093 0.00248
Al2 -0.00128 -0.00238 0.00017
Al3 -0.00022 0.00326 -0.00005
Al4 0.00030 0.00130 -0.00151
Al5 -0.00132 0.00084 0.00062
Al6 0.01660 -0.03795 0.05213
Ti1 0.00040 0.00002 0.00001
Ti2 -0.00007 0.00048 -0.00023
Ti3 0.00210 0.00088 -0.00113
Ti4 -0.00039 0.00056 -0.00036
Ti5 0.00066 0.00053 -0.00039
Ti6 -0.00154 0.00143 -0.00190
Cl1 0.00180 0.00011 -0.00026
Cl2 -0.00022 0.00377 -0.00176
Cl3 0.00022 0.00043 0.00039
Cl4 -0.00090 -0.00333 -0.00128
Cl5 -0.00034 0.00058 0.00021
Cl6 -0.02674 0.05736 -0.06281
Cl7 -0.00197 -0.00233 -0.00251
Cl8 -0.00097 0.00125 0.00080
Cl9 -0.00324 0.00354 0.00171
Cl10 0.00045 -0.00039 0.00057
Cl11 -0.00060 0.00016 -0.00059
Cl12 -0.00066 0.00149 -0.00265
Cl13 0.00023 -0.00038 0.00000
Cl14 0.00028 0.00053 -0.00111
Cl15 0.00025 -0.00021 -0.00017
Cl16 0.00021 0.00055 0.00060
Cl17 0.00164 -0.00288 -0.00194
Cl18 0.00067 -0.00039 0.00007
Cl19 0.00135 0.00012 0.00005
Cl20 0.00072 -0.00022 0.00092
Cl21 0.00009 -0.00086 -0.00036
Cl22 0.00034 0.00017 0.00015
Cl23 0.00149 -0.01213 0.00950
Cl24 -0.00134 -0.00060 0.00140
Cl25 0.00076 -0.00369 0.00419
Cl26 0.00009 -0.00115 0.00050
Cl27 0.00021 0.00019 -0.00027
Cl28 0.00004 0.00102 0.00104
Cl29 0.00022 -0.00010 -0.00002
Cl30 0.00041 -0.00036 0.00039
Cl31 -0.00073 -0.00050 -0.00062
Cl32 -0.00084 -0.00042 -0.00011
Cl33 -0.00059 -0.00035 -0.00076
Cl34 0.00094 -0.00010 0.00008
Cl35 0.00054 -0.00146 -0.00077
Cl36 0.00337 0.00229 0.00238
Br1 0.00068 0.00005 0.00028
Br2 -0.00002 -0.00018 0.00045
Br3 0.00082 -0.00254 0.00216
Br4 -0.00076 -0.00026 -0.00052
Br5 0.00066 -0.00024 0.00083
Br6 0.00029 -0.00018 -0.00068
Br7 0.00035 0.00048 0.00061
Br8 -0.00043 -0.00022 -0.00053

Cl6 moved by -0.00103 -0.00150 0.01489
Na1 -0.00075 -0.00022 0.00222
Na2 -0.00324 0.00451 0.00333
Al1 0.00059 -0.00189 0.00276
Al2 -0.00165 -0.00274 0.00131
Al3 -0.00060 0.00051 0.00075
Al4 -0.00021 0.00180 -0.00014
Al5 -0.00135 -0.00003 0.00158
Al6 0.03291 -0.05386 0.13930
Ti1 -0.00014 0.00018 -0.00146
Ti2 0.00062 -0.00056 -0.00118
Ti3 0.00208 0.00031 -0.00369
Ti4 -0.00033 0.00032 -0.00107
Ti5 0.00092 0.00111 -0.00123
Ti6 -0.00177 0.00167 -0.00318
Cl1 0.00106 0.00020 -0.00037
Cl2 0.00044 0.00023 0.01618
Cl3 0.00024 0.00044 0.00048
Cl4 -0.00046 -0.00077 -0.00115
Cl5 -0.00012 0.00097 -0.00042
Cl6 -0.03915 0.06260 -0.16668
Cl7 -0.00149 -0.00176 -0.00188
Cl8 0.00004 0.00186 0.00081
Cl9 -0.00294 0.00461 0.00342
Cl10 0.00007 -0.00029 0.00070
Cl11 -0.00025 0.00013 -0.00039
Cl12 -0.00085 0.00177 -0.00281
Cl13 0.00025 0.00008 0.00015
Cl14 -0.00016 0.00024 -0.00070
Cl15 0.00012 -0.00002 0.00017
Cl16 0.00044 0.00066 0.00043
Cl17 0.00161 -0.00258 -0.00196
Cl18 0.00106 0.00017 -0.00002
Cl19 0.00143 0.00032 -0.00017
Cl20 0.00080 -0.00029 0.00117
Cl21 0.00003 -0.00016 -0.00026
Cl22 0.00036 0.00025 0.00020
Cl23 0.00145 -0.00932 0.00246
Cl24 -0.00030 0.00046 0.00032
Cl25 0.00105 -0.00383 0.00460
Cl26 -0.00011 -0.00045 -0.00016
Cl27 0.00012 0.00018 -0.00065
Cl28 0.00006 0.00104 0.00112
Cl29 0.00016 -0.00008 0.00005
Cl30 0.00041 -0.00039 0.00015
Cl31 -0.00061 -0.00084 -0.00024
Cl32 -0.00090 -0.00062 -0.00007
Cl33 -0.00083 -0.00047 -0.00052
Cl34 0.00091 -0.00009 -0.00018
Cl35 0.00094 -0.00202 -0.00119
Cl36 0.00641 -0.00067 0.00211
Br1 0.00093 -0.00028 0.00092
Br2 -0.00025 0.00012 0.00105
Br3 0.00119 -0.00256 0.00313
Br4 -0.00080 -0.00021 -0.00047
Br5 0.00054 -0.00014 0.00124
Br6 0.00043 0.00003 -0.00054
Br7 0.00022 0.00039 0.00062
Br8 -0.00057 0.00000 -0.00006

Cl6 moved by 0.00103 0.00150 -0.01489
Na1 -0.00187 -0.00036 -0.00067
Na2 0.00293 -0.00382 -0.00222
Al1 0.00122 -0.00038 -0.00026
Al2 0.00066 0.00554 -0.00344
Al3 -0.00039 -0.00039 -0.00105
Al4 0.00095 -0.00108 -0.00199
Al5 -0.00089 -0.00099 -0.00040
Al6 -0.03400 0.05884 -0.14768
Ti1 0.00068 0.00054 0.00265
Ti2 -0.00073 0.00167 0.00068
Ti3 0.00026 0.00416 0.00088
Ti4 -0.00045 0.00015 0.00080
Ti5 -0.00060 -0.00026 0.00234
Ti6 0.00067 -0.00071 0.00343
Cl1 -0.00019 -0.00105 0.00061
Cl2 -0.00071 -0.00014 -0.01655
Cl3 0.00010 0.00009 0.00026
Cl4 -0.00029 -0.00043 -0.00053
Cl5 -0.00076 0.00031 0.00085
Cl6 0.04216 -0.06771 0.17515
Cl7 -0.00234 -0.00291 -0.00305
Cl8 -0.00005 0.00180 0.00180
Cl9 -0.00235 0.00130 -0.00025
Cl10 0.00082 -0.00049 0.00042
Cl11 -0.00076 0.00014 -0.00085
Cl12 -0.00038 0.00094 -0.00173
Cl13 0.00016 -0.00099 -0.00017
Cl14 0.00064 0.00070 -0.00156
Cl15 0.00039 -0.00036 -0.00058
Cl16 -0.00018 -0.00043 0.00104
Cl17 0.00140 -0.00273 -0.00133
Cl18 0.00107 0.00045 0.00023
Cl19 0.00146 0.00038 0.00024
Cl20 0.00053 0.00006 0.00039
Cl21 -0.00020 0.00070 0.00023
Cl22 0.00039 0.00040 0.00005
Cl23 -0.00072 0.00861 -0.00253
Cl24 0.00023 -0.00093 0.00324
Cl25 -0.00062 0.00257 -0.00285
Cl26 0.00005 -0.00017 0.00100
Cl27 0.00027 0.00111 0.00027
Cl28 -0.00065 0.00194 0.00116
Cl29 0.00028 -0.00005 -0.00013
Cl30 0.00014 0.00021 0.00021
Cl31 -0.00100 0.00008 -0.00179
Cl32 -0.00065 0.00015 -0.00026
Cl33 0.00035 0.00019 -0.00166
Cl34 0.00041 0.00062 0.00040
Cl35 -0.00122 -0.00007 -0.00087
Cl36 -0.00893 -0.00160 -0.00266
Br1 0.00031 0.00056 -0.00073
Br2 0.00020 -0.00047 -0.00023
Br3 0.00105 -0.00315 0.00299
Br4 -0.00073 -0.00036 -0.00050
Br5 0.00112 -0.00076 -0.00039
Br6 -0.00035 -0.00113 -0.00137
Br7 0.00109 0.00054 0.00050
Br8 0.00003 -0.00087 -0.00167

Cl7 moved by 0.01500 -0.00001 0.00001
Na1 -0.00048 0.00013 0.00010
Na2 -0.00013 0.00011 0.00036
Al1 -0.00006 0.00080 0.00116
Al2 -0.00062 0.00109 -0.00149
Al3 -0.00066 0.00023 -0.00106
Al4 0.00061 -0.00034 -0.00113
Al5 -0.00140 -0.00025 -0.00018
Al6 0.00098 -0.00001 -0.00069
Ti1 0.00003 -0.00041 0.00140
Ti2 0.00072 -0.00027 -0.00180
Ti3 0.07333 0.07183 0.06164
Ti4 -0.00151 0.00030 -0.00069
Ti5 0.00116 0.00236 -0.00011
Ti6 0.00007 -0.00082 0.00041
Cl1 0.00046 -0.00037 0.00024
Cl2 -0.00021 0.00018 0.00035
Cl3 0.00032 0.00074 0.00034
Cl4 -0.00039 -0.00069 -0.00068
Cl5 -0.00020 0.00037 0.00047
Cl6 -0.00014 -0.00016 0.00015
Cl7 -0.07553 -0.07663 -0.06836
Cl8 -0.00007 0.00150 0.00147
Cl9 -0.01342 0.00493 0.00099
Cl10 -0.00010 -0.00037 0.00055
Cl11 -0.00042 0.00022 -0.00068
Cl12 -0.00031 0.00087 -0.00191
Cl13 0.00032 0.00006 0.00003
Cl14 0.00520 0.00459 -0.00156
Cl15 0.00026 -0.00011 -0.00004
Cl16 0.00013 0.00024 0.00092
Cl17 0.00233 -0.00330 -0.00332
Cl18 0.00113 0.00027 0.00023
Cl19 0.00154 0.00027 0.00017
Cl20 0.00227 0.00027 0.00130
Cl21 -0.00014 0.00032 0.00032
Cl22 0.00121 0.00038 0.00028
Cl23 0.00042 -0.00026 0.00030
Cl24 -0.00007 -0.00022 0.00190
Cl25 0.00004 -0.00033 0.00041
Cl26 0.00014 -0.00066 0.00104
Cl27 0.00024 0.00086 -0.00008
Cl28 -0.00081 0.00219 0.00130
Cl29 0.00298 -0.00079 -0.00151
Cl30 0.00021 0.00008 0.00008
Cl31 -0.00062 -0.00065 -0.00057
Cl32 -0.00121 -0.00172 0.00046
Cl33 -0.00024 -0.00003 -0.00122
Cl34 0.00068 0.00028 0.00038
Cl35 -0.00036 -0.00059 -0.00091
Cl36 -0.00110 -0.00099 -0.00018
Br1 0.00054 0.00048 -0.00040
Br2 -0.00080 0.00029 0.00148
Br3 0.00361 -0.00455 0.00897
Br4 -0.00056 -0.00050 -0.00006
Br5 0.00070 -0.00084 0.00059
Br6 0.00020 -0.00024 -0.00077
Br7 -0.00004 0.00039 0.00058
Br8 -0.00018 -0.00054 -0.00108

Cl7 moved by -0.01500 0.00001 -0.00001
Na1 -0.00213 -0.00072 0.00145
Na2 -0.00017 0.00059 0.00066
Al1 0.00185 -0.00307 0.00132
Al2 -0.00038 0.00172 -0.00063
Al3 -0.00034 -0.00007 0.00075
Al4 0.00014 0.00105 -0.00103
Al5 -0.00084 -0.00076 0.00136
Al6 0.00126 0.00035 0.00115
Ti1 0.00050 0.00112 -0.00020
Ti2 -0.00083 0.00137 0.00130
Ti3 -0.07148 -0.06961 -0.06644
Ti4 0.00066 0.00016 0.00041
Ti5 -0.00082 -0.00149 0.00125
Ti6 -0.00116 0.00178 -0.00013
Cl1 0.00043 -0.00048 0.00000
Cl2 -0.00005 -0.00007 -0.00034
Cl3 0.00003 -0.00021 0.00040
Cl4 -0.00037 -0.00054 -0.00100
Cl5 -0.00066 0.00091 -0.00003
Cl6 -0.00023 -0.00027 -0.00072
Cl7 0.07211 0.07432 0.06550
Cl8 0.00008 0.00217 0.00115
Cl9 0.00821 0.00092 0.00214
Cl10 0.00099 -0.00041 0.00057
Cl11 -0.00059 0.00005 -0.00057
Cl12 -0.00091 0.00183 -0.00262
Cl13 0.00009 -0.00096 -0.00006
Cl14 -0.00476 -0.00373 -0.00079
Cl15 0.00026 -0.00028 -0.00037
Cl16 0.00014 -0.00002 0.00054
Cl17 0.00068 -0.00202 0.00001
Cl18 0.00100 0.00035 -0.00001
Cl19 0.00135 0.00044 -0.00010
Cl20 -0.00087 -0.00048 0.00028
Cl21 -0.00003 0.00022 -0.00036
Cl22 -0.00041 0.00028 -0.00001
Cl23 0.00033 -0.00052 -0.00038
Cl24 -0.00002 -0.00027 0.00168
Cl25 0.00039 -0.00085 0.00130
Cl26 -0.00020 0.00003 -0.00019
Cl27 0.00015 0.00044 -0.00029
Cl28 0.00022 0.00079 0.00099
Cl29 -0.00256 0.00069 0.00148
Cl30 0.00034 -0.00027 0.00029
Cl31 -0.00099 -0.00011 -0.00147
Cl32 -0.00035 0.00123 -0.00080
Cl33 -0.00023 -0.00025 -0.00097
Cl34 0.00064 0.00025 -0.00015
Cl35 0.00007 -0.00149 -0.00113
Cl36 -0.00139 -0.00130 -0.00038
Br1 0.00070 -0.00020 0.00059
Br2 0.00076 -0.00066 -0.00067
Br3 -0.00139 -0.00120 -0.00287
Br4 -0.00097 -0.00006 -0.00092
Br5 0.00096 -0.00004 0.00023
Br6 -0.00012 -0.00086 -0.00114
Br7 0.00134 0.00054 0.00053
Br8 -0.00036 -0.00033 -0.00065

Cl7 moved by -0.00061 0.01499 0.00000
Na1 -0.00052 0.00015 0.00002
Na2 -0.00014 0.00000 0.00033
Al1 0.00033 0.00096 0.00091
Al2 -0.00057 0.00095 -0.00158
Al3 -0.00070 0.00020 -0.00129
Al4 0.00072 -0.00061 -0.00107
Al5 -0.00132 -0.00014 -0.00030
Al6 0.00091 0.00010 -0.00080
Ti1 -0.00008 -0.00081 0.00147
Ti2 0.00068 -0.00051 -0.00197
Ti3 0.06755 0.10539 0.07914
Ti4 -0.00048 0.00069 -0.00119
Ti5 0.00072 0.00461 0.00104
Ti6 0.00012 -0.00169 0.00037
Cl1 0.00043 -0.00033 0.00026
Cl2 -0.00021 0.00020 0.00040
Cl3 0.00040 0.00101 0.00034
Cl4 -0.00038 -0.00069 -0.00064
Cl5 -0.00026 0.00032 0.00055
Cl6 -0.00008 -0.00022 0.00028
Cl7 -0.07265 -0.11522 -0.08615
Cl8 -0.00012 0.00144 0.00151
Cl9 -0.00542 0.00952 0.00605
Cl10 -0.00010 -0.00037 0.00051
Cl11 -0.00035 0.00026 -0.00068
Cl12 -0.00028 0.00081 -0.00197
Cl13 0.00040 0.00039 0.00004
Cl14 0.00655 0.00422 -0.00534
Cl15 0.00002 0.00018 0.00047
Cl16 0.00010 0.00029 0.00098
Cl17 0.00185 -0.00371 -0.00249
Cl18 0.00112 0.00024 0.00025
Cl19 0.00150 0.00023 0.00021
Cl20 0.00191 0.00027 0.00113
Cl21 -0.00014 0.00033 0.00041
Cl22 0.00061 -0.00026 0.00013
Cl23 0.00044 -0.00030 0.00026
Cl24 -0.00009 -0.00019 0.00190
Cl25 -0.00003 -0.00021 0.00022
Cl26 0.00019 -0.00079 0.00126
Cl27 0.00025 0.00091 -0.00008
Cl28 -0.00119 0.00320 0.00103
Cl29 -0.00134 -0.00005 0.00036
Cl30 0.00016 0.00016 0.00001
Cl31 -0.00071 -0.00062 -0.00090
Cl32 -0.00151 -0.00254 0.00040
Cl33 -0.00002 -0.00009 -0.00131
Cl34 0.00065 0.00025 0.00043
Cl35 -0.00041 -0.00047 -0.00092
Cl36 -0.00106 -0.00095 -0.00016
Br1 0.00055 0.00050 -0.00050
Br2 -0.00065 0.00382 0.00376
Br3 0.00195 -0.01160 0.00706
Br4 -0.00051 -0.00055 0.00000
Br5 0.00080 0.00144 -0.00316
Br6 0.00038 -0.00004 -0.00060
Br7 0.00024 0.00043 0.00053
Br8 -0.00020 -0.00052 -0.00105

Cl7 moved by 0.00061 -0.01499 0.00000
Na1 -0.00210 -0.00073 0.00153
Na2 -0.00016 0.00069 0.00070
Al1 0.00148 -0.00324 0.00154
Al2 -0.00043 0.00186 -0.00054
Al3 -0.00029 -0.00005 0.00098
Al4 0.00004 0.00132 -0.00109
Al5 -0.00091 -0.00087 0.00149
Al6 0.00133 0.00023 0.00127
Ti1 0.00061 0.00152 -0.00027
Ti2 -0.00078 0.00160 0.00146
Ti3 -0.06856 -0.10346 -0.08576
Ti4 -0.00031 -0.00017 0.00091
Ti5 -0.00041 -0.00375 0.00016
Ti6 -0.00119 0.00261 -0.00010
Cl1 0.00046 -0.00051 -0.00002
Cl2 -0.00006 -0.00008 -0.00039
Cl3 -0.00005 -0.00047 0.00040
Cl4 -0.00038 -0.00054 -0.00104
Cl5 -0.00062 0.00096 -0.00011
Cl6 -0.00029 -0.00021 -0.00086
Cl7 0.07219 0.11304 0.08499
Cl8 0.00013 0.00223 0.00112
Cl9 0.00008 -0.00375 -0.00304
Cl10 0.00097 -0.00041 0.00061
Cl11 -0.00066 0.00001 -0.00056
Cl12 -0.00095 0.00189 -0.00256
Cl13 0.00001 -0.00128 -0.00007
Cl14 -0.00611 -0.00331 0.00309
Cl15 0.00049 -0.00057 -0.00089
Cl16 0.00016 -0.00007 0.00048
Cl17 0.00115 -0.00161 -0.00078
Cl18 0.00100 0.00038 -0.00004
Cl19 0.00139 0.00048 -0.00014
Cl20 -0.00056 -0.00051 0.00044
Cl21 -0.00003 0.00020 -0.00044
Cl22 0.00013 0.00088 0.00012
Cl23 0.00031 -0.00047 -0.00034
Cl24 0.00000 -0.00030 0.00168
Cl25 0.00045 -0.00097 0.00148
Cl26 -0.00025 0.00016 -0.00042
Cl27 0.00014 0.00039 -0.00029
Cl28 0.00057 -0.00015 0.00124
Cl29 0.00177 -0.00009 -0.00044
Cl30 0.00039 -0.00035 0.00036
Cl31 -0.00091 -0.00014 -0.00115
Cl32 -0.00004 0.00205 -0.00076
Cl33 -0.00045 -0.00020 -0.00087
Cl34 0.00067 0.00028 -0.00021
Cl35 0.00012 -0.00161 -0.00113
Cl36 -0.00143 -0.00133 -0.00041
Br1 0.00069 -0.00022 0.00068
Br2 0.00060 -0.00402 -0.00284
Br3 0.00031 0.00600 -0.00094
Br4 -0.00101 -0.00002 -0.00097
Br5 0.00089 -0.00242 0.00403
Br6 -0.00029 -0.00105 -0.00130
Br7 0.00108 0.00051 0.00058
Br8 -0.00034 -0.00035 -0.00068

Cl7 moved by -0.00103 -0.00150 0.01489
Na1 -0.00080 0.00006 -0.00023
Na2 -0.00014 0.00009 0.00033
Al1 0.00108 -0.00070 0.00038
Al2 -0.00059 0.00104 -0.00162
Al3 -0.00059 0.00023 -0.00128
Al4 0.00069 -0.00029 -0.00109
Al5 -0.00130 -0.00015 -0.00070
Al6 0.00099 -0.00004 -0.00086
Ti1 0.00002 -0.00033 0.00144
Ti2 0.00052 0.00000 -0.00153
Ti3 0.04998 0.06752 0.07551
Ti4 -0.00029 0.00054 -0.00082
Ti5 0.00116 0.00164 -0.00088
Ti6 -0.00029 -0.00064 0.00070
Cl1 0.00044 -0.00036 0.00027
Cl2 -0.00023 0.00020 0.00043
Cl3 0.00032 0.00071 0.00034
Cl4 -0.00039 -0.00069 -0.00065
Cl5 -0.00050 0.00032 0.00088
Cl6 -0.00012 -0.00018 0.00022
Cl7 -0.05486 -0.07201 -0.08549
Cl8 -0.00001 0.00179 0.00170
Cl9 -0.00590 0.00761 0.00404
Cl10 0.00003 -0.00038 0.00054
Cl11 -0.00042 0.00023 -0.00068
Cl12 -0.00040 0.00115 -0.00209
Cl13 0.00028 -0.00008 0.00003
Cl14 0.00506 0.00069 -0.01079
Cl15 0.00004 0.00008 0.00031
Cl16 0.00010 0.00026 0.00098
Cl17 0.00013 -0.00338 0.00026
Cl18 0.00108 0.00022 0.00028
Cl19 0.00149 0.00023 0.00036
Cl20 0.00101 -0.00017 0.00099
Cl21 -0.00016 0.00035 0.00041
Cl22 0.00080 -0.00020 0.00031
Cl23 0.00042 -0.00023 0.00034
Cl24 -0.00008 -0.00023 0.00193
Cl25 0.00004 -0.00032 0.00038
Cl26 0.00016 -0.00069 0.00110
Cl27 0.00023 0.00081 -0.00010
Cl28 -0.00063 0.00168 0.00149
Cl29 -0.00161 0.00017 0.00040
Cl30 0.00018 0.00007 0.00004
Cl31 -0.00056 -0.00074 -0.00032
Cl32 -0.00066 -0.00152 0.00317
Cl33 -0.00005 0.00000 -0.00132
Cl34 0.00064 0.00032 0.00055
Cl35 -0.00035 -0.00062 -0.00094
Cl36 -0.00109 -0.00096 -0.00016
Br1 0.00055 0.00043 -0.00038
Br2 -0.00045 0.00176 0.00198
Br3 0.00478 -0.00213 0.00918
Br4 -0.00056 -0.00052 -0.00008
Br5 0.00098 -0.00228 0.00223
Br6 0.00015 -0.00030 -0.00080
Br7 -0.00011 0.00048 0.00034
Br8 -0.00016 -0.00057 -0.00110

Cl7 moved by 0.00103 0.00150 -0.01489
Na1 -0.00182 -0.00065 0.00177
Na2 -0.00016 0.00060 0.00069
Al1 0.00075 -0.00161 0.00206
Al2 -0.00041 0.00177 -0.00051
Al3 -0.00040 -0.00007 0.00095
Al4 0.00007 0.00100 -0.00108
Al5 -0.00094 -0.00087 0.00187
Al6 0.00125 0.00037 0.00132
Ti1 0.00051 0.00105 -0.00022
Ti2 -0.00062 0.00110 0.00102
Ti3 -0.04918 -0.06511 -0.07877
Ti4 -0.00049 -0.00008 0.00057
Ti5 -0.00083 -0.00075 0.00201
Ti6 -0.00083 0.00162 -0.00039
Cl1 0.00045 -0.00049 -0.00003
Cl2 -0.00003 -0.00008 -0.00041
Cl3 0.00003 -0.00018 0.00039
Cl4 -0.00037 -0.00054 -0.00103
Cl5 -0.00038 0.00096 -0.00043
Cl6 -0.00025 -0.00026 -0.00079
Cl7 0.05269 0.06950 0.08092
Cl8 0.00003 0.00189 0.00093
Cl9 0.00056 -0.00174 -0.00093
Cl10 0.00085 -0.00040 0.00058
Cl11 -0.00059 0.00004 -0.00056
Cl12 -0.00083 0.00156 -0.00244
Cl13 0.00014 -0.00082 -0.00005
Cl14 -0.00462 0.00026 0.00861
Cl15 0.00047 -0.00046 -0.00072
Cl16 0.00016 -0.00004 0.00048
Cl17 0.00290 -0.00190 -0.00359
Cl18 0.00105 0.00040 -0.00006
Cl19 0.00140 0.00047 -0.00028
Cl20 0.00031 -0.00006 0.00055
Cl21 -0.00002 0.00019 -0.00044
Cl22 -0.00003 0.00084 -0.00006
Cl23 0.00033 -0.00054 -0.00041
Cl24 -0.00001 -0.00026 0.00166
Cl25 0.00038 -0.00086 0.00133
Cl26 -0.00022 0.00006 -0.00024
Cl27 0.00016 0.00048 -0.00028
Cl28 0.00005 0.00129 0.00079
Cl29 0.00201 -0.00028 -0.00048
Cl30 0.00037 -0.00026 0.00034
Cl31 -0.00104 -0.00003 -0.00171
Cl32 -0.00087 0.00100 -0.00331
Cl33 -0.00041 -0.00028 -0.00087
Cl34 0.00068 0.00021 -0.00032
Cl35 0.00006 -0.00146 -0.00110
Cl36 -0.00139 -0.00132 -0.00041
Br1 0.00069 -0.00016 0.00056
Br2 0.00040 -0.00209 -0.00115
Br3 -0.00264 -0.00367 -0.00315
Br4 -0.00096 -0.00005 -0.00090
Br5 0.00070 0.00133 -0.00138
Br6 -0.00008 -0.00080 -0.00112
Br7 0.00141 0.00045 0.00077
Br8 -0.00038 -0.00031 -0.00064

Cl8 moved by 0.01500 -0.00001 0.00001
Na1 0.00215 -0.00311 0.00063
Na2 -0.00019 -0.00028 0.00063
Al1 0.06725 0.04441 0.06467
Al2 0.00118 0.00176 -0.00088
Al3 -0.00131 -0.00032 0.00016
Al4 0.00060 0.00009 -0.00091
Al5 0.00209 -0.00335 0.00582
Al6 -0.00118 -0.00116 -0.00075
Ti1 0.00000 0.00047 0.00005
Ti2 -0.00012 0.00036 -0.00042
Ti3 -0.00004 0.00292 -0.00066
Ti4 -0.00056 0.00009 -0.00045
Ti5 -0.00025 0.00122 -0.00068
Ti6 -0.00053 0.00026 0.00020
Cl1 -0.00071 -0.00013 0.00006
Cl2 0.00013 0.00022 0.00018
Cl3 0.00016 0.00020 0.00039
Cl4 -0.00025 -0.00035 -0.00084
Cl5 0.00816 0.01100 -0.00236
Cl6 0.00156 0.00082 -0.00001
Cl7 -0.00199 -0.00247 -0.00250
Cl8 -0.08538 -0.04914 -0.07164
Cl9 -0.00168 0.00244 0.00039
Cl10 0.00050 -0.00038 0.00057
Cl11 -0.00031 0.00014 -0.00061
Cl12 0.00477 0.00214 0.00713
Cl13 0.00025 -0.00033 0.00001
Cl14 0.00081 0.00076 -0.00140
Cl15 0.00022 -0.00015 -0.00013
Cl16 -0.00011 0.00012 0.00079
Cl17 -0.00267 -0.00314 -0.00236
Cl18 0.00129 0.00113 -0.00036
Cl19 -0.00072 0.00019 0.00000
Cl20 0.00069 -0.00015 0.00091
Cl21 0.00008 0.00020 -0.00016
Cl22 0.00039 0.00041 0.00017
Cl23 0.00306 0.00006 0.00116
Cl24 -0.00020 -0.00016 0.00164
Cl25 0.00018 -0.00051 0.00071
Cl26 0.00050 -0.00032 0.00039
Cl27 0.00015 0.00077 -0.00025
Cl28 -0.00039 0.00163 0.00120
Cl29 0.00036 -0.00005 -0.00001
Cl30 0.00018 0.00002 0.00011
Cl31 -0.00048 -0.00099 0.00032
Cl32 -0.00092 -0.00059 -0.00015
Cl33 -0.00019 -0.00012 -0.00112
Cl34 0.00059 0.00013 -0.00089
Cl35 -0.00033 -0.00098 -0.00107
Cl36 0.00069 -0.00182 -0.00075
Br1 0.00079 0.00004 0.00040
Br2 -0.00005 -0.00013 0.00050
Br3 0.00116 -0.00296 0.00280
Br4 -0.00074 -0.00028 -0.00044
Br5 0.00074 -0.00032 0.00074
Br6 0.00009 -0.00051 -0.00093
Br7 0.00093 0.00048 0.00058
Br8 -0.00033 -0.00033 -0.00068

Cl8 moved by -0.01500 0.00001 -0.00001
Na1 -0.00499 0.00282 0.00092
Na2 -0.00011 0.00098 0.00039
Al1 -0.06412 -0.04449 -0.05926
Al2 -0.00217 0.00104 -0.00125
Al3 0.00032 0.00047 -0.00047
Al4 0.00016 0.00063 -0.00125
Al5 -0.00428 0.00234 -0.00463
Al6 0.00345 0.00151 0.00123
Ti1 0.00054 0.00025 0.00116
Ti2 0.00001 0.00074 -0.00007
Ti3 0.00235 0.00159 -0.00215
Ti4 -0.00021 0.00037 0.00020
Ti5 0.00057 -0.00038 0.00182
Ti6 -0.00056 0.00071 0.00008
Cl1 0.00162 -0.00070 0.00020
Cl2 -0.00040 -0.00011 -0.00017
Cl3 0.00019 0.00033 0.00035
Cl4 -0.00051 -0.00088 -0.00085
Cl5 -0.00886 -0.00952 0.00279
Cl6 -0.00199 -0.00130 -0.00056
Cl7 -0.00184 -0.00221 -0.00243
Cl8 0.08414 0.05026 0.07130
Cl9 -0.00362 0.00344 0.00273
Cl10 0.00039 -0.00040 0.00054
Cl11 -0.00070 0.00012 -0.00064
Cl12 -0.00597 0.00058 -0.01154
Cl13 0.00017 -0.00058 -0.00003
Cl14 -0.00033 0.00017 -0.00086
Cl15 0.00029 -0.00024 -0.00028
Cl16 0.00038 0.00010 0.00068
Cl17 0.00566 -0.00230 -0.00103
Cl18 0.00083 -0.00051 0.00057
Cl19 0.00362 0.00049 0.00009
Cl20 0.00063 -0.00008 0.00064
Cl21 -0.00025 0.00034 0.00012
Cl22 0.00036 0.00024 0.00008
Cl23 -0.00240 -0.00083 -0.00128
Cl24 0.00011 -0.00033 0.00195
Cl25 0.00024 -0.00067 0.00100
Cl26 -0.00056 -0.00030 0.00046
Cl27 0.00024 0.00052 -0.00012
Cl28 -0.00020 0.00135 0.00108
Cl29 0.00008 -0.00007 -0.00007
Cl30 0.00037 -0.00021 0.00027
Cl31 -0.00113 0.00023 -0.00236
Cl32 -0.00063 0.00012 -0.00018
Cl33 -0.00028 -0.00016 -0.00107
Cl34 0.00072 0.00040 0.00112
Cl35 0.00004 -0.00110 -0.00098
Cl36 -0.00313 -0.00050 0.00015
Br1 0.00045 0.00024 -0.00021
Br2 0.00001 -0.00022 0.00031
Br3 0.00108 -0.00277 0.00333
Br4 -0.00078 -0.00028 -0.00054
Br5 0.00093 -0.00058 0.00010
Br6 -0.00001 -0.00059 -0.00099
Br7 0.00038 0.00045 0.00054
Br8 -0.00021 -0.00055 -0.00105

Cl8 moved by -0.00061 0.01499 0.00000
Na1 -0.00601 0.00973 0.00301
Na2 -0.00044 -0.00055 0.00054
Al1 0.04558 0.05476 0.05693
Al2 0.00081 -0.00004 -0.00153
Al3 -0.00098 -0.00086 0.00058
Al4 0.00078 -0.00168 -0.00113
Al5 -0.00239 -0.00122 0.00388
Al6 0.00117 0.00096 -0.00059
Ti1 0.00031 0.00008 0.00044
Ti2 -0.00004 0.00002 -0.00037
Ti3 0.00086 0.00449 -0.00167
Ti4 -0.00063 0.00074 -0.00072
Ti5 -0.00019 0.00162 -0.00044
Ti6 -0.00010 -0.00068 0.00004
Cl1 -0.00038 0.00356 0.00232
Cl2 -0.00034 0.00013 0.00034
Cl3 0.00023 0.00044 0.00039
Cl4 -0.00023 0.00000 -0.00087
Cl5 0.00654 0.00469 -0.00070
Cl6 0.00085 0.00037 -0.00013
Cl7 -0.00225 -0.00274 -0.00258
Cl8 -0.04680 -0.08210 -0.06575
Cl9 -0.00175 0.00191 0.00080
Cl10 0.00041 -0.00037 0.00058
Cl11 -0.00055 0.00014 -0.00060
Cl12 -0.00239 -0.00176 -0.00494
Cl13 0.00030 -0.00012 0.00002
Cl14 0.00012 0.00031 -0.00101
Cl15 0.00021 -0.00014 -0.00009
Cl16 -0.00016 0.00049 0.00109
Cl17 0.00323 0.00725 0.01018
Cl18 0.00159 0.00083 -0.00012
Cl19 0.00216 0.00404 -0.00265
Cl20 0.00087 -0.00041 0.00127
Cl21 -0.00002 0.00031 -0.00023
Cl22 0.00030 0.00006 0.00013
Cl23 0.00060 -0.00143 -0.00008
Cl24 -0.00006 0.00016 0.00147
Cl25 0.00014 -0.00035 0.00048
Cl26 -0.00003 0.00009 0.00008
Cl27 0.00034 0.00135 0.00003
Cl28 -0.00080 0.00216 0.00136
Cl29 0.00037 -0.00007 -0.00003
Cl30 0.00003 0.00048 -0.00008
Cl31 -0.00042 -0.00114 -0.00009
Cl32 -0.00098 -0.00083 -0.00019
Cl33 -0.00027 -0.00014 -0.00106
Cl34 0.00095 -0.00019 -0.00072
Cl35 -0.00060 0.00046 -0.00108
Cl36 -0.00232 -0.00082 0.00000
Br1 0.00062 0.00015 0.00012
Br2 -0.00006 -0.00010 0.00054
Br3 0.00110 -0.00329 0.00368
Br4 -0.00082 -0.00021 -0.00056
Br5 0.00076 -0.00039 0.00062
Br6 0.00022 -0.00030 -0.00079
Br7 0.00091 0.00047 0.00057
Br8 -0.00031 -0.00034 -0.00074

Cl8 moved by 0.00061 -0.01499 0.00000
Na1 0.00294 -0.00987 -0.00140
Na2 0.00015 0.00125 0.00048
Al1 -0.04218 -0.05681 -0.05267
Al2 -0.00184 0.00286 -0.00058
Al3 -0.00001 0.00103 -0.00089
Al4 -0.00003 0.00242 -0.00103
Al5 0.00017 0.00024 -0.00272
Al6 0.00108 -0.00065 0.00107
Ti1 0.00023 0.00064 0.00077
Ti2 -0.00007 0.00108 -0.00011
Ti3 0.00148 0.00002 -0.00112
Ti4 -0.00014 -0.00026 0.00046
Ti5 0.00052 -0.00078 0.00157
Ti6 -0.00099 0.00164 0.00024
Cl1 0.00130 -0.00456 -0.00218
Cl2 0.00007 -0.00001 -0.00033
Cl3 0.00012 0.00009 0.00035
Cl4 -0.00054 -0.00124 -0.00081
Cl5 -0.00733 -0.00342 0.00116
Cl6 -0.00125 -0.00081 -0.00045
Cl7 -0.00159 -0.00194 -0.00235
Cl8 0.04560 0.08501 0.06648
Cl9 -0.00356 0.00398 0.00230
Cl10 0.00047 -0.00041 0.00054
Cl11 -0.00046 0.00013 -0.00064
Cl12 0.00110 0.00447 0.00033
Cl13 0.00011 -0.00078 -0.00004
Cl14 0.00036 0.00062 -0.00125
Cl15 0.00031 -0.00024 -0.00032
Cl16 0.00043 -0.00028 0.00037
Cl17 -0.00019 -0.01240 -0.01321
Cl18 0.00053 -0.00022 0.00033
Cl19 0.00073 -0.00323 0.00265
Cl20 0.00045 0.00017 0.00028
Cl21 -0.00015 0.00023 0.00020
Cl22 0.00045 0.00058 0.00013
Cl23 0.00015 0.00068 0.00001
Cl24 -0.00003 -0.00065 0.00212
Cl25 0.00028 -0.00084 0.00124
Cl26 -0.00002 -0.00072 0.00077
Cl27 0.00005 -0.00006 -0.00040
Cl28 0.00021 0.00082 0.00093
Cl29 0.00006 -0.00006 -0.00005
Cl30 0.00052 -0.00068 0.00045
Cl31 -0.00119 0.00038 -0.00194
Cl32 -0.00056 0.00035 -0.00014
Cl33 -0.00020 -0.00014 -0.00113
Cl34 0.00037 0.00072 0.00095
Cl35 0.00032 -0.00259 -0.00095
Cl36 -0.00015 -0.00146 -0.00057
Br1 0.00062 0.00013 0.00006
Br2 0.00002 -0.00025 0.00026
Br3 0.00113 -0.00243 0.00244
Br4 -0.00071 -0.00036 -0.00043
Br5 0.00090 -0.00051 0.00022
Br6 -0.00015 -0.00080 -0.00112
Br7 0.00040 0.00046 0.00055
Br8 -0.00023 -0.00054 -0.00099

Cl8 moved by -0.00103 -0.00150 0.01489
Na1 -0.00181 0.00162 0.00332
Na2 -0.00023 -0.00023 0.00095
Al1 0.05359 0.04557 0.07628
Al2 0.00049 0.00016 -0.00088
Al3 -0.00033 0.00003 0.00033
Al4 0.00019 0.00009 -0.00008
Al5 0.00161 0.00101 0.00116
Al6 0.00084 -0.00062 0.00009
Ti1 0.00015 0.00042 -0.00057
Ti2 -0.00014 0.00033 -0.00109
Ti3 0.00227 0.00126 -0.00260
Ti4 -0.00051 0.00023 -0.00147
Ti5 -0.00036 0.00140 -0.00180
Ti6 -0.00007 -0.00018 0.00017
Cl1 -0.00027 0.00181 0.00089
Cl2 -0.00030 0.00027 0.00027
Cl3 0.00017 0.00023 0.00042
Cl4 -0.00041 -0.00054 -0.00092
Cl5 -0.00248 -0.00028 -0.00301
Cl6 0.00012 0.00017 -0.00072
Cl7 -0.00172 -0.00209 -0.00203
Cl8 -0.06139 -0.05584 -0.09138
Cl9 -0.00444 0.00316 0.00412
Cl10 0.00051 -0.00038 0.00060
Cl11 -0.00041 0.00012 -0.00057
Cl12 0.00813 0.00208 0.00395
Cl13 0.00025 -0.00032 0.00004
Cl14 0.00009 0.00038 -0.00090
Cl15 0.00007 0.00005 0.00031
Cl16 -0.00008 0.00037 0.00096
Cl17 0.00273 0.00795 0.00257
Cl18 0.00071 0.00021 -0.00003
Cl19 0.00067 -0.00279 0.00107
Cl20 0.00088 -0.00039 0.00137
Cl21 -0.00005 0.00017 -0.00009
Cl22 0.00037 0.00032 0.00024
Cl23 0.00160 -0.00035 0.00034
Cl24 0.00000 0.00012 0.00122
Cl25 0.00011 -0.00040 0.00045
Cl26 -0.00012 -0.00025 0.00001
Cl27 0.00014 0.00071 -0.00050
Cl28 -0.00068 0.00198 0.00132
Cl29 0.00030 -0.00005 0.00005
Cl30 0.00022 0.00012 -0.00012
Cl31 0.00025 -0.00138 0.00381
Cl32 -0.00093 -0.00066 -0.00009
Cl33 -0.00029 -0.00017 -0.00104
Cl34 0.00041 0.00013 0.00013
Cl35 -0.00013 -0.00133 -0.00118
Cl36 -0.00199 -0.00063 -0.00012
Br1 0.00084 -0.00007 0.00062
Br2 -0.00017 0.00001 0.00081
Br3 0.00105 -0.00288 0.00281
Br4 -0.00061 -0.00041 -0.00013
Br5 0.00056 -0.00009 0.00131
Br6 0.00012 -0.00046 -0.00091
Br7 0.00103 0.00048 0.00058
Br8 -0.00045 -0.00017 -0.00040

Cl8 moved by 0.00103 0.00150 -0.01489
Na1 -0.00078 -0.00225 -0.00181
Na2 -0.00007 0.00092 0.00007
Al1 -0.04926 -0.04565 -0.07241
Al2 -0.00150 0.00266 -0.00125
Al3 -0.00066 0.00013 -0.00064
Al4 0.00057 0.00062 -0.00209
Al5 -0.00387 -0.00203 -0.00002
Al6 0.00141 0.00097 0.00037
Ti1 0.00038 0.00030 0.00178
Ti2 0.00003 0.00077 0.00060
Ti3 0.00006 0.00324 -0.00018
Ti4 -0.00027 0.00024 0.00122
Ti5 0.00069 -0.00057 0.00295
Ti6 -0.00103 0.00114 0.00012
Cl1 0.00118 -0.00269 -0.00065
Cl2 0.00003 -0.00016 -0.00026
Cl3 0.00018 0.00030 0.00032
Cl4 -0.00035 -0.00070 -0.00076
Cl5 0.00155 0.00150 0.00349
Cl6 -0.00049 -0.00060 0.00016
Cl7 -0.00211 -0.00259 -0.00290
Cl8 0.05883 0.05732 0.09270
Cl9 -0.00091 0.00270 -0.00093
Cl10 0.00037 -0.00040 0.00052
Cl11 -0.00060 0.00014 -0.00067
Cl12 -0.00921 0.00064 -0.00842
Cl13 0.00016 -0.00058 -0.00007
Cl14 0.00039 0.00056 -0.00137
Cl15 0.00045 -0.00043 -0.00073
Cl16 0.00034 -0.00016 0.00050
Cl17 0.00029 -0.01315 -0.00587
Cl18 0.00142 0.00041 0.00025
Cl19 0.00223 0.00355 -0.00100
Cl20 0.00045 0.00016 0.00018
Cl21 -0.00012 0.00037 0.00006
Cl22 0.00038 0.00033 0.00001
Cl23 -0.00087 -0.00042 -0.00042
Cl24 -0.00009 -0.00062 0.00237
Cl25 0.00031 -0.00079 0.00126
Cl26 0.00006 -0.00038 0.00085
Cl27 0.00026 0.00059 0.00013
Cl28 0.00009 0.00100 0.00097
Cl29 0.00014 -0.00008 -0.00013
Cl30 0.00033 -0.00031 0.00050
Cl31 -0.00189 0.00063 -0.00604
Cl32 -0.00061 0.00020 -0.00024
Cl33 -0.00018 -0.00011 -0.00115
Cl34 0.00091 0.00040 0.00010
Cl35 -0.00016 -0.00075 -0.00086
Cl36 -0.00048 -0.00166 -0.00045
Br1 0.00041 0.00035 -0.00044
Br2 0.00013 -0.00037 -0.00001
Br3 0.00119 -0.00284 0.00330
Br4 -0.00091 -0.00015 -0.00085
Br5 0.00111 -0.00081 -0.00048
Br6 -0.00004 -0.00064 -0.00100
Br7 0.00027 0.00045 0.00053
Br8 -0.00008 -0.00071 -0.00134

Cl9 moved by 0.01500 -0.00001 0.00001
Na1 0.00000 -0.00068 0.00018
Na2 0.00010 0.00087 0.00110
Al1 -0.00257 -0.00407 0.00295
Al2 -0.00073 0.00151 -0.00038
Al3 -0.00082 0.00065 -0.00047
Al4 -0.00070 0.00208 -0.00073
Al5 -0.00135 -0.00057 0.00083
Al6 0.00117 -0.00085 0.00134
Ti1 -0.00021 0.00044 0.00001
Ti2 -0.00011 0.00098 0.00032
Ti3 0.10437 -0.08715 -0.04978
Ti4 -0.00119 0.00060 0.00044
Ti5 0.00089 -0.00084 0.00104
Ti6 -0.00004 0.00261 0.00025
Cl1 0.00060 -0.00046 -0.00009
Cl2 -0.00008 0.00010 -0.00031
Cl3 0.00013 0.00013 0.00037
Cl4 -0.00040 -0.00102 -0.00087
Cl5 -0.00008 0.00094 -0.00001
Cl6 -0.00022 0.00036 -0.00052
Cl7 -0.01265 -0.00554 -0.00678
Cl8 0.00097 0.00279 -0.00032
Cl9 -0.10918 0.10164 0.05540
Cl10 0.00048 -0.00042 0.00055
Cl11 -0.00012 0.00024 -0.00063
Cl12 0.00294 0.00196 -0.00281
Cl13 0.00014 -0.00072 -0.00003
Cl14 0.00718 0.00117 -0.00587
Cl15 0.00041 -0.00042 -0.00062
Cl16 0.00022 -0.00001 0.00047
Cl17 0.00161 -0.00096 -0.00192
Cl18 0.00119 0.00030 0.00010
Cl19 0.00154 0.00044 -0.00010
Cl20 0.00057 -0.00029 0.00081
Cl21 -0.00004 0.00018 -0.00004
Cl22 0.00033 0.00036 -0.00008
Cl23 0.00038 0.00020 0.00005
Cl24 0.00026 -0.00023 0.00138
Cl25 0.00022 -0.00092 0.00113
Cl26 0.00014 -0.00070 0.00091
Cl27 0.00009 0.00004 -0.00058
Cl28 0.00019 0.00071 0.00093
Cl29 0.00083 -0.00015 -0.00016
Cl30 0.00062 -0.00053 0.00044
Cl31 -0.00099 -0.00012 -0.00142
Cl32 -0.00060 0.00036 -0.00036
Cl33 -0.00070 -0.00042 -0.00076
Cl34 0.00070 0.00026 -0.00002
Cl35 0.00172 -0.00447 -0.00257
Cl36 -0.00126 -0.00106 -0.00043
Br1 0.00080 0.00004 0.00054
Br2 0.00019 -0.00041 0.00004
Br3 0.00416 -0.00781 0.00906
Br4 -0.00084 -0.00020 -0.00066
Br5 0.00046 0.00013 0.00046
Br6 -0.00049 -0.00128 -0.00162
Br7 0.00014 0.00048 0.00044
Br8 -0.00034 -0.00032 -0.00076

Cl9 moved by -0.01500 0.00001 -0.00001
Na1 -0.00261 0.00009 0.00137
Na2 -0.00039 -0.00018 -0.00008
Al1 0.00435 0.00174 -0.00043
Al2 -0.00027 0.00130 -0.00174
Al3 -0.00018 -0.00050 0.00016
Al4 0.00144 -0.00135 -0.00143
Al5 -0.00088 -0.00045 0.00036
Al6 0.00105 0.00121 -0.00091
Ti1 0.00073 0.00029 0.00118
Ti2 0.00000 0.00012 -0.00081
Ti3 -0.10462 0.09608 0.04940
Ti4 0.00041 -0.00014 -0.00071
Ti5 -0.00058 0.00171 0.00010
Ti6 -0.00104 -0.00168 0.00004
Cl1 0.00029 -0.00039 0.00033
Cl2 -0.00018 0.00001 0.00033
Cl3 0.00021 0.00040 0.00037
Cl4 -0.00036 -0.00021 -0.00081
Cl5 -0.00079 0.00034 0.00044
Cl6 -0.00015 -0.00080 -0.00003
Cl7 0.00898 0.00085 0.00188
Cl8 -0.00097 0.00089 0.00291
Cl9 0.10630 -0.10025 -0.05472
Cl10 0.00041 -0.00036 0.00057
Cl11 -0.00088 0.00002 -0.00062
Cl12 -0.00404 0.00077 -0.00176
Cl13 0.00027 -0.00019 0.00000
Cl14 -0.00682 -0.00015 0.00370
Cl15 0.00010 0.00004 0.00020
Cl16 0.00004 0.00023 0.00100
Cl17 0.00139 -0.00433 -0.00137
Cl18 0.00093 0.00032 0.00011
Cl19 0.00135 0.00027 0.00017
Cl20 0.00075 0.00005 0.00074
Cl21 -0.00013 0.00036 0.00001
Cl22 0.00042 0.00029 0.00033
Cl23 0.00037 -0.00098 -0.00012
Cl24 -0.00035 -0.00026 0.00219
Cl25 0.00019 -0.00026 0.00057
Cl26 -0.00020 0.00007 -0.00006
Cl27 0.00030 0.00125 0.00020
Cl28 -0.00079 0.00228 0.00136
Cl29 -0.00039 0.00003 0.00008
Cl30 -0.00006 0.00034 -0.00007
Cl31 -0.00062 -0.00064 -0.00062
Cl32 -0.00094 -0.00084 0.00003
Cl33 0.00024 0.00014 -0.00143
Cl34 0.00062 0.00027 0.00024
Cl35 -0.00199 0.00232 0.00049
Cl36 -0.00122 -0.00122 -0.00014
Br1 0.00046 0.00023 -0.00034
Br2 -0.00023 0.00005 0.00077
Br3 -0.00195 0.00213 -0.00295
Br4 -0.00069 -0.00036 -0.00032
Br5 0.00121 -0.00104 0.00035
Br6 0.00056 0.00019 -0.00030
Br7 0.00117 0.00045 0.00067
Br8 -0.00020 -0.00055 -0.00097

Cl9 moved by -0.00061 0.01499 0.00000
Na1 -0.00237 0.00010 0.00189
Na2 -0.00028 -0.00032 -0.00014
Al1 0.00265 0.00305 0.00074
Al2 -0.00034 0.00126 -0.00181
Al3 -0.00022 -0.00068 0.00031
Al4 0.00138 -0.00157 -0.00142
Al5 -0.00099 -0.00054 0.00067
Al6 0.00084 0.00181 -0.00145
Ti1 0.00071 0.00017 0.00133
Ti2 0.00006 -0.00004 -0.00088
Ti3 -0.09727 0.12610 0.05582
Ti4 0.00038 0.00002 -0.00091
Ti5 -0.00069 0.00205 0.00035
Ti6 -0.00103 -0.00237 -0.00016
Cl1 0.00031 -0.00039 0.00033
Cl2 -0.00020 -0.00001 0.00055
Cl3 0.00024 0.00049 0.00037
Cl4 -0.00034 -0.00009 -0.00081
Cl5 -0.00063 0.00035 0.00023
Cl6 0.00047 -0.00081 0.00137
Cl7 0.00052 0.00457 0.00328
Cl8 -0.00054 0.00075 0.00148
Cl9 0.10519 -0.12790 -0.06128
Cl10 0.00037 -0.00035 0.00057
Cl11 -0.00091 -0.00004 -0.00057
Cl12 -0.00180 0.00053 -0.00210
Cl13 0.00029 -0.00009 0.00000
Cl14 -0.00542 -0.01048 0.00274
Cl15 0.00008 0.00007 0.00026
Cl16 0.00004 0.00026 0.00102
Cl17 0.00269 -0.00293 -0.00260
Cl18 0.00098 0.00037 0.00008
Cl19 0.00140 0.00029 0.00005
Cl20 0.00080 -0.00002 0.00085
Cl21 -0.00012 0.00037 -0.00002
Cl22 0.00034 0.00013 0.00023
Cl23 0.00034 -0.00122 -0.00010
Cl24 -0.00034 -0.00024 0.00220
Cl25 0.00006 -0.00042 0.00043
Cl26 -0.00024 0.00017 -0.00018
Cl27 0.00033 0.00138 0.00026
Cl28 -0.00101 0.00254 0.00146
Cl29 -0.00046 -0.00002 0.00007
Cl30 -0.00007 0.00044 -0.00009
Cl31 -0.00065 -0.00061 -0.00072
Cl32 -0.00100 -0.00101 0.00004
Cl33 0.00031 0.00019 -0.00149
Cl34 0.00065 0.00024 0.00014
Cl35 -0.00320 0.00352 0.00129
Cl36 -0.00107 -0.00124 -0.00008
Br1 0.00046 0.00028 -0.00041
Br2 -0.00027 0.00009 0.00084
Br3 -0.00287 0.00232 -0.00299
Br4 -0.00069 -0.00036 -0.00032
Br5 0.00135 -0.00120 -0.00013
Br6 0.00077 0.00114 -0.00038
Br7 0.00124 0.00045 0.00069
Br8 -0.00019 -0.00057 -0.00101

Cl9 moved by 0.00061 -0.01499 0.00000
Na1 -0.00026 -0.00067 -0.00036
Na2 -0.00002 0.00101 0.00117
Al1 -0.00075 -0.00530 0.00166
Al2 -0.00066 0.00155 -0.00030
Al3 -0.00077 0.00084 -0.00062
Al4 -0.00064 0.00230 -0.00074
Al5 -0.00124 -0.00047 0.00050
Al6 0.00139 -0.00149 0.00192
Ti1 -0.00017 0.00055 -0.00014
Ti2 -0.00017 0.00114 0.00039
Ti3 0.09434 -0.11764 -0.05547
Ti4 -0.00115 0.00046 0.00065
Ti5 0.00101 -0.00119 0.00078
Ti6 -0.00004 0.00336 0.00046
Cl1 0.00058 -0.00046 -0.00009
Cl2 -0.00007 0.00012 -0.00054
Cl3 0.00010 0.00005 0.00037
Cl4 -0.00043 -0.00115 -0.00087
Cl5 -0.00025 0.00093 0.00022
Cl6 -0.00084 0.00039 -0.00195
Cl7 -0.00437 -0.00913 -0.00812
Cl8 0.00054 0.00293 0.00118
Cl9 -0.10526 0.12999 0.06131
Cl10 0.00052 -0.00043 0.00055
Cl11 -0.00010 0.00030 -0.00068
Cl12 0.00054 0.00218 -0.00243
Cl13 0.00012 -0.00081 -0.00003
Cl14 0.00586 0.01122 -0.00498
Cl15 0.00043 -0.00045 -0.00068
Cl16 0.00022 -0.00004 0.00044
Cl17 0.00032 -0.00239 -0.00068
Cl18 0.00114 0.00024 0.00013
Cl19 0.00150 0.00041 0.00002
Cl20 0.00053 -0.00021 0.00070
Cl21 -0.00005 0.00017 -0.00001
Cl22 0.00041 0.00051 0.00002
Cl23 0.00041 0.00045 0.00003
Cl24 0.00026 -0.00025 0.00137
Cl25 0.00037 -0.00076 0.00127
Cl26 0.00018 -0.00080 0.00103
Cl27 0.00006 -0.00010 -0.00064
Cl28 0.00043 0.00043 0.00082
Cl29 0.00089 -0.00011 -0.00015
Cl30 0.00063 -0.00063 0.00047
Cl31 -0.00096 -0.00016 -0.00132
Cl32 -0.00055 0.00053 -0.00038
Cl33 -0.00079 -0.00047 -0.00069
Cl34 0.00067 0.00030 0.00009
Cl35 0.00302 -0.00574 -0.00344
Cl36 -0.00141 -0.00104 -0.00049
Br1 0.00079 -0.00001 0.00061
Br2 0.00023 -0.00045 -0.00002
Br3 0.00505 -0.00799 0.00907
Br4 -0.00084 -0.00021 -0.00065
Br5 0.00032 0.00030 0.00095
Br6 -0.00071 -0.00231 -0.00153
Br7 0.00007 0.00048 0.00043
Br8 -0.00035 -0.00030 -0.00071

Cl9 moved by -0.00103 -0.00150 0.01489
Na1 -0.00202 0.00018 0.00069
Na2 -0.00020 0.00001 0.00021
Al1 0.00320 0.00037 0.00004
Al2 -0.00046 0.00125 -0.00159
Al3 -0.00032 -0.00025 -0.00024
Al4 0.00086 -0.00049 -0.00121
Al5 -0.00103 -0.00042 0.00006
Al6 0.00099 0.00104 -0.00100
Ti1 0.00064 0.00034 0.00121
Ti2 0.00005 0.00041 -0.00062
Ti3 -0.04689 0.05124 0.04015
Ti4 0.00008 -0.00026 -0.00024
Ti5 0.00058 -0.00004 -0.00112
Ti6 -0.00071 -0.00054 0.00040
Cl1 0.00039 -0.00040 0.00026
Cl2 -0.00022 0.00005 0.00047
Cl3 0.00018 0.00031 0.00036
Cl4 -0.00037 -0.00037 -0.00078
Cl5 -0.00068 0.00039 0.00052
Cl6 0.00054 -0.00033 0.00142
Cl7 -0.00198 0.00171 0.00017
Cl8 -0.00115 0.00110 0.00372
Cl9 0.04953 -0.05047 -0.04433
Cl10 0.00037 -0.00037 0.00057
Cl11 -0.00079 0.00007 -0.00064
Cl12 -0.00212 0.00112 -0.00210
Cl13 0.00020 -0.00039 -0.00001
Cl14 -0.00395 0.00159 0.00133
Cl15 0.00018 -0.00005 0.00002
Cl16 0.00008 0.00021 0.00094
Cl17 0.00116 -0.00391 -0.00126
Cl18 0.00099 0.00031 0.00016
Cl19 0.00140 0.00029 0.00021
Cl20 0.00062 0.00005 0.00058
Cl21 -0.00014 0.00036 0.00012
Cl22 0.00035 0.00042 0.00014
Cl23 0.00037 -0.00077 0.00003
Cl24 -0.00019 -0.00026 0.00202
Cl25 0.00015 -0.00040 0.00059
Cl26 -0.00009 -0.00011 0.00024
Cl27 0.00027 0.00097 0.00003
Cl28 -0.00050 0.00183 0.00121
Cl29 -0.00016 -0.00001 0.00002
Cl30 0.00011 0.00013 0.00004
Cl31 -0.00056 -0.00069 -0.00027
Cl32 -0.00068 -0.00009 -0.00005
Cl33 0.00002 0.00001 -0.00129
Cl34 0.00063 0.00031 0.00034
Cl35 -0.00166 0.00143 -0.00013
Cl36 -0.00112 -0.00116 -0.00015
Br1 0.00056 0.00026 -0.00023
Br2 -0.00014 -0.00004 0.00062
Br3 0.00338 -0.00442 -0.00521
Br4 -0.00070 -0.00034 -0.00035
Br5 0.00056 -0.00041 0.00477
Br6 0.00021 -0.00062 -0.00049
Br7 0.00043 0.00043 0.00060
Br8 -0.00021 -0.00057 -0.00104

Cl9 moved by 0.00103 0.00150 -0.01489
Na1 -0.00059 -0.00078 0.00086
Na2 -0.00010 0.00069 0.00082
Al1 -0.00144 -0.00270 0.00244
Al2 -0.00054 0.00157 -0.00052
Al3 -0.00067 0.00041 -0.00007
Al4 -0.00012 0.00123 -0.00095
Al5 -0.00120 -0.00060 0.00114
Al6 0.00125 -0.00071 0.00149
Ti1 -0.00011 0.00038 0.00000
Ti2 -0.00017 0.00069 0.00014
Ti3 0.04877 -0.04609 -0.04354
Ti4 -0.00085 0.00074 -0.00002
Ti5 -0.00026 0.00089 0.00227
Ti6 -0.00039 0.00149 -0.00014
Cl1 0.00050 -0.00045 -0.00002
Cl2 -0.00004 0.00006 -0.00046
Cl3 0.00016 0.00022 0.00038
Cl4 -0.00040 -0.00086 -0.00090
Cl5 -0.00018 0.00090 -0.00008
Cl6 -0.00094 -0.00012 -0.00205
Cl7 -0.00192 -0.00637 -0.00512
Cl8 0.00122 0.00261 -0.00121
Cl9 -0.05431 0.05564 0.04807
Cl10 0.00052 -0.00041 0.00055
Cl11 -0.00021 0.00020 -0.00061
Cl12 0.00092 0.00160 -0.00243
Cl13 0.00021 -0.00051 -0.00002
Cl14 0.00439 -0.00056 -0.00360
Cl15 0.00034 -0.00033 -0.00044
Cl16 0.00018 0.00001 0.00052
Cl17 0.00185 -0.00138 -0.00202
Cl18 0.00114 0.00031 0.00005
Cl19 0.00149 0.00042 -0.00014
Cl20 0.00070 -0.00029 0.00098
Cl21 -0.00003 0.00018 -0.00016
Cl22 0.00039 0.00022 0.00011
Cl23 0.00038 0.00000 -0.00011
Cl24 0.00010 -0.00024 0.00155
Cl25 0.00028 -0.00079 0.00113
Cl26 0.00003 -0.00051 0.00061
Cl27 0.00012 0.00032 -0.00041
Cl28 -0.00009 0.00116 0.00108
Cl29 0.00060 -0.00012 -0.00010
Cl30 0.00045 -0.00032 0.00034
Cl31 -0.00105 -0.00006 -0.00179
Cl32 -0.00086 -0.00039 -0.00028
Cl33 -0.00049 -0.00029 -0.00089
Cl34 0.00069 0.00022 -0.00012
Cl35 0.00139 -0.00355 -0.00192
Cl36 -0.00137 -0.00113 -0.00042
Br1 0.00068 0.00002 0.00041
Br2 0.00010 -0.00032 0.00019
Br3 -0.00117 -0.00128 0.01132
Br4 -0.00083 -0.00022 -0.00063
Br5 0.00112 -0.00052 -0.00381
Br6 -0.00013 -0.00049 -0.00141
Br7 0.00087 0.00050 0.00052
Br8 -0.00033 -0.00031 -0.00069

Cl10 moved by 0.01500 -0.00001 0.00001
Na1 -0.00104 -0.00025 0.00079
Na2 0.00054 0.00032 0.00054
Al1 0.00063 -0.00104 0.00112
Al2 -0.00232 0.00153 -0.00051
Al3 -0.00071 -0.00158 0.00181
Al4 -0.00046 -0.00018 -0.00149
Al5 -0.00240 -0.00052 0.00063
Al6 0.00032 0.00078 0.00131
Ti1 -0.00265 0.00225 0.00022
Ti2 0.23744 0.00858 -0.00189
Ti3 0.00221 0.00287 -0.00097
Ti4 -0.00305 -0.00139 -0.00196
Ti5 0.00145 0.00066 0.00054
Ti6 0.00277 0.00047 0.00062
Cl1 0.00133 -0.00032 0.00029
Cl2 0.00043 -0.00032 -0.00082
Cl3 0.00131 -0.00056 0.00106
Cl4 -0.00087 -0.00014 -0.00233
Cl5 -0.00027 0.00063 0.00025
Cl6 -0.00018 -0.00022 -0.00067
Cl7 -0.00246 -0.00290 -0.00298
Cl8 0.00006 0.00181 0.00138
Cl9 -0.00262 0.00287 0.00148
Cl10 -0.24912 -0.00986 0.00297
Cl11 0.00110 -0.00087 0.00023
Cl12 -0.00053 0.00130 -0.00220
Cl13 0.00288 0.01330 -0.00034
Cl14 -0.00019 0.00030 -0.00087
Cl15 0.00165 0.00125 0.00040
Cl16 0.00139 -0.00030 -0.00037
Cl17 0.00157 -0.00270 -0.00160
Cl18 0.00169 0.00067 0.00005
Cl19 0.00199 0.00003 0.00024
Cl20 0.00135 -0.00055 0.00165
Cl21 -0.00058 0.00099 -0.00099
Cl22 0.00067 0.00105 0.00016
Cl23 0.00040 -0.00075 -0.00022
Cl24 0.00024 -0.00014 0.00160
Cl25 0.00004 -0.00049 0.00059
Cl26 -0.00017 0.00003 -0.00008
Cl27 0.00051 0.00102 0.00035
Cl28 -0.00084 0.00213 0.00084
Cl29 0.00146 0.00118 0.00042
Cl30 0.00049 -0.00008 0.00035
Cl31 -0.00086 -0.00019 -0.00108
Cl32 -0.00105 -0.00084 -0.00014
Cl33 -0.00218 -0.00073 -0.00020
Cl34 0.00091 0.00023 -0.00002
Cl35 -0.00007 -0.00090 -0.00090
Cl36 -0.00088 -0.00112 -0.00040
Br1 0.00091 -0.00017 0.00058
Br2 0.00345 -0.00627 -0.01078
Br3 0.00103 -0.00275 0.00289
Br4 0.00295 -0.00656 0.01041
Br5 0.00079 -0.00024 0.00045
Br6 -0.00049 -0.00092 -0.00149
Br7 -0.00017 0.00048 0.00056
Br8 0.00027 -0.00089 -0.00162

Cl10 moved by -0.01500 0.00001 -0.00001
Na1 -0.00157 -0.00034 0.00076
Na2 -0.00083 0.00037 0.00049
Al1 0.00117 -0.00125 0.00135
Al2 0.00132 0.00127 -0.00164
Al3 -0.00031 0.00171 -0.00210
Al4 0.00122 0.00089 -0.00067
Al5 0.00016 -0.00050 0.00055
Al6 0.00189 -0.00043 -0.00083
Ti1 0.00311 -0.00158 0.00099
Ti2 -0.22164 -0.00681 0.00128
Ti3 0.00013 0.00164 -0.00183
Ti4 0.00220 0.00189 0.00174
Ti5 -0.00111 0.00019 0.00059
Ti6 -0.00382 0.00049 -0.00035
Cl1 -0.00044 -0.00052 -0.00004
Cl2 -0.00068 0.00042 0.00081
Cl3 -0.00100 0.00116 -0.00036
Cl4 0.00011 -0.00108 0.00062
Cl5 -0.00060 0.00066 0.00019
Cl6 -0.00018 -0.00021 0.00009
Cl7 -0.00137 -0.00178 -0.00196
Cl8 -0.00005 0.00186 0.00124
Cl9 -0.00269 0.00301 0.00163
Cl10 0.23426 0.00838 -0.00171
Cl11 -0.00205 0.00112 -0.00147
Cl12 -0.00069 0.00140 -0.00233
Cl13 -0.00251 -0.01395 0.00031
Cl14 0.00066 0.00063 -0.00139
Cl15 -0.00118 -0.00170 -0.00085
Cl16 -0.00116 0.00053 0.00187
Cl17 0.00143 -0.00261 -0.00168
Cl18 0.00045 -0.00004 0.00016
Cl19 0.00091 0.00067 -0.00017
Cl20 -0.00003 0.00032 -0.00010
Cl21 0.00042 -0.00044 0.00093
Cl22 0.00008 -0.00040 0.00009
Cl23 0.00035 -0.00003 0.00014
Cl24 -0.00033 -0.00035 0.00199
Cl25 0.00038 -0.00069 0.00111
Cl26 0.00011 -0.00065 0.00092
Cl27 -0.00012 0.00028 -0.00072
Cl28 0.00024 0.00086 0.00145
Cl29 -0.00096 -0.00129 -0.00049
Cl30 0.00007 -0.00011 0.00002
Cl31 -0.00075 -0.00057 -0.00096
Cl32 -0.00050 0.00036 -0.00019
Cl33 0.00168 0.00045 -0.00196
Cl34 0.00041 0.00030 0.00025
Cl35 -0.00022 -0.00118 -0.00114
Cl36 -0.00160 -0.00115 -0.00017
Br1 0.00034 0.00044 -0.00039
Br2 -0.00350 0.00581 0.01140
Br3 0.00121 -0.00297 0.00324
Br4 -0.00447 0.00589 -0.01121
Br5 0.00087 -0.00066 0.00039
Br6 0.00056 -0.00018 -0.00043
Br7 0.00147 0.00045 0.00056
Br8 -0.00080 0.00000 -0.00013

Cl10 moved by -0.00061 0.01499 0.00000
Na1 -0.00131 -0.00034 0.00079
Na2 -0.00016 0.00039 0.00048
Al1 0.00089 -0.00121 0.00123
Al2 -0.00059 0.00161 -0.00097
Al3 -0.00070 0.00058 0.00035
Al4 0.00036 0.00040 -0.00105
Al5 -0.00112 -0.00058 0.00065
Al6 0.00134 -0.00004 -0.00017
Ti1 0.00103 0.00096 0.00046
Ti2 -0.00261 0.01765 -0.00038
Ti3 0.00116 0.00211 -0.00150
Ti4 -0.00117 0.00074 0.00040
Ti5 0.00011 0.00003 0.00058
Ti6 -0.00059 0.00057 0.00029
Cl1 0.00049 -0.00048 0.00009
Cl2 -0.00032 0.00085 0.00080
Cl3 -0.00001 0.00006 0.00026
Cl4 -0.00046 -0.00089 -0.00105
Cl5 -0.00043 0.00067 0.00018
Cl6 -0.00019 -0.00022 -0.00017
Cl7 -0.00187 -0.00229 -0.00243
Cl8 0.00001 0.00186 0.00132
Cl9 -0.00269 0.00298 0.00158
Cl10 0.00185 -0.01840 0.00045
Cl11 -0.00154 0.00194 -0.00162
Cl12 -0.00062 0.00137 -0.00227
Cl13 0.00710 -0.00400 -0.00012
Cl14 0.00026 0.00051 -0.00114
Cl15 0.00080 0.00009 -0.00042
Cl16 -0.00007 0.00005 0.00080
Cl17 0.00150 -0.00264 -0.00164
Cl18 0.00111 0.00028 0.00009
Cl19 0.00145 0.00035 0.00003
Cl20 0.00068 -0.00020 0.00086
Cl21 0.00003 0.00093 -0.00096
Cl22 0.00045 0.00047 0.00011
Cl23 0.00038 -0.00014 0.00005
Cl24 -0.00003 -0.00026 0.00178
Cl25 0.00020 -0.00058 0.00082
Cl26 -0.00004 -0.00035 0.00030
Cl27 0.00021 0.00064 -0.00017
Cl28 -0.00026 0.00144 0.00109
Cl29 0.00125 0.00165 0.00107
Cl30 0.00028 -0.00010 0.00018
Cl31 -0.00084 -0.00034 -0.00110
Cl32 -0.00067 -0.00006 -0.00017
Cl33 -0.00025 -0.00008 -0.00121
Cl34 0.00066 0.00029 0.00011
Cl35 -0.00014 -0.00105 -0.00103
Cl36 -0.00132 -0.00118 -0.00027
Br1 0.00054 0.00018 -0.00002
Br2 -0.00295 -0.00111 -0.00064
Br3 0.00112 -0.00286 0.00308
Br4 -0.00351 -0.00124 0.00076
Br5 0.00080 -0.00044 0.00049
Br6 -0.00002 -0.00061 -0.00095
Br7 0.00069 0.00045 0.00056
Br8 -0.00024 -0.00043 -0.00078

Cl10 moved by 0.00061 -0.01499 0.00000
Na1 -0.00131 -0.00025 0.00076
Na2 -0.00015 0.00030 0.00055
Al1 0.00092 -0.00108 0.00124
Al2 -0.00040 0.00120 -0.00117
Al3 -0.00030 -0.00042 -0.00066
Al4 0.00040 0.00032 -0.00110
Al5 -0.00111 -0.00044 0.00054
Al6 0.00090 0.00038 0.00063
Ti1 -0.00050 -0.00025 0.00074
Ti2 0.00093 -0.01663 -0.00009
Ti3 0.00117 0.00240 -0.00131
Ti4 0.00040 -0.00027 -0.00066
Ti5 0.00021 0.00081 0.00055
Ti6 -0.00051 0.00039 -0.00001
Cl1 0.00039 -0.00037 0.00015
Cl2 0.00005 -0.00070 -0.00076
Cl3 0.00035 0.00048 0.00047
Cl4 -0.00030 -0.00035 -0.00064
Cl5 -0.00044 0.00061 0.00025
Cl6 -0.00018 -0.00022 -0.00040
Cl7 -0.00196 -0.00238 -0.00250
Cl8 0.00000 0.00181 0.00130
Cl9 -0.00262 0.00290 0.00153
Cl10 0.00047 0.01759 0.00072
Cl11 0.00052 -0.00159 0.00032
Cl12 -0.00061 0.00133 -0.00227
Cl13 -0.00654 0.00310 0.00009
Cl14 0.00022 0.00043 -0.00113
Cl15 -0.00030 -0.00049 -0.00001
Cl16 0.00033 0.00017 0.00067
Cl17 0.00150 -0.00267 -0.00165
Cl18 0.00102 0.00033 0.00012
Cl19 0.00144 0.00036 0.00003
Cl20 0.00064 -0.00003 0.00069
Cl21 -0.00020 -0.00043 0.00095
Cl22 0.00029 0.00017 0.00014
Cl23 0.00037 -0.00063 -0.00013
Cl24 -0.00006 -0.00023 0.00180
Cl25 0.00022 -0.00060 0.00089
Cl26 -0.00002 -0.00028 0.00055
Cl27 0.00018 0.00066 -0.00021
Cl28 -0.00033 0.00154 0.00120
Cl29 -0.00083 -0.00186 -0.00121
Cl30 0.00027 -0.00008 0.00019
Cl31 -0.00077 -0.00042 -0.00094
Cl32 -0.00088 -0.00041 -0.00016
Cl33 -0.00021 -0.00020 -0.00098
Cl34 0.00065 0.00025 0.00011
Cl35 -0.00015 -0.00103 -0.00102
Cl36 -0.00116 -0.00111 -0.00030
Br1 0.00070 0.00009 0.00020
Br2 0.00293 0.00081 0.00149
Br3 0.00112 -0.00286 0.00305
Br4 0.00201 0.00073 -0.00179
Br5 0.00086 -0.00045 0.00035
Br6 0.00009 -0.00049 -0.00096
Br7 0.00062 0.00048 0.00056
Br8 -0.00030 -0.00045 -0.00095

Cl10 moved by -0.00103 -0.00150 0.01489
Na1 -0.00137 -0.00028 0.00070
Na2 -0.00029 0.00029 0.00026
Al1 0.00094 -0.00115 0.00110
Al2 -0.00049 0.00147 -0.00101
Al3 -0.00022 0.00078 -0.00046
Al4 0.00046 0.00043 -0.00131
Al5 -0.00097 -0.00035 0.00057
Al6 0.00136 0.00001 -0.00023
Ti1 -0.00012 -0.00022 0.00089
Ti2 -0.01943 -0.00193 0.01632
Ti3 0.00114 0.00225 -0.00153
Ti4 -0.00046 0.00048 0.00029
Ti5 0.00006 0.00045 0.00078
Ti6 -0.00026 0.00081 -0.00071
Cl1 0.00046 -0.00046 0.00007
Cl2 -0.00036 0.00062 0.00071
Cl3 0.00038 0.00036 0.00051
Cl4 -0.00058 -0.00119 0.00208
Cl5 -0.00047 0.00061 0.00026
Cl6 -0.00018 -0.00022 -0.00013
Cl7 -0.00189 -0.00235 -0.00246
Cl8 0.00002 0.00186 0.00135
Cl9 -0.00266 0.00295 0.00157
Cl10 0.02094 0.00211 -0.01670
Cl11 0.00027 -0.00090 -0.00012
Cl12 -0.00061 0.00134 -0.00223
Cl13 -0.00065 -0.00108 -0.00039
Cl14 0.00022 0.00046 -0.00111
Cl15 0.00010 -0.00042 -0.00041
Cl16 -0.00017 0.00025 0.00094
Cl17 0.00149 -0.00263 -0.00160
Cl18 0.00093 0.00020 0.00009
Cl19 0.00136 0.00040 0.00000
Cl20 0.00056 -0.00008 0.00067
Cl21 -0.00001 -0.00039 0.00054
Cl22 0.00039 0.00032 0.00011
Cl23 0.00037 -0.00025 0.00005
Cl24 -0.00007 -0.00030 0.00186
Cl25 0.00031 -0.00076 0.00121
Cl26 0.00004 -0.00048 0.00063
Cl27 0.00019 0.00062 -0.00018
Cl28 -0.00039 0.00160 0.00123
Cl29 0.00036 0.00080 0.00052
Cl30 0.00028 -0.00013 0.00027
Cl31 -0.00083 -0.00035 -0.00110
Cl32 -0.00077 -0.00022 -0.00017
Cl33 -0.00062 -0.00024 -0.00003
Cl34 0.00064 0.00024 0.00009
Cl35 -0.00016 -0.00105 -0.00096
Cl36 -0.00134 -0.00117 -0.00026
Br1 0.00064 0.00014 0.00010
Br2 -0.00503 -0.00105 -0.00098
Br3 0.00114 -0.00289 0.00313
Br4 0.00399 0.00173 -0.00385
Br5 0.00088 -0.00052 0.00033
Br6 0.00010 -0.00052 -0.00101
Br7 0.00071 0.00047 0.00056
Br8 -0.00025 -0.00048 -0.00095

Cl10 moved by 0.00103 0.00150 -0.01489
Na1 -0.00125 -0.00031 0.00085
Na2 -0.00001 0.00040 0.00076
Al1 0.00087 -0.00113 0.00136
Al2 -0.00049 0.00134 -0.00111
Al3 -0.00077 -0.00063 0.00015
Al4 0.00030 0.00029 -0.00085
Al5 -0.00126 -0.00067 0.00062
Al6 0.00088 0.00033 0.00069
Ti1 0.00065 0.00094 0.00031
Ti2 0.01786 0.00299 -0.01660
Ti3 0.00118 0.00226 -0.00128
Ti4 -0.00032 0.00001 -0.00053
Ti5 0.00026 0.00040 0.00035
Ti6 -0.00084 0.00014 0.00098
Cl1 0.00043 -0.00039 0.00017
Cl2 0.00009 -0.00049 -0.00068
Cl3 -0.00004 0.00018 0.00022
Cl4 -0.00018 -0.00005 -0.00361
Cl5 -0.00041 0.00068 0.00017
Cl6 -0.00019 -0.00021 -0.00044
Cl7 -0.00194 -0.00233 -0.00247
Cl8 0.00000 0.00182 0.00128
Cl9 -0.00265 0.00293 0.00155
Cl10 -0.01875 -0.00275 0.01749
Cl11 -0.00129 0.00120 -0.00114
Cl12 -0.00062 0.00136 -0.00231
Cl13 0.00106 0.00008 0.00037
Cl14 0.00026 0.00048 -0.00115
Cl15 0.00042 0.00003 -0.00002
Cl16 0.00041 -0.00002 0.00054
Cl17 0.00152 -0.00268 -0.00168
Cl18 0.00120 0.00042 0.00012
Cl19 0.00153 0.00030 0.00007
Cl20 0.00077 -0.00014 0.00088
Cl21 -0.00016 0.00090 -0.00055
Cl22 0.00036 0.00032 0.00014
Cl23 0.00038 -0.00053 -0.00012
Cl24 -0.00002 -0.00019 0.00172
Cl25 0.00011 -0.00042 0.00050
Cl26 -0.00010 -0.00015 0.00022
Cl27 0.00020 0.00067 -0.00020
Cl28 -0.00021 0.00138 0.00106
Cl29 0.00008 -0.00095 -0.00061
Cl30 0.00027 -0.00006 0.00011
Cl31 -0.00078 -0.00042 -0.00094
Cl32 -0.00078 -0.00026 -0.00016
Cl33 0.00016 -0.00003 -0.00220
Cl34 0.00068 0.00029 0.00013
Cl35 -0.00013 -0.00103 -0.00108
Cl36 -0.00115 -0.00111 -0.00030
Br1 0.00061 0.00013 0.00008
Br2 0.00510 0.00069 0.00183
Br3 0.00110 -0.00283 0.00300
Br4 -0.00543 -0.00231 0.00285
Br5 0.00078 -0.00038 0.00051
Br6 -0.00002 -0.00058 -0.00090
Br7 0.00060 0.00046 0.00056
Br8 -0.00029 -0.00040 -0.00078

Cl11 moved by 0.01500 -0.00001 0.00001
Na1 -0.00144 -0.00025 0.00081
Na2 -0.00046 0.00024 0.00053
Al1 0.00018 -0.00062 0.00077
Al2 -0.00115 0.00117 -0.00015
Al3 -0.00004 0.00015 -0.00025
Al4 -0.00004 -0.00011 -0.00161
Al5 -0.00160 -0.00011 0.00102
Al6 0.00266 -0.00054 -0.00030
Ti1 0.21981 0.00494 0.00469
Ti2 -0.00292 0.00244 -0.00066
Ti3 -0.00034 0.00171 -0.00029
Ti4 0.00098 0.00036 -0.00011
Ti5 -0.00183 -0.00057 -0.00069
Ti6 -0.00105 0.00195 0.00221
Cl1 0.00082 -0.00039 0.00005
Cl2 -0.00079 0.00067 0.00067
Cl3 0.00300 0.01371 0.00035
Cl4 -0.00049 -0.00065 -0.00083
Cl5 -0.00038 0.00052 0.00029
Cl6 -0.00034 -0.00013 -0.00004
Cl7 -0.00183 -0.00218 -0.00236
Cl8 0.00020 0.00181 0.00142
Cl9 -0.00227 0.00255 0.00125
Cl10 0.00198 -0.00135 0.00135
Cl11 -0.23461 -0.00528 -0.00519
Cl12 -0.00023 0.00093 -0.00182
Cl13 0.00170 -0.00144 0.00087
Cl14 0.00145 0.00129 -0.00176
Cl15 0.00022 0.00006 -0.00017
Cl16 0.00034 0.00026 0.00027
Cl17 0.00174 -0.00284 -0.00164
Cl18 0.00087 0.00011 0.00005
Cl19 0.00168 0.00028 0.00001
Cl20 0.00061 0.00012 0.00074
Cl21 -0.00022 0.00025 0.00012
Cl22 0.00015 -0.00018 0.00010
Cl23 0.00021 -0.00028 0.00003
Cl24 0.00004 -0.00018 0.00165
Cl25 0.00010 -0.00032 0.00010
Cl26 -0.00008 -0.00033 0.00039
Cl27 0.00040 0.00084 -0.00004
Cl28 0.00021 0.00075 0.00085
Cl29 -0.00070 -0.00006 -0.00002
Cl30 0.00039 0.00008 0.00044
Cl31 -0.00025 -0.00078 -0.00028
Cl32 -0.00052 0.00032 -0.00013
Cl33 0.00051 -0.00047 -0.00172
Cl34 0.00092 0.00004 -0.00029
Cl35 0.00014 -0.00077 -0.00082
Cl36 -0.00177 -0.00108 -0.00050
Br1 0.00407 -0.00582 0.01092
Br2 0.00050 -0.00059 -0.00025
Br3 0.00109 -0.00271 0.00278
Br4 -0.00043 -0.00063 0.00008
Br5 0.00190 0.00073 0.00077
Br6 0.00152 -0.00204 -0.00285
Br7 0.00174 0.00138 0.00069
Br8 0.00368 -0.00694 -0.01159

Cl11 moved by -0.01500 0.00001 -0.00001
Na1 -0.00118 -0.00034 0.00074
Na2 0.00016 0.00045 0.00050
Al1 0.00162 -0.00167 0.00170
Al2 0.00015 0.00165 -0.00197
Al3 -0.00095 0.00001 -0.00006
Al4 0.00079 0.00083 -0.00054
Al5 -0.00063 -0.00091 0.00015
Al6 -0.00044 0.00089 0.00078
Ti1 -0.23508 -0.00468 -0.00382
Ti2 0.00287 -0.00130 0.00016
Ti3 0.00270 0.00281 -0.00252
Ti4 -0.00176 0.00012 -0.00015
Ti5 0.00223 0.00140 0.00179
Ti6 0.00004 -0.00096 -0.00194
Cl1 0.00007 -0.00046 0.00019
Cl2 0.00053 -0.00057 -0.00067
Cl3 -0.00262 -0.01343 0.00039
Cl4 -0.00028 -0.00058 -0.00086
Cl5 -0.00050 0.00077 0.00014
Cl6 -0.00002 -0.00031 -0.00054
Cl7 -0.00200 -0.00250 -0.00258
Cl8 -0.00019 0.00187 0.00121
Cl9 -0.00304 0.00333 0.00186
Cl10 -0.00116 0.00058 -0.00024
Cl11 0.24914 0.00606 0.00433
Cl12 -0.00100 0.00178 -0.00272
Cl13 -0.00123 0.00049 -0.00085
Cl14 -0.00100 -0.00037 -0.00048
Cl15 0.00029 -0.00044 -0.00024
Cl16 -0.00008 -0.00005 0.00120
Cl17 0.00126 -0.00247 -0.00164
Cl18 0.00126 0.00051 0.00017
Cl19 0.00122 0.00043 0.00006
Cl20 0.00072 -0.00035 0.00082
Cl21 0.00005 0.00028 -0.00015
Cl22 0.00060 0.00083 0.00016
Cl23 0.00054 -0.00049 -0.00011
Cl24 -0.00013 -0.00031 0.00193
Cl25 0.00031 -0.00086 0.00160
Cl26 0.00002 -0.00030 0.00046
Cl27 -0.00001 0.00046 -0.00034
Cl28 -0.00080 0.00222 0.00144
Cl29 0.00114 -0.00007 -0.00006
Cl30 0.00016 -0.00027 -0.00007
Cl31 -0.00136 0.00002 -0.00176
Cl32 -0.00103 -0.00079 -0.00020
Cl33 -0.00102 0.00020 -0.00042
Cl34 0.00040 0.00050 0.00051
Cl35 -0.00043 -0.00131 -0.00123
Cl36 -0.00071 -0.00121 -0.00007
Br1 -0.00280 0.00620 -0.01092
Br2 -0.00054 0.00023 0.00106
Br3 0.00115 -0.00302 0.00335
Br4 -0.00110 0.00006 -0.00105
Br5 -0.00018 -0.00157 0.00010
Br6 -0.00139 0.00088 0.00086
Br7 -0.00051 -0.00047 0.00041
Br8 -0.00422 0.00617 0.01003

Cl11 moved by -0.00061 0.01499 0.00000
Na1 -0.00132 -0.00033 0.00080
Na2 -0.00013 0.00038 0.00050
Al1 0.00092 -0.00120 0.00128
Al2 -0.00055 0.00155 -0.00100
Al3 -0.00051 -0.00005 -0.00018
Al4 0.00031 0.00047 -0.00115
Al5 -0.00112 -0.00062 0.00054
Al6 0.00111 0.00034 0.00030
Ti1 -0.00286 0.01726 0.00033
Ti2 0.00069 0.00114 -0.00038
Ti3 0.00053 0.00198 -0.00104
Ti4 -0.00045 -0.00016 -0.00012
Ti5 -0.00064 0.00100 0.00106
Ti6 0.00017 0.00107 -0.00002
Cl1 0.00047 -0.00046 0.00012
Cl2 -0.00012 0.00003 -0.00006
Cl3 0.00658 -0.00358 0.00052
Cl4 -0.00037 -0.00056 -0.00084
Cl5 -0.00043 0.00066 0.00021
Cl6 -0.00018 -0.00025 -0.00031
Cl7 -0.00183 -0.00222 -0.00236
Cl8 0.00001 0.00184 0.00130
Cl9 -0.00256 0.00279 0.00150
Cl10 -0.00060 0.00133 -0.00039
Cl11 0.00294 -0.01863 -0.00139
Cl12 -0.00062 0.00136 -0.00228
Cl13 -0.00007 -0.00061 -0.00018
Cl14 0.00071 0.00157 -0.00196
Cl15 0.00023 -0.00016 -0.00013
Cl16 0.00014 0.00003 0.00071
Cl17 0.00150 -0.00263 -0.00164
Cl18 0.00108 0.00036 0.00012
Cl19 0.00144 0.00038 0.00004
Cl20 0.00063 -0.00008 0.00070
Cl21 -0.00010 0.00033 0.00002
Cl22 0.00047 0.00050 0.00013
Cl23 0.00036 -0.00046 -0.00005
Cl24 -0.00004 -0.00026 0.00179
Cl25 0.00024 -0.00065 0.00097
Cl26 -0.00004 -0.00028 0.00042
Cl27 0.00020 0.00063 -0.00017
Cl28 -0.00043 0.00160 0.00120
Cl29 0.00026 -0.00005 -0.00004
Cl30 0.00030 -0.00014 0.00022
Cl31 -0.00078 -0.00049 -0.00092
Cl32 -0.00068 -0.00006 -0.00019
Cl33 -0.00099 0.00073 -0.00002
Cl34 0.00067 0.00029 0.00014
Cl35 -0.00012 -0.00110 -0.00103
Cl36 -0.00126 -0.00119 -0.00032
Br1 -0.00266 -0.00081 0.00103
Br2 0.00000 -0.00017 0.00048
Br3 0.00107 -0.00277 0.00290
Br4 -0.00085 -0.00023 -0.00061
Br5 0.00145 -0.00014 0.00020
Br6 -0.00055 -0.00057 -0.00074
Br7 0.00167 0.00252 0.00186
Br8 -0.00325 -0.00126 -0.00197

Cl11 moved by 0.00061 -0.01499 0.00000
Na1 -0.00130 -0.00026 0.00075
Na2 -0.00017 0.00031 0.00052
Al1 0.00088 -0.00108 0.00118
Al2 -0.00045 0.00126 -0.00111
Al3 -0.00048 0.00021 -0.00013
Al4 0.00045 0.00024 -0.00102
Al5 -0.00112 -0.00039 0.00065
Al6 0.00114 0.00000 0.00017
Ti1 0.00493 -0.01652 0.00090
Ti2 -0.00080 -0.00003 -0.00010
Ti3 0.00179 0.00254 -0.00176
Ti4 -0.00032 0.00064 -0.00014
Ti5 0.00096 -0.00014 0.00007
Ti6 -0.00125 -0.00011 0.00030
Cl1 0.00042 -0.00039 0.00012
Cl2 -0.00015 0.00009 0.00008
Cl3 -0.00638 0.00412 0.00021
Cl4 -0.00039 -0.00068 -0.00085
Cl5 -0.00044 0.00062 0.00023
Cl6 -0.00019 -0.00018 -0.00027
Cl7 -0.00200 -0.00246 -0.00258
Cl8 0.00001 0.00183 0.00132
Cl9 -0.00275 0.00309 0.00162
Cl10 0.00151 -0.00220 0.00157
Cl11 -0.00536 0.01897 0.00006
Cl12 -0.00061 0.00135 -0.00226
Cl13 0.00049 -0.00031 0.00016
Cl14 -0.00022 -0.00058 -0.00033
Cl15 0.00028 -0.00022 -0.00028
Cl16 0.00013 0.00019 0.00075
Cl17 0.00151 -0.00269 -0.00164
Cl18 0.00104 0.00026 0.00009
Cl19 0.00145 0.00033 0.00002
Cl20 0.00069 -0.00015 0.00086
Cl21 -0.00008 0.00020 -0.00005
Cl22 0.00028 0.00014 0.00012
Cl23 0.00039 -0.00031 -0.00003
Cl24 -0.00005 -0.00023 0.00179
Cl25 0.00018 -0.00053 0.00073
Cl26 -0.00002 -0.00035 0.00043
Cl27 0.00019 0.00066 -0.00020
Cl28 -0.00016 0.00138 0.00109
Cl29 0.00017 -0.00007 -0.00004
Cl30 0.00025 -0.00005 0.00015
Cl31 -0.00083 -0.00028 -0.00112
Cl32 -0.00087 -0.00041 -0.00014
Cl33 0.00053 -0.00106 -0.00221
Cl34 0.00065 0.00024 0.00008
Cl35 -0.00017 -0.00098 -0.00102
Cl36 -0.00123 -0.00110 -0.00025
Br1 0.00388 0.00103 -0.00080
Br2 -0.00004 -0.00019 0.00032
Br3 0.00117 -0.00295 0.00322
Br4 -0.00068 -0.00034 -0.00036
Br5 0.00023 -0.00075 0.00065
Br6 0.00062 -0.00054 -0.00118
Br7 -0.00035 -0.00150 -0.00068
Br8 0.00268 0.00033 0.00019

Cl11 moved by -0.00103 -0.00150 0.01489
Na1 -0.00130 -0.00031 0.00069
Na2 -0.00014 0.00040 0.00038
Al1 0.00097 -0.00119 0.00112
Al2 -0.00040 0.00141 -0.00146
Al3 -0.00051 0.00013 -0.00032
Al4 0.00039 0.00045 -0.00136
Al5 -0.00110 -0.00052 0.00049
Al6 0.00119 -0.00003 -0.00016
Ti1 -0.01048 -0.00176 0.01750
Ti2 -0.00049 0.00001 0.00007
Ti3 0.00163 0.00247 -0.00160
Ti4 -0.00047 0.00025 0.00009
Ti5 0.00005 0.00056 0.00081
Ti6 0.00006 0.00058 -0.00007
Cl1 0.00039 -0.00043 0.00018
Cl2 -0.00027 0.00025 0.00052
Cl3 -0.00074 -0.00012 -0.00002
Cl4 -0.00038 -0.00064 -0.00080
Cl5 -0.00045 0.00063 0.00026
Cl6 -0.00016 -0.00025 -0.00008
Cl7 -0.00199 -0.00243 -0.00256
Cl8 0.00001 0.00186 0.00136
Cl9 -0.00270 0.00303 0.00157
Cl10 0.00129 -0.00144 0.00108
Cl11 0.01130 0.00147 -0.01592
Cl12 -0.00064 0.00140 -0.00229
Cl13 0.00056 -0.00045 0.00020
Cl14 -0.00006 -0.00025 -0.00052
Cl15 0.00030 -0.00026 -0.00031
Cl16 0.00011 0.00019 0.00085
Cl17 0.00147 -0.00262 -0.00160
Cl18 0.00106 0.00031 0.00012
Cl19 0.00144 0.00035 0.00006
Cl20 0.00063 -0.00008 0.00070
Cl21 -0.00010 0.00027 0.00004
Cl22 0.00038 0.00034 0.00013
Cl23 0.00039 -0.00030 0.00002
Cl24 -0.00008 -0.00032 0.00196
Cl25 0.00023 -0.00067 0.00099
Cl26 -0.00001 -0.00034 0.00051
Cl27 0.00021 0.00065 -0.00011
Cl28 -0.00044 0.00165 0.00120
Cl29 0.00027 -0.00006 -0.00006
Cl30 0.00030 -0.00016 0.00028
Cl31 -0.00089 -0.00036 -0.00111
Cl32 -0.00075 -0.00020 -0.00019
Cl33 -0.00087 0.00056 -0.00043
Cl34 0.00065 0.00026 0.00014
Cl35 -0.00017 -0.00106 -0.00098
Cl36 -0.00126 -0.00113 -0.00023
Br1 0.00676 0.00167 -0.00308
Br2 0.00001 -0.00023 0.00027
Br3 0.00114 -0.00292 0.00317
Br4 -0.00074 -0.00028 -0.00047
Br5 0.00066 -0.00059 0.00031
Br6 -0.00147 -0.00007 -0.00015
Br7 0.00069 0.00135 0.00115
Br8 -0.00547 -0.00103 -0.00248

Cl11 moved by 0.00103 0.00150 -0.01489
Na1 -0.00132 -0.00028 0.00086
Na2 -0.00016 0.00029 0.00065
Al1 0.00083 -0.00109 0.00135
Al2 -0.00060 0.00140 -0.00066
Al3 -0.00048 0.00002 0.00001
Al4 0.00036 0.00026 -0.00080
Al5 -0.00114 -0.00050 0.00070
Al6 0.00104 0.00037 0.00063
Ti1 0.01249 0.00251 -0.01638
Ti2 0.00038 0.00109 -0.00056
Ti3 0.00069 0.00204 -0.00120
Ti4 -0.00030 0.00021 -0.00036
Ti5 0.00028 0.00028 0.00030
Ti6 -0.00115 0.00039 0.00036
Cl1 0.00050 -0.00042 0.00006
Cl2 0.00000 -0.00013 -0.00048
Cl3 0.00109 0.00075 0.00075
Cl4 -0.00039 -0.00059 -0.00088
Cl5 -0.00042 0.00066 0.00017
Cl6 -0.00021 -0.00018 -0.00050
Cl7 -0.00184 -0.00225 -0.00237
Cl8 0.00000 0.00182 0.00126
Cl9 -0.00261 0.00284 0.00154
Cl10 -0.00039 0.00063 0.00005
Cl11 -0.01363 -0.00130 0.01476
Cl12 -0.00058 0.00130 -0.00224
Cl13 -0.00013 -0.00047 -0.00022
Cl14 0.00054 0.00122 -0.00175
Cl15 0.00021 -0.00012 -0.00011
Cl16 0.00015 0.00003 0.00061
Cl17 0.00154 -0.00269 -0.00168
Cl18 0.00106 0.00031 0.00009
Cl19 0.00146 0.00035 0.00001
Cl20 0.00069 -0.00015 0.00086
Cl21 -0.00008 0.00027 -0.00007
Cl22 0.00037 0.00030 0.00012
Cl23 0.00036 -0.00047 -0.00009
Cl24 -0.00001 -0.00017 0.00161
Cl25 0.00019 -0.00051 0.00071
Cl26 -0.00005 -0.00029 0.00033
Cl27 0.00018 0.00065 -0.00027
Cl28 -0.00015 0.00133 0.00109
Cl29 0.00016 -0.00007 -0.00002
Cl30 0.00025 -0.00002 0.00009
Cl31 -0.00072 -0.00040 -0.00093
Cl32 -0.00080 -0.00027 -0.00014
Cl33 0.00040 -0.00086 -0.00176
Cl34 0.00067 0.00027 0.00008
Cl35 -0.00012 -0.00102 -0.00107
Cl36 -0.00123 -0.00115 -0.00034
Br1 -0.00563 -0.00138 0.00328
Br2 -0.00005 -0.00013 0.00054
Br3 0.00110 -0.00280 0.00295
Br4 -0.00078 -0.00028 -0.00051
Br5 0.00099 -0.00030 0.00055
Br6 0.00159 -0.00105 -0.00178
Br7 0.00061 -0.00041 -0.00004
Br8 0.00482 0.00015 0.00070

Cl12 moved by 0.01500 -0.00001 0.00001
Na1 -0.00293 0.00024 0.00043
Na2 -0.00030 0.00033 0.00057
Al1 0.07311 -0.06231 0.06993
Al2 0.00022 0.00144 -0.00096
Al3 -0.00058 0.00021 -0.00033
Al4 0.00088 0.00090 -0.00094
Al5 0.00030 -0.00048 0.00092
Al6 0.00047 -0.00026 0.00072
Ti1 -0.00024 0.00088 -0.00049
Ti2 -0.00015 0.00064 -0.00044
Ti3 -0.00200 0.00418 -0.00152
Ti4 -0.00028 -0.00041 -0.00026
Ti5 -0.00015 0.00064 -0.00024
Ti6 -0.00103 0.00103 0.00039
Cl1 0.00010 -0.00027 0.00016
Cl2 -0.00007 0.00012 0.00000
Cl3 0.00008 -0.00008 0.00040
Cl4 -0.00037 -0.00067 -0.00082
Cl5 -0.00249 0.00215 -0.00207
Cl6 0.00012 -0.00015 -0.00050
Cl7 -0.00161 -0.00199 -0.00219
Cl8 0.00536 0.00032 0.01020
Cl9 0.00080 0.00190 0.00017
Cl10 0.00052 -0.00039 0.00057
Cl11 -0.00012 0.00014 -0.00062
Cl12 -0.08640 0.06738 -0.08060
Cl13 0.00019 -0.00050 0.00000
Cl14 0.00169 0.00091 -0.00121
Cl15 0.00021 -0.00013 -0.00010
Cl16 0.00004 0.00010 0.00077
Cl17 0.00622 -0.01070 0.00099
Cl18 0.00104 0.00052 0.00002
Cl19 0.00076 0.00012 0.00036
Cl20 0.00055 0.00008 0.00062
Cl21 -0.00007 0.00024 0.00003
Cl22 0.00047 0.00065 0.00020
Cl23 0.00079 -0.00012 0.00002
Cl24 -0.00023 -0.00026 0.00176
Cl25 0.00026 -0.00066 0.00095
Cl26 0.00008 -0.00043 0.00051
Cl27 0.00009 0.00045 -0.00027
Cl28 0.00006 0.00107 0.00100
Cl29 0.00021 -0.00004 0.00000
Cl30 0.00018 -0.00025 0.00013
Cl31 -0.00058 -0.00069 -0.00042
Cl32 -0.00080 -0.00029 -0.00013
Cl33 -0.00009 -0.00008 -0.00120
Cl34 0.00051 0.00026 0.00004
Cl35 -0.00022 -0.00093 -0.00109
Cl36 -0.00128 -0.00127 -0.00037
Br1 0.00105 0.00006 0.00063
Br2 -0.00005 -0.00016 0.00045
Br3 0.00519 -0.00231 0.00438
Br4 -0.00071 -0.00033 -0.00037
Br5 0.00077 -0.00035 0.00069
Br6 -0.00002 -0.00070 -0.00106
Br7 0.00084 0.00047 0.00057
Br8 -0.00040 -0.00025 -0.00054

Cl12 moved by -0.01500 0.00001 -0.00001
Na1 0.00031 -0.00083 0.00112
Na2 0.00000 0.00036 0.00045
Al1 -0.07223 0.06260 -0.07037
Al2 -0.00121 0.00137 -0.00117
Al3 -0.00041 -0.00006 0.00002
Al4 -0.00012 -0.00019 -0.00122
Al5 -0.00256 -0.00052 0.00022
Al6 0.00177 0.00059 -0.00025
Ti1 0.00077 -0.00015 0.00169
Ti2 0.00004 0.00046 -0.00006
Ti3 0.00431 0.00034 -0.00130
Ti4 -0.00049 0.00088 0.00000
Ti5 0.00047 0.00021 0.00136
Ti6 -0.00006 -0.00007 -0.00011
Cl1 0.00079 -0.00058 0.00008
Cl2 -0.00020 -0.00001 0.00001
Cl3 0.00026 0.00061 0.00034
Cl4 -0.00040 -0.00056 -0.00086
Cl5 0.00162 -0.00095 0.00261
Cl6 -0.00048 -0.00028 -0.00008
Cl7 -0.00221 -0.00268 -0.00273
Cl8 -0.00538 0.00337 -0.00771
Cl9 -0.00618 0.00395 0.00296
Cl10 0.00037 -0.00039 0.00055
Cl11 -0.00089 0.00012 -0.00062
Cl12 0.08602 -0.06736 0.07899
Cl13 0.00022 -0.00041 -0.00003
Cl14 -0.00118 0.00004 -0.00104
Cl15 0.00030 -0.00025 -0.00032
Cl16 0.00022 0.00012 0.00070
Cl17 -0.00321 0.00548 -0.00430
Cl18 0.00109 0.00009 0.00020
Cl19 0.00214 0.00059 -0.00029
Cl20 0.00077 -0.00032 0.00093
Cl21 -0.00011 0.00029 -0.00006
Cl22 0.00028 0.00000 0.00005
Cl23 -0.00005 -0.00066 -0.00009
Cl24 0.00013 -0.00023 0.00182
Cl25 0.00016 -0.00052 0.00076
Cl26 -0.00014 -0.00019 0.00033
Cl27 0.00030 0.00085 -0.00011
Cl28 -0.00065 0.00192 0.00129
Cl29 0.00022 -0.00009 -0.00008
Cl30 0.00037 0.00006 0.00024
Cl31 -0.00103 -0.00007 -0.00162
Cl32 -0.00075 -0.00019 -0.00020
Cl33 -0.00038 -0.00019 -0.00099
Cl34 0.00081 0.00027 0.00020
Cl35 -0.00007 -0.00115 -0.00096
Cl36 -0.00121 -0.00101 -0.00020
Br1 0.00020 0.00022 -0.00045
Br2 0.00000 -0.00020 0.00036
Br3 -0.00281 -0.00335 0.00177
Br4 -0.00082 -0.00023 -0.00061
Br5 0.00089 -0.00055 0.00016
Br6 0.00010 -0.00041 -0.00085
Br7 0.00047 0.00046 0.00055
Br8 -0.00014 -0.00062 -0.00120

Cl12 moved by -0.00061 0.01499 0.00000
Na1 -0.00025 0.00039 0.00161
Na2 -0.00031 0.00000 0.00023
Al1 -0.06677 0.07815 -0.07373
Al2 -0.00062 0.00105 -0.00173
Al3 -0.00124 -0.00073 0.00038
Al4 0.00078 -0.00185 -0.00157
Al5 0.00086 -0.00243 0.00468
Al6 0.00158 0.00117 -0.00050
Ti1 0.00075 -0.00023 0.00182
Ti2 0.00000 0.00020 -0.00003
Ti3 0.00275 0.00514 -0.00236
Ti4 -0.00063 0.00119 -0.00046
Ti5 0.00026 0.00081 0.00116
Ti6 -0.00013 -0.00075 -0.00009
Cl1 0.00056 -0.00043 0.00022
Cl2 -0.00020 -0.00003 0.00011
Cl3 0.00032 0.00076 0.00034
Cl4 -0.00022 -0.00014 -0.00084
Cl5 -0.00098 0.00697 -0.01056
Cl6 -0.00030 -0.00036 0.00011
Cl7 -0.00241 -0.00291 -0.00277
Cl8 0.00060 -0.00120 0.00146
Cl9 -0.00220 0.00218 0.00133
Cl10 0.00039 -0.00037 0.00055
Cl11 -0.00094 0.00012 -0.00060
Cl12 0.07161 -0.09001 0.08639
Cl13 0.00026 -0.00025 -0.00002
Cl14 -0.00108 -0.00014 -0.00080
Cl15 0.00029 -0.00023 -0.00030
Cl16 0.00009 0.00026 0.00086
Cl17 -0.00795 0.00433 -0.00547
Cl18 0.00154 0.00131 -0.00030
Cl19 0.00096 0.00057 -0.00050
Cl20 0.00087 -0.00048 0.00121
Cl21 0.00004 0.00032 -0.00023
Cl22 0.00023 -0.00020 0.00004
Cl23 0.00032 -0.00107 -0.00003
Cl24 0.00002 -0.00017 0.00189
Cl25 0.00018 -0.00040 0.00061
Cl26 0.00004 -0.00006 0.00024
Cl27 0.00033 0.00138 0.00020
Cl28 -0.00082 0.00219 0.00137
Cl29 0.00034 -0.00009 -0.00008
Cl30 0.00012 0.00043 0.00008
Cl31 -0.00089 -0.00032 -0.00124
Cl32 -0.00086 -0.00047 -0.00022
Cl33 -0.00029 -0.00013 -0.00105
Cl34 0.00073 0.00002 -0.00130
Cl35 0.00001 0.00051 -0.00061
Cl36 -0.00142 -0.00110 -0.00013
Br1 0.00030 0.00147 -0.00179
Br2 0.00000 -0.00017 0.00039
Br3 0.00258 -0.00299 0.00394
Br4 -0.00084 -0.00019 -0.00066
Br5 0.00090 -0.00061 0.00011
Br6 0.00022 -0.00024 -0.00074
Br7 0.00062 0.00047 0.00055
Br8 -0.00007 -0.00068 -0.00129

Cl12 moved by 0.00061 -0.01499 0.00000
Na1 -0.00238 -0.00096 -0.00006
Na2 0.00001 0.00069 0.00080
Al1 0.06571 -0.07911 0.07282
Al2 -0.00037 0.00176 -0.00038
Al3 0.00024 0.00089 -0.00069
Al4 -0.00003 0.00259 -0.00059
Al5 -0.00308 0.00142 -0.00351
Al6 0.00065 -0.00085 0.00097
Ti1 -0.00023 0.00096 -0.00064
Ti2 -0.00011 0.00091 -0.00045
Ti3 -0.00044 -0.00066 -0.00041
Ti4 -0.00014 -0.00072 0.00022
Ti5 0.00006 0.00004 -0.00005
Ti6 -0.00096 0.00172 0.00036
Cl1 0.00033 -0.00042 0.00002
Cl2 -0.00007 0.00014 -0.00010
Cl3 0.00002 -0.00024 0.00039
Cl4 -0.00054 -0.00110 -0.00085
Cl5 0.00012 -0.00564 0.01086
Cl6 -0.00007 -0.00007 -0.00069
Cl7 -0.00142 -0.00176 -0.00216
Cl8 -0.00051 0.00485 0.00125
Cl9 -0.00310 0.00370 0.00178
Cl10 0.00050 -0.00041 0.00057
Cl11 -0.00006 0.00015 -0.00065
Cl12 -0.06990 0.09132 -0.08747
Cl13 0.00015 -0.00066 0.00000
Cl14 0.00158 0.00109 -0.00147
Cl15 0.00023 -0.00015 -0.00012
Cl16 0.00017 -0.00004 0.00061
Cl17 0.01079 -0.00955 0.00213
Cl18 0.00059 -0.00070 0.00052
Cl19 0.00193 0.00013 0.00057
Cl20 0.00045 0.00024 0.00034
Cl21 -0.00021 0.00021 0.00019
Cl22 0.00052 0.00085 0.00021
Cl23 0.00043 0.00030 -0.00004
Cl24 -0.00011 -0.00032 0.00168
Cl25 0.00024 -0.00079 0.00110
Cl26 -0.00010 -0.00057 0.00061
Cl27 0.00006 -0.00009 -0.00058
Cl28 0.00023 0.00079 0.00092
Cl29 0.00009 -0.00004 0.00000
Cl30 0.00043 -0.00062 0.00030
Cl31 -0.00072 -0.00044 -0.00080
Cl32 -0.00068 -0.00001 -0.00011
Cl33 -0.00019 -0.00015 -0.00114
Cl34 0.00058 0.00051 0.00152
Cl35 -0.00032 -0.00263 -0.00145
Cl36 -0.00107 -0.00119 -0.00044
Br1 0.00095 -0.00124 0.00203
Br2 -0.00004 -0.00018 0.00042
Br3 -0.00033 -0.00271 0.00217
Br4 -0.00069 -0.00037 -0.00032
Br5 0.00076 -0.00028 0.00074
Br6 -0.00014 -0.00086 -0.00118
Br7 0.00069 0.00046 0.00057
Br8 -0.00048 -0.00019 -0.00044

Cl12 moved by -0.00103 -0.00150 0.01489
Na1 -0.00229 0.00051 0.00146
Na2 -0.00014 0.00025 0.00087
Al1 0.07104 -0.07289 0.09528
Al2 -0.00039 0.00019 -0.00108
Al3 0.00061 0.00063 -0.00045
Al4 0.00022 0.00109 -0.00012
Al5 -0.00351 0.00187 -0.00476
Al6 0.00162 -0.00107 0.00030
Ti1 -0.00025 0.00082 -0.00121
Ti2 -0.00012 0.00063 -0.00104
Ti3 0.00034 0.00041 -0.00092
Ti4 -0.00050 -0.00086 -0.00160
Ti5 -0.00008 0.00052 -0.00118
Ti6 -0.00066 0.00083 0.00065
Cl1 0.00036 -0.00015 0.00011
Cl2 -0.00028 0.00032 0.00024
Cl3 0.00006 -0.00015 0.00042
Cl4 -0.00058 -0.00091 -0.00087
Cl5 0.00030 -0.00948 0.01255
Cl6 -0.00014 0.00017 -0.00081
Cl7 -0.00153 -0.00200 -0.00223
Cl8 0.00875 0.00002 0.00722
Cl9 -0.00347 0.00323 0.00182
Cl10 0.00051 -0.00039 0.00060
Cl11 -0.00003 0.00014 -0.00062
Cl12 -0.07859 0.08679 -0.11128
Cl13 0.00019 -0.00050 0.00004
Cl14 0.00181 0.00093 -0.00093
Cl15 0.00002 0.00013 0.00046
Cl16 0.00007 0.00030 0.00096
Cl17 0.00270 -0.00348 -0.00419
Cl18 0.00037 -0.00112 0.00073
Cl19 0.00217 -0.00016 0.00053
Cl20 0.00070 -0.00013 0.00104
Cl21 -0.00025 0.00022 0.00023
Cl22 0.00054 0.00083 0.00027
Cl23 0.00056 0.00007 0.00008
Cl24 0.00001 -0.00005 0.00136
Cl25 0.00016 -0.00054 0.00062
Cl26 -0.00030 -0.00046 0.00028
Cl27 0.00013 0.00034 -0.00053
Cl28 -0.00012 0.00127 0.00106
Cl29 0.00034 -0.00002 0.00006
Cl30 0.00024 -0.00022 -0.00008
Cl31 -0.00045 -0.00084 -0.00008
Cl32 -0.00076 -0.00023 -0.00005
Cl33 -0.00012 -0.00011 -0.00119
Cl34 0.00057 0.00045 0.00167
Cl35 -0.00011 -0.00137 -0.00134
Cl36 -0.00131 -0.00065 -0.00024
Br1 0.00105 -0.00150 0.00241
Br2 -0.00014 -0.00003 0.00072
Br3 0.00059 -0.00278 0.00233
Br4 -0.00061 -0.00045 -0.00011
Br5 0.00065 -0.00012 0.00110
Br6 -0.00004 -0.00073 -0.00112
Br7 0.00077 0.00046 0.00058
Br8 -0.00060 -0.00002 -0.00015

Cl12 moved by 0.00103 0.00150 -0.01489
Na1 -0.00033 -0.00110 0.00008
Na2 -0.00016 0.00044 0.00015
Al1 -0.07318 0.07429 -0.09533
Al2 -0.00060 0.00261 -0.00106
Al3 -0.00161 -0.00048 0.00014
Al4 0.00054 -0.00039 -0.00204
Al5 0.00130 -0.00289 0.00596
Al6 0.00063 0.00140 0.00015
Ti1 0.00077 -0.00009 0.00240
Ti2 0.00001 0.00047 0.00055
Ti3 0.00197 0.00407 -0.00182
Ti4 -0.00028 0.00131 0.00133
Ti5 0.00040 0.00033 0.00230
Ti6 -0.00044 0.00013 -0.00036
Cl1 0.00053 -0.00070 0.00013
Cl2 0.00001 -0.00020 -0.00022
Cl3 0.00028 0.00068 0.00032
Cl4 -0.00018 -0.00032 -0.00081
Cl5 -0.00116 0.01100 -0.01233
Cl6 -0.00023 -0.00060 0.00024
Cl7 -0.00230 -0.00268 -0.00271
Cl8 -0.00887 0.00367 -0.00465
Cl9 -0.00184 0.00265 0.00128
Cl10 0.00038 -0.00039 0.00051
Cl11 -0.00096 0.00012 -0.00063
Cl12 0.08133 -0.08788 0.10940
Cl13 0.00022 -0.00040 -0.00007
Cl14 -0.00127 0.00002 -0.00133
Cl15 0.00050 -0.00051 -0.00088
Cl16 0.00019 -0.00008 0.00051
Cl17 0.00038 -0.00191 0.00095
Cl18 0.00176 0.00175 -0.00052
Cl19 0.00072 0.00087 -0.00046
Cl20 0.00062 -0.00010 0.00051
Cl21 0.00008 0.00032 -0.00026
Cl22 0.00021 -0.00017 -0.00001
Cl23 0.00019 -0.00085 -0.00015
Cl24 -0.00010 -0.00044 0.00223
Cl25 0.00026 -0.00064 0.00109
Cl26 0.00024 -0.00016 0.00057
Cl27 0.00027 0.00096 0.00016
Cl28 -0.00047 0.00171 0.00123
Cl29 0.00010 -0.00010 -0.00014
Cl30 0.00031 0.00003 0.00045
Cl31 -0.00115 0.00008 -0.00195
Cl32 -0.00079 -0.00024 -0.00028
Cl33 -0.00035 -0.00016 -0.00100
Cl34 0.00075 0.00008 -0.00145
Cl35 -0.00018 -0.00070 -0.00071
Cl36 -0.00118 -0.00163 -0.00033
Br1 0.00020 0.00171 -0.00216
Br2 0.00010 -0.00032 0.00009
Br3 0.00163 -0.00293 0.00377
Br4 -0.00091 -0.00011 -0.00087
Br5 0.00101 -0.00077 -0.00025
Br6 0.00011 -0.00038 -0.00080
Br7 0.00054 0.00047 0.00054
Br8 0.00006 -0.00085 -0.00157

Cl13 moved by 0.01500 -0.00001 0.00001
Na1 -0.00131 -0.00042 0.00078
Na2 -0.00005 0.00060 0.00057
Al1 0.00087 -0.00137 0.00119
Al2 -0.00089 0.00157 -0.00189
Al3 -0.00069 -0.00006 0.00022
Al4 0.00061 0.00080 -0.00098
Al5 -0.00098 -0.00093 0.00053
Al6 0.00104 0.00007 0.00013
Ti1 -0.00053 0.00011 0.00103
Ti2 0.03642 0.06052 -0.00077
Ti3 0.00109 0.00182 -0.00135
Ti4 -0.00073 -0.00042 -0.00033
Ti5 0.00048 -0.00138 0.00049
Ti6 -0.00034 0.00150 -0.00008
Cl1 0.00048 -0.00069 0.00093
Cl2 0.00057 -0.00018 -0.00053
Cl3 0.00142 0.00044 -0.00008
Cl4 -0.00028 -0.00066 -0.00096
Cl5 -0.00044 0.00072 0.00016
Cl6 -0.00017 -0.00024 -0.00025
Cl7 -0.00180 -0.00214 -0.00237
Cl8 0.00005 0.00193 0.00137
Cl9 -0.00272 0.00303 0.00156
Cl10 0.00310 0.00643 0.00059
Cl11 0.00096 -0.00008 -0.00021
Cl12 -0.00062 0.00141 -0.00228
Cl13 -0.03721 -0.06523 0.00043
Cl14 0.00031 0.00056 -0.00123
Cl15 0.00020 -0.00001 -0.00005
Cl16 0.00058 -0.00020 0.00139
Cl17 0.00148 -0.00257 -0.00162
Cl18 0.00112 0.00043 0.00010
Cl19 0.00138 0.00051 0.00001
Cl20 0.00061 -0.00009 0.00080
Cl21 -0.00003 0.00038 -0.00017
Cl22 0.00049 0.00075 0.00013
Cl23 0.00039 -0.00033 0.00000
Cl24 -0.00005 -0.00040 0.00202
Cl25 0.00021 -0.00064 0.00084
Cl26 -0.00005 -0.00024 0.00030
Cl27 0.00005 0.00042 -0.00043
Cl28 -0.00009 0.00125 0.00124
Cl29 0.00045 0.00002 0.00000
Cl30 0.00024 -0.00017 0.00016
Cl31 -0.00092 0.00002 -0.00132
Cl32 -0.00050 0.00062 -0.00016
Cl33 -0.00043 -0.00031 -0.00087
Cl34 0.00064 0.00041 0.00021
Cl35 -0.00014 -0.00118 -0.00101
Cl36 -0.00107 -0.00108 -0.00026
Br1 0.00055 0.00026 -0.00011
Br2 -0.00310 -0.00124 0.00467
Br3 0.00110 -0.00283 0.00303
Br4 -0.00417 -0.00128 -0.00478
Br5 0.00065 -0.00007 0.00079
Br6 -0.00026 -0.00118 -0.00096
Br7 0.00043 0.00055 0.00055
Br8 0.00169 0.00047 -0.00127

Cl13 moved by -0.01500 0.00001 -0.00001
Na1 -0.00131 -0.00017 0.00077
Na2 -0.00025 0.00010 0.00046
Al1 0.00093 -0.00092 0.00128
Al2 -0.00011 0.00125 -0.00025
Al3 -0.00031 0.00021 -0.00053
Al4 0.00015 -0.00008 -0.00118
Al5 -0.00125 -0.00010 0.00065
Al6 0.00118 0.00028 0.00035
Ti1 0.00103 0.00061 0.00019
Ti2 -0.03585 -0.05966 0.00029
Ti3 0.00123 0.00268 -0.00145
Ti4 -0.00005 0.00088 0.00007
Ti5 -0.00014 0.00220 0.00063
Ti6 -0.00075 -0.00054 0.00036
Cl1 0.00041 -0.00016 -0.00068
Cl2 -0.00086 0.00030 0.00056
Cl3 -0.00102 0.00009 0.00079
Cl4 -0.00048 -0.00058 -0.00072
Cl5 -0.00043 0.00056 0.00027
Cl6 -0.00020 -0.00020 -0.00033
Cl7 -0.00203 -0.00254 -0.00256
Cl8 -0.00003 0.00174 0.00126
Cl9 -0.00259 0.00286 0.00156
Cl10 -0.00228 -0.00744 0.00053
Cl11 -0.00198 0.00036 -0.00106
Cl12 -0.00060 0.00130 -0.00226
Cl13 0.03698 0.06468 -0.00046
Cl14 0.00017 0.00037 -0.00104
Cl15 0.00031 -0.00037 -0.00036
Cl16 -0.00029 0.00041 0.00010
Cl17 0.00153 -0.00274 -0.00167
Cl18 0.00101 0.00020 0.00011
Cl19 0.00151 0.00020 0.00005
Cl20 0.00071 -0.00014 0.00075
Cl21 -0.00014 0.00016 0.00014
Cl22 0.00026 -0.00009 0.00013
Cl23 0.00036 -0.00045 -0.00007
Cl24 -0.00004 -0.00010 0.00157
Cl25 0.00021 -0.00055 0.00087
Cl26 -0.00001 -0.00039 0.00055
Cl27 0.00034 0.00087 0.00005
Cl28 -0.00050 0.00173 0.00104
Cl29 -0.00001 -0.00014 -0.00008
Cl30 0.00032 -0.00002 0.00021
Cl31 -0.00070 -0.00078 -0.00072
Cl32 -0.00104 -0.00108 -0.00017
Cl33 -0.00004 0.00003 -0.00131
Cl34 0.00068 0.00013 0.00002
Cl35 -0.00015 -0.00091 -0.00104
Cl36 -0.00141 -0.00121 -0.00031
Br1 0.00070 0.00002 0.00030
Br2 0.00304 0.00092 -0.00384
Br3 0.00114 -0.00289 0.00310
Br4 0.00262 0.00075 0.00378
Br5 0.00101 -0.00083 0.00007
Br6 0.00034 0.00008 -0.00095
Br7 0.00087 0.00038 0.00056
Br8 -0.00214 -0.00131 -0.00048

Cl13 moved by -0.00061 0.01499 0.00000
Na1 -0.00138 -0.00076 0.00077
Na2 0.00003 0.00118 0.00061
Al1 0.00080 -0.00192 0.00109
Al2 -0.00219 0.00338 -0.00197
Al3 -0.00111 -0.00011 0.00118
Al4 0.00090 0.00168 -0.00065
Al5 -0.00056 -0.00193 0.00049
Al6 0.00119 -0.00104 -0.00135
Ti1 -0.00021 0.00262 0.00285
Ti2 0.05599 0.20175 -0.00231
Ti3 0.00073 0.00063 -0.00148
Ti4 -0.00112 -0.00198 -0.00108
Ti5 0.00074 -0.00476 0.00027
Ti6 0.00035 0.00408 -0.00018
Cl1 0.00109 -0.00132 0.00133
Cl2 -0.00064 0.00086 0.00133
Cl3 0.00029 -0.00151 0.00049
Cl4 -0.00009 -0.00090 -0.00137
Cl5 -0.00047 0.00094 -0.00002
Cl6 -0.00011 -0.00029 0.00025
Cl7 -0.00141 -0.00149 -0.00197
Cl8 0.00013 0.00217 0.00148
Cl9 -0.00292 0.00328 0.00163
Cl10 0.01384 -0.00357 0.00062
Cl11 -0.00153 -0.00005 -0.00072
Cl12 -0.00066 0.00155 -0.00230
Cl13 -0.06086 -0.21377 0.00127
Cl14 0.00055 0.00079 -0.00146
Cl15 0.00001 0.00036 0.00054
Cl16 0.00041 -0.00100 0.00069
Cl17 0.00143 -0.00237 -0.00156
Cl18 0.00119 0.00064 0.00009
Cl19 0.00117 0.00088 -0.00007
Cl20 0.00052 -0.00009 0.00091
Cl21 0.00035 0.00061 -0.00052
Cl22 0.00077 0.00177 0.00014
Cl23 0.00045 0.00023 0.00023
Cl24 0.00007 -0.00069 0.00222
Cl25 0.00016 -0.00068 0.00071
Cl26 -0.00010 -0.00009 0.00000
Cl27 -0.00018 -0.00003 -0.00083
Cl28 0.00039 0.00064 0.00134
Cl29 0.00083 0.00008 0.00002
Cl30 0.00018 -0.00031 0.00007
Cl31 -0.00126 0.00164 -0.00166
Cl32 0.00012 0.00261 -0.00015
Cl33 -0.00085 -0.00066 -0.00030
Cl34 0.00057 0.00076 0.00041
Cl35 -0.00006 -0.00148 -0.00107
Cl36 -0.00138 -0.00123 -0.00010
Br1 0.00040 0.00055 -0.00069
Br2 -0.00381 0.00560 0.01029
Br3 0.00108 -0.00280 0.00303
Br4 -0.00517 0.00517 -0.00999
Br5 0.00032 0.00255 0.00076
Br6 -0.00112 -0.00248 -0.00177
Br7 0.00024 0.00051 0.00053
Br8 0.00193 -0.00023 -0.00218

Cl13 moved by 0.00061 -0.01499 0.00000
Na1 -0.00124 0.00017 0.00078
Na2 -0.00033 -0.00050 0.00042
Al1 0.00100 -0.00036 0.00138
Al2 0.00122 -0.00055 -0.00011
Al3 0.00012 0.00025 -0.00150
Al4 -0.00015 -0.00098 -0.00151
Al5 -0.00168 0.00091 0.00069
Al6 0.00105 0.00139 0.00182
Ti1 0.00075 -0.00182 -0.00163
Ti2 -0.06098 -0.21365 0.00200
Ti3 0.00160 0.00388 -0.00131
Ti4 0.00036 0.00245 0.00082
Ti5 -0.00041 0.00560 0.00085
Ti6 -0.00145 -0.00317 0.00044
Cl1 -0.00021 0.00047 -0.00112
Cl2 0.00037 -0.00076 -0.00132
Cl3 0.00001 0.00199 0.00026
Cl4 -0.00067 -0.00032 -0.00031
Cl5 -0.00040 0.00034 0.00046
Cl6 -0.00026 -0.00015 -0.00082
Cl7 -0.00243 -0.00319 -0.00296
Cl8 -0.00012 0.00151 0.00114
Cl9 -0.00239 0.00260 0.00148
Cl10 -0.01317 0.00298 0.00050
Cl11 0.00052 0.00031 -0.00053
Cl12 -0.00057 0.00115 -0.00224
Cl13 0.06621 0.22564 -0.00146
Cl14 -0.00007 0.00015 -0.00081
Cl15 0.00050 -0.00074 -0.00096
Cl16 -0.00016 0.00122 0.00075
Cl17 0.00158 -0.00294 -0.00172
Cl18 0.00094 -0.00001 0.00012
Cl19 0.00173 -0.00017 0.00014
Cl20 0.00080 -0.00014 0.00064
Cl21 -0.00052 -0.00007 0.00049
Cl22 -0.00003 -0.00112 0.00011
Cl23 0.00029 -0.00101 -0.00031
Cl24 -0.00016 0.00020 0.00135
Cl25 0.00027 -0.00050 0.00100
Cl26 0.00004 -0.00053 0.00086
Cl27 0.00057 0.00133 0.00046
Cl28 -0.00099 0.00236 0.00095
Cl29 -0.00040 -0.00021 -0.00010
Cl30 0.00037 0.00012 0.00030
Cl31 -0.00035 -0.00234 -0.00035
Cl32 -0.00167 -0.00308 -0.00018
Cl33 0.00038 0.00039 -0.00189
Cl34 0.00075 -0.00023 -0.00018
Cl35 -0.00023 -0.00060 -0.00098
Cl36 -0.00111 -0.00107 -0.00047
Br1 0.00085 -0.00029 0.00089
Br2 0.00383 -0.00603 -0.00964
Br3 0.00116 -0.00292 0.00310
Br4 0.00372 -0.00580 0.00916
Br5 0.00135 -0.00335 0.00004
Br6 0.00121 0.00140 -0.00011
Br7 0.00105 0.00042 0.00058
Br8 -0.00242 -0.00065 0.00041

Cl13 moved by -0.00103 -0.00150 0.01489
Na1 -0.00130 -0.00025 0.00070
Na2 -0.00008 0.00033 0.00021
Al1 0.00090 -0.00109 0.00108
Al2 -0.00095 0.00123 -0.00101
Al3 -0.00036 0.00032 -0.00044
Al4 0.00036 0.00032 -0.00150
Al5 -0.00125 -0.00026 0.00061
Al6 0.00110 0.00002 -0.00006
Ti1 -0.00006 0.00044 0.00055
Ti2 -0.00865 -0.02539 0.01603
Ti3 0.00117 0.00243 -0.00151
Ti4 -0.00031 0.00053 0.00012
Ti5 0.00005 0.00117 0.00058
Ti6 -0.00125 -0.00062 -0.00054
Cl1 0.00118 -0.00033 0.00263
Cl2 -0.00080 0.00046 0.00076
Cl3 -0.00037 0.00055 0.00075
Cl4 -0.00042 -0.00070 -0.00077
Cl5 -0.00043 0.00058 0.00029
Cl6 -0.00017 -0.00022 -0.00018
Cl7 -0.00193 -0.00238 -0.00247
Cl8 0.00001 0.00183 0.00135
Cl9 -0.00264 0.00292 0.00156
Cl10 -0.00138 -0.00069 0.00014
Cl11 0.00034 0.00003 -0.00039
Cl12 -0.00059 0.00132 -0.00221
Cl13 0.00952 0.02716 -0.01730
Cl14 0.00019 0.00043 -0.00109
Cl15 0.00031 -0.00030 -0.00038
Cl16 0.00030 0.00013 0.00088
Cl17 0.00149 -0.00265 -0.00160
Cl18 0.00101 0.00023 0.00011
Cl19 0.00152 0.00025 0.00007
Cl20 0.00070 -0.00012 0.00072
Cl21 -0.00019 0.00019 0.00006
Cl22 0.00032 0.00014 0.00012
Cl23 0.00040 -0.00031 -0.00001
Cl24 -0.00002 -0.00032 0.00193
Cl25 0.00035 -0.00072 0.00123
Cl26 0.00000 -0.00039 0.00057
Cl27 0.00026 0.00072 -0.00005
Cl28 -0.00056 0.00181 0.00120
Cl29 0.00017 -0.00010 -0.00007
Cl30 0.00032 -0.00012 0.00032
Cl31 -0.00072 -0.00029 -0.00064
Cl32 -0.00090 -0.00065 -0.00018
Cl33 -0.00004 -0.00004 -0.00134
Cl34 0.00068 0.00018 0.00004
Cl35 -0.00020 -0.00101 -0.00085
Cl36 -0.00128 -0.00107 -0.00025
Br1 0.00073 0.00006 0.00023
Br2 0.00345 0.00390 -0.00338
Br3 0.00114 -0.00290 0.00313
Br4 -0.00275 -0.00517 -0.00131
Br5 0.00093 -0.00165 0.00079
Br6 0.00056 0.00027 0.00108
Br7 0.00072 0.00046 0.00057
Br8 -0.00053 -0.00065 -0.00098

Cl13 moved by 0.00103 0.00150 -0.01489
Na1 -0.00132 -0.00034 0.00085
Na2 -0.00023 0.00036 0.00082
Al1 0.00090 -0.00119 0.00139
Al2 -0.00003 0.00160 -0.00110
Al3 -0.00064 -0.00018 0.00014
Al4 0.00039 0.00040 -0.00065
Al5 -0.00099 -0.00077 0.00057
Al6 0.00114 0.00032 0.00052
Ti1 0.00059 0.00029 0.00067
Ti2 0.00890 0.02770 -0.01685
Ti3 0.00116 0.00207 -0.00129
Ti4 -0.00047 -0.00007 -0.00039
Ti5 0.00028 -0.00035 0.00054
Ti6 0.00017 0.00160 0.00083
Cl1 -0.00027 -0.00052 -0.00227
Cl2 0.00051 -0.00034 -0.00073
Cl3 0.00073 -0.00004 -0.00002
Cl4 -0.00034 -0.00053 -0.00091
Cl5 -0.00044 0.00070 0.00015
Cl6 -0.00020 -0.00021 -0.00039
Cl7 -0.00190 -0.00229 -0.00246
Cl8 0.00000 0.00185 0.00127
Cl9 -0.00268 0.00297 0.00156
Cl10 0.00236 -0.00010 0.00098
Cl11 -0.00136 0.00023 -0.00086
Cl12 -0.00063 0.00139 -0.00232
Cl13 -0.00952 -0.02911 0.01757
Cl14 0.00029 0.00051 -0.00118
Cl15 0.00020 -0.00008 -0.00003
Cl16 -0.00004 0.00009 0.00058
Cl17 0.00151 -0.00266 -0.00169
Cl18 0.00112 0.00039 0.00010
Cl19 0.00138 0.00046 0.00000
Cl20 0.00062 -0.00012 0.00083
Cl21 0.00002 0.00035 -0.00010
Cl22 0.00043 0.00052 0.00013
Cl23 0.00035 -0.00047 -0.00007
Cl24 -0.00007 -0.00017 0.00165
Cl25 0.00007 -0.00046 0.00047
Cl26 -0.00006 -0.00023 0.00027
Cl27 0.00013 0.00058 -0.00033
Cl28 -0.00003 0.00117 0.00109
Cl29 0.00026 -0.00003 -0.00001
Cl30 0.00023 -0.00007 0.00005
Cl31 -0.00089 -0.00046 -0.00140
Cl32 -0.00064 0.00019 -0.00015
Cl33 -0.00044 -0.00024 -0.00084
Cl34 0.00064 0.00035 0.00018
Cl35 -0.00009 -0.00107 -0.00120
Cl36 -0.00121 -0.00122 -0.00032
Br1 0.00051 0.00022 -0.00005
Br2 -0.00350 -0.00433 0.00421
Br3 0.00110 -0.00282 0.00300
Br4 0.00119 0.00449 0.00030
Br5 0.00073 0.00079 0.00006
Br6 -0.00050 -0.00140 -0.00311
Br7 0.00058 0.00048 0.00055
Br8 -0.00001 -0.00023 -0.00076

Cl14 moved by 0.01500 -0.00001 0.00001
Na1 -0.00179 -0.00057 0.00192
Na2 -0.00012 0.00046 0.00066
Al1 -0.00083 0.00015 0.00111
Al2 -0.00063 0.00154 -0.00061
Al3 -0.00032 -0.00016 0.00095
Al4 -0.00022 0.00066 -0.00122
Al5 -0.00127 -0.00066 0.00168
Al6 0.00125 0.00049 0.00117
Ti1 -0.00140 -0.00096 0.00190
Ti2 0.00053 0.00002 -0.00053
Ti3 0.14066 0.07907 -0.08984
Ti4 -0.00203 0.00236 -0.00020
Ti5 0.00386 0.00047 0.00040
Ti6 0.00033 -0.00074 -0.00073
Cl1 0.00054 -0.00045 0.00001
Cl2 -0.00007 -0.00006 -0.00039
Cl3 0.00044 0.00116 0.00032
Cl4 -0.00039 -0.00047 -0.00100
Cl5 -0.00042 0.00071 -0.00013
Cl6 -0.00027 -0.00026 -0.00070
Cl7 0.00310 0.00423 0.00344
Cl8 0.00057 0.00174 0.00118
Cl9 0.00440 -0.00244 -0.00274
Cl10 0.00002 -0.00039 0.00051
Cl11 0.00074 0.00064 -0.00079
Cl12 0.00080 0.00009 -0.00077
Cl13 0.00028 -0.00014 -0.00003
Cl14 -0.14971 -0.07965 0.08777
Cl15 0.00047 -0.00042 -0.00062
Cl16 0.00020 0.00007 0.00051
Cl17 0.00225 -0.00295 -0.00195
Cl18 0.00104 0.00033 -0.00005
Cl19 0.00152 0.00042 -0.00021
Cl20 0.00124 -0.00059 0.00162
Cl21 -0.00003 0.00018 -0.00043
Cl22 0.00114 -0.00093 -0.00050
Cl23 0.00030 -0.00066 -0.00047
Cl24 0.00008 -0.00023 0.00164
Cl25 0.00015 -0.00054 0.00096
Cl26 -0.00024 0.00008 -0.00029
Cl27 0.00026 0.00060 -0.00022
Cl28 -0.00087 0.00228 0.00143
Cl29 0.00099 -0.00069 -0.00056
Cl30 0.00045 -0.00012 0.00038
Cl31 -0.00105 -0.00015 -0.00131
Cl32 -0.00101 -0.00104 -0.00001
Cl33 -0.00055 -0.00017 -0.00085
Cl34 0.00076 0.00012 -0.00032
Cl35 0.00019 -0.00140 -0.00104
Cl36 -0.00136 -0.00123 -0.00040
Br1 0.00206 0.00182 -0.00060
Br2 -0.00025 0.00002 0.00085
Br3 -0.00655 0.00023 -0.00225
Br4 -0.00078 -0.00026 -0.00056
Br5 0.00300 -0.00117 0.00401
Br6 0.00012 -0.00012 -0.00076
Br7 -0.00150 0.00040 0.00000
Br8 0.00003 -0.00076 -0.00145

Cl14 moved by -0.01500 0.00001 -0.00001
Na1 -0.00082 -0.00002 -0.00037
Na2 -0.00018 0.00024 0.00036
Al1 0.00264 -0.00245 0.00137
Al2 -0.00036 0.00127 -0.00151
Al3 -0.00068 0.00031 -0.00125
Al4 0.00098 0.00006 -0.00094
Al5 -0.00096 -0.00036 -0.00048
Al6 0.00098 -0.00015 -0.00070
Ti1 0.00190 0.00169 -0.00073
Ti2 -0.00064 0.00107 0.00004
Ti3 -0.13296 -0.07013 0.08207
Ti4 0.00123 -0.00192 -0.00007
Ti5 -0.00354 0.00041 0.00081
Ti6 -0.00143 0.00167 0.00101
Cl1 0.00035 -0.00040 0.00023
Cl2 -0.00020 0.00017 0.00040
Cl3 -0.00010 -0.00063 0.00042
Cl4 -0.00037 -0.00076 -0.00068
Cl5 -0.00045 0.00058 0.00056
Cl6 -0.00010 -0.00017 0.00013
Cl7 -0.00686 -0.00884 -0.00831
Cl8 -0.00057 0.00194 0.00143
Cl9 -0.00960 0.00827 0.00577
Cl10 0.00087 -0.00039 0.00061
Cl11 -0.00172 -0.00038 -0.00046
Cl12 -0.00207 0.00263 -0.00382
Cl13 0.00014 -0.00076 0.00000
Cl14 0.14489 0.07621 -0.08507
Cl15 0.00004 0.00005 0.00021
Cl16 0.00007 0.00015 0.00096
Cl17 0.00075 -0.00236 -0.00134
Cl18 0.00109 0.00029 0.00026
Cl19 0.00137 0.00029 0.00027
Cl20 0.00008 0.00036 -0.00006
Cl21 -0.00014 0.00036 0.00039
Cl22 -0.00042 0.00162 0.00078
Cl23 0.00045 -0.00012 0.00039
Cl24 -0.00017 -0.00027 0.00194
Cl25 0.00028 -0.00065 0.00075
Cl26 0.00018 -0.00070 0.00113
Cl27 0.00013 0.00070 -0.00015
Cl28 0.00027 0.00071 0.00086
Cl29 -0.00052 0.00056 0.00048
Cl30 0.00011 -0.00007 0.00000
Cl31 -0.00056 -0.00061 -0.00075
Cl32 -0.00054 0.00054 -0.00032
Cl33 0.00008 -0.00010 -0.00134
Cl34 0.00056 0.00041 0.00054
Cl35 -0.00048 -0.00068 -0.00101
Cl36 -0.00113 -0.00105 -0.00017
Br1 -0.00087 -0.00161 0.00081
Br2 0.00020 -0.00037 -0.00004
Br3 0.00861 -0.00597 0.00837
Br4 -0.00074 -0.00031 -0.00042
Br5 -0.00127 0.00022 -0.00316
Br6 -0.00004 -0.00097 -0.00115
Br7 0.00283 0.00053 0.00109
Br8 -0.00057 -0.00012 -0.00028

Cl14 moved by -0.00061 0.01499 0.00000
Na1 -0.00179 -0.00044 0.00173
Na2 -0.00012 0.00036 0.00059
Al1 0.00001 -0.00010 0.00111
Al2 -0.00054 0.00142 -0.00082
Al3 -0.00035 -0.00012 0.00059
Al4 0.00003 0.00045 -0.00113
Al5 -0.00116 -0.00051 0.00130
Al6 0.00116 0.00047 0.00072
Ti1 -0.00028 -0.00022 0.00096
Ti2 0.00014 0.00005 -0.00049
Ti3 0.06855 0.06126 -0.04693
Ti4 0.00011 0.00221 -0.00036
Ti5 0.00100 0.00136 0.00154
Ti6 -0.00014 -0.00058 -0.00030
Cl1 0.00048 -0.00042 0.00005
Cl2 -0.00009 -0.00001 -0.00021
Cl3 0.00034 0.00084 0.00035
Cl4 -0.00039 -0.00048 -0.00094
Cl5 -0.00040 0.00067 0.00002
Cl6 -0.00022 -0.00028 -0.00051
Cl7 0.00207 0.00134 -0.00184
Cl8 0.00028 0.00170 0.00123
Cl9 -0.00228 -0.00770 0.00176
Cl10 0.00030 -0.00036 0.00055
Cl11 0.00026 0.00119 -0.00117
Cl12 -0.00023 0.00081 -0.00190
Cl13 0.00030 -0.00014 -0.00001
Cl14 -0.07247 -0.05823 0.04974
Cl15 0.00023 -0.00024 -0.00023
Cl16 0.00016 0.00011 0.00062
Cl17 0.00208 -0.00297 -0.00185
Cl18 0.00102 0.00030 0.00000
Cl19 0.00149 0.00037 -0.00014
Cl20 0.00096 -0.00037 0.00120
Cl21 -0.00005 0.00021 -0.00028
Cl22 0.00015 -0.00075 0.00015
Cl23 0.00031 -0.00063 -0.00034
Cl24 0.00003 -0.00022 0.00168
Cl25 0.00016 -0.00053 0.00085
Cl26 -0.00020 -0.00001 -0.00009
Cl27 0.00024 0.00064 -0.00021
Cl28 -0.00068 0.00201 0.00133
Cl29 -0.00071 0.00101 0.00087
Cl30 0.00036 -0.00008 0.00027
Cl31 -0.00099 -0.00013 -0.00154
Cl32 -0.00102 -0.00101 -0.00010
Cl33 -0.00030 -0.00011 -0.00103
Cl34 0.00071 0.00014 -0.00018
Cl35 0.00007 -0.00128 -0.00106
Cl36 -0.00130 -0.00118 -0.00034
Br1 0.00150 0.00120 -0.00036
Br2 -0.00018 -0.00004 0.00071
Br3 0.00223 0.00038 -0.00275
Br4 -0.00077 -0.00028 -0.00051
Br5 -0.00001 -0.00058 -0.00102
Br6 0.00027 -0.00045 -0.00077
Br7 -0.00011 0.00047 0.00044
Br8 -0.00020 -0.00051 -0.00106

Cl14 moved by 0.00061 -0.01499 0.00000
Na1 -0.00083 -0.00014 -0.00018
Na2 -0.00018 0.00033 0.00044
Al1 0.00180 -0.00219 0.00136
Al2 -0.00045 0.00139 -0.00131
Al3 -0.00064 0.00028 -0.00090
Al4 0.00072 0.00027 -0.00102
Al5 -0.00107 -0.00050 -0.00012
Al6 0.00108 -0.00014 -0.00026
Ti1 0.00083 0.00095 0.00023
Ti2 -0.00025 0.00106 0.00001
Ti3 -0.06472 -0.05696 0.04321
Ti4 -0.00093 -0.00173 0.00012
Ti5 -0.00069 -0.00052 -0.00041
Ti6 -0.00096 0.00156 0.00059
Cl1 0.00041 -0.00043 0.00019
Cl2 -0.00018 0.00012 0.00022
Cl3 0.00000 -0.00032 0.00039
Cl4 -0.00038 -0.00076 -0.00074
Cl5 -0.00047 0.00062 0.00042
Cl6 -0.00015 -0.00015 -0.00006
Cl7 -0.00584 -0.00601 -0.00317
Cl8 -0.00027 0.00198 0.00139
Cl9 -0.00302 0.01352 0.00134
Cl10 0.00059 -0.00042 0.00057
Cl11 -0.00130 -0.00098 -0.00004
Cl12 -0.00098 0.00190 -0.00263
Cl13 0.00011 -0.00077 -0.00001
Cl14 0.07135 0.05943 -0.05102
Cl15 0.00028 -0.00015 -0.00019
Cl16 0.00011 0.00011 0.00084
Cl17 0.00092 -0.00234 -0.00143
Cl18 0.00111 0.00032 0.00021
Cl19 0.00140 0.00034 0.00020
Cl20 0.00036 0.00013 0.00036
Cl21 -0.00012 0.00032 0.00025
Cl22 0.00061 0.00142 0.00010
Cl23 0.00043 -0.00014 0.00026
Cl24 -0.00012 -0.00027 0.00190
Cl25 0.00027 -0.00065 0.00086
Cl26 0.00014 -0.00062 0.00094
Cl27 0.00015 0.00065 -0.00017
Cl28 0.00009 0.00097 0.00095
Cl29 0.00116 -0.00110 -0.00092
Cl30 0.00019 -0.00011 0.00010
Cl31 -0.00062 -0.00063 -0.00050
Cl32 -0.00052 0.00054 -0.00024
Cl33 -0.00017 -0.00017 -0.00115
Cl34 0.00061 0.00039 0.00041
Cl35 -0.00036 -0.00080 -0.00098
Cl36 -0.00119 -0.00110 -0.00023
Br1 -0.00028 -0.00096 0.00056
Br2 0.00014 -0.00031 0.00010
Br3 0.00008 -0.00608 0.00882
Br4 -0.00076 -0.00029 -0.00047
Br5 0.00167 -0.00031 0.00186
Br6 -0.00020 -0.00066 -0.00115
Br7 0.00143 0.00046 0.00066
Br8 -0.00035 -0.00036 -0.00067

Cl14 moved by -0.00103 -0.00150 0.01489
Na1 -0.00068 -0.00006 -0.00058
Na2 -0.00013 0.00022 0.00035
Al1 0.00222 -0.00206 0.00106
Al2 -0.00045 0.00128 -0.00159
Al3 -0.00070 0.00029 -0.00139
Al4 0.00086 0.00007 -0.00097
Al5 -0.00106 -0.00042 -0.00063
Al6 0.00096 -0.00005 -0.00097
Ti1 0.00119 0.00146 -0.00035
Ti2 -0.00048 0.00114 0.00001
Ti3 -0.09459 -0.05512 0.08156
Ti4 0.00090 -0.00152 0.00017
Ti5 -0.00108 -0.00064 -0.00074
Ti6 -0.00118 0.00154 0.00109
Cl1 0.00038 -0.00042 0.00025
Cl2 -0.00022 0.00017 0.00048
Cl3 -0.00006 -0.00051 0.00041
Cl4 -0.00037 -0.00076 -0.00066
Cl5 -0.00049 0.00052 0.00063
Cl6 -0.00007 -0.00022 0.00020
Cl7 -0.00307 -0.00736 -0.01305
Cl8 -0.00033 0.00197 0.00156
Cl9 -0.00794 0.00803 0.00434
Cl10 0.00075 -0.00039 0.00061
Cl11 -0.00132 -0.00087 -0.00006
Cl12 -0.00084 0.00182 -0.00218
Cl13 0.00010 -0.00083 -0.00001
Cl14 0.10191 0.06438 -0.08888
Cl15 0.00009 0.00000 0.00013
Cl16 0.00008 0.00016 0.00097
Cl17 0.00079 -0.00246 -0.00141
Cl18 0.00112 0.00031 0.00028
Cl19 0.00139 0.00030 0.00031
Cl20 0.00017 0.00033 0.00002
Cl21 -0.00015 0.00037 0.00044
Cl22 0.00003 0.00139 0.00051
Cl23 0.00045 -0.00015 0.00045
Cl24 -0.00014 -0.00028 0.00196
Cl25 0.00022 -0.00059 0.00066
Cl26 0.00023 -0.00076 0.00123
Cl27 0.00015 0.00069 -0.00015
Cl28 0.00021 0.00079 0.00088
Cl29 -0.00048 0.00074 0.00044
Cl30 0.00014 -0.00007 0.00002
Cl31 -0.00049 -0.00079 -0.00022
Cl32 -0.00047 0.00081 -0.00037
Cl33 0.00003 -0.00010 -0.00130
Cl34 0.00058 0.00044 0.00060
Cl35 -0.00043 -0.00072 -0.00101
Cl36 -0.00111 -0.00104 -0.00016
Br1 0.00051 -0.00054 0.00069
Br2 0.00019 -0.00040 -0.00005
Br3 -0.00024 -0.00824 0.01061
Br4 -0.00074 -0.00031 -0.00041
Br5 0.00234 -0.00069 0.00252
Br6 -0.00014 -0.00089 -0.00116
Br7 0.00186 0.00031 0.00326
Br8 -0.00038 -0.00027 -0.00054

Cl14 moved by 0.00103 0.00150 -0.01489
Na1 -0.00195 -0.00053 0.00213
Na2 -0.00017 0.00047 0.00068
Al1 -0.00044 -0.00018 0.00136
Al2 -0.00054 0.00154 -0.00054
Al3 -0.00030 -0.00014 0.00107
Al4 -0.00010 0.00063 -0.00119
Al5 -0.00118 -0.00059 0.00179
Al6 0.00127 0.00039 0.00141
Ti1 -0.00063 -0.00073 0.00155
Ti2 0.00036 -0.00004 -0.00050
Ti3 0.10098 0.06189 -0.08556
Ti4 -0.00168 0.00197 -0.00042
Ti5 0.00137 0.00150 0.00188
Ti6 0.00009 -0.00059 -0.00080
Cl1 0.00051 -0.00043 -0.00001
Cl2 -0.00005 -0.00005 -0.00046
Cl3 0.00040 0.00104 0.00033
Cl4 -0.00040 -0.00047 -0.00102
Cl5 -0.00038 0.00075 -0.00018
Cl6 -0.00030 -0.00021 -0.00077
Cl7 -0.00079 0.00273 0.00824
Cl8 0.00035 0.00171 0.00107
Cl9 0.00265 -0.00216 -0.00124
Cl10 0.00014 -0.00039 0.00051
Cl11 0.00030 0.00110 -0.00117
Cl12 -0.00038 0.00086 -0.00234
Cl13 0.00031 -0.00007 -0.00002
Cl14 -0.10560 -0.06585 0.08767
Cl15 0.00042 -0.00038 -0.00054
Cl16 0.00018 0.00006 0.00050
Cl17 0.00223 -0.00286 -0.00187
Cl18 0.00100 0.00031 -0.00007
Cl19 0.00151 0.00040 -0.00024
Cl20 0.00115 -0.00055 0.00152
Cl21 -0.00002 0.00016 -0.00046
Cl22 0.00071 -0.00071 -0.00025
Cl23 0.00030 -0.00063 -0.00052
Cl24 0.00005 -0.00021 0.00163
Cl25 0.00020 -0.00059 0.00104
Cl26 -0.00029 0.00013 -0.00038
Cl27 0.00025 0.00061 -0.00023
Cl28 -0.00080 0.00219 0.00141
Cl29 0.00091 -0.00086 -0.00053
Cl30 0.00042 -0.00012 0.00035
Cl31 -0.00112 0.00001 -0.00181
Cl32 -0.00108 -0.00128 0.00004
Cl33 -0.00050 -0.00017 -0.00089
Cl34 0.00074 0.00010 -0.00036
Cl35 0.00014 -0.00136 -0.00104
Cl36 -0.00138 -0.00124 -0.00041
Br1 0.00073 0.00081 -0.00051
Br2 -0.00023 0.00005 0.00086
Br3 0.00258 0.00266 -0.00463
Br4 -0.00079 -0.00025 -0.00057
Br5 -0.00065 -0.00023 -0.00167
Br6 0.00021 -0.00022 -0.00076
Br7 -0.00052 0.00062 -0.00199
Br8 -0.00016 -0.00060 -0.00119

Cl15 moved by 0.01500 -0.00001 0.00001
Na1 -0.00132 -0.00038 0.00104
Na2 -0.00015 0.00039 0.00072
Al1 0.00075 -0.00113 0.00194
Al2 -0.00074 0.00180 -0.00027
Al3 0.00042 -0.00024 0.00044
Al4 0.00039 0.00029 -0.00047
Al5 -0.00135 -0.00145 0.00161
Al6 0.00126 0.00023 0.00046
Ti1 0.00031 0.00109 0.00033
Ti2 -0.00058 0.00087 -0.00028
Ti3 0.00079 0.00261 -0.00079
Ti4 0.03990 -0.03154 -0.05789
Ti5 -0.00048 -0.00097 -0.00011
Ti6 -0.00090 0.00011 0.00028
Cl1 0.00058 -0.00048 -0.00001
Cl2 -0.00014 -0.00001 -0.00005
Cl3 0.00003 -0.00018 0.00039
Cl4 -0.00052 -0.00067 -0.00103
Cl5 -0.00035 0.00089 -0.00017
Cl6 -0.00022 -0.00021 -0.00042
Cl7 -0.00192 -0.00257 -0.00271
Cl8 -0.00003 0.00179 0.00112
Cl9 -0.00250 0.00277 0.00147
Cl10 0.00186 0.00023 0.00056
Cl11 -0.00054 0.00011 -0.00058
Cl12 -0.00065 0.00138 -0.00251
Cl13 0.00015 -0.00070 0.00001
Cl14 0.00045 0.00045 -0.00128
Cl15 -0.04100 0.03380 0.06139
Cl16 0.00040 -0.00014 0.00027
Cl17 0.00155 -0.00276 -0.00189
Cl18 0.00088 0.00056 -0.00010
Cl19 0.00160 0.00045 -0.00009
Cl20 -0.00351 0.00487 -0.00111
Cl21 0.00018 0.00037 0.00037
Cl22 -0.00302 -0.00438 0.00313
Cl23 0.00033 -0.00041 -0.00010
Cl24 0.00004 -0.00014 0.00146
Cl25 0.00016 -0.00049 0.00064
Cl26 -0.00020 -0.00016 0.00019
Cl27 0.00015 0.00059 -0.00037
Cl28 -0.00035 0.00157 0.00120
Cl29 0.00407 -0.00316 -0.00597
Cl30 0.00017 0.00003 -0.00009
Cl31 -0.00079 -0.00040 -0.00100
Cl32 0.00076 0.00200 -0.00014
Cl33 0.00011 -0.00004 -0.00124
Cl34 0.00057 0.00080 -0.00010
Cl35 -0.00013 -0.00108 -0.00114
Cl36 -0.00134 -0.00132 -0.00039
Br1 0.00072 -0.00006 0.00038
Br2 0.00130 -0.00079 0.00053
Br3 0.00110 -0.00280 0.00287
Br4 0.00006 -0.00071 -0.00038
Br5 0.00063 -0.00025 0.00095
Br6 0.00013 -0.00045 -0.00086
Br7 0.00120 0.00056 0.00057
Br8 -0.00024 -0.00055 -0.00089

Cl15 moved by -0.01500 0.00001 -0.00001
Na1 -0.00130 -0.00021 0.00051
Na2 -0.00015 0.00030 0.00031
Al1 0.00105 -0.00116 0.00052
Al2 -0.00025 0.00101 -0.00187
Al3 -0.00144 0.00040 -0.00072
Al4 0.00036 0.00043 -0.00170
Al5 -0.00089 0.00045 -0.00044
Al6 0.00097 0.00010 0.00001
Ti1 0.00022 -0.00038 0.00088
Ti2 0.00050 0.00023 -0.00021
Ti3 0.00155 0.00190 -0.00202
Ti4 -0.04129 0.03169 0.05707
Ti5 0.00081 0.00185 0.00124
Ti6 -0.00018 0.00084 0.00000
Cl1 0.00031 -0.00036 0.00025
Cl2 -0.00012 0.00013 0.00007
Cl3 0.00031 0.00071 0.00035
Cl4 -0.00024 -0.00057 -0.00065
Cl5 -0.00052 0.00039 0.00061
Cl6 -0.00015 -0.00022 -0.00015
Cl7 -0.00191 -0.00210 -0.00222
Cl8 0.00004 0.00189 0.00151
Cl9 -0.00281 0.00311 0.00164
Cl10 -0.00097 -0.00099 0.00056
Cl11 -0.00047 0.00016 -0.00066
Cl12 -0.00057 0.00132 -0.00203
Cl13 0.00026 -0.00021 -0.00004
Cl14 0.00002 0.00049 -0.00098
Cl15 0.04211 -0.03383 -0.06112
Cl16 -0.00014 0.00036 0.00120
Cl17 0.00146 -0.00255 -0.00139
Cl18 0.00126 0.00005 0.00031
Cl19 0.00129 0.00026 0.00016
Cl20 0.00486 -0.00509 0.00271
Cl21 -0.00033 0.00016 -0.00040
Cl22 0.00379 0.00507 -0.00285
Cl23 0.00042 -0.00036 0.00002
Cl24 -0.00013 -0.00035 0.00212
Cl25 0.00026 -0.00069 0.00107
Cl26 0.00014 -0.00046 0.00066
Cl27 0.00024 0.00070 -0.00001
Cl28 -0.00025 0.00142 0.00108
Cl29 -0.00356 0.00293 0.00568
Cl30 0.00038 -0.00022 0.00046
Cl31 -0.00082 -0.00036 -0.00104
Cl32 -0.00237 -0.00255 -0.00019
Cl33 -0.00059 -0.00023 -0.00094
Cl34 0.00075 -0.00027 0.00032
Cl35 -0.00016 -0.00100 -0.00091
Cl36 -0.00115 -0.00096 -0.00018
Br1 0.00052 0.00034 -0.00020
Br2 -0.00140 0.00047 0.00026
Br3 0.00114 -0.00292 0.00326
Br4 -0.00163 0.00017 -0.00060
Br5 0.00104 -0.00066 -0.00012
Br6 -0.00005 -0.00065 -0.00106
Br7 0.00009 0.00037 0.00055
Br8 -0.00030 -0.00033 -0.00085

Cl15 moved by -0.00061 0.01499 0.00000
Na1 -0.00131 -0.00013 0.00041
Na2 -0.00016 0.00024 0.00023
Al1 0.00107 -0.00113 0.00029
Al2 -0.00025 0.00084 -0.00205
Al3 -0.00156 0.00044 -0.00125
Al4 0.00035 0.00038 -0.00187
Al5 -0.00094 0.00133 -0.00039
Al6 0.00095 -0.00005 -0.00008
Ti1 -0.00016 -0.00191 0.00092
Ti2 -0.00063 0.00016 0.00080
Ti3 0.00145 0.00171 -0.00241
Ti4 -0.03331 0.06290 0.07998
Ti5 0.00060 0.00076 0.00138
Ti6 -0.00035 0.00091 0.00011
Cl1 0.00029 -0.00032 0.00029
Cl2 -0.00014 0.00019 0.00011
Cl3 0.00065 0.00317 -0.00027
Cl4 -0.00028 -0.00055 -0.00063
Cl5 -0.00053 0.00029 0.00066
Cl6 -0.00015 -0.00019 -0.00011
Cl7 -0.00183 -0.00195 -0.00214
Cl8 0.00005 0.00190 0.00157
Cl9 -0.00289 0.00320 0.00171
Cl10 0.00188 -0.00006 0.00047
Cl11 -0.00024 0.00017 -0.00068
Cl12 -0.00055 0.00131 -0.00194
Cl13 0.00039 0.00012 -0.00006
Cl14 0.00000 0.00042 -0.00096
Cl15 0.03530 -0.06459 -0.08457
Cl16 -0.00015 0.00091 0.00156
Cl17 0.00146 -0.00255 -0.00132
Cl18 0.00125 -0.00015 0.00041
Cl19 0.00128 0.00009 0.00026
Cl20 0.00595 -0.00743 0.00363
Cl21 0.00019 -0.00004 0.00004
Cl22 -0.00039 0.00622 0.00464
Cl23 0.00043 -0.00031 0.00002
Cl24 -0.00014 -0.00036 0.00219
Cl25 0.00026 -0.00070 0.00108
Cl26 0.00020 -0.00055 0.00084
Cl27 0.00027 0.00074 0.00007
Cl28 -0.00017 0.00132 0.00102
Cl29 -0.00698 -0.00133 -0.00117
Cl30 0.00041 -0.00025 0.00054
Cl31 -0.00096 -0.00020 -0.00137
Cl32 -0.00013 -0.00012 -0.00031
Cl33 -0.00055 -0.00024 -0.00091
Cl34 0.00087 0.00056 -0.00059
Cl35 -0.00018 -0.00096 -0.00087
Cl36 -0.00111 -0.00084 -0.00012
Br1 0.00040 0.00060 -0.00054
Br2 -0.00054 -0.00020 -0.00042
Br3 0.00119 -0.00298 0.00340
Br4 -0.00133 0.00014 -0.00079
Br5 0.00101 -0.00049 0.00015
Br6 -0.00005 -0.00066 -0.00106
Br7 0.00028 0.00040 0.00056
Br8 -0.00041 -0.00017 -0.00057

Cl15 moved by 0.00061 -0.01499 0.00000
Na1 -0.00131 -0.00046 0.00114
Na2 -0.00014 0.00045 0.00079
Al1 0.00073 -0.00115 0.00218
Al2 -0.00074 0.00196 -0.00009
Al3 0.00055 -0.00026 0.00095
Al4 0.00041 0.00033 -0.00029
Al5 -0.00130 -0.00232 0.00162
Al6 0.00128 0.00037 0.00055
Ti1 0.00068 0.00259 0.00028
Ti2 0.00051 0.00093 -0.00128
Ti3 0.00088 0.00279 -0.00040
Ti4 0.03347 -0.06256 -0.08259
Ti5 -0.00028 0.00005 -0.00026
Ti6 -0.00074 0.00004 0.00018
Cl1 0.00060 -0.00053 -0.00004
Cl2 -0.00013 -0.00008 -0.00010
Cl3 -0.00030 -0.00253 0.00097
Cl4 -0.00049 -0.00069 -0.00105
Cl5 -0.00034 0.00100 -0.00024
Cl6 -0.00022 -0.00024 -0.00047
Cl7 -0.00200 -0.00273 -0.00279
Cl8 -0.00004 0.00178 0.00106
Cl9 -0.00242 0.00268 0.00140
Cl10 -0.00096 -0.00071 0.00065
Cl11 -0.00075 0.00010 -0.00057
Cl12 -0.00067 0.00139 -0.00260
Cl13 0.00003 -0.00101 0.00003
Cl14 0.00048 0.00052 -0.00131
Cl15 -0.03567 0.06431 0.08663
Cl16 0.00040 -0.00065 -0.00006
Cl17 0.00155 -0.00277 -0.00196
Cl18 0.00087 0.00076 -0.00020
Cl19 0.00162 0.00061 -0.00020
Cl20 -0.00469 0.00723 -0.00205
Cl21 -0.00036 0.00056 -0.00008
Cl22 0.00119 -0.00568 -0.00458
Cl23 0.00032 -0.00045 -0.00010
Cl24 0.00005 -0.00013 0.00140
Cl25 0.00016 -0.00048 0.00063
Cl26 -0.00026 -0.00008 0.00001
Cl27 0.00012 0.00055 -0.00044
Cl28 -0.00042 0.00167 0.00127
Cl29 0.00739 0.00121 0.00112
Cl30 0.00014 0.00006 -0.00017
Cl31 -0.00066 -0.00056 -0.00068
Cl32 -0.00142 -0.00034 -0.00002
Cl33 0.00008 -0.00004 -0.00128
Cl34 0.00046 -0.00006 0.00081
Cl35 -0.00012 -0.00112 -0.00118
Cl36 -0.00138 -0.00143 -0.00044
Br1 0.00084 -0.00032 0.00072
Br2 0.00049 -0.00015 0.00121
Br3 0.00105 -0.00274 0.00273
Br4 -0.00021 -0.00070 -0.00019
Br5 0.00065 -0.00040 0.00071
Br6 0.00012 -0.00044 -0.00086
Br7 0.00103 0.00053 0.00056
Br8 -0.00013 -0.00070 -0.00115

Cl15 moved by -0.00103 -0.00150 0.01489
Na1 -0.00134 -0.00001 0.00001
Na2 -0.00018 0.00019 -0.00004
Al1 0.00138 -0.00114 -0.00075
Al2 0.00012 0.00050 -0.00292
Al3 -0.00200 0.00000 -0.00268
Al4 0.00033 0.00047 -0.00271
Al5 -0.00032 0.00141 -0.00240
Al6 0.00075 0.00015 -0.00031
Ti1 0.00023 -0.00133 0.00147
Ti2 0.00016 -0.00013 0.00249
Ti3 0.00160 0.00129 -0.00307
Ti4 -0.05496 0.07137 0.15167
Ti5 0.00081 0.00206 0.00228
Ti6 0.00011 0.00137 -0.00048
Cl1 0.00012 -0.00027 0.00043
Cl2 -0.00010 0.00020 0.00012
Cl3 0.00051 0.00063 0.00076
Cl4 -0.00017 -0.00029 -0.00042
Cl5 -0.00067 -0.00003 0.00139
Cl6 -0.00008 -0.00026 0.00009
Cl7 -0.00176 -0.00168 -0.00188
Cl8 0.00008 0.00195 0.00184
Cl9 -0.00305 0.00337 0.00179
Cl10 0.00081 -0.00065 0.00040
Cl11 -0.00050 0.00021 -0.00071
Cl12 -0.00050 0.00127 -0.00161
Cl13 0.00035 0.00026 -0.00010
Cl14 -0.00016 0.00044 -0.00084
Cl15 0.05884 -0.07617 -0.15915
Cl16 -0.00044 0.00093 0.00199
Cl17 0.00140 -0.00238 -0.00095
Cl18 0.00141 -0.00023 0.00177
Cl19 0.00101 0.00011 0.00043
Cl20 0.00285 -0.00263 0.01101
Cl21 0.00112 -0.00013 0.00118
Cl22 0.00556 0.01134 -0.00351
Cl23 0.00048 -0.00042 0.00009
Cl24 -0.00025 -0.00052 0.00260
Cl25 0.00035 -0.00087 0.00146
Cl26 0.00034 -0.00068 0.00135
Cl27 0.00034 0.00082 0.00031
Cl28 -0.00020 0.00132 0.00100
Cl29 -0.01173 -0.00138 -0.00193
Cl30 0.00054 -0.00039 0.00089
Cl31 -0.00098 -0.00017 -0.00146
Cl32 -0.00135 -0.00196 -0.00039
Cl33 -0.00095 -0.00038 -0.00066
Cl34 0.00055 -0.00184 0.00170
Cl35 -0.00019 -0.00092 -0.00070
Cl36 -0.00104 -0.00073 -0.00003
Br1 0.00038 0.00063 -0.00061
Br2 0.00028 -0.00105 -0.00044
Br3 0.00124 -0.00308 0.00365
Br4 -0.00202 0.00069 -0.00147
Br5 0.00136 -0.00075 -0.00054
Br6 -0.00015 -0.00076 -0.00113
Br7 -0.00002 0.00049 0.00055
Br8 -0.00025 -0.00025 -0.00093

Cl15 moved by 0.00103 0.00150 -0.01489
Na1 -0.00128 -0.00058 0.00154
Na2 -0.00012 0.00050 0.00107
Al1 0.00043 -0.00114 0.00321
Al2 -0.00111 0.00231 0.00079
Al3 0.00097 0.00014 0.00236
Al4 0.00043 0.00024 0.00054
Al5 -0.00190 -0.00240 0.00355
Al6 0.00148 0.00019 0.00078
Ti1 0.00032 0.00212 -0.00026
Ti2 -0.00025 0.00124 -0.00290
Ti3 0.00072 0.00322 0.00026
Ti4 0.05771 -0.07610 -0.15899
Ti5 -0.00049 -0.00122 -0.00115
Ti6 -0.00120 -0.00041 0.00074
Cl1 0.00077 -0.00058 -0.00019
Cl2 -0.00017 -0.00009 -0.00011
Cl3 -0.00019 -0.00015 -0.00002
Cl4 -0.00059 -0.00094 -0.00126
Cl5 -0.00021 0.00130 -0.00094
Cl6 -0.00028 -0.00018 -0.00066
Cl7 -0.00207 -0.00300 -0.00305
Cl8 -0.00007 0.00172 0.00079
Cl9 -0.00226 0.00250 0.00132
Cl10 0.00005 -0.00014 0.00072
Cl11 -0.00052 0.00006 -0.00054
Cl12 -0.00072 0.00144 -0.00292
Cl13 0.00006 -0.00117 0.00007
Cl14 0.00064 0.00050 -0.00143
Cl15 -0.06187 0.08107 0.16572
Cl16 0.00069 -0.00070 -0.00051
Cl17 0.00161 -0.00293 -0.00233
Cl18 0.00073 0.00084 -0.00148
Cl19 0.00187 0.00060 -0.00036
Cl20 -0.00153 0.00239 -0.00971
Cl21 -0.00126 0.00066 -0.00120
Cl22 -0.00493 -0.01079 0.00389
Cl23 0.00027 -0.00036 -0.00017
Cl24 0.00016 0.00002 0.00099
Cl25 0.00007 -0.00031 0.00025
Cl26 -0.00039 0.00006 -0.00050
Cl27 0.00005 0.00048 -0.00068
Cl28 -0.00040 0.00166 0.00129
Cl29 0.01229 0.00132 0.00193
Cl30 0.00001 0.00020 -0.00051
Cl31 -0.00063 -0.00059 -0.00058
Cl32 -0.00018 0.00150 0.00006
Cl33 0.00047 0.00010 -0.00152
Cl34 0.00077 0.00231 -0.00145
Cl35 -0.00010 -0.00116 -0.00134
Cl36 -0.00145 -0.00155 -0.00053
Br1 0.00086 -0.00036 0.00080
Br2 -0.00029 0.00067 0.00122
Br3 0.00100 -0.00264 0.00249
Br4 0.00046 -0.00123 0.00046
Br5 0.00031 -0.00015 0.00138
Br6 0.00022 -0.00034 -0.00078
Br7 0.00133 0.00044 0.00056
Br8 -0.00028 -0.00063 -0.00082

Cl16 moved by 0.01500 -0.00001 0.00001
Na1 -0.00147 -0.00015 0.00075
Na2 -0.00147 -0.00060 0.00108
Al1 0.00142 -0.00077 0.00152
Al2 0.04362 -0.03887 -0.06718
Al3 -0.00041 0.00169 -0.00022
Al4 0.00100 -0.00010 -0.00032
Al5 -0.00069 0.00002 0.00047
Al6 0.00152 -0.00106 -0.00145
Ti1 -0.00004 -0.00063 0.00128
Ti2 -0.00066 0.00070 -0.00148
Ti3 0.00100 0.00235 -0.00125
Ti4 -0.00072 0.00054 0.00062
Ti5 -0.00015 0.00058 0.00020
Ti6 -0.00071 0.00042 0.00029
Cl1 0.01001 -0.00531 -0.00798
Cl2 0.00289 0.00262 0.00099
Cl3 0.00033 0.00078 0.00007
Cl4 0.00336 -0.00297 0.00153
Cl5 -0.00059 0.00045 0.00040
Cl6 0.00006 -0.00028 0.00004
Cl7 -0.00192 -0.00237 -0.00250
Cl8 -0.00024 0.00154 0.00105
Cl9 -0.00256 0.00285 0.00150
Cl10 0.00174 -0.00054 0.00033
Cl11 -0.00029 0.00015 -0.00063
Cl12 -0.00070 0.00131 -0.00234
Cl13 0.00064 -0.00014 0.00021
Cl14 0.00030 0.00050 -0.00118
Cl15 0.00053 -0.00046 -0.00079
Cl16 -0.05878 0.04378 0.07165
Cl17 0.00149 -0.00280 -0.00175
Cl18 0.00089 -0.00008 0.00007
Cl19 0.00126 0.00030 0.00009
Cl20 0.00057 -0.00002 0.00058
Cl21 0.00005 0.00007 -0.00020
Cl22 0.00034 0.00017 0.00011
Cl23 0.00024 -0.00035 0.00012
Cl24 -0.00268 -0.00071 0.00124
Cl25 0.00022 -0.00054 0.00077
Cl26 0.00005 -0.00067 0.00071
Cl27 0.00018 0.00096 -0.00037
Cl28 -0.00026 0.00148 0.00113
Cl29 0.00046 -0.00005 -0.00005
Cl30 0.00014 -0.00001 0.00007
Cl31 -0.00064 -0.00049 -0.00072
Cl32 -0.00078 -0.00027 -0.00016
Cl33 -0.00014 -0.00010 -0.00115
Cl34 0.00061 0.00019 0.00014
Cl35 -0.00038 -0.00081 -0.00141
Cl36 -0.00382 0.00005 0.00029
Br1 0.00053 0.00030 -0.00017
Br2 -0.00019 -0.00002 0.00070
Br3 0.00114 -0.00287 0.00306
Br4 0.00250 0.00101 0.00090
Br5 0.00080 -0.00041 0.00048
Br6 0.00007 -0.00055 -0.00097
Br7 0.00085 0.00046 0.00056
Br8 -0.00048 -0.00026 -0.00081

Cl16 moved by -0.01500 0.00001 -0.00001
Na1 -0.00115 -0.00044 0.00080
Na2 0.00117 0.00129 -0.00006
Al1 0.00038 -0.00151 0.00095
Al2 -0.04403 0.04248 0.06634
Al3 -0.00057 -0.00151 -0.00009
Al4 -0.00029 0.00080 -0.00182
Al5 -0.00155 -0.00103 0.00071
Al6 0.00078 0.00138 0.00189
Ti1 0.00057 0.00132 -0.00007
Ti2 0.00050 0.00038 0.00097
Ti3 0.00133 0.00216 -0.00155
Ti4 -0.00006 -0.00006 -0.00087
Ti5 0.00048 0.00027 0.00093
Ti6 -0.00038 0.00053 0.00000
Cl1 -0.00928 0.00458 0.00837
Cl2 -0.00307 -0.00241 -0.00095
Cl3 0.00001 -0.00024 0.00067
Cl4 -0.00400 0.00166 -0.00311
Cl5 -0.00028 0.00083 0.00004
Cl6 -0.00044 -0.00015 -0.00061
Cl7 -0.00191 -0.00231 -0.00244
Cl8 0.00025 0.00214 0.00157
Cl9 -0.00275 0.00302 0.00161
Cl10 -0.00081 -0.00025 0.00077
Cl11 -0.00072 0.00012 -0.00062
Cl12 -0.00052 0.00139 -0.00219
Cl13 -0.00024 -0.00075 -0.00025
Cl14 0.00017 0.00044 -0.00109
Cl15 -0.00001 0.00007 0.00036
Cl16 0.05848 -0.04432 -0.07154
Cl17 0.00152 -0.00251 -0.00153
Cl18 0.00123 0.00071 0.00015
Cl19 0.00163 0.00041 -0.00002
Cl20 0.00075 -0.00022 0.00097
Cl21 -0.00022 0.00047 0.00017
Cl22 0.00041 0.00047 0.00014
Cl23 0.00050 -0.00043 -0.00019
Cl24 0.00263 0.00022 0.00224
Cl25 0.00021 -0.00064 0.00093
Cl26 -0.00011 0.00004 0.00015
Cl27 0.00022 0.00034 0.00000
Cl28 -0.00034 0.00151 0.00116
Cl29 -0.00002 -0.00007 -0.00003
Cl30 0.00041 -0.00018 0.00030
Cl31 -0.00097 -0.00027 -0.00132
Cl32 -0.00077 -0.00021 -0.00017
Cl33 -0.00033 -0.00018 -0.00104
Cl34 0.00071 0.00034 0.00009
Cl35 0.00010 -0.00127 -0.00063
Cl36 0.00131 -0.00240 -0.00090
Br1 0.00071 -0.00002 0.00035
Br2 0.00015 -0.00033 0.00011
Br3 0.00110 -0.00285 0.00306
Br4 -0.00412 -0.00165 -0.00189
Br5 0.00087 -0.00049 0.00036
Br6 0.00001 -0.00055 -0.00095
Br7 0.00045 0.00047 0.00056
Br8 -0.00006 -0.00062 -0.00090

Cl16 moved by -0.00061 0.01499 0.00000
Na1 -0.00133 -0.00081 0.00067
Na2 0.00042 0.00146 0.00026
Al1 0.00082 -0.00202 0.00056
Al2 -0.04391 0.06444 0.08534
Al3 0.00038 -0.00134 0.00038
Al4 0.00048 0.00118 -0.00110
Al5 -0.00157 -0.00288 0.00068
Al6 -0.00454 -0.00022 0.00041
Ti1 -0.00002 0.00344 0.00094
Ti2 0.00010 0.00244 -0.00176
Ti3 0.00116 0.00196 -0.00186
Ti4 -0.00022 -0.00050 -0.00097
Ti5 0.00017 -0.00033 0.00129
Ti6 -0.00048 0.00071 -0.00023
Cl1 -0.00491 -0.00140 0.00420
Cl2 0.00230 0.00063 -0.00063
Cl3 -0.00026 -0.00105 0.00087
Cl4 -0.00277 0.00014 -0.00242
Cl5 -0.00040 0.00133 -0.00022
Cl6 0.00052 -0.00063 0.00026
Cl7 -0.00179 -0.00215 -0.00229
Cl8 0.00003 0.00223 0.00163
Cl9 -0.00278 0.00309 0.00166
Cl10 -0.00001 -0.00046 0.00066
Cl11 -0.00036 0.00006 -0.00054
Cl12 -0.00062 0.00151 -0.00205
Cl13 -0.00011 -0.00158 -0.00014
Cl14 0.00019 0.00047 -0.00109
Cl15 0.00000 0.00057 0.00068
Cl16 0.04721 -0.07652 -0.09275
Cl17 0.00141 -0.00236 -0.00148
Cl18 0.00124 0.00216 -0.00010
Cl19 0.00158 0.00068 -0.00007
Cl20 0.00074 -0.00020 0.00098
Cl21 -0.00018 0.00064 0.00006
Cl22 0.00050 0.00077 0.00014
Cl23 0.00128 0.00059 -0.00002
Cl24 -0.00040 -0.00247 0.00076
Cl25 0.00025 -0.00070 0.00103
Cl26 -0.00027 0.00013 0.00002
Cl27 0.00005 0.00018 -0.00034
Cl28 -0.00031 0.00149 0.00119
Cl29 0.00008 -0.00004 -0.00003
Cl30 0.00028 -0.00028 0.00034
Cl31 -0.00099 -0.00008 -0.00159
Cl32 -0.00063 0.00022 -0.00018
Cl33 -0.00034 -0.00022 -0.00097
Cl34 0.00059 0.00086 0.00025
Cl35 0.00004 -0.00141 -0.00084
Cl36 0.00208 0.00882 0.00725
Br1 0.00066 0.00000 0.00009
Br2 -0.00020 0.00004 0.00085
Br3 0.00114 -0.00291 0.00319
Br4 0.00180 0.00008 0.00081
Br5 0.00090 -0.00052 0.00030
Br6 0.00003 -0.00058 -0.00094
Br7 0.00065 0.00046 0.00056
Br8 0.00036 0.00087 -0.00381

Cl16 moved by 0.00061 -0.01499 0.00000
Na1 -0.00129 0.00022 0.00088
Na2 -0.00073 -0.00078 0.00077
Al1 0.00099 -0.00025 0.00190
Al2 0.04152 -0.06137 -0.08449
Al3 -0.00139 0.00150 -0.00070
Al4 0.00024 -0.00050 -0.00104
Al5 -0.00065 0.00188 0.00051
Al6 0.00675 0.00059 0.00008
Ti1 0.00055 -0.00273 0.00023
Ti2 -0.00023 -0.00137 0.00128
Ti3 0.00116 0.00255 -0.00094
Ti4 -0.00056 0.00098 0.00073
Ti5 0.00015 0.00120 -0.00017
Ti6 -0.00061 0.00024 0.00052
Cl1 0.00581 0.00050 -0.00396
Cl2 -0.00254 -0.00052 0.00063
Cl3 0.00061 0.00160 -0.00012
Cl4 0.00204 -0.00136 0.00077
Cl5 -0.00048 -0.00005 0.00067
Cl6 -0.00088 0.00019 -0.00083
Cl7 -0.00204 -0.00253 -0.00264
Cl8 -0.00002 0.00144 0.00099
Cl9 -0.00253 0.00279 0.00145
Cl10 0.00092 -0.00031 0.00045
Cl11 -0.00065 0.00021 -0.00071
Cl12 -0.00061 0.00120 -0.00248
Cl13 0.00054 0.00070 0.00011
Cl14 0.00028 0.00047 -0.00118
Cl15 0.00052 -0.00099 -0.00113
Cl16 -0.04560 0.07632 0.09121
Cl17 0.00159 -0.00295 -0.00180
Cl18 0.00089 -0.00161 0.00034
Cl19 0.00130 0.00003 0.00014
Cl20 0.00058 -0.00003 0.00057
Cl21 0.00001 -0.00011 -0.00010
Cl22 0.00025 -0.00012 0.00011
Cl23 -0.00053 -0.00137 -0.00006
Cl24 0.00034 0.00199 0.00271
Cl25 0.00017 -0.00048 0.00067
Cl26 0.00021 -0.00076 0.00083
Cl27 0.00035 0.00112 -0.00003
Cl28 -0.00029 0.00150 0.00110
Cl29 0.00036 -0.00009 -0.00005
Cl30 0.00027 0.00010 0.00002
Cl31 -0.00062 -0.00069 -0.00044
Cl32 -0.00091 -0.00070 -0.00015
Cl33 -0.00012 -0.00005 -0.00122
Cl34 0.00073 -0.00033 -0.00003
Cl35 -0.00032 -0.00067 -0.00121
Cl36 -0.00454 -0.01091 -0.00764
Br1 0.00059 0.00028 0.00009
Br2 0.00016 -0.00040 -0.00004
Br3 0.00110 -0.00281 0.00294
Br4 -0.00338 -0.00065 -0.00181
Br5 0.00077 -0.00038 0.00054
Br6 0.00005 -0.00052 -0.00097
Br7 0.00066 0.00047 0.00056
Br8 -0.00091 -0.00167 0.00203

Cl16 moved by -0.00103 -0.00150 0.01489
Na1 -0.00125 -0.00048 0.00076
Na2 0.00062 0.00090 0.00040
Al1 0.00072 -0.00170 0.00069
Al2 -0.06819 0.08292 0.14321
Al3 -0.00031 -0.00003 0.00122
Al4 0.00622 0.00366 -0.00487
Al5 -0.00108 -0.00093 0.00134
Al6 -0.00231 -0.00004 0.00242
Ti1 0.00095 0.00109 -0.00183
Ti2 0.00037 -0.00021 -0.00040
Ti3 0.00135 0.00200 -0.00242
Ti4 0.00009 -0.00033 -0.00175
Ti5 0.00031 0.00016 0.00123
Ti6 -0.00064 0.00083 -0.00170
Cl1 -0.00533 0.00273 0.00153
Cl2 -0.00005 -0.00078 -0.00179
Cl3 0.00001 -0.00051 0.00179
Cl4 0.00121 -0.00193 -0.00067
Cl5 -0.00044 0.00091 -0.00002
Cl6 0.00017 -0.00002 -0.00063
Cl7 -0.00174 -0.00210 -0.00219
Cl8 0.00008 0.00217 0.00157
Cl9 -0.00291 0.00321 0.00177
Cl10 -0.00069 -0.00036 0.00069
Cl11 -0.00099 0.00010 -0.00055
Cl12 -0.00057 0.00147 -0.00205
Cl13 0.00084 -0.00036 0.00018
Cl14 0.00002 0.00035 -0.00092
Cl15 -0.00020 0.00053 0.00103
Cl16 0.07290 -0.08674 -0.16532
Cl17 0.00145 -0.00249 -0.00149
Cl18 0.00115 0.00000 0.00032
Cl19 0.00150 0.00044 -0.00017
Cl20 0.00089 -0.00039 0.00135
Cl21 -0.00002 0.00031 -0.00044
Cl22 0.00043 0.00058 0.00016
Cl23 0.00092 0.00006 -0.00026
Cl24 -0.00434 -0.00143 0.01913
Cl25 0.00047 -0.00107 0.00184
Cl26 -0.00013 -0.00024 0.00012
Cl27 -0.00083 -0.00020 -0.00032
Cl28 -0.00039 0.00153 0.00131
Cl29 -0.00013 -0.00005 -0.00001
Cl30 0.00001 -0.00131 0.00189
Cl31 -0.00098 -0.00017 -0.00151
Cl32 -0.00072 -0.00007 -0.00019
Cl33 -0.00058 -0.00034 -0.00074
Cl34 0.00070 0.00035 -0.00023
Cl35 -0.00133 -0.00074 -0.00027
Cl36 0.00042 0.00426 0.00087
Br1 0.00099 -0.00038 0.00113
Br2 -0.00020 0.00008 0.00090
Br3 0.00119 -0.00299 0.00335
Br4 -0.00074 -0.00006 -0.00118
Br5 0.00090 -0.00056 0.00031
Br6 0.00021 -0.00029 -0.00068
Br7 0.00055 0.00048 0.00056
Br8 -0.00051 -0.00185 0.00143

Cl16 moved by 0.00103 0.00150 -0.01489
Na1 -0.00137 -0.00011 0.00079
Na2 -0.00092 -0.00021 0.00064
Al1 0.00108 -0.00059 0.00179
Al2 0.06319 -0.07463 -0.13918
Al3 -0.00067 0.00014 -0.00153
Al4 -0.00540 -0.00292 0.00271
Al5 -0.00117 -0.00011 -0.00016
Al6 0.00457 0.00039 -0.00194
Ti1 -0.00042 -0.00039 0.00304
Ti2 -0.00049 0.00133 -0.00013
Ti3 0.00098 0.00251 -0.00037
Ti4 -0.00087 0.00080 0.00151
Ti5 0.00001 0.00070 -0.00012
Ti6 -0.00046 0.00012 0.00199
Cl1 0.00623 -0.00356 -0.00134
Cl2 -0.00025 0.00087 0.00181
Cl3 0.00033 0.00107 -0.00111
Cl4 -0.00196 0.00071 -0.00102
Cl5 -0.00043 0.00038 0.00045
Cl6 -0.00054 -0.00041 0.00005
Cl7 -0.00209 -0.00258 -0.00274
Cl8 -0.00007 0.00150 0.00105
Cl9 -0.00240 0.00267 0.00134
Cl10 0.00162 -0.00043 0.00043
Cl11 -0.00001 0.00017 -0.00070
Cl12 -0.00066 0.00124 -0.00249
Cl13 -0.00044 -0.00054 -0.00021
Cl14 0.00046 0.00059 -0.00134
Cl15 0.00072 -0.00093 -0.00147
Cl16 -0.06863 0.08142 0.16042
Cl17 0.00156 -0.00282 -0.00180
Cl18 0.00098 0.00062 -0.00010
Cl19 0.00140 0.00027 0.00023
Cl20 0.00043 0.00015 0.00020
Cl21 -0.00015 0.00023 0.00042
Cl22 0.00032 0.00006 0.00009
Cl23 -0.00017 -0.00084 0.00018
Cl24 0.00419 0.00095 -0.01509
Cl25 -0.00005 -0.00011 -0.00014
Cl26 0.00006 -0.00037 0.00072
Cl27 0.00121 0.00150 -0.00006
Cl28 -0.00020 0.00145 0.00098
Cl29 0.00057 -0.00007 -0.00008
Cl30 0.00054 0.00111 -0.00151
Cl31 -0.00062 -0.00060 -0.00052
Cl32 -0.00083 -0.00041 -0.00014
Cl33 0.00011 0.00006 -0.00145
Cl34 0.00062 0.00019 0.00046
Cl35 0.00103 -0.00134 -0.00178
Cl36 -0.00292 -0.00655 -0.00148
Br1 0.00025 0.00066 -0.00096
Br2 0.00016 -0.00043 -0.00009
Br3 0.00104 -0.00273 0.00278
Br4 -0.00075 -0.00051 0.00024
Br5 0.00076 -0.00034 0.00054
Br6 -0.00014 -0.00082 -0.00124
Br7 0.00076 0.00045 0.00056
Br8 -0.00004 0.00103 -0.00319

Cl17 moved by 0.01500 -0.00001 0.00001
Na1 0.00221 0.00055 0.00354
Na2 -0.00015 0.00055 0.00041
Al1 0.05823 -0.06781 -0.02957
Al2 -0.00021 0.00191 -0.00103
Al3 -0.00147 0.00004 -0.00094
Al4 0.00072 0.00113 -0.00114
Al5 0.00246 -0.00382 0.00532
Al6 0.00072 0.00044 0.00034
Ti1 -0.00006 0.00066 0.00047
Ti2 -0.00015 0.00068 0.00005
Ti3 -0.00034 -0.00029 0.00088
Ti4 -0.00063 -0.00001 0.00004
Ti5 0.00013 0.00032 0.00098
Ti6 -0.00142 0.00147 0.00041
Cl1 0.00034 -0.00048 0.00015
Cl2 -0.00006 -0.00003 -0.00008
Cl3 0.00012 0.00009 0.00036
Cl4 -0.00026 -0.00065 -0.00071
Cl5 0.00786 0.00037 -0.01231
Cl6 -0.00007 -0.00034 -0.00019
Cl7 -0.00109 -0.00195 -0.00375
Cl8 -0.00416 0.00344 0.00245
Cl9 -0.00254 0.00412 0.00133
Cl10 0.00051 -0.00039 0.00055
Cl11 -0.00027 0.00014 -0.00064
Cl12 0.00410 -0.00789 -0.00170
Cl13 0.00018 -0.00053 -0.00003
Cl14 0.00099 0.00107 -0.00174
Cl15 0.00030 -0.00024 -0.00032
Cl16 0.00012 0.00002 0.00067
Cl17 -0.07557 0.07451 0.03528
Cl18 0.00153 0.00112 -0.00009
Cl19 -0.00049 0.00066 0.00030
Cl20 0.00087 0.00019 0.00133
Cl21 0.00004 0.00032 0.00009
Cl22 0.00040 0.00051 0.00011
Cl23 0.00083 -0.00038 0.00001
Cl24 -0.00020 -0.00042 0.00195
Cl25 0.00033 -0.00081 0.00128
Cl26 0.00066 -0.00063 0.00112
Cl27 0.00007 0.00035 -0.00024
Cl28 0.00172 -0.00157 -0.00027
Cl29 0.00041 -0.00003 -0.00006
Cl30 0.00022 -0.00032 0.00029
Cl31 -0.00089 -0.00029 -0.00121
Cl32 -0.00078 -0.00017 -0.00022
Cl33 0.00006 0.00001 -0.00132
Cl34 0.00040 0.00037 -0.00115
Cl35 -0.00020 -0.00133 -0.00107
Cl36 -0.00125 -0.00136 -0.00030
Br1 0.00076 0.00008 0.00027
Br2 0.00005 -0.00025 0.00023
Br3 0.00452 -0.00165 0.00161
Br4 -0.00079 -0.00024 -0.00058
Br5 0.00089 -0.00050 0.00023
Br6 -0.00014 -0.00080 -0.00114
Br7 0.00071 0.00048 0.00055
Br8 -0.00025 -0.00045 -0.00091

Cl17 moved by -0.01500 0.00001 -0.00001
Na1 -0.00508 -0.00120 -0.00230
Na2 -0.00015 0.00014 0.00062
Al1 -0.05566 0.06274 0.03067
Al2 -0.00078 0.00090 -0.00110
Al3 0.00048 0.00011 0.00064
Al4 0.00003 -0.00042 -0.00102
Al5 -0.00466 0.00279 -0.00413
Al6 0.00151 -0.00010 0.00013
Ti1 0.00059 0.00006 0.00073
Ti2 0.00004 0.00041 -0.00055
Ti3 0.00266 0.00485 -0.00372
Ti4 -0.00014 0.00047 -0.00030
Ti5 0.00019 0.00054 0.00014
Ti6 0.00034 -0.00053 -0.00014
Cl1 0.00055 -0.00036 0.00009
Cl2 -0.00020 0.00014 0.00009
Cl3 0.00022 0.00045 0.00038
Cl4 -0.00051 -0.00058 -0.00097
Cl5 -0.00857 0.00088 0.01252
Cl6 -0.00029 -0.00009 -0.00038
Cl7 -0.00275 -0.00273 -0.00115
Cl8 0.00418 0.00035 0.00027
Cl9 -0.00276 0.00174 0.00177
Cl10 0.00037 -0.00039 0.00057
Cl11 -0.00074 0.00013 -0.00060
Cl12 -0.00533 0.01049 -0.00283
Cl13 0.00023 -0.00038 0.00001
Cl14 -0.00051 -0.00014 -0.00052
Cl15 0.00021 -0.00015 -0.00010
Cl16 0.00015 0.00020 0.00080
Cl17 0.07805 -0.07697 -0.03686
Cl18 0.00060 -0.00050 0.00030
Cl19 0.00337 0.00004 -0.00021
Cl20 0.00045 -0.00042 0.00022
Cl21 -0.00021 0.00021 -0.00013
Cl22 0.00035 0.00014 0.00014
Cl23 -0.00008 -0.00040 -0.00008
Cl24 0.00011 -0.00007 0.00164
Cl25 0.00009 -0.00037 0.00042
Cl26 -0.00073 0.00001 -0.00028
Cl27 0.00032 0.00095 -0.00013
Cl28 -0.00235 0.00463 0.00260
Cl29 0.00002 -0.00009 -0.00003
Cl30 0.00034 0.00013 0.00009
Cl31 -0.00072 -0.00048 -0.00082
Cl32 -0.00077 -0.00031 -0.00011
Cl33 -0.00054 -0.00030 -0.00086
Cl34 0.00092 0.00016 0.00137
Cl35 -0.00009 -0.00075 -0.00097
Cl36 -0.00124 -0.00093 -0.00027
Br1 0.00048 0.00019 -0.00008
Br2 -0.00009 -0.00010 0.00058
Br3 -0.00241 -0.00412 0.00456
Br4 -0.00074 -0.00032 -0.00040
Br5 0.00077 -0.00039 0.00062
Br6 0.00022 -0.00029 -0.00077
Br7 0.00060 0.00045 0.00057
Br8 -0.00029 -0.00042 -0.00082

Cl17 moved by -0.00061 0.01499 0.00000
Na1 0.00040 0.00359 0.00423
Na2 -0.00019 -0.00049 0.00069
Al1 -0.06475 0.11095 0.05051
Al2 0.00008 0.00009 -0.00113
Al3 -0.00029 -0.00030 0.00082
Al4 0.00030 -0.00218 -0.00082
Al5 -0.00305 0.00170 -0.00022
Al6 0.00116 0.00010 -0.00041
Ti1 0.00050 -0.00033 0.00077
Ti2 0.00000 0.00007 -0.00059
Ti3 0.00100 0.00597 -0.00048
Ti4 -0.00078 0.00158 -0.00135
Ti5 -0.00002 0.00125 -0.00015
Ti6 0.00055 -0.00149 -0.00038
Cl1 0.00011 0.00021 0.00021
Cl2 -0.00021 0.00022 0.00031
Cl3 0.00029 0.00069 0.00038
Cl4 -0.00039 -0.00031 -0.00096
Cl5 -0.00194 -0.00204 0.00288
Cl6 -0.00009 0.00002 -0.00018
Cl7 -0.00258 -0.00343 -0.00332
Cl8 -0.00024 0.01151 0.01274
Cl9 -0.00098 0.00268 0.00039
Cl10 0.00040 -0.00038 0.00058
Cl11 -0.00070 0.00016 -0.00060
Cl12 -0.00882 0.00830 -0.00296
Cl13 0.00029 -0.00016 0.00003
Cl14 -0.00008 0.00012 -0.00096
Cl15 0.00015 -0.00008 0.00008
Cl16 -0.00001 0.00040 0.00092
Cl17 0.07789 -0.13800 -0.06759
Cl18 0.00097 -0.00010 0.00015
Cl19 0.00241 -0.00024 -0.00122
Cl20 0.00125 -0.00074 0.00209
Cl21 -0.00007 0.00019 -0.00025
Cl22 0.00018 -0.00036 0.00011
Cl23 0.00049 -0.00062 0.00009
Cl24 0.00010 0.00026 0.00132
Cl25 0.00004 -0.00021 0.00016
Cl26 -0.00042 -0.00008 -0.00023
Cl27 0.00032 0.00157 -0.00006
Cl28 -0.00377 0.00594 0.00333
Cl29 0.00048 -0.00010 -0.00004
Cl30 0.00010 0.00062 -0.00010
Cl31 -0.00053 -0.00080 -0.00039
Cl32 -0.00091 -0.00067 -0.00018
Cl33 -0.00054 -0.00030 -0.00085
Cl34 0.00088 -0.00005 0.00032
Cl35 -0.00040 -0.00008 -0.00092
Cl36 -0.00135 -0.00083 -0.00024
Br1 0.00048 0.00025 -0.00016
Br2 -0.00009 -0.00006 0.00063
Br3 0.00148 -0.00342 0.00353
Br4 -0.00077 -0.00028 -0.00043
Br5 0.00077 -0.00043 0.00056
Br6 0.00046 0.00003 -0.00052
Br7 0.00077 0.00046 0.00056
Br8 -0.00030 -0.00038 -0.00079

Cl17 moved by 0.00061 -0.01499 0.00000
Na1 -0.00303 -0.00412 -0.00269
Na2 -0.00011 0.00118 0.00034
Al1 0.07144 -0.11846 -0.05162
Al2 -0.00108 0.00271 -0.00099
Al3 -0.00070 0.00046 -0.00112
Al4 0.00045 0.00287 -0.00134
Al5 0.00081 -0.00269 0.00138
Al6 0.00107 0.00022 0.00088
Ti1 0.00003 0.00104 0.00043
Ti2 -0.00011 0.00102 0.00009
Ti3 0.00128 -0.00151 -0.00227
Ti4 0.00000 -0.00110 0.00108
Ti5 0.00034 -0.00040 0.00128
Ti6 -0.00162 0.00242 0.00065
Cl1 0.00078 -0.00106 0.00003
Cl2 -0.00005 -0.00010 -0.00029
Cl3 0.00005 -0.00015 0.00035
Cl4 -0.00038 -0.00093 -0.00072
Cl5 0.00100 0.00334 -0.00236
Cl6 -0.00028 -0.00045 -0.00039
Cl7 -0.00124 -0.00125 -0.00163
Cl8 0.00026 -0.00798 -0.01034
Cl9 -0.00434 0.00318 0.00273
Cl10 0.00049 -0.00040 0.00054
Cl11 -0.00031 0.00011 -0.00065
Cl12 0.00773 -0.00568 -0.00156
Cl13 0.00012 -0.00074 -0.00005
Cl14 0.00057 0.00083 -0.00131
Cl15 0.00036 -0.00030 -0.00049
Cl16 0.00028 -0.00018 0.00054
Cl17 -0.07972 0.13797 0.06795
Cl18 0.00115 0.00072 0.00007
Cl19 0.00048 0.00093 0.00130
Cl20 0.00008 0.00050 -0.00053
Cl21 -0.00010 0.00034 0.00022
Cl22 0.00056 0.00101 0.00014
Cl23 0.00026 -0.00014 -0.00016
Cl24 -0.00018 -0.00075 0.00225
Cl25 0.00038 -0.00097 0.00153
Cl26 0.00036 -0.00055 0.00107
Cl27 0.00007 -0.00026 -0.00032
Cl28 0.00305 -0.00282 -0.00096
Cl29 -0.00004 -0.00002 -0.00004
Cl30 0.00045 -0.00079 0.00047
Cl31 -0.00108 0.00003 -0.00165
Cl32 -0.00064 0.00020 -0.00015
Cl33 0.00006 0.00002 -0.00133
Cl34 0.00044 0.00058 -0.00008
Cl35 0.00011 -0.00199 -0.00113
Cl36 -0.00114 -0.00145 -0.00033
Br1 0.00077 0.00003 0.00034
Br2 0.00004 -0.00029 0.00018
Br3 0.00079 -0.00229 0.00259
Br4 -0.00076 -0.00029 -0.00055
Br5 0.00089 -0.00047 0.00029
Br6 -0.00038 -0.00112 -0.00138
Br7 0.00054 0.00047 0.00056
Br8 -0.00024 -0.00049 -0.00094

Cl17 moved by -0.00103 -0.00150 0.01489
Na1 0.00197 0.00224 0.00781
Na2 -0.00022 0.00011 0.00081
Al1 -0.02834 0.04358 0.03918
Al2 -0.00007 0.00068 -0.00103
Al3 0.00014 0.00047 -0.00019
Al4 0.00046 0.00000 -0.00019
Al5 0.00006 0.00116 -0.00249
Al6 0.00113 -0.00078 0.00029
Ti1 0.00027 0.00026 -0.00008
Ti2 -0.00010 0.00045 -0.00114
Ti3 0.00357 0.00372 -0.00184
Ti4 -0.00071 0.00079 -0.00199
Ti5 -0.00002 0.00056 -0.00089
Ti6 -0.00005 -0.00027 0.00030
Cl1 0.00019 -0.00002 0.00020
Cl2 -0.00019 0.00026 0.00018
Cl3 0.00020 0.00034 0.00040
Cl4 -0.00052 -0.00081 -0.00089
Cl5 -0.00876 0.00189 0.00623
Cl6 -0.00012 0.00007 -0.00059
Cl7 -0.00360 -0.00319 -0.00053
Cl8 -0.00033 0.01228 0.00543
Cl9 -0.00310 0.00190 0.00196
Cl10 0.00049 -0.00038 0.00060
Cl11 -0.00050 0.00013 -0.00058
Cl12 0.00248 -0.00232 -0.00501
Cl13 0.00022 -0.00039 0.00004
Cl14 -0.00009 0.00023 -0.00091
Cl15 0.00001 0.00011 0.00048
Cl16 0.00004 0.00024 0.00088
Cl17 0.03492 -0.05972 -0.05836
Cl18 0.00045 -0.00030 0.00022
Cl19 0.00078 -0.00050 0.00327
Cl20 0.00156 -0.00031 0.00288
Cl21 -0.00014 0.00018 0.00010
Cl22 0.00028 0.00007 0.00017
Cl23 0.00040 0.00016 0.00008
Cl24 0.00000 -0.00002 0.00144
Cl25 0.00009 -0.00037 0.00034
Cl26 -0.00017 -0.00049 0.00020
Cl27 0.00013 0.00070 -0.00045
Cl28 -0.00171 0.00347 0.00178
Cl29 0.00040 -0.00006 0.00002
Cl30 0.00017 0.00014 -0.00014
Cl31 -0.00053 -0.00073 -0.00031
Cl32 -0.00075 -0.00026 0.00001
Cl33 -0.00031 -0.00020 -0.00103
Cl34 0.00037 0.00041 0.00105
Cl35 -0.00020 -0.00096 -0.00122
Cl36 -0.00125 -0.00089 -0.00030
Br1 0.00071 0.00003 0.00035
Br2 -0.00017 0.00000 0.00080
Br3 -0.00005 -0.00278 0.00252
Br4 -0.00060 -0.00043 -0.00010
Br5 0.00065 -0.00022 0.00097
Br6 0.00016 -0.00041 -0.00086
Br7 0.00074 0.00046 0.00059
Br8 -0.00040 -0.00027 -0.00055

Cl17 moved by 0.00103 0.00150 -0.01489
Na1 -0.00489 -0.00292 -0.00648
Na2 -0.00008 0.00058 0.00021
Al1 0.03053 -0.04661 -0.03620
Al2 -0.00092 0.00213 -0.00109
Al3 -0.00113 -0.00031 -0.00012
Al4 0.00030 0.00071 -0.00195
Al5 -0.00230 -0.00216 0.00364
Al6 0.00111 0.00111 0.00018
Ti1 0.00027 0.00046 0.00128
Ti2 -0.00001 0.00065 0.00064
Ti3 -0.00120 0.00083 -0.00094
Ti4 -0.00007 -0.00030 0.00171
Ti5 0.00034 0.00030 0.00200
Ti6 -0.00102 0.00120 -0.00002
Cl1 0.00070 -0.00082 0.00004
Cl2 -0.00008 -0.00015 -0.00017
Cl3 0.00015 0.00020 0.00034
Cl4 -0.00025 -0.00042 -0.00079
Cl5 0.00803 -0.00065 -0.00582
Cl6 -0.00025 -0.00050 0.00001
Cl7 -0.00030 -0.00152 -0.00432
Cl8 0.00033 -0.00872 -0.00279
Cl9 -0.00221 0.00395 0.00116
Cl10 0.00040 -0.00039 0.00052
Cl11 -0.00051 0.00014 -0.00066
Cl12 -0.00374 0.00508 0.00045
Cl13 0.00019 -0.00051 -0.00006
Cl14 0.00056 0.00070 -0.00135
Cl15 0.00050 -0.00049 -0.00089
Cl16 0.00022 -0.00002 0.00058
Cl17 -0.03206 0.05530 0.05482
Cl18 0.00167 0.00092 0.00000
Cl19 0.00212 0.00123 -0.00330
Cl20 -0.00020 0.00009 -0.00126
Cl21 -0.00003 0.00035 -0.00013
Cl22 0.00047 0.00057 0.00008
Cl23 0.00035 -0.00093 -0.00016
Cl24 -0.00008 -0.00047 0.00214
Cl25 0.00033 -0.00081 0.00136
Cl26 0.00011 -0.00014 0.00065
Cl27 0.00026 0.00059 0.00007
Cl28 0.00109 -0.00045 0.00051
Cl29 0.00004 -0.00007 -0.00010
Cl30 0.00038 -0.00032 0.00051
Cl31 -0.00108 -0.00003 -0.00173
Cl32 -0.00079 -0.00022 -0.00034
Cl33 -0.00016 -0.00008 -0.00115
Cl34 0.00095 0.00012 -0.00082
Cl35 -0.00009 -0.00112 -0.00083
Cl36 -0.00124 -0.00139 -0.00027
Br1 0.00053 0.00024 -0.00017
Br2 0.00012 -0.00036 0.00002
Br3 0.00229 -0.00293 0.00359
Br4 -0.00093 -0.00013 -0.00088
Br5 0.00101 -0.00067 -0.00012
Br6 -0.00008 -0.00069 -0.00105
Br7 0.00056 0.00047 0.00053
Br8 -0.00014 -0.00060 -0.00119

Cl18 moved by 0.01500 -0.00001 0.00001
Na1 -0.00363 0.00048 0.00209
Na2 -0.00121 -0.00036 -0.00046
Al1 -0.00060 -0.00243 0.00324
Al2 -0.00041 0.00072 -0.00118
Al3 0.06316 -0.00299 -0.00226
Al4 0.00080 0.00101 -0.00101
Al5 0.01677 0.01044 0.00209
Al6 0.00172 -0.00072 0.00007
Ti1 0.00054 0.00007 0.00045
Ti2 -0.00099 0.00039 -0.00020
Ti3 0.00078 0.00239 -0.00160
Ti4 0.00042 0.00029 -0.00035
Ti5 -0.00080 0.00061 -0.00022
Ti6 -0.00072 0.00036 -0.00074
Cl1 0.00060 -0.00031 0.00013
Cl2 -0.00031 0.00053 0.00008
Cl3 0.00021 0.00042 0.00036
Cl4 0.00870 0.00890 -0.00004
Cl5 -0.00130 0.00452 -0.00257
Cl6 -0.00030 0.00017 -0.00026
Cl7 -0.00185 -0.00228 -0.00244
Cl8 0.00024 0.00238 0.00103
Cl9 -0.00252 0.00286 0.00149
Cl10 0.00107 -0.00032 0.00047
Cl11 -0.00070 0.00014 -0.00063
Cl12 -0.00063 0.00183 -0.00293
Cl13 0.00026 -0.00033 -0.00005
Cl14 0.00021 0.00042 -0.00108
Cl15 0.00007 -0.00001 0.00015
Cl16 -0.00004 0.00027 0.00083
Cl17 0.00198 -0.00273 -0.00223
Cl18 -0.12570 -0.02634 0.00053
Cl19 0.01899 0.01120 -0.00124
Cl20 0.00065 -0.00014 0.00080
Cl21 0.01184 -0.00392 -0.00744
Cl22 0.00033 0.00017 0.00015
Cl23 0.00026 -0.00016 -0.00005
Cl24 -0.00020 -0.00030 0.00185
Cl25 0.00039 -0.00075 0.00138
Cl26 0.01259 -0.00474 0.00852
Cl27 0.00144 -0.00009 -0.00063
Cl28 -0.00030 0.00163 0.00129
Cl29 -0.00028 -0.00009 -0.00009
Cl30 0.00024 -0.00020 0.00016
Cl31 -0.00055 -0.00055 -0.00043
Cl32 -0.00057 -0.00025 -0.00016
Cl33 -0.00037 -0.00019 -0.00096
Cl34 -0.00195 0.00390 0.00208
Cl35 -0.00016 -0.00111 -0.00101
Cl36 -0.00129 -0.00081 -0.00023
Br1 0.00061 0.00015 0.00008
Br2 0.00001 -0.00018 0.00034
Br3 0.00134 -0.00296 0.00332
Br4 -0.00048 -0.00036 -0.00020
Br5 0.00080 -0.00038 0.00057
Br6 0.00017 -0.00036 -0.00080
Br7 0.00111 0.00042 0.00049
Br8 -0.00037 -0.00034 -0.00067

Cl18 moved by -0.01500 0.00001 -0.00001
Na1 0.00101 -0.00105 -0.00055
Na2 0.00090 0.00104 0.00148
Al1 0.00233 0.00013 -0.00075
Al2 -0.00059 0.00208 -0.00094
Al3 -0.05806 0.00348 0.00179
Al4 -0.00006 -0.00029 -0.00116
Al5 -0.01921 -0.01233 -0.00096
Al6 0.00052 0.00104 0.00039
Ti1 0.00000 0.00065 0.00075
Ti2 0.00087 0.00071 -0.00028
Ti3 0.00155 0.00212 -0.00121
Ti4 -0.00119 0.00018 0.00009
Ti5 0.00111 0.00025 0.00134
Ti6 -0.00037 0.00059 0.00101
Cl1 0.00030 -0.00054 0.00011
Cl2 0.00004 -0.00042 -0.00006
Cl3 0.00014 0.00012 0.00037
Cl4 -0.00928 -0.00995 -0.00164
Cl5 0.00049 -0.00312 0.00292
Cl6 -0.00007 -0.00060 -0.00031
Cl7 -0.00198 -0.00240 -0.00249
Cl8 -0.00022 0.00130 0.00160
Cl9 -0.00278 0.00301 0.00163
Cl10 -0.00018 -0.00046 0.00065
Cl11 -0.00031 0.00012 -0.00061
Cl12 -0.00059 0.00088 -0.00162
Cl13 0.00015 -0.00057 0.00002
Cl14 0.00027 0.00052 -0.00119
Cl15 0.00044 -0.00037 -0.00055
Cl16 0.00030 -0.00006 0.00064
Cl17 0.00104 -0.00259 -0.00105
Cl18 0.12169 0.02750 -0.00013
Cl19 -0.01644 -0.01077 0.00130
Cl20 0.00067 -0.00010 0.00075
Cl21 -0.01181 0.00437 0.00726
Cl22 0.00042 0.00048 0.00010
Cl23 0.00048 -0.00062 -0.00003
Cl24 0.00011 -0.00020 0.00173
Cl25 0.00003 -0.00044 0.00033
Cl26 -0.01242 0.00403 -0.00750
Cl27 -0.00109 0.00141 0.00029
Cl28 -0.00030 0.00136 0.00100
Cl29 0.00071 -0.00003 0.00001
Cl30 0.00032 0.00001 0.00022
Cl31 -0.00106 -0.00021 -0.00161
Cl32 -0.00097 -0.00023 -0.00017
Cl33 -0.00010 -0.00009 -0.00123
Cl34 0.00330 -0.00325 -0.00180
Cl35 -0.00013 -0.00097 -0.00104
Cl36 -0.00120 -0.00147 -0.00033
Br1 0.00063 0.00013 0.00010
Br2 -0.00005 -0.00018 0.00047
Br3 0.00090 -0.00276 0.00281
Br4 -0.00107 -0.00020 -0.00079
Br5 0.00086 -0.00052 0.00027
Br6 -0.00010 -0.00074 -0.00111
Br7 0.00020 0.00051 0.00063
Br8 -0.00017 -0.00054 -0.00106

Cl18 moved by -0.00061 0.01499 0.00000
Na1 -0.00207 -0.00002 0.00125
Na2 -0.00092 -0.00064 -0.00060
Al1 -0.00358 -0.00277 0.00423
Al2 -0.00013 -0.00093 -0.00114
Al3 -0.02216 0.01464 0.00121
Al4 0.00133 -0.00026 -0.00233
Al5 0.02267 0.08445 0.00878
Al6 0.00145 -0.00185 0.00010
Ti1 0.00053 -0.00034 0.00028
Ti2 -0.00061 0.00024 0.00064
Ti3 0.00123 0.00213 -0.00116
Ti4 -0.00046 0.00148 0.00032
Ti5 -0.00020 0.00037 -0.00023
Ti6 -0.00100 0.00081 -0.00072
Cl1 0.00042 -0.00008 0.00009
Cl2 -0.00033 0.00079 0.00018
Cl3 0.00028 0.00068 0.00036
Cl4 0.01222 0.00857 -0.00015
Cl5 0.00373 0.01197 -0.00819
Cl6 -0.00033 0.00047 -0.00037
Cl7 -0.00196 -0.00242 -0.00257
Cl8 0.00081 0.00238 0.00134
Cl9 -0.00267 0.00301 0.00157
Cl10 0.00077 -0.00040 0.00048
Cl11 -0.00070 0.00017 -0.00063
Cl12 -0.00040 0.00234 -0.00356
Cl13 0.00032 -0.00013 -0.00005
Cl14 0.00026 0.00046 -0.00114
Cl15 0.00052 -0.00064 -0.00078
Cl16 -0.00026 0.00200 0.00056
Cl17 0.00229 -0.00303 -0.00221
Cl18 -0.01925 -0.12680 -0.00837
Cl19 0.00761 0.00192 -0.00049
Cl20 0.00067 -0.00016 0.00075
Cl21 -0.00157 -0.00262 0.00039
Cl22 0.00019 -0.00034 0.00020
Cl23 0.00032 0.00040 -0.00003
Cl24 -0.00053 0.00138 0.00212
Cl25 0.00040 -0.00092 0.00157
Cl26 -0.00052 -0.00349 0.00031
Cl27 -0.00025 0.00092 0.00025
Cl28 -0.00017 0.00131 0.00111
Cl29 0.00026 -0.00011 -0.00005
Cl30 0.00021 -0.00007 0.00057
Cl31 -0.00052 -0.00047 -0.00066
Cl32 -0.00067 -0.00028 -0.00007
Cl33 -0.00033 -0.00018 -0.00100
Cl34 0.00215 0.01038 0.00653
Cl35 -0.00036 -0.00068 -0.00077
Cl36 -0.00094 -0.00019 -0.00017
Br1 0.00061 0.00014 0.00009
Br2 0.00011 -0.00035 0.00008
Br3 0.00116 -0.00274 0.00296
Br4 -0.00079 -0.00007 -0.00089
Br5 0.00073 -0.00028 0.00073
Br6 0.00016 -0.00038 -0.00080
Br7 0.00075 0.00041 0.00047
Br8 -0.00046 -0.00022 -0.00048

Cl18 moved by 0.00061 -0.01499 0.00000
Na1 -0.00053 -0.00059 0.00030
Na2 0.00062 0.00134 0.00162
Al1 0.00543 0.00049 -0.00179
Al2 -0.00086 0.00374 -0.00098
Al3 0.02102 -0.01416 -0.00151
Al4 -0.00056 0.00098 0.00016
Al5 -0.02792 -0.09123 -0.00819
Al6 0.00077 0.00218 0.00037
Ti1 0.00000 0.00106 0.00093
Ti2 0.00051 0.00087 -0.00113
Ti3 0.00111 0.00237 -0.00164
Ti4 -0.00032 -0.00102 -0.00059
Ti5 0.00054 0.00047 0.00136
Ti6 -0.00010 0.00015 0.00101
Cl1 0.00046 -0.00076 0.00015
Cl2 0.00006 -0.00068 -0.00017
Cl3 0.00006 -0.00015 0.00038
Cl4 -0.01278 -0.00971 -0.00154
Cl5 -0.00467 -0.01096 0.00882
Cl6 -0.00004 -0.00090 -0.00020
Cl7 -0.00187 -0.00226 -0.00236
Cl8 -0.00081 0.00130 0.00129
Cl9 -0.00264 0.00287 0.00155
Cl10 0.00011 -0.00038 0.00064
Cl11 -0.00031 0.00009 -0.00061
Cl12 -0.00083 0.00035 -0.00096
Cl13 0.00009 -0.00078 0.00003
Cl14 0.00022 0.00048 -0.00113
Cl15 -0.00001 0.00026 0.00038
Cl16 0.00052 -0.00172 0.00088
Cl17 0.00071 -0.00228 -0.00107
Cl18 0.02467 0.13303 0.00913
Cl19 -0.00478 -0.00123 0.00056
Cl20 0.00066 -0.00008 0.00081
Cl21 0.00130 0.00321 -0.00038
Cl22 0.00056 0.00099 0.00005
Cl23 0.00043 -0.00117 -0.00005
Cl24 0.00043 -0.00179 0.00149
Cl25 0.00002 -0.00026 0.00014
Cl26 0.00033 0.00292 0.00048
Cl27 0.00063 0.00038 -0.00062
Cl28 -0.00043 0.00167 0.00118
Cl29 0.00018 -0.00002 -0.00004
Cl30 0.00034 -0.00012 -0.00020
Cl31 -0.00109 -0.00029 -0.00139
Cl32 -0.00088 -0.00020 -0.00026
Cl33 -0.00014 -0.00010 -0.00119
Cl34 -0.00086 -0.01005 -0.00645
Cl35 0.00007 -0.00140 -0.00127
Cl36 -0.00154 -0.00209 -0.00039
Br1 0.00063 0.00013 0.00009
Br2 -0.00015 0.00000 0.00073
Br3 0.00108 -0.00298 0.00317
Br4 -0.00074 -0.00050 -0.00010
Br5 0.00094 -0.00062 0.00012
Br6 -0.00009 -0.00072 -0.00111
Br7 0.00056 0.00052 0.00065
Br8 -0.00008 -0.00066 -0.00125

Cl18 moved by -0.00103 -0.00150 0.01489
Na1 -0.00133 0.00011 0.00099
Na2 0.00000 0.00040 0.00075
Al1 0.00345 -0.00016 -0.00035
Al2 -0.00047 0.00143 -0.00108
Al3 -0.00586 -0.00013 0.00854
Al4 0.00020 0.00020 -0.00086
Al5 -0.00319 -0.00267 0.00891
Al6 0.00105 0.00032 0.00056
Ti1 0.00031 0.00035 0.00021
Ti2 0.00019 0.00069 -0.00034
Ti3 0.00103 0.00247 -0.00221
Ti4 -0.00027 0.00003 -0.00119
Ti5 0.00038 -0.00004 0.00039
Ti6 -0.00040 0.00021 -0.00024
Cl1 0.00042 -0.00044 0.00009
Cl2 -0.00008 -0.00001 -0.00012
Cl3 0.00017 0.00027 0.00038
Cl4 -0.00210 -0.00215 -0.00250
Cl5 -0.00268 -0.00826 0.00421
Cl6 -0.00019 -0.00028 -0.00041
Cl7 -0.00180 -0.00218 -0.00226
Cl8 -0.00055 0.00150 0.00113
Cl9 -0.00267 0.00291 0.00161
Cl10 0.00031 -0.00041 0.00055
Cl11 -0.00053 0.00014 -0.00061
Cl12 -0.00073 0.00081 -0.00151
Cl13 0.00019 -0.00051 -0.00001
Cl14 0.00009 0.00037 -0.00098
Cl15 0.00003 0.00014 0.00142
Cl16 0.00014 -0.00030 0.00092
Cl17 0.00120 -0.00258 -0.00144
Cl18 0.01268 0.00633 -0.02284
Cl19 -0.00014 -0.00054 -0.00176
Cl20 0.00080 -0.00030 0.00117
Cl21 -0.00780 0.00264 0.00184
Cl22 0.00043 0.00044 0.00017
Cl23 0.00036 -0.00050 -0.00019
Cl24 0.00003 0.00014 0.00188
Cl25 0.00020 -0.00060 0.00086
Cl26 0.00708 -0.00185 0.00204
Cl27 -0.00014 0.00089 -0.00005
Cl28 -0.00043 0.00170 0.00125
Cl29 0.00011 -0.00009 0.00001
Cl30 0.00029 -0.00005 0.00010
Cl31 -0.00080 -0.00030 -0.00114
Cl32 -0.00078 -0.00004 -0.00012
Cl33 -0.00032 -0.00017 -0.00100
Cl34 0.00137 0.00652 0.00105
Cl35 -0.00011 -0.00106 -0.00106
Cl36 -0.00125 -0.00120 -0.00028
Br1 0.00069 0.00006 0.00027
Br2 -0.00006 -0.00017 0.00047
Br3 0.00122 -0.00308 0.00343
Br4 -0.00072 -0.00032 -0.00043
Br5 0.00076 -0.00034 0.00064
Br6 0.00010 -0.00047 -0.00089
Br7 0.00052 0.00046 0.00056
Br8 -0.00036 -0.00034 -0.00067

Cl18 moved by 0.00103 0.00150 -0.01489
Na1 -0.00128 -0.00070 0.00055
Na2 -0.00030 0.00029 0.00028
Al1 -0.00165 -0.00214 0.00282
Al2 -0.00053 0.00136 -0.00103
Al3 0.00440 0.00040 -0.00874
Al4 0.00055 0.00051 -0.00131
Al5 0.00110 0.00238 -0.00769
Al6 0.00118 0.00000 -0.00009
Ti1 0.00022 0.00037 0.00099
Ti2 -0.00030 0.00041 -0.00014
Ti3 0.00130 0.00204 -0.00059
Ti4 -0.00051 0.00045 0.00093
Ti5 -0.00005 0.00089 0.00073
Ti6 -0.00069 0.00075 0.00051
Cl1 0.00047 -0.00041 0.00015
Cl2 -0.00019 0.00012 0.00013
Cl3 0.00018 0.00026 0.00036
Cl4 0.00134 0.00090 0.00083
Cl5 0.00181 0.00940 -0.00375
Cl6 -0.00017 -0.00015 -0.00017
Cl7 -0.00203 -0.00249 -0.00267
Cl8 0.00056 0.00217 0.00149
Cl9 -0.00264 0.00297 0.00151
Cl10 0.00058 -0.00037 0.00057
Cl11 -0.00048 0.00013 -0.00064
Cl12 -0.00050 0.00190 -0.00302
Cl13 0.00023 -0.00039 -0.00002
Cl14 0.00039 0.00057 -0.00128
Cl15 0.00048 -0.00052 -0.00192
Cl16 0.00012 0.00054 0.00054
Cl17 0.00181 -0.00273 -0.00184
Cl18 -0.01039 -0.00631 0.02295
Cl19 0.00305 0.00125 0.00181
Cl20 0.00052 0.00006 0.00038
Cl21 0.00771 -0.00215 -0.00187
Cl22 0.00032 0.00021 0.00008
Cl23 0.00038 -0.00027 0.00011
Cl24 -0.00012 -0.00062 0.00171
Cl25 0.00022 -0.00059 0.00085
Cl26 -0.00708 0.00120 -0.00119
Cl27 0.00052 0.00042 -0.00031
Cl28 -0.00016 0.00129 0.00104
Cl29 0.00033 -0.00004 -0.00010
Cl30 0.00027 -0.00014 0.00027
Cl31 -0.00081 -0.00046 -0.00091
Cl32 -0.00077 -0.00043 -0.00021
Cl33 -0.00015 -0.00011 -0.00118
Cl34 -0.00004 -0.00602 -0.00081
Cl35 -0.00018 -0.00102 -0.00098
Cl36 -0.00124 -0.00109 -0.00029
Br1 0.00055 0.00022 -0.00008
Br2 0.00002 -0.00019 0.00034
Br3 0.00102 -0.00264 0.00270
Br4 -0.00081 -0.00024 -0.00055
Br5 0.00090 -0.00055 0.00020
Br6 -0.00002 -0.00063 -0.00103
Br7 0.00078 0.00047 0.00056
Br8 -0.00018 -0.00054 -0.00106

Cl19 moved by 0.01500 -0.00001 0.00001
Na1 -0.00011 0.00089 -0.00107
Na2 -0.00052 0.00047 0.00030
Al1 0.00759 0.00071 -0.00116
Al2 0.00032 0.00149 -0.00127
Al3 -0.01027 0.00196 -0.00072
Al4 0.00198 0.00097 -0.00054
Al5 0.19100 -0.03008 -0.01204
Al6 0.00040 -0.00066 0.00020
Ti1 -0.00006 0.00059 0.00100
Ti2 -0.00085 0.00094 -0.00111
Ti3 0.00088 0.00226 -0.00141
Ti4 -0.00080 -0.00002 0.00076
Ti5 -0.00050 -0.00039 -0.00092
Ti6 -0.00089 0.00074 0.00024
Cl1 0.00015 -0.00046 0.00020
Cl2 -0.00005 0.00020 0.00004
Cl3 0.00014 0.00014 0.00035
Cl4 0.00136 0.00039 -0.00060
Cl5 0.00548 -0.00533 0.00816
Cl6 -0.00008 -0.00012 -0.00028
Cl7 -0.00182 -0.00228 -0.00241
Cl8 -0.00216 0.00248 0.00043
Cl9 -0.00256 0.00289 0.00151
Cl10 0.00099 -0.00036 0.00051
Cl11 -0.00027 0.00014 -0.00062
Cl12 -0.00130 0.00084 -0.00164
Cl13 0.00014 -0.00074 0.00002
Cl14 0.00031 0.00052 -0.00118
Cl15 0.00041 -0.00036 -0.00065
Cl16 -0.00005 0.00024 0.00078
Cl17 -0.00043 -0.00176 -0.00237
Cl18 0.01893 0.00731 0.00042
Cl19 -0.22500 0.02919 0.01471
Cl20 0.00054 0.00005 0.00050
Cl21 0.00290 -0.00080 -0.00010
Cl22 0.00040 0.00051 0.00002
Cl23 0.00131 0.00073 0.00016
Cl24 -0.00049 -0.00042 0.00202
Cl25 0.00027 -0.00066 0.00093
Cl26 0.00333 -0.00181 0.00120
Cl27 -0.00081 -0.00020 -0.00092
Cl28 -0.00013 0.00132 0.00111
Cl29 0.00054 -0.00003 -0.00008
Cl30 -0.00002 -0.00006 0.00004
Cl31 -0.00091 -0.00008 -0.00019
Cl32 -0.00084 0.00030 0.00054
Cl33 -0.00013 -0.00010 -0.00116
Cl34 0.00957 -0.00448 -0.00563
Cl35 -0.00025 -0.00142 -0.00125
Cl36 -0.00106 -0.00111 -0.00030
Br1 0.00059 0.00018 0.00001
Br2 -0.00014 -0.00003 0.00066
Br3 0.00123 -0.00296 0.00303
Br4 -0.00023 -0.00080 0.00042
Br5 0.00075 -0.00032 0.00067
Br6 0.00004 -0.00059 -0.00098
Br7 0.00132 0.00054 0.00069
Br8 -0.00009 -0.00054 -0.00118

Cl19 moved by -0.01500 0.00001 -0.00001
Na1 -0.00274 -0.00164 0.00286
Na2 0.00021 0.00023 0.00072
Al1 -0.00572 -0.00301 0.00364
Al2 -0.00131 0.00132 -0.00086
Al3 0.00928 -0.00183 0.00042
Al4 -0.00120 -0.00025 -0.00161
Al5 -0.17935 0.02657 0.01225
Al6 0.00183 0.00102 0.00026
Ti1 0.00059 0.00013 0.00020
Ti2 0.00073 0.00016 0.00061
Ti3 0.00143 0.00226 -0.00140
Ti4 0.00003 0.00049 -0.00101
Ti5 0.00080 0.00124 0.00204
Ti6 -0.00021 0.00022 0.00003
Cl1 0.00073 -0.00039 0.00004
Cl2 -0.00022 -0.00009 -0.00003
Cl3 0.00020 0.00039 0.00038
Cl4 -0.00211 -0.00160 -0.00108
Cl5 -0.00625 0.00653 -0.00762
Cl6 -0.00028 -0.00032 -0.00029
Cl7 -0.00201 -0.00240 -0.00252
Cl8 0.00218 0.00124 0.00217
Cl9 -0.00275 0.00299 0.00160
Cl10 -0.00009 -0.00041 0.00061
Cl11 -0.00074 0.00013 -0.00063
Cl12 0.00007 0.00187 -0.00290
Cl13 0.00027 -0.00017 -0.00005
Cl14 0.00017 0.00042 -0.00108
Cl15 0.00010 -0.00002 0.00023
Cl16 0.00031 -0.00002 0.00068
Cl17 0.00343 -0.00354 -0.00095
Cl18 -0.01650 -0.00653 -0.00021
Cl19 0.21381 -0.02588 -0.01394
Cl20 0.00078 -0.00028 0.00106
Cl21 -0.00314 0.00135 0.00003
Cl22 0.00035 0.00015 0.00023
Cl23 -0.00058 -0.00153 -0.00024
Cl24 0.00040 -0.00007 0.00157
Cl25 0.00016 -0.00053 0.00079
Cl26 -0.00345 0.00120 -0.00033
Cl27 0.00120 0.00146 0.00052
Cl28 -0.00047 0.00167 0.00118
Cl29 -0.00011 -0.00009 -0.00001
Cl30 0.00057 -0.00012 0.00033
Cl31 -0.00069 -0.00068 -0.00184
Cl32 -0.00070 -0.00076 -0.00086
Cl33 -0.00034 -0.00017 -0.00103
Cl34 -0.00816 0.00494 0.00578
Cl35 -0.00004 -0.00066 -0.00080
Cl36 -0.00144 -0.00118 -0.00027
Br1 0.00065 0.00009 0.00017
Br2 0.00010 -0.00032 0.00015
Br3 0.00102 -0.00276 0.00311
Br4 -0.00129 0.00022 -0.00139
Br5 0.00092 -0.00057 0.00017
Br6 0.00004 -0.00051 -0.00093
Br7 0.00000 0.00040 0.00042
Br8 -0.00044 -0.00034 -0.00055

Cl19 moved by -0.00061 0.01499 0.00000
Na1 0.00219 0.00315 -0.00412
Na2 -0.00003 -0.00021 0.00042
Al1 0.00083 -0.00113 0.00421
Al2 -0.00050 0.00020 -0.00109
Al3 -0.00401 0.00082 -0.00006
Al4 -0.00053 -0.00067 -0.00211
Al5 -0.03883 0.01666 0.00171
Al6 0.00122 -0.00039 0.00006
Ti1 0.00037 -0.00006 0.00048
Ti2 0.00025 0.00006 0.00091
Ti3 0.00115 0.00232 -0.00102
Ti4 -0.00037 0.00087 0.00017
Ti5 -0.00010 0.00199 -0.00034
Ti6 -0.00057 0.00042 -0.00004
Cl1 0.00042 -0.00014 0.00011
Cl2 -0.00020 0.00028 0.00014
Cl3 0.00024 0.00051 0.00036
Cl4 0.00036 0.00008 -0.00075
Cl5 -0.00494 0.00100 -0.00298
Cl6 -0.00019 0.00001 -0.00029
Cl7 -0.00201 -0.00247 -0.00261
Cl8 -0.00005 0.00538 -0.00145
Cl9 -0.00257 0.00289 0.00149
Cl10 0.00010 -0.00041 0.00059
Cl11 -0.00059 0.00016 -0.00063
Cl12 -0.00082 0.00159 -0.00281
Cl13 0.00036 0.00009 -0.00005
Cl14 0.00030 0.00049 -0.00117
Cl15 0.00035 -0.00044 -0.00046
Cl16 0.00008 0.00043 0.00085
Cl17 0.00189 -0.00326 -0.00253
Cl18 0.01134 0.00205 0.00016
Cl19 0.03816 -0.03211 0.00375
Cl20 0.00066 -0.00012 0.00073
Cl21 0.00010 -0.00004 -0.00057
Cl22 0.00029 -0.00001 0.00016
Cl23 0.00031 -0.00027 0.00001
Cl24 0.00006 0.00005 0.00160
Cl25 0.00023 -0.00063 0.00100
Cl26 0.00024 -0.00070 0.00104
Cl27 0.00053 0.00411 0.00205
Cl28 -0.00031 0.00149 0.00114
Cl29 0.00019 -0.00010 -0.00005
Cl30 0.00042 -0.00004 0.00045
Cl31 -0.00022 0.00027 0.00082
Cl32 -0.00096 -0.00099 -0.00011
Cl33 -0.00026 -0.00013 -0.00109
Cl34 -0.00461 -0.00060 0.00322
Cl35 -0.00023 -0.00030 -0.00067
Cl36 -0.00115 -0.00078 -0.00023
Br1 0.00060 0.00016 0.00006
Br2 0.00019 -0.00043 -0.00002
Br3 0.00109 -0.00274 0.00290
Br4 -0.00162 0.00245 -0.00293
Br5 0.00076 -0.00039 0.00061
Br6 0.00008 -0.00048 -0.00091
Br7 0.00067 0.00042 0.00050
Br8 -0.00033 -0.00036 -0.00071

Cl19 moved by 0.00061 -0.01499 0.00000
Na1 -0.00489 -0.00368 0.00574
Na2 -0.00027 0.00090 0.00061
Al1 0.00096 -0.00118 -0.00172
Al2 -0.00051 0.00261 -0.00103
Al3 0.00305 -0.00068 -0.00025
Al4 0.00127 0.00138 -0.00006
Al5 0.03596 -0.01701 -0.00050
Al6 0.00102 0.00072 0.00041
Ti1 0.00017 0.00077 0.00072
Ti2 -0.00036 0.00104 -0.00139
Ti3 0.00118 0.00219 -0.00178
Ti4 -0.00041 -0.00039 -0.00043
Ti5 0.00041 -0.00114 0.00145
Ti6 -0.00052 0.00053 0.00032
Cl1 0.00048 -0.00071 0.00013
Cl2 -0.00007 -0.00016 -0.00013
Cl3 0.00011 0.00003 0.00037
Cl4 -0.00112 -0.00132 -0.00094
Cl5 0.00409 0.00032 0.00341
Cl6 -0.00018 -0.00044 -0.00028
Cl7 -0.00182 -0.00221 -0.00232
Cl8 0.00007 -0.00182 0.00415
Cl9 -0.00274 0.00299 0.00162
Cl10 0.00078 -0.00037 0.00053
Cl11 -0.00042 0.00011 -0.00062
Cl12 -0.00041 0.00112 -0.00173
Cl13 0.00005 -0.00099 0.00003
Cl14 0.00018 0.00045 -0.00109
Cl15 0.00017 0.00006 0.00004
Cl16 0.00018 -0.00021 0.00062
Cl17 0.00112 -0.00205 -0.00077
Cl18 -0.00917 -0.00143 0.00006
Cl19 -0.03456 0.03197 -0.00382
Cl20 0.00067 -0.00011 0.00083
Cl21 -0.00029 0.00058 0.00053
Cl22 0.00046 0.00066 0.00010
Cl23 0.00044 -0.00050 -0.00009
Cl24 -0.00014 -0.00054 0.00198
Cl25 0.00020 -0.00055 0.00071
Cl26 -0.00032 0.00008 -0.00018
Cl27 -0.00014 -0.00269 -0.00234
Cl28 -0.00029 0.00149 0.00115
Cl29 0.00024 -0.00003 -0.00003
Cl30 0.00013 -0.00015 -0.00008
Cl31 -0.00139 -0.00108 -0.00290
Cl32 -0.00059 0.00051 -0.00021
Cl33 -0.00021 -0.00014 -0.00110
Cl34 0.00593 0.00117 -0.00300
Cl35 -0.00006 -0.00177 -0.00137
Cl36 -0.00134 -0.00150 -0.00033
Br1 0.00064 0.00012 0.00013
Br2 -0.00023 0.00007 0.00082
Br3 0.00115 -0.00298 0.00323
Br4 0.00006 -0.00291 0.00187
Br5 0.00090 -0.00051 0.00024
Br6 0.00000 -0.00062 -0.00101
Br7 0.00064 0.00051 0.00062
Br8 -0.00021 -0.00052 -0.00102

Cl19 moved by -0.00103 -0.00150 0.01489
Na1 -0.00650 -0.00528 0.00743
Na2 0.00002 0.00041 0.00071
Al1 -0.00023 0.00131 -0.00055
Al2 -0.00069 0.00166 -0.00053
Al3 0.00154 -0.00032 0.00039
Al4 -0.00021 0.00020 -0.00113
Al5 -0.01835 0.00015 0.01440
Al6 0.00121 0.00049 0.00094
Ti1 0.00034 0.00030 -0.00006
Ti2 -0.00023 0.00061 -0.00089
Ti3 0.00129 0.00257 -0.00268
Ti4 -0.00023 0.00047 -0.00140
Ti5 -0.00032 -0.00083 0.00046
Ti6 -0.00032 0.00016 -0.00037
Cl1 0.00055 -0.00049 -0.00005
Cl2 -0.00007 -0.00006 -0.00028
Cl3 0.00017 0.00030 0.00039
Cl4 -0.00074 -0.00085 -0.00098
Cl5 0.00569 -0.00182 0.00140
Cl6 -0.00026 -0.00027 -0.00050
Cl7 -0.00178 -0.00215 -0.00211
Cl8 0.00013 -0.00122 0.00243
Cl9 -0.00280 0.00296 0.00173
Cl10 0.00064 -0.00038 0.00054
Cl11 -0.00054 0.00014 -0.00060
Cl12 -0.00021 0.00085 -0.00180
Cl13 0.00018 -0.00059 0.00001
Cl14 -0.00001 0.00029 -0.00089
Cl15 0.00011 0.00007 0.00026
Cl16 0.00020 -0.00004 0.00051
Cl17 0.00186 -0.00392 0.00173
Cl18 -0.00257 -0.00096 -0.00184
Cl19 0.02870 0.00601 -0.02920
Cl20 0.00087 -0.00039 0.00132
Cl21 -0.00033 0.00023 -0.00010
Cl22 0.00034 0.00019 0.00022
Cl23 0.00015 -0.00073 -0.00041
Cl24 0.00010 -0.00017 0.00158
Cl25 0.00022 -0.00061 0.00093
Cl26 -0.00081 0.00030 -0.00016
Cl27 0.00025 0.00227 0.00051
Cl28 -0.00051 0.00175 0.00125
Cl29 0.00010 -0.00007 0.00002
Cl30 0.00035 -0.00004 0.00023
Cl31 -0.00070 0.00025 -0.00059
Cl32 0.00000 0.00111 0.00243
Cl33 -0.00035 -0.00020 -0.00097
Cl34 -0.00755 0.00443 0.00178
Cl35 -0.00007 -0.00100 -0.00095
Cl36 -0.00129 -0.00125 -0.00032
Br1 0.00072 0.00001 0.00037
Br2 -0.00015 -0.00002 0.00068
Br3 0.00119 -0.00316 0.00358
Br4 -0.00025 -0.00214 0.00099
Br5 0.00066 -0.00019 0.00093
Br6 0.00014 -0.00043 -0.00084
Br7 0.00080 0.00043 0.00048
Br8 -0.00041 -0.00030 -0.00055

Cl19 moved by 0.00103 0.00150 -0.01489
Na1 0.00354 0.00447 -0.00567
Na2 -0.00031 0.00029 0.00032
Al1 0.00199 -0.00359 0.00304
Al2 -0.00032 0.00116 -0.00159
Al3 -0.00247 0.00046 -0.00070
Al4 0.00095 0.00052 -0.00103
Al5 0.01505 -0.00101 -0.01295
Al6 0.00103 -0.00015 -0.00047
Ti1 0.00020 0.00042 0.00126
Ti2 0.00012 0.00049 0.00040
Ti3 0.00104 0.00194 -0.00012
Ti4 -0.00054 0.00001 0.00113
Ti5 0.00064 0.00169 0.00064
Ti6 -0.00077 0.00079 0.00065
Cl1 0.00034 -0.00036 0.00029
Cl2 -0.00020 0.00017 0.00029
Cl3 0.00017 0.00024 0.00034
Cl4 -0.00003 -0.00039 -0.00071
Cl5 -0.00651 0.00310 -0.00099
Cl6 -0.00010 -0.00016 -0.00007
Cl7 -0.00205 -0.00253 -0.00282
Cl8 -0.00011 0.00486 0.00020
Cl9 -0.00251 0.00292 0.00138
Cl10 0.00025 -0.00040 0.00058
Cl11 -0.00047 0.00013 -0.00065
Cl12 -0.00101 0.00185 -0.00274
Cl13 0.00024 -0.00031 -0.00004
Cl14 0.00049 0.00065 -0.00138
Cl15 0.00040 -0.00045 -0.00067
Cl16 0.00006 0.00025 0.00095
Cl17 0.00116 -0.00143 -0.00490
Cl18 0.00459 0.00154 0.00207
Cl19 -0.02437 -0.00509 0.02882
Cl20 0.00046 0.00016 0.00024
Cl21 0.00014 0.00031 0.00006
Cl22 0.00041 0.00046 0.00003
Cl23 0.00059 -0.00005 0.00033
Cl24 -0.00018 -0.00033 0.00200
Cl25 0.00020 -0.00057 0.00078
Cl26 0.00073 -0.00091 0.00101
Cl27 0.00014 -0.00095 -0.00088
Cl28 -0.00009 0.00124 0.00103
Cl29 0.00033 -0.00006 -0.00010
Cl30 0.00020 -0.00014 0.00014
Cl31 -0.00091 -0.00102 -0.00145
Cl32 -0.00157 -0.00161 -0.00289
Cl33 -0.00012 -0.00008 -0.00122
Cl34 0.00893 -0.00395 -0.00154
Cl35 -0.00022 -0.00108 -0.00109
Cl36 -0.00120 -0.00104 -0.00025
Br1 0.00052 0.00027 -0.00019
Br2 0.00011 -0.00033 0.00013
Br3 0.00104 -0.00256 0.00255
Br4 -0.00129 0.00162 -0.00199
Br5 0.00100 -0.00071 -0.00008
Br6 -0.00006 -0.00067 -0.00107
Br7 0.00051 0.00051 0.00063
Br8 -0.00013 -0.00057 -0.00118

Cl20 moved by 0.01500 -0.00001 0.00001
Na1 -0.00147 -0.00030 0.00049
Na2 -0.00021 0.00037 0.00037
Al1 0.00143 -0.00190 0.00052
Al2 -0.00043 0.00145 -0.00157
Al3 -0.00054 -0.00018 -0.00093
Al4 -0.00005 0.00085 -0.00202
Al5 -0.00091 -0.00048 -0.00034
Al6 0.00113 0.00027 -0.00005
Ti1 0.00033 0.00123 0.00082
Ti2 -0.00072 0.00070 0.00090
Ti3 0.00011 0.00129 -0.00129
Ti4 0.04520 -0.03511 0.06156
Ti5 -0.00024 0.00081 0.00041
Ti6 -0.00081 0.00102 0.00036
Cl1 0.00040 -0.00044 0.00021
Cl2 -0.00015 0.00005 0.00010
Cl3 0.00002 -0.00025 0.00038
Cl4 -0.00034 -0.00049 -0.00071
Cl5 -0.00053 0.00050 0.00063
Cl6 -0.00015 -0.00027 -0.00015
Cl7 -0.00038 -0.00107 -0.00188
Cl8 0.00003 0.00204 0.00155
Cl9 -0.00275 0.00307 0.00153
Cl10 0.00113 -0.00034 0.00051
Cl11 -0.00056 0.00010 -0.00066
Cl12 -0.00072 0.00156 -0.00221
Cl13 0.00016 -0.00059 0.00001
Cl14 0.00081 0.00079 -0.00155
Cl15 -0.00392 0.00498 0.00221
Cl16 0.00004 0.00018 0.00097
Cl17 0.00171 -0.00207 -0.00069
Cl18 0.00105 0.00031 0.00025
Cl19 0.00133 0.00034 0.00023
Cl20 -0.04503 0.03700 -0.06626
Cl21 -0.00013 0.00044 0.00036
Cl22 -0.00342 -0.00434 -0.00315
Cl23 0.00038 -0.00043 0.00005
Cl24 -0.00010 -0.00044 0.00217
Cl25 0.00021 -0.00064 0.00091
Cl26 0.00003 -0.00037 0.00075
Cl27 0.00033 0.00066 0.00003
Cl28 -0.00003 0.00118 0.00099
Cl29 0.00489 -0.00340 0.00618
Cl30 0.00066 -0.00042 0.00072
Cl31 -0.00071 -0.00053 -0.00078
Cl32 -0.00085 -0.00040 -0.00008
Cl33 0.00098 0.00052 -0.00117
Cl34 0.00056 0.00032 0.00051
Cl35 -0.00001 -0.00120 -0.00092
Cl36 -0.00126 -0.00116 -0.00022
Br1 0.00068 0.00001 0.00015
Br2 0.00110 -0.00099 -0.00114
Br3 0.00115 -0.00286 0.00305
Br4 -0.00093 -0.00001 -0.00085
Br5 0.00082 -0.00055 0.00028
Br6 -0.00005 -0.00064 -0.00103
Br7 0.00094 0.00045 0.00056
Br8 -0.00016 -0.00066 -0.00116

Cl20 moved by -0.01500 0.00001 -0.00001
Na1 -0.00114 -0.00028 0.00107
Na2 -0.00009 0.00032 0.00066
Al1 0.00035 -0.00037 0.00195
Al2 -0.00057 0.00136 -0.00055
Al3 -0.00045 0.00034 0.00063
Al4 0.00081 -0.00014 -0.00013
Al5 -0.00133 -0.00054 0.00153
Al6 0.00110 0.00007 0.00052
Ti1 0.00021 -0.00051 0.00038
Ti2 0.00062 0.00039 -0.00141
Ti3 0.00224 0.00324 -0.00150
Ti4 -0.04650 0.03507 -0.06093
Ti5 0.00057 0.00004 0.00072
Ti6 -0.00023 -0.00007 -0.00011
Cl1 0.00049 -0.00041 0.00003
Cl2 -0.00012 0.00006 -0.00009
Cl3 0.00033 0.00078 0.00036
Cl4 -0.00043 -0.00075 -0.00097
Cl5 -0.00034 0.00079 -0.00020
Cl6 -0.00021 -0.00016 -0.00042
Cl7 -0.00352 -0.00367 -0.00307
Cl8 -0.00002 0.00163 0.00107
Cl9 -0.00256 0.00280 0.00159
Cl10 -0.00025 -0.00044 0.00061
Cl11 -0.00045 0.00016 -0.00059
Cl12 -0.00050 0.00114 -0.00232
Cl13 0.00026 -0.00030 -0.00003
Cl14 -0.00035 0.00014 -0.00071
Cl15 0.00445 -0.00534 -0.00268
Cl16 0.00023 0.00003 0.00050
Cl17 0.00130 -0.00326 -0.00261
Cl18 0.00107 0.00031 -0.00004
Cl19 0.00157 0.00036 -0.00016
Cl20 0.04683 -0.03668 0.06680
Cl21 -0.00005 0.00010 -0.00040
Cl22 0.00419 0.00504 0.00336
Cl23 0.00037 -0.00035 -0.00013
Cl24 0.00001 -0.00005 0.00140
Cl25 0.00021 -0.00055 0.00080
Cl26 -0.00009 -0.00026 0.00010
Cl27 0.00006 0.00064 -0.00041
Cl28 -0.00059 0.00183 0.00130
Cl29 -0.00436 0.00316 -0.00605
Cl30 -0.00011 0.00023 -0.00035
Cl31 -0.00091 -0.00023 -0.00126
Cl32 -0.00069 -0.00008 -0.00025
Cl33 -0.00143 -0.00077 -0.00100
Cl34 0.00077 0.00021 -0.00029
Cl35 -0.00028 -0.00088 -0.00113
Cl36 -0.00123 -0.00113 -0.00034
Br1 0.00056 0.00026 0.00003
Br2 -0.00119 0.00067 0.00200
Br3 0.00109 -0.00285 0.00307
Br4 -0.00059 -0.00056 -0.00012
Br5 0.00085 -0.00035 0.00056
Br6 0.00013 -0.00046 -0.00089
Br7 0.00036 0.00048 0.00056
Br8 -0.00038 -0.00021 -0.00057

Cl20 moved by -0.00061 0.01499 0.00000
Na1 -0.00107 -0.00024 0.00114
Na2 -0.00012 0.00026 0.00078
Al1 0.00009 0.00008 0.00206
Al2 -0.00056 0.00129 -0.00043
Al3 -0.00040 0.00044 0.00090
Al4 0.00078 -0.00019 0.00001
Al5 -0.00138 -0.00045 0.00186
Al6 0.00109 -0.00003 0.00058
Ti1 -0.00011 -0.00192 0.00026
Ti2 0.00029 0.00060 -0.00132
Ti3 0.00199 0.00267 -0.00247
Ti4 -0.03651 0.06491 -0.07954
Ti5 0.00047 -0.00042 0.00081
Ti6 -0.00108 -0.00061 0.00053
Cl1 0.00048 -0.00039 0.00000
Cl2 -0.00011 0.00009 -0.00010
Cl3 0.00064 0.00308 0.00098
Cl4 -0.00044 -0.00081 -0.00104
Cl5 -0.00029 0.00082 -0.00034
Cl6 -0.00023 -0.00011 -0.00047
Cl7 -0.00161 -0.00198 -0.00247
Cl8 -0.00002 0.00154 0.00100
Cl9 -0.00282 0.00303 0.00173
Cl10 -0.00002 -0.00049 0.00055
Cl11 -0.00026 0.00018 -0.00056
Cl12 -0.00041 0.00099 -0.00230
Cl13 0.00024 -0.00042 -0.00001
Cl14 -0.00026 0.00019 -0.00073
Cl15 0.00538 -0.00751 -0.00322
Cl16 0.00024 0.00003 0.00045
Cl17 0.00180 -0.00329 -0.00192
Cl18 0.00104 0.00027 -0.00009
Cl19 0.00161 0.00035 -0.00024
Cl20 0.03876 -0.06564 0.08665
Cl21 -0.00006 0.00006 -0.00052
Cl22 -0.00079 0.00693 -0.00534
Cl23 0.00037 -0.00030 -0.00015
Cl24 0.00003 0.00001 0.00131
Cl25 0.00004 -0.00033 0.00039
Cl26 -0.00012 -0.00026 0.00001
Cl27 0.00006 0.00065 -0.00047
Cl28 -0.00043 0.00173 0.00132
Cl29 -0.00687 -0.00144 0.00139
Cl30 -0.00002 0.00068 -0.00071
Cl31 -0.00096 -0.00014 -0.00140
Cl32 -0.00062 0.00017 -0.00020
Cl33 0.00116 0.00068 -0.00169
Cl34 0.00082 0.00012 -0.00043
Cl35 -0.00028 -0.00084 -0.00117
Cl36 -0.00121 -0.00110 -0.00035
Br1 0.00048 0.00038 -0.00019
Br2 -0.00049 0.00031 0.00138
Br3 0.00119 -0.00304 0.00340
Br4 -0.00052 -0.00058 -0.00011
Br5 0.00081 -0.00031 0.00065
Br6 0.00038 -0.00017 -0.00066
Br7 0.00038 0.00043 0.00059
Br8 -0.00052 0.00007 -0.00022

Cl20 moved by 0.00061 -0.01499 0.00000
Na1 -0.00155 -0.00035 0.00041
Na2 -0.00018 0.00043 0.00025
Al1 0.00170 -0.00236 0.00038
Al2 -0.00044 0.00152 -0.00169
Al3 -0.00060 -0.00028 -0.00120
Al4 -0.00002 0.00089 -0.00215
Al5 -0.00086 -0.00057 -0.00068
Al6 0.00114 0.00036 -0.00011
Ti1 0.00063 0.00260 0.00095
Ti2 -0.00040 0.00050 0.00082
Ti3 0.00033 0.00181 -0.00035
Ti4 0.03678 -0.06461 0.08168
Ti5 -0.00015 0.00126 0.00032
Ti6 -0.00002 0.00155 -0.00024
Cl1 0.00041 -0.00045 0.00024
Cl2 -0.00016 0.00003 0.00012
Cl3 -0.00029 -0.00245 -0.00021
Cl4 -0.00032 -0.00043 -0.00065
Cl5 -0.00058 0.00046 0.00078
Cl6 -0.00014 -0.00032 -0.00011
Cl7 -0.00222 -0.00268 -0.00245
Cl8 0.00004 0.00214 0.00163
Cl9 -0.00249 0.00286 0.00139
Cl10 0.00091 -0.00029 0.00057
Cl11 -0.00073 0.00009 -0.00068
Cl12 -0.00082 0.00171 -0.00222
Cl13 0.00018 -0.00049 -0.00002
Cl14 0.00074 0.00076 -0.00153
Cl15 -0.00492 0.00716 0.00278
Cl16 0.00003 0.00019 0.00102
Cl17 0.00121 -0.00203 -0.00136
Cl18 0.00108 0.00035 0.00030
Cl19 0.00128 0.00035 0.00030
Cl20 -0.03848 0.06556 -0.08767
Cl21 -0.00011 0.00048 0.00048
Cl22 0.00161 -0.00642 0.00581
Cl23 0.00037 -0.00047 0.00007
Cl24 -0.00011 -0.00049 0.00227
Cl25 0.00038 -0.00085 0.00131
Cl26 0.00006 -0.00036 0.00084
Cl27 0.00032 0.00065 0.00009
Cl28 -0.00016 0.00125 0.00097
Cl29 0.00728 0.00132 -0.00151
Cl30 0.00056 -0.00084 0.00105
Cl31 -0.00065 -0.00062 -0.00064
Cl32 -0.00092 -0.00064 -0.00013
Cl33 -0.00159 -0.00094 -0.00051
Cl34 0.00050 0.00042 0.00065
Cl35 -0.00002 -0.00124 -0.00088
Cl36 -0.00128 -0.00118 -0.00022
Br1 0.00075 -0.00010 0.00036
Br2 0.00044 -0.00066 -0.00057
Br3 0.00105 -0.00268 0.00273
Br4 -0.00101 0.00001 -0.00087
Br5 0.00085 -0.00059 0.00019
Br6 -0.00030 -0.00092 -0.00125
Br7 0.00092 0.00050 0.00053
Br8 -0.00002 -0.00094 -0.00150

Cl20 moved by -0.00103 -0.00150 0.01489
Na1 -0.00169 -0.00032 0.00000
Na2 -0.00022 0.00044 0.00001
Al1 0.00188 -0.00290 -0.00094
Al2 -0.00040 0.00145 -0.00243
Al3 -0.00073 -0.00042 -0.00225
Al4 -0.00044 0.00138 -0.00323
Al5 -0.00068 -0.00030 -0.00192
Al6 0.00115 0.00037 -0.00058
Ti1 0.00036 0.00246 0.00149
Ti2 -0.00095 0.00032 0.00109
Ti3 0.00013 0.00098 0.00009
Ti4 0.06268 -0.08434 0.16408
Ti5 -0.00033 0.00184 0.00024
Ti6 -0.00013 0.00244 0.00007
Cl1 0.00037 -0.00045 0.00039
Cl2 -0.00019 0.00007 0.00030
Cl3 -0.00025 -0.00068 0.00064
Cl4 -0.00028 -0.00032 -0.00045
Cl5 -0.00067 0.00018 0.00132
Cl6 -0.00010 -0.00036 0.00010
Cl7 -0.00154 -0.00210 -0.00221
Cl8 0.00014 0.00235 0.00198
Cl9 -0.00260 0.00300 0.00135
Cl10 0.00131 -0.00026 0.00053
Cl11 -0.00057 0.00005 -0.00072
Cl12 -0.00077 0.00179 -0.00197
Cl13 0.00023 -0.00031 -0.00005
Cl14 0.00108 0.00092 -0.00179
Cl15 -0.00186 0.00292 0.01055
Cl16 -0.00007 0.00030 0.00132
Cl17 0.00199 -0.00133 0.00053
Cl18 0.00109 0.00028 0.00051
Cl19 0.00116 0.00029 0.00056
Cl20 -0.06809 0.09038 -0.16988
Cl21 -0.00008 0.00058 0.00093
Cl22 -0.00395 -0.01082 -0.00231
Cl23 0.00039 -0.00047 0.00020
Cl24 -0.00018 -0.00072 0.00274
Cl25 0.00041 -0.00095 0.00144
Cl26 0.00016 -0.00049 0.00127
Cl27 0.00048 0.00068 0.00038
Cl28 0.00017 0.00083 0.00077
Cl29 0.01262 0.00217 -0.00434
Cl30 0.00092 -0.00115 0.00167
Cl31 -0.00056 -0.00075 -0.00042
Cl32 -0.00102 -0.00098 -0.00013
Cl33 -0.00120 -0.00066 -0.00046
Cl34 0.00040 0.00036 0.00113
Cl35 0.00009 -0.00137 -0.00075
Cl36 -0.00127 -0.00115 -0.00012
Br1 0.00066 -0.00005 0.00008
Br2 -0.00043 -0.00024 -0.00003
Br3 0.00103 -0.00259 0.00250
Br4 -0.00105 0.00003 -0.00086
Br5 0.00081 -0.00071 0.00002
Br6 -0.00046 -0.00117 -0.00142
Br7 0.00105 0.00049 0.00053
Br8 0.00004 -0.00103 -0.00164

Cl20 moved by 0.00103 0.00150 -0.01489
Na1 -0.00092 -0.00026 0.00155
Na2 -0.00008 0.00026 0.00102
Al1 -0.00009 0.00065 0.00342
Al2 -0.00059 0.00137 0.00032
Al3 -0.00027 0.00056 0.00195
Al4 0.00121 -0.00067 0.00108
Al5 -0.00155 -0.00072 0.00311
Al6 0.00109 -0.00003 0.00105
Ti1 0.00019 -0.00168 -0.00030
Ti2 0.00083 0.00080 -0.00152
Ti3 0.00218 0.00352 -0.00292
Ti4 -0.05898 0.07948 -0.15663
Ti5 0.00065 -0.00099 0.00089
Ti6 -0.00095 -0.00150 0.00018
Cl1 0.00052 -0.00040 -0.00015
Cl2 -0.00007 0.00004 -0.00029
Cl3 0.00057 0.00116 0.00009
Cl4 -0.00048 -0.00091 -0.00123
Cl5 -0.00020 0.00110 -0.00088
Cl6 -0.00027 -0.00007 -0.00068
Cl7 -0.00227 -0.00256 -0.00270
Cl8 -0.00013 0.00132 0.00064
Cl9 -0.00272 0.00288 0.00176
Cl10 -0.00041 -0.00052 0.00059
Cl11 -0.00045 0.00021 -0.00053
Cl12 -0.00045 0.00090 -0.00257
Cl13 0.00018 -0.00060 0.00003
Cl14 -0.00060 0.00002 -0.00047
Cl15 0.00237 -0.00329 -0.01071
Cl16 0.00033 -0.00009 0.00014
Cl17 0.00098 -0.00402 -0.00387
Cl18 0.00104 0.00034 -0.00029
Cl19 0.00173 0.00042 -0.00050
Cl20 0.06493 -0.08529 0.16380
Cl21 -0.00009 -0.00004 -0.00097
Cl22 0.00460 0.01136 0.00247
Cl23 0.00035 -0.00031 -0.00028
Cl24 0.00009 0.00023 0.00083
Cl25 0.00001 -0.00024 0.00027
Cl26 -0.00022 -0.00014 -0.00042
Cl27 -0.00009 0.00062 -0.00076
Cl28 -0.00077 0.00217 0.00153
Cl29 -0.01205 -0.00220 0.00411
Cl30 -0.00037 0.00100 -0.00133
Cl31 -0.00105 -0.00002 -0.00162
Cl32 -0.00053 0.00051 -0.00020
Cl33 0.00072 0.00038 -0.00172
Cl34 0.00092 0.00017 -0.00090
Cl35 -0.00039 -0.00071 -0.00130
Cl36 -0.00122 -0.00113 -0.00045
Br1 0.00059 0.00032 0.00012
Br2 0.00040 -0.00014 0.00080
Br3 0.00121 -0.00314 0.00364
Br4 -0.00048 -0.00058 -0.00013
Br5 0.00086 -0.00019 0.00083
Br6 0.00054 0.00007 -0.00048
Br7 0.00025 0.00045 0.00058
Br8 -0.00057 0.00015 -0.00010

Cl21 moved by 0.01500 -0.00001 0.00001
Na1 -0.00146 -0.00010 0.00015
Na2 -0.00002 0.00050 0.00061
Al1 0.00029 -0.00149 0.00157
Al2 -0.00084 0.00177 -0.00131
Al3 0.02920 -0.03180 -0.05004
Al4 0.00010 0.00063 -0.00068
Al5 -0.00544 -0.00541 0.00100
Al6 0.00130 0.00062 0.00010
Ti1 0.00045 0.00033 0.00065
Ti2 0.00097 -0.00035 0.00115
Ti3 0.00116 0.00224 -0.00107
Ti4 0.00091 -0.00037 -0.00061
Ti5 -0.00066 0.00081 0.00057
Ti6 -0.00049 0.00045 0.00059
Cl1 0.00055 -0.00046 0.00020
Cl2 -0.00016 -0.00004 0.00009
Cl3 0.00017 0.00028 0.00036
Cl4 -0.00313 -0.00151 -0.00175
Cl5 0.00011 0.00125 -0.00028
Cl6 -0.00016 -0.00039 -0.00019
Cl7 -0.00197 -0.00240 -0.00255
Cl8 0.00017 0.00191 0.00137
Cl9 -0.00261 0.00290 0.00150
Cl10 -0.00007 -0.00030 0.00061
Cl11 -0.00064 0.00012 -0.00064
Cl12 -0.00059 0.00148 -0.00242
Cl13 0.00026 -0.00001 -0.00007
Cl14 0.00030 0.00051 -0.00119
Cl15 0.00050 0.00010 0.00103
Cl16 0.00027 0.00002 0.00080
Cl17 0.00163 -0.00264 -0.00169
Cl18 0.01278 -0.00061 -0.00690
Cl19 0.00450 0.00067 0.00004
Cl20 0.00062 -0.00009 0.00079
Cl21 -0.04125 0.03403 0.05733
Cl22 0.00037 0.00041 0.00008
Cl23 0.00026 -0.00074 -0.00005
Cl24 0.00007 -0.00037 0.00186
Cl25 0.00015 -0.00049 0.00062
Cl26 -0.00348 -0.00035 0.00138
Cl27 0.00040 0.00047 -0.00034
Cl28 -0.00026 0.00144 0.00106
Cl29 -0.00041 -0.00008 -0.00021
Cl30 0.00031 -0.00013 0.00005
Cl31 -0.00060 -0.00052 -0.00071
Cl32 -0.00002 -0.00064 -0.00077
Cl33 -0.00018 -0.00010 -0.00117
Cl34 0.00362 0.00286 0.00052
Cl35 -0.00008 -0.00113 -0.00109
Cl36 -0.00138 -0.00129 -0.00026
Br1 0.00060 0.00016 0.00003
Br2 0.00009 -0.00034 0.00010
Br3 0.00110 -0.00279 0.00296
Br4 0.00091 0.00233 -0.00195
Br5 0.00094 -0.00056 0.00020
Br6 -0.00003 -0.00062 -0.00104
Br7 0.00119 0.00029 0.00032
Br8 -0.00029 -0.00045 -0.00083

Cl21 moved by -0.01500 0.00001 -0.00001
Na1 -0.00115 -0.00050 0.00139
Na2 -0.00027 0.00020 0.00042
Al1 0.00151 -0.00079 0.00089
Al2 -0.00017 0.00104 -0.00081
Al3 -0.02943 0.03218 0.05008
Al4 0.00065 0.00009 -0.00148
Al5 0.00318 0.00441 0.00020
Al6 0.00093 -0.00028 0.00036
Ti1 0.00009 0.00040 0.00056
Ti2 -0.00105 0.00144 -0.00162
Ti3 0.00117 0.00227 -0.00172
Ti4 -0.00168 0.00083 0.00033
Ti5 0.00097 0.00006 0.00056
Ti6 -0.00060 0.00051 -0.00029
Cl1 0.00034 -0.00039 0.00004
Cl2 -0.00011 0.00015 -0.00007
Cl3 0.00017 0.00025 0.00038
Cl4 0.00238 0.00020 0.00002
Cl5 -0.00097 0.00003 0.00072
Cl6 -0.00021 -0.00005 -0.00038
Cl7 -0.00186 -0.00228 -0.00239
Cl8 -0.00016 0.00176 0.00126
Cl9 -0.00270 0.00298 0.00161
Cl10 0.00094 -0.00048 0.00051
Cl11 -0.00037 0.00015 -0.00060
Cl12 -0.00063 0.00123 -0.00211
Cl13 0.00015 -0.00089 0.00005
Cl14 0.00018 0.00043 -0.00108
Cl15 -0.00001 -0.00047 -0.00146
Cl16 0.00000 0.00020 0.00067
Cl17 0.00138 -0.00267 -0.00160
Cl18 -0.01087 0.00131 0.00728
Cl19 -0.00155 0.00003 0.00004
Cl20 0.00070 -0.00014 0.00077
Cl21 0.04046 -0.03372 -0.05770
Cl22 0.00038 0.00024 0.00017
Cl23 0.00049 -0.00003 -0.00003
Cl24 -0.00015 -0.00012 0.00172
Cl25 0.00027 -0.00069 0.00109
Cl26 0.00342 -0.00028 -0.00063
Cl27 -0.00002 0.00082 -0.00004
Cl28 -0.00033 0.00154 0.00122
Cl29 0.00083 -0.00005 0.00013
Cl30 0.00024 -0.00006 0.00032
Cl31 -0.00101 -0.00025 -0.00133
Cl32 -0.00149 0.00015 0.00041
Cl33 -0.00029 -0.00018 -0.00102
Cl34 -0.00238 -0.00241 -0.00030
Cl35 -0.00021 -0.00095 -0.00096
Cl36 -0.00111 -0.00099 -0.00031
Br1 0.00064 0.00011 0.00015
Br2 -0.00013 -0.00001 0.00071
Br3 0.00114 -0.00292 0.00316
Br4 -0.00237 -0.00281 0.00094
Br5 0.00072 -0.00034 0.00064
Br6 0.00011 -0.00048 -0.00088
Br7 0.00013 0.00065 0.00080
Br8 -0.00025 -0.00043 -0.00090

Cl21 moved by -0.00061 0.01499 0.00000
Na1 -0.00103 -0.00022 0.00178
Na2 -0.00122 -0.00057 -0.00054
Al1 0.00087 -0.00120 0.00149
Al2 -0.00027 0.00011 -0.00111
Al3 -0.03347 0.06727 0.08805
Al4 0.00056 0.00021 -0.00187
Al5 -0.00075 0.00323 0.00242
Al6 0.00084 -0.00282 0.00009
Ti1 0.00027 -0.00005 0.00045
Ti2 -0.00043 0.00090 0.00070
Ti3 0.00124 0.00218 -0.00185
Ti4 -0.00158 0.00096 -0.00058
Ti5 0.00096 -0.00066 0.00003
Ti6 -0.00081 0.00077 -0.00063
Cl1 0.00054 -0.00022 0.00007
Cl2 -0.00025 0.00093 0.00018
Cl3 0.00022 0.00047 0.00036
Cl4 -0.00120 0.01072 0.00809
Cl5 -0.00060 0.00048 0.00007
Cl6 -0.00037 0.00090 -0.00062
Cl7 -0.00186 -0.00227 -0.00238
Cl8 -0.00007 0.00187 0.00121
Cl9 -0.00274 0.00304 0.00165
Cl10 0.00118 0.00033 0.00002
Cl11 -0.00051 0.00020 -0.00061
Cl12 -0.00064 0.00140 -0.00230
Cl13 0.00031 -0.00013 -0.00005
Cl14 0.00015 0.00041 -0.00104
Cl15 0.00035 -0.00049 -0.00067
Cl16 -0.00008 0.00048 0.00079
Cl17 0.00155 -0.00273 -0.00173
Cl18 -0.00354 -0.00274 0.00220
Cl19 0.00025 -0.00001 -0.00012
Cl20 0.00083 -0.00032 0.00108
Cl21 0.03602 -0.08180 -0.09943
Cl22 0.00036 0.00020 0.00019
Cl23 0.00079 0.00292 -0.00055
Cl24 -0.00027 -0.00020 0.00183
Cl25 0.00039 -0.00090 0.00153
Cl26 0.00002 -0.00383 0.00008
Cl27 0.00034 0.00073 0.00005
Cl28 -0.00023 0.00140 0.00113
Cl29 0.00082 -0.00007 0.00022
Cl30 0.00033 -0.00014 0.00046
Cl31 -0.00088 -0.00015 -0.00126
Cl32 -0.00101 0.00046 0.00029
Cl33 -0.00038 -0.00020 -0.00097
Cl34 0.00315 0.00086 -0.00066
Cl35 -0.00023 -0.00085 -0.00083
Cl36 -0.00085 -0.00046 -0.00021
Br1 0.00062 0.00015 0.00011
Br2 0.00012 -0.00047 0.00000
Br3 0.00118 -0.00294 0.00320
Br4 0.00073 0.00129 -0.00139
Br5 0.00058 -0.00013 0.00098
Br6 0.00015 -0.00042 -0.00083
Br7 -0.00008 0.00245 0.00205
Br8 -0.00033 -0.00034 -0.00074

Cl21 moved by 0.00061 -0.01499 0.00000
Na1 -0.00158 -0.00038 -0.00024
Na2 0.00091 0.00126 0.00156
Al1 0.00093 -0.00109 0.00098
Al2 -0.00073 0.00271 -0.00101
Al3 0.03127 -0.06655 -0.08505
Al4 0.00020 0.00051 -0.00029
Al5 -0.00150 -0.00429 -0.00126
Al6 0.00141 0.00318 0.00039
Ti1 0.00026 0.00078 0.00075
Ti2 0.00034 0.00024 -0.00122
Ti3 0.00110 0.00233 -0.00095
Ti4 0.00082 -0.00051 0.00031
Ti5 -0.00066 0.00152 0.00110
Ti6 -0.00028 0.00019 0.00091
Cl1 0.00035 -0.00063 0.00017
Cl2 -0.00002 -0.00082 -0.00017
Cl3 0.00012 0.00005 0.00038
Cl4 0.00041 -0.01172 -0.00958
Cl5 -0.00027 0.00080 0.00037
Cl6 0.00000 -0.00134 0.00006
Cl7 -0.00197 -0.00241 -0.00256
Cl8 0.00008 0.00180 0.00142
Cl9 -0.00257 0.00284 0.00146
Cl10 -0.00030 -0.00108 0.00108
Cl11 -0.00049 0.00007 -0.00063
Cl12 -0.00059 0.00130 -0.00223
Cl13 0.00010 -0.00079 0.00002
Cl14 0.00033 0.00053 -0.00123
Cl15 0.00016 0.00012 0.00027
Cl16 0.00034 -0.00026 0.00067
Cl17 0.00145 -0.00258 -0.00155
Cl18 0.00571 0.00334 -0.00200
Cl19 0.00265 0.00072 0.00018
Cl20 0.00049 0.00009 0.00047
Cl21 -0.03502 0.08175 0.09610
Cl22 0.00040 0.00046 0.00006
Cl23 -0.00005 -0.00380 0.00051
Cl24 0.00018 -0.00030 0.00175
Cl25 0.00004 -0.00029 0.00018
Cl26 -0.00008 0.00319 0.00066
Cl27 0.00005 0.00056 -0.00043
Cl28 -0.00036 0.00159 0.00116
Cl29 -0.00039 -0.00006 -0.00030
Cl30 0.00022 -0.00004 -0.00008
Cl31 -0.00073 -0.00062 -0.00078
Cl32 -0.00052 -0.00094 -0.00063
Cl33 -0.00009 -0.00007 -0.00122
Cl34 -0.00188 -0.00034 0.00089
Cl35 -0.00006 -0.00123 -0.00122
Cl36 -0.00164 -0.00184 -0.00036
Br1 0.00062 0.00013 0.00007
Br2 -0.00016 0.00012 0.00082
Br3 0.00106 -0.00278 0.00293
Br4 -0.00222 -0.00184 0.00042
Br5 0.00109 -0.00077 -0.00015
Br6 -0.00007 -0.00069 -0.00108
Br7 0.00141 -0.00160 -0.00100
Br8 -0.00021 -0.00054 -0.00100

Cl21 moved by -0.00103 -0.00150 0.01489
Na1 -0.00241 0.00144 0.00085
Na2 -0.00062 -0.00035 0.00028
Al1 0.00130 -0.00038 0.00079
Al2 -0.00016 0.00099 -0.00006
Al3 -0.04965 0.08236 0.14533
Al4 0.00024 -0.00033 -0.00188
Al5 0.00060 0.00370 0.00318
Al6 0.00118 -0.00004 0.00087
Ti1 0.00008 0.00044 0.00010
Ti2 0.00136 0.00163 -0.00068
Ti3 0.00072 0.00264 -0.00346
Ti4 -0.00139 0.00009 -0.00238
Ti5 0.00189 -0.00144 0.00027
Ti6 -0.00045 0.00000 -0.00206
Cl1 0.00043 -0.00036 -0.00013
Cl2 -0.00006 0.00018 -0.00041
Cl3 0.00014 0.00019 0.00040
Cl4 -0.00082 0.00437 -0.00059
Cl5 -0.00079 0.00023 0.00026
Cl6 -0.00025 0.00002 -0.00048
Cl7 -0.00158 -0.00191 -0.00198
Cl8 -0.00014 0.00161 0.00121
Cl9 -0.00267 0.00292 0.00169
Cl10 -0.00054 -0.00144 0.00098
Cl11 -0.00036 0.00017 -0.00055
Cl12 -0.00056 0.00113 -0.00203
Cl13 0.00004 -0.00102 0.00001
Cl14 -0.00016 0.00019 -0.00074
Cl15 0.00060 -0.00010 0.00097
Cl16 -0.00004 0.00015 0.00029
Cl17 0.00160 -0.00288 -0.00153
Cl18 -0.00665 0.00079 0.00176
Cl19 0.00128 -0.00018 -0.00009
Cl20 0.00102 -0.00058 0.00167
Cl21 0.05805 -0.09171 -0.16662
Cl22 0.00048 0.00064 0.00023
Cl23 0.00025 -0.00155 0.00016
Cl24 -0.00009 0.00000 0.00149
Cl25 0.00049 -0.00079 0.00175
Cl26 -0.00032 0.00151 0.01693
Cl27 0.00036 0.00104 0.00012
Cl28 -0.00055 0.00201 0.00158
Cl29 0.00080 -0.00011 0.00069
Cl30 0.00032 -0.00002 0.00048
Cl31 -0.00117 0.00012 -0.00175
Cl32 -0.00127 0.00080 0.00052
Cl33 -0.00066 -0.00032 -0.00064
Cl34 0.00097 -0.00073 -0.00174
Cl35 -0.00020 -0.00076 -0.00085
Cl36 -0.00125 -0.00107 -0.00039
Br1 0.00072 0.00001 0.00038
Br2 -0.00016 -0.00007 0.00075
Br3 0.00157 -0.00342 0.00411
Br4 -0.00146 -0.00105 -0.00057
Br5 0.00051 -0.00007 0.00119
Br6 0.00034 -0.00016 -0.00059
Br7 -0.00054 0.00180 0.00157
Br8 -0.00031 -0.00035 -0.00075

Cl21 moved by 0.00103 0.00150 -0.01489
Na1 -0.00021 -0.00203 0.00073
Na2 0.00033 0.00104 0.00076
Al1 0.00050 -0.00190 0.00170
Al2 -0.00084 0.00182 -0.00207
Al3 0.04555 -0.07652 -0.13925
Al4 0.00052 0.00105 -0.00027
Al5 -0.00283 -0.00474 -0.00199
Al6 0.00105 0.00034 -0.00041
Ti1 0.00046 0.00027 0.00110
Ti2 -0.00150 -0.00054 0.00017
Ti3 0.00161 0.00187 0.00067
Ti4 0.00064 0.00038 0.00213
Ti5 -0.00160 0.00232 0.00084
Ti6 -0.00064 0.00095 0.00235
Cl1 0.00046 -0.00049 0.00037
Cl2 -0.00021 -0.00007 0.00043
Cl3 0.00021 0.00035 0.00034
Cl4 0.00005 -0.00565 -0.00116
Cl5 -0.00008 0.00106 0.00016
Cl6 -0.00012 -0.00045 -0.00010
Cl7 -0.00225 -0.00277 -0.00296
Cl8 0.00015 0.00207 0.00141
Cl9 -0.00263 0.00295 0.00142
Cl10 0.00144 0.00069 0.00013
Cl11 -0.00065 0.00010 -0.00069
Cl12 -0.00066 0.00157 -0.00251
Cl13 0.00038 0.00012 -0.00004
Cl14 0.00064 0.00074 -0.00152
Cl15 -0.00011 -0.00027 -0.00139
Cl16 0.00031 0.00007 0.00118
Cl17 0.00141 -0.00244 -0.00176
Cl18 0.00874 -0.00014 -0.00157
Cl19 0.00161 0.00089 0.00016
Cl20 0.00030 0.00035 -0.00012
Cl21 -0.05510 0.08653 0.15994
Cl22 0.00027 0.00000 0.00002
Cl23 0.00050 0.00079 -0.00023
Cl24 0.00001 -0.00049 0.00209
Cl25 -0.00007 -0.00039 -0.00005
Cl26 0.00025 -0.00207 -0.01568
Cl27 0.00003 0.00026 -0.00049
Cl28 -0.00005 0.00098 0.00071
Cl29 -0.00039 -0.00002 -0.00082
Cl30 0.00023 -0.00017 -0.00012
Cl31 -0.00043 -0.00089 -0.00028
Cl32 -0.00025 -0.00130 -0.00087
Cl33 0.00019 0.00005 -0.00155
Cl34 0.00038 0.00128 0.00197
Cl35 -0.00009 -0.00132 -0.00120
Cl36 -0.00123 -0.00121 -0.00017
Br1 0.00052 0.00026 -0.00019
Br2 0.00011 -0.00028 0.00007
Br3 0.00067 -0.00230 0.00202
Br4 -0.00007 0.00048 -0.00038
Br5 0.00116 -0.00084 -0.00035
Br6 -0.00027 -0.00094 -0.00132
Br7 0.00187 -0.00090 -0.00047
Br8 -0.00023 -0.00053 -0.00098

Cl22 moved by 0.01500 -0.00001 0.00001
Na1 -0.00130 -0.00021 0.00079
Na2 -0.00017 0.00026 0.00050
Al1 0.00070 -0.00075 0.00114
Al2 -0.00047 0.00114 -0.00112
Al3 -0.00049 0.00004 -0.00041
Al4 0.00048 0.00012 -0.00101
Al5 -0.00117 0.00006 0.00078
Al6 0.00112 0.00010 0.00028
Ti1 0.00055 -0.00123 0.00061
Ti2 -0.00047 -0.00004 -0.00042
Ti3 0.00048 0.00213 -0.00182
Ti4 0.03528 0.05949 0.00028
Ti5 -0.00042 -0.00008 0.00086
Ti6 -0.00096 -0.00001 0.00034
Cl1 0.00043 -0.00037 0.00013
Cl2 -0.00014 0.00010 -0.00001
Cl3 0.00042 0.00109 0.00036
Cl4 -0.00038 -0.00058 -0.00079
Cl5 -0.00042 0.00058 0.00018
Cl6 -0.00019 -0.00018 -0.00030
Cl7 -0.00113 -0.00207 -0.00198
Cl8 0.00003 0.00177 0.00130
Cl9 -0.00271 0.00290 0.00153
Cl10 0.00074 -0.00030 0.00060
Cl11 -0.00073 0.00022 -0.00062
Cl12 -0.00052 0.00121 -0.00211
Cl13 0.00032 -0.00005 -0.00002
Cl14 0.00103 0.00026 -0.00144
Cl15 -0.00314 -0.00114 0.00472
Cl16 0.00009 0.00023 0.00080
Cl17 0.00153 -0.00284 -0.00175
Cl18 0.00102 0.00012 0.00014
Cl19 0.00147 0.00027 -0.00001
Cl20 -0.00313 -0.00150 -0.00392
Cl21 -0.00009 0.00025 0.00009
Cl22 -0.03661 -0.06460 0.00011
Cl23 0.00037 -0.00038 -0.00007
Cl24 -0.00005 -0.00020 0.00176
Cl25 0.00019 -0.00053 0.00076
Cl26 0.00000 -0.00036 0.00051
Cl27 0.00019 0.00070 -0.00018
Cl28 -0.00032 0.00154 0.00114
Cl29 0.00336 0.00730 -0.00003
Cl30 0.00022 0.00002 0.00011
Cl31 -0.00088 -0.00026 -0.00123
Cl32 0.00067 0.00019 -0.00078
Cl33 0.00008 0.00002 -0.00134
Cl34 0.00080 -0.00007 -0.00010
Cl35 -0.00018 -0.00093 -0.00100
Cl36 -0.00122 -0.00105 -0.00028
Br1 0.00054 0.00040 -0.00027
Br2 -0.00005 0.00001 0.00051
Br3 0.00123 -0.00300 0.00328
Br4 -0.00078 -0.00026 -0.00045
Br5 0.00281 0.00064 0.00004
Br6 0.00016 -0.00036 -0.00083
Br7 0.00221 0.00028 0.00103
Br8 -0.00038 -0.00013 -0.00052

Cl22 moved by -0.01500 0.00001 -0.00001
Na1 -0.00132 -0.00038 0.00076
Na2 -0.00013 0.00043 0.00053
Al1 0.00110 -0.00154 0.00133
Al2 -0.00053 0.00168 -0.00100
Al3 -0.00050 0.00012 0.00011
Al4 0.00027 0.00060 -0.00115
Al5 -0.00107 -0.00108 0.00040
Al6 0.00111 0.00024 0.00018
Ti1 -0.00003 0.00198 0.00060
Ti2 0.00037 0.00115 -0.00007
Ti3 0.00188 0.00240 -0.00098
Ti4 -0.03676 -0.05885 -0.00054
Ti5 0.00077 0.00093 0.00026
Ti6 -0.00013 0.00097 -0.00006
Cl1 0.00046 -0.00048 0.00011
Cl2 -0.00013 0.00001 0.00002
Cl3 -0.00008 -0.00057 0.00038
Cl4 -0.00038 -0.00066 -0.00089
Cl5 -0.00045 0.00070 0.00026
Cl6 -0.00017 -0.00025 -0.00027
Cl7 -0.00274 -0.00262 -0.00298
Cl8 -0.00001 0.00191 0.00132
Cl9 -0.00261 0.00298 0.00159
Cl10 0.00015 -0.00048 0.00052
Cl11 -0.00027 0.00005 -0.00062
Cl12 -0.00071 0.00149 -0.00243
Cl13 0.00009 -0.00086 -0.00001
Cl14 -0.00054 0.00066 -0.00083
Cl15 0.00368 0.00072 -0.00516
Cl16 0.00017 -0.00001 0.00067
Cl17 0.00147 -0.00247 -0.00153
Cl18 0.00111 0.00050 0.00008
Cl19 0.00142 0.00043 0.00007
Cl20 0.00449 0.00122 0.00550
Cl21 -0.00008 0.00029 -0.00012
Cl22 0.03803 0.06499 0.00010
Cl23 0.00037 -0.00040 -0.00001
Cl24 -0.00004 -0.00030 0.00182
Cl25 0.00024 -0.00066 0.00095
Cl26 -0.00006 -0.00026 0.00033
Cl27 0.00020 0.00059 -0.00019
Cl28 -0.00028 0.00144 0.00114
Cl29 -0.00285 -0.00719 -0.00005
Cl30 0.00034 -0.00021 0.00026
Cl31 -0.00073 -0.00051 -0.00081
Cl32 -0.00228 -0.00066 0.00049
Cl33 -0.00055 -0.00030 -0.00085
Cl34 0.00052 0.00061 0.00032
Cl35 -0.00011 -0.00115 -0.00105
Cl36 -0.00127 -0.00124 -0.00029
Br1 0.00071 -0.00013 0.00046
Br2 0.00001 -0.00037 0.00030
Br3 0.00101 -0.00272 0.00284
Br4 -0.00075 -0.00030 -0.00053
Br5 -0.00123 -0.00159 0.00083
Br6 -0.00008 -0.00074 -0.00109
Br7 -0.00088 0.00063 0.00011
Br8 -0.00016 -0.00075 -0.00122

Cl22 moved by -0.00061 0.01499 0.00000
Na1 -0.00123 0.00000 0.00084
Na2 -0.00020 0.00005 0.00048
Al1 0.00007 0.00031 0.00094
Al2 -0.00035 0.00039 -0.00137
Al3 -0.00057 0.00017 -0.00085
Al4 0.00078 -0.00051 -0.00073
Al5 -0.00144 0.00163 0.00136
Al6 0.00106 -0.00020 0.00044
Ti1 0.00081 -0.00453 0.00055
Ti2 -0.00101 -0.00158 -0.00120
Ti3 0.00176 0.00483 -0.00244
Ti4 0.05959 0.21625 0.00102
Ti5 -0.00052 0.00225 0.00271
Ti6 -0.00173 -0.00123 0.00082
Cl1 0.00037 -0.00021 0.00017
Cl2 -0.00014 0.00025 -0.00004
Cl3 0.00106 0.00319 0.00035
Cl4 -0.00038 -0.00057 -0.00070
Cl5 -0.00036 0.00044 0.00004
Cl6 -0.00022 -0.00006 -0.00035
Cl7 -0.00188 -0.00291 -0.00305
Cl8 0.00009 0.00158 0.00129
Cl9 -0.00262 0.00276 0.00165
Cl10 0.00116 -0.00021 0.00063
Cl11 -0.00099 0.00029 -0.00062
Cl12 -0.00029 0.00085 -0.00180
Cl13 0.00062 0.00099 -0.00003
Cl14 -0.00107 -0.00066 -0.00027
Cl15 -0.00438 0.00564 0.01108
Cl16 -0.00002 0.00054 0.00103
Cl17 0.00169 -0.00333 -0.00195
Cl18 0.00091 -0.00036 0.00014
Cl19 0.00163 0.00003 -0.00013
Cl20 -0.00391 0.00646 -0.00996
Cl21 0.00000 0.00014 0.00030
Cl22 -0.06542 -0.22825 -0.00068
Cl23 0.00040 -0.00030 -0.00016
Cl24 -0.00006 -0.00006 0.00166
Cl25 0.00011 -0.00036 0.00049
Cl26 0.00005 -0.00049 0.00066
Cl27 0.00017 0.00082 -0.00020
Cl28 -0.00041 0.00169 0.00117
Cl29 0.01468 -0.00331 -0.00053
Cl30 0.00003 0.00030 -0.00013
Cl31 -0.00107 0.00008 -0.00185
Cl32 -0.00074 -0.00178 -0.00007
Cl33 0.00073 0.00035 -0.00186
Cl34 0.00108 -0.00087 -0.00076
Cl35 -0.00029 -0.00065 -0.00097
Cl36 -0.00111 -0.00076 -0.00023
Br1 0.00019 0.00198 -0.00074
Br2 -0.00011 0.00034 0.00107
Br3 0.00145 -0.00330 0.00370
Br4 -0.00078 -0.00029 -0.00033
Br5 0.00308 0.00000 -0.00073
Br6 0.00046 0.00009 -0.00053
Br7 0.00008 0.00031 0.00067
Br8 -0.00074 0.00173 -0.00011

Cl22 moved by 0.00061 -0.01499 0.00000
Na1 -0.00139 -0.00059 0.00071
Na2 -0.00010 0.00064 0.00054
Al1 0.00173 -0.00259 0.00152
Al2 -0.00064 0.00241 -0.00076
Al3 -0.00043 -0.00001 0.00054
Al4 -0.00003 0.00122 -0.00142
Al5 -0.00080 -0.00262 -0.00016
Al6 0.00118 0.00053 0.00003
Ti1 -0.00029 0.00525 0.00065
Ti2 0.00088 0.00268 0.00071
Ti3 0.00055 -0.00036 -0.00039
Ti4 -0.05553 -0.20257 -0.00113
Ti5 0.00083 -0.00148 -0.00160
Ti6 0.00063 0.00218 -0.00053
Cl1 0.00053 -0.00064 0.00007
Cl2 -0.00013 -0.00013 0.00006
Cl3 -0.00072 -0.00267 0.00039
Cl4 -0.00038 -0.00067 -0.00098
Cl5 -0.00051 0.00084 0.00040
Cl6 -0.00015 -0.00037 -0.00022
Cl7 -0.00192 -0.00175 -0.00186
Cl8 -0.00008 0.00209 0.00134
Cl9 -0.00270 0.00313 0.00147
Cl10 -0.00027 -0.00057 0.00049
Cl11 0.00000 -0.00002 -0.00062
Cl12 -0.00093 0.00185 -0.00273
Cl13 -0.00021 -0.00189 0.00000
Cl14 0.00155 0.00160 -0.00200
Cl15 0.00480 -0.00595 -0.01130
Cl16 0.00028 -0.00033 0.00044
Cl17 0.00132 -0.00199 -0.00134
Cl18 0.00122 0.00097 0.00007
Cl19 0.00127 0.00067 0.00019
Cl20 0.00514 -0.00661 0.01132
Cl21 -0.00017 0.00039 -0.00033
Cl22 0.06131 0.21591 0.00082
Cl23 0.00035 -0.00047 0.00008
Cl24 -0.00003 -0.00044 0.00192
Cl25 0.00031 -0.00082 0.00121
Cl26 -0.00011 -0.00014 0.00019
Cl27 0.00022 0.00048 -0.00018
Cl28 -0.00018 0.00129 0.00111
Cl29 -0.01403 0.00299 0.00044
Cl30 0.00052 -0.00048 0.00050
Cl31 -0.00054 -0.00084 -0.00019
Cl32 -0.00077 0.00136 -0.00028
Cl33 -0.00119 -0.00063 -0.00033
Cl34 0.00024 0.00139 0.00096
Cl35 0.00000 -0.00143 -0.00108
Cl36 -0.00137 -0.00152 -0.00034
Br1 0.00105 -0.00176 0.00090
Br2 0.00007 -0.00070 -0.00026
Br3 0.00079 -0.00242 0.00243
Br4 -0.00074 -0.00028 -0.00065
Br5 -0.00147 -0.00091 0.00160
Br6 -0.00038 -0.00119 -0.00138
Br7 0.00123 0.00062 0.00045
Br8 0.00020 -0.00268 -0.00159

Cl22 moved by -0.00103 -0.00150 0.01489
Na1 -0.00131 -0.00029 0.00062
Na2 -0.00015 0.00037 0.00046
Al1 0.00097 -0.00112 0.00073
Al2 -0.00050 0.00154 -0.00112
Al3 -0.00052 -0.00007 -0.00036
Al4 0.00033 0.00044 -0.00126
Al5 -0.00088 -0.00110 -0.00012
Al6 0.00112 0.00030 0.00007
Ti1 0.00022 0.00095 0.00062
Ti2 0.00005 0.00080 -0.00001
Ti3 0.00151 0.00192 -0.00162
Ti4 -0.00833 -0.02375 0.01861
Ti5 -0.00021 0.00066 0.00064
Ti6 -0.00037 0.00076 0.00004
Cl1 0.00044 -0.00045 0.00014
Cl2 -0.00014 0.00002 0.00005
Cl3 0.00006 -0.00010 0.00036
Cl4 -0.00036 -0.00056 -0.00081
Cl5 -0.00050 0.00053 0.00062
Cl6 -0.00017 -0.00026 -0.00021
Cl7 -0.00184 -0.00228 -0.00224
Cl8 0.00004 0.00187 0.00144
Cl9 -0.00286 0.00306 0.00156
Cl10 0.00039 -0.00043 0.00053
Cl11 -0.00046 0.00011 -0.00062
Cl12 -0.00058 0.00134 -0.00219
Cl13 0.00016 -0.00062 -0.00002
Cl14 -0.00032 0.00060 -0.00087
Cl15 0.00394 0.00403 -0.00473
Cl16 0.00013 0.00007 0.00073
Cl17 0.00147 -0.00259 -0.00155
Cl18 0.00111 0.00047 0.00016
Cl19 0.00132 0.00042 0.00014
Cl20 -0.00182 -0.00627 -0.00097
Cl21 -0.00014 0.00034 0.00005
Cl22 0.00967 0.02710 -0.01442
Cl23 0.00038 -0.00043 0.00002
Cl24 -0.00006 -0.00029 0.00187
Cl25 0.00023 -0.00064 0.00093
Cl26 -0.00001 -0.00032 0.00052
Cl27 0.00021 0.00065 -0.00014
Cl28 -0.00027 0.00145 0.00113
Cl29 -0.00135 -0.00054 -0.00043
Cl30 0.00033 -0.00016 0.00027
Cl31 -0.00068 -0.00049 -0.00085
Cl32 -0.00157 -0.00008 0.00035
Cl33 -0.00039 -0.00020 -0.00098
Cl34 0.00036 0.00078 0.00148
Cl35 -0.00014 -0.00106 -0.00100
Cl36 -0.00127 -0.00119 -0.00028
Br1 0.00065 0.00038 0.00045
Br2 0.00001 -0.00027 0.00027
Br3 0.00112 -0.00285 0.00311
Br4 -0.00076 -0.00027 -0.00056
Br5 0.00053 -0.00074 0.00019
Br6 -0.00003 -0.00065 -0.00102
Br7 0.00147 0.00037 0.00080
Br8 -0.00019 -0.00125 -0.00064

Cl22 moved by 0.00103 0.00150 -0.01489
Na1 -0.00131 -0.00030 0.00093
Na2 -0.00015 0.00033 0.00056
Al1 0.00084 -0.00117 0.00173
Al2 -0.00050 0.00128 -0.00100
Al3 -0.00047 0.00022 0.00006
Al4 0.00043 0.00027 -0.00090
Al5 -0.00135 0.00007 0.00130
Al6 0.00112 0.00004 0.00039
Ti1 0.00031 -0.00020 0.00059
Ti2 -0.00015 0.00032 -0.00047
Ti3 0.00082 0.00258 -0.00118
Ti4 0.00719 0.02295 -0.01861
Ti5 0.00054 0.00018 0.00046
Ti6 -0.00071 0.00021 0.00024
Cl1 0.00045 -0.00040 0.00010
Cl2 -0.00012 0.00009 -0.00003
Cl3 0.00028 0.00061 0.00038
Cl4 -0.00040 -0.00067 -0.00087
Cl5 -0.00038 0.00075 -0.00017
Cl6 -0.00020 -0.00018 -0.00037
Cl7 -0.00200 -0.00239 -0.00269
Cl8 -0.00003 0.00181 0.00119
Cl9 -0.00245 0.00282 0.00155
Cl10 0.00050 -0.00035 0.00059
Cl11 -0.00054 0.00015 -0.00062
Cl12 -0.00065 0.00137 -0.00235
Cl13 0.00025 -0.00030 -0.00001
Cl14 0.00081 0.00034 -0.00140
Cl15 -0.00342 -0.00434 0.00428
Cl16 0.00013 0.00014 0.00073
Cl17 0.00154 -0.00272 -0.00172
Cl18 0.00102 0.00016 0.00006
Cl19 0.00157 0.00029 -0.00008
Cl20 0.00318 0.00618 0.00258
Cl21 -0.00003 0.00019 -0.00009
Cl22 -0.00850 -0.02538 0.01432
Cl23 0.00037 -0.00034 -0.00009
Cl24 -0.00003 -0.00020 0.00171
Cl25 0.00019 -0.00055 0.00078
Cl26 -0.00005 -0.00030 0.00032
Cl27 0.00018 0.00065 -0.00023
Cl28 -0.00032 0.00154 0.00116
Cl29 0.00168 0.00043 0.00035
Cl30 0.00023 -0.00003 0.00010
Cl31 -0.00093 -0.00028 -0.00118
Cl32 0.00000 -0.00038 -0.00067
Cl33 -0.00009 -0.00008 -0.00121
Cl34 0.00096 -0.00024 -0.00117
Cl35 -0.00015 -0.00102 -0.00104
Cl36 -0.00122 -0.00110 -0.00028
Br1 0.00060 -0.00012 -0.00026
Br2 -0.00005 -0.00009 0.00053
Br3 0.00112 -0.00287 0.00302
Br4 -0.00076 -0.00029 -0.00042
Br5 0.00113 -0.00015 0.00066
Br6 0.00011 -0.00045 -0.00089
Br7 -0.00015 0.00056 0.00032
Br8 -0.00034 0.00034 -0.00109

Cl23 moved by 0.01500 -0.00001 0.00001
Na1 0.00456 0.00371 0.00735
Na2 -0.00033 0.00027 0.00066
Al1 -0.00101 -0.00252 0.00077
Al2 -0.00189 -0.00415 -0.00163
Al3 -0.00002 -0.00084 0.00007
Al4 -0.00027 0.00003 -0.00059
Al5 -0.00221 0.00039 0.00077
Al6 0.01500 0.02012 0.00076
Ti1 0.00052 0.00028 0.00025
Ti2 -0.00011 0.00040 -0.00038
Ti3 0.00106 0.00240 -0.00173
Ti4 -0.00026 0.00015 -0.00026
Ti5 0.00082 -0.00021 0.00169
Ti6 -0.00047 0.00035 0.00011
Cl1 0.00217 0.00039 0.00004
Cl2 -0.00288 -0.00136 -0.00095
Cl3 0.00018 0.00029 0.00039
Cl4 -0.00039 -0.00026 -0.00086
Cl5 0.00296 -0.00017 -0.00126
Cl6 -0.00319 -0.00143 0.00046
Cl7 -0.00187 -0.00227 -0.00241
Cl8 0.00277 0.00217 0.00280
Cl9 -0.00265 0.00291 0.00155
Cl10 0.00047 -0.00038 0.00055
Cl11 -0.00067 0.00011 -0.00062
Cl12 -0.00019 0.00131 -0.00205
Cl13 0.00022 -0.00037 0.00002
Cl14 0.00016 0.00041 -0.00107
Cl15 0.00021 -0.00014 -0.00010
Cl16 0.00000 0.00101 0.00136
Cl17 0.00195 -0.00252 -0.00157
Cl18 0.00095 0.00025 0.00008
Cl19 0.00240 0.00033 -0.00013
Cl20 0.00067 -0.00012 0.00080
Cl21 -0.00020 0.00069 -0.00011
Cl22 0.00037 0.00035 0.00013
Cl23 -0.03086 -0.02904 -0.00672
Cl24 0.00022 0.00061 0.00097
Cl25 0.00021 -0.00056 0.00082
Cl26 -0.00025 0.00026 0.00032
Cl27 0.00034 0.00080 -0.00019
Cl28 -0.00034 0.00157 0.00117
Cl29 0.00013 -0.00006 -0.00004
Cl30 0.00031 0.00002 0.00001
Cl31 0.00000 -0.00019 -0.00285
Cl32 -0.00068 -0.00003 -0.00016
Cl33 -0.00025 -0.00014 -0.00107
Cl34 0.00302 -0.00120 0.00101
Cl35 -0.00002 -0.00106 -0.00115
Cl36 0.00762 0.01169 0.00029
Br1 0.00066 0.00008 0.00021
Br2 -0.00004 -0.00013 0.00047
Br3 0.00117 -0.00295 0.00349
Br4 -0.00075 -0.00029 -0.00045
Br5 0.00089 -0.00055 0.00019
Br6 0.00004 -0.00053 -0.00095
Br7 0.00026 0.00042 0.00033
Br8 -0.00046 -0.00032 -0.00071

Cl23 moved by -0.01500 0.00001 -0.00001
Na1 -0.00703 -0.00407 -0.00553
Na2 0.00004 0.00041 0.00037
Al1 0.00281 0.00024 0.00168
Al2 0.00089 0.00698 -0.00049
Al3 -0.00096 0.00096 -0.00038
Al4 0.00103 0.00068 -0.00157
Al5 -0.00005 -0.00140 0.00041
Al6 -0.01238 -0.01895 -0.00032
Ti1 0.00001 0.00045 0.00095
Ti2 0.00001 0.00069 -0.00011
Ti3 0.00127 0.00211 -0.00108
Ti4 -0.00051 0.00032 0.00000
Ti5 -0.00049 0.00106 -0.00055
Ti6 -0.00061 0.00060 0.00017
Cl1 -0.00130 -0.00124 0.00020
Cl2 0.00259 0.00155 0.00100
Cl3 0.00016 0.00025 0.00035
Cl4 -0.00037 -0.00096 -0.00082
Cl5 -0.00393 0.00151 0.00176
Cl6 0.00280 0.00109 -0.00108
Cl7 -0.00196 -0.00241 -0.00252
Cl8 -0.00269 0.00150 -0.00014
Cl9 -0.00266 0.00297 0.00156
Cl10 0.00042 -0.00039 0.00057
Cl11 -0.00034 0.00015 -0.00062
Cl12 -0.00103 0.00139 -0.00248
Cl13 0.00019 -0.00053 -0.00005
Cl14 0.00032 0.00053 -0.00119
Cl15 0.00030 -0.00024 -0.00032
Cl16 0.00027 -0.00080 0.00010
Cl17 0.00105 -0.00279 -0.00171
Cl18 0.00117 0.00037 0.00013
Cl19 0.00051 0.00038 0.00019
Cl20 0.00066 -0.00012 0.00076
Cl21 0.00002 -0.00014 0.00008
Cl22 0.00038 0.00030 0.00012
Cl23 0.03136 0.02717 0.00640
Cl24 -0.00030 -0.00111 0.00261
Cl25 0.00021 -0.00062 0.00088
Cl26 0.00019 -0.00087 0.00053
Cl27 0.00005 0.00049 -0.00019
Cl28 -0.00026 0.00142 0.00112
Cl29 0.00030 -0.00007 -0.00004
Cl30 0.00024 -0.00021 0.00036
Cl31 -0.00157 -0.00058 0.00076
Cl32 -0.00087 -0.00045 -0.00017
Cl33 -0.00021 -0.00013 -0.00111
Cl34 -0.00177 0.00177 -0.00084
Cl35 -0.00027 -0.00101 -0.00090
Cl36 -0.01027 -0.01420 -0.00086
Br1 0.00059 0.00019 -0.00002
Br2 0.00000 -0.00022 0.00034
Br3 0.00106 -0.00277 0.00264
Br4 -0.00078 -0.00028 -0.00053
Br5 0.00077 -0.00035 0.00065
Br6 0.00003 -0.00057 -0.00096
Br7 0.00104 0.00051 0.00079
Br8 -0.00008 -0.00055 -0.00103

Cl23 moved by -0.00061 0.01499 0.00000
Na1 0.00024 0.00132 0.00202
Na2 0.00081 -0.00161 0.00077
Al1 0.00151 0.00118 -0.00006
Al2 -0.00153 -0.00362 -0.00145
Al3 0.00019 -0.00480 0.00050
Al4 -0.00056 -0.00110 -0.00044
Al5 -0.00119 -0.00152 0.00092
Al6 0.01972 0.16627 -0.00318
Ti1 0.00006 0.00041 -0.00009
Ti2 0.00058 -0.00088 -0.00055
Ti3 -0.00001 0.00421 -0.00230
Ti4 -0.00029 -0.00006 0.00007
Ti5 -0.00083 0.00162 0.00146
Ti6 0.00006 -0.00059 0.00074
Cl1 0.00137 0.00032 0.00008
Cl2 -0.00111 0.01159 0.00608
Cl3 0.00021 0.00032 0.00043
Cl4 -0.00001 0.00187 -0.00072
Cl5 -0.00256 0.00011 0.00160
Cl6 -0.00141 0.01154 -0.00817
Cl7 -0.00179 -0.00225 -0.00229
Cl8 0.00032 0.00078 0.00120
Cl9 -0.00207 0.00213 0.00113
Cl10 0.00008 -0.00016 0.00070
Cl11 -0.00039 0.00007 -0.00054
Cl12 -0.00036 0.00068 -0.00187
Cl13 0.00027 0.00017 0.00013
Cl14 -0.00003 0.00022 -0.00094
Cl15 0.00024 -0.00013 -0.00024
Cl16 0.00018 0.00106 0.00127
Cl17 0.00150 -0.00291 -0.00112
Cl18 0.00130 0.00110 0.00009
Cl19 0.00254 0.00052 -0.00021
Cl20 0.00062 -0.00003 0.00070
Cl21 -0.00043 0.00365 -0.00090
Cl22 0.00038 0.00041 0.00009
Cl23 -0.02543 -0.20075 0.00344
Cl24 0.00035 0.00068 0.00080
Cl25 -0.00005 0.00009 -0.00010
Cl26 -0.00063 0.00301 0.00046
Cl27 0.00048 0.00131 -0.00003
Cl28 -0.00066 0.00203 0.00133
Cl29 0.00017 -0.00002 -0.00006
Cl30 0.00027 0.00030 -0.00009
Cl31 -0.00070 -0.00090 -0.00076
Cl32 -0.00084 -0.00049 -0.00030
Cl33 -0.00013 -0.00005 -0.00117
Cl34 -0.00090 0.00066 -0.00099
Cl35 -0.00024 -0.00070 -0.00121
Cl36 0.00780 0.00792 0.00012
Br1 0.00071 0.00001 0.00034
Br2 -0.00016 0.00004 0.00073
Br3 0.00158 -0.00374 0.00465
Br4 -0.00093 -0.00004 -0.00077
Br5 0.00104 -0.00073 0.00000
Br6 0.00002 -0.00053 -0.00097
Br7 0.00107 0.00035 0.00022
Br8 -0.00038 -0.00030 -0.00064

Cl23 moved by 0.00061 -0.01499 0.00000
Na1 -0.00272 -0.00180 -0.00034
Na2 -0.00111 0.00230 0.00025
Al1 0.00031 -0.00343 0.00255
Al2 0.00053 0.00643 -0.00067
Al3 -0.00116 0.00493 -0.00080
Al4 0.00132 0.00181 -0.00173
Al5 -0.00105 0.00053 0.00026
Al6 -0.01972 -0.17879 0.00394
Ti1 0.00047 0.00031 0.00129
Ti2 -0.00070 0.00198 0.00007
Ti3 0.00234 0.00030 -0.00049
Ti4 -0.00048 0.00054 -0.00032
Ti5 0.00116 -0.00075 -0.00035
Ti6 -0.00116 0.00155 -0.00047
Cl1 -0.00048 -0.00116 0.00016
Cl2 0.00086 -0.01168 -0.00618
Cl3 0.00013 0.00022 0.00031
Cl4 -0.00075 -0.00309 -0.00096
Cl5 0.00167 0.00115 -0.00114
Cl6 0.00105 -0.01215 0.00775
Cl7 -0.00205 -0.00243 -0.00264
Cl8 -0.00034 0.00288 0.00140
Cl9 -0.00325 0.00375 0.00199
Cl10 0.00081 -0.00062 0.00042
Cl11 -0.00062 0.00020 -0.00071
Cl12 -0.00087 0.00203 -0.00267
Cl13 0.00015 -0.00107 -0.00016
Cl14 0.00051 0.00072 -0.00133
Cl15 0.00028 -0.00026 -0.00018
Cl16 0.00008 -0.00083 0.00020
Cl17 0.00151 -0.00241 -0.00216
Cl18 0.00082 -0.00049 0.00012
Cl19 0.00037 0.00019 0.00028
Cl20 0.00070 -0.00020 0.00085
Cl21 0.00026 -0.00301 0.00082
Cl22 0.00036 0.00024 0.00016
Cl23 0.02843 0.21302 -0.00398
Cl24 -0.00044 -0.00117 0.00278
Cl25 0.00047 -0.00127 0.00181
Cl26 0.00057 -0.00356 0.00042
Cl27 -0.00008 -0.00001 -0.00034
Cl28 0.00007 0.00096 0.00096
Cl29 0.00026 -0.00011 -0.00003
Cl30 0.00029 -0.00049 0.00047
Cl31 -0.00091 0.00013 -0.00126
Cl32 -0.00071 0.00000 -0.00003
Cl33 -0.00034 -0.00023 -0.00101
Cl34 0.00221 -0.00014 0.00120
Cl35 -0.00005 -0.00137 -0.00083
Cl36 -0.01042 -0.01027 -0.00069
Br1 0.00053 0.00027 -0.00016
Br2 0.00012 -0.00040 0.00007
Br3 0.00066 -0.00197 0.00145
Br4 -0.00060 -0.00052 -0.00021
Br5 0.00062 -0.00016 0.00086
Br6 0.00006 -0.00057 -0.00094
Br7 0.00023 0.00058 0.00091
Br8 -0.00016 -0.00057 -0.00109

Cl23 moved by -0.00103 -0.00150 0.01489
Na1 0.00514 0.00355 0.00721
Na2 -0.00076 0.00112 0.00104
Al1 0.00071 -0.00157 0.00101
Al2 -0.00047 0.00167 -0.00060
Al3 -0.00048 0.00028 0.00028
Al4 0.00030 0.00072 -0.00100
Al5 -0.00129 -0.00032 0.00237
Al6 -0.00235 -0.02586 0.01351
Ti1 0.00015 0.00018 -0.00021
Ti2 0.00023 0.00012 -0.00048
Ti3 0.00064 0.00291 -0.00332
Ti4 -0.00040 0.00044 -0.00062
Ti5 0.00146 0.00087 -0.00012
Ti6 -0.00073 0.00059 -0.00072
Cl1 0.00042 -0.00045 0.00005
Cl2 -0.00086 0.00761 0.00028
Cl3 0.00021 0.00039 0.00040
Cl4 -0.00041 -0.00071 -0.00097
Cl5 -0.00202 0.00165 0.00026
Cl6 0.00113 -0.01093 0.00206
Cl7 -0.00159 -0.00204 -0.00206
Cl8 0.00098 0.00192 0.00168
Cl9 -0.00263 0.00296 0.00167
Cl10 0.00030 -0.00033 0.00063
Cl11 -0.00043 0.00014 -0.00057
Cl12 -0.00061 0.00143 -0.00221
Cl13 0.00023 -0.00025 0.00003
Cl14 -0.00015 0.00018 -0.00073
Cl15 0.00020 -0.00014 -0.00008
Cl16 0.00029 -0.00002 0.00043
Cl17 0.00152 -0.00252 -0.00156
Cl18 0.00103 0.00025 -0.00004
Cl19 0.00147 0.00040 -0.00028
Cl20 0.00075 -0.00023 0.00102
Cl21 -0.00005 -0.00060 0.00021
Cl22 0.00034 0.00020 0.00017
Cl23 -0.00136 0.02530 -0.02787
Cl24 -0.00011 -0.00011 0.00157
Cl25 0.00038 -0.00095 0.00147
Cl26 -0.00013 -0.00015 0.00015
Cl27 0.00016 0.00052 -0.00029
Cl28 -0.00031 0.00151 0.00119
Cl29 0.00021 -0.00007 0.00001
Cl30 0.00031 -0.00017 0.00023
Cl31 -0.00137 -0.00037 -0.00006
Cl32 -0.00091 -0.00074 -0.00015
Cl33 -0.00038 -0.00022 -0.00094
Cl34 0.00216 -0.00069 0.00015
Cl35 0.00003 -0.00124 -0.00105
Cl36 -0.00178 -0.00197 -0.00190
Br1 0.00073 -0.00002 0.00042
Br2 -0.00010 -0.00009 0.00061
Br3 0.00152 -0.00330 0.00501
Br4 -0.00080 -0.00023 -0.00055
Br5 0.00056 -0.00014 0.00109
Br6 0.00016 -0.00039 -0.00082
Br7 -0.00077 0.00022 0.00345
Br8 -0.00047 -0.00028 -0.00057

Cl23 moved by 0.00103 0.00150 -0.01489
Na1 -0.00756 -0.00396 -0.00562
Na2 0.00046 -0.00044 -0.00001
Al1 0.00109 -0.00070 0.00146
Al2 -0.00053 0.00110 -0.00152
Al3 -0.00051 -0.00016 -0.00060
Al4 0.00045 -0.00002 -0.00116
Al5 -0.00094 -0.00070 -0.00120
Al6 0.00470 0.02709 -0.01346
Ti1 0.00039 0.00055 0.00141
Ti2 -0.00034 0.00097 -0.00001
Ti3 0.00168 0.00161 0.00052
Ti4 -0.00037 0.00002 0.00036
Ti5 -0.00115 -0.00001 0.00122
Ti6 -0.00036 0.00036 0.00100
Cl1 0.00048 -0.00039 0.00019
Cl2 0.00060 -0.00751 -0.00024
Cl3 0.00014 0.00015 0.00034
Cl4 -0.00035 -0.00051 -0.00071
Cl5 0.00112 -0.00036 0.00018
Cl6 -0.00148 0.01037 -0.00262
Cl7 -0.00224 -0.00263 -0.00287
Cl8 -0.00097 0.00175 0.00094
Cl9 -0.00268 0.00292 0.00144
Cl10 0.00059 -0.00045 0.00049
Cl11 -0.00058 0.00013 -0.00067
Cl12 -0.00061 0.00128 -0.00233
Cl13 0.00018 -0.00065 -0.00006
Cl14 0.00063 0.00076 -0.00153
Cl15 0.00031 -0.00024 -0.00034
Cl16 -0.00003 0.00025 0.00104
Cl17 0.00149 -0.00280 -0.00172
Cl18 0.00109 0.00038 0.00025
Cl19 0.00143 0.00031 0.00035
Cl20 0.00057 0.00000 0.00053
Cl21 -0.00012 0.00117 -0.00026
Cl22 0.00041 0.00045 0.00008
Cl23 0.00170 -0.02711 0.02830
Cl24 0.00003 -0.00037 0.00201
Cl25 0.00004 -0.00023 0.00023
Cl26 0.00007 -0.00047 0.00070
Cl27 0.00023 0.00078 -0.00008
Cl28 -0.00029 0.00148 0.00110
Cl29 0.00022 -0.00006 -0.00009
Cl30 0.00024 -0.00002 0.00014
Cl31 -0.00022 -0.00040 -0.00199
Cl32 -0.00064 0.00027 -0.00018
Cl33 -0.00009 -0.00006 -0.00124
Cl34 -0.00088 0.00124 0.00008
Cl35 -0.00032 -0.00083 -0.00100
Cl36 -0.00065 -0.00024 0.00133
Br1 0.00052 0.00029 -0.00023
Br2 0.00005 -0.00026 0.00021
Br3 0.00072 -0.00241 0.00116
Br4 -0.00073 -0.00033 -0.00043
Br5 0.00111 -0.00076 -0.00025
Br6 -0.00009 -0.00071 -0.00109
Br7 0.00211 0.00072 -0.00249
Br8 -0.00007 -0.00060 -0.00116

Cl24 moved by 0.01500 -0.00001 0.00001
Na1 -0.00150 -0.00052 0.00064
Na2 -0.00214 0.00067 0.00002
Al1 0.00155 -0.00125 0.00103
Al2 0.03172 -0.01732 0.03433
Al3 -0.00114 0.00148 -0.00061
Al4 0.05278 0.01652 -0.02665
Al5 -0.00013 -0.00011 0.00036
Al6 -0.00096 -0.00090 0.00116
Ti1 0.00013 0.00021 0.00116
Ti2 -0.00042 0.00047 -0.00027
Ti3 0.00068 0.00252 -0.00128
Ti4 -0.00046 0.00028 0.00023
Ti5 -0.00006 0.00052 0.00054
Ti6 -0.00124 0.00052 0.00004
Cl1 0.00537 -0.00447 0.00605
Cl2 0.00047 -0.00009 -0.00032
Cl3 0.00020 0.00037 0.00029
Cl4 0.00269 -0.00244 -0.00232
Cl5 -0.00063 0.00056 0.00037
Cl6 0.00220 0.00120 -0.00026
Cl7 -0.00194 -0.00238 -0.00251
Cl8 -0.00015 0.00181 0.00134
Cl9 -0.00235 0.00265 0.00141
Cl10 0.00073 -0.00036 0.00055
Cl11 -0.00042 0.00014 -0.00065
Cl12 -0.00079 0.00141 -0.00222
Cl13 0.00020 -0.00033 0.00003
Cl14 0.00036 0.00055 -0.00121
Cl15 0.00034 -0.00028 -0.00041
Cl16 -0.00254 -0.00038 -0.00373
Cl17 0.00135 -0.00252 -0.00160
Cl18 0.00091 -0.00018 0.00012
Cl19 0.00101 0.00044 0.00015
Cl20 0.00061 -0.00005 0.00065
Cl21 0.00002 0.00005 -0.00008
Cl22 0.00037 0.00031 0.00011
Cl23 0.00063 0.00001 -0.00005
Cl24 -0.10513 -0.00160 0.00134
Cl25 0.00168 -0.00109 0.00208
Cl26 0.00039 -0.00043 0.00085
Cl27 0.00907 0.00786 -0.00138
Cl28 -0.00006 0.00133 0.00099
Cl29 0.00028 -0.00006 -0.00006
Cl30 -0.00173 -0.00014 0.00014
Cl31 -0.00073 -0.00043 -0.00091
Cl32 -0.00078 -0.00026 -0.00017
Cl33 -0.00018 -0.00009 -0.00117
Cl34 0.00051 0.00027 0.00009
Cl35 0.00868 -0.00347 -0.00815
Cl36 -0.00216 0.00310 -0.00201
Br1 0.00057 0.00029 -0.00013
Br2 -0.00001 -0.00019 0.00036
Br3 0.00118 -0.00294 0.00321
Br4 -0.00072 -0.00036 -0.00049
Br5 0.00085 -0.00047 0.00037
Br6 0.00022 -0.00036 -0.00094
Br7 0.00079 0.00047 0.00056
Br8 -0.00015 -0.00055 -0.00110

Cl24 moved by -0.01500 0.00001 -0.00001
Na1 -0.00112 -0.00007 0.00091
Na2 0.00182 0.00002 0.00100
Al1 0.00025 -0.00103 0.00144
Al2 -0.03230 0.02047 -0.03704
Al3 0.00015 -0.00129 0.00031
Al4 -0.05414 -0.01720 0.02679
Al5 -0.00210 -0.00089 0.00083
Al6 0.00325 0.00121 -0.00065
Ti1 0.00041 0.00051 0.00003
Ti2 0.00030 0.00062 -0.00022
Ti3 0.00165 0.00199 -0.00153
Ti4 -0.00031 0.00019 -0.00049
Ti5 0.00038 0.00034 0.00058
Ti6 0.00015 0.00045 0.00020
Cl1 -0.00456 0.00370 -0.00592
Cl2 -0.00074 0.00020 0.00033
Cl3 0.00014 0.00016 0.00045
Cl4 -0.00334 0.00114 0.00056
Cl5 -0.00025 0.00072 0.00006
Cl6 -0.00250 -0.00155 -0.00033
Cl7 -0.00189 -0.00230 -0.00242
Cl8 0.00016 0.00186 0.00128
Cl9 -0.00296 0.00323 0.00171
Cl10 0.00016 -0.00042 0.00057
Cl11 -0.00059 0.00012 -0.00060
Cl12 -0.00043 0.00129 -0.00232
Cl13 0.00021 -0.00057 -0.00005
Cl14 0.00011 0.00039 -0.00106
Cl15 0.00018 -0.00010 0.00000
Cl16 0.00276 0.00058 0.00530
Cl17 0.00166 -0.00279 -0.00168
Cl18 0.00121 0.00080 0.00009
Cl19 0.00189 0.00027 -0.00009
Cl20 0.00072 -0.00018 0.00091
Cl21 -0.00019 0.00048 0.00004
Cl22 0.00038 0.00034 0.00014
Cl23 0.00011 -0.00079 -0.00003
Cl24 0.10700 0.00226 0.00039
Cl25 -0.00119 -0.00012 -0.00030
Cl26 -0.00045 -0.00020 0.00000
Cl27 -0.00884 -0.00673 0.00103
Cl28 -0.00053 0.00165 0.00129
Cl29 0.00015 -0.00007 -0.00003
Cl30 0.00227 0.00000 0.00016
Cl31 -0.00088 -0.00033 -0.00113
Cl32 -0.00077 -0.00022 -0.00016
Cl33 -0.00030 -0.00019 -0.00101
Cl34 0.00081 0.00026 0.00013
Cl35 -0.00913 0.00145 0.00626
Cl36 -0.00041 -0.00547 0.00149
Br1 0.00067 -0.00002 0.00032
Br2 -0.00003 -0.00016 0.00046
Br3 0.00106 -0.00278 0.00292
Br4 -0.00081 -0.00021 -0.00049
Br5 0.00081 -0.00043 0.00048
Br6 -0.00014 -0.00074 -0.00097
Br7 0.00051 0.00047 0.00056
Br8 -0.00039 -0.00032 -0.00063

Cl24 moved by -0.00061 0.01499 0.00000
Na1 -0.00144 -0.00090 0.00051
Na2 -0.00044 0.00187 -0.00044
Al1 0.00101 -0.00219 0.00029
Al2 -0.01371 0.02468 -0.03177
Al3 -0.00007 0.00065 -0.00098
Al4 0.00628 0.01155 -0.00803
Al5 -0.00099 -0.00203 0.00028
Al6 -0.00355 -0.00007 -0.00070
Ti1 0.00017 0.00079 0.00186
Ti2 -0.00013 0.00137 0.00022
Ti3 0.00112 0.00212 -0.00140
Ti4 -0.00029 -0.00012 0.00063
Ti5 0.00016 -0.00001 0.00131
Ti6 -0.00039 0.00089 0.00104
Cl1 -0.00509 -0.00022 -0.00295
Cl2 0.00036 -0.00007 -0.00025
Cl3 0.00011 0.00003 0.00024
Cl4 -0.00115 -0.00102 -0.00003
Cl5 -0.00047 0.00093 0.00016
Cl6 0.00141 0.00015 0.00057
Cl7 -0.00189 -0.00228 -0.00244
Cl8 0.00010 0.00224 0.00173
Cl9 -0.00265 0.00295 0.00155
Cl10 0.00054 -0.00040 0.00051
Cl11 -0.00044 0.00012 -0.00070
Cl12 -0.00062 0.00143 -0.00207
Cl13 0.00006 -0.00091 -0.00015
Cl14 0.00025 0.00049 -0.00116
Cl15 0.00036 -0.00030 -0.00048
Cl16 -0.00023 -0.00214 -0.00052
Cl17 0.00133 -0.00217 -0.00138
Cl18 0.00102 0.00188 0.00063
Cl19 0.00129 0.00064 0.00013
Cl20 0.00047 0.00012 0.00032
Cl21 -0.00022 0.00032 0.00023
Cl22 0.00043 0.00052 0.00010
Cl23 0.00123 0.00056 0.00025
Cl24 0.00252 -0.05322 0.05830
Cl25 -0.00036 -0.00038 0.00016
Cl26 0.00019 -0.00023 0.00074
Cl27 0.01009 0.00447 -0.00036
Cl28 -0.00008 0.00130 0.00097
Cl29 0.00015 -0.00004 -0.00006
Cl30 0.00241 0.00377 -0.00859
Cl31 -0.00097 -0.00010 -0.00150
Cl32 -0.00071 -0.00001 -0.00018
Cl33 -0.00025 -0.00013 -0.00115
Cl34 0.00050 0.00090 0.00039
Cl35 -0.00248 -0.00331 0.00120
Cl36 0.00279 0.01055 -0.00751
Br1 0.00049 0.00032 -0.00037
Br2 0.00007 -0.00034 0.00008
Br3 0.00111 -0.00286 0.00309
Br4 -0.00076 -0.00043 -0.00054
Br5 0.00093 -0.00055 0.00017
Br6 -0.00020 -0.00085 -0.00119
Br7 0.00066 0.00047 0.00055
Br8 0.00000 -0.00081 -0.00145

Cl24 moved by 0.00061 -0.01499 0.00000
Na1 -0.00118 0.00031 0.00104
Na2 0.00012 -0.00119 0.00146
Al1 0.00080 -0.00009 0.00216
Al2 0.01242 -0.02182 0.02849
Al3 -0.00093 -0.00050 0.00067
Al4 -0.00562 -0.01086 0.00609
Al5 -0.00124 0.00102 0.00090
Al6 0.00576 0.00042 0.00116
Ti1 0.00036 -0.00007 -0.00066
Ti2 0.00002 -0.00027 -0.00071
Ti3 0.00121 0.00240 -0.00140
Ti4 -0.00049 0.00059 -0.00089
Ti5 0.00017 0.00086 -0.00019
Ti6 -0.00071 0.00006 -0.00078
Cl1 0.00596 -0.00066 0.00318
Cl2 -0.00063 0.00018 0.00026
Cl3 0.00024 0.00051 0.00050
Cl4 0.00039 -0.00021 -0.00166
Cl5 -0.00040 0.00035 0.00028
Cl6 -0.00175 -0.00056 -0.00114
Cl7 -0.00194 -0.00240 -0.00249
Cl8 -0.00009 0.00143 0.00089
Cl9 -0.00265 0.00292 0.00156
Cl10 0.00035 -0.00038 0.00061
Cl11 -0.00057 0.00015 -0.00055
Cl12 -0.00061 0.00127 -0.00246
Cl13 0.00036 0.00000 0.00012
Cl14 0.00023 0.00044 -0.00111
Cl15 0.00015 -0.00008 0.00006
Cl16 0.00048 0.00233 0.00203
Cl17 0.00167 -0.00315 -0.00191
Cl18 0.00111 -0.00133 -0.00045
Cl19 0.00160 0.00007 -0.00006
Cl20 0.00086 -0.00036 0.00124
Cl21 0.00005 0.00022 -0.00026
Cl22 0.00032 0.00013 0.00015
Cl23 -0.00047 -0.00133 -0.00033
Cl24 -0.00216 0.05258 -0.05367
Cl25 0.00079 -0.00080 0.00156
Cl26 -0.00025 -0.00039 0.00011
Cl27 -0.00983 -0.00319 -0.00002
Cl28 -0.00052 0.00168 0.00132
Cl29 0.00028 -0.00008 -0.00002
Cl30 -0.00191 -0.00399 0.00911
Cl31 -0.00064 -0.00066 -0.00054
Cl32 -0.00084 -0.00047 -0.00015
Cl33 -0.00022 -0.00015 -0.00103
Cl34 0.00082 -0.00037 -0.00016
Cl35 0.00225 0.00121 -0.00328
Cl36 -0.00521 -0.01254 0.00673
Br1 0.00075 -0.00004 0.00055
Br2 -0.00011 -0.00001 0.00073
Br3 0.00112 -0.00286 0.00304
Br4 -0.00077 -0.00014 -0.00043
Br5 0.00074 -0.00035 0.00067
Br6 0.00028 -0.00024 -0.00072
Br7 0.00065 0.00046 0.00056
Br8 -0.00054 -0.00007 -0.00029

Cl24 moved by -0.00103 -0.00150 0.01489
Na1 -0.00113 0.00025 0.00130
Na2 0.00061 -0.00089 0.00312
Al1 0.00073 -0.00051 0.00288
Al2 0.02052 -0.02592 0.06190
Al3 -0.00056 -0.00089 0.00146
Al4 -0.01697 -0.01037 0.02217
Al5 -0.00167 0.00027 0.00139
Al6 0.00602 0.00128 0.00191
Ti1 0.00052 0.00054 -0.00247
Ti2 0.00000 -0.00039 -0.00184
Ti3 0.00168 0.00185 -0.00193
Ti4 -0.00043 0.00047 -0.00210
Ti5 0.00016 0.00084 -0.00068
Ti6 -0.00061 0.00077 -0.00154
Cl1 0.00843 -0.00312 0.00181
Cl2 -0.00061 -0.00014 -0.00005
Cl3 0.00014 0.00013 0.00079
Cl4 -0.00196 0.00087 -0.00065
Cl5 -0.00029 0.00061 -0.00015
Cl6 -0.00137 -0.00001 -0.00185
Cl7 -0.00181 -0.00223 -0.00231
Cl8 -0.00015 0.00147 0.00065
Cl9 -0.00308 0.00336 0.00182
Cl10 0.00023 -0.00041 0.00062
Cl11 -0.00065 0.00013 -0.00045
Cl12 -0.00063 0.00145 -0.00272
Cl13 0.00045 0.00002 0.00020
Cl14 0.00008 0.00035 -0.00098
Cl15 -0.00009 0.00021 0.00066
Cl16 -0.00014 -0.00061 0.01793
Cl17 0.00169 -0.00317 -0.00206
Cl18 0.00114 0.00050 0.00017
Cl19 0.00172 0.00014 -0.00020
Cl20 0.00107 -0.00061 0.00177
Cl21 -0.00001 0.00032 -0.00032
Cl22 0.00034 0.00018 0.00019
Cl23 -0.00054 -0.00153 -0.00045
Cl24 0.01007 0.05993 -0.12558
Cl25 0.00126 -0.00128 0.00226
Cl26 -0.00027 -0.00027 -0.00028
Cl27 -0.00491 -0.00181 -0.00346
Cl28 -0.00045 0.00151 0.00135
Cl29 0.00024 -0.00008 0.00003
Cl30 -0.00334 -0.00956 0.01432
Cl31 -0.00055 -0.00079 -0.00032
Cl32 -0.00082 -0.00042 -0.00013
Cl33 -0.00036 -0.00025 -0.00085
Cl34 0.00086 -0.00019 -0.00015
Cl35 -0.01204 0.00267 0.00292
Cl36 -0.00439 -0.01124 0.00320
Br1 0.00102 -0.00049 0.00124
Br2 -0.00028 0.00025 0.00130
Br3 0.00108 -0.00280 0.00293
Br4 -0.00065 -0.00039 -0.00009
Br5 0.00065 -0.00025 0.00092
Br6 0.00022 -0.00033 -0.00061
Br7 0.00065 0.00046 0.00057
Br8 -0.00075 0.00014 0.00035

Cl24 moved by 0.00103 0.00150 -0.01489
Na1 -0.00149 -0.00085 0.00025
Na2 -0.00092 0.00160 -0.00210
Al1 0.00108 -0.00178 -0.00041
Al2 -0.02362 0.03159 -0.06859
Al3 -0.00042 0.00103 -0.00178
Al4 0.01573 0.01011 -0.02294
Al5 -0.00056 -0.00131 -0.00020
Al6 -0.00382 -0.00095 -0.00146
Ti1 0.00001 0.00017 0.00368
Ti2 -0.00011 0.00150 0.00134
Ti3 0.00064 0.00266 -0.00086
Ti4 -0.00034 0.00000 0.00184
Ti5 0.00016 0.00000 0.00181
Ti6 -0.00049 0.00018 0.00183
Cl1 -0.00759 0.00228 -0.00154
Cl2 0.00035 0.00025 0.00007
Cl3 0.00021 0.00041 -0.00006
Cl4 0.00122 -0.00211 -0.00103
Cl5 -0.00058 0.00068 0.00058
Cl6 0.00099 -0.00044 0.00129
Cl7 -0.00202 -0.00245 -0.00262
Cl8 0.00016 0.00221 0.00198
Cl9 -0.00223 0.00252 0.00130
Cl10 0.00067 -0.00037 0.00050
Cl11 -0.00035 0.00014 -0.00080
Cl12 -0.00060 0.00126 -0.00182
Cl13 -0.00003 -0.00093 -0.00022
Cl14 0.00040 0.00059 -0.00128
Cl15 0.00060 -0.00059 -0.00107
Cl16 0.00040 0.00084 -0.01693
Cl17 0.00132 -0.00214 -0.00122
Cl18 0.00099 0.00013 0.00004
Cl19 0.00118 0.00057 0.00027
Cl20 0.00026 0.00037 -0.00021
Cl21 -0.00016 0.00022 0.00030
Cl22 0.00041 0.00047 0.00006
Cl23 0.00129 0.00076 0.00037
Cl24 -0.00595 -0.06228 0.13251
Cl25 -0.00081 0.00008 -0.00054
Cl26 0.00021 -0.00035 0.00113
Cl27 0.00542 0.00318 0.00304
Cl28 -0.00014 0.00147 0.00093
Cl29 0.00020 -0.00004 -0.00011
Cl30 0.00380 0.00912 -0.01362
Cl31 -0.00106 0.00003 -0.00172
Cl32 -0.00073 -0.00006 -0.00020
Cl33 -0.00010 -0.00002 -0.00134
Cl34 0.00045 0.00073 0.00038
Cl35 0.01164 -0.00472 -0.00498
Cl36 0.00190 0.00911 -0.00379
Br1 0.00022 0.00077 -0.00106
Br2 0.00024 -0.00060 -0.00049
Br3 0.00116 -0.00292 0.00320
Br4 -0.00088 -0.00017 -0.00088
Br5 0.00101 -0.00064 -0.00008
Br6 -0.00014 -0.00078 -0.00131
Br7 0.00066 0.00048 0.00054
Br8 0.00021 -0.00102 -0.00208

Cl25 moved by 0.01500 -0.00001 0.00001
Na1 -0.00114 -0.00032 0.00094
Na2 0.00469 0.00231 -0.00416
Al1 0.00066 -0.00095 0.00154
Al2 -0.00076 0.00168 -0.00189
Al3 -0.00062 -0.00072 -0.00099
Al4 -0.00198 0.00093 -0.00100
Al5 -0.00131 -0.00080 0.00045
Al6 0.00079 0.00056 -0.00086
Ti1 0.00028 -0.00002 0.00057
Ti2 0.00017 0.00059 -0.00116
Ti3 0.00147 0.00266 -0.00098
Ti4 -0.00031 0.00046 -0.00048
Ti5 0.00029 0.00041 0.00016
Ti6 0.04254 -0.02892 0.05917
Cl1 0.00065 -0.00048 0.00022
Cl2 -0.00016 0.00008 0.00035
Cl3 0.00024 0.00050 0.00041
Cl4 -0.00036 -0.00019 -0.00025
Cl5 -0.00035 0.00069 0.00014
Cl6 0.00000 -0.00076 0.00051
Cl7 -0.00209 -0.00259 -0.00267
Cl8 -0.00002 0.00177 0.00120
Cl9 -0.00264 0.00278 0.00147
Cl10 0.00027 -0.00041 0.00065
Cl11 -0.00061 0.00016 -0.00061
Cl12 -0.00056 0.00133 -0.00231
Cl13 0.00020 -0.00051 0.00012
Cl14 0.00017 0.00041 -0.00113
Cl15 0.00021 -0.00014 -0.00006
Cl16 0.00014 0.00015 0.00100
Cl17 0.00162 -0.00282 -0.00177
Cl18 0.00124 0.00051 0.00013
Cl19 0.00150 0.00037 0.00005
Cl20 0.00066 -0.00029 0.00096
Cl21 -0.00015 0.00044 0.00028
Cl22 0.00035 0.00022 0.00014
Cl23 0.00038 -0.00065 0.00011
Cl24 0.00136 -0.00075 0.00286
Cl25 -0.04816 0.02868 -0.05919
Cl26 -0.00018 0.00009 0.00069
Cl27 0.00068 0.00059 -0.00035
Cl28 0.00222 -0.00225 0.00420
Cl29 0.00016 -0.00010 -0.00002
Cl30 0.00308 0.00032 -0.00014
Cl31 -0.00075 -0.00046 -0.00085
Cl32 -0.00078 -0.00024 -0.00014
Cl33 -0.00822 0.00033 -0.00302
Cl34 0.00067 0.00033 0.00022
Cl35 0.00170 -0.00056 -0.00144
Cl36 -0.00112 -0.00118 -0.00016
Br1 0.00063 0.00020 0.00003
Br2 -0.00021 -0.00002 0.00086
Br3 0.00107 -0.00283 0.00291
Br4 -0.00065 -0.00044 -0.00015
Br5 0.00073 -0.00037 0.00062
Br6 0.00207 0.00010 0.00287
Br7 0.00057 0.00047 0.00056
Br8 -0.00033 -0.00035 -0.00072

Cl25 moved by -0.01500 0.00001 -0.00001
Na1 -0.00148 -0.00027 0.00061
Na2 -0.00494 -0.00154 0.00500
Al1 0.00114 -0.00134 0.00092
Al2 -0.00023 0.00113 -0.00021
Al3 -0.00038 0.00089 0.00069
Al4 0.00278 -0.00022 -0.00115
Al5 -0.00092 -0.00021 0.00073
Al6 0.00145 -0.00023 0.00134
Ti1 0.00025 0.00075 0.00063
Ti2 -0.00028 0.00051 0.00068
Ti3 0.00085 0.00185 -0.00183
Ti4 -0.00047 0.00001 0.00022
Ti5 0.00003 0.00044 0.00098
Ti6 -0.04411 0.02947 -0.05808
Cl1 0.00023 -0.00036 0.00001
Cl2 -0.00011 0.00004 -0.00034
Cl3 0.00010 0.00003 0.00032
Cl4 -0.00040 -0.00105 -0.00144
Cl5 -0.00052 0.00059 0.00030
Cl6 -0.00037 0.00033 -0.00109
Cl7 -0.00174 -0.00209 -0.00226
Cl8 0.00003 0.00191 0.00142
Cl9 -0.00267 0.00309 0.00164
Cl10 0.00062 -0.00037 0.00047
Cl11 -0.00039 0.00011 -0.00064
Cl12 -0.00067 0.00138 -0.00222
Cl13 0.00021 -0.00040 -0.00015
Cl14 0.00031 0.00053 -0.00114
Cl15 0.00031 -0.00024 -0.00035
Cl16 0.00013 0.00007 0.00046
Cl17 0.00138 -0.00249 -0.00151
Cl18 0.00088 0.00011 0.00009
Cl19 0.00139 0.00034 0.00002
Cl20 0.00066 0.00005 0.00059
Cl21 -0.00002 0.00009 -0.00032
Cl22 0.00040 0.00043 0.00012
Cl23 0.00037 -0.00012 -0.00019
Cl24 -0.00151 0.00028 0.00067
Cl25 0.04918 -0.02944 0.06012
Cl26 0.00012 -0.00072 0.00017
Cl27 -0.00030 0.00070 -0.00002
Cl28 -0.00282 0.00520 -0.00181
Cl29 0.00028 -0.00002 -0.00006
Cl30 -0.00265 -0.00054 0.00053
Cl31 -0.00087 -0.00030 -0.00119
Cl32 -0.00077 -0.00023 -0.00019
Cl33 0.00771 -0.00062 0.00085
Cl34 0.00065 0.00020 0.00001
Cl35 -0.00197 -0.00149 -0.00061
Cl36 -0.00136 -0.00110 -0.00041
Br1 0.00061 0.00008 0.00015
Br2 0.00017 -0.00033 -0.00005
Br3 0.00117 -0.00289 0.00322
Br4 -0.00088 -0.00013 -0.00083
Br5 0.00093 -0.00053 0.00023
Br6 -0.00201 -0.00125 -0.00474
Br7 0.00074 0.00047 0.00055
Br8 -0.00021 -0.00053 -0.00101

Cl25 moved by -0.00061 0.01499 0.00000
Na1 -0.00141 -0.00051 0.00049
Na2 -0.00085 0.00015 0.00136
Al1 0.00118 -0.00185 0.00071
Al2 -0.00037 0.00107 0.00041
Al3 -0.00056 0.00202 0.00011
Al4 0.00094 0.00193 -0.00189
Al5 -0.00096 -0.00013 0.00074
Al6 0.00162 -0.00057 0.00230
Ti1 0.00000 0.00103 0.00079
Ti2 -0.00017 0.00070 0.00131
Ti3 0.00107 0.00120 -0.00204
Ti4 -0.00065 -0.00023 0.00057
Ti5 -0.00001 0.00036 0.00128
Ti6 -0.02896 0.04891 -0.06457
Cl1 0.00041 -0.00033 -0.00016
Cl2 -0.00008 0.00003 -0.00060
Cl3 0.00008 -0.00009 0.00030
Cl4 -0.00053 -0.00169 -0.00157
Cl5 -0.00051 0.00061 0.00032
Cl6 -0.00081 0.00288 -0.00333
Cl7 -0.00164 -0.00193 -0.00213
Cl8 0.00009 0.00209 0.00154
Cl9 -0.00299 0.00311 0.00175
Cl10 0.00055 -0.00037 0.00040
Cl11 -0.00023 0.00008 -0.00069
Cl12 -0.00068 0.00155 -0.00220
Cl13 0.00016 -0.00054 -0.00016
Cl14 0.00030 0.00054 -0.00112
Cl15 0.00036 -0.00030 -0.00050
Cl16 0.00018 0.00000 0.00023
Cl17 0.00128 -0.00227 -0.00139
Cl18 0.00090 -0.00003 0.00006
Cl19 0.00138 0.00031 0.00000
Cl20 0.00062 0.00015 0.00043
Cl21 0.00002 -0.00004 -0.00025
Cl22 0.00044 0.00056 0.00011
Cl23 0.00041 0.00031 -0.00034
Cl24 -0.00059 -0.00004 0.00104
Cl25 0.03082 -0.05069 0.07271
Cl26 -0.00003 -0.00010 0.00119
Cl27 0.00033 0.00021 -0.00012
Cl28 -0.00477 0.00636 -0.00199
Cl29 0.00038 0.00003 -0.00010
Cl30 0.00009 -0.00065 0.00070
Cl31 -0.00093 -0.00022 -0.00135
Cl32 -0.00075 -0.00021 -0.00020
Cl33 0.00323 0.00166 -0.00487
Cl34 0.00065 0.00019 -0.00003
Cl35 0.00116 -0.00118 -0.00070
Cl36 -0.00142 -0.00105 -0.00053
Br1 0.00055 0.00000 0.00016
Br2 0.00019 -0.00055 -0.00034
Br3 0.00109 -0.00281 0.00311
Br4 -0.00097 -0.00001 -0.00106
Br5 0.00100 -0.00063 0.00005
Br6 -0.00119 -0.00889 0.00053
Br7 0.00077 0.00047 0.00055
Br8 -0.00016 -0.00060 -0.00113

Cl25 moved by 0.00061 -0.01499 0.00000
Na1 -0.00120 -0.00009 0.00106
Na2 0.00053 0.00055 -0.00033
Al1 0.00063 -0.00044 0.00175
Al2 -0.00062 0.00174 -0.00251
Al3 -0.00044 -0.00184 -0.00046
Al4 -0.00017 -0.00118 -0.00028
Al5 -0.00128 -0.00089 0.00044
Al6 0.00063 0.00089 -0.00180
Ti1 0.00053 -0.00030 0.00041
Ti2 0.00006 0.00040 -0.00179
Ti3 0.00126 0.00329 -0.00077
Ti4 -0.00012 0.00069 -0.00083
Ti5 0.00033 0.00048 -0.00015
Ti6 0.02845 -0.04782 0.06639
Cl1 0.00048 -0.00051 0.00040
Cl2 -0.00019 0.00008 0.00061
Cl3 0.00026 0.00062 0.00043
Cl4 -0.00023 0.00044 -0.00011
Cl5 -0.00036 0.00068 0.00012
Cl6 0.00043 -0.00321 0.00265
Cl7 -0.00218 -0.00274 -0.00280
Cl8 -0.00007 0.00159 0.00108
Cl9 -0.00233 0.00278 0.00137
Cl10 0.00034 -0.00041 0.00072
Cl11 -0.00078 0.00018 -0.00056
Cl12 -0.00054 0.00116 -0.00234
Cl13 0.00025 -0.00036 0.00014
Cl14 0.00018 0.00040 -0.00114
Cl15 0.00015 -0.00008 0.00008
Cl16 0.00008 0.00022 0.00123
Cl17 0.00172 -0.00304 -0.00189
Cl18 0.00123 0.00066 0.00016
Cl19 0.00151 0.00040 0.00006
Cl20 0.00071 -0.00038 0.00112
Cl21 -0.00019 0.00057 0.00022
Cl22 0.00031 0.00009 0.00014
Cl23 0.00034 -0.00107 0.00026
Cl24 0.00049 -0.00046 0.00253
Cl25 -0.03112 0.04931 -0.07258
Cl26 -0.00002 -0.00055 -0.00034
Cl27 0.00005 0.00107 -0.00025
Cl28 0.00426 -0.00345 0.00441
Cl29 0.00006 -0.00015 0.00001
Cl30 0.00047 0.00045 -0.00032
Cl31 -0.00068 -0.00054 -0.00069
Cl32 -0.00079 -0.00027 -0.00013
Cl33 -0.00367 -0.00193 0.00271
Cl34 0.00067 0.00034 0.00026
Cl35 -0.00143 -0.00091 -0.00134
Cl36 -0.00107 -0.00124 -0.00004
Br1 0.00069 0.00027 0.00002
Br2 -0.00024 0.00019 0.00114
Br3 0.00114 -0.00291 0.00301
Br4 -0.00056 -0.00055 0.00008
Br5 0.00067 -0.00026 0.00080
Br6 0.00129 0.00784 -0.00246
Br7 0.00054 0.00046 0.00057
Br8 -0.00038 -0.00028 -0.00060

Cl25 moved by -0.00103 -0.00150 0.01489
Na1 -0.00089 -0.00033 0.00138
Na2 0.00028 0.00063 -0.00015
Al1 0.00033 -0.00017 0.00249
Al2 -0.00071 0.00222 -0.00404
Al3 -0.00102 -0.00328 -0.00226
Al4 -0.00022 -0.00124 0.00143
Al5 -0.00144 -0.00163 0.00006
Al6 0.00024 0.00153 -0.00363
Ti1 0.00117 -0.00113 -0.00026
Ti2 0.00026 0.00069 -0.00382
Ti3 0.00142 0.00334 0.00013
Ti4 0.00022 0.00101 -0.00148
Ti5 0.00054 0.00033 -0.00116
Ti6 0.05494 -0.06638 0.15047
Cl1 0.00046 -0.00065 0.00072
Cl2 -0.00024 0.00009 0.00119
Cl3 0.00037 0.00094 0.00057
Cl4 0.00015 0.00153 0.00238
Cl5 -0.00024 0.00081 -0.00007
Cl6 0.00086 -0.00368 0.00341
Cl7 -0.00237 -0.00300 -0.00305
Cl8 -0.00014 0.00143 0.00084
Cl9 -0.00235 0.00253 0.00125
Cl10 0.00019 -0.00044 0.00090
Cl11 -0.00127 0.00023 -0.00052
Cl12 -0.00051 0.00109 -0.00252
Cl13 0.00020 -0.00058 0.00036
Cl14 0.00034 0.00046 -0.00132
Cl15 0.00004 0.00003 0.00042
Cl16 0.00005 0.00029 0.00176
Cl17 0.00194 -0.00335 -0.00221
Cl18 0.00158 0.00106 0.00023
Cl19 0.00152 0.00050 0.00013
Cl20 0.00072 -0.00058 0.00134
Cl21 -0.00032 0.00094 0.00094
Cl22 0.00027 -0.00005 0.00016
Cl23 0.00034 -0.00138 0.00050
Cl24 0.00107 -0.00088 0.00320
Cl25 -0.06071 0.07426 -0.16033
Cl26 -0.00041 0.00150 0.00102
Cl27 -0.00095 0.00135 -0.00050
Cl28 0.00683 -0.00698 -0.00638
Cl29 -0.00017 -0.00027 0.00010
Cl30 0.00091 0.00071 -0.00111
Cl31 -0.00054 -0.00073 -0.00027
Cl32 -0.00078 -0.00019 -0.00007
Cl33 -0.00728 -0.00489 0.00633
Cl34 0.00064 0.00052 0.00053
Cl35 -0.00172 -0.00117 -0.00191
Cl36 -0.00095 -0.00135 0.00020
Br1 0.00073 0.00037 -0.00005
Br2 -0.00045 0.00040 0.00202
Br3 0.00100 -0.00278 0.00260
Br4 -0.00024 -0.00096 0.00088
Br5 0.00042 -0.00004 0.00129
Br6 0.00611 0.00682 0.00532
Br7 0.00041 0.00046 0.00058
Br8 -0.00058 0.00001 -0.00011

Cl25 moved by 0.00103 0.00150 -0.01489
Na1 -0.00173 -0.00025 0.00016
Na2 -0.00036 0.00018 0.00089
Al1 0.00147 -0.00210 -0.00003
Al2 -0.00029 0.00060 0.00192
Al3 0.00003 0.00347 0.00195
Al4 0.00096 0.00196 -0.00367
Al5 -0.00079 0.00061 0.00112
Al6 0.00200 -0.00120 0.00411
Ti1 -0.00064 0.00184 0.00148
Ti2 -0.00037 0.00041 0.00333
Ti3 0.00092 0.00119 -0.00293
Ti4 -0.00099 -0.00053 0.00123
Ti5 -0.00022 0.00052 0.00229
Ti6 -0.05189 0.06291 -0.14254
Cl1 0.00043 -0.00020 -0.00048
Cl2 -0.00003 0.00002 -0.00118
Cl3 -0.00003 -0.00040 0.00017
Cl4 -0.00092 -0.00280 -0.00416
Cl5 -0.00064 0.00047 0.00051
Cl6 -0.00123 0.00331 -0.00402
Cl7 -0.00146 -0.00168 -0.00188
Cl8 0.00015 0.00224 0.00178
Cl9 -0.00296 0.00335 0.00186
Cl10 0.00070 -0.00034 0.00021
Cl11 0.00026 0.00004 -0.00073
Cl12 -0.00071 0.00161 -0.00201
Cl13 0.00022 -0.00032 -0.00039
Cl14 0.00013 0.00047 -0.00095
Cl15 0.00047 -0.00042 -0.00084
Cl16 0.00022 -0.00007 -0.00030
Cl17 0.00106 -0.00197 -0.00108
Cl18 0.00054 -0.00045 -0.00002
Cl19 0.00138 0.00021 -0.00006
Cl20 0.00060 0.00035 0.00021
Cl21 0.00015 -0.00041 -0.00097
Cl22 0.00048 0.00070 0.00009
Cl23 0.00041 0.00061 -0.00058
Cl24 -0.00119 0.00039 0.00037
Cl25 0.05673 -0.07113 0.15481
Cl26 0.00035 -0.00214 -0.00017
Cl27 0.00136 -0.00005 0.00015
Cl28 -0.00737 0.00989 0.00844
Cl29 0.00060 0.00014 -0.00018
Cl30 -0.00030 -0.00091 0.00152
Cl31 -0.00107 -0.00003 -0.00178
Cl32 -0.00077 -0.00029 -0.00026
Cl33 0.00672 0.00451 -0.00835
Cl34 0.00068 0.00001 -0.00031
Cl35 0.00142 -0.00092 -0.00012
Cl36 -0.00154 -0.00093 -0.00076
Br1 0.00051 -0.00009 0.00023
Br2 0.00041 -0.00076 -0.00121
Br3 0.00124 -0.00294 0.00353
Br4 -0.00129 0.00039 -0.00185
Br5 0.00124 -0.00086 -0.00045
Br6 -0.00596 -0.00781 -0.00716
Br7 0.00090 0.00047 0.00054
Br8 0.00005 -0.00089 -0.00163

Cl26 moved by 0.01500 -0.00001 0.00001
Na1 0.00265 -0.00571 0.00018
Na2 0.00018 0.00017 0.00088
Al1 -0.00071 -0.00130 0.00254
Al2 -0.00081 0.00182 -0.00078
Al3 0.02339 -0.01790 0.03733
Al4 -0.00076 -0.00012 -0.00153
Al5 -0.00563 -0.00575 -0.00009
Al6 0.00124 0.00081 0.00041
Ti1 0.00034 0.00043 0.00036
Ti2 0.00022 0.00061 -0.00064
Ti3 0.00053 0.00282 -0.00248
Ti4 -0.00019 0.00002 -0.00074
Ti5 0.00016 0.00030 0.00045
Ti6 0.00014 -0.00036 0.00002
Cl1 0.00055 -0.00044 0.00004
Cl2 -0.00009 -0.00020 -0.00011
Cl3 0.00016 0.00022 0.00039
Cl4 -0.00337 -0.00240 0.00035
Cl5 0.00187 0.00241 -0.00070
Cl6 -0.00020 -0.00034 -0.00038
Cl7 -0.00174 -0.00211 -0.00224
Cl8 0.00054 0.00185 0.00126
Cl9 -0.00249 0.00273 0.00149
Cl10 0.00030 -0.00041 0.00062
Cl11 -0.00055 0.00012 -0.00061
Cl12 -0.00050 0.00143 -0.00252
Cl13 0.00019 -0.00052 0.00000
Cl14 0.00003 0.00029 -0.00090
Cl15 0.00009 0.00003 0.00017
Cl16 0.00021 -0.00013 0.00062
Cl17 0.00220 -0.00302 -0.00177
Cl18 0.01345 0.00042 0.00801
Cl19 0.00486 0.00076 -0.00047
Cl20 0.00072 -0.00020 0.00097
Cl21 -0.00353 0.00018 -0.00049
Cl22 0.00040 0.00041 0.00016
Cl23 0.00015 -0.00100 -0.00022
Cl24 0.00038 -0.00001 0.00160
Cl25 0.00006 -0.00060 0.00045
Cl26 -0.03651 0.02712 -0.04540
Cl27 0.00198 0.00195 0.00040
Cl28 -0.00041 0.00221 0.00194
Cl29 0.00008 -0.00006 -0.00001
Cl30 0.00050 -0.00011 0.00026
Cl31 -0.00078 -0.00039 -0.00102
Cl32 -0.00075 -0.00015 -0.00015
Cl33 -0.00035 -0.00017 -0.00097
Cl34 0.00103 0.00099 0.00050
Cl35 -0.00006 -0.00089 -0.00096
Cl36 -0.00137 -0.00133 -0.00033
Br1 0.00065 0.00008 0.00019
Br2 -0.00010 -0.00009 0.00060
Br3 0.00132 -0.00330 0.00400
Br4 -0.00086 -0.00040 -0.00026
Br5 0.00080 -0.00041 0.00054
Br6 0.00008 -0.00044 -0.00090
Br7 0.00064 0.00046 0.00056
Br8 -0.00031 -0.00040 -0.00076

Cl26 moved by -0.01500 0.00001 -0.00001
Na1 -0.00514 0.00483 0.00138
Na2 -0.00047 0.00053 0.00016
Al1 0.00250 -0.00097 -0.00008
Al2 -0.00019 0.00100 -0.00134
Al3 -0.02386 0.01817 -0.03784
Al4 0.00151 0.00083 -0.00064
Al5 0.00337 0.00476 0.00127
Al6 0.00099 -0.00047 0.00006
Ti1 0.00019 0.00030 0.00084
Ti2 -0.00032 0.00049 0.00014
Ti3 0.00180 0.00170 -0.00034
Ti4 -0.00059 0.00045 0.00047
Ti5 0.00017 0.00055 0.00067
Ti6 -0.00122 0.00129 0.00025
Cl1 0.00034 -0.00041 0.00020
Cl2 -0.00018 0.00031 0.00012
Cl3 0.00019 0.00031 0.00035
Cl4 0.00264 0.00108 -0.00199
Cl5 -0.00279 -0.00117 0.00114
Cl6 -0.00017 -0.00010 -0.00020
Cl7 -0.00208 -0.00256 -0.00269
Cl8 -0.00053 0.00182 0.00137
Cl9 -0.00282 0.00314 0.00163
Cl10 0.00058 -0.00037 0.00050
Cl11 -0.00046 0.00014 -0.00064
Cl12 -0.00072 0.00128 -0.00201
Cl13 0.00023 -0.00038 -0.00003
Cl14 0.00044 0.00065 -0.00136
Cl15 0.00043 -0.00041 -0.00058
Cl16 0.00005 0.00035 0.00085
Cl17 0.00081 -0.00230 -0.00151
Cl18 -0.01157 0.00026 -0.00800
Cl19 -0.00192 -0.00007 0.00053
Cl20 0.00060 -0.00003 0.00059
Cl21 0.00337 0.00036 0.00056
Cl22 0.00035 0.00024 0.00010
Cl23 0.00059 0.00023 0.00014
Cl24 -0.00046 -0.00048 0.00198
Cl25 0.00036 -0.00058 0.00125
Cl26 0.03594 -0.02756 0.04649
Cl27 -0.00153 -0.00061 -0.00077
Cl28 -0.00019 0.00080 0.00037
Cl29 0.00036 -0.00006 -0.00007
Cl30 0.00006 -0.00007 0.00011
Cl31 -0.00083 -0.00037 -0.00103
Cl32 -0.00079 -0.00033 -0.00018
Cl33 -0.00013 -0.00011 -0.00121
Cl34 0.00030 -0.00047 -0.00028
Cl35 -0.00023 -0.00119 -0.00109
Cl36 -0.00111 -0.00096 -0.00024
Br1 0.00059 0.00019 -0.00001
Br2 0.00005 -0.00026 0.00022
Br3 0.00092 -0.00241 0.00213
Br4 -0.00067 -0.00016 -0.00071
Br5 0.00086 -0.00049 0.00031
Br6 -0.00001 -0.00066 -0.00101
Br7 0.00066 0.00047 0.00056
Br8 -0.00023 -0.00048 -0.00097

Cl26 moved by -0.00061 0.01499 0.00000
Na1 -0.00664 0.00706 0.00167
Na2 -0.00113 -0.00095 -0.00058
Al1 0.00098 -0.00197 0.00160
Al2 -0.00023 -0.00003 -0.00125
Al3 -0.01828 0.03733 -0.05310
Al4 0.00074 0.00002 -0.00220
Al5 -0.00012 0.00324 -0.00060
Al6 0.00081 -0.00322 0.00003
Ti1 0.00027 0.00003 0.00086
Ti2 -0.00060 0.00038 0.00082
Ti3 0.00239 0.00134 0.00025
Ti4 -0.00052 0.00064 0.00051
Ti5 0.00018 0.00050 0.00055
Ti6 -0.00171 0.00232 -0.00049
Cl1 0.00051 -0.00019 0.00013
Cl2 -0.00037 0.00137 0.00045
Cl3 0.00022 0.00045 0.00034
Cl4 -0.00184 0.01190 -0.01053
Cl5 0.00072 0.00105 0.00049
Cl6 -0.00029 0.00062 -0.00034
Cl7 -0.00226 -0.00283 -0.00292
Cl8 -0.00002 0.00224 0.00141
Cl9 -0.00304 0.00342 0.00178
Cl10 0.00079 -0.00041 0.00041
Cl11 -0.00052 0.00017 -0.00065
Cl12 -0.00074 0.00160 -0.00239
Cl13 0.00028 -0.00023 -0.00007
Cl14 0.00063 0.00079 -0.00152
Cl15 0.00041 -0.00043 -0.00060
Cl16 -0.00023 0.00055 0.00082
Cl17 0.00116 -0.00242 -0.00181
Cl18 -0.00379 -0.00309 -0.00238
Cl19 -0.00019 -0.00011 0.00051
Cl20 0.00060 -0.00007 0.00060
Cl21 0.00002 -0.00324 0.00150
Cl22 0.00033 0.00015 0.00009
Cl23 0.00095 0.00291 0.00049
Cl24 -0.00018 -0.00018 0.00184
Cl25 0.00062 -0.00033 0.00277
Cl26 0.02871 -0.05972 0.06614
Cl27 0.00119 0.00136 0.00033
Cl28 0.00027 0.00065 0.00079
Cl29 0.00032 -0.00009 -0.00008
Cl30 0.00032 -0.00018 0.00054
Cl31 -0.00081 -0.00037 -0.00097
Cl32 -0.00080 -0.00033 -0.00018
Cl33 -0.00028 -0.00020 -0.00110
Cl34 0.00054 -0.00018 0.00025
Cl35 -0.00029 -0.00075 -0.00077
Cl36 -0.00081 -0.00037 -0.00020
Br1 0.00057 0.00023 -0.00007
Br2 0.00016 -0.00040 -0.00004
Br3 0.00055 0.00107 -0.00141
Br4 -0.00087 -0.00012 -0.00088
Br5 0.00083 -0.00044 0.00035
Br6 0.00010 -0.00056 -0.00090
Br7 0.00065 0.00044 0.00052
Br8 -0.00025 -0.00044 -0.00092

Cl26 moved by 0.00061 -0.01499 0.00000
Na1 0.00448 -0.00813 -0.00012
Na2 0.00082 0.00165 0.00160
Al1 0.00081 -0.00031 0.00087
Al2 -0.00077 0.00285 -0.00087
Al3 0.01683 -0.03735 0.05139
Al4 0.00002 0.00071 0.00005
Al5 -0.00214 -0.00431 0.00179
Al6 0.00143 0.00357 0.00043
Ti1 0.00026 0.00070 0.00034
Ti2 0.00049 0.00073 -0.00131
Ti3 -0.00008 0.00317 -0.00308
Ti4 -0.00026 -0.00017 -0.00079
Ti5 0.00015 0.00034 0.00057
Ti6 0.00062 -0.00136 0.00079
Cl1 0.00038 -0.00066 0.00011
Cl2 0.00010 -0.00127 -0.00044
Cl3 0.00012 0.00008 0.00040
Cl4 0.00105 -0.01290 0.00861
Cl5 -0.00163 0.00022 -0.00007
Cl6 -0.00008 -0.00106 -0.00023
Cl7 -0.00156 -0.00183 -0.00201
Cl8 0.00004 0.00144 0.00121
Cl9 -0.00226 0.00246 0.00133
Cl10 0.00010 -0.00037 0.00071
Cl11 -0.00049 0.00010 -0.00060
Cl12 -0.00049 0.00110 -0.00214
Cl13 0.00013 -0.00068 0.00004
Cl14 -0.00016 0.00014 -0.00073
Cl15 0.00010 0.00005 0.00020
Cl16 0.00049 -0.00033 0.00064
Cl17 0.00185 -0.00290 -0.00147
Cl18 0.00599 0.00369 0.00262
Cl19 0.00310 0.00083 -0.00045
Cl20 0.00072 -0.00017 0.00096
Cl21 -0.00019 0.00377 -0.00142
Cl22 0.00043 0.00051 0.00016
Cl23 -0.00021 -0.00375 -0.00059
Cl24 0.00009 -0.00031 0.00175
Cl25 -0.00020 -0.00081 -0.00103
Cl26 -0.02878 0.05969 -0.06392
Cl27 -0.00079 -0.00006 -0.00071
Cl28 -0.00088 0.00234 0.00149
Cl29 0.00011 -0.00003 0.00000
Cl30 0.00023 -0.00001 -0.00017
Cl31 -0.00080 -0.00039 -0.00107
Cl32 -0.00074 -0.00014 -0.00015
Cl33 -0.00020 -0.00008 -0.00108
Cl34 0.00078 0.00072 -0.00003
Cl35 0.00001 -0.00134 -0.00127
Cl36 -0.00168 -0.00192 -0.00036
Br1 0.00067 0.00005 0.00025
Br2 -0.00020 0.00005 0.00086
Br3 0.00170 -0.00690 0.00767
Br4 -0.00065 -0.00045 -0.00009
Br5 0.00083 -0.00046 0.00050
Br6 -0.00003 -0.00054 -0.00102
Br7 0.00065 0.00049 0.00059
Br8 -0.00028 -0.00044 -0.00082

Cl26 moved by -0.00103 -0.00150 0.01489
Na1 -0.00365 0.00292 0.00252
Na2 0.00048 0.00052 0.00198
Al1 0.00041 -0.00016 0.00217
Al2 -0.00079 0.00202 0.00002
Al3 0.03529 -0.05358 0.13485
Al4 -0.00021 -0.00023 -0.00005
Al5 -0.00246 -0.00460 0.00297
Al6 0.00102 0.00086 0.00124
Ti1 0.00033 0.00051 -0.00037
Ti2 0.00081 0.00129 -0.00214
Ti3 -0.00066 0.00350 -0.00463
Ti4 -0.00080 -0.00004 -0.00236
Ti5 0.00091 -0.00061 -0.00035
Ti6 0.00018 -0.00130 -0.00205
Cl1 0.00045 -0.00048 -0.00011
Cl2 0.00001 -0.00052 -0.00031
Cl3 0.00014 0.00015 0.00044
Cl4 0.00089 -0.00988 0.00170
Cl5 -0.00080 0.00127 -0.00107
Cl6 -0.00025 -0.00037 -0.00087
Cl7 -0.00128 -0.00144 -0.00163
Cl8 -0.00007 0.00146 0.00084
Cl9 -0.00214 0.00232 0.00133
Cl10 -0.00008 -0.00053 0.00072
Cl11 -0.00054 0.00013 -0.00053
Cl12 -0.00052 0.00115 -0.00240
Cl13 0.00008 -0.00090 0.00009
Cl14 -0.00050 -0.00010 -0.00040
Cl15 0.00002 0.00022 0.00075
Cl16 0.00044 -0.00031 0.00041
Cl17 0.00218 -0.00328 -0.00186
Cl18 0.00858 0.00089 0.00197
Cl19 0.00211 0.00101 -0.00045
Cl20 0.00098 -0.00052 0.00161
Cl21 0.00113 0.00037 0.01604
Cl22 0.00047 0.00057 0.00026
Cl23 0.00023 -0.00065 -0.00036
Cl24 0.00035 0.00006 0.00116
Cl25 0.00044 0.00017 0.00138
Cl26 -0.04399 0.06421 -0.16280
Cl27 0.00038 0.00080 -0.00047
Cl28 -0.00053 0.00308 0.00292
Cl29 0.00039 -0.00007 0.00023
Cl30 0.00019 0.00017 -0.00019
Cl31 -0.00084 -0.00030 -0.00105
Cl32 -0.00071 0.00024 -0.00001
Cl33 -0.00070 -0.00033 -0.00061
Cl34 0.00099 0.00082 -0.00021
Cl35 -0.00001 -0.00103 -0.00127
Cl36 -0.00129 -0.00136 -0.00043
Br1 0.00076 -0.00007 0.00052
Br2 -0.00034 0.00017 0.00127
Br3 0.00223 -0.00766 0.00841
Br4 -0.00049 -0.00068 0.00026
Br5 0.00059 -0.00015 0.00115
Br6 0.00043 0.00001 -0.00050
Br7 0.00021 0.00050 0.00063
Br8 -0.00042 -0.00026 -0.00049

Cl26 moved by 0.00103 0.00150 -0.01489
Na1 0.00101 -0.00349 -0.00090
Na2 -0.00078 0.00018 -0.00095
Al1 0.00138 -0.00213 0.00033
Al2 -0.00021 0.00080 -0.00215
Al3 -0.03987 0.05827 -0.14358
Al4 0.00098 0.00095 -0.00208
Al5 0.00024 0.00356 -0.00180
Al6 0.00121 -0.00057 -0.00076
Ti1 0.00021 0.00021 0.00157
Ti2 -0.00092 -0.00019 0.00164
Ti3 0.00297 0.00102 0.00180
Ti4 0.00003 0.00051 0.00209
Ti5 -0.00059 0.00147 0.00146
Ti6 -0.00126 0.00222 0.00232
Cl1 0.00044 -0.00037 0.00035
Cl2 -0.00028 0.00064 0.00033
Cl3 0.00021 0.00039 0.00030
Cl4 -0.00167 0.00872 -0.00338
Cl5 -0.00006 0.00003 0.00149
Cl6 -0.00012 -0.00006 0.00029
Cl7 -0.00254 -0.00322 -0.00329
Cl8 0.00008 0.00222 0.00177
Cl9 -0.00316 0.00354 0.00178
Cl10 0.00097 -0.00024 0.00040
Cl11 -0.00047 0.00014 -0.00071
Cl12 -0.00071 0.00156 -0.00214
Cl13 0.00034 0.00000 -0.00011
Cl14 0.00096 0.00103 -0.00185
Cl15 0.00049 -0.00060 -0.00116
Cl16 -0.00018 0.00053 0.00106
Cl17 0.00083 -0.00204 -0.00143
Cl18 -0.00648 -0.00026 -0.00174
Cl19 0.00076 -0.00030 0.00052
Cl20 0.00034 0.00028 -0.00005
Cl21 -0.00133 0.00015 -0.01644
Cl22 0.00028 0.00008 0.00000
Cl23 0.00053 -0.00009 0.00028
Cl24 -0.00045 -0.00055 0.00242
Cl25 -0.00002 -0.00133 0.00032
Cl26 0.04761 -0.06936 0.17219
Cl27 -0.00001 0.00048 0.00008
Cl28 -0.00004 -0.00005 -0.00057
Cl29 0.00004 -0.00006 -0.00031
Cl30 0.00036 -0.00035 0.00055
Cl31 -0.00077 -0.00047 -0.00099
Cl32 -0.00084 -0.00072 -0.00032
Cl33 0.00023 0.00006 -0.00157
Cl34 0.00032 -0.00029 0.00045
Cl35 -0.00028 -0.00106 -0.00079
Cl36 -0.00120 -0.00092 -0.00014
Br1 0.00048 0.00034 -0.00034
Br2 0.00030 -0.00052 -0.00045
Br3 0.00002 0.00180 -0.00218
Br4 -0.00104 0.00011 -0.00123
Br5 0.00107 -0.00075 -0.00030
Br6 -0.00036 -0.00110 -0.00141
Br7 0.00110 0.00043 0.00049
Br8 -0.00012 -0.00062 -0.00123

Cl27 moved by 0.01500 -0.00001 0.00001
Na1 -0.00136 -0.00089 0.00088
Na2 0.00317 -0.00238 0.00073
Al1 0.00111 -0.00147 0.00138
Al2 0.00251 -0.00144 0.00428
Al3 -0.00239 -0.00093 -0.00107
Al4 0.06231 0.05062 0.05456
Al5 0.00039 -0.00026 0.00069
Al6 0.00024 -0.00028 0.00053
Ti1 0.00001 0.00024 0.00016
Ti2 -0.00050 0.00125 -0.00120
Ti3 0.00118 0.00199 -0.00138
Ti4 -0.00063 0.00033 -0.00060
Ti5 0.00010 0.00021 0.00043
Ti6 -0.00161 0.00084 0.00180
Cl1 -0.00152 -0.00042 -0.00004
Cl2 0.00004 -0.00001 -0.00013
Cl3 0.00019 0.00035 0.00042
Cl4 0.00163 -0.00014 0.00011
Cl5 -0.00058 0.00075 0.00007
Cl6 0.00034 -0.00021 -0.00032
Cl7 -0.00187 -0.00228 -0.00242
Cl8 -0.00004 0.00198 0.00126
Cl9 -0.00276 0.00307 0.00163
Cl10 0.00076 -0.00036 0.00058
Cl11 -0.00030 0.00015 -0.00059
Cl12 -0.00072 0.00148 -0.00233
Cl13 0.00007 -0.00083 0.00000
Cl14 0.00030 0.00051 -0.00117
Cl15 0.00021 -0.00012 -0.00006
Cl16 0.00011 -0.00004 -0.00031
Cl17 0.00138 -0.00254 -0.00170
Cl18 0.00234 -0.00009 -0.00019
Cl19 0.00045 0.00066 0.00006
Cl20 0.00080 -0.00024 0.00106
Cl21 0.00012 0.00042 0.00017
Cl22 0.00037 0.00030 0.00014
Cl23 0.00052 -0.00010 -0.00003
Cl24 0.00901 0.01019 -0.00176
Cl25 0.00070 -0.00043 -0.00024
Cl26 0.00169 0.00073 0.00084
Cl27 -0.07969 -0.05685 -0.06436
Cl28 0.00058 0.00125 0.00011
Cl29 0.00038 -0.00006 -0.00003
Cl30 0.00457 0.00193 0.00939
Cl31 -0.00081 -0.00036 -0.00100
Cl32 -0.00073 -0.00009 -0.00014
Cl33 0.00054 0.00013 -0.00153
Cl34 0.00043 0.00030 0.00018
Cl35 -0.00434 -0.00192 -0.00178
Cl36 -0.00096 -0.00025 -0.00073
Br1 0.00066 0.00007 0.00030
Br2 -0.00010 -0.00006 0.00070
Br3 0.00107 -0.00280 0.00296
Br4 -0.00044 -0.00076 0.00039
Br5 0.00081 -0.00041 0.00050
Br6 -0.00010 -0.00081 -0.00114
Br7 0.00070 0.00047 0.00057
Br8 -0.00031 -0.00038 -0.00076

Cl27 moved by -0.01500 0.00001 -0.00001
Na1 -0.00127 0.00031 0.00067
Na2 -0.00369 0.00336 0.00026
Al1 0.00070 -0.00081 0.00108
Al2 -0.00347 0.00426 -0.00639
Al3 0.00142 0.00111 0.00077
Al4 -0.06050 -0.04758 -0.05427
Al5 -0.00262 -0.00076 0.00048
Al6 0.00200 0.00061 -0.00006
Ti1 0.00053 0.00048 0.00105
Ti2 0.00039 -0.00015 0.00072
Ti3 0.00114 0.00252 -0.00143
Ti4 -0.00014 0.00014 0.00034
Ti5 0.00022 0.00065 0.00069
Ti6 0.00050 0.00012 -0.00154
Cl1 0.00241 -0.00045 0.00030
Cl2 -0.00031 0.00013 0.00014
Cl3 0.00016 0.00018 0.00032
Cl4 -0.00245 -0.00110 -0.00183
Cl5 -0.00030 0.00053 0.00037
Cl6 -0.00071 -0.00022 -0.00025
Cl7 -0.00196 -0.00239 -0.00251
Cl8 0.00005 0.00169 0.00136
Cl9 -0.00255 0.00280 0.00148
Cl10 0.00013 -0.00042 0.00054
Cl11 -0.00071 0.00012 -0.00065
Cl12 -0.00051 0.00122 -0.00220
Cl13 0.00035 -0.00007 -0.00003
Cl14 0.00017 0.00043 -0.00109
Cl15 0.00030 -0.00026 -0.00036
Cl16 0.00015 0.00026 0.00178
Cl17 0.00163 -0.00277 -0.00158
Cl18 -0.00019 0.00069 0.00038
Cl19 0.00246 0.00007 0.00002
Cl20 0.00052 0.00001 0.00049
Cl21 -0.00030 0.00011 -0.00021
Cl22 0.00038 0.00035 0.00011
Cl23 0.00023 -0.00067 -0.00005
Cl24 -0.00891 -0.01047 0.00532
Cl25 -0.00029 -0.00075 0.00198
Cl26 -0.00182 -0.00140 0.00000
Cl27 0.07913 0.05547 0.06155
Cl28 -0.00117 0.00173 0.00219
Cl29 0.00006 -0.00007 -0.00005
Cl30 -0.00403 -0.00209 -0.00891
Cl31 -0.00080 -0.00040 -0.00104
Cl32 -0.00082 -0.00038 -0.00019
Cl33 -0.00101 -0.00041 -0.00066
Cl34 0.00089 0.00023 0.00004
Cl35 0.00404 -0.00030 -0.00035
Cl36 -0.00153 -0.00203 0.00016
Br1 0.00058 0.00021 -0.00012
Br2 0.00006 -0.00029 0.00010
Br3 0.00117 -0.00292 0.00317
Br4 -0.00109 0.00020 -0.00136
Br5 0.00086 -0.00049 0.00035
Br6 0.00018 -0.00028 -0.00077
Br7 0.00061 0.00046 0.00055
Br8 -0.00023 -0.00050 -0.00098

Cl27 moved by -0.00061 0.01499 0.00000
Na1 -0.00158 -0.00131 0.00088
Na2 -0.00475 0.01054 0.00176
Al1 0.00111 -0.00329 0.00135
Al2 -0.00164 0.00082 0.00217
Al3 -0.00046 0.00089 -0.00116
Al4 0.05000 0.07072 0.05741
Al5 0.00030 -0.00209 0.00013
Al6 0.00066 -0.00083 0.00108
Ti1 0.00007 0.00088 0.00011
Ti2 -0.00049 0.00172 -0.00114
Ti3 0.00172 0.00106 -0.00169
Ti4 -0.00037 -0.00005 -0.00036
Ti5 0.00015 -0.00015 0.00043
Ti6 -0.00123 0.00294 0.00010
Cl1 0.00118 0.00210 -0.00213
Cl2 -0.00008 0.00009 -0.00025
Cl3 0.00008 -0.00002 0.00036
Cl4 -0.00009 -0.00161 -0.00081
Cl5 -0.00040 0.00116 -0.00023
Cl6 -0.00023 0.00024 -0.00071
Cl7 -0.00171 -0.00207 -0.00226
Cl8 0.00013 0.00254 0.00145
Cl9 -0.00325 0.00365 0.00191
Cl10 0.00080 -0.00039 0.00056
Cl11 -0.00033 0.00012 -0.00061
Cl12 -0.00080 0.00207 -0.00251
Cl13 -0.00002 -0.00113 -0.00003
Cl14 0.00019 0.00046 -0.00109
Cl15 0.00020 -0.00010 -0.00004
Cl16 0.00044 -0.00034 -0.00010
Cl17 0.00121 -0.00177 -0.00151
Cl18 0.00027 0.00057 0.00033
Cl19 0.00067 0.00365 0.00190
Cl20 0.00066 -0.00011 0.00080
Cl21 -0.00027 0.00034 0.00036
Cl22 0.00043 0.00050 0.00015
Cl23 0.00052 0.00026 -0.00009
Cl24 0.00692 0.00345 0.00035
Cl25 0.00014 -0.00103 0.00155
Cl26 0.00116 0.00040 0.00074
Cl27 -0.05365 -0.09845 -0.06892
Cl28 0.00091 0.00037 0.00020
Cl29 0.00020 -0.00006 -0.00002
Cl30 -0.00020 -0.00338 -0.00119
Cl31 -0.00086 -0.00025 -0.00111
Cl32 -0.00066 0.00010 -0.00012
Cl33 -0.00021 -0.00022 -0.00106
Cl34 0.00036 0.00067 0.00046
Cl35 0.00149 0.01217 0.00981
Cl36 -0.00078 -0.00064 -0.00049
Br1 0.00073 -0.00017 0.00043
Br2 -0.00010 -0.00010 0.00066
Br3 0.00100 -0.00262 0.00271
Br4 -0.00033 -0.00095 0.00023
Br5 0.00078 -0.00037 0.00058
Br6 -0.00031 -0.00105 -0.00123
Br7 0.00065 0.00047 0.00057
Br8 -0.00032 -0.00040 -0.00076

Cl27 moved by 0.00061 -0.01499 0.00000
Na1 -0.00103 0.00074 0.00067
Na2 0.00400 -0.00941 -0.00076
Al1 0.00069 0.00103 0.00112
Al2 0.00066 0.00203 -0.00432
Al3 -0.00053 -0.00077 0.00087
Al4 -0.04692 -0.06891 -0.05709
Al5 -0.00257 0.00108 0.00106
Al6 0.00158 0.00118 -0.00062
Ti1 0.00046 -0.00015 0.00110
Ti2 0.00038 -0.00062 0.00065
Ti3 0.00061 0.00345 -0.00112
Ti4 -0.00040 0.00052 0.00010
Ti5 0.00017 0.00101 0.00070
Ti6 0.00015 -0.00200 0.00020
Cl1 -0.00029 -0.00289 0.00233
Cl2 -0.00019 0.00002 0.00026
Cl3 0.00026 0.00055 0.00037
Cl4 -0.00066 0.00040 -0.00087
Cl5 -0.00047 0.00012 0.00067
Cl6 -0.00013 -0.00068 0.00014
Cl7 -0.00212 -0.00261 -0.00267
Cl8 -0.00012 0.00113 0.00117
Cl9 -0.00206 0.00223 0.00120
Cl10 0.00009 -0.00039 0.00056
Cl11 -0.00068 0.00014 -0.00064
Cl12 -0.00042 0.00063 -0.00202
Cl13 0.00043 0.00022 0.00000
Cl14 0.00029 0.00048 -0.00117
Cl15 0.00031 -0.00028 -0.00038
Cl16 -0.00018 0.00056 0.00158
Cl17 0.00180 -0.00357 -0.00177
Cl18 0.00187 0.00006 -0.00012
Cl19 0.00225 -0.00307 -0.00192
Cl20 0.00066 -0.00012 0.00075
Cl21 0.00010 0.00020 -0.00040
Cl22 0.00032 0.00015 0.00010
Cl23 0.00022 -0.00105 0.00001
Cl24 -0.00694 -0.00396 0.00325
Cl25 0.00028 -0.00015 0.00014
Cl26 -0.00126 -0.00104 0.00011
Cl27 0.05212 0.09804 0.06600
Cl28 -0.00151 0.00264 0.00209
Cl29 0.00023 -0.00007 -0.00006
Cl30 0.00068 0.00318 0.00147
Cl31 -0.00075 -0.00052 -0.00093
Cl32 -0.00088 -0.00058 -0.00021
Cl33 -0.00027 -0.00005 -0.00112
Cl34 0.00096 -0.00015 -0.00024
Cl35 -0.00175 -0.01398 -0.01160
Cl36 -0.00172 -0.00165 -0.00007
Br1 0.00051 0.00044 -0.00025
Br2 0.00006 -0.00026 0.00015
Br3 0.00124 -0.00310 0.00342
Br4 -0.00119 0.00039 -0.00119
Br5 0.00088 -0.00053 0.00026
Br6 0.00039 -0.00005 -0.00068
Br7 0.00066 0.00046 0.00055
Br8 -0.00022 -0.00048 -0.00098

Cl27 moved by -0.00103 -0.00150 0.01489
Na1 -0.00136 -0.00082 0.00117
Na2 -0.00007 0.00121 0.00267
Al1 0.00079 -0.00160 0.00216
Al2 0.00194 0.00267 -0.00068
Al3 -0.00057 -0.00061 -0.00043
Al4 0.04440 0.04693 0.06176
Al5 -0.00031 -0.00168 0.00074
Al6 0.00126 0.00015 0.00075
Ti1 0.00015 0.00029 -0.00072
Ti2 -0.00063 0.00158 -0.00237
Ti3 0.00153 0.00177 -0.00156
Ti4 -0.00050 0.00033 -0.00127
Ti5 0.00008 0.00019 -0.00019
Ti6 0.00013 -0.00028 -0.00033
Cl1 -0.00041 -0.00293 0.00116
Cl2 -0.00007 -0.00006 -0.00009
Cl3 0.00016 0.00029 0.00049
Cl4 0.00053 -0.00045 -0.00047
Cl5 -0.00040 0.00102 -0.00030
Cl6 -0.00029 -0.00019 -0.00070
Cl7 -0.00184 -0.00226 -0.00238
Cl8 -0.00007 0.00197 0.00100
Cl9 -0.00297 0.00329 0.00175
Cl10 0.00091 -0.00035 0.00061
Cl11 -0.00039 0.00016 -0.00053
Cl12 -0.00066 0.00166 -0.00255
Cl13 0.00000 -0.00100 0.00004
Cl14 0.00021 0.00045 -0.00110
Cl15 0.00009 0.00004 0.00027
Cl16 -0.00008 0.00000 0.00074
Cl17 0.00149 -0.00262 -0.00190
Cl18 0.00060 0.00072 0.00024
Cl19 0.00089 0.00213 0.00070
Cl20 0.00087 -0.00038 0.00131
Cl21 -0.00023 0.00048 0.00025
Cl22 0.00037 0.00030 0.00017
Cl23 0.00035 -0.00033 -0.00012
Cl24 -0.00261 -0.00162 -0.00114
Cl25 0.00002 -0.00050 0.00053
Cl26 0.00030 0.00008 0.00019
Cl27 -0.05212 -0.05587 -0.07800
Cl28 -0.00177 0.00121 0.00325
Cl29 0.00029 -0.00008 0.00001
Cl30 0.00910 0.00214 0.00748
Cl31 -0.00069 -0.00051 -0.00069
Cl32 -0.00071 -0.00006 -0.00012
Cl33 -0.00013 -0.00016 -0.00098
Cl34 0.00049 0.00052 0.00032
Cl35 0.00073 0.00836 0.00019
Cl36 -0.00157 -0.00127 -0.00041
Br1 0.00078 -0.00013 0.00063
Br2 -0.00030 0.00020 0.00132
Br3 0.00105 -0.00273 0.00283
Br4 0.00022 -0.00124 0.00393
Br5 0.00070 -0.00029 0.00079
Br6 0.00017 -0.00040 -0.00076
Br7 0.00070 0.00046 0.00057
Br8 -0.00047 -0.00018 -0.00037

Cl27 moved by 0.00103 0.00150 -0.01489
Na1 -0.00126 0.00023 0.00037
Na2 -0.00021 -0.00057 -0.00167
Al1 0.00102 -0.00068 0.00029
Al2 -0.00297 0.00014 -0.00149
Al3 -0.00041 0.00077 0.00012
Al4 -0.04182 -0.04434 -0.06322
Al5 -0.00194 0.00067 0.00043
Al6 0.00098 0.00019 -0.00029
Ti1 0.00038 0.00043 0.00193
Ti2 0.00053 -0.00050 0.00190
Ti3 0.00080 0.00275 -0.00123
Ti4 -0.00027 0.00014 0.00102
Ti5 0.00024 0.00067 0.00132
Ti6 -0.00123 0.00122 0.00064
Cl1 0.00131 0.00213 -0.00093
Cl2 -0.00020 0.00018 0.00011
Cl3 0.00018 0.00024 0.00025
Cl4 -0.00131 -0.00078 -0.00122
Cl5 -0.00047 0.00026 0.00075
Cl6 -0.00007 -0.00025 0.00013
Cl7 -0.00200 -0.00242 -0.00255
Cl8 0.00008 0.00171 0.00163
Cl9 -0.00233 0.00259 0.00136
Cl10 -0.00003 -0.00043 0.00051
Cl11 -0.00062 0.00011 -0.00071
Cl12 -0.00056 0.00105 -0.00199
Cl13 0.00042 0.00011 -0.00007
Cl14 0.00027 0.00049 -0.00117
Cl15 0.00043 -0.00043 -0.00069
Cl16 0.00035 0.00022 0.00074
Cl17 0.00152 -0.00269 -0.00138
Cl18 0.00154 -0.00011 -0.00003
Cl19 0.00201 -0.00146 -0.00064
Cl20 0.00045 0.00015 0.00024
Cl21 0.00006 0.00005 -0.00028
Cl22 0.00037 0.00035 0.00008
Cl23 0.00040 -0.00045 0.00005
Cl24 0.00247 0.00107 0.00477
Cl25 0.00040 -0.00068 0.00117
Cl26 -0.00036 -0.00071 0.00067
Cl27 0.05063 0.05534 0.07702
Cl28 0.00114 0.00175 -0.00089
Cl29 0.00014 -0.00005 -0.00009
Cl30 -0.00839 -0.00229 -0.00701
Cl31 -0.00092 -0.00025 -0.00135
Cl32 -0.00084 -0.00042 -0.00021
Cl33 -0.00034 -0.00012 -0.00121
Cl34 0.00083 0.00001 -0.00009
Cl35 -0.00101 -0.01040 -0.00230
Cl36 -0.00092 -0.00102 -0.00016
Br1 0.00046 0.00041 -0.00045
Br2 0.00026 -0.00055 -0.00052
Br3 0.00119 -0.00299 0.00329
Br4 -0.00177 0.00068 -0.00508
Br5 0.00097 -0.00061 0.00005
Br6 -0.00009 -0.00070 -0.00116
Br7 0.00060 0.00047 0.00054
Br8 -0.00007 -0.00070 -0.00136

Cl28 moved by 0.01500 -0.00001 0.00001
Na1 -0.00108 0.00028 0.00154
Na2 0.00086 0.00029 -0.00022
Al1 -0.00010 0.00038 0.00203
Al2 -0.00067 0.00143 -0.00096
Al3 -0.00046 -0.00094 0.00068
Al4 -0.00153 -0.00234 -0.00062
Al5 -0.00136 -0.00053 0.00124
Al6 0.00094 0.00073 0.00000
Ti1 -0.00042 0.00072 0.00135
Ti2 0.00067 -0.00073 0.00000
Ti3 0.00163 0.00476 -0.00162
Ti4 -0.00094 0.00028 -0.00073
Ti5 0.00011 0.00087 0.00104
Ti6 0.09943 -0.09657 -0.03314
Cl1 0.00052 -0.00037 0.00006
Cl2 -0.00010 -0.00004 -0.00003
Cl3 0.00016 0.00025 0.00018
Cl4 -0.00035 -0.00007 -0.00066
Cl5 -0.00018 0.00072 -0.00021
Cl6 -0.00006 -0.00055 0.00004
Cl7 -0.00243 -0.00324 -0.00293
Cl8 -0.00009 0.00133 0.00086
Cl9 -0.00217 0.00224 0.00131
Cl10 -0.00010 -0.00037 0.00043
Cl11 0.00000 0.00002 -0.00074
Cl12 -0.00025 0.00084 -0.00212
Cl13 0.00041 0.00025 -0.00019
Cl14 -0.00033 0.00006 -0.00070
Cl15 0.00021 -0.00007 -0.00010
Cl16 0.00017 0.00010 0.00064
Cl17 0.00355 -0.00602 -0.00326
Cl18 0.00107 0.00044 -0.00002
Cl19 0.00162 0.00035 -0.00017
Cl20 0.00095 -0.00025 0.00127
Cl21 -0.00005 0.00033 -0.00025
Cl22 0.00035 0.00021 0.00014
Cl23 0.00033 -0.00076 -0.00009
Cl24 0.00019 -0.00001 0.00167
Cl25 0.00272 -0.00500 0.00772
Cl26 -0.00014 0.00025 0.00024
Cl27 0.00107 0.00190 -0.00148
Cl28 -0.10378 0.10785 0.03774
Cl29 0.00052 0.00006 -0.00005
Cl30 0.00264 0.00085 0.00006
Cl31 -0.00086 -0.00032 -0.00118
Cl32 -0.00085 -0.00052 -0.00017
Cl33 0.00669 -0.00077 -0.00565
Cl34 0.00075 0.00016 -0.00014
Cl35 -0.00046 -0.00039 -0.00072
Cl36 -0.00118 -0.00120 -0.00029
Br1 0.00037 0.00004 -0.00005
Br2 -0.00051 0.00042 0.00054
Br3 0.00138 -0.00321 0.00358
Br4 -0.00088 -0.00013 -0.00071
Br5 0.00102 -0.00067 0.00011
Br6 -0.00956 -0.00312 -0.00468
Br7 0.00069 0.00046 0.00057
Br8 -0.00010 -0.00069 -0.00127

Cl28 moved by -0.01500 0.00001 -0.00001
Na1 -0.00153 -0.00087 0.00001
Na2 -0.00115 0.00040 0.00125
Al1 0.00188 -0.00265 0.00045
Al2 -0.00033 0.00138 -0.00116
Al3 -0.00055 0.00112 -0.00102
Al4 0.00228 0.00302 -0.00150
Al5 -0.00087 -0.00049 -0.00005
Al6 0.00129 -0.00039 0.00046
Ti1 0.00095 0.00000 -0.00015
Ti2 -0.00079 0.00184 -0.00048
Ti3 0.00072 -0.00027 -0.00116
Ti4 0.00015 0.00020 0.00045
Ti5 0.00021 -0.00002 0.00008
Ti6 -0.10281 0.10214 0.03503
Cl1 0.00037 -0.00047 0.00018
Cl2 -0.00017 0.00015 0.00004
Cl3 0.00018 0.00028 0.00056
Cl4 -0.00041 -0.00117 -0.00102
Cl5 -0.00069 0.00056 0.00063
Cl6 -0.00031 0.00012 -0.00062
Cl7 -0.00140 -0.00144 -0.00200
Cl8 0.00010 0.00234 0.00175
Cl9 -0.00315 0.00364 0.00180
Cl10 0.00099 -0.00040 0.00068
Cl11 -0.00101 0.00025 -0.00050
Cl12 -0.00096 0.00186 -0.00242
Cl13 0.00000 -0.00115 0.00017
Cl14 0.00081 0.00088 -0.00156
Cl15 0.00030 -0.00031 -0.00031
Cl16 0.00009 0.00011 0.00082
Cl17 -0.00052 0.00064 -0.00006
Cl18 0.00107 0.00018 0.00023
Cl19 0.00128 0.00036 0.00023
Cl20 0.00039 0.00000 0.00031
Cl21 -0.00012 0.00020 0.00023
Cl22 0.00039 0.00044 0.00011
Cl23 0.00042 -0.00002 0.00001
Cl24 -0.00027 -0.00048 0.00190
Cl25 -0.00231 0.00385 -0.00604
Cl26 0.00008 -0.00089 0.00063
Cl27 -0.00068 -0.00059 0.00108
Cl28 0.10536 -0.10956 -0.03706
Cl29 -0.00007 -0.00018 -0.00003
Cl30 -0.00201 -0.00100 0.00029
Cl31 -0.00075 -0.00044 -0.00086
Cl32 -0.00070 0.00005 -0.00016
Cl33 -0.00728 0.00060 0.00354
Cl34 0.00057 0.00037 0.00036
Cl35 0.00016 -0.00168 -0.00133
Cl36 -0.00130 -0.00109 -0.00028
Br1 0.00087 0.00024 0.00024
Br2 0.00048 -0.00077 0.00023
Br3 0.00084 -0.00250 0.00253
Br4 -0.00065 -0.00043 -0.00028
Br5 0.00064 -0.00023 0.00073
Br6 0.00976 0.00200 0.00280
Br7 0.00062 0.00048 0.00054
Br8 -0.00044 -0.00019 -0.00046

Cl28 moved by -0.00061 0.01499 0.00000
Na1 -0.00146 -0.00109 -0.00018
Na2 -0.00118 0.00027 0.00175
Al1 0.00206 -0.00314 0.00023
Al2 -0.00039 0.00124 -0.00097
Al3 -0.00077 0.00191 -0.00171
Al4 0.00118 0.00346 -0.00071
Al5 -0.00090 -0.00049 -0.00028
Al6 0.00129 -0.00067 0.00056
Ti1 0.00116 0.00003 -0.00032
Ti2 -0.00097 0.00222 -0.00043
Ti3 0.00099 -0.00111 -0.00087
Ti4 0.00024 0.00009 0.00078
Ti5 0.00030 -0.00023 -0.00010
Ti6 -0.10570 0.14548 0.04272
Cl1 0.00039 -0.00044 0.00012
Cl2 -0.00017 0.00019 0.00005
Cl3 0.00013 0.00017 0.00051
Cl4 -0.00045 -0.00150 -0.00104
Cl5 -0.00072 0.00055 0.00074
Cl6 -0.00036 0.00025 -0.00072
Cl7 -0.00121 -0.00063 -0.00203
Cl8 0.00015 0.00253 0.00190
Cl9 -0.00346 0.00398 0.00195
Cl10 0.00111 -0.00041 0.00072
Cl11 -0.00126 0.00022 -0.00050
Cl12 -0.00105 0.00205 -0.00246
Cl13 -0.00004 -0.00135 0.00021
Cl14 0.00104 0.00103 -0.00174
Cl15 0.00033 -0.00037 -0.00039
Cl16 0.00011 0.00010 0.00078
Cl17 -0.00162 0.00166 0.00057
Cl18 0.00120 0.00014 0.00031
Cl19 0.00126 0.00035 0.00028
Cl20 0.00033 0.00011 0.00009
Cl21 -0.00014 0.00017 0.00050
Cl22 0.00042 0.00054 0.00011
Cl23 0.00045 0.00016 0.00004
Cl24 -0.00022 -0.00046 0.00179
Cl25 -0.00364 0.00437 -0.00774
Cl26 0.00068 -0.00115 0.00198
Cl27 -0.00009 -0.00056 -0.00052
Cl28 0.11570 -0.15041 -0.04650
Cl29 -0.00019 -0.00031 0.00008
Cl30 -0.00041 -0.00084 0.00015
Cl31 -0.00074 -0.00045 -0.00082
Cl32 -0.00066 0.00017 -0.00016
Cl33 -0.00707 -0.01026 0.00475
Cl34 0.00056 0.00041 0.00045
Cl35 0.00047 -0.00166 -0.00153
Cl36 -0.00127 -0.00101 -0.00029
Br1 0.00087 0.00021 0.00028
Br2 0.00057 -0.00101 0.00015
Br3 0.00066 -0.00184 0.00210
Br4 -0.00064 -0.00044 -0.00027
Br5 0.00055 -0.00013 0.00088
Br6 0.00257 0.00755 0.00447
Br7 0.00055 0.00047 0.00054
Br8 -0.00049 -0.00012 -0.00034

Cl28 moved by 0.00061 -0.01499 0.00000
Na1 -0.00115 0.00050 0.00175
Na2 0.00087 0.00044 -0.00073
Al1 -0.00027 0.00087 0.00225
Al2 -0.00060 0.00159 -0.00116
Al3 -0.00023 -0.00176 0.00139
Al4 -0.00036 -0.00268 -0.00150
Al5 -0.00133 -0.00054 0.00147
Al6 0.00095 0.00101 -0.00009
Ti1 -0.00062 0.00070 0.00152
Ti2 0.00085 -0.00110 -0.00005
Ti3 0.00135 0.00564 -0.00193
Ti4 -0.00101 0.00038 -0.00105
Ti5 0.00002 0.00108 0.00121
Ti6 0.09831 -0.13879 -0.03980
Cl1 0.00050 -0.00041 0.00013
Cl2 -0.00009 -0.00008 -0.00004
Cl3 0.00021 0.00035 0.00023
Cl4 -0.00031 0.00027 -0.00064
Cl5 -0.00015 0.00074 -0.00031
Cl6 -0.00001 -0.00069 0.00015
Cl7 -0.00264 -0.00411 -0.00289
Cl8 -0.00014 0.00113 0.00071
Cl9 -0.00184 0.00188 0.00116
Cl10 -0.00021 -0.00037 0.00040
Cl11 0.00025 0.00005 -0.00074
Cl12 -0.00017 0.00065 -0.00208
Cl13 0.00045 0.00044 -0.00024
Cl14 -0.00058 -0.00010 -0.00051
Cl15 0.00018 -0.00001 -0.00002
Cl16 0.00015 0.00012 0.00069
Cl17 0.00474 -0.00711 -0.00393
Cl18 0.00093 0.00049 -0.00010
Cl19 0.00163 0.00036 -0.00022
Cl20 0.00100 -0.00035 0.00147
Cl21 -0.00004 0.00037 -0.00053
Cl22 0.00033 0.00011 0.00015
Cl23 0.00030 -0.00094 -0.00012
Cl24 0.00012 -0.00004 0.00181
Cl25 0.00401 -0.00550 0.00935
Cl26 -0.00074 0.00053 -0.00112
Cl27 0.00046 0.00183 0.00018
Cl28 -0.10999 0.14787 0.04616
Cl29 0.00062 0.00018 -0.00016
Cl30 0.00093 0.00065 0.00023
Cl31 -0.00087 -0.00032 -0.00122
Cl32 -0.00088 -0.00064 -0.00017
Cl33 0.00656 0.00977 -0.00687
Cl34 0.00076 0.00012 -0.00022
Cl35 -0.00075 -0.00045 -0.00051
Cl36 -0.00122 -0.00128 -0.00027
Br1 0.00037 0.00007 -0.00009
Br2 -0.00060 0.00064 0.00061
Br3 0.00158 -0.00391 0.00404
Br4 -0.00089 -0.00013 -0.00071
Br5 0.00111 -0.00077 -0.00003
Br6 -0.00250 -0.00850 -0.00629
Br7 0.00076 0.00046 0.00058
Br8 -0.00004 -0.00076 -0.00139

Cl28 moved by -0.00103 -0.00150 0.01489
Na1 -0.00130 -0.00056 0.00053
Na2 -0.00051 0.00056 0.00047
Al1 0.00117 -0.00164 0.00100
Al2 -0.00048 0.00145 -0.00148
Al3 -0.00062 0.00081 -0.00112
Al4 0.00156 0.00150 -0.00133
Al5 -0.00112 -0.00060 0.00020
Al6 0.00117 -0.00006 0.00006
Ti1 0.00060 -0.00004 0.00051
Ti2 0.00053 -0.00009 -0.00168
Ti3 0.00113 0.00129 -0.00097
Ti4 -0.00007 0.00023 0.00040
Ti5 0.00026 0.00034 0.00032
Ti6 -0.03195 0.03439 0.02747
Cl1 0.00044 -0.00046 0.00024
Cl2 -0.00017 0.00013 0.00014
Cl3 0.00016 0.00039 0.00039
Cl4 -0.00040 -0.00090 -0.00079
Cl5 -0.00050 0.00061 0.00038
Cl6 -0.00020 -0.00014 -0.00028
Cl7 -0.00179 -0.00255 -0.00212
Cl8 0.00006 0.00202 0.00148
Cl9 -0.00282 0.00319 0.00162
Cl10 0.00011 -0.00045 0.00061
Cl11 -0.00076 0.00018 -0.00059
Cl12 -0.00074 0.00154 -0.00233
Cl13 0.00032 -0.00021 0.00006
Cl14 0.00048 0.00064 -0.00132
Cl15 0.00031 -0.00030 -0.00035
Cl16 0.00012 0.00016 0.00090
Cl17 0.00026 -0.00080 -0.00100
Cl18 0.00119 0.00029 0.00021
Cl19 0.00142 0.00035 0.00013
Cl20 0.00052 0.00003 0.00044
Cl21 -0.00016 0.00026 0.00037
Cl22 0.00037 0.00034 0.00011
Cl23 0.00040 -0.00023 0.00002
Cl24 -0.00019 -0.00042 0.00198
Cl25 0.00337 -0.00380 -0.00630
Cl26 0.00067 -0.00059 0.00202
Cl27 -0.00085 -0.00028 0.00180
Cl28 0.03296 -0.03582 -0.02972
Cl29 0.00004 -0.00008 -0.00008
Cl30 -0.00049 -0.00034 0.00015
Cl31 -0.00077 -0.00042 -0.00091
Cl32 -0.00078 -0.00021 -0.00017
Cl33 -0.00333 0.00286 0.00026
Cl34 0.00063 0.00033 0.00027
Cl35 -0.00011 -0.00138 -0.00107
Cl36 -0.00126 -0.00112 -0.00024
Br1 0.00060 0.00024 -0.00002
Br2 -0.00025 0.00015 0.00552
Br3 0.00101 -0.00256 0.00282
Br4 -0.00056 -0.00052 0.00012
Br5 0.00075 -0.00035 0.00055
Br6 -0.00062 0.00253 0.00036
Br7 0.00059 0.00047 0.00055
Br8 -0.00033 -0.00034 -0.00072

Cl28 moved by 0.00103 0.00150 -0.01489
Na1 -0.00132 -0.00003 0.00103
Na2 0.00022 0.00013 0.00055
Al1 0.00062 -0.00062 0.00148
Al2 -0.00052 0.00137 -0.00063
Al3 -0.00037 -0.00067 0.00083
Al4 -0.00081 -0.00081 -0.00084
Al5 -0.00111 -0.00042 0.00099
Al6 0.00106 0.00040 0.00041
Ti1 -0.00007 0.00077 0.00070
Ti2 -0.00064 0.00118 0.00121
Ti3 0.00119 0.00323 -0.00185
Ti4 -0.00072 0.00024 -0.00066
Ti5 0.00006 0.00051 0.00082
Ti6 0.03126 -0.03381 -0.02790
Cl1 0.00045 -0.00039 0.00000
Cl2 -0.00010 -0.00002 -0.00013
Cl3 0.00018 0.00014 0.00035
Cl4 -0.00036 -0.00033 -0.00089
Cl5 -0.00037 0.00067 0.00005
Cl6 -0.00017 -0.00029 -0.00029
Cl7 -0.00204 -0.00214 -0.00280
Cl8 -0.00005 0.00165 0.00114
Cl9 -0.00249 0.00268 0.00150
Cl10 0.00077 -0.00033 0.00051
Cl11 -0.00025 0.00009 -0.00066
Cl12 -0.00048 0.00116 -0.00220
Cl13 0.00010 -0.00068 -0.00008
Cl14 0.00000 0.00029 -0.00094
Cl15 0.00020 -0.00008 -0.00007
Cl16 0.00015 0.00006 0.00056
Cl17 0.00277 -0.00455 -0.00228
Cl18 0.00093 0.00033 0.00000
Cl19 0.00148 0.00036 -0.00006
Cl20 0.00081 -0.00027 0.00112
Cl21 -0.00001 0.00028 -0.00041
Cl22 0.00038 0.00031 0.00014
Cl23 0.00035 -0.00054 -0.00010
Cl24 0.00010 -0.00007 0.00160
Cl25 -0.00300 0.00267 0.00801
Cl26 -0.00076 -0.00004 -0.00124
Cl27 0.00129 0.00162 -0.00226
Cl28 -0.03384 0.03906 0.03273
Cl29 0.00040 -0.00004 0.00000
Cl30 0.00105 0.00016 0.00022
Cl31 -0.00085 -0.00034 -0.00113
Cl32 -0.00077 -0.00027 -0.00016
Cl33 0.00284 -0.00303 -0.00247
Cl34 0.00069 0.00020 -0.00005
Cl35 -0.00018 -0.00069 -0.00097
Cl36 -0.00123 -0.00117 -0.00033
Br1 0.00064 0.00004 0.00020
Br2 0.00022 -0.00052 -0.00456
Br3 0.00123 -0.00317 0.00331
Br4 -0.00097 -0.00004 -0.00111
Br5 0.00092 -0.00055 0.00029
Br6 0.00063 -0.00363 -0.00231
Br7 0.00072 0.00046 0.00057
Br8 -0.00021 -0.00054 -0.00102

Cl29 moved by 0.01500 -0.00001 0.00001
Na1 -0.00165 -0.00036 0.00086
Na2 -0.00027 0.00034 0.00056
Al1 0.00077 -0.00164 0.00087
Al2 -0.00093 0.00167 -0.00062
Al3 0.00088 -0.00061 -0.00056
Al4 -0.00019 0.00066 -0.00153
Al5 -0.00167 -0.00054 0.00158
Al6 0.00151 0.00023 0.00023
Ti1 0.00165 0.00069 0.00057
Ti2 -0.00208 -0.00071 -0.00173
Ti3 -0.00051 0.00428 0.00115
Ti4 0.21949 0.00685 -0.00354
Ti5 -0.00248 0.00130 0.00042
Ti6 -0.00217 -0.00015 0.00138
Cl1 0.00065 -0.00045 0.00009
Cl2 -0.00023 0.00003 0.00009
Cl3 -0.00010 -0.00031 0.00036
Cl4 -0.00053 -0.00051 -0.00079
Cl5 -0.00038 0.00072 0.00002
Cl6 -0.00023 -0.00022 -0.00035
Cl7 0.00090 -0.00382 -0.00429
Cl8 0.00015 0.00200 0.00142
Cl9 -0.00205 0.00229 0.00115
Cl10 0.00162 0.00069 0.00089
Cl11 -0.00142 0.00014 -0.00063
Cl12 -0.00062 0.00148 -0.00214
Cl13 0.00043 0.00017 0.00002
Cl14 0.00097 -0.00044 -0.00186
Cl15 0.00408 -0.00716 -0.01264
Cl16 0.00038 -0.00002 0.00039
Cl17 0.00170 -0.00239 -0.00142
Cl18 0.00057 0.00033 -0.00004
Cl19 0.00177 0.00034 -0.00006
Cl20 0.00528 -0.00694 0.01271
Cl21 -0.00070 0.00085 0.00059
Cl22 0.00350 0.01469 0.00028
Cl23 0.00029 -0.00044 -0.00005
Cl24 0.00002 -0.00031 0.00181
Cl25 0.00015 -0.00043 0.00048
Cl26 -0.00017 -0.00021 0.00060
Cl27 0.00036 0.00064 -0.00010
Cl28 -0.00001 0.00110 0.00095
Cl29 -0.23537 -0.00782 0.00338
Cl30 0.00054 -0.00031 0.00054
Cl31 -0.00052 -0.00060 -0.00062
Cl32 -0.00017 -0.00036 0.00009
Cl33 0.00106 0.00073 -0.00195
Cl34 0.00087 0.00028 -0.00039
Cl35 0.00006 -0.00118 -0.00100
Cl36 -0.00141 -0.00129 -0.00035
Br1 0.00058 0.00029 0.00004
Br2 0.00139 0.00136 0.00086
Br3 0.00121 -0.00271 0.00245
Br4 -0.00028 -0.00071 0.00029
Br5 0.00131 -0.00077 -0.00013
Br6 0.00017 -0.00030 -0.00079
Br7 0.00218 -0.00019 0.00116
Br8 -0.00032 -0.00026 -0.00078

Cl29 moved by -0.01500 0.00001 -0.00001
Na1 -0.00096 -0.00023 0.00069
Na2 -0.00003 0.00035 0.00046
Al1 0.00103 -0.00064 0.00160
Al2 -0.00007 0.00114 -0.00151
Al3 -0.00189 0.00078 0.00026
Al4 0.00095 0.00005 -0.00063
Al5 -0.00056 -0.00048 -0.00040
Al6 0.00072 0.00010 0.00024
Ti1 -0.00113 0.00003 0.00063
Ti2 0.00205 0.00178 0.00121
Ti3 0.00291 0.00027 -0.00394
Ti4 -0.23613 -0.00697 0.00365
Ti5 0.00286 -0.00042 0.00070
Ti6 0.00112 0.00111 -0.00112
Cl1 0.00024 -0.00039 0.00015
Cl2 -0.00003 0.00009 -0.00008
Cl3 0.00044 0.00084 0.00037
Cl4 -0.00024 -0.00073 -0.00089
Cl5 -0.00049 0.00056 0.00042
Cl6 -0.00013 -0.00022 -0.00022
Cl7 -0.00464 -0.00093 -0.00073
Cl8 -0.00013 0.00168 0.00121
Cl9 -0.00327 0.00359 0.00196
Cl10 -0.00079 -0.00148 0.00021
Cl11 0.00042 0.00013 -0.00062
Cl12 -0.00061 0.00123 -0.00240
Cl13 -0.00002 -0.00107 -0.00005
Cl14 -0.00053 0.00137 -0.00038
Cl15 -0.00355 0.00691 0.01246
Cl16 -0.00011 0.00024 0.00108
Cl17 0.00131 -0.00292 -0.00187
Cl18 0.00156 0.00029 0.00025
Cl19 0.00112 0.00037 0.00013
Cl20 -0.00396 0.00684 -0.01139
Cl21 0.00054 -0.00032 -0.00064
Cl22 -0.00272 -0.01431 -0.00003
Cl23 0.00046 -0.00034 -0.00003
Cl24 -0.00011 -0.00018 0.00177
Cl25 0.00027 -0.00075 0.00123
Cl26 0.00011 -0.00041 0.00025
Cl27 0.00003 0.00065 -0.00027
Cl28 -0.00060 0.00189 0.00134
Cl29 0.25141 0.00828 -0.00375
Cl30 0.00001 0.00013 -0.00017
Cl31 -0.00110 -0.00017 -0.00142
Cl32 -0.00136 -0.00015 -0.00040
Cl33 -0.00157 -0.00103 -0.00021
Cl34 0.00045 0.00025 0.00062
Cl35 -0.00035 -0.00090 -0.00105
Cl36 -0.00107 -0.00099 -0.00021
Br1 0.00067 -0.00002 0.00014
Br2 -0.00137 -0.00164 -0.00002
Br3 0.00102 -0.00301 0.00367
Br4 -0.00125 0.00015 -0.00128
Br5 0.00036 -0.00013 0.00097
Br6 -0.00010 -0.00081 -0.00112
Br7 -0.00093 0.00113 -0.00005
Br8 -0.00022 -0.00062 -0.00095

Cl29 moved by -0.00061 0.01499 0.00000
Na1 -0.00129 -0.00026 0.00076
Na2 -0.00016 0.00030 0.00054
Al1 0.00084 -0.00105 0.00118
Al2 -0.00049 0.00129 -0.00110
Al3 -0.00052 0.00023 -0.00009
Al4 0.00041 0.00028 -0.00100
Al5 -0.00115 -0.00037 0.00065
Al6 0.00109 0.00006 0.00024
Ti1 0.00020 -0.00011 0.00058
Ti2 -0.00082 0.00113 0.00028
Ti3 0.00182 0.00280 -0.00154
Ti4 -0.00203 0.01797 -0.00001
Ti5 0.00083 0.00091 0.00048
Ti6 -0.00132 0.00034 0.00057
Cl1 0.00044 -0.00040 0.00013
Cl2 -0.00014 0.00011 0.00002
Cl3 0.00030 0.00050 0.00037
Cl4 -0.00039 -0.00068 -0.00085
Cl5 -0.00043 0.00062 0.00022
Cl6 -0.00019 -0.00018 -0.00029
Cl7 -0.00277 -0.00229 -0.00222
Cl8 0.00001 0.00183 0.00132
Cl9 -0.00277 0.00301 0.00163
Cl10 0.00163 0.00142 0.00172
Cl11 -0.00047 0.00014 -0.00062
Cl12 -0.00059 0.00133 -0.00223
Cl13 0.00028 -0.00033 -0.00003
Cl14 -0.00041 0.00150 -0.00026
Cl15 -0.00295 -0.00133 -0.00144
Cl16 0.00013 0.00014 0.00076
Cl17 0.00153 -0.00271 -0.00165
Cl18 0.00105 0.00026 0.00008
Cl19 0.00147 0.00032 0.00003
Cl20 -0.00281 -0.00138 0.00214
Cl21 -0.00007 0.00024 -0.00009
Cl22 0.00741 -0.00312 -0.00015
Cl23 0.00038 -0.00034 -0.00004
Cl24 -0.00004 -0.00022 0.00177
Cl25 0.00017 -0.00051 0.00067
Cl26 -0.00002 -0.00035 0.00041
Cl27 0.00020 0.00066 -0.00021
Cl28 -0.00019 0.00126 0.00111
Cl29 0.00134 -0.01941 -0.00091
Cl30 0.00026 -0.00007 0.00015
Cl31 -0.00090 -0.00032 -0.00117
Cl32 -0.00076 -0.00046 -0.00015
Cl33 0.00036 0.00129 -0.00229
Cl34 0.00066 0.00020 0.00009
Cl35 -0.00015 -0.00100 -0.00103
Cl36 -0.00122 -0.00109 -0.00027
Br1 0.00060 0.00016 0.00002
Br2 0.00078 0.00026 0.00023
Br3 0.00115 -0.00291 0.00316
Br4 -0.00074 -0.00036 -0.00041
Br5 0.00084 -0.00043 0.00050
Br6 0.00013 -0.00042 -0.00085
Br7 -0.00017 0.00194 -0.00021
Br8 -0.00031 -0.00040 -0.00077

Cl29 moved by 0.00061 -0.01499 0.00000
Na1 -0.00133 -0.00033 0.00079
Na2 -0.00014 0.00039 0.00048
Al1 0.00096 -0.00124 0.00129
Al2 -0.00051 0.00153 -0.00102
Al3 -0.00047 -0.00008 -0.00022
Al4 0.00035 0.00044 -0.00116
Al5 -0.00109 -0.00065 0.00054
Al6 0.00114 0.00028 0.00023
Ti1 0.00034 0.00083 0.00062
Ti2 0.00071 -0.00002 -0.00076
Ti3 0.00052 0.00172 -0.00125
Ti4 0.00280 -0.01743 -0.00028
Ti5 -0.00051 -0.00005 0.00065
Ti6 0.00022 0.00061 -0.00029
Cl1 0.00046 -0.00045 0.00011
Cl2 -0.00013 0.00000 0.00000
Cl3 0.00004 0.00003 0.00037
Cl4 -0.00037 -0.00055 -0.00083
Cl5 -0.00044 0.00066 0.00022
Cl6 -0.00018 -0.00025 -0.00028
Cl7 -0.00106 -0.00239 -0.00272
Cl8 0.00000 0.00185 0.00130
Cl9 -0.00254 0.00287 0.00148
Cl10 -0.00073 -0.00211 -0.00054
Cl11 -0.00054 0.00012 -0.00063
Cl12 -0.00063 0.00138 -0.00230
Cl13 0.00014 -0.00057 0.00001
Cl14 0.00090 -0.00063 -0.00204
Cl15 0.00344 0.00089 0.00096
Cl16 0.00013 0.00008 0.00070
Cl17 0.00148 -0.00261 -0.00164
Cl18 0.00107 0.00036 0.00013
Cl19 0.00143 0.00038 0.00004
Cl20 0.00411 0.00109 -0.00053
Cl21 -0.00010 0.00030 0.00006
Cl22 -0.00682 0.00377 0.00041
Cl23 0.00036 -0.00043 -0.00004
Cl24 -0.00005 -0.00027 0.00181
Cl25 0.00025 -0.00067 0.00104
Cl26 -0.00004 -0.00028 0.00044
Cl27 0.00020 0.00064 -0.00017
Cl28 -0.00041 0.00172 0.00117
Cl29 -0.00232 0.01932 0.00083
Cl30 0.00029 -0.00012 0.00022
Cl31 -0.00071 -0.00045 -0.00087
Cl32 -0.00079 -0.00002 -0.00018
Cl33 -0.00082 -0.00151 0.00006
Cl34 0.00066 0.00034 0.00014
Cl35 -0.00013 -0.00108 -0.00101
Cl36 -0.00127 -0.00119 -0.00030
Br1 0.00065 0.00011 0.00017
Br2 -0.00080 -0.00060 0.00058
Br3 0.00108 -0.00281 0.00297
Br4 -0.00079 -0.00020 -0.00057
Br5 0.00082 -0.00047 0.00034
Br6 -0.00006 -0.00068 -0.00107
Br7 0.00149 -0.00108 0.00137
Br8 -0.00023 -0.00047 -0.00096

Cl29 moved by -0.00103 -0.00150 0.01489
Na1 -0.00127 -0.00024 0.00061
Na2 -0.00014 0.00034 0.00042
Al1 0.00090 -0.00105 0.00096
Al2 -0.00046 0.00138 -0.00121
Al3 -0.00043 -0.00016 -0.00064
Al4 0.00044 0.00032 -0.00120
Al5 -0.00101 -0.00048 0.00016
Al6 0.00110 0.00021 0.00006
Ti1 0.00014 0.00036 0.00084
Ti2 -0.00020 0.00080 0.00016
Ti3 0.00205 0.00207 -0.00166
Ti4 -0.01905 -0.00202 0.01881
Ti5 -0.00025 -0.00001 0.00082
Ti6 0.00011 0.00067 -0.00023
Cl1 0.00043 -0.00042 0.00015
Cl2 -0.00014 0.00006 0.00006
Cl3 0.00019 0.00031 0.00037
Cl4 -0.00036 -0.00052 -0.00077
Cl5 -0.00046 0.00055 0.00040
Cl6 -0.00016 -0.00024 -0.00019
Cl7 -0.00350 -0.00191 -0.00200
Cl8 0.00002 0.00184 0.00139
Cl9 -0.00281 0.00308 0.00164
Cl10 0.00069 0.00051 0.00114
Cl11 -0.00042 0.00013 -0.00064
Cl12 -0.00057 0.00131 -0.00218
Cl13 0.00022 -0.00044 -0.00003
Cl14 -0.00026 0.00128 -0.00063
Cl15 -0.00554 -0.00094 -0.00167
Cl16 0.00011 0.00013 0.00079
Cl17 0.00147 -0.00267 -0.00160
Cl18 0.00105 0.00031 0.00017
Cl19 0.00139 0.00035 0.00009
Cl20 0.00670 0.00220 -0.00385
Cl21 -0.00021 0.00048 0.00073
Cl22 -0.00055 -0.00081 -0.00030
Cl23 0.00038 -0.00040 0.00001
Cl24 -0.00006 -0.00027 0.00185
Cl25 0.00024 -0.00067 0.00103
Cl26 0.00001 -0.00036 0.00068
Cl27 0.00020 0.00067 -0.00014
Cl28 -0.00034 0.00166 0.00113
Cl29 0.02067 0.00167 -0.01554
Cl30 0.00026 -0.00008 0.00019
Cl31 -0.00078 -0.00039 -0.00098
Cl32 -0.00079 -0.00007 -0.00015
Cl33 -0.00069 -0.00120 -0.00020
Cl34 0.00062 0.00033 0.00026
Cl35 -0.00018 -0.00101 -0.00099
Cl36 -0.00124 -0.00113 -0.00026
Br1 0.00059 0.00017 0.00001
Br2 -0.00018 -0.00039 0.00021
Br3 0.00109 -0.00289 0.00310
Br4 -0.00086 -0.00026 -0.00062
Br5 0.00085 -0.00050 0.00028
Br6 -0.00005 -0.00066 -0.00104
Br7 0.00132 -0.00048 0.00104
Br8 -0.00021 -0.00051 -0.00097

Cl29 moved by 0.00103 0.00150 -0.01489
Na1 -0.00135 -0.00035 0.00094
Na2 -0.00016 0.00036 0.00061
Al1 0.00090 -0.00123 0.00151
Al2 -0.00054 0.00144 -0.00091
Al3 -0.00056 0.00032 0.00034
Al4 0.00031 0.00039 -0.00096
Al5 -0.00123 -0.00054 0.00103
Al6 0.00114 0.00012 0.00041
Ti1 0.00040 0.00036 0.00036
Ti2 0.00010 0.00029 -0.00067
Ti3 0.00027 0.00246 -0.00112
Ti4 0.01965 0.00253 -0.01930
Ti5 0.00057 0.00087 0.00030
Ti6 -0.00121 0.00028 0.00052
Cl1 0.00047 -0.00043 0.00009
Cl2 -0.00012 0.00005 -0.00005
Cl3 0.00015 0.00022 0.00037
Cl4 -0.00040 -0.00071 -0.00091
Cl5 -0.00041 0.00073 0.00003
Cl6 -0.00020 -0.00019 -0.00038
Cl7 -0.00030 -0.00279 -0.00295
Cl8 -0.00001 0.00184 0.00123
Cl9 -0.00250 0.00279 0.00147
Cl10 0.00020 -0.00127 -0.00001
Cl11 -0.00059 0.00013 -0.00061
Cl12 -0.00065 0.00140 -0.00236
Cl13 0.00019 -0.00046 0.00001
Cl14 0.00075 -0.00037 -0.00163
Cl15 0.00593 0.00056 0.00120
Cl16 0.00016 0.00009 0.00067
Cl17 0.00153 -0.00264 -0.00169
Cl18 0.00108 0.00031 0.00004
Cl19 0.00151 0.00036 -0.00003
Cl20 -0.00547 -0.00243 0.00544
Cl21 0.00004 0.00006 -0.00073
Cl22 0.00131 0.00157 0.00055
Cl23 0.00037 -0.00037 -0.00009
Cl24 -0.00002 -0.00023 0.00173
Cl25 0.00018 -0.00052 0.00067
Cl26 -0.00007 -0.00027 0.00016
Cl27 0.00020 0.00063 -0.00024
Cl28 -0.00025 0.00132 0.00116
Cl29 -0.02145 -0.00194 0.01568
Cl30 0.00029 -0.00011 0.00018
Cl31 -0.00083 -0.00037 -0.00106
Cl32 -0.00075 -0.00041 -0.00018
Cl33 0.00022 0.00097 -0.00201
Cl34 0.00070 0.00021 -0.00004
Cl35 -0.00011 -0.00107 -0.00106
Cl36 -0.00125 -0.00115 -0.00031
Br1 0.00065 0.00010 0.00018
Br2 0.00013 0.00004 0.00062
Br3 0.00115 -0.00283 0.00302
Br4 -0.00067 -0.00031 -0.00036
Br5 0.00082 -0.00040 0.00057
Br6 0.00012 -0.00043 -0.00087
Br7 -0.00001 0.00138 0.00009
Br8 -0.00033 -0.00036 -0.00076

Cl30 moved by 0.01500 -0.00001 0.00001
Na1 -0.00143 -0.00035 0.00083
Na2 -0.00166 0.00070 0.00005
Al1 0.00121 -0.00059 0.00143
Al2 0.00118 0.00091 -0.00034
Al3 -0.00092 -0.00016 -0.00003
Al4 0.06177 -0.04639 0.07170
Al5 -0.00051 -0.00054 0.00056
Al6 0.00093 0.00022 0.00001
Ti1 0.00017 -0.00038 0.00008
Ti2 -0.00035 0.00077 -0.00094
Ti3 0.00067 0.00267 -0.00104
Ti4 -0.00080 0.00072 -0.00110
Ti5 0.00007 0.00045 0.00036
Ti6 -0.00353 0.00146 -0.00005
Cl1 -0.00033 -0.00054 0.00043
Cl2 -0.00010 0.00005 0.00007
Cl3 0.00031 0.00067 0.00049
Cl4 -0.00007 -0.00046 -0.00078
Cl5 -0.00058 0.00062 0.00020
Cl6 -0.00001 -0.00034 -0.00015
Cl7 -0.00198 -0.00246 -0.00258
Cl8 -0.00009 0.00159 0.00122
Cl9 -0.00232 0.00260 0.00137
Cl10 0.00066 -0.00037 0.00058
Cl11 -0.00039 0.00016 -0.00058
Cl12 -0.00071 0.00119 -0.00233
Cl13 0.00017 -0.00055 0.00002
Cl14 0.00041 0.00056 -0.00125
Cl15 0.00015 -0.00006 0.00007
Cl16 0.00000 0.00011 0.00046
Cl17 0.00144 -0.00283 -0.00177
Cl18 0.00102 0.00025 0.00011
Cl19 0.00115 0.00048 0.00010
Cl20 0.00105 -0.00039 0.00143
Cl21 -0.00005 0.00032 0.00004
Cl22 0.00031 0.00008 0.00015
Cl23 0.00041 -0.00040 0.00000
Cl24 -0.00204 0.00180 -0.00167
Cl25 0.00314 -0.00066 0.00166
Cl26 0.00019 -0.00026 0.00036
Cl27 0.00449 0.00038 0.00884
Cl28 0.00201 0.00090 0.00047
Cl29 0.00049 -0.00007 -0.00004
Cl30 -0.07228 0.05185 -0.08361
Cl31 -0.00076 -0.00044 -0.00089
Cl32 -0.00077 -0.00023 -0.00015
Cl33 0.00252 -0.00016 -0.00044
Cl34 0.00057 0.00030 0.00019
Cl35 0.00379 -0.00878 0.00303
Cl36 -0.00120 -0.00081 -0.00038
Br1 0.00060 0.00029 0.00018
Br2 -0.00008 -0.00007 0.00069
Br3 0.00115 -0.00290 0.00313
Br4 -0.00054 -0.00056 -0.00005
Br5 0.00081 -0.00042 0.00048
Br6 0.00037 -0.00008 -0.00061
Br7 0.00071 0.00047 0.00056
Br8 -0.00034 -0.00032 -0.00066

Cl30 moved by -0.01500 0.00001 -0.00001
Na1 -0.00119 -0.00024 0.00072
Na2 0.00136 -0.00001 0.00098
Al1 0.00060 -0.00169 0.00104
Al2 -0.00220 0.00192 -0.00182
Al3 -0.00007 0.00030 -0.00027
Al4 -0.06126 0.04872 -0.07639
Al5 -0.00172 -0.00048 0.00062
Al6 0.00131 0.00012 0.00046
Ti1 0.00037 0.00109 0.00112
Ti2 0.00024 0.00033 0.00044
Ti3 0.00166 0.00184 -0.00176
Ti4 0.00002 -0.00024 0.00083
Ti5 0.00025 0.00040 0.00077
Ti6 0.00242 -0.00050 0.00032
Cl1 0.00123 -0.00031 -0.00019
Cl2 -0.00017 0.00007 -0.00006
Cl3 0.00004 -0.00013 0.00025
Cl4 -0.00070 -0.00077 -0.00090
Cl5 -0.00030 0.00067 0.00023
Cl6 -0.00036 -0.00009 -0.00043
Cl7 -0.00185 -0.00222 -0.00235
Cl8 0.00010 0.00209 0.00140
Cl9 -0.00299 0.00327 0.00174
Cl10 0.00023 -0.00040 0.00054
Cl11 -0.00062 0.00010 -0.00066
Cl12 -0.00052 0.00151 -0.00221
Cl13 0.00025 -0.00036 -0.00004
Cl14 0.00007 0.00038 -0.00101
Cl15 0.00036 -0.00032 -0.00048
Cl16 0.00026 0.00011 0.00101
Cl17 0.00156 -0.00248 -0.00151
Cl18 0.00110 0.00038 0.00010
Cl19 0.00174 0.00022 -0.00004
Cl20 0.00028 0.00016 0.00013
Cl21 -0.00012 0.00022 -0.00007
Cl22 0.00043 0.00057 0.00011
Cl23 0.00034 -0.00038 -0.00007
Cl24 0.00195 -0.00235 0.00535
Cl25 -0.00259 -0.00050 0.00005
Cl26 -0.00025 -0.00036 0.00049
Cl27 -0.00411 0.00091 -0.00933
Cl28 -0.00264 0.00205 0.00182
Cl29 -0.00005 -0.00006 -0.00004
Cl30 0.07294 -0.05368 0.08655
Cl31 -0.00085 -0.00032 -0.00115
Cl32 -0.00077 -0.00025 -0.00018
Cl33 -0.00291 -0.00013 -0.00170
Cl34 0.00075 0.00024 0.00004
Cl35 -0.00407 0.00680 -0.00511
Cl36 -0.00129 -0.00148 -0.00019
Br1 0.00064 -0.00001 0.00000
Br2 0.00004 -0.00028 0.00013
Br3 0.00109 -0.00283 0.00300
Br4 -0.00098 -0.00001 -0.00093
Br5 0.00086 -0.00048 0.00037
Br6 -0.00028 -0.00101 -0.00130
Br7 0.00059 0.00046 0.00055
Br8 -0.00020 -0.00056 -0.00107

Cl30 moved by -0.00061 0.01499 0.00000
Na1 -0.00140 -0.00064 0.00058
Na2 0.00071 0.00138 0.00126
Al1 0.00118 -0.00297 0.00082
Al2 0.00088 -0.00025 0.00205
Al3 -0.00029 0.00076 -0.00065
Al4 -0.05106 0.06102 -0.07602
Al5 -0.00113 -0.00085 0.00020
Al6 0.00061 -0.00051 0.00083
Ti1 0.00000 0.00191 0.00038
Ti2 -0.00004 0.00092 0.00033
Ti3 0.00155 0.00122 -0.00169
Ti4 -0.00008 -0.00042 0.00093
Ti5 0.00018 0.00014 0.00078
Ti6 0.00064 0.00309 -0.00053
Cl1 0.00015 -0.00032 -0.00036
Cl2 -0.00004 0.00009 -0.00021
Cl3 -0.00005 -0.00047 0.00018
Cl4 -0.00034 -0.00112 -0.00082
Cl5 -0.00035 0.00079 0.00022
Cl6 -0.00023 0.00005 -0.00057
Cl7 -0.00174 -0.00207 -0.00226
Cl8 0.00013 0.00243 0.00160
Cl9 -0.00310 0.00347 0.00181
Cl10 0.00045 -0.00040 0.00052
Cl11 -0.00034 0.00009 -0.00069
Cl12 -0.00076 0.00188 -0.00235
Cl13 0.00014 -0.00067 -0.00007
Cl14 0.00021 0.00048 -0.00110
Cl15 0.00039 -0.00034 -0.00052
Cl16 0.00022 -0.00007 -0.00049
Cl17 0.00128 -0.00196 -0.00135
Cl18 0.00096 0.00033 0.00015
Cl19 0.00149 0.00040 0.00009
Cl20 0.00032 0.00063 -0.00026
Cl21 -0.00012 0.00022 0.00005
Cl22 0.00049 0.00073 0.00011
Cl23 0.00049 0.00001 -0.00006
Cl24 -0.00002 0.00354 -0.00711
Cl25 0.00052 -0.00112 0.00161
Cl26 -0.00006 -0.00040 0.00068
Cl27 0.00206 -0.00254 0.00153
Cl28 0.00053 0.00081 0.00091
Cl29 -0.00001 -0.00005 -0.00004
Cl30 0.05675 -0.06883 0.08702
Cl31 -0.00088 -0.00027 -0.00120
Cl32 -0.00072 -0.00009 -0.00017
Cl33 -0.00185 -0.00052 -0.00108
Cl34 0.00063 0.00038 0.00019
Cl35 -0.00923 0.00559 -0.00656
Cl36 -0.00092 -0.00049 -0.00053
Br1 0.00080 -0.00001 0.00089
Br2 0.00004 -0.00035 0.00010
Br3 0.00106 -0.00271 0.00285
Br4 -0.00082 -0.00022 -0.00066
Br5 0.00086 -0.00045 0.00039
Br6 -0.00047 -0.00119 -0.00140
Br7 0.00063 0.00047 0.00055
Br8 -0.00022 -0.00053 -0.00095

Cl30 moved by 0.00061 -0.01499 0.00000
Na1 -0.00122 0.00005 0.00097
Na2 -0.00102 -0.00067 -0.00024
Al1 0.00062 0.00070 0.00165
Al2 -0.00187 0.00307 -0.00419
Al3 -0.00071 -0.00061 0.00034
Al4 0.05020 -0.06010 0.07131
Al5 -0.00110 -0.00018 0.00099
Al6 0.00163 0.00085 -0.00036
Ti1 0.00054 -0.00120 0.00085
Ti2 -0.00007 0.00018 -0.00083
Ti3 0.00078 0.00330 -0.00112
Ti4 -0.00070 0.00090 -0.00122
Ti5 0.00014 0.00071 0.00034
Ti6 -0.00176 -0.00218 0.00084
Cl1 0.00074 -0.00054 0.00061
Cl2 -0.00023 0.00002 0.00022
Cl3 0.00040 0.00102 0.00056
Cl4 -0.00042 -0.00011 -0.00086
Cl5 -0.00052 0.00049 0.00022
Cl6 -0.00014 -0.00048 -0.00001
Cl7 -0.00209 -0.00261 -0.00268
Cl8 -0.00011 0.00124 0.00102
Cl9 -0.00221 0.00241 0.00130
Cl10 0.00044 -0.00038 0.00060
Cl11 -0.00067 0.00017 -0.00056
Cl12 -0.00046 0.00082 -0.00218
Cl13 0.00028 -0.00024 0.00004
Cl14 0.00027 0.00046 -0.00116
Cl15 0.00012 -0.00003 0.00011
Cl16 0.00004 0.00029 0.00196
Cl17 0.00173 -0.00337 -0.00194
Cl18 0.00117 0.00029 0.00007
Cl19 0.00140 0.00030 -0.00002
Cl20 0.00101 -0.00089 0.00185
Cl21 -0.00005 0.00032 -0.00008
Cl22 0.00026 -0.00008 0.00014
Cl23 0.00026 -0.00079 -0.00001
Cl24 -0.00006 -0.00404 0.01063
Cl25 -0.00011 -0.00006 0.00009
Cl26 0.00000 -0.00022 0.00017
Cl27 -0.00160 0.00383 -0.00182
Cl28 -0.00113 0.00218 0.00137
Cl29 0.00045 -0.00008 -0.00004
Cl30 -0.05448 0.06836 -0.08406
Cl31 -0.00073 -0.00049 -0.00084
Cl32 -0.00082 -0.00039 -0.00016
Cl33 0.00141 0.00026 -0.00112
Cl34 0.00069 0.00015 0.00004
Cl35 0.00878 -0.00758 0.00443
Cl36 -0.00157 -0.00181 -0.00003
Br1 0.00044 0.00031 -0.00070
Br2 -0.00008 0.00000 0.00071
Br3 0.00118 -0.00301 0.00328
Br4 -0.00071 -0.00035 -0.00032
Br5 0.00081 -0.00044 0.00046
Br6 0.00055 0.00010 -0.00050
Br7 0.00068 0.00047 0.00056
Br8 -0.00031 -0.00035 -0.00079

Cl30 moved by -0.00103 -0.00150 0.01489
Na1 -0.00132 -0.00039 0.00115
Na2 -0.00132 0.00098 0.00086
Al1 0.00070 -0.00042 0.00224
Al2 -0.00302 0.00431 -0.00677
Al3 -0.00015 -0.00108 -0.00036
Al4 0.07313 -0.07029 0.12214
Al5 -0.00094 -0.00153 0.00044
Al6 0.00219 0.00080 -0.00017
Ti1 -0.00005 -0.00062 -0.00151
Ti2 -0.00029 0.00071 -0.00214
Ti3 0.00089 0.00264 -0.00082
Ti4 -0.00090 0.00089 -0.00210
Ti5 0.00010 0.00043 -0.00034
Ti6 -0.00190 -0.00118 0.00222
Cl1 0.00114 -0.00093 0.00071
Cl2 -0.00029 -0.00001 0.00029
Cl3 0.00036 0.00084 0.00059
Cl4 -0.00026 -0.00011 -0.00068
Cl5 -0.00040 0.00082 -0.00012
Cl6 -0.00040 -0.00044 -0.00033
Cl7 -0.00203 -0.00254 -0.00266
Cl8 -0.00008 0.00153 0.00095
Cl9 -0.00238 0.00264 0.00139
Cl10 0.00059 -0.00038 0.00065
Cl11 -0.00027 0.00018 -0.00050
Cl12 -0.00064 0.00120 -0.00254
Cl13 0.00019 -0.00054 0.00011
Cl14 0.00042 0.00055 -0.00127
Cl15 -0.00003 0.00016 0.00052
Cl16 0.00002 0.00028 0.00258
Cl17 0.00163 -0.00299 -0.00201
Cl18 0.00105 0.00070 0.00006
Cl19 0.00132 0.00060 0.00008
Cl20 0.00120 -0.00103 0.00230
Cl21 -0.00022 0.00053 0.00029
Cl22 0.00029 -0.00002 0.00017
Cl23 0.00018 -0.00071 -0.00004
Cl24 0.00009 -0.00946 0.01587
Cl25 -0.00037 -0.00004 -0.00059
Cl26 0.00003 0.00005 0.00008
Cl27 0.00872 0.00004 0.00673
Cl28 -0.00066 0.00156 0.00117
Cl29 0.00058 -0.00008 -0.00001
Cl30 -0.08191 0.08223 -0.14165
Cl31 -0.00065 -0.00060 -0.00056
Cl32 -0.00077 -0.00020 -0.00011
Cl33 0.00274 0.00003 -0.00071
Cl34 0.00058 0.00046 0.00038
Cl35 0.00264 -0.00349 -0.00230
Cl36 -0.00193 -0.00259 0.00028
Br1 0.00076 0.00017 0.00103
Br2 -0.00021 0.00022 0.00117
Br3 0.00110 -0.00282 0.00293
Br4 -0.00038 -0.00079 0.00039
Br5 0.00069 -0.00028 0.00078
Br6 0.00035 -0.00043 -0.00094
Br7 0.00069 0.00046 0.00057
Br8 -0.00061 0.00001 -0.00002

Cl30 moved by 0.00103 0.00150 -0.01489
Na1 -0.00130 -0.00020 0.00040
Na2 0.00101 -0.00029 0.00015
Al1 0.00110 -0.00187 0.00023
Al2 0.00205 -0.00150 0.00467
Al3 -0.00084 0.00124 0.00004
Al4 -0.07739 0.07544 -0.12942
Al5 -0.00129 0.00051 0.00073
Al6 0.00004 -0.00047 0.00063
Ti1 0.00058 0.00132 0.00271
Ti2 0.00018 0.00039 0.00164
Ti3 0.00143 0.00187 -0.00197
Ti4 0.00012 -0.00041 0.00182
Ti5 0.00022 0.00042 0.00146
Ti6 0.00079 0.00210 -0.00185
Cl1 -0.00026 0.00008 -0.00047
Cl2 0.00002 0.00012 -0.00028
Cl3 -0.00001 -0.00029 0.00016
Cl4 -0.00051 -0.00113 -0.00100
Cl5 -0.00047 0.00047 0.00056
Cl6 0.00004 0.00001 -0.00024
Cl7 -0.00180 -0.00214 -0.00228
Cl8 0.00009 0.00215 0.00168
Cl9 -0.00292 0.00323 0.00172
Cl10 0.00030 -0.00039 0.00047
Cl11 -0.00073 0.00009 -0.00074
Cl12 -0.00058 0.00151 -0.00200
Cl13 0.00022 -0.00037 -0.00014
Cl14 0.00006 0.00039 -0.00099
Cl15 0.00054 -0.00054 -0.00093
Cl16 0.00024 -0.00006 -0.00112
Cl17 0.00138 -0.00232 -0.00127
Cl18 0.00108 -0.00007 0.00016
Cl19 0.00157 0.00011 -0.00001
Cl20 0.00013 0.00078 -0.00072
Cl21 0.00005 0.00000 -0.00032
Cl22 0.00046 0.00066 0.00008
Cl23 0.00057 -0.00006 -0.00004
Cl24 -0.00015 0.00919 -0.01258
Cl25 0.00077 -0.00113 0.00226
Cl26 -0.00010 -0.00067 0.00078
Cl27 -0.00845 0.00126 -0.00717
Cl28 0.00007 0.00142 0.00111
Cl29 -0.00013 -0.00004 -0.00007
Cl30 0.08746 -0.08699 0.14736
Cl31 -0.00096 -0.00017 -0.00148
Cl32 -0.00078 -0.00027 -0.00022
Cl33 -0.00313 -0.00030 -0.00147
Cl34 0.00074 0.00007 -0.00015
Cl35 -0.00288 0.00135 0.00031
Cl36 -0.00056 0.00032 -0.00085
Br1 0.00048 0.00011 -0.00084
Br2 0.00017 -0.00057 -0.00036
Br3 0.00114 -0.00289 0.00319
Br4 -0.00115 0.00022 -0.00137
Br5 0.00097 -0.00062 0.00007
Br6 -0.00027 -0.00067 -0.00098
Br7 0.00062 0.00047 0.00055
Br8 0.00007 -0.00088 -0.00171

Cl31 moved by 0.01500 -0.00001 0.00001
Na1 -0.00098 -0.00055 0.00046
Na2 0.00002 0.00055 0.00030
Al1 0.00030 -0.00173 0.00009
Al2 -0.00151 0.00204 -0.00112
Al3 -0.00092 0.00031 0.00026
Al4 0.00039 0.00053 -0.00151
Al5 -0.00113 -0.00178 -0.00036
Al6 0.00145 0.00003 0.00006
Ti1 -0.00030 0.00051 0.00158
Ti2 0.00001 0.00139 0.00003
Ti3 0.00119 0.00243 -0.00267
Ti4 -0.00078 0.00081 -0.00022
Ti5 0.04146 -0.03350 0.05913
Ti6 -0.00069 0.00038 -0.00028
Cl1 0.00092 -0.00110 0.00049
Cl2 0.00106 0.00119 -0.00045
Cl3 0.00012 0.00014 0.00038
Cl4 -0.00035 -0.00077 -0.00091
Cl5 -0.00039 0.00066 0.00043
Cl6 -0.00021 -0.00029 -0.00010
Cl7 -0.00173 -0.00223 -0.00220
Cl8 0.00034 0.00224 0.00246
Cl9 -0.00284 0.00309 0.00181
Cl10 0.00039 -0.00042 0.00052
Cl11 0.00006 0.00018 -0.00067
Cl12 -0.00039 0.00128 -0.00190
Cl13 0.00010 -0.00091 0.00002
Cl14 0.00000 0.00027 -0.00085
Cl15 0.00027 -0.00034 -0.00040
Cl16 0.00030 -0.00007 0.00054
Cl17 0.00142 -0.00238 -0.00134
Cl18 0.00132 0.00061 0.00016
Cl19 0.00133 0.00094 0.00019
Cl20 0.00076 -0.00027 0.00102
Cl21 0.00012 0.00020 -0.00038
Cl22 0.00030 0.00006 0.00022
Cl23 0.00115 -0.00025 -0.00054
Cl24 0.00003 -0.00041 0.00204
Cl25 0.00027 -0.00071 0.00112
Cl26 0.00000 -0.00032 0.00039
Cl27 0.00019 0.00059 -0.00007
Cl28 -0.00035 0.00156 0.00119
Cl29 0.00051 -0.00014 0.00000
Cl30 0.00032 -0.00016 0.00034
Cl31 -0.04480 0.03401 -0.06242
Cl32 -0.00442 -0.00488 -0.00324
Cl33 -0.00025 -0.00014 -0.00107
Cl34 0.00360 0.00293 0.00086
Cl35 -0.00016 -0.00107 -0.00088
Cl36 -0.00110 -0.00109 -0.00037
Br1 0.00047 0.00038 -0.00024
Br2 0.00009 -0.00039 0.00011
Br3 0.00123 -0.00307 0.00347
Br4 -0.00071 -0.00040 -0.00048
Br5 -0.00258 0.00389 0.00233
Br6 0.00020 -0.00039 -0.00082
Br7 0.00434 -0.00237 0.00562
Br8 0.00061 -0.00108 -0.00222

Cl31 moved by -0.01500 0.00001 -0.00001
Na1 -0.00163 -0.00003 0.00110
Na2 -0.00032 0.00015 0.00072
Al1 0.00149 -0.00056 0.00236
Al2 0.00048 0.00078 -0.00100
Al3 -0.00008 -0.00015 -0.00057
Al4 0.00036 0.00019 -0.00066
Al5 -0.00110 0.00073 0.00153
Al6 0.00073 0.00028 0.00044
Ti1 0.00082 0.00022 -0.00036
Ti2 -0.00012 -0.00029 -0.00052
Ti3 0.00114 0.00208 -0.00015
Ti4 0.00001 -0.00033 -0.00004
Ti5 -0.04053 0.03472 -0.05864
Ti6 -0.00040 0.00058 0.00056
Cl1 -0.00003 0.00024 -0.00024
Cl2 -0.00136 -0.00112 0.00046
Cl3 0.00022 0.00038 0.00036
Cl4 -0.00041 -0.00046 -0.00078
Cl5 -0.00048 0.00063 0.00001
Cl6 -0.00015 -0.00014 -0.00048
Cl7 -0.00210 -0.00244 -0.00273
Cl8 -0.00032 0.00144 0.00017
Cl9 -0.00247 0.00279 0.00131
Cl10 0.00050 -0.00035 0.00059
Cl11 -0.00105 0.00008 -0.00058
Cl12 -0.00083 0.00143 -0.00263
Cl13 0.00031 0.00001 -0.00004
Cl14 0.00049 0.00067 -0.00141
Cl15 0.00024 -0.00004 -0.00001
Cl16 -0.00003 0.00029 0.00092
Cl17 0.00159 -0.00293 -0.00194
Cl18 0.00081 0.00002 0.00005
Cl19 0.00155 -0.00023 -0.00013
Cl20 0.00056 0.00004 0.00054
Cl21 -0.00029 0.00033 0.00035
Cl22 0.00045 0.00059 0.00004
Cl23 -0.00043 -0.00052 0.00047
Cl24 -0.00012 -0.00008 0.00154
Cl25 0.00015 -0.00047 0.00059
Cl26 -0.00005 -0.00031 0.00046
Cl27 0.00020 0.00070 -0.00030
Cl28 -0.00024 0.00142 0.00110
Cl29 -0.00007 0.00002 -0.00008
Cl30 0.00023 -0.00002 0.00003
Cl31 0.04265 -0.03524 0.06111
Cl32 0.00285 0.00438 0.00295
Cl33 -0.00022 -0.00013 -0.00111
Cl34 -0.00217 -0.00229 -0.00061
Cl35 -0.00013 -0.00102 -0.00117
Cl36 -0.00137 -0.00119 -0.00020
Br1 0.00077 -0.00010 0.00042
Br2 -0.00014 0.00004 0.00070
Br3 0.00101 -0.00265 0.00266
Br4 -0.00082 -0.00016 -0.00051
Br5 0.00423 -0.00481 -0.00145
Br6 -0.00012 -0.00071 -0.00109
Br7 -0.00313 0.00341 -0.00469
Br8 -0.00110 0.00017 0.00045

Cl31 moved by -0.00061 0.01499 0.00000
Na1 -0.00162 0.00024 0.00121
Na2 -0.00030 0.00001 0.00083
Al1 0.00186 -0.00011 0.00275
Al2 0.00045 0.00032 -0.00089
Al3 -0.00020 -0.00055 -0.00084
Al4 0.00028 0.00003 -0.00051
Al5 -0.00083 0.00085 0.00048
Al6 0.00051 0.00075 0.00135
Ti1 0.00056 0.00038 -0.00035
Ti2 -0.00032 -0.00144 -0.00063
Ti3 0.00119 0.00214 0.00033
Ti4 -0.00012 -0.00075 0.00010
Ti5 -0.03674 0.06639 -0.08549
Ti6 -0.00036 0.00056 0.00067
Cl1 -0.00018 0.00143 -0.00093
Cl2 0.00204 0.00128 -0.00070
Cl3 0.00021 0.00031 0.00036
Cl4 -0.00036 -0.00023 -0.00073
Cl5 -0.00054 0.00042 0.00022
Cl6 -0.00025 -0.00010 -0.00075
Cl7 -0.00219 -0.00259 -0.00288
Cl8 -0.00062 0.00105 0.00013
Cl9 -0.00239 0.00272 0.00123
Cl10 0.00064 -0.00034 0.00061
Cl11 -0.00092 0.00001 -0.00064
Cl12 -0.00093 0.00141 -0.00276
Cl13 0.00060 0.00153 0.00029
Cl14 0.00048 0.00074 -0.00150
Cl15 0.00024 -0.00001 0.00003
Cl16 0.00001 0.00041 0.00098
Cl17 0.00160 -0.00308 -0.00204
Cl18 0.00088 0.00020 0.00016
Cl19 0.00175 0.00103 0.00076
Cl20 0.00051 0.00012 0.00041
Cl21 -0.00023 0.00050 0.00052
Cl22 0.00050 0.00080 0.00008
Cl23 0.00054 -0.00089 -0.00004
Cl24 -0.00009 0.00004 0.00139
Cl25 0.00013 -0.00043 0.00050
Cl26 -0.00004 -0.00030 0.00051
Cl27 0.00022 0.00078 -0.00031
Cl28 -0.00024 0.00143 0.00110
Cl29 -0.00001 -0.00001 -0.00006
Cl30 0.00022 0.00002 -0.00003
Cl31 0.03605 -0.07011 0.08947
Cl32 -0.00138 0.00544 -0.00445
Cl33 -0.00021 -0.00013 -0.00112
Cl34 0.00167 0.00054 0.00062
Cl35 -0.00013 -0.00098 -0.00120
Cl36 -0.00125 -0.00107 -0.00026
Br1 0.00087 -0.00014 0.00043
Br2 -0.00025 0.00026 0.00098
Br3 0.00096 -0.00257 0.00251
Br4 -0.00090 -0.00009 -0.00068
Br5 0.00523 -0.00684 -0.00195
Br6 -0.00014 -0.00072 -0.00113
Br7 -0.00579 -0.00059 0.00173
Br8 -0.00063 -0.00005 0.00001

Cl31 moved by 0.00061 -0.01499 0.00000
Na1 -0.00100 -0.00083 0.00036
Na2 0.00000 0.00069 0.00019
Al1 -0.00007 -0.00219 -0.00028
Al2 -0.00147 0.00251 -0.00124
Al3 -0.00079 0.00072 0.00054
Al4 0.00048 0.00069 -0.00165
Al5 -0.00135 -0.00184 0.00074
Al6 0.00173 -0.00046 -0.00090
Ti1 -0.00003 0.00034 0.00156
Ti2 0.00022 0.00258 0.00013
Ti3 0.00115 0.00237 -0.00313
Ti4 -0.00065 0.00123 -0.00037
Ti5 0.03599 -0.06522 0.08399
Ti6 -0.00073 0.00040 -0.00039
Cl1 0.00110 -0.00236 0.00122
Cl2 -0.00237 -0.00119 0.00073
Cl3 0.00013 0.00022 0.00037
Cl4 -0.00040 -0.00101 -0.00095
Cl5 -0.00033 0.00087 0.00020
Cl6 -0.00011 -0.00033 0.00018
Cl7 -0.00164 -0.00209 -0.00205
Cl8 0.00063 0.00264 0.00249
Cl9 -0.00292 0.00316 0.00189
Cl10 0.00025 -0.00044 0.00051
Cl11 -0.00008 0.00026 -0.00060
Cl12 -0.00029 0.00130 -0.00177
Cl13 -0.00020 -0.00252 -0.00034
Cl14 0.00000 0.00020 -0.00076
Cl15 0.00028 -0.00038 -0.00045
Cl16 0.00025 -0.00020 0.00049
Cl17 0.00141 -0.00223 -0.00124
Cl18 0.00124 0.00041 0.00005
Cl19 0.00114 -0.00029 -0.00069
Cl20 0.00081 -0.00035 0.00114
Cl21 0.00006 0.00003 -0.00056
Cl22 0.00025 -0.00015 0.00018
Cl23 0.00022 0.00014 -0.00004
Cl24 0.00001 -0.00053 0.00220
Cl25 0.00029 -0.00076 0.00121
Cl26 -0.00002 -0.00033 0.00033
Cl27 0.00017 0.00051 -0.00006
Cl28 -0.00035 0.00155 0.00118
Cl29 0.00045 -0.00012 -0.00002
Cl30 0.00034 -0.00021 0.00040
Cl31 -0.03659 0.06908 -0.08881
Cl32 -0.00022 -0.00580 0.00394
Cl33 -0.00027 -0.00015 -0.00106
Cl34 -0.00035 -0.00002 -0.00041
Cl35 -0.00015 -0.00110 -0.00084
Cl36 -0.00123 -0.00121 -0.00031
Br1 0.00038 0.00042 -0.00025
Br2 0.00020 -0.00061 -0.00017
Br3 0.00128 -0.00315 0.00362
Br4 -0.00062 -0.00047 -0.00029
Br5 -0.00351 0.00590 0.00281
Br6 0.00022 -0.00038 -0.00079
Br7 0.00709 0.00151 -0.00059
Br8 0.00010 -0.00083 -0.00176

Cl31 moved by -0.00103 -0.00150 0.01489
Na1 -0.00069 -0.00109 -0.00058
Na2 0.00014 0.00089 -0.00007
Al1 -0.00060 -0.00258 -0.00157
Al2 -0.00245 0.00347 -0.00112
Al3 -0.00113 0.00062 0.00072
Al4 0.00044 0.00077 -0.00232
Al5 -0.00297 -0.00263 0.00037
Al6 0.00215 0.00090 -0.00107
Ti1 -0.00044 0.00008 0.00169
Ti2 -0.00001 0.00239 0.00079
Ti3 0.00081 0.00306 -0.00511
Ti4 -0.00088 0.00197 -0.00038
Ti5 0.05698 -0.08109 0.15553
Ti6 -0.00088 0.00019 -0.00111
Cl1 0.00144 -0.00229 0.00107
Cl2 -0.00194 -0.00110 0.00009
Cl3 0.00019 0.00042 0.00034
Cl4 -0.00034 -0.00101 -0.00099
Cl5 -0.00027 0.00074 0.00050
Cl6 -0.00003 -0.00061 0.00049
Cl7 -0.00145 -0.00218 -0.00171
Cl8 0.00139 0.00287 0.00657
Cl9 -0.00307 0.00324 0.00233
Cl10 0.00037 -0.00047 0.00047
Cl11 0.00023 0.00027 -0.00064
Cl12 0.00000 0.00116 -0.00129
Cl13 -0.00012 -0.00126 0.00025
Cl14 -0.00005 -0.00007 -0.00039
Cl15 0.00028 -0.00054 -0.00069
Cl16 0.00043 -0.00047 0.00018
Cl17 0.00131 -0.00201 -0.00086
Cl18 0.00165 0.00069 0.00006
Cl19 0.00224 0.00214 0.00062
Cl20 0.00091 -0.00050 0.00138
Cl21 0.00022 0.00003 -0.00078
Cl22 0.00016 -0.00054 0.00019
Cl23 -0.00151 -0.00017 0.00087
Cl24 0.00007 -0.00073 0.00248
Cl25 0.00039 -0.00092 0.00161
Cl26 -0.00003 -0.00026 0.00039
Cl27 0.00022 0.00055 0.00014
Cl28 -0.00046 0.00168 0.00126
Cl29 0.00062 -0.00020 0.00002
Cl30 0.00041 -0.00028 0.00065
Cl31 -0.06035 0.08742 -0.16518
Cl32 -0.00540 -0.01059 -0.00242
Cl33 -0.00032 -0.00017 -0.00100
Cl34 0.00176 0.00132 -0.00066
Cl35 -0.00017 -0.00107 -0.00063
Cl36 -0.00118 -0.00144 -0.00036
Br1 0.00035 0.00042 -0.00021
Br2 0.00029 -0.00072 -0.00036
Br3 0.00147 -0.00349 0.00424
Br4 -0.00075 -0.00044 -0.00062
Br5 -0.00104 0.00205 0.01070
Br6 0.00041 -0.00019 -0.00064
Br7 0.01163 0.00223 -0.00215
Br8 -0.00040 -0.00045 -0.00121

Cl31 moved by 0.00103 0.00150 -0.01489
Na1 -0.00192 0.00048 0.00213
Na2 -0.00044 -0.00019 0.00109
Al1 0.00237 0.00027 0.00402
Al2 0.00143 -0.00064 -0.00099
Al3 0.00014 -0.00046 -0.00102
Al4 0.00031 -0.00005 0.00015
Al5 0.00071 0.00161 0.00085
Al6 0.00009 -0.00053 0.00155
Ti1 0.00098 0.00062 -0.00054
Ti2 -0.00011 -0.00134 -0.00127
Ti3 0.00153 0.00144 0.00231
Ti4 0.00011 -0.00149 0.00012
Ti5 -0.06094 0.08747 -0.16206
Ti6 -0.00021 0.00076 0.00137
Cl1 -0.00053 0.00140 -0.00082
Cl2 0.00167 0.00120 -0.00011
Cl3 0.00015 0.00012 0.00039
Cl4 -0.00043 -0.00022 -0.00069
Cl5 -0.00060 0.00055 -0.00008
Cl6 -0.00034 0.00017 -0.00106
Cl7 -0.00238 -0.00250 -0.00322
Cl8 -0.00134 0.00082 -0.00373
Cl9 -0.00224 0.00264 0.00078
Cl10 0.00052 -0.00031 0.00065
Cl11 -0.00125 -0.00001 -0.00060
Cl12 -0.00121 0.00155 -0.00324
Cl13 0.00054 0.00040 -0.00027
Cl14 0.00052 0.00100 -0.00187
Cl15 0.00023 0.00016 0.00028
Cl16 -0.00017 0.00068 0.00127
Cl17 0.00170 -0.00330 -0.00241
Cl18 0.00048 -0.00007 0.00015
Cl19 0.00066 -0.00140 -0.00056
Cl20 0.00041 0.00027 0.00017
Cl21 -0.00039 0.00051 0.00075
Cl22 0.00059 0.00118 0.00006
Cl23 0.00221 -0.00060 -0.00093
Cl24 -0.00015 0.00024 0.00111
Cl25 0.00004 -0.00026 0.00010
Cl26 -0.00004 -0.00036 0.00045
Cl27 0.00018 0.00075 -0.00051
Cl28 -0.00014 0.00130 0.00102
Cl29 -0.00018 0.00007 -0.00010
Cl30 0.00014 0.00009 -0.00027
Cl31 0.06307 -0.09369 0.17063
Cl32 0.00396 0.01023 0.00218
Cl33 -0.00015 -0.00011 -0.00118
Cl34 -0.00045 -0.00082 0.00084
Cl35 -0.00012 -0.00102 -0.00142
Cl36 -0.00130 -0.00085 -0.00021
Br1 0.00091 -0.00015 0.00041
Br2 -0.00033 0.00037 0.00118
Br3 0.00077 -0.00223 0.00189
Br4 -0.00079 -0.00011 -0.00037
Br5 0.00271 -0.00296 -0.01012
Br6 -0.00033 -0.00090 -0.00126
Br7 -0.01045 -0.00139 0.00338
Br8 -0.00015 -0.00041 -0.00049

Cl32 moved by 0.01500 -0.00001 0.00001
Na1 -0.00118 -0.00005 0.00079
Na2 -0.00014 0.00021 0.00050
Al1 0.00115 -0.00067 0.00126
Al2 -0.00041 0.00103 -0.00111
Al3 -0.00065 -0.00001 -0.00020
Al4 0.00033 0.00012 -0.00117
Al5 -0.00145 -0.00053 -0.00058
Al6 0.00087 0.00008 0.00066
Ti1 -0.00011 -0.00036 0.00036
Ti2 0.00034 -0.00125 -0.00014
Ti3 0.00145 0.00347 -0.00163
Ti4 -0.00119 -0.00011 0.00030
Ti5 0.03750 0.06187 0.00109
Ti6 -0.00062 0.00008 0.00018
Cl1 0.00040 -0.00028 0.00012
Cl2 -0.00007 0.00016 -0.00020
Cl3 0.00032 0.00074 0.00037
Cl4 -0.00037 -0.00054 -0.00080
Cl5 -0.00046 0.00045 0.00054
Cl6 -0.00019 -0.00015 -0.00041
Cl7 -0.00235 -0.00309 -0.00246
Cl8 -0.00014 0.00162 0.00112
Cl9 -0.00249 0.00273 0.00164
Cl10 0.00017 -0.00029 0.00056
Cl11 -0.00026 0.00024 -0.00057
Cl12 -0.00064 0.00126 -0.00226
Cl13 0.00047 0.00046 -0.00004
Cl14 0.00000 0.00021 -0.00087
Cl15 0.00186 0.00053 -0.00063
Cl16 0.00013 0.00025 0.00080
Cl17 0.00150 -0.00279 -0.00164
Cl18 0.00127 0.00042 0.00013
Cl19 0.00137 0.00016 0.00080
Cl20 0.00058 0.00003 0.00054
Cl21 0.00063 0.00005 -0.00050
Cl22 0.00189 0.00040 -0.00057
Cl23 0.00047 -0.00045 -0.00018
Cl24 -0.00005 -0.00018 0.00175
Cl25 0.00020 -0.00057 0.00085
Cl26 -0.00001 -0.00034 0.00049
Cl27 0.00024 0.00076 -0.00011
Cl28 -0.00038 0.00160 0.00114
Cl29 0.00082 -0.00002 -0.00002
Cl30 0.00028 -0.00004 0.00020
Cl31 -0.00445 -0.00109 -0.00606
Cl32 -0.03929 -0.06656 0.00000
Cl33 -0.00017 -0.00007 -0.00119
Cl34 0.00188 -0.00022 0.00146
Cl35 -0.00017 -0.00095 -0.00099
Cl36 -0.00116 -0.00104 -0.00030
Br1 0.00059 0.00016 0.00014
Br2 -0.00016 0.00012 0.00075
Br3 0.00114 -0.00293 0.00311
Br4 -0.00099 0.00002 -0.00096
Br5 -0.00225 -0.00140 0.00486
Br6 0.00015 -0.00038 -0.00088
Br7 0.00412 0.00728 0.00054
Br8 -0.00031 -0.00018 -0.00069

Cl32 moved by -0.01500 0.00001 -0.00001
Na1 -0.00144 -0.00054 0.00076
Na2 -0.00016 0.00049 0.00053
Al1 0.00065 -0.00160 0.00120
Al2 -0.00059 0.00178 -0.00102
Al3 -0.00036 0.00017 -0.00009
Al4 0.00043 0.00059 -0.00099
Al5 -0.00079 -0.00049 0.00174
Al6 0.00136 0.00025 -0.00019
Ti1 0.00065 0.00107 0.00085
Ti2 -0.00044 0.00233 -0.00035
Ti3 0.00088 0.00105 -0.00118
Ti4 0.00038 0.00057 -0.00055
Ti5 -0.03650 -0.06135 0.00004
Ti6 -0.00047 0.00087 0.00010
Cl1 0.00050 -0.00057 0.00012
Cl2 -0.00020 -0.00005 0.00022
Cl3 0.00003 -0.00021 0.00037
Cl4 -0.00039 -0.00070 -0.00088
Cl5 -0.00041 0.00083 -0.00010
Cl6 -0.00018 -0.00028 -0.00017
Cl7 -0.00149 -0.00159 -0.00247
Cl8 0.00015 0.00205 0.00151
Cl9 -0.00282 0.00315 0.00148
Cl10 0.00072 -0.00049 0.00056
Cl11 -0.00075 0.00003 -0.00067
Cl12 -0.00059 0.00144 -0.00227
Cl13 -0.00006 -0.00136 0.00001
Cl14 0.00047 0.00072 -0.00139
Cl15 -0.00127 -0.00088 0.00019
Cl16 0.00013 -0.00003 0.00066
Cl17 0.00151 -0.00252 -0.00165
Cl18 0.00087 0.00020 0.00008
Cl19 0.00151 0.00054 -0.00073
Cl20 0.00074 -0.00026 0.00101
Cl21 -0.00083 0.00048 0.00047
Cl22 -0.00107 0.00025 0.00079
Cl23 0.00028 -0.00032 0.00010
Cl24 -0.00004 -0.00031 0.00183
Cl25 0.00022 -0.00061 0.00086
Cl26 -0.00005 -0.00029 0.00036
Cl27 0.00015 0.00054 -0.00026
Cl28 -0.00022 0.00139 0.00114
Cl29 -0.00037 -0.00010 -0.00007
Cl30 0.00027 -0.00014 0.00017
Cl31 0.00281 0.00037 0.00401
Cl32 0.03707 0.06655 -0.00033
Cl33 -0.00030 -0.00021 -0.00100
Cl34 -0.00051 0.00073 -0.00119
Cl35 -0.00012 -0.00113 -0.00105
Cl36 -0.00132 -0.00124 -0.00027
Br1 0.00065 0.00012 0.00004
Br2 0.00011 -0.00046 0.00007
Br3 0.00110 -0.00279 0.00302
Br4 -0.00055 -0.00058 -0.00004
Br5 0.00389 0.00054 -0.00399
Br6 -0.00007 -0.00072 -0.00103
Br7 -0.00291 -0.00658 0.00058
Br8 -0.00023 -0.00070 -0.00104

Cl32 moved by -0.00061 0.01499 0.00000
Na1 -0.00105 0.00046 0.00078
Na2 -0.00017 -0.00010 0.00045
Al1 0.00138 0.00011 0.00150
Al2 -0.00018 0.00018 -0.00116
Al3 -0.00062 -0.00097 -0.00161
Al4 0.00022 -0.00034 -0.00135
Al5 -0.00300 0.00128 -0.00077
Al6 0.00052 0.00001 0.00147
Ti1 -0.00049 -0.00186 -0.00040
Ti2 0.00072 -0.00427 0.00003
Ti3 0.00249 0.00644 -0.00146
Ti4 -0.00186 0.00213 0.00243
Ti5 0.05882 0.20012 0.00037
Ti6 -0.00088 -0.00087 0.00013
Cl1 0.00028 0.00003 0.00009
Cl2 0.00020 0.00036 -0.00054
Cl3 0.00061 0.00173 0.00037
Cl4 -0.00031 -0.00009 -0.00059
Cl5 -0.00033 0.00016 0.00072
Cl6 -0.00023 -0.00003 -0.00065
Cl7 -0.00336 -0.00465 -0.00405
Cl8 -0.00034 0.00124 0.00080
Cl9 -0.00206 0.00220 0.00167
Cl10 -0.00015 -0.00024 0.00055
Cl11 0.00003 0.00033 -0.00053
Cl12 -0.00066 0.00112 -0.00229
Cl13 0.00104 0.00240 -0.00009
Cl14 -0.00054 -0.00033 -0.00022
Cl15 0.00249 -0.00001 -0.00177
Cl16 0.00010 0.00056 0.00094
Cl17 0.00158 -0.00308 -0.00171
Cl18 0.00104 0.00026 0.00030
Cl19 0.00197 -0.00037 0.00132
Cl20 0.00050 0.00028 0.00007
Cl21 -0.00051 0.00096 0.00110
Cl22 0.00072 -0.00126 0.00018
Cl23 0.00058 -0.00062 -0.00055
Cl24 -0.00007 -0.00002 0.00163
Cl25 0.00021 -0.00056 0.00091
Cl26 0.00006 -0.00040 0.00090
Cl27 0.00034 0.00098 0.00003
Cl28 -0.00057 0.00188 0.00119
Cl29 0.00008 -0.00029 0.00010
Cl30 0.00028 0.00006 0.00024
Cl31 -0.00523 0.00504 -0.01097
Cl32 -0.06334 -0.21209 -0.00059
Cl33 0.00001 0.00008 -0.00139
Cl34 0.00104 -0.00090 0.00001
Cl35 -0.00021 -0.00077 -0.00094
Cl36 -0.00106 -0.00086 -0.00030
Br1 0.00054 0.00014 0.00025
Br2 -0.00049 0.00208 0.00082
Br3 0.00111 -0.00296 0.00305
Br4 -0.00146 0.00245 -0.00103
Br5 -0.00285 0.00508 0.01033
Br6 0.00047 0.00006 -0.00067
Br7 0.01304 -0.00245 0.00087
Br8 -0.00041 0.00018 -0.00009

Cl32 moved by 0.00061 -0.01499 0.00000
Na1 -0.00157 -0.00105 0.00078
Na2 -0.00013 0.00079 0.00057
Al1 0.00042 -0.00241 0.00097
Al2 -0.00083 0.00264 -0.00096
Al3 -0.00036 0.00113 0.00131
Al4 0.00054 0.00106 -0.00081
Al5 0.00079 -0.00227 0.00200
Al6 0.00172 0.00031 -0.00102
Ti1 0.00103 0.00258 0.00160
Ti2 -0.00082 0.00537 -0.00052
Ti3 -0.00018 -0.00198 -0.00136
Ti4 0.00110 -0.00158 -0.00267
Ti5 -0.06350 -0.21214 0.00080
Ti6 -0.00020 0.00183 0.00016
Cl1 0.00062 -0.00088 0.00015
Cl2 -0.00047 -0.00024 0.00056
Cl3 -0.00026 -0.00119 0.00037
Cl4 -0.00045 -0.00115 -0.00109
Cl5 -0.00055 0.00113 -0.00030
Cl6 -0.00014 -0.00040 0.00008
Cl7 -0.00045 0.00000 -0.00083
Cl8 0.00036 0.00244 0.00183
Cl9 -0.00325 0.00368 0.00144
Cl10 0.00103 -0.00054 0.00057
Cl11 -0.00105 -0.00006 -0.00071
Cl12 -0.00056 0.00158 -0.00225
Cl13 -0.00063 -0.00329 0.00006
Cl14 0.00102 0.00127 -0.00204
Cl15 -0.00193 -0.00037 0.00133
Cl16 0.00016 -0.00034 0.00052
Cl17 0.00143 -0.00223 -0.00158
Cl18 0.00108 0.00035 -0.00009
Cl19 0.00091 0.00107 -0.00128
Cl20 0.00082 -0.00051 0.00149
Cl21 0.00034 -0.00043 -0.00113
Cl22 -0.00001 0.00186 0.00008
Cl23 0.00017 -0.00015 0.00047
Cl24 -0.00002 -0.00047 0.00195
Cl25 0.00021 -0.00062 0.00080
Cl26 -0.00012 -0.00022 -0.00005
Cl27 0.00005 0.00031 -0.00041
Cl28 -0.00002 0.00110 0.00110
Cl29 0.00034 0.00016 -0.00018
Cl30 0.00027 -0.00025 0.00014
Cl31 0.00371 -0.00587 0.00912
Cl32 0.06684 0.22424 0.00018
Cl33 -0.00049 -0.00036 -0.00079
Cl34 0.00026 0.00143 0.00018
Cl35 -0.00008 -0.00131 -0.00111
Cl36 -0.00143 -0.00142 -0.00027
Br1 0.00070 0.00013 -0.00007
Br2 0.00045 -0.00235 -0.00004
Br3 0.00113 -0.00275 0.00307
Br4 -0.00007 -0.00291 0.00009
Br5 0.00459 -0.00606 -0.00966
Br6 -0.00040 -0.00115 -0.00124
Br7 -0.01192 0.00356 0.00024
Br8 -0.00013 -0.00106 -0.00164

Cl32 moved by -0.00103 -0.00150 0.01489
Na1 -0.00122 -0.00028 0.00047
Na2 -0.00015 0.00038 0.00046
Al1 0.00089 -0.00115 0.00082
Al2 -0.00057 0.00162 -0.00103
Al3 -0.00053 -0.00011 -0.00046
Al4 0.00038 0.00038 -0.00121
Al5 -0.00160 -0.00074 0.00059
Al6 0.00122 0.00042 -0.00001
Ti1 0.00035 0.00065 0.00083
Ti2 -0.00020 0.00117 -0.00025
Ti3 0.00022 0.00095 -0.00231
Ti4 -0.00052 0.00048 -0.00016
Ti5 -0.00783 -0.02452 0.01698
Ti6 -0.00057 0.00063 0.00002
Cl1 0.00048 -0.00050 0.00013
Cl2 -0.00021 -0.00001 0.00007
Cl3 0.00011 0.00008 0.00036
Cl4 -0.00034 -0.00054 -0.00082
Cl5 -0.00040 0.00055 0.00037
Cl6 -0.00016 -0.00029 -0.00016
Cl7 -0.00113 -0.00146 0.00096
Cl8 0.00007 0.00189 0.00145
Cl9 -0.00292 0.00323 0.00166
Cl10 0.00054 -0.00041 0.00056
Cl11 -0.00054 0.00008 -0.00066
Cl12 -0.00057 0.00132 -0.00215
Cl13 0.00011 -0.00078 -0.00002
Cl14 0.00049 0.00064 -0.00143
Cl15 -0.00005 -0.00041 -0.00026
Cl16 0.00013 0.00004 0.00068
Cl17 0.00144 -0.00262 -0.00147
Cl18 0.00105 0.00040 0.00014
Cl19 0.00210 0.00052 0.00262
Cl20 0.00076 -0.00020 0.00090
Cl21 -0.00069 0.00065 0.00061
Cl22 -0.00039 0.00055 0.00064
Cl23 0.00035 -0.00049 0.00002
Cl24 -0.00005 -0.00029 0.00185
Cl25 0.00023 -0.00063 0.00094
Cl26 -0.00002 -0.00031 0.00052
Cl27 0.00020 0.00065 -0.00016
Cl28 -0.00027 0.00145 0.00114
Cl29 0.00043 -0.00002 -0.00002
Cl30 0.00029 -0.00012 0.00023
Cl31 -0.00318 -0.00523 -0.00261
Cl32 0.00848 0.02558 -0.01833
Cl33 -0.00027 -0.00016 -0.00106
Cl34 0.00121 0.00018 0.00054
Cl35 -0.00016 -0.00103 -0.00099
Cl36 -0.00130 -0.00122 -0.00029
Br1 0.00065 0.00013 0.00002
Br2 0.00008 -0.00105 0.00072
Br3 0.00125 -0.00302 0.00338
Br4 -0.00072 0.00024 0.00005
Br5 0.00422 0.00345 -0.00317
Br6 0.00003 -0.00058 -0.00096
Br7 -0.00099 0.00040 0.00013
Br8 -0.00023 -0.00055 -0.00101

Cl32 moved by 0.00103 0.00150 -0.01489
Na1 -0.00140 -0.00030 0.00109
Na2 -0.00015 0.00031 0.00057
Al1 0.00091 -0.00113 0.00165
Al2 -0.00043 0.00118 -0.00109
Al3 -0.00047 0.00027 0.00015
Al4 0.00037 0.00034 -0.00095
Al5 -0.00062 -0.00027 0.00061
Al6 0.00101 -0.00009 0.00048
Ti1 0.00018 0.00005 0.00036
Ti2 0.00009 -0.00010 -0.00025
Ti3 0.00213 0.00359 -0.00049
Ti4 -0.00026 0.00001 -0.00009
Ti5 0.00855 0.02661 -0.01614
Ti6 -0.00053 0.00031 0.00026
Cl1 0.00041 -0.00035 0.00011
Cl2 -0.00006 0.00012 -0.00006
Cl3 0.00023 0.00046 0.00037
Cl4 -0.00042 -0.00069 -0.00087
Cl5 -0.00047 0.00073 0.00006
Cl6 -0.00021 -0.00014 -0.00042
Cl7 -0.00273 -0.00324 -0.00605
Cl8 -0.00006 0.00179 0.00117
Cl9 -0.00238 0.00265 0.00145
Cl10 0.00034 -0.00037 0.00056
Cl11 -0.00047 0.00019 -0.00059
Cl12 -0.00065 0.00138 -0.00238
Cl13 0.00031 -0.00011 0.00000
Cl14 -0.00002 0.00029 -0.00083
Cl15 0.00057 0.00002 -0.00016
Cl16 0.00013 0.00018 0.00079
Cl17 0.00156 -0.00270 -0.00182
Cl18 0.00107 0.00022 0.00007
Cl19 0.00081 0.00019 -0.00243
Cl20 0.00056 -0.00003 0.00065
Cl21 0.00050 -0.00011 -0.00063
Cl22 0.00116 0.00009 -0.00040
Cl23 0.00040 -0.00028 -0.00011
Cl24 -0.00004 -0.00020 0.00173
Cl25 0.00019 -0.00055 0.00077
Cl26 -0.00004 -0.00031 0.00032
Cl27 0.00019 0.00064 -0.00022
Cl28 -0.00033 0.00153 0.00115
Cl29 0.00000 -0.00011 -0.00006
Cl30 0.00026 -0.00007 0.00014
Cl31 0.00154 0.00435 0.00053
Cl32 -0.01048 -0.02712 0.01834
Cl33 -0.00020 -0.00011 -0.00113
Cl34 0.00011 0.00035 -0.00031
Cl35 -0.00013 -0.00105 -0.00106
Cl36 -0.00119 -0.00106 -0.00028
Br1 0.00059 0.00014 0.00016
Br2 -0.00013 0.00073 0.00009
Br3 0.00098 -0.00270 0.00274
Br4 -0.00081 -0.00079 -0.00103
Br5 -0.00256 -0.00442 0.00403
Br6 0.00005 -0.00051 -0.00095
Br7 0.00238 0.00052 0.00099
Br8 -0.00031 -0.00032 -0.00072

Cl33 moved by 0.01500 -0.00001 0.00001
Na1 -0.00130 -0.00011 0.00093
Na2 -0.00071 -0.00007 0.00163
Al1 0.00038 -0.00092 0.00128
Al2 -0.00072 0.00134 -0.00016
Al3 -0.00030 0.00041 0.00092
Al4 -0.00136 0.00164 -0.00224
Al5 -0.00125 -0.00034 0.00101
Al6 0.00129 -0.00002 0.00117
Ti1 -0.00149 0.00289 0.00081
Ti2 0.00327 0.00063 -0.00012
Ti3 0.00206 0.00149 -0.00223
Ti4 -0.00245 -0.00131 0.00135
Ti5 0.00074 -0.00004 0.00025
Ti6 0.14672 0.06287 -0.09647
Cl1 0.00054 -0.00038 -0.00009
Cl2 -0.00009 0.00000 -0.00033
Cl3 0.00119 -0.00116 -0.00055
Cl4 -0.00046 -0.00089 -0.00129
Cl5 -0.00033 0.00067 0.00007
Cl6 -0.00036 0.00013 -0.00086
Cl7 -0.00192 -0.00212 -0.00227
Cl8 0.00006 0.00180 0.00125
Cl9 -0.00313 0.00348 0.00184
Cl10 -0.00148 -0.00049 0.00002
Cl11 0.00028 -0.00060 -0.00129
Cl12 -0.00046 0.00131 -0.00215
Cl13 0.00001 -0.00109 0.00011
Cl14 -0.00008 0.00039 -0.00090
Cl15 0.00060 -0.00049 -0.00093
Cl16 0.00022 0.00000 0.00038
Cl17 0.00180 -0.00295 -0.00172
Cl18 0.00093 0.00021 0.00000
Cl19 0.00155 0.00033 -0.00008
Cl20 0.00185 0.00127 0.00005
Cl21 -0.00003 0.00013 -0.00046
Cl22 0.00069 0.00130 0.00010
Cl23 0.00035 -0.00028 -0.00018
Cl24 0.00002 -0.00025 0.00166
Cl25 -0.00785 0.00254 -0.00646
Cl26 -0.00014 -0.00036 -0.00005
Cl27 0.00096 0.00071 -0.00003
Cl28 0.00674 -0.00507 -0.00217
Cl29 0.00155 0.00058 -0.00035
Cl30 0.00295 -0.00160 0.00313
Cl31 -0.00082 -0.00035 -0.00110
Cl32 -0.00071 0.00002 -0.00017
Cl33 -0.15822 -0.06498 0.09822
Cl34 0.00073 0.00019 -0.00011
Cl35 0.00073 -0.00149 -0.00122
Cl36 -0.00129 -0.00114 -0.00042
Br1 0.00119 -0.00034 0.00091
Br2 0.00133 -0.00057 0.00291
Br3 0.00105 -0.00284 0.00315
Br4 -0.00094 -0.00012 -0.00068
Br5 0.00061 -0.00022 0.00093
Br6 0.00532 0.00648 0.00362
Br7 0.00025 0.00046 0.00053
Br8 -0.00005 -0.00071 -0.00128

Cl33 moved by -0.01500 0.00001 -0.00001
Na1 -0.00132 -0.00048 0.00062
Na2 0.00041 0.00076 -0.00060
Al1 0.00142 -0.00136 0.00119
Al2 -0.00027 0.00147 -0.00194
Al3 -0.00070 -0.00025 -0.00122
Al4 0.00212 -0.00094 0.00010
Al5 -0.00098 -0.00068 0.00017
Al6 0.00095 0.00036 -0.00070
Ti1 0.00199 -0.00221 0.00037
Ti2 -0.00339 0.00049 -0.00029
Ti3 0.00027 0.00301 -0.00058
Ti4 0.00164 0.00180 -0.00165
Ti5 -0.00042 0.00089 0.00088
Ti6 -0.14187 -0.05824 0.09107
Cl1 0.00035 -0.00047 0.00033
Cl2 -0.00018 0.00011 0.00034
Cl3 -0.00089 0.00173 0.00133
Cl4 -0.00031 -0.00035 -0.00040
Cl5 -0.00055 0.00061 0.00036
Cl6 -0.00001 -0.00056 0.00028
Cl7 -0.00191 -0.00255 -0.00266
Cl8 -0.00004 0.00188 0.00137
Cl9 -0.00219 0.00241 0.00128
Cl10 0.00238 -0.00029 0.00109
Cl11 -0.00125 0.00086 0.00004
Cl12 -0.00076 0.00140 -0.00239
Cl13 0.00040 0.00017 -0.00014
Cl14 0.00056 0.00054 -0.00137
Cl15 -0.00009 0.00011 0.00052
Cl16 0.00004 0.00022 0.00108
Cl17 0.00121 -0.00237 -0.00156
Cl18 0.00120 0.00041 0.00021
Cl19 0.00134 0.00037 0.00014
Cl20 -0.00057 -0.00157 0.00153
Cl21 -0.00014 0.00041 0.00042
Cl22 0.00006 -0.00065 0.00016
Cl23 0.00039 -0.00049 0.00010
Cl24 -0.00010 -0.00023 0.00191
Cl25 0.00808 -0.00372 0.00811
Cl26 0.00008 -0.00027 0.00090
Cl27 -0.00058 0.00058 -0.00036
Cl28 -0.00723 0.00799 0.00440
Cl29 -0.00108 -0.00070 0.00026
Cl30 -0.00248 0.00144 -0.00285
Cl31 -0.00079 -0.00041 -0.00094
Cl32 -0.00084 -0.00049 -0.00016
Cl33 0.15196 0.06103 -0.09464
Cl34 0.00059 0.00034 0.00034
Cl35 -0.00103 -0.00058 -0.00083
Cl36 -0.00119 -0.00114 -0.00015
Br1 0.00005 0.00061 -0.00072
Br2 -0.00133 0.00019 -0.00211
Br3 0.00119 -0.00288 0.00298
Br4 -0.00060 -0.00044 -0.00032
Br5 0.00105 -0.00068 -0.00008
Br6 -0.00517 -0.00750 -0.00549
Br7 0.00106 0.00047 0.00059
Br8 -0.00049 -0.00016 -0.00045

Cl33 moved by -0.00061 0.01499 0.00000
Na1 -0.00129 -0.00025 0.00083
Na2 -0.00048 0.00013 0.00118
Al1 0.00069 -0.00114 0.00128
Al2 -0.00055 0.00141 -0.00057
Al3 -0.00045 0.00032 0.00025
Al4 -0.00034 0.00103 -0.00145
Al5 -0.00115 -0.00048 0.00075
Al6 0.00121 0.00002 0.00071
Ti1 0.00049 0.00210 0.00044
Ti2 0.00051 0.00124 0.00059
Ti3 0.00152 0.00154 -0.00166
Ti4 -0.00100 -0.00009 0.00008
Ti5 0.00032 0.00008 0.00038
Ti6 0.05258 0.04375 -0.03757
Cl1 0.00048 -0.00042 0.00000
Cl2 -0.00011 0.00003 -0.00016
Cl3 -0.00012 -0.00062 0.00045
Cl4 -0.00042 -0.00080 -0.00107
Cl5 -0.00038 0.00067 0.00014
Cl6 -0.00028 -0.00003 -0.00058
Cl7 -0.00181 -0.00229 -0.00232
Cl8 0.00003 0.00184 0.00129
Cl9 -0.00291 0.00324 0.00171
Cl10 -0.00006 -0.00035 0.00044
Cl11 -0.00086 0.00106 0.00020
Cl12 -0.00056 0.00137 -0.00224
Cl13 0.00005 -0.00096 0.00002
Cl14 0.00022 0.00050 -0.00110
Cl15 0.00033 -0.00027 -0.00042
Cl16 0.00017 0.00003 0.00054
Cl17 0.00165 -0.00280 -0.00170
Cl18 0.00102 0.00027 0.00007
Cl19 0.00148 0.00036 -0.00002
Cl20 0.00125 0.00065 0.00042
Cl21 -0.00005 0.00021 -0.00019
Cl22 0.00052 0.00077 0.00013
Cl23 0.00037 -0.00030 -0.00010
Cl24 0.00000 -0.00024 0.00169
Cl25 0.00105 0.00109 -0.00336
Cl26 -0.00006 -0.00037 0.00024
Cl27 0.00044 0.00057 -0.00020
Cl28 -0.00125 -0.00830 0.00317
Cl29 0.00103 0.00131 -0.00089
Cl30 0.00015 -0.00042 0.00019
Cl31 -0.00081 -0.00037 -0.00105
Cl32 -0.00070 -0.00003 -0.00016
Cl33 -0.05718 -0.04150 0.04075
Cl34 0.00068 0.00025 0.00003
Cl35 0.00028 -0.00123 -0.00118
Cl36 -0.00128 -0.00115 -0.00035
Br1 0.00091 -0.00014 0.00048
Br2 -0.00058 -0.00024 -0.00063
Br3 0.00104 -0.00288 0.00296
Br4 -0.00089 -0.00012 -0.00082
Br5 0.00071 -0.00035 0.00066
Br6 0.00420 0.00228 -0.00201
Br7 0.00053 0.00048 0.00056
Br8 -0.00027 -0.00049 -0.00092

Cl33 moved by 0.00061 -0.01499 0.00000
Na1 -0.00133 -0.00033 0.00072
Na2 0.00018 0.00057 -0.00016
Al1 0.00112 -0.00114 0.00119
Al2 -0.00045 0.00141 -0.00156
Al3 -0.00054 -0.00017 -0.00057
Al4 0.00110 -0.00031 -0.00072
Al5 -0.00108 -0.00054 0.00043
Al6 0.00103 0.00032 -0.00024
Ti1 0.00000 -0.00139 0.00078
Ti2 -0.00064 -0.00015 -0.00108
Ti3 0.00081 0.00299 -0.00114
Ti4 0.00024 0.00058 -0.00036
Ti5 0.00000 0.00078 0.00075
Ti6 -0.05326 -0.04344 0.03758
Cl1 0.00041 -0.00043 0.00024
Cl2 -0.00015 0.00008 0.00017
Cl3 0.00047 0.00117 0.00028
Cl4 -0.00034 -0.00043 -0.00061
Cl5 -0.00049 0.00061 0.00030
Cl6 -0.00008 -0.00041 0.00001
Cl7 -0.00202 -0.00239 -0.00261
Cl8 -0.00002 0.00183 0.00134
Cl9 -0.00239 0.00263 0.00140
Cl10 0.00096 -0.00043 0.00068
Cl11 -0.00012 -0.00076 -0.00141
Cl12 -0.00066 0.00134 -0.00229
Cl13 0.00037 0.00006 -0.00005
Cl14 0.00026 0.00043 -0.00116
Cl15 0.00017 -0.00011 0.00001
Cl16 0.00010 0.00019 0.00092
Cl17 0.00136 -0.00252 -0.00158
Cl18 0.00111 0.00035 0.00014
Cl19 0.00141 0.00035 0.00008
Cl20 0.00005 -0.00091 0.00115
Cl21 -0.00012 0.00033 0.00016
Cl22 0.00022 -0.00014 0.00013
Cl23 0.00038 -0.00048 0.00002
Cl24 -0.00009 -0.00026 0.00190
Cl25 -0.00056 -0.00229 0.00507
Cl26 0.00000 -0.00025 0.00061
Cl27 -0.00005 0.00073 -0.00017
Cl28 0.00069 0.01126 -0.00090
Cl29 -0.00062 -0.00151 0.00086
Cl30 0.00040 0.00023 0.00019
Cl31 -0.00080 -0.00039 -0.00099
Cl32 -0.00084 -0.00045 -0.00017
Cl33 0.05616 0.04194 -0.04269
Cl34 0.00064 0.00028 0.00019
Cl35 -0.00057 -0.00085 -0.00087
Cl36 -0.00121 -0.00114 -0.00021
Br1 0.00033 0.00041 -0.00030
Br2 0.00054 -0.00010 0.00144
Br3 0.00120 -0.00284 0.00317
Br4 -0.00064 -0.00044 -0.00016
Br5 0.00095 -0.00055 0.00018
Br6 -0.00404 -0.00338 0.00002
Br7 0.00078 0.00045 0.00056
Br8 -0.00027 -0.00039 -0.00082

Cl33 moved by -0.00103 -0.00150 0.01489
Na1 -0.00128 -0.00049 0.00060
Na2 0.00050 0.00081 -0.00079
Al1 0.00131 -0.00137 0.00117
Al2 -0.00040 0.00146 -0.00213
Al3 -0.00070 -0.00016 -0.00148
Al4 0.00182 -0.00043 -0.00045
Al5 -0.00107 -0.00068 0.00007
Al6 0.00095 0.00033 -0.00081
Ti1 0.00164 -0.00181 0.00072
Ti2 -0.00140 -0.00048 -0.00189
Ti3 0.00062 0.00293 -0.00039
Ti4 0.00097 0.00155 -0.00133
Ti5 -0.00030 0.00097 0.00085
Ti6 -0.10499 -0.04838 0.09156
Cl1 0.00038 -0.00046 0.00037
Cl2 -0.00019 0.00013 0.00038
Cl3 -0.00041 0.00158 0.00100
Cl4 -0.00032 -0.00038 -0.00034
Cl5 -0.00051 0.00060 0.00038
Cl6 0.00001 -0.00058 0.00033
Cl7 -0.00205 -0.00258 -0.00275
Cl8 -0.00003 0.00188 0.00138
Cl9 -0.00226 0.00249 0.00130
Cl10 0.00153 -0.00047 0.00179
Cl11 -0.00117 0.00117 0.00008
Cl12 -0.00073 0.00140 -0.00237
Cl13 0.00046 0.00044 -0.00018
Cl14 0.00051 0.00054 -0.00134
Cl15 0.00007 0.00002 0.00030
Cl16 0.00006 0.00024 0.00114
Cl17 0.00124 -0.00239 -0.00156
Cl18 0.00121 0.00042 0.00023
Cl19 0.00137 0.00036 0.00017
Cl20 0.00043 -0.00089 0.00143
Cl21 -0.00017 0.00040 0.00050
Cl22 0.00009 -0.00057 0.00015
Cl23 0.00039 -0.00048 0.00012
Cl24 -0.00013 -0.00031 0.00205
Cl25 -0.00116 -0.00478 0.00855
Cl26 0.00010 -0.00031 0.00097
Cl27 -0.00031 0.00066 -0.00010
Cl28 -0.00527 0.00851 0.00279
Cl29 -0.00083 -0.00148 0.00080
Cl30 0.00071 0.00009 0.00041
Cl31 -0.00079 -0.00041 -0.00092
Cl32 -0.00088 -0.00058 -0.00017
Cl33 0.11004 0.05290 -0.09670
Cl34 0.00060 0.00034 0.00036
Cl35 -0.00082 -0.00085 -0.00092
Cl36 -0.00118 -0.00113 -0.00013
Br1 0.00011 0.00061 -0.00066
Br2 0.00116 -0.00029 0.00218
Br3 0.00112 -0.00283 0.00284
Br4 -0.00050 -0.00060 0.00017
Br5 0.00105 -0.00071 -0.00011
Br6 -0.00111 -0.00622 -0.00982
Br7 0.00097 0.00048 0.00059
Br8 -0.00045 -0.00022 -0.00052

Cl33 moved by 0.00103 0.00150 -0.01489
Na1 -0.00134 -0.00010 0.00094
Na2 -0.00081 -0.00011 0.00181
Al1 0.00050 -0.00092 0.00129
Al2 -0.00061 0.00136 -0.00001
Al3 -0.00030 0.00031 0.00115
Al4 -0.00109 0.00118 -0.00177
Al5 -0.00116 -0.00035 0.00110
Al6 0.00129 0.00000 0.00126
Ti1 -0.00110 0.00250 0.00050
Ti2 0.00125 0.00159 0.00140
Ti3 0.00172 0.00157 -0.00240
Ti4 -0.00172 -0.00107 0.00107
Ti5 0.00062 -0.00012 0.00027
Ti6 0.10877 0.05141 -0.09313
Cl1 0.00051 -0.00039 -0.00012
Cl2 -0.00008 -0.00002 -0.00037
Cl3 0.00074 -0.00102 -0.00025
Cl4 -0.00045 -0.00086 -0.00134
Cl5 -0.00036 0.00068 0.00006
Cl6 -0.00038 0.00015 -0.00090
Cl7 -0.00178 -0.00210 -0.00219
Cl8 0.00004 0.00180 0.00125
Cl9 -0.00305 0.00339 0.00181
Cl10 -0.00060 -0.00031 -0.00058
Cl11 0.00015 -0.00088 -0.00132
Cl12 -0.00049 0.00131 -0.00216
Cl13 -0.00004 -0.00134 0.00016
Cl14 -0.00002 0.00040 -0.00093
Cl15 0.00044 -0.00040 -0.00072
Cl16 0.00020 -0.00002 0.00033
Cl17 0.00177 -0.00292 -0.00172
Cl18 0.00091 0.00020 -0.00001
Cl19 0.00152 0.00035 -0.00010
Cl20 0.00089 0.00065 0.00012
Cl21 0.00000 0.00013 -0.00052
Cl22 0.00065 0.00121 0.00010
Cl23 0.00035 -0.00029 -0.00020
Cl24 0.00004 -0.00019 0.00155
Cl25 0.00169 0.00371 -0.00700
Cl26 -0.00016 -0.00032 -0.00011
Cl27 0.00071 0.00063 -0.00026
Cl28 0.00468 -0.00558 -0.00051
Cl29 0.00125 0.00130 -0.00086
Cl30 -0.00016 -0.00029 -0.00001
Cl31 -0.00082 -0.00035 -0.00112
Cl32 -0.00067 0.00010 -0.00016
Cl33 -0.11543 -0.05533 0.09630
Cl34 0.00072 0.00019 -0.00013
Cl35 0.00054 -0.00125 -0.00112
Cl36 -0.00131 -0.00115 -0.00044
Br1 0.00113 -0.00033 0.00083
Br2 -0.00118 -0.00008 -0.00137
Br3 0.00112 -0.00289 0.00328
Br4 -0.00102 0.00003 -0.00114
Br5 0.00061 -0.00018 0.00096
Br6 0.00113 0.00516 0.00802
Br7 0.00034 0.00045 0.00053
Br8 -0.00009 -0.00066 -0.00121

Cl34 moved by 0.01500 -0.00001 0.00001
Na1 -0.00254 -0.00122 0.00143
Na2 -0.00030 0.00048 0.00048
Al1 0.00167 -0.00141 0.00197
Al2 -0.00008 0.00189 -0.00117
Al3 -0.00021 -0.00120 -0.00199
Al4 0.00089 0.00073 -0.00082
Al5 0.03934 -0.03895 -0.06194
Al6 0.00109 0.00148 0.00011
Ti1 -0.00008 0.00061 0.00127
Ti2 -0.00040 0.00071 -0.00059
Ti3 0.00100 0.00217 -0.00120
Ti4 -0.00062 -0.00057 0.00051
Ti5 -0.00038 0.00016 -0.00070
Ti6 -0.00070 0.00060 0.00030
Cl1 0.00026 -0.00048 0.00017
Cl2 -0.00002 -0.00013 -0.00013
Cl3 0.00013 0.00010 0.00035
Cl4 -0.00050 -0.00057 -0.00067
Cl5 -0.00314 0.00009 0.00021
Cl6 -0.00011 -0.00050 -0.00005
Cl7 -0.00190 -0.00235 -0.00249
Cl8 -0.00005 0.00213 0.00108
Cl9 -0.00261 0.00293 0.00153
Cl10 0.00069 -0.00037 0.00056
Cl11 -0.00024 0.00015 -0.00061
Cl12 -0.00076 0.00142 -0.00237
Cl13 0.00019 -0.00054 -0.00001
Cl14 0.00034 0.00053 -0.00120
Cl15 0.00016 0.00001 -0.00030
Cl16 0.00008 0.00004 0.00076
Cl17 0.00125 -0.00245 -0.00193
Cl18 -0.00158 0.00167 0.00075
Cl19 0.01024 -0.00450 -0.00808
Cl20 0.00056 0.00004 0.00052
Cl21 0.00296 0.00296 0.00076
Cl22 0.00051 0.00076 -0.00013
Cl23 0.00281 -0.00187 0.00154
Cl24 -0.00019 -0.00041 0.00197
Cl25 0.00022 -0.00060 0.00084
Cl26 0.00033 -0.00041 0.00078
Cl27 -0.00003 0.00034 -0.00041
Cl28 -0.00021 0.00139 0.00111
Cl29 0.00043 -0.00005 -0.00006
Cl30 0.00019 -0.00013 0.00009
Cl31 0.00203 0.00072 0.00040
Cl32 0.00041 0.00021 0.00051
Cl33 -0.00017 -0.00012 -0.00115
Cl34 -0.05335 0.04150 0.06778
Cl35 -0.00017 -0.00118 -0.00111
Cl36 -0.00138 -0.00153 -0.00032
Br1 0.00053 0.00025 -0.00012
Br2 -0.00005 -0.00013 0.00048
Br3 0.00111 -0.00280 0.00296
Br4 -0.00059 -0.00030 -0.00023
Br5 0.00068 -0.00031 0.00067
Br6 0.00003 -0.00059 -0.00099
Br7 0.00228 0.00026 0.00016
Br8 -0.00001 -0.00064 -0.00139

Cl34 moved by -0.01500 0.00001 -0.00001
Na1 -0.00008 0.00064 0.00011
Na2 0.00000 0.00021 0.00055
Al1 0.00009 -0.00089 0.00052
Al2 -0.00092 0.00093 -0.00095
Al3 -0.00072 0.00134 0.00166
Al4 -0.00014 -0.00001 -0.00134
Al5 -0.04090 0.03856 0.06413
Al6 0.00115 -0.00112 0.00035
Ti1 0.00061 0.00012 -0.00006
Ti2 0.00029 0.00039 0.00010
Ti3 0.00133 0.00234 -0.00160
Ti4 -0.00015 0.00102 -0.00077
Ti5 0.00065 0.00067 0.00180
Ti6 -0.00040 0.00036 -0.00001
Cl1 0.00063 -0.00037 0.00007
Cl2 -0.00024 0.00024 0.00015
Cl3 0.00021 0.00043 0.00039
Cl4 -0.00027 -0.00067 -0.00101
Cl5 0.00230 0.00120 0.00012
Cl6 -0.00026 0.00006 -0.00052
Cl7 -0.00193 -0.00233 -0.00244
Cl8 0.00007 0.00155 0.00154
Cl9 -0.00270 0.00295 0.00158
Cl10 0.00020 -0.00040 0.00056
Cl11 -0.00076 0.00012 -0.00063
Cl12 -0.00046 0.00129 -0.00217
Cl13 0.00022 -0.00036 -0.00002
Cl14 0.00014 0.00041 -0.00107
Cl15 0.00034 -0.00039 -0.00011
Cl16 0.00018 0.00018 0.00070
Cl17 0.00177 -0.00286 -0.00135
Cl18 0.00368 -0.00112 -0.00058
Cl19 -0.00749 0.00532 0.00830
Cl20 0.00077 -0.00027 0.00103
Cl21 -0.00304 -0.00232 -0.00078
Cl22 0.00024 -0.00009 0.00037
Cl23 -0.00198 0.00105 -0.00156
Cl24 0.00011 -0.00008 0.00161
Cl25 0.00020 -0.00058 0.00087
Cl26 -0.00040 -0.00021 0.00007
Cl27 0.00042 0.00096 0.00003
Cl28 -0.00039 0.00159 0.00118
Cl29 0.00001 -0.00008 -0.00002
Cl30 0.00037 -0.00006 0.00028
Cl31 -0.00373 -0.00155 -0.00245
Cl32 -0.00199 -0.00067 -0.00086
Cl33 -0.00030 -0.00016 -0.00104
Cl34 0.05406 -0.04160 -0.06855
Cl35 -0.00012 -0.00090 -0.00094
Cl36 -0.00111 -0.00076 -0.00025
Br1 0.00071 0.00003 0.00030
Br2 0.00001 -0.00022 0.00033
Br3 0.00113 -0.00291 0.00316
Br4 -0.00094 -0.00027 -0.00075
Br5 0.00099 -0.00059 0.00018
Br6 0.00005 -0.00051 -0.00093
Br7 -0.00092 0.00066 0.00093
Br8 -0.00052 -0.00024 -0.00035

Cl34 moved by -0.00061 0.01499 0.00000
Na1 -0.00078 0.00080 0.00043
Na2 -0.00019 -0.00016 0.00040
Al1 0.00120 -0.00024 0.00128
Al2 -0.00091 -0.00092 -0.00101
Al3 -0.00636 -0.00030 0.00031
Al4 0.00025 -0.00046 -0.00176
Al5 -0.04252 0.06399 0.08831
Al6 0.00207 -0.00095 0.00074
Ti1 0.00054 -0.00027 -0.00022
Ti2 -0.00002 -0.00023 0.00058
Ti3 0.00120 0.00257 -0.00190
Ti4 -0.00052 0.00284 0.00026
Ti5 0.00010 0.00228 -0.00088
Ti6 -0.00057 0.00024 -0.00040
Cl1 0.00057 -0.00012 0.00003
Cl2 -0.00027 0.00040 0.00006
Cl3 0.00030 0.00073 0.00038
Cl4 0.00057 0.00038 -0.00083
Cl5 -0.00096 -0.00176 -0.00057
Cl6 -0.00040 0.00015 -0.00063
Cl7 -0.00190 -0.00235 -0.00241
Cl8 -0.00013 0.00137 0.00113
Cl9 -0.00266 0.00291 0.00160
Cl10 0.00040 -0.00037 0.00053
Cl11 -0.00074 0.00014 -0.00064
Cl12 -0.00061 0.00111 -0.00211
Cl13 0.00035 0.00005 -0.00004
Cl14 0.00009 0.00034 -0.00098
Cl15 0.00080 0.00015 -0.00223
Cl16 0.00005 0.00070 0.00087
Cl17 0.00162 -0.00298 -0.00151
Cl18 0.00477 0.01072 0.00778
Cl19 -0.00362 -0.00055 0.00414
Cl20 0.00072 -0.00027 0.00088
Cl21 0.00244 0.00086 -0.00081
Cl22 0.00003 -0.00082 0.00051
Cl23 -0.00119 0.00002 -0.00113
Cl24 -0.00004 0.00039 0.00139
Cl25 0.00028 -0.00066 0.00111
Cl26 0.00068 -0.00073 0.00098
Cl27 0.00024 0.00107 0.00012
Cl28 -0.00040 0.00163 0.00122
Cl29 0.00022 -0.00013 0.00001
Cl30 0.00031 0.00002 0.00040
Cl31 0.00166 -0.00004 0.00021
Cl32 -0.00129 -0.00142 -0.00043
Cl33 -0.00031 -0.00015 -0.00102
Cl34 0.04502 -0.07728 -0.09681
Cl35 -0.00023 -0.00073 -0.00088
Cl36 -0.00119 0.00061 -0.00045
Br1 0.00073 0.00000 0.00035
Br2 0.00007 -0.00028 0.00022
Br3 0.00120 -0.00299 0.00329
Br4 -0.00093 -0.00004 -0.00106
Br5 0.00067 -0.00025 0.00083
Br6 0.00015 -0.00038 -0.00082
Br7 0.00009 0.00040 0.00062
Br8 -0.00062 0.00092 0.00042

Cl34 moved by 0.00061 -0.01499 0.00000
Na1 -0.00184 -0.00139 0.00112
Na2 -0.00011 0.00085 0.00062
Al1 0.00057 -0.00208 0.00120
Al2 -0.00008 0.00375 -0.00111
Al3 0.00533 0.00048 -0.00059
Al4 0.00051 0.00118 -0.00040
Al5 0.03893 -0.06467 -0.08403
Al6 0.00014 0.00128 -0.00028
Ti1 -0.00001 0.00100 0.00144
Ti2 -0.00009 0.00134 -0.00107
Ti3 0.00113 0.00193 -0.00090
Ti4 -0.00025 -0.00238 -0.00056
Ti5 0.00021 -0.00147 0.00201
Ti6 -0.00052 0.00072 0.00068
Cl1 0.00031 -0.00073 0.00021
Cl2 0.00001 -0.00029 -0.00005
Cl3 0.00004 -0.00021 0.00035
Cl4 -0.00133 -0.00162 -0.00085
Cl5 0.00012 0.00306 0.00089
Cl6 0.00004 -0.00059 0.00006
Cl7 -0.00193 -0.00233 -0.00252
Cl8 0.00015 0.00231 0.00149
Cl9 -0.00265 0.00297 0.00151
Cl10 0.00049 -0.00041 0.00059
Cl11 -0.00026 0.00012 -0.00061
Cl12 -0.00061 0.00160 -0.00244
Cl13 0.00006 -0.00096 0.00001
Cl14 0.00039 0.00060 -0.00128
Cl15 -0.00029 -0.00049 0.00180
Cl16 0.00021 -0.00049 0.00060
Cl17 0.00139 -0.00233 -0.00178
Cl18 -0.00260 -0.00989 -0.00738
Cl19 0.00652 0.00121 -0.00408
Cl20 0.00060 0.00004 0.00068
Cl21 -0.00258 -0.00033 0.00077
Cl22 0.00072 0.00149 -0.00025
Cl23 0.00196 -0.00078 0.00107
Cl24 -0.00006 -0.00089 0.00220
Cl25 0.00015 -0.00052 0.00060
Cl26 -0.00074 0.00010 -0.00013
Cl27 0.00015 0.00022 -0.00050
Cl28 -0.00019 0.00135 0.00106
Cl29 0.00021 0.00001 -0.00009
Cl30 0.00024 -0.00021 -0.00003
Cl31 -0.00332 -0.00072 -0.00226
Cl32 -0.00025 0.00097 0.00010
Cl33 -0.00016 -0.00012 -0.00116
Cl34 -0.04240 0.07737 0.09389
Cl35 -0.00006 -0.00135 -0.00117
Cl36 -0.00129 -0.00296 -0.00009
Br1 0.00051 0.00027 -0.00017
Br2 -0.00011 -0.00008 0.00059
Br3 0.00104 -0.00273 0.00283
Br4 -0.00059 -0.00053 0.00008
Br5 0.00100 -0.00065 0.00001
Br6 -0.00008 -0.00073 -0.00109
Br7 0.00123 0.00054 0.00050
Br8 0.00009 -0.00186 -0.00221

Cl34 moved by -0.00103 -0.00150 0.01489
Na1 -0.00050 0.00024 0.00053
Na2 -0.00009 0.00019 0.00054
Al1 0.00624 0.00292 -0.00240
Al2 -0.00043 0.00107 -0.00030
Al3 -0.00386 -0.00001 0.00239
Al4 0.00011 -0.00008 -0.00166
Al5 -0.06521 0.08241 0.14628
Al6 0.00126 0.00030 0.00151
Ti1 0.00079 -0.00016 -0.00103
Ti2 0.00011 0.00025 0.00038
Ti3 0.00111 0.00275 -0.00346
Ti4 0.00027 0.00125 -0.00254
Ti5 0.00010 -0.00068 0.00048
Ti6 -0.00037 0.00014 -0.00087
Cl1 0.00048 -0.00037 -0.00007
Cl2 -0.00007 0.00006 -0.00044
Cl3 0.00025 0.00061 0.00041
Cl4 0.00016 -0.00021 -0.00109
Cl5 -0.00381 -0.00081 0.01771
Cl6 -0.00026 -0.00020 -0.00057
Cl7 -0.00165 -0.00201 -0.00198
Cl8 -0.00098 0.00099 0.00120
Cl9 -0.00279 0.00296 0.00177
Cl10 0.00030 -0.00040 0.00053
Cl11 -0.00089 0.00014 -0.00062
Cl12 -0.00068 -0.00003 -0.00086
Cl13 0.00029 -0.00020 -0.00004
Cl14 -0.00018 0.00017 -0.00072
Cl15 -0.00001 -0.00092 0.00148
Cl16 0.00017 0.00020 0.00039
Cl17 0.00025 -0.00249 -0.00077
Cl18 0.00280 0.00569 0.00100
Cl19 -0.00435 0.00367 0.00175
Cl20 0.00105 -0.00063 0.00177
Cl21 -0.00016 -0.00075 -0.00189
Cl22 0.00019 -0.00044 0.00130
Cl23 0.00127 -0.00136 -0.00005
Cl24 -0.00005 -0.00002 0.00158
Cl25 0.00031 -0.00072 0.00124
Cl26 0.00026 -0.00011 0.00005
Cl27 0.00028 0.00098 0.00004
Cl28 -0.00054 0.00181 0.00131
Cl29 -0.00030 -0.00010 0.00006
Cl30 0.00036 -0.00002 0.00045
Cl31 -0.00052 0.00004 -0.00187
Cl32 0.00049 -0.00018 0.00032
Cl33 -0.00046 -0.00023 -0.00087
Cl34 0.06983 -0.08986 -0.16698
Cl35 -0.00016 -0.00092 -0.00089
Cl36 -0.00119 -0.00151 -0.00008
Br1 0.00088 -0.00018 0.00071
Br2 0.00004 -0.00029 0.00026
Br3 0.00133 -0.00341 0.00391
Br4 -0.00095 -0.00013 -0.00088
Br5 0.00060 -0.00015 0.00106
Br6 0.00020 -0.00032 -0.00076
Br7 -0.00042 0.00053 0.00065
Br8 -0.00084 0.00054 0.00056

Cl34 moved by 0.00103 0.00150 -0.01489
Na1 -0.00211 -0.00083 0.00103
Na2 -0.00021 0.00050 0.00049
Al1 -0.00439 -0.00517 0.00487
Al2 -0.00058 0.00172 -0.00183
Al3 0.00289 0.00018 -0.00269
Al4 0.00064 0.00079 -0.00049
Al5 0.05917 -0.07783 -0.13881
Al6 0.00100 0.00000 -0.00104
Ti1 -0.00027 0.00089 0.00225
Ti2 -0.00022 0.00085 -0.00088
Ti3 0.00122 0.00176 0.00066
Ti4 -0.00105 -0.00080 0.00229
Ti5 0.00021 0.00156 0.00060
Ti6 -0.00072 0.00081 0.00116
Cl1 0.00041 -0.00047 0.00031
Cl2 -0.00021 0.00006 0.00047
Cl3 0.00009 -0.00009 0.00033
Cl4 -0.00093 -0.00103 -0.00059
Cl5 0.00290 0.00210 -0.01682
Cl6 -0.00011 -0.00022 -0.00002
Cl7 -0.00218 -0.00267 -0.00295
Cl8 0.00098 0.00268 0.00141
Cl9 -0.00252 0.00291 0.00134
Cl10 0.00059 -0.00038 0.00059
Cl11 -0.00011 0.00012 -0.00062
Cl12 -0.00055 0.00273 -0.00367
Cl13 0.00013 -0.00070 0.00002
Cl14 0.00066 0.00077 -0.00154
Cl15 0.00051 0.00058 -0.00192
Cl16 0.00010 0.00002 0.00108
Cl17 0.00274 -0.00282 -0.00251
Cl18 -0.00070 -0.00508 -0.00083
Cl19 0.00724 -0.00294 -0.00173
Cl20 0.00027 0.00040 -0.00023
Cl21 -0.00004 0.00126 0.00187
Cl22 0.00056 0.00111 -0.00110
Cl23 -0.00053 0.00060 -0.00003
Cl24 -0.00003 -0.00047 0.00200
Cl25 0.00011 -0.00046 0.00046
Cl26 -0.00032 -0.00052 0.00079
Cl27 0.00011 0.00031 -0.00042
Cl28 -0.00005 0.00118 0.00097
Cl29 0.00074 -0.00002 -0.00015
Cl30 0.00020 -0.00016 -0.00008
Cl31 -0.00106 -0.00081 -0.00012
Cl32 -0.00207 -0.00029 -0.00066
Cl33 -0.00001 -0.00005 -0.00131
Cl34 -0.06471 0.08474 0.16067
Cl35 -0.00013 -0.00116 -0.00116
Cl36 -0.00130 -0.00077 -0.00048
Br1 0.00036 0.00046 -0.00053
Br2 -0.00009 -0.00006 0.00055
Br3 0.00091 -0.00230 0.00221
Br4 -0.00057 -0.00044 -0.00009
Br5 0.00106 -0.00075 -0.00021
Br6 -0.00012 -0.00078 -0.00116
Br7 0.00176 0.00040 0.00047
Br8 0.00030 -0.00143 -0.00231

Cl35 moved by 0.01500 -0.00001 0.00001
Na1 -0.00133 -0.00005 0.00067
Na2 0.00393 0.00181 0.00383
Al1 0.00149 -0.00029 0.00139
Al2 0.00283 -0.00212 0.00389
Al3 -0.00086 0.00038 -0.00011
Al4 0.05912 -0.07173 -0.02052
Al5 -0.00082 0.00003 0.00049
Al6 0.00008 0.00024 -0.00101
Ti1 -0.00011 0.00027 0.00041
Ti2 -0.00012 0.00043 0.00007
Ti3 0.00026 0.00311 -0.00080
Ti4 -0.00069 0.00056 -0.00029
Ti5 0.00008 0.00054 0.00073
Ti6 -0.00167 -0.00187 0.00167
Cl1 -0.00178 -0.00006 0.00025
Cl2 -0.00002 0.00013 0.00024
Cl3 0.00018 0.00039 0.00037
Cl4 0.00008 -0.00062 -0.00082
Cl5 -0.00060 0.00043 0.00039
Cl6 0.00096 -0.00084 0.00081
Cl7 -0.00213 -0.00261 -0.00272
Cl8 -0.00017 0.00137 0.00127
Cl9 -0.00082 -0.00006 -0.00014
Cl10 0.00052 -0.00038 0.00055
Cl11 -0.00022 0.00017 -0.00062
Cl12 -0.00068 0.00151 -0.00222
Cl13 0.00021 -0.00037 -0.00006
Cl14 0.00057 0.00069 -0.00137
Cl15 0.00027 -0.00022 -0.00026
Cl16 -0.00011 0.00028 -0.00046
Cl17 0.00145 -0.00291 -0.00173
Cl18 0.00105 0.00009 0.00012
Cl19 0.00134 0.00026 0.00009
Cl20 0.00079 -0.00024 0.00102
Cl21 -0.00002 0.00018 -0.00007
Cl22 0.00034 0.00018 0.00012
Cl23 0.00050 -0.00048 0.00014
Cl24 0.00895 -0.00229 -0.00983
Cl25 0.00202 0.00076 -0.00045
Cl26 0.00006 -0.00046 0.00055
Cl27 -0.00400 0.00216 0.00058
Cl28 -0.00060 0.00208 0.00122
Cl29 0.00042 -0.00006 -0.00006
Cl30 0.00420 -0.00900 0.00236
Cl31 -0.00082 -0.00037 -0.00104
Cl32 -0.00080 -0.00030 -0.00018
Cl33 0.00064 0.00032 -0.00167
Cl34 0.00063 0.00018 0.00009
Cl35 -0.07795 0.08244 0.02168
Cl36 -0.00068 -0.00030 -0.00037
Br1 0.00110 0.00018 0.00103
Br2 0.00003 -0.00021 0.00026
Br3 0.00123 -0.00305 0.00337
Br4 -0.00081 -0.00020 -0.00063
Br5 0.00088 -0.00049 0.00030
Br6 0.00119 0.00034 -0.00236
Br7 0.00071 0.00047 0.00055
Br8 -0.00027 -0.00042 -0.00083

Cl35 moved by -0.01500 0.00001 -0.00001
Na1 -0.00129 -0.00054 0.00088
Na2 -0.00449 -0.00123 -0.00313
Al1 0.00030 -0.00199 0.00106
Al2 -0.00378 0.00492 -0.00601
Al3 -0.00013 -0.00022 -0.00019
Al4 -0.05757 0.06941 0.01746
Al5 -0.00141 -0.00105 0.00069
Al6 0.00216 0.00009 0.00150
Ti1 0.00065 0.00044 0.00080
Ti2 0.00000 0.00068 -0.00056
Ti3 0.00209 0.00139 -0.00201
Ti4 -0.00008 -0.00009 0.00003
Ti5 0.00024 0.00031 0.00039
Ti6 0.00056 0.00285 -0.00141
Cl1 0.00267 -0.00080 0.00003
Cl2 -0.00025 -0.00002 -0.00023
Cl3 0.00016 0.00015 0.00037
Cl4 -0.00084 -0.00062 -0.00086
Cl5 -0.00028 0.00085 0.00005
Cl6 -0.00135 0.00043 -0.00141
Cl7 -0.00170 -0.00206 -0.00221
Cl8 0.00019 0.00231 0.00136
Cl9 -0.00452 0.00601 0.00329
Cl10 0.00037 -0.00040 0.00057
Cl11 -0.00079 0.00010 -0.00062
Cl12 -0.00054 0.00119 -0.00231
Cl13 0.00020 -0.00054 0.00003
Cl14 -0.00010 0.00024 -0.00088
Cl15 0.00024 -0.00016 -0.00016
Cl16 0.00037 -0.00006 0.00192
Cl17 0.00156 -0.00240 -0.00156
Cl18 0.00108 0.00053 0.00010
Cl19 0.00155 0.00045 -0.00002
Cl20 0.00053 0.00001 0.00054
Cl21 -0.00015 0.00035 0.00004
Cl22 0.00041 0.00047 0.00014
Cl23 0.00025 -0.00029 -0.00022
Cl24 -0.00886 0.00172 0.01320
Cl25 -0.00165 -0.00199 0.00219
Cl26 -0.00011 -0.00017 0.00029
Cl27 0.00438 -0.00074 -0.00088
Cl28 0.00002 0.00089 0.00107
Cl29 0.00001 -0.00006 -0.00002
Cl30 -0.00367 0.00872 -0.00197
Cl31 -0.00079 -0.00039 -0.00100
Cl32 -0.00075 -0.00017 -0.00015
Cl33 -0.00112 -0.00060 -0.00051
Cl34 0.00068 0.00035 0.00014
Cl35 0.07704 -0.08133 -0.02250
Cl36 -0.00182 -0.00198 -0.00020
Br1 0.00014 0.00011 -0.00084
Br2 -0.00007 -0.00015 0.00056
Br3 0.00101 -0.00266 0.00275
Br4 -0.00071 -0.00037 -0.00035
Br5 0.00078 -0.00041 0.00055
Br6 -0.00112 -0.00145 0.00047
Br7 0.00059 0.00046 0.00056
Br8 -0.00027 -0.00046 -0.00091

Cl35 moved by -0.00061 0.01499 0.00000
Na1 -0.00129 -0.00125 0.00100
Na2 0.00218 0.00536 0.00473
Al1 0.00082 -0.00405 0.00154
Al2 -0.00262 0.00428 -0.00243
Al3 -0.00044 -0.00019 -0.00077
Al4 -0.06987 0.12660 0.03297
Al5 -0.00048 -0.00202 0.00072
Al6 0.00143 -0.00022 0.00163
Ti1 0.00008 0.00169 -0.00013
Ti2 -0.00025 0.00131 -0.00084
Ti3 0.00245 0.00046 -0.00240
Ti4 -0.00016 -0.00053 0.00002
Ti5 0.00019 -0.00004 0.00034
Ti6 -0.00035 0.00256 0.00129
Cl1 0.00149 -0.00132 -0.00111
Cl2 -0.00011 -0.00008 -0.00035
Cl3 -0.00006 -0.00049 0.00031
Cl4 -0.00029 -0.00070 -0.00067
Cl5 -0.00026 0.00131 -0.00042
Cl6 -0.00092 0.00019 -0.00133
Cl7 -0.00145 -0.00174 -0.00194
Cl8 0.00007 0.00341 0.00118
Cl9 -0.00618 0.00763 0.00440
Cl10 0.00059 -0.00040 0.00056
Cl11 -0.00025 0.00008 -0.00063
Cl12 -0.00049 0.00294 -0.00244
Cl13 0.00007 -0.00090 -0.00003
Cl14 -0.00014 0.00020 -0.00084
Cl15 0.00022 -0.00011 -0.00008
Cl16 0.00037 -0.00026 0.00107
Cl17 0.00122 -0.00170 -0.00148
Cl18 0.00099 0.00068 0.00012
Cl19 0.00107 0.00108 0.00012
Cl20 0.00050 0.00008 0.00045
Cl21 -0.00018 0.00046 0.00028
Cl22 0.00049 0.00073 0.00015
Cl23 0.00034 -0.00005 -0.00022
Cl24 -0.00289 -0.00251 0.00560
Cl25 0.00061 -0.00075 0.00079
Cl26 0.00011 -0.00001 0.00047
Cl27 -0.00044 0.01351 0.01037
Cl28 0.00036 0.00090 0.00078
Cl29 0.00007 -0.00003 -0.00001
Cl30 -0.00760 0.00650 -0.00222
Cl31 -0.00083 -0.00032 -0.00104
Cl32 -0.00068 0.00004 -0.00012
Cl33 -0.00072 -0.00036 -0.00092
Cl34 0.00052 0.00058 0.00025
Cl35 0.08200 -0.15541 -0.05023
Cl36 -0.00150 -0.00174 -0.00027
Br1 0.00092 -0.00043 0.00086
Br2 -0.00009 -0.00015 0.00057
Br3 0.00090 -0.00248 0.00247
Br4 -0.00050 -0.00064 -0.00006
Br5 0.00079 -0.00036 0.00061
Br6 -0.00005 -0.00146 -0.00262
Br7 0.00063 0.00046 0.00057
Br8 -0.00034 -0.00038 -0.00070

Cl35 moved by 0.00061 -0.01499 0.00000
Na1 -0.00132 0.00065 0.00056
Na2 -0.00252 -0.00461 -0.00375
Al1 0.00098 0.00174 0.00093
Al2 0.00163 -0.00144 0.00028
Al3 -0.00055 0.00033 0.00047
Al4 0.07632 -0.13266 -0.03782
Al5 -0.00176 0.00099 0.00048
Al6 0.00081 0.00057 -0.00116
Ti1 0.00045 -0.00097 0.00133
Ti2 0.00014 -0.00021 0.00035
Ti3 -0.00009 0.00403 -0.00043
Ti4 -0.00061 0.00099 -0.00029
Ti5 0.00014 0.00089 0.00078
Ti6 -0.00076 -0.00166 -0.00098
Cl1 -0.00060 0.00045 0.00139
Cl2 -0.00016 0.00019 0.00036
Cl3 0.00040 0.00102 0.00042
Cl4 -0.00047 -0.00052 -0.00101
Cl5 -0.00061 -0.00002 0.00085
Cl6 0.00055 -0.00063 0.00075
Cl7 -0.00237 -0.00293 -0.00298
Cl8 -0.00006 0.00031 0.00143
Cl9 0.00075 -0.00160 -0.00118
Cl10 0.00030 -0.00038 0.00056
Cl11 -0.00076 0.00018 -0.00062
Cl12 -0.00072 -0.00019 -0.00209
Cl13 0.00034 0.00000 0.00001
Cl14 0.00061 0.00073 -0.00141
Cl15 0.00029 -0.00027 -0.00033
Cl16 -0.00011 0.00048 0.00041
Cl17 0.00179 -0.00360 -0.00180
Cl18 0.00114 -0.00005 0.00009
Cl19 0.00182 -0.00037 -0.00006
Cl20 0.00082 -0.00031 0.00111
Cl21 0.00001 0.00008 -0.00031
Cl22 0.00026 -0.00008 0.00010
Cl23 0.00040 -0.00073 0.00014
Cl24 0.00275 0.00205 -0.00196
Cl25 -0.00017 -0.00041 0.00089
Cl26 -0.00018 -0.00061 0.00037
Cl27 0.00084 -0.01246 -0.01098
Cl28 -0.00096 0.00210 0.00151
Cl29 0.00037 -0.00010 -0.00007
Cl30 0.00828 -0.00676 0.00263
Cl31 -0.00078 -0.00044 -0.00100
Cl32 -0.00087 -0.00052 -0.00021
Cl33 0.00026 0.00009 -0.00127
Cl34 0.00080 -0.00004 -0.00003
Cl35 -0.08794 0.16014 0.05100
Cl36 -0.00100 -0.00056 -0.00030
Br1 0.00032 0.00070 -0.00069
Br2 0.00005 -0.00021 0.00024
Br3 0.00133 -0.00323 0.00364
Br4 -0.00103 0.00008 -0.00092
Br5 0.00088 -0.00054 0.00024
Br6 0.00014 0.00037 0.00070
Br7 0.00068 0.00047 0.00054
Br8 -0.00020 -0.00050 -0.00103

Cl35 moved by -0.00103 -0.00150 0.01489
Na1 -0.00135 -0.00046 0.00104
Na2 0.00358 0.00348 0.00715
Al1 0.00098 -0.00147 0.00205
Al2 0.00151 0.00257 -0.00360
Al3 -0.00043 -0.00077 -0.00016
Al4 -0.01765 0.02948 0.02232
Al5 -0.00082 -0.00110 0.00062
Al6 0.00166 0.00058 0.00027
Ti1 0.00015 0.00092 -0.00096
Ti2 -0.00022 0.00059 -0.00151
Ti3 0.00135 0.00194 -0.00134
Ti4 -0.00043 0.00023 -0.00080
Ti5 0.00011 0.00038 -0.00023
Ti6 0.00072 0.00199 0.00125
Cl1 -0.00070 -0.00124 0.00545
Cl2 -0.00014 -0.00005 0.00009
Cl3 0.00005 -0.00004 0.00043
Cl4 -0.00038 -0.00008 -0.00072
Cl5 -0.00041 0.00085 -0.00008
Cl6 -0.00016 -0.00046 -0.00044
Cl7 -0.00183 -0.00227 -0.00240
Cl8 -0.00003 0.00165 0.00115
Cl9 -0.00397 0.00501 0.00243
Cl10 0.00055 -0.00039 0.00063
Cl11 -0.00035 0.00014 -0.00056
Cl12 -0.00068 0.00160 -0.00254
Cl13 0.00023 -0.00046 0.00016
Cl14 0.00023 0.00044 -0.00113
Cl15 0.00014 -0.00005 0.00011
Cl16 -0.00026 0.00030 0.00153
Cl17 0.00149 -0.00263 -0.00184
Cl18 0.00109 0.00054 0.00009
Cl19 0.00127 0.00063 0.00011
Cl20 0.00077 -0.00026 0.00106
Cl21 -0.00014 0.00045 0.00015
Cl22 0.00039 0.00035 0.00015
Cl23 0.00024 -0.00061 -0.00008
Cl24 -0.00751 0.00204 0.00591
Cl25 -0.00038 -0.00037 0.00005
Cl26 0.00002 -0.00008 0.00020
Cl27 -0.00014 0.00982 0.00099
Cl28 -0.00004 0.00101 0.00110
Cl29 0.00024 -0.00008 -0.00001
Cl30 0.00482 -0.00540 -0.00131
Cl31 -0.00066 -0.00056 -0.00063
Cl32 -0.00075 -0.00017 -0.00012
Cl33 -0.00045 -0.00032 -0.00100
Cl34 0.00059 0.00038 0.00024
Cl35 0.01916 -0.04062 -0.04368
Cl36 -0.00184 -0.00169 -0.00025
Br1 0.00153 -0.00024 0.00220
Br2 -0.00018 0.00003 0.00092
Br3 0.00105 -0.00273 0.00281
Br4 -0.00054 -0.00057 0.00002
Br5 0.00071 -0.00030 0.00075
Br6 -0.00231 -0.00228 0.00154
Br7 0.00068 0.00046 0.00057
Br8 -0.00051 -0.00012 -0.00025

Cl35 moved by 0.00103 0.00150 -0.01489
Na1 -0.00127 -0.00013 0.00051
Na2 -0.00417 -0.00291 -0.00630
Al1 0.00083 -0.00083 0.00043
Al2 -0.00252 0.00026 0.00144
Al3 -0.00056 0.00092 -0.00015
Al4 0.01814 -0.02844 -0.02385
Al5 -0.00141 0.00008 0.00056
Al6 0.00057 -0.00024 0.00020
Ti1 0.00038 -0.00019 0.00215
Ti2 0.00011 0.00051 0.00101
Ti3 0.00100 0.00255 -0.00147
Ti4 -0.00034 0.00024 0.00054
Ti5 0.00022 0.00047 0.00135
Ti6 -0.00179 -0.00101 -0.00093
Cl1 0.00160 0.00041 -0.00540
Cl2 -0.00013 0.00017 -0.00007
Cl3 0.00029 0.00057 0.00030
Cl4 -0.00038 -0.00115 -0.00096
Cl5 -0.00046 0.00044 0.00051
Cl6 -0.00020 0.00003 -0.00013
Cl7 -0.00199 -0.00241 -0.00253
Cl8 0.00004 0.00203 0.00146
Cl9 -0.00137 0.00092 0.00069
Cl10 0.00034 -0.00039 0.00049
Cl11 -0.00066 0.00013 -0.00068
Cl12 -0.00055 0.00111 -0.00201
Cl13 0.00018 -0.00045 -0.00019
Cl14 0.00024 0.00050 -0.00113
Cl15 0.00037 -0.00033 -0.00053
Cl16 0.00053 -0.00008 -0.00006
Cl17 0.00152 -0.00268 -0.00145
Cl18 0.00104 0.00008 0.00012
Cl19 0.00162 0.00008 -0.00004
Cl20 0.00055 0.00003 0.00049
Cl21 -0.00003 0.00009 -0.00018
Cl22 0.00036 0.00030 0.00010
Cl23 0.00050 -0.00017 0.00001
Cl24 0.00752 -0.00258 -0.00231
Cl25 0.00080 -0.00081 0.00164
Cl26 -0.00008 -0.00054 0.00065
Cl27 0.00052 -0.00857 -0.00131
Cl28 -0.00055 0.00196 0.00119
Cl29 0.00019 -0.00005 -0.00008
Cl30 -0.00427 0.00523 0.00165
Cl31 -0.00095 -0.00020 -0.00141
Cl32 -0.00079 -0.00030 -0.00021
Cl33 -0.00003 0.00003 -0.00119
Cl34 0.00073 0.00015 -0.00001
Cl35 -0.01892 0.03838 0.04119
Cl36 -0.00065 -0.00060 -0.00031
Br1 -0.00025 0.00052 -0.00195
Br2 0.00014 -0.00038 -0.00011
Br3 0.00119 -0.00298 0.00331
Br4 -0.00098 0.00000 -0.00099
Br5 0.00095 -0.00059 0.00010
Br6 0.00229 0.00111 -0.00334
Br7 0.00062 0.00047 0.00055
Br8 -0.00003 -0.00076 -0.00148

Cl36 moved by 0.01500 -0.00001 0.00001
Na1 -0.00241 -0.00097 -0.00019
Na2 -0.00253 0.00123 0.00180
Al1 0.00128 -0.00035 0.00139
Al2 0.01677 0.01140 0.00085
Al3 0.00010 -0.00077 -0.00016
Al4 -0.00128 -0.00063 0.00100
Al5 -0.00110 -0.00114 0.00065
Al6 0.06709 -0.00256 0.00049
Ti1 0.00105 0.00031 0.00027
Ti2 -0.00086 0.00092 -0.00091
Ti3 0.00103 0.00209 -0.00213
Ti4 -0.00013 -0.00008 -0.00030
Ti5 -0.00071 0.00028 0.00074
Ti6 -0.00075 0.00056 -0.00017
Cl1 0.01792 0.01046 -0.00031
Cl2 0.01231 -0.00436 -0.00698
Cl3 0.00015 0.00017 0.00040
Cl4 -0.00052 -0.00044 -0.00090
Cl5 -0.00059 0.00058 0.00024
Cl6 0.01176 -0.00436 0.00794
Cl7 -0.00177 -0.00215 -0.00228
Cl8 0.00188 0.00084 0.00060
Cl9 -0.00268 0.00311 0.00170
Cl10 0.00080 -0.00046 0.00048
Cl11 -0.00104 0.00010 -0.00067
Cl12 -0.00064 0.00117 -0.00235
Cl13 0.00037 -0.00058 -0.00005
Cl14 0.00012 0.00041 -0.00101
Cl15 0.00016 -0.00006 0.00001
Cl16 -0.00242 0.00337 0.00259
Cl17 0.00150 -0.00276 -0.00166
Cl18 0.00102 0.00061 0.00013
Cl19 0.00164 0.00046 0.00001
Cl20 0.00064 -0.00008 0.00075
Cl21 -0.00022 0.00066 0.00000
Cl22 0.00040 0.00046 0.00012
Cl23 0.00941 0.00919 0.00097
Cl24 -0.00089 0.00377 -0.00108
Cl25 0.00033 -0.00076 0.00114
Cl26 -0.00016 0.00012 0.00041
Cl27 0.00049 0.00113 -0.00044
Cl28 -0.00024 0.00147 0.00113
Cl29 0.00005 -0.00005 -0.00004
Cl30 0.00033 0.00023 -0.00047
Cl31 -0.00068 -0.00038 -0.00095
Cl32 -0.00069 -0.00005 -0.00019
Cl33 -0.00029 -0.00017 -0.00103
Cl34 0.00053 0.00031 0.00017
Cl35 0.00043 -0.00127 -0.00160
Cl36 -0.12983 -0.02686 -0.00396
Br1 0.00064 0.00010 0.00021
Br2 -0.00007 -0.00010 0.00059
Br3 0.00124 -0.00298 0.00340
Br4 -0.00055 -0.00051 0.00004
Br5 0.00090 -0.00051 0.00028
Br6 0.00008 -0.00049 -0.00093
Br7 0.00115 0.00049 0.00055
Br8 -0.00053 -0.00015 -0.00038

Cl36 moved by -0.01500 0.00001 -0.00001
Na1 -0.00021 0.00037 0.00173
Na2 0.00223 -0.00052 -0.00078
Al1 0.00052 -0.00193 0.00107
Al2 -0.01796 -0.00941 -0.00304
Al3 -0.00109 0.00091 -0.00015
Al4 0.00197 0.00134 -0.00313
Al5 -0.00114 0.00011 0.00054
Al6 -0.05865 0.00326 0.00007
Ti1 -0.00050 0.00042 0.00093
Ti2 0.00074 0.00019 0.00042
Ti3 0.00130 0.00242 -0.00068
Ti4 -0.00064 0.00055 0.00003
Ti5 0.00103 0.00057 0.00040
Ti6 -0.00034 0.00039 0.00044
Cl1 -0.01737 -0.01158 0.00053
Cl2 -0.01235 0.00437 0.00684
Cl3 0.00019 0.00036 0.00034
Cl4 -0.00025 -0.00080 -0.00079
Cl5 -0.00028 0.00069 0.00019
Cl6 -0.01192 0.00384 -0.00833
Cl7 -0.00206 -0.00253 -0.00265
Cl8 -0.00193 0.00286 0.00206
Cl9 -0.00263 0.00277 0.00141
Cl10 0.00008 -0.00032 0.00064
Cl11 0.00002 0.00017 -0.00057
Cl12 -0.00058 0.00153 -0.00218
Cl13 0.00004 -0.00033 0.00002
Cl14 0.00035 0.00053 -0.00125
Cl15 0.00035 -0.00032 -0.00042
Cl16 0.00271 -0.00304 -0.00107
Cl17 0.00151 -0.00255 -0.00162
Cl18 0.00111 0.00001 0.00009
Cl19 0.00126 0.00025 0.00005
Cl20 0.00068 -0.00015 0.00080
Cl21 0.00005 -0.00012 -0.00003
Cl22 0.00035 0.00019 0.00013
Cl23 -0.00848 -0.00977 -0.00104
Cl24 0.00086 -0.00415 0.00457
Cl25 0.00009 -0.00042 0.00057
Cl26 0.00010 -0.00074 0.00044
Cl27 -0.00008 0.00017 0.00007
Cl28 -0.00036 0.00151 0.00115
Cl29 0.00038 -0.00008 -0.00004
Cl30 0.00023 -0.00041 0.00083
Cl31 -0.00094 -0.00038 -0.00110
Cl32 -0.00085 -0.00042 -0.00014
Cl33 -0.00019 -0.00010 -0.00115
Cl34 0.00079 0.00022 0.00006
Cl35 -0.00071 -0.00082 -0.00045
Cl36 0.12107 0.02503 0.00333
Br1 0.00060 0.00018 -0.00002
Br2 0.00003 -0.00025 0.00022
Br3 0.00100 -0.00274 0.00274
Br4 -0.00097 -0.00006 -0.00102
Br5 0.00077 -0.00039 0.00056
Br6 -0.00001 -0.00061 -0.00098
Br7 0.00016 0.00044 0.00057
Br8 -0.00001 -0.00072 -0.00133

Cl36 moved by -0.00061 0.01499 0.00000
Na1 -0.00209 -0.00129 -0.00034
Na2 -0.00091 0.00067 0.00103
Al1 0.00193 -0.00180 -0.00004
Al2 0.02221 0.08460 0.00909
Al3 -0.00017 -0.00201 -0.00011
Al4 -0.00431 -0.00050 0.00210
Al5 -0.00082 -0.00284 0.00066
Al6 -0.02024 0.01481 0.00114
Ti1 0.00015 0.00158 0.00086
Ti2 -0.00027 0.00058 -0.00101
Ti3 0.00078 0.00248 -0.00209
Ti4 -0.00017 -0.00050 -0.00050
Ti5 -0.00036 0.00022 0.00132
Ti6 -0.00038 0.00027 0.00039
Cl1 0.00668 0.00122 -0.00013
Cl2 -0.00169 -0.00288 0.00032
Cl3 -0.00004 -0.00044 0.00046
Cl4 -0.00044 0.00019 -0.00085
Cl5 -0.00087 0.00221 0.00042
Cl6 -0.00066 -0.00346 -0.00053
Cl7 -0.00177 -0.00215 -0.00226
Cl8 -0.00074 0.00217 0.00184
Cl9 -0.00257 0.00284 0.00153
Cl10 0.00044 -0.00042 0.00053
Cl11 -0.00042 0.00009 -0.00061
Cl12 -0.00074 0.00140 -0.00177
Cl13 0.00026 -0.00052 0.00006
Cl14 0.00015 0.00043 -0.00105
Cl15 0.00008 0.00009 0.00021
Cl16 0.00145 0.00980 0.00711
Cl17 0.00129 -0.00235 -0.00137
Cl18 0.00140 0.00127 0.00017
Cl19 0.00147 0.00071 -0.00003
Cl20 0.00065 -0.00008 0.00077
Cl21 -0.00023 0.00094 0.00011
Cl22 0.00047 0.00070 0.00012
Cl23 0.01305 0.00889 0.00092
Cl24 0.00425 0.01117 -0.00676
Cl25 0.00016 -0.00049 0.00063
Cl26 -0.00021 0.00043 0.00027
Cl27 0.00107 0.00117 -0.00019
Cl28 -0.00036 0.00162 0.00118
Cl29 0.00008 -0.00002 -0.00004
Cl30 0.00061 0.00056 -0.00115
Cl31 -0.00076 -0.00030 -0.00131
Cl32 -0.00068 0.00004 -0.00021
Cl33 -0.00023 -0.00014 -0.00109
Cl34 0.00027 0.00206 -0.00012
Cl35 0.00067 -0.00158 -0.00154
Cl36 -0.02054 -0.12632 -0.01084
Br1 0.00064 0.00012 0.00008
Br2 -0.00013 -0.00001 0.00072
Br3 0.00125 -0.00314 0.00354
Br4 -0.00056 -0.00047 -0.00015
Br5 0.00096 -0.00061 0.00014
Br6 0.00000 -0.00060 -0.00102
Br7 0.00095 0.00044 0.00059
Br8 0.00001 -0.00086 -0.00132

Cl36 moved by 0.00061 -0.01499 0.00000
Na1 -0.00053 0.00070 0.00189
Na2 0.00063 0.00000 0.00000
Al1 -0.00011 -0.00049 0.00249
Al2 -0.02614 -0.08745 -0.01201
Al3 -0.00083 0.00215 -0.00020
Al4 0.00512 0.00121 -0.00429
Al5 -0.00141 0.00182 0.00053
Al6 0.02232 -0.01415 -0.00068
Ti1 0.00038 -0.00087 0.00034
Ti2 0.00016 0.00050 0.00052
Ti3 0.00155 0.00204 -0.00071
Ti4 -0.00061 0.00098 0.00025
Ti5 0.00069 0.00063 -0.00019
Ti6 -0.00071 0.00068 -0.00011
Cl1 -0.00585 -0.00208 0.00037
Cl2 0.00132 0.00304 -0.00026
Cl3 0.00038 0.00098 0.00027
Cl4 -0.00032 -0.00141 -0.00083
Cl5 -0.00002 -0.00085 0.00004
Cl6 0.00017 0.00308 -0.00011
Cl7 -0.00206 -0.00253 -0.00267
Cl8 0.00074 0.00151 0.00079
Cl9 -0.00274 0.00304 0.00158
Cl10 0.00044 -0.00036 0.00059
Cl11 -0.00059 0.00017 -0.00063
Cl12 -0.00048 0.00131 -0.00275
Cl13 0.00015 -0.00038 -0.00008
Cl14 0.00032 0.00051 -0.00122
Cl15 0.00044 -0.00047 -0.00063
Cl16 -0.00121 -0.00977 -0.00579
Cl17 0.00172 -0.00296 -0.00191
Cl18 0.00074 -0.00064 0.00004
Cl19 0.00142 0.00000 0.00010
Cl20 0.00068 -0.00016 0.00078
Cl21 0.00006 -0.00040 -0.00014
Cl22 0.00028 -0.00005 0.00013
Cl23 -0.01210 -0.00958 -0.00099
Cl24 -0.00441 -0.01195 0.01054
Cl25 0.00026 -0.00069 0.00107
Cl26 0.00015 -0.00106 0.00058
Cl27 -0.00069 0.00013 -0.00018
Cl28 -0.00024 0.00136 0.00111
Cl29 0.00036 -0.00011 -0.00005
Cl30 -0.00006 -0.00076 0.00154
Cl31 -0.00085 -0.00046 -0.00073
Cl32 -0.00087 -0.00052 -0.00012
Cl33 -0.00024 -0.00013 -0.00110
Cl34 0.00104 -0.00147 0.00032
Cl35 -0.00097 -0.00049 -0.00050
Cl36 0.02128 0.12956 0.01103
Br1 0.00060 0.00015 0.00011
Br2 0.00009 -0.00035 0.00009
Br3 0.00099 -0.00258 0.00259
Br4 -0.00097 -0.00009 -0.00084
Br5 0.00070 -0.00029 0.00070
Br6 0.00007 -0.00050 -0.00089
Br7 0.00036 0.00049 0.00053
Br8 -0.00055 -0.00002 -0.00039

Cl36 moved by -0.00103 -0.00150 0.01489
Na1 -0.00120 -0.00029 0.00096
Na2 -0.00027 0.00076 0.00093
Al1 0.00081 -0.00134 0.00156
Al2 -0.00171 0.00114 0.00721
Al3 -0.00057 0.00009 0.00016
Al4 0.00275 0.00102 -0.00264
Al5 -0.00107 -0.00059 0.00055
Al6 -0.00292 -0.00009 0.00869
Ti1 0.00056 0.00003 -0.00046
Ti2 0.00015 0.00010 -0.00046
Ti3 0.00132 0.00202 -0.00185
Ti4 -0.00033 0.00019 -0.00051
Ti5 0.00035 0.00054 0.00055
Ti6 -0.00068 0.00066 -0.00064
Cl1 -0.00040 -0.00085 -0.00174
Cl2 -0.00736 0.00227 0.00121
Cl3 0.00024 0.00041 0.00040
Cl4 -0.00038 -0.00067 -0.00099
Cl5 -0.00039 0.00098 0.00030
Cl6 0.00743 -0.00189 0.00188
Cl7 -0.00184 -0.00224 -0.00236
Cl8 -0.00051 0.00215 0.00148
Cl9 -0.00281 0.00313 0.00170
Cl10 0.00030 -0.00037 0.00058
Cl11 -0.00068 0.00009 -0.00059
Cl12 -0.00068 0.00151 -0.00225
Cl13 0.00021 -0.00025 0.00004
Cl14 0.00014 0.00042 -0.00104
Cl15 0.00018 -0.00007 -0.00001
Cl16 0.00078 0.00629 0.00192
Cl17 0.00151 -0.00263 -0.00168
Cl18 0.00109 0.00031 0.00012
Cl19 0.00142 0.00036 0.00001
Cl20 0.00072 -0.00019 0.00094
Cl21 -0.00004 0.00025 -0.00013
Cl22 0.00037 0.00033 0.00013
Cl23 -0.00097 -0.00159 -0.00174
Cl24 -0.00216 -0.00890 0.00553
Cl25 0.00033 -0.00082 0.00132
Cl26 -0.00005 -0.00034 0.00030
Cl27 -0.00036 0.00033 -0.00035
Cl28 -0.00030 0.00147 0.00119
Cl29 0.00017 -0.00006 -0.00002
Cl30 0.00014 -0.00044 0.00090
Cl31 -0.00090 -0.00036 -0.00108
Cl32 -0.00080 -0.00029 -0.00016
Cl33 -0.00037 -0.00021 -0.00096
Cl34 0.00067 -0.00008 0.00030
Cl35 -0.00035 -0.00095 -0.00090
Cl36 0.00649 0.00227 -0.02416
Br1 0.00075 -0.00005 0.00053
Br2 -0.00008 -0.00008 0.00060
Br3 0.00112 -0.00288 0.00309
Br4 -0.00077 -0.00024 -0.00055
Br5 0.00081 -0.00046 0.00046
Br6 0.00012 -0.00043 -0.00084
Br7 0.00058 0.00049 0.00052
Br8 -0.00055 0.00004 0.00191

Cl36 moved by 0.00103 0.00150 -0.01489
Na1 -0.00142 -0.00030 0.00059
Na2 -0.00003 -0.00007 0.00009
Al1 0.00099 -0.00094 0.00088
Al2 0.00086 0.00241 -0.00926
Al3 -0.00043 0.00005 -0.00047
Al4 -0.00200 -0.00031 0.00048
Al5 -0.00116 -0.00045 0.00065
Al6 0.00462 0.00054 -0.00815
Ti1 -0.00003 0.00070 0.00166
Ti2 -0.00026 0.00100 -0.00003
Ti3 0.00101 0.00250 -0.00095
Ti4 -0.00045 0.00028 0.00025
Ti5 -0.00002 0.00031 0.00058
Ti6 -0.00041 0.00029 0.00092
Cl1 0.00131 0.00000 0.00198
Cl2 0.00716 -0.00219 -0.00119
Cl3 0.00010 0.00012 0.00034
Cl4 -0.00038 -0.00056 -0.00069
Cl5 -0.00049 0.00031 0.00014
Cl6 -0.00772 0.00143 -0.00245
Cl7 -0.00199 -0.00244 -0.00257
Cl8 0.00051 0.00153 0.00115
Cl9 -0.00250 0.00274 0.00142
Cl10 0.00058 -0.00041 0.00054
Cl11 -0.00032 0.00017 -0.00066
Cl12 -0.00054 0.00119 -0.00227
Cl13 0.00020 -0.00065 -0.00007
Cl14 0.00034 0.00052 -0.00123
Cl15 0.00034 -0.00031 -0.00041
Cl16 -0.00051 -0.00612 -0.00045
Cl17 0.00150 -0.00268 -0.00160
Cl18 0.00104 0.00032 0.00010
Cl19 0.00147 0.00035 0.00006
Cl20 0.00060 -0.00005 0.00061
Cl21 -0.00013 0.00029 0.00010
Cl22 0.00038 0.00032 0.00012
Cl23 0.00172 0.00080 0.00166
Cl24 0.00207 0.00828 -0.00193
Cl25 0.00009 -0.00036 0.00039
Cl26 -0.00001 -0.00028 0.00055
Cl27 0.00075 0.00096 -0.00003
Cl28 -0.00030 0.00151 0.00110
Cl29 0.00026 -0.00007 -0.00006
Cl30 0.00041 0.00025 -0.00053
Cl31 -0.00071 -0.00040 -0.00097
Cl32 -0.00075 -0.00018 -0.00017
Cl33 -0.00011 -0.00007 -0.00123
Cl34 0.00065 0.00063 -0.00009
Cl35 0.00006 -0.00113 -0.00115
Cl36 -0.00874 -0.00517 0.02354
Br1 0.00049 0.00032 -0.00035
Br2 0.00004 -0.00028 0.00021
Br3 0.00112 -0.00285 0.00304
Br4 -0.00076 -0.00033 -0.00043
Br5 0.00086 -0.00044 0.00038
Br6 -0.00005 -0.00067 -0.00108
Br7 0.00073 0.00044 0.00059
Br8 0.00000 -0.00092 -0.00375

Br1 moved by 0.01500 -0.00001 0.00001
Na1 -0.00136 -0.00028 0.00064
Na2 -0.00022 0.00035 0.00026
Al1 0.00035 -0.00056 0.00036
Al2 -0.00035 0.00145 -0.00194
Al3 -0.00049 0.00016 -0.00044
Al4 0.00048 -0.00006 -0.00182
Al5 -0.00107 -0.00048 0.00005
Al6 0.00107 -0.00002 -0.00046
Ti1 0.03464 -0.02540 0.04806
Ti2 -0.00043 0.00100 -0.00035
Ti3 0.00128 0.00265 -0.00124
Ti4 -0.00037 0.00100 0.00010
Ti5 -0.00027 0.00046 0.00134
Ti6 -0.00104 -0.00030 0.00030
Cl1 0.00035 -0.00044 0.00030
Cl2 -0.00018 0.00019 0.00032
Cl3 -0.00303 -0.00345 -0.00253
Cl4 -0.00038 -0.00065 -0.00075
Cl5 -0.00047 0.00041 0.00061
Cl6 -0.00014 -0.00028 0.00002
Cl7 -0.00200 -0.00242 -0.00255
Cl8 0.00018 0.00185 0.00154
Cl9 -0.00249 0.00279 0.00149
Cl10 0.00073 -0.00045 0.00059
Cl11 0.00297 -0.00305 0.00563
Cl12 -0.00019 0.00105 -0.00184
Cl13 0.00013 -0.00068 0.00007
Cl14 0.00173 0.00144 -0.00104
Cl15 0.00035 -0.00041 -0.00046
Cl16 0.00005 0.00014 0.00110
Cl17 0.00164 -0.00279 -0.00156
Cl18 0.00105 0.00030 0.00017
Cl19 0.00141 0.00033 0.00013
Cl20 0.00072 -0.00025 0.00080
Cl21 -0.00011 0.00027 0.00008
Cl22 0.00029 -0.00011 0.00010
Cl23 0.00041 -0.00029 0.00008
Cl24 -0.00009 -0.00038 0.00217
Cl25 0.00022 -0.00065 0.00095
Cl26 0.00000 -0.00036 0.00056
Cl27 0.00024 0.00076 -0.00002
Cl28 -0.00054 0.00173 0.00113
Cl29 0.00017 -0.00009 -0.00008
Cl30 0.00026 0.00008 0.00034
Cl31 -0.00095 -0.00014 -0.00129
Cl32 -0.00081 -0.00031 -0.00014
Cl33 0.00032 0.00017 -0.00153
Cl34 0.00057 0.00037 0.00037
Cl35 0.00033 -0.00073 -0.00007
Cl36 -0.00122 -0.00113 -0.00015
Br1 -0.03571 0.02663 -0.05219
Br2 -0.00002 -0.00027 0.00027
Br3 0.00109 -0.00284 0.00304
Br4 -0.00068 -0.00040 -0.00031
Br5 0.00171 -0.00108 -0.00090
Br6 0.00222 0.00114 -0.00040
Br7 0.00112 0.00043 0.00050
Br8 -0.00343 0.00361 0.00047

Br1 moved by -0.01500 0.00001 -0.00001
Na1 -0.00126 -0.00031 0.00091
Na2 -0.00008 0.00035 0.00077
Al1 0.00146 -0.00173 0.00212
Al2 -0.00065 0.00137 -0.00017
Al3 -0.00050 -0.00001 0.00014
Al4 0.00026 0.00079 -0.00032
Al5 -0.00116 -0.00053 0.00114
Al6 0.00117 0.00036 0.00093
Ti1 -0.03457 0.02588 -0.04641
Ti2 0.00032 0.00009 -0.00014
Ti3 0.00108 0.00187 -0.00158
Ti4 -0.00040 -0.00053 -0.00036
Ti5 0.00060 0.00039 -0.00023
Ti6 -0.00004 0.00127 -0.00002
Cl1 0.00054 -0.00041 -0.00006
Cl2 -0.00009 -0.00008 -0.00031
Cl3 0.00340 0.00402 0.00324
Cl4 -0.00038 -0.00059 -0.00093
Cl5 -0.00040 0.00087 -0.00018
Cl6 -0.00023 -0.00016 -0.00060
Cl7 -0.00184 -0.00226 -0.00238
Cl8 -0.00017 0.00183 0.00108
Cl9 -0.00284 0.00310 0.00162
Cl10 0.00016 -0.00032 0.00053
Cl11 -0.00390 0.00322 -0.00668
Cl12 -0.00104 0.00166 -0.00270
Cl13 0.00028 -0.00022 -0.00010
Cl14 -0.00121 -0.00046 -0.00121
Cl15 0.00016 0.00003 0.00005
Cl16 0.00022 0.00008 0.00036
Cl17 0.00136 -0.00252 -0.00173
Cl18 0.00107 0.00032 0.00004
Cl19 0.00148 0.00037 -0.00006
Cl20 0.00060 0.00002 0.00075
Cl21 -0.00007 0.00027 -0.00012
Cl22 0.00046 0.00076 0.00015
Cl23 0.00034 -0.00048 -0.00016
Cl24 0.00001 -0.00011 0.00140
Cl25 0.00020 -0.00052 0.00074
Cl26 -0.00006 -0.00026 0.00028
Cl27 0.00015 0.00053 -0.00036
Cl28 -0.00005 0.00125 0.00116
Cl29 0.00026 -0.00004 0.00000
Cl30 0.00030 -0.00027 0.00003
Cl31 -0.00066 -0.00062 -0.00075
Cl32 -0.00074 -0.00016 -0.00019
Cl33 -0.00081 -0.00046 -0.00065
Cl34 0.00075 0.00016 -0.00015
Cl35 -0.00063 -0.00137 -0.00200
Cl36 -0.00127 -0.00116 -0.00042
Br1 0.03742 -0.02606 0.05181
Br2 -0.00002 -0.00008 0.00054
Br3 0.00115 -0.00288 0.00310
Br4 -0.00085 -0.00017 -0.00068
Br5 -0.00010 0.00021 0.00180
Br6 -0.00225 -0.00231 -0.00152
Br7 0.00018 0.00050 0.00062
Br8 0.00291 -0.00449 -0.00225

Br1 moved by -0.00061 0.01499 0.00000
Na1 -0.00131 -0.00035 0.00103
Na2 0.00006 0.00042 0.00091
Al1 0.00115 -0.00151 0.00193
Al2 -0.00075 0.00138 0.00026
Al3 -0.00049 -0.00007 0.00023
Al4 -0.00013 0.00163 0.00013
Al5 -0.00119 -0.00054 0.00126
Al6 0.00124 0.00041 0.00123
Ti1 -0.02633 0.05285 -0.06595
Ti2 0.00028 -0.00029 -0.00005
Ti3 0.00071 0.00126 -0.00128
Ti4 -0.00054 -0.00151 -0.00049
Ti5 0.00035 0.00051 -0.00026
Ti6 0.00025 0.00103 -0.00056
Cl1 0.00061 -0.00040 -0.00018
Cl2 -0.00011 -0.00011 -0.00044
Cl3 -0.00078 0.00600 -0.00478
Cl4 -0.00039 -0.00056 -0.00096
Cl5 -0.00039 0.00089 -0.00023
Cl6 -0.00028 -0.00013 -0.00072
Cl7 -0.00157 -0.00196 -0.00210
Cl8 -0.00010 0.00184 0.00108
Cl9 -0.00276 0.00309 0.00168
Cl10 0.00013 -0.00035 0.00055
Cl11 -0.00665 -0.00090 0.00011
Cl12 -0.00071 0.00274 -0.00380
Cl13 0.00033 -0.00002 -0.00005
Cl14 0.00192 0.00159 -0.00158
Cl15 0.00006 0.00028 0.00034
Cl16 0.00029 -0.00002 0.00019
Cl17 0.00144 -0.00254 -0.00174
Cl18 0.00107 0.00032 0.00002
Cl19 0.00149 0.00038 -0.00010
Cl20 0.00053 0.00013 0.00059
Cl21 -0.00006 0.00028 -0.00014
Cl22 0.00064 0.00226 0.00061
Cl23 0.00032 -0.00052 -0.00022
Cl24 0.00011 -0.00005 0.00117
Cl25 0.00027 -0.00073 0.00107
Cl26 -0.00008 -0.00022 0.00022
Cl27 0.00013 0.00034 -0.00050
Cl28 -0.00039 0.00155 0.00125
Cl29 0.00038 -0.00003 0.00001
Cl30 0.00043 -0.00026 0.00021
Cl31 -0.00056 -0.00066 -0.00074
Cl32 -0.00075 -0.00023 -0.00017
Cl33 -0.00073 -0.00044 -0.00066
Cl34 0.00078 0.00013 -0.00022
Cl35 -0.00012 -0.00162 -0.00150
Cl36 -0.00129 -0.00116 -0.00048
Br1 0.02803 -0.05524 0.07309
Br2 -0.00004 -0.00006 0.00063
Br3 0.00092 -0.00262 0.00270
Br4 -0.00090 -0.00009 -0.00080
Br5 0.00051 -0.00005 0.00133
Br6 0.00100 -0.00005 -0.00112
Br7 0.00028 0.00044 0.00050
Br8 0.00373 -0.00643 -0.00265

Br1 moved by 0.00061 -0.01499 0.00000
Na1 -0.00131 -0.00024 0.00053
Na2 -0.00036 0.00028 0.00011
Al1 0.00066 -0.00078 0.00055
Al2 -0.00025 0.00144 -0.00239
Al3 -0.00050 0.00022 -0.00054
Al4 0.00086 -0.00089 -0.00232
Al5 -0.00104 -0.00048 -0.00007
Al6 0.00100 -0.00007 -0.00076
Ti1 0.02757 -0.05225 0.06902
Ti2 -0.00039 0.00138 -0.00044
Ti3 0.00162 0.00323 -0.00152
Ti4 -0.00024 0.00194 0.00023
Ti5 -0.00003 0.00034 0.00137
Ti6 -0.00134 -0.00010 0.00082
Cl1 0.00028 -0.00045 0.00042
Cl2 -0.00016 0.00022 0.00045
Cl3 0.00118 -0.00559 0.00571
Cl4 -0.00038 -0.00067 -0.00072
Cl5 -0.00048 0.00039 0.00066
Cl6 -0.00009 -0.00031 0.00014
Cl7 -0.00226 -0.00272 -0.00283
Cl8 0.00011 0.00183 0.00154
Cl9 -0.00256 0.00280 0.00143
Cl10 0.00076 -0.00042 0.00057
Cl11 0.00563 0.00117 -0.00139
Cl12 -0.00051 0.00001 -0.00080
Cl13 0.00008 -0.00088 0.00002
Cl14 -0.00139 -0.00063 -0.00069
Cl15 0.00045 -0.00065 -0.00074
Cl16 -0.00003 0.00024 0.00127
Cl17 0.00156 -0.00277 -0.00154
Cl18 0.00106 0.00031 0.00019
Cl19 0.00140 0.00033 0.00016
Cl20 0.00078 -0.00035 0.00095
Cl21 -0.00011 0.00026 0.00011
Cl22 0.00011 -0.00153 -0.00032
Cl23 0.00043 -0.00025 0.00014
Cl24 -0.00020 -0.00044 0.00242
Cl25 0.00015 -0.00046 0.00064
Cl26 0.00002 -0.00040 0.00063
Cl27 0.00027 0.00096 0.00013
Cl28 -0.00021 0.00144 0.00104
Cl29 0.00007 -0.00010 -0.00009
Cl30 0.00013 0.00006 0.00017
Cl31 -0.00105 -0.00010 -0.00131
Cl32 -0.00080 -0.00025 -0.00016
Cl33 0.00026 0.00017 -0.00152
Cl34 0.00054 0.00040 0.00045
Cl35 -0.00016 -0.00047 -0.00055
Cl36 -0.00120 -0.00113 -0.00009
Br1 -0.02750 0.05560 -0.07487
Br2 0.00000 -0.00030 0.00019
Br3 0.00131 -0.00309 0.00342
Br4 -0.00063 -0.00047 -0.00019
Br5 0.00115 -0.00084 -0.00047
Br6 -0.00094 -0.00103 -0.00078
Br7 0.00103 0.00050 0.00062
Br8 -0.00431 0.00557 0.00089

Br1 moved by -0.00103 -0.00150 0.01489
Na1 -0.00135 -0.00023 0.00027
Na2 -0.00040 0.00032 -0.00021
Al1 0.00013 -0.00019 -0.00055
Al2 -0.00005 0.00167 -0.00366
Al3 -0.00051 0.00031 -0.00100
Al4 0.00061 -0.00066 -0.00355
Al5 -0.00102 -0.00051 -0.00084
Al6 0.00078 -0.00025 -0.00178
Ti1 0.04853 -0.07027 0.14262
Ti2 -0.00060 0.00207 -0.00046
Ti3 0.00165 0.00411 -0.00116
Ti4 -0.00036 0.00243 0.00078
Ti5 -0.00051 0.00022 0.00191
Ti6 -0.00124 -0.00086 0.00087
Cl1 0.00015 -0.00049 0.00065
Cl2 -0.00012 0.00033 0.00087
Cl3 -0.00372 -0.00968 -0.00136
Cl4 -0.00036 -0.00071 -0.00060
Cl5 -0.00053 0.00011 0.00117
Cl6 0.00002 -0.00040 0.00055
Cl7 -0.00244 -0.00298 -0.00306
Cl8 0.00031 0.00188 0.00187
Cl9 -0.00223 0.00245 0.00121
Cl10 0.00094 -0.00048 0.00060
Cl11 0.01075 0.00185 -0.00350
Cl12 -0.00010 -0.00060 -0.00005
Cl13 0.00000 -0.00127 0.00003
Cl14 -0.00074 -0.00020 -0.00058
Cl15 0.00056 -0.00084 -0.00099
Cl16 -0.00014 0.00011 0.00179
Cl17 0.00167 -0.00290 -0.00139
Cl18 0.00105 0.00031 0.00028
Cl19 0.00136 0.00032 0.00031
Cl20 0.00073 -0.00040 0.00076
Cl21 -0.00015 0.00028 0.00027
Cl22 -0.00001 -0.00068 0.00033
Cl23 0.00049 -0.00012 0.00033
Cl24 -0.00028 -0.00072 0.00291
Cl25 0.00015 -0.00050 0.00069
Cl26 0.00007 -0.00047 0.00086
Cl27 0.00041 0.00101 0.00041
Cl28 -0.00041 0.00164 0.00103
Cl29 0.00015 -0.00014 -0.00014
Cl30 0.00035 0.00070 0.00119
Cl31 -0.00115 -0.00004 -0.00134
Cl32 -0.00073 -0.00008 -0.00021
Cl33 0.00058 0.00029 -0.00174
Cl34 0.00045 0.00052 0.00076
Cl35 0.00073 -0.00021 0.00114
Cl36 -0.00113 -0.00115 0.00017
Br1 -0.05276 0.07738 -0.15107
Br2 -0.00002 -0.00044 -0.00002
Br3 0.00136 -0.00318 0.00353
Br4 -0.00055 -0.00058 0.00000
Br5 0.00049 -0.00058 -0.00015
Br6 0.00011 -0.00025 -0.00046
Br7 0.00134 0.00042 0.00053
Br8 -0.00225 0.00231 0.00908

Br1 moved by 0.00103 0.00150 -0.01489
Na1 -0.00126 -0.00036 0.00128
Na2 0.00010 0.00037 0.00124
Al1 0.00169 -0.00211 0.00302
Al2 -0.00094 0.00114 0.00155
Al3 -0.00049 -0.00015 0.00070
Al4 0.00015 0.00140 0.00140
Al5 -0.00121 -0.00051 0.00203
Al6 0.00145 0.00058 0.00225
Ti1 -0.04459 0.06658 -0.13473
Ti2 0.00049 -0.00098 -0.00003
Ti3 0.00069 0.00039 -0.00167
Ti4 -0.00040 -0.00191 -0.00105
Ti5 0.00083 0.00064 -0.00073
Ti6 0.00014 0.00180 -0.00061
Cl1 0.00074 -0.00035 -0.00041
Cl2 -0.00015 -0.00021 -0.00086
Cl3 0.00399 0.01014 0.00202
Cl4 -0.00040 -0.00053 -0.00108
Cl5 -0.00034 0.00118 -0.00075
Cl6 -0.00039 -0.00003 -0.00113
Cl7 -0.00139 -0.00169 -0.00186
Cl8 -0.00030 0.00180 0.00075
Cl9 -0.00309 0.00344 0.00191
Cl10 -0.00005 -0.00030 0.00052
Cl11 -0.01166 -0.00151 0.00214
Cl12 -0.00113 0.00338 -0.00456
Cl13 0.00042 0.00038 -0.00006
Cl14 0.00120 0.00112 -0.00167
Cl15 -0.00004 0.00045 0.00057
Cl16 0.00040 0.00011 -0.00032
Cl17 0.00133 -0.00241 -0.00189
Cl18 0.00108 0.00031 -0.00007
Cl19 0.00153 0.00039 -0.00024
Cl20 0.00060 0.00016 0.00081
Cl21 -0.00002 0.00025 -0.00031
Cl22 0.00075 0.00129 -0.00008
Cl23 0.00026 -0.00065 -0.00041
Cl24 0.00019 0.00023 0.00067
Cl25 0.00028 -0.00068 0.00103
Cl26 -0.00013 -0.00015 -0.00001
Cl27 -0.00002 0.00028 -0.00079
Cl28 -0.00018 0.00135 0.00126
Cl29 0.00028 0.00001 0.00006
Cl30 0.00020 -0.00090 -0.00082
Cl31 -0.00047 -0.00072 -0.00072
Cl32 -0.00082 -0.00041 -0.00012
Cl33 -0.00105 -0.00057 -0.00044
Cl34 0.00087 0.00001 -0.00054
Cl35 -0.00106 -0.00190 -0.00326
Cl36 -0.00136 -0.00113 -0.00074
Br1 0.05061 -0.07275 0.14470
Br2 -0.00002 0.00008 0.00082
Br3 0.00088 -0.00254 0.00260
Br4 -0.00098 0.00001 -0.00097
Br5 0.00118 -0.00034 0.00095
Br6 -0.00001 -0.00082 -0.00144
Br7 -0.00003 0.00051 0.00059
Br8 0.00172 -0.00318 -0.01059

Br2 moved by 0.01500 -0.00001 0.00001
Na1 -0.00135 -0.00035 0.00103
Na2 -0.00021 0.00038 0.00088
Al1 0.00083 -0.00110 0.00168
Al2 -0.00010 0.00168 -0.00053
Al3 -0.00063 -0.00041 0.00040
Al4 0.00039 0.00038 -0.00045
Al5 -0.00086 -0.00092 0.00067
Al6 0.00106 0.00046 0.00074
Ti1 -0.00025 -0.00067 -0.00003
Ti2 0.03640 -0.02764 -0.05066
Ti3 0.00187 0.00320 -0.00064
Ti4 -0.00030 0.00010 -0.00006
Ti5 0.00021 0.00114 0.00025
Ti6 0.00088 -0.00078 0.00086
Cl1 0.00033 -0.00052 -0.00007
Cl2 -0.00003 -0.00014 -0.00026
Cl3 0.00235 0.00269 0.00045
Cl4 -0.00032 -0.00044 -0.00107
Cl5 -0.00043 0.00076 0.00002
Cl6 -0.00021 -0.00022 -0.00052
Cl7 -0.00270 -0.00299 -0.00301
Cl8 -0.00003 0.00179 0.00115
Cl9 -0.00245 0.00270 0.00142
Cl10 0.00388 -0.00314 -0.00450
Cl11 0.00002 0.00017 -0.00055
Cl12 -0.00064 0.00137 -0.00239
Cl13 -0.00287 -0.00441 0.00286
Cl14 0.00001 0.00030 -0.00095
Cl15 0.00164 -0.00067 0.00013
Cl16 -0.00004 -0.00008 0.00052
Cl17 0.00158 -0.00272 -0.00179
Cl18 0.00109 0.00044 0.00009
Cl19 0.00133 0.00056 -0.00008
Cl20 0.00184 -0.00055 0.00038
Cl21 0.00003 0.00041 -0.00013
Cl22 0.00035 0.00023 0.00014
Cl23 0.00035 -0.00052 -0.00013
Cl24 -0.00004 -0.00015 0.00153
Cl25 0.00002 -0.00038 0.00043
Cl26 -0.00011 -0.00014 0.00011
Cl27 0.00012 0.00056 -0.00048
Cl28 -0.00080 0.00207 0.00094
Cl29 0.00159 0.00077 -0.00001
Cl30 0.00021 -0.00003 -0.00001
Cl31 -0.00069 -0.00060 -0.00072
Cl32 -0.00091 -0.00072 -0.00012
Cl33 0.00106 -0.00064 0.00012
Cl34 0.00063 0.00035 0.00019
Cl35 -0.00010 -0.00111 -0.00119
Cl36 -0.00129 -0.00126 -0.00036
Br1 0.00062 0.00012 0.00009
Br2 -0.04093 0.03062 0.05268
Br3 0.00103 -0.00270 0.00274
Br4 -0.00431 0.00366 -0.00164
Br5 0.00087 -0.00058 0.00045
Br6 -0.00006 -0.00058 -0.00091
Br7 0.00060 0.00045 0.00059
Br8 -0.00048 -0.00024 -0.00038

Br2 moved by -0.01500 0.00001 -0.00001
Na1 -0.00127 -0.00024 0.00052
Na2 -0.00009 0.00031 0.00015
Al1 0.00097 -0.00119 0.00079
Al2 -0.00089 0.00113 -0.00159
Al3 -0.00036 0.00056 -0.00071
Al4 0.00037 0.00034 -0.00170
Al5 -0.00137 -0.00010 0.00051
Al6 0.00117 -0.00012 -0.00027
Ti1 0.00077 0.00137 0.00123
Ti2 -0.03608 0.02909 0.05077
Ti3 0.00047 0.00132 -0.00215
Ti4 -0.00052 0.00037 -0.00019
Ti5 0.00011 -0.00028 0.00087
Ti6 -0.00193 0.00174 -0.00063
Cl1 0.00056 -0.00033 0.00031
Cl2 -0.00023 0.00025 0.00028
Cl3 -0.00192 -0.00206 0.00029
Cl4 -0.00044 -0.00079 -0.00061
Cl5 -0.00044 0.00052 0.00041
Cl6 -0.00016 -0.00021 -0.00006
Cl7 -0.00114 -0.00168 -0.00192
Cl8 0.00004 0.00188 0.00147
Cl9 -0.00286 0.00318 0.00169
Cl10 -0.00307 0.00246 0.00579
Cl11 -0.00101 0.00009 -0.00069
Cl12 -0.00059 0.00134 -0.00214
Cl13 0.00327 0.00348 -0.00292
Cl14 0.00046 0.00063 -0.00131
Cl15 -0.00106 0.00025 -0.00053
Cl16 0.00030 0.00030 0.00095
Cl17 0.00143 -0.00260 -0.00150
Cl18 0.00104 0.00018 0.00013
Cl19 0.00157 0.00015 0.00015
Cl20 -0.00045 0.00029 0.00115
Cl21 -0.00020 0.00012 0.00010
Cl22 0.00040 0.00042 0.00011
Cl23 0.00040 -0.00025 0.00005
Cl24 -0.00005 -0.00034 0.00205
Cl25 0.00040 -0.00080 0.00128
Cl26 0.00005 -0.00049 0.00074
Cl27 0.00027 0.00073 0.00011
Cl28 0.00019 0.00093 0.00137
Cl29 -0.00118 -0.00093 -0.00007
Cl30 0.00034 -0.00015 0.00038
Cl31 -0.00092 -0.00016 -0.00131
Cl32 -0.00064 0.00024 -0.00022
Cl33 -0.00160 0.00037 -0.00233
Cl34 0.00069 0.00018 0.00004
Cl35 -0.00019 -0.00097 -0.00086
Cl36 -0.00119 -0.00103 -0.00021
Br1 0.00062 0.00016 0.00009
Br2 0.04045 -0.03137 -0.05253
Br3 0.00121 -0.00302 0.00338
Br4 0.00277 -0.00425 0.00062
Br5 0.00080 -0.00032 0.00039
Br6 0.00014 -0.00054 -0.00099
Br7 0.00070 0.00049 0.00053
Br8 -0.00007 -0.00064 -0.00135

Br2 moved by -0.00061 0.01499 0.00000
Na1 -0.00127 -0.00026 0.00047
Na2 -0.00005 0.00034 0.00002
Al1 0.00099 -0.00128 0.00065
Al2 -0.00103 0.00104 -0.00195
Al3 -0.00035 0.00087 -0.00067
Al4 0.00028 0.00049 -0.00203
Al5 -0.00145 0.00001 0.00056
Al6 0.00114 -0.00032 -0.00048
Ti1 0.00079 0.00097 0.00139
Ti2 -0.03000 0.05353 0.06918
Ti3 0.00069 0.00158 -0.00193
Ti4 -0.00068 -0.00013 0.00085
Ti5 -0.00007 -0.00121 0.00091
Ti6 -0.00170 0.00290 -0.00105
Cl1 0.00062 -0.00036 0.00040
Cl2 -0.00026 0.00035 0.00040
Cl3 0.00111 0.00041 0.00024
Cl4 -0.00051 -0.00089 -0.00057
Cl5 -0.00044 0.00051 0.00043
Cl6 -0.00015 -0.00021 0.00002
Cl7 -0.00141 0.00155 -0.00013
Cl8 0.00005 0.00192 0.00152
Cl9 -0.00289 0.00321 0.00171
Cl10 -0.00573 -0.00149 -0.00066
Cl11 -0.00094 0.00012 -0.00071
Cl12 -0.00059 0.00136 -0.00211
Cl13 -0.00078 0.00555 0.00461
Cl14 0.00044 0.00062 -0.00133
Cl15 -0.00042 -0.00022 -0.00113
Cl16 0.00029 0.00034 0.00103
Cl17 0.00143 -0.00254 -0.00145
Cl18 0.00106 0.00013 0.00010
Cl19 0.00159 0.00010 0.00018
Cl20 -0.00021 0.00035 0.00073
Cl21 -0.00025 -0.00004 0.00005
Cl22 0.00056 0.00085 0.00010
Cl23 0.00042 -0.00016 0.00008
Cl24 -0.00006 -0.00042 0.00221
Cl25 0.00038 -0.00096 0.00143
Cl26 0.00006 -0.00054 0.00077
Cl27 0.00032 0.00074 0.00022
Cl28 0.00031 0.00068 0.00146
Cl29 0.00164 0.00038 -0.00010
Cl30 0.00038 -0.00027 0.00058
Cl31 -0.00102 0.00005 -0.00155
Cl32 -0.00048 0.00196 -0.00080
Cl33 -0.00066 -0.00021 -0.00128
Cl34 0.00071 0.00016 -0.00001
Cl35 -0.00018 -0.00101 -0.00081
Cl36 -0.00117 -0.00097 -0.00016
Br1 0.00053 0.00025 -0.00016
Br2 0.03300 -0.06152 -0.07362
Br3 0.00119 -0.00305 0.00338
Br4 0.00355 -0.00597 0.00128
Br5 0.00074 -0.00027 0.00056
Br6 -0.00024 0.00104 -0.00232
Br7 0.00081 0.00046 0.00053
Br8 -0.00006 -0.00054 -0.00118

Br2 moved by 0.00061 -0.01499 0.00000
Na1 -0.00135 -0.00033 0.00108
Na2 -0.00025 0.00036 0.00101
Al1 0.00081 -0.00100 0.00182
Al2 0.00003 0.00178 -0.00017
Al3 -0.00064 -0.00072 0.00037
Al4 0.00047 0.00022 -0.00014
Al5 -0.00078 -0.00103 0.00062
Al6 0.00110 0.00066 0.00095
Ti1 -0.00026 -0.00020 -0.00018
Ti2 0.02908 -0.05226 -0.06773
Ti3 0.00165 0.00295 -0.00086
Ti4 -0.00010 0.00061 -0.00113
Ti5 0.00040 0.00210 0.00022
Ti6 0.00060 -0.00198 0.00125
Cl1 0.00027 -0.00049 -0.00016
Cl2 -0.00001 -0.00024 -0.00038
Cl3 -0.00075 0.00011 0.00049
Cl4 -0.00025 -0.00034 -0.00111
Cl5 -0.00043 0.00077 0.00000
Cl6 -0.00022 -0.00023 -0.00060
Cl7 -0.00243 -0.00639 -0.00491
Cl8 -0.00004 0.00176 0.00110
Cl9 -0.00242 0.00266 0.00140
Cl10 0.00663 0.00070 0.00175
Cl11 -0.00008 0.00014 -0.00054
Cl12 -0.00063 0.00134 -0.00242
Cl13 0.00114 -0.00632 -0.00446
Cl14 0.00003 0.00032 -0.00092
Cl15 0.00095 -0.00016 0.00073
Cl16 -0.00003 -0.00013 0.00044
Cl17 0.00158 -0.00277 -0.00184
Cl18 0.00107 0.00049 0.00011
Cl19 0.00130 0.00061 -0.00011
Cl20 0.00155 -0.00059 0.00082
Cl21 0.00008 0.00058 -0.00008
Cl22 0.00018 -0.00021 0.00015
Cl23 0.00033 -0.00062 -0.00015
Cl24 -0.00003 -0.00008 0.00137
Cl25 0.00005 -0.00022 0.00028
Cl26 -0.00012 -0.00008 0.00008
Cl27 0.00007 0.00056 -0.00059
Cl28 -0.00092 0.00233 0.00085
Cl29 -0.00124 -0.00052 0.00002
Cl30 0.00017 0.00008 -0.00021
Cl31 -0.00059 -0.00082 -0.00048
Cl32 -0.00107 -0.00253 0.00051
Cl33 0.00020 -0.00007 -0.00090
Cl34 0.00061 0.00037 0.00024
Cl35 -0.00011 -0.00107 -0.00124
Cl36 -0.00132 -0.00132 -0.00041
Br1 0.00072 0.00002 0.00035
Br2 -0.03225 0.06106 0.07250
Br3 0.00105 -0.00267 0.00274
Br4 -0.00503 0.00538 -0.00230
Br5 0.00093 -0.00064 0.00027
Br6 0.00033 -0.00206 0.00038
Br7 0.00049 0.00047 0.00059
Br8 -0.00047 -0.00034 -0.00057

Br2 moved by -0.00103 -0.00150 0.01489
Na1 -0.00123 -0.00020 0.00015
Na2 0.00010 0.00026 -0.00063
Al1 0.00110 -0.00134 0.00007
Al2 -0.00154 0.00065 -0.00276
Al3 -0.00009 0.00136 -0.00157
Al4 0.00025 0.00036 -0.00306
Al5 -0.00172 0.00046 0.00030
Al6 0.00113 -0.00053 -0.00110
Ti1 0.00083 0.00165 0.00225
Ti2 -0.04938 0.06332 0.12860
Ti3 -0.00016 0.00063 -0.00269
Ti4 0.00018 -0.00036 0.00206
Ti5 0.00013 -0.00110 0.00151
Ti6 -0.00249 0.00334 -0.00523
Cl1 0.00081 -0.00014 0.00064
Cl2 -0.00035 0.00053 0.00066
Cl3 -0.00049 -0.00121 0.00006
Cl4 -0.00072 -0.00104 -0.00026
Cl5 -0.00046 0.00035 0.00070
Cl6 -0.00010 -0.00025 0.00034
Cl7 -0.00085 0.00061 -0.00070
Cl8 0.00010 0.00198 0.00173
Cl9 -0.00301 0.00334 0.00178
Cl10 -0.01024 -0.00161 -0.00130
Cl11 -0.00115 0.00018 -0.00079
Cl12 -0.00057 0.00133 -0.00196
Cl13 0.00480 0.00934 -0.00322
Cl14 0.00067 0.00079 -0.00151
Cl15 0.00035 -0.00094 -0.00102
Cl16 0.00042 0.00055 0.00128
Cl17 0.00133 -0.00245 -0.00125
Cl18 0.00100 -0.00001 0.00013
Cl19 0.00169 -0.00004 0.00028
Cl20 -0.00087 0.00076 0.00039
Cl21 -0.00038 -0.00013 0.00026
Cl22 0.00047 0.00095 0.00007
Cl23 0.00044 -0.00007 0.00019
Cl24 -0.00009 -0.00056 0.00262
Cl25 0.00066 -0.00128 0.00239
Cl26 0.00015 -0.00074 0.00123
Cl27 0.00049 0.00091 0.00076
Cl28 -0.00017 0.00131 0.00604
Cl29 0.00042 -0.00033 -0.00023
Cl30 0.00055 -0.00037 0.00091
Cl31 -0.00108 0.00015 -0.00172
Cl32 -0.00044 0.00004 0.00028
Cl33 0.00216 -0.00102 0.00068
Cl34 0.00073 0.00009 -0.00004
Cl35 -0.00029 -0.00088 -0.00051
Cl36 -0.00106 -0.00083 -0.00005
Br1 0.00050 0.00034 -0.00029
Br2 0.05339 -0.06884 -0.14035
Br3 0.00130 -0.00322 0.00370
Br4 0.00087 -0.00198 0.01026
Br5 0.00086 -0.00027 0.00023
Br6 0.00017 -0.00360 0.00075
Br7 0.00068 0.00051 0.00051
Br8 0.00024 -0.00076 -0.00172

Br2 moved by 0.00103 0.00150 -0.01489
Na1 -0.00139 -0.00039 0.00141
Na2 -0.00040 0.00043 0.00166
Al1 0.00070 -0.00094 0.00240
Al2 0.00054 0.00216 0.00065
Al3 -0.00090 -0.00120 0.00129
Al4 0.00050 0.00035 0.00091
Al5 -0.00052 -0.00148 0.00090
Al6 0.00110 0.00086 0.00157
Ti1 -0.00029 -0.00092 -0.00105
Ti2 0.04639 -0.05814 -0.12366
Ti3 0.00250 0.00389 -0.00012
Ti4 -0.00096 0.00082 -0.00241
Ti5 0.00017 0.00188 -0.00039
Ti6 0.00146 -0.00245 0.00561
Cl1 0.00009 -0.00070 -0.00041
Cl2 0.00008 -0.00041 -0.00065
Cl3 0.00082 0.00172 0.00068
Cl4 -0.00005 -0.00020 -0.00142
Cl5 -0.00041 0.00093 -0.00027
Cl6 -0.00027 -0.00018 -0.00092
Cl7 -0.00299 -0.00533 -0.00424
Cl8 -0.00008 0.00170 0.00089
Cl9 -0.00230 0.00254 0.00133
Cl10 0.01104 0.00077 0.00235
Cl11 0.00013 0.00008 -0.00045
Cl12 -0.00066 0.00137 -0.00258
Cl13 -0.00430 -0.01018 0.00308
Cl14 -0.00020 0.00015 -0.00075
Cl15 0.00014 0.00059 0.00064
Cl16 -0.00016 -0.00034 0.00018
Cl17 0.00167 -0.00286 -0.00203
Cl18 0.00113 0.00062 0.00008
Cl19 0.00120 0.00075 -0.00021
Cl20 0.00223 -0.00102 0.00119
Cl21 0.00021 0.00066 -0.00030
Cl22 0.00029 -0.00029 0.00018
Cl23 0.00031 -0.00071 -0.00027
Cl24 0.00000 0.00007 0.00095
Cl25 -0.00024 0.00011 -0.00070
Cl26 -0.00021 0.00012 -0.00039
Cl27 -0.00010 0.00039 -0.00114
Cl28 -0.00042 0.00167 -0.00399
Cl29 0.00004 0.00020 0.00015
Cl30 0.00001 0.00019 -0.00054
Cl31 -0.00053 -0.00090 -0.00033
Cl32 -0.00108 -0.00047 -0.00060
Cl33 -0.00271 0.00075 -0.00288
Cl34 0.00059 0.00044 0.00026
Cl35 0.00001 -0.00120 -0.00154
Cl36 -0.00142 -0.00146 -0.00052
Br1 0.00075 -0.00007 0.00048
Br2 -0.05055 0.06438 0.13586
Br3 0.00094 -0.00250 0.00243
Br4 -0.00241 0.00144 -0.01097
Br5 0.00080 -0.00063 0.00063
Br6 -0.00010 0.00259 -0.00270
Br7 0.00063 0.00042 0.00060
Br8 -0.00077 -0.00012 -0.00002

Br3 moved by 0.01500 -0.00001 0.00001
Na1 0.00412 0.00045 -0.00484
Na2 0.00000 0.00042 0.00060
Al1 -0.00077 -0.00022 0.00168
Al2 -0.00064 0.00127 -0.00120
Al3 -0.00106 0.00057 -0.00158
Al4 0.00021 0.00069 -0.00088
Al5 -0.00123 -0.00053 0.00010
Al6 0.00104 -0.00058 -0.00022
Ti1 0.00032 0.00066 0.00029
Ti2 0.00009 0.00060 -0.00060
Ti3 0.04614 -0.03462 0.05220
Ti4 -0.00071 -0.00025 -0.00004
Ti5 0.00032 0.00042 -0.00035
Ti6 -0.00036 0.00147 0.00077
Cl1 0.00050 -0.00042 0.00013
Cl2 -0.00018 0.00019 0.00021
Cl3 0.00013 0.00011 0.00038
Cl4 -0.00036 -0.00098 -0.00065
Cl5 0.00121 0.00032 0.00154
Cl6 -0.00025 0.00008 -0.00019
Cl7 0.00059 -0.00143 0.00157
Cl8 0.00004 0.00183 0.00125
Cl9 0.00041 -0.00093 0.00371
Cl10 0.00035 -0.00039 0.00057
Cl11 -0.00053 0.00008 -0.00061
Cl12 0.00331 0.00293 -0.00235
Cl13 0.00018 -0.00050 0.00000
Cl14 -0.00737 0.00122 -0.00299
Cl15 0.00024 -0.00012 -0.00008
Cl16 0.00015 0.00013 0.00081
Cl17 0.00501 -0.00215 -0.00254
Cl18 0.00128 0.00036 0.00023
Cl19 0.00155 0.00033 0.00011
Cl20 0.00069 -0.00004 0.00070
Cl21 -0.00011 0.00033 0.00044
Cl22 0.00048 0.00066 0.00017
Cl23 0.00043 0.00007 0.00041
Cl24 0.00002 -0.00025 0.00176
Cl25 0.00016 -0.00062 0.00073
Cl26 0.00017 -0.00089 0.00150
Cl27 0.00014 0.00053 -0.00027
Cl28 -0.00002 0.00104 0.00100
Cl29 0.00031 -0.00002 -0.00006
Cl30 0.00031 -0.00015 0.00016
Cl31 -0.00069 -0.00053 -0.00068
Cl32 -0.00076 -0.00024 -0.00003
Cl33 -0.00030 -0.00022 -0.00111
Cl34 0.00065 0.00035 0.00033
Cl35 -0.00004 -0.00125 -0.00111
Cl36 -0.00112 -0.00101 -0.00026
Br1 0.00059 -0.00006 0.00032
Br2 -0.00011 -0.00011 0.00058
Br3 -0.05444 0.03294 -0.05089
Br4 -0.00070 -0.00035 -0.00035
Br5 0.00065 -0.00033 0.00088
Br6 -0.00021 -0.00091 -0.00124
Br7 0.00052 0.00045 0.00064
Br8 -0.00031 -0.00041 -0.00077

Br3 moved by -0.01500 0.00001 -0.00001
Na1 -0.00667 -0.00099 0.00617
Na2 -0.00030 0.00027 0.00042
Al1 0.00262 -0.00208 0.00078
Al2 -0.00036 0.00154 -0.00092
Al3 0.00008 -0.00043 0.00129
Al4 0.00055 0.00002 -0.00128
Al5 -0.00099 -0.00050 0.00110
Al6 0.00119 0.00092 0.00069
Ti1 0.00021 0.00006 0.00092
Ti2 -0.00020 0.00050 0.00011
Ti3 -0.04396 0.03839 -0.05385
Ti4 -0.00006 0.00072 -0.00022
Ti5 0.00000 0.00043 0.00148
Ti6 -0.00075 -0.00052 -0.00049
Cl1 0.00039 -0.00042 0.00011
Cl2 -0.00009 -0.00008 -0.00019
Cl3 0.00021 0.00042 0.00036
Cl4 -0.00040 -0.00025 -0.00104
Cl5 -0.00215 0.00097 -0.00116
Cl6 -0.00012 -0.00052 -0.00038
Cl7 -0.00442 -0.00329 -0.00645
Cl8 -0.00004 0.00185 0.00138
Cl9 -0.00570 0.00676 -0.00052
Cl10 0.00054 -0.00039 0.00055
Cl11 -0.00048 0.00018 -0.00064
Cl12 -0.00470 -0.00031 -0.00219
Cl13 0.00023 -0.00041 -0.00003
Cl14 0.00780 -0.00030 0.00073
Cl15 0.00028 -0.00026 -0.00033
Cl16 0.00012 0.00009 0.00065
Cl17 -0.00192 -0.00312 -0.00075
Cl18 0.00085 0.00026 -0.00002
Cl19 0.00134 0.00038 -0.00005
Cl20 0.00063 -0.00019 0.00086
Cl21 -0.00007 0.00021 -0.00048
Cl22 0.00027 -0.00001 0.00009
Cl23 0.00032 -0.00085 -0.00049
Cl24 -0.00011 -0.00024 0.00183
Cl25 0.00026 -0.00057 0.00098
Cl26 -0.00023 0.00026 -0.00065
Cl27 0.00025 0.00077 -0.00010
Cl28 -0.00056 0.00194 0.00128
Cl29 0.00012 -0.00010 -0.00002
Cl30 0.00024 -0.00003 0.00021
Cl31 -0.00092 -0.00023 -0.00137
Cl32 -0.00079 -0.00023 -0.00030
Cl33 -0.00016 -0.00006 -0.00108
Cl34 0.00067 0.00018 -0.00011
Cl35 -0.00025 -0.00083 -0.00094
Cl36 -0.00137 -0.00128 -0.00031
Br1 0.00065 0.00034 -0.00013
Br2 0.00007 -0.00025 0.00022
Br3 0.05689 -0.03780 0.05602
Br4 -0.00083 -0.00021 -0.00064
Br5 0.00102 -0.00057 -0.00004
Br6 0.00028 -0.00020 -0.00067
Br7 0.00079 0.00048 0.00048
Br8 -0.00023 -0.00047 -0.00096

Br3 moved by -0.00061 0.01499 0.00000
Na1 -0.00265 -0.00066 0.00217
Na2 -0.00027 0.00016 0.00035
Al1 0.00243 0.00039 0.00106
Al2 -0.00034 0.00170 -0.00086
Al3 -0.00013 -0.00038 0.00147
Al4 0.00060 -0.00032 -0.00142
Al5 -0.00090 -0.00095 0.00222
Al6 0.00105 0.00175 0.00042
Ti1 -0.00001 -0.00015 0.00115
Ti2 -0.00024 0.00046 0.00040
Ti3 -0.03352 0.05761 -0.06178
Ti4 -0.00036 0.00106 -0.00024
Ti5 0.00009 0.00056 0.00216
Ti6 -0.00040 -0.00112 -0.00080
Cl1 0.00038 -0.00046 0.00009
Cl2 -0.00004 -0.00019 -0.00021
Cl3 0.00025 0.00054 0.00036
Cl4 -0.00035 0.00000 -0.00112
Cl5 -0.00102 0.00085 -0.00079
Cl6 -0.00009 -0.00054 -0.00002
Cl7 -0.00369 -0.01120 -0.00288
Cl8 -0.00010 0.00140 0.00125
Cl9 -0.00769 0.00801 0.00009
Cl10 0.00056 -0.00038 0.00054
Cl11 -0.00035 0.00023 -0.00066
Cl12 -0.00026 0.00116 -0.00216
Cl13 0.00024 -0.00039 -0.00004
Cl14 0.00365 0.00378 -0.00595
Cl15 0.00032 -0.00031 -0.00044
Cl16 0.00012 0.00006 0.00060
Cl17 0.00260 -0.00320 -0.00149
Cl18 0.00095 0.00042 -0.00012
Cl19 0.00134 0.00047 -0.00027
Cl20 0.00066 -0.00030 0.00104
Cl21 -0.00002 0.00019 -0.00061
Cl22 0.00023 -0.00014 0.00008
Cl23 0.00028 -0.00130 -0.00059
Cl24 -0.00013 -0.00025 0.00185
Cl25 0.00024 -0.00054 0.00095
Cl26 -0.00048 0.00373 -0.00408
Cl27 0.00026 0.00090 -0.00003
Cl28 -0.00066 0.00255 0.00154
Cl29 0.00036 -0.00011 -0.00007
Cl30 0.00024 0.00006 0.00023
Cl31 -0.00102 -0.00010 -0.00166
Cl32 -0.00084 -0.00035 -0.00035
Cl33 -0.00021 -0.00016 -0.00106
Cl34 0.00072 0.00013 -0.00047
Cl35 -0.00035 -0.00066 -0.00087
Cl36 -0.00136 -0.00143 -0.00034
Br1 0.00064 0.00038 -0.00022
Br2 0.00014 -0.00036 0.00003
Br3 0.03810 -0.06168 0.07373
Br4 -0.00088 -0.00015 -0.00076
Br5 0.00101 -0.00076 -0.00039
Br6 0.00040 0.00000 -0.00050
Br7 0.00073 0.00049 0.00043
Br8 -0.00018 -0.00051 -0.00106

Br3 moved by 0.00061 -0.01499 0.00000
Na1 -0.00001 0.00009 -0.00060
Na2 -0.00003 0.00052 0.00068
Al1 -0.00061 -0.00263 0.00139
Al2 -0.00066 0.00110 -0.00127
Al3 -0.00086 0.00053 -0.00177
Al4 0.00016 0.00102 -0.00074
Al5 -0.00133 -0.00007 -0.00103
Al6 0.00118 -0.00141 0.00001
Ti1 0.00054 0.00086 0.00006
Ti2 0.00013 0.00064 -0.00089
Ti3 0.03693 -0.05357 0.06107
Ti4 -0.00041 -0.00058 -0.00003
Ti5 0.00023 0.00030 -0.00103
Ti6 -0.00068 0.00205 0.00108
Cl1 0.00051 -0.00038 0.00015
Cl2 -0.00022 0.00031 0.00023
Cl3 0.00010 0.00000 0.00038
Cl4 -0.00041 -0.00122 -0.00057
Cl5 0.00014 0.00043 0.00123
Cl6 -0.00027 0.00011 -0.00054
Cl7 -0.00014 0.00661 -0.00208
Cl8 0.00010 0.00227 0.00138
Cl9 0.00248 -0.00221 0.00311
Cl10 0.00033 -0.00039 0.00058
Cl11 -0.00066 0.00003 -0.00058
Cl12 -0.00096 0.00153 -0.00236
Cl13 0.00017 -0.00051 0.00002
Cl14 -0.00317 -0.00287 0.00376
Cl15 0.00020 -0.00007 0.00003
Cl16 0.00014 0.00016 0.00087
Cl17 0.00040 -0.00213 -0.00179
Cl18 0.00117 0.00020 0.00033
Cl19 0.00155 0.00024 0.00034
Cl20 0.00067 0.00007 0.00052
Cl21 -0.00015 0.00034 0.00057
Cl22 0.00052 0.00078 0.00018
Cl23 0.00047 0.00052 0.00053
Cl24 0.00004 -0.00024 0.00173
Cl25 0.00018 -0.00064 0.00075
Cl26 0.00042 -0.00424 0.00479
Cl27 0.00013 0.00040 -0.00035
Cl28 0.00007 0.00048 0.00076
Cl29 0.00007 -0.00002 -0.00001
Cl30 0.00031 -0.00024 0.00014
Cl31 -0.00059 -0.00067 -0.00038
Cl32 -0.00071 -0.00013 0.00002
Cl33 -0.00026 -0.00012 -0.00112
Cl34 0.00060 0.00040 0.00069
Cl35 0.00005 -0.00141 -0.00118
Cl36 -0.00112 -0.00085 -0.00023
Br1 0.00060 -0.00010 0.00040
Br2 -0.00019 0.00001 0.00079
Br3 -0.03702 0.05631 -0.06972
Br4 -0.00064 -0.00041 -0.00021
Br5 0.00065 -0.00013 0.00123
Br6 -0.00032 -0.00109 -0.00140
Br7 0.00058 0.00044 0.00068
Br8 -0.00036 -0.00037 -0.00067

Br3 moved by -0.00103 -0.00150 0.01489
Na1 -0.00263 -0.00039 0.00194
Na2 0.00015 0.00042 0.00079
Al1 -0.00026 -0.00310 0.00185
Al2 -0.00076 0.00077 -0.00155
Al3 -0.00127 0.00099 -0.00333
Al4 0.00002 0.00127 -0.00039
Al5 -0.00124 -0.00003 -0.00178
Al6 0.00082 -0.00238 -0.00097
Ti1 0.00076 0.00107 -0.00024
Ti2 0.00025 0.00056 -0.00153
Ti3 0.05019 -0.05977 0.10660
Ti4 0.00029 -0.00127 -0.00035
Ti5 0.00032 0.00048 -0.00234
Ti6 -0.00051 0.00230 0.00187
Cl1 0.00052 -0.00033 0.00020
Cl2 -0.00031 0.00052 0.00062
Cl3 0.00008 -0.00010 0.00039
Cl4 -0.00041 -0.00152 -0.00036
Cl5 0.00104 0.00008 0.00218
Cl6 -0.00042 0.00068 -0.00018
Cl7 0.00400 0.00272 0.00433
Cl8 -0.00024 0.00249 0.00113
Cl9 0.00361 -0.00305 -0.00697
Cl10 0.00026 -0.00039 0.00061
Cl11 -0.00080 -0.00004 -0.00055
Cl12 0.00038 0.00219 -0.00279
Cl13 0.00017 -0.00049 0.00005
Cl14 -0.00485 -0.00595 0.00622
Cl15 0.00006 0.00014 0.00040
Cl16 0.00013 0.00024 0.00104
Cl17 -0.00033 -0.00223 -0.00217
Cl18 0.00131 0.00020 0.00049
Cl19 0.00141 0.00018 0.00055
Cl20 0.00065 0.00023 0.00022
Cl21 -0.00019 0.00040 0.00106
Cl22 0.00060 0.00099 0.00026
Cl23 0.00080 0.00126 0.00207
Cl24 0.00011 -0.00021 0.00167
Cl25 0.00006 -0.00055 0.00039
Cl26 0.00092 -0.00507 0.00564
Cl27 0.00009 0.00027 -0.00047
Cl28 0.00024 0.00047 0.00081
Cl29 -0.00040 0.00001 -0.00003
Cl30 0.00034 -0.00032 0.00004
Cl31 -0.00039 -0.00093 0.00017
Cl32 -0.00072 -0.00023 0.00017
Cl33 -0.00016 -0.00024 -0.00132
Cl34 0.00055 0.00049 0.00102
Cl35 0.00017 -0.00163 -0.00132
Cl36 -0.00091 -0.00064 -0.00018
Br1 0.00059 -0.00023 0.00053
Br2 -0.00035 0.00014 0.00107
Br3 -0.05334 0.07133 -0.11814
Br4 -0.00054 -0.00053 0.00004
Br5 0.00056 -0.00008 0.00180
Br6 -0.00048 -0.00130 -0.00157
Br7 0.00050 0.00042 0.00074
Br8 -0.00042 -0.00032 -0.00054

Br3 moved by 0.00103 0.00150 -0.01489
Na1 0.00027 -0.00014 -0.00068
Na2 -0.00045 0.00027 0.00024
Al1 0.00205 0.00083 0.00055
Al2 -0.00024 0.00205 -0.00058
Al3 0.00028 -0.00084 0.00304
Al4 0.00074 -0.00055 -0.00178
Al5 -0.00100 -0.00100 0.00297
Al6 0.00141 0.00275 0.00143
Ti1 -0.00022 -0.00034 0.00145
Ti2 -0.00036 0.00054 0.00105
Ti3 -0.04468 0.06072 -0.10507
Ti4 -0.00108 0.00173 0.00011
Ti5 0.00000 0.00037 0.00346
Ti6 -0.00059 -0.00131 -0.00159
Cl1 0.00037 -0.00052 0.00004
Cl2 0.00004 -0.00041 -0.00061
Cl3 0.00027 0.00063 0.00035
Cl4 -0.00035 0.00029 -0.00133
Cl5 -0.00197 0.00121 -0.00177
Cl6 0.00005 -0.00113 -0.00040
Cl7 -0.00774 -0.00735 -0.00916
Cl8 0.00027 0.00119 0.00151
Cl9 -0.00889 0.00891 0.00990
Cl10 0.00062 -0.00039 0.00051
Cl11 -0.00021 0.00031 -0.00070
Cl12 -0.00156 0.00052 -0.00171
Cl13 0.00024 -0.00041 -0.00008
Cl14 0.00529 0.00674 -0.00832
Cl15 0.00046 -0.00053 -0.00083
Cl16 0.00013 -0.00002 0.00043
Cl17 0.00332 -0.00308 -0.00109
Cl18 0.00081 0.00042 -0.00028
Cl19 0.00149 0.00053 -0.00049
Cl20 0.00067 -0.00046 0.00133
Cl21 0.00002 0.00013 -0.00110
Cl22 0.00015 -0.00033 0.00000
Cl23 -0.00005 -0.00207 -0.00221
Cl24 -0.00020 -0.00028 0.00192
Cl25 0.00036 -0.00064 0.00133
Cl26 -0.00099 0.00459 -0.00491
Cl27 0.00031 0.00103 0.00010
Cl28 -0.00083 0.00250 0.00148
Cl29 0.00085 -0.00013 -0.00006
Cl30 0.00021 0.00013 0.00034
Cl31 -0.00122 0.00017 -0.00221
Cl32 -0.00082 -0.00024 -0.00050
Cl33 -0.00032 -0.00005 -0.00086
Cl34 0.00077 0.00004 -0.00080
Cl35 -0.00046 -0.00045 -0.00073
Cl36 -0.00158 -0.00165 -0.00039
Br1 0.00065 0.00050 -0.00035
Br2 0.00031 -0.00049 -0.00027
Br3 0.05210 -0.07358 0.12036
Br4 -0.00099 -0.00003 -0.00102
Br5 0.00111 -0.00082 -0.00096
Br6 0.00055 0.00019 -0.00035
Br7 0.00080 0.00051 0.00037
Br8 -0.00012 -0.00056 -0.00120

Br4 moved by 0.01500 -0.00001 0.00001
Na1 -0.00114 -0.00009 0.00052
Na2 0.00019 0.00003 0.00014
Al1 0.00091 -0.00098 0.00077
Al2 -0.00070 0.00047 -0.00167
Al3 0.00037 0.00003 -0.00049
Al4 -0.00023 -0.00031 -0.00213
Al5 -0.00223 0.00001 0.00056
Al6 0.00078 0.00042 0.00058
Ti1 -0.00016 0.00088 0.00049
Ti2 0.03934 -0.03004 0.05297
Ti3 0.00099 0.00209 -0.00190
Ti4 -0.00094 0.00020 0.00084
Ti5 0.00027 0.00147 0.00092
Ti6 -0.00062 0.00058 -0.00108
Cl1 0.00037 0.00040 0.00034
Cl2 0.00002 0.00002 -0.00032
Cl3 0.00007 0.00000 0.00047
Cl4 0.00117 -0.00063 -0.00181
Cl5 -0.00034 0.00047 0.00047
Cl6 -0.00017 -0.00022 -0.00032
Cl7 -0.00171 -0.00208 -0.00222
Cl8 0.00002 0.00178 0.00146
Cl9 -0.00274 0.00301 0.00162
Cl10 0.00412 -0.00295 0.00521
Cl11 -0.00017 0.00006 -0.00058
Cl12 -0.00056 0.00128 -0.00212
Cl13 -0.00320 -0.00506 -0.00268
Cl14 0.00022 0.00046 -0.00111
Cl15 0.00113 -0.00073 -0.00148
Cl16 0.00350 0.00289 0.00125
Cl17 0.00148 -0.00266 -0.00148
Cl18 0.00138 0.00030 0.00017
Cl19 0.00198 -0.00047 0.00051
Cl20 0.00049 0.00012 0.00050
Cl21 0.00153 0.00179 -0.00045
Cl22 0.00036 0.00030 0.00012
Cl23 0.00039 -0.00055 -0.00009
Cl24 0.00000 -0.00024 0.00191
Cl25 0.00033 -0.00079 0.00137
Cl26 -0.00012 -0.00043 0.00068
Cl27 0.00053 0.00110 0.00089
Cl28 -0.00042 0.00161 0.00135
Cl29 0.00071 -0.00002 -0.00010
Cl30 0.00050 -0.00014 0.00059
Cl31 -0.00075 -0.00052 -0.00101
Cl32 -0.00099 -0.00095 -0.00020
Cl33 -0.00041 -0.00027 -0.00086
Cl34 0.00084 0.00010 -0.00009
Cl35 -0.00020 -0.00078 -0.00078
Cl36 -0.00103 -0.00092 -0.00025
Br1 0.00071 0.00001 0.00031
Br2 -0.00357 0.00396 0.00226
Br3 0.00118 -0.00298 0.00328
Br4 -0.04490 0.03024 -0.05629
Br5 0.00098 -0.00072 0.00007
Br6 0.00020 -0.00043 -0.00077
Br7 0.00055 0.00044 0.00053
Br8 -0.00026 -0.00058 -0.00102

Br4 moved by -0.01500 0.00001 -0.00001
Na1 -0.00147 -0.00050 0.00103
Na2 -0.00048 0.00067 0.00089
Al1 0.00090 -0.00130 0.00169
Al2 -0.00029 0.00232 -0.00047
Al3 -0.00143 0.00010 0.00023
Al4 0.00097 0.00101 -0.00005
Al5 -0.00004 -0.00102 0.00062
Al6 0.00145 -0.00008 -0.00011
Ti1 0.00069 -0.00016 0.00071
Ti2 -0.03906 0.03159 -0.05424
Ti3 0.00134 0.00242 -0.00090
Ti4 0.00015 0.00028 -0.00108
Ti5 0.00006 -0.00061 0.00021
Ti6 -0.00048 0.00037 0.00135
Cl1 0.00051 -0.00125 -0.00010
Cl2 -0.00028 0.00009 0.00033
Cl3 0.00028 0.00054 0.00027
Cl4 -0.00198 -0.00058 0.00015
Cl5 -0.00053 0.00082 -0.00004
Cl6 -0.00020 -0.00022 -0.00025
Cl7 -0.00212 -0.00260 -0.00271
Cl8 -0.00001 0.00189 0.00117
Cl9 -0.00258 0.00287 0.00149
Cl10 -0.00331 0.00227 -0.00426
Cl11 -0.00084 0.00020 -0.00066
Cl12 -0.00067 0.00143 -0.00241
Cl13 0.00360 0.00414 0.00269
Cl14 0.00026 0.00047 -0.00116
Cl15 -0.00057 0.00033 0.00101
Cl16 -0.00311 -0.00256 0.00023
Cl17 0.00153 -0.00265 -0.00180
Cl18 0.00079 0.00032 0.00005
Cl19 0.00092 0.00117 -0.00044
Cl20 0.00083 -0.00035 0.00105
Cl21 -0.00175 -0.00130 0.00041
Cl22 0.00039 0.00034 0.00013
Cl23 0.00036 -0.00022 0.00002
Cl24 -0.00009 -0.00025 0.00167
Cl25 0.00009 -0.00039 0.00034
Cl26 0.00006 -0.00019 0.00016
Cl27 -0.00013 0.00021 -0.00126
Cl28 -0.00018 0.00137 0.00094
Cl29 -0.00026 -0.00011 0.00002
Cl30 0.00006 -0.00005 -0.00021
Cl31 -0.00086 -0.00024 -0.00103
Cl32 -0.00055 0.00047 -0.00012
Cl33 -0.00006 -0.00001 -0.00133
Cl34 0.00049 0.00043 0.00031
Cl35 -0.00009 -0.00130 -0.00127
Cl36 -0.00145 -0.00136 -0.00031
Br1 0.00054 0.00027 -0.00012
Br2 0.00352 -0.00434 -0.00140
Br3 0.00106 -0.00274 0.00284
Br4 0.04306 -0.03134 0.05613
Br5 0.00069 -0.00019 0.00077
Br6 -0.00012 -0.00067 -0.00114
Br7 0.00075 0.00049 0.00059
Br8 -0.00028 -0.00030 -0.00072

Br4 moved by -0.00061 0.01499 0.00000
Na1 -0.00140 -0.00052 0.00102
Na2 -0.00053 0.00086 0.00102
Al1 0.00081 -0.00135 0.00173
Al2 0.00009 0.00315 -0.00069
Al3 -0.00100 0.00026 0.00069
Al4 0.00110 0.00128 0.00034
Al5 -0.00080 -0.00148 0.00072
Al6 0.00144 -0.00024 -0.00029
Ti1 0.00067 -0.00048 0.00077
Ti2 -0.03277 0.05461 -0.07088
Ti3 0.00137 0.00244 -0.00084
Ti4 -0.00001 0.00035 -0.00123
Ti5 -0.00005 -0.00125 0.00019
Ti6 -0.00042 0.00038 0.00171
Cl1 0.00091 0.00122 0.00130
Cl2 -0.00024 0.00016 0.00043
Cl3 0.00030 0.00069 0.00034
Cl4 -0.00039 -0.00101 -0.00073
Cl5 -0.00044 0.00089 -0.00010
Cl6 -0.00020 -0.00024 -0.00022
Cl7 -0.00214 -0.00262 -0.00275
Cl8 0.00001 0.00191 0.00118
Cl9 -0.00257 0.00286 0.00149
Cl10 -0.00593 -0.00152 0.00186
Cl11 -0.00086 0.00018 -0.00065
Cl12 -0.00067 0.00144 -0.00244
Cl13 -0.00070 0.00524 -0.00437
Cl14 0.00026 0.00048 -0.00116
Cl15 -0.00022 0.00023 0.00081
Cl16 0.00133 0.00042 0.00107
Cl17 0.00154 -0.00265 -0.00180
Cl18 0.00098 0.00052 0.00008
Cl19 0.00093 0.00299 -0.00161
Cl20 0.00094 -0.00041 0.00108
Cl21 0.00238 0.00186 -0.00041
Cl22 0.00039 0.00032 0.00014
Cl23 0.00037 -0.00015 0.00004
Cl24 -0.00012 -0.00039 0.00165
Cl25 0.00005 -0.00032 0.00017
Cl26 -0.00015 -0.00015 0.00003
Cl27 -0.00029 -0.00005 -0.00130
Cl28 -0.00014 0.00134 0.00089
Cl29 -0.00023 -0.00016 -0.00005
Cl30 -0.00001 -0.00004 -0.00035
Cl31 -0.00092 -0.00020 -0.00117
Cl32 -0.00046 0.00243 0.00063
Cl33 -0.00007 0.00003 -0.00139
Cl34 0.00064 0.00051 0.00030
Cl35 -0.00006 -0.00140 -0.00135
Cl36 -0.00148 -0.00135 -0.00028
Br1 0.00051 0.00032 -0.00021
Br2 0.00410 -0.00587 -0.00166
Br3 0.00105 -0.00273 0.00281
Br4 0.03217 -0.06215 0.07361
Br5 0.00061 -0.00004 0.00097
Br6 -0.00018 -0.00079 -0.00120
Br7 0.00085 0.00045 0.00058
Br8 -0.00030 -0.00028 -0.00064

Br4 moved by 0.00061 -0.01499 0.00000
Na1 -0.00122 -0.00007 0.00053
Na2 0.00022 -0.00017 0.00002
Al1 0.00100 -0.00093 0.00074
Al2 -0.00103 -0.00030 -0.00138
Al3 0.00000 -0.00015 -0.00101
Al4 -0.00036 -0.00059 -0.00250
Al5 -0.00145 0.00047 0.00046
Al6 0.00080 0.00059 0.00076
Ti1 -0.00013 0.00120 0.00043
Ti2 0.03177 -0.05329 0.06839
Ti3 0.00096 0.00207 -0.00196
Ti4 -0.00077 0.00013 0.00098
Ti5 0.00039 0.00214 0.00093
Ti6 -0.00067 0.00057 -0.00143
Cl1 -0.00002 -0.00200 -0.00104
Cl2 -0.00003 -0.00005 -0.00042
Cl3 0.00005 -0.00016 0.00039
Cl4 -0.00037 -0.00020 -0.00096
Cl5 -0.00043 0.00039 0.00054
Cl6 -0.00017 -0.00020 -0.00036
Cl7 -0.00169 -0.00206 -0.00218
Cl8 0.00000 0.00176 0.00144
Cl9 -0.00274 0.00302 0.00162
Cl10 0.00682 0.00074 -0.00071
Cl11 -0.00015 0.00009 -0.00060
Cl12 -0.00056 0.00126 -0.00210
Cl13 0.00105 -0.00602 0.00417
Cl14 0.00022 0.00046 -0.00111
Cl15 0.00074 -0.00061 -0.00124
Cl16 -0.00106 -0.00020 0.00039
Cl17 0.00146 -0.00267 -0.00149
Cl18 0.00116 0.00010 0.00014
Cl19 0.00199 -0.00239 0.00175
Cl20 0.00038 0.00018 0.00047
Cl21 -0.00262 -0.00136 0.00040
Cl22 0.00035 0.00033 0.00012
Cl23 0.00038 -0.00064 -0.00012
Cl24 0.00003 -0.00009 0.00192
Cl25 0.00037 -0.00086 0.00154
Cl26 0.00009 -0.00048 0.00082
Cl27 0.00069 0.00136 0.00092
Cl28 -0.00045 0.00165 0.00140
Cl29 0.00067 0.00004 -0.00003
Cl30 0.00056 -0.00014 0.00072
Cl31 -0.00068 -0.00057 -0.00086
Cl32 -0.00109 -0.00302 -0.00101
Cl33 -0.00040 -0.00031 -0.00079
Cl34 0.00068 0.00001 -0.00008
Cl35 -0.00023 -0.00067 -0.00070
Cl36 -0.00102 -0.00094 -0.00029
Br1 0.00074 -0.00005 0.00040
Br2 -0.00409 0.00549 0.00251
Br3 0.00119 -0.00300 0.00332
Br4 -0.03283 0.06144 -0.07256
Br5 0.00106 -0.00087 -0.00014
Br6 0.00025 -0.00032 -0.00071
Br7 0.00044 0.00048 0.00054
Br8 -0.00023 -0.00060 -0.00110

Br4 moved by -0.00103 -0.00150 0.01489
Na1 -0.00105 0.00011 0.00020
Na2 0.00036 -0.00031 -0.00077
Al1 0.00100 -0.00083 0.00006
Al2 -0.00214 -0.00060 -0.00168
Al3 0.00035 0.00095 -0.00128
Al4 -0.00047 -0.00066 -0.00330
Al5 -0.00265 0.00147 0.00034
Al6 0.00056 0.00060 0.00080
Ti1 -0.00038 0.00189 0.00043
Ti2 0.05025 -0.06593 0.12839
Ti3 0.00079 0.00188 -0.00260
Ti4 -0.00123 -0.00006 0.00156
Ti5 0.00028 0.00259 0.00162
Ti6 -0.00101 0.00108 -0.00317
Cl1 0.00122 0.00209 0.00109
Cl2 0.00011 -0.00009 -0.00055
Cl3 -0.00004 -0.00052 0.00040
Cl4 -0.00300 -0.00021 0.00044
Cl5 -0.00034 0.00015 0.00088
Cl6 -0.00016 -0.00018 -0.00027
Cl7 -0.00148 -0.00183 -0.00196
Cl8 0.00005 0.00177 0.00167
Cl9 -0.00283 0.00310 0.00171
Cl10 0.01149 0.00157 -0.00229
Cl11 0.00006 0.00003 -0.00057
Cl12 -0.00049 0.00118 -0.00189
Cl13 -0.00367 -0.01032 -0.00143
Cl14 0.00017 0.00044 -0.00106
Cl15 0.00035 -0.00048 -0.00119
Cl16 0.00114 0.00122 0.00017
Cl17 0.00141 -0.00260 -0.00125
Cl18 0.00135 -0.00009 0.00014
Cl19 0.00237 -0.00224 0.00150
Cl20 0.00029 0.00025 0.00042
Cl21 -0.00189 -0.00097 -0.00025
Cl22 0.00041 0.00049 0.00008
Cl23 0.00042 -0.00068 -0.00013
Cl24 -0.00004 -0.00028 0.00218
Cl25 0.00056 -0.00116 0.00222
Cl26 0.00021 -0.00071 0.00117
Cl27 0.00110 0.00143 0.00459
Cl28 -0.00052 0.00171 0.00177
Cl29 0.00100 0.00005 -0.00010
Cl30 0.00073 -0.00024 0.00111
Cl31 -0.00079 -0.00057 -0.00116
Cl32 -0.00124 -0.00101 0.00021
Cl33 -0.00042 -0.00048 -0.00047
Cl34 0.00091 -0.00031 -0.00033
Cl35 -0.00029 -0.00060 -0.00047
Cl36 -0.00071 -0.00078 -0.00027
Br1 0.00081 -0.00017 0.00058
Br2 -0.00131 0.00183 0.01106
Br3 0.00127 -0.00313 0.00359
Br4 -0.05472 0.07193 -0.14038
Br5 0.00117 -0.00105 -0.00040
Br6 0.00039 -0.00038 -0.00048
Br7 0.00054 0.00043 0.00053
Br8 -0.00023 -0.00077 -0.00130

Br4 moved by 0.00103 0.00150 -0.01489
Na1 -0.00157 -0.00070 0.00135
Na2 -0.00065 0.00099 0.00179
Al1 0.00080 -0.00145 0.00240
Al2 0.00112 0.00341 -0.00041
Al3 -0.00133 -0.00077 0.00099
Al4 0.00121 0.00135 0.00114
Al5 0.00039 -0.00247 0.00085
Al6 0.00168 -0.00026 -0.00033
Ti1 0.00092 -0.00117 0.00077
Ti2 -0.05398 0.07129 -0.13484
Ti3 0.00154 0.00263 -0.00022
Ti4 0.00047 0.00051 -0.00188
Ti5 0.00002 -0.00179 -0.00049
Ti6 -0.00007 -0.00013 0.00345
Cl1 -0.00032 -0.00290 -0.00085
Cl2 -0.00038 0.00020 0.00056
Cl3 0.00039 0.00105 0.00034
Cl4 0.00217 -0.00101 -0.00210
Cl5 -0.00053 0.00113 -0.00044
Cl6 -0.00021 -0.00025 -0.00030
Cl7 -0.00235 -0.00284 -0.00297
Cl8 -0.00004 0.00190 0.00095
Cl9 -0.00248 0.00278 0.00141
Cl10 -0.01071 -0.00243 0.00352
Cl11 -0.00108 0.00023 -0.00067
Cl12 -0.00073 0.00152 -0.00264
Cl13 0.00416 0.00950 0.00147
Cl14 0.00031 0.00049 -0.00121
Cl15 0.00015 0.00012 0.00082
Cl16 -0.00090 -0.00103 0.00126
Cl17 0.00160 -0.00271 -0.00203
Cl18 0.00079 0.00071 0.00007
Cl19 0.00055 0.00287 -0.00140
Cl20 0.00104 -0.00049 0.00115
Cl21 0.00172 0.00149 0.00018
Cl22 0.00034 0.00017 0.00018
Cl23 0.00033 -0.00010 0.00005
Cl24 -0.00005 -0.00020 0.00139
Cl25 -0.00014 -0.00002 -0.00051
Cl26 -0.00027 0.00008 -0.00032
Cl27 -0.00068 -0.00012 -0.00476
Cl28 -0.00008 0.00127 0.00051
Cl29 -0.00058 -0.00018 0.00002
Cl30 -0.00017 0.00006 -0.00073
Cl31 -0.00083 -0.00018 -0.00090
Cl32 -0.00029 0.00059 -0.00054
Cl33 -0.00006 0.00021 -0.00171
Cl34 0.00041 0.00083 0.00054
Cl35 0.00000 -0.00147 -0.00157
Cl36 -0.00178 -0.00151 -0.00030
Br1 0.00043 0.00044 -0.00039
Br2 0.00126 -0.00218 -0.01052
Br3 0.00097 -0.00259 0.00255
Br4 0.05688 -0.07671 0.14525
Br5 0.00050 0.00015 0.00125
Br6 -0.00031 -0.00071 -0.00143
Br7 0.00077 0.00050 0.00059
Br8 -0.00031 -0.00011 -0.00044

Br5 moved by 0.01500 -0.00001 0.00001
Na1 -0.00135 -0.00026 0.00113
Na2 -0.00017 0.00028 0.00074
Al1 0.00091 -0.00114 0.00187
Al2 -0.00030 0.00107 -0.00102
Al3 -0.00056 0.00041 0.00043
Al4 0.00032 0.00040 -0.00066
Al5 -0.00076 -0.00025 0.00116
Al6 0.00093 -0.00037 0.00075
Ti1 0.00066 0.00004 0.00103
Ti2 -0.00002 0.00132 -0.00061
Ti3 0.00261 0.00099 -0.00082
Ti4 -0.00077 -0.00064 -0.00080
Ti5 0.03490 -0.02696 -0.04803
Ti6 0.00006 0.00125 0.00072
Cl1 0.00034 -0.00028 0.00005
Cl2 -0.00003 0.00020 -0.00010
Cl3 0.00011 0.00015 0.00039
Cl4 -0.00041 -0.00078 -0.00095
Cl5 -0.00044 0.00075 -0.00004
Cl6 -0.00024 -0.00005 -0.00057
Cl7 -0.00204 -0.00240 -0.00233
Cl8 -0.00009 0.00176 0.00102
Cl9 -0.00304 0.00345 0.00131
Cl10 0.00041 -0.00042 0.00061
Cl11 0.00053 0.00077 -0.00065
Cl12 -0.00067 0.00142 -0.00244
Cl13 0.00002 -0.00097 0.00002
Cl14 0.00233 -0.00027 0.00043
Cl15 0.00005 -0.00002 0.00033
Cl16 0.00010 0.00017 0.00081
Cl17 0.00157 -0.00271 -0.00182
Cl18 0.00103 0.00020 0.00002
Cl19 0.00136 0.00028 -0.00015
Cl20 0.00064 -0.00014 0.00075
Cl21 0.00002 0.00002 -0.00036
Cl22 0.00244 0.00273 0.00020
Cl23 0.00043 -0.00017 -0.00029
Cl24 -0.00003 -0.00015 0.00162
Cl25 0.00011 -0.00043 0.00045
Cl26 -0.00006 -0.00032 0.00018
Cl27 0.00017 0.00060 -0.00033
Cl28 -0.00010 0.00122 0.00104
Cl29 0.00070 -0.00004 0.00001
Cl30 0.00025 -0.00007 0.00005
Cl31 -0.00421 0.00384 -0.00273
Cl32 -0.00385 -0.00410 0.00263
Cl33 -0.00046 -0.00027 -0.00090
Cl34 0.00050 0.00009 -0.00015
Cl35 -0.00009 -0.00108 -0.00115
Cl36 -0.00118 -0.00101 -0.00029
Br1 0.00155 -0.00016 -0.00023
Br2 0.00001 -0.00027 0.00043
Br3 0.00094 -0.00269 0.00279
Br4 -0.00062 -0.00050 -0.00016
Br5 -0.04077 0.03023 0.05014
Br6 -0.00060 -0.00086 -0.00117
Br7 0.00457 -0.00233 -0.00426
Br8 0.00232 -0.00155 -0.00019

Br5 moved by -0.01500 0.00001 -0.00001
Na1 -0.00127 -0.00033 0.00042
Na2 -0.00013 0.00041 0.00029
Al1 0.00089 -0.00114 0.00060
Al2 -0.00070 0.00175 -0.00110
Al3 -0.00043 -0.00026 -0.00073
Al4 0.00044 0.00032 -0.00150
Al5 -0.00147 -0.00076 0.00002
Al6 0.00130 0.00070 -0.00028
Ti1 -0.00016 0.00067 0.00019
Ti2 -0.00009 -0.00022 0.00012
Ti3 -0.00024 0.00353 -0.00204
Ti4 -0.00001 0.00109 0.00054
Ti5 -0.03414 0.02812 0.04968
Ti6 -0.00114 -0.00029 -0.00044
Cl1 0.00055 -0.00057 0.00019
Cl2 -0.00024 -0.00009 0.00011
Cl3 0.00023 0.00038 0.00035
Cl4 -0.00036 -0.00045 -0.00073
Cl5 -0.00043 0.00054 0.00047
Cl6 -0.00013 -0.00038 -0.00001
Cl7 -0.00179 -0.00230 -0.00259
Cl8 0.00010 0.00191 0.00160
Cl9 -0.00229 0.00245 0.00182
Cl10 0.00049 -0.00036 0.00051
Cl11 -0.00154 -0.00053 -0.00059
Cl12 -0.00055 0.00129 -0.00209
Cl13 0.00039 0.00007 -0.00005
Cl14 -0.00194 0.00123 -0.00273
Cl15 0.00046 -0.00036 -0.00073
Cl16 0.00016 0.00005 0.00066
Cl17 0.00144 -0.00260 -0.00146
Cl18 0.00110 0.00042 0.00019
Cl19 0.00153 0.00042 0.00022
Cl20 0.00068 -0.00009 0.00080
Cl21 -0.00020 0.00052 0.00033
Cl22 -0.00161 -0.00199 0.00005
Cl23 0.00032 -0.00060 0.00021
Cl24 -0.00006 -0.00034 0.00196
Cl25 0.00031 -0.00075 0.00125
Cl26 0.00000 -0.00031 0.00067
Cl27 0.00022 0.00070 -0.00005
Cl28 -0.00049 0.00176 0.00124
Cl29 -0.00025 -0.00009 -0.00010
Cl30 0.00030 -0.00012 0.00032
Cl31 0.00259 -0.00462 0.00065
Cl32 0.00230 0.00359 -0.00300
Cl33 -0.00001 -0.00001 -0.00128
Cl34 0.00081 0.00044 0.00037
Cl35 -0.00020 -0.00100 -0.00090
Cl36 -0.00131 -0.00127 -0.00028
Br1 -0.00026 0.00041 0.00039
Br2 -0.00006 -0.00008 0.00038
Br3 0.00130 -0.00303 0.00334
Br4 -0.00091 -0.00007 -0.00082
Br5 0.04198 -0.03150 -0.04990
Br6 0.00067 -0.00023 -0.00074
Br7 -0.00337 0.00335 0.00555
Br8 -0.00276 0.00062 -0.00150

Br5 moved by -0.00061 0.01499 0.00000
Na1 -0.00123 -0.00031 0.00031
Na2 -0.00014 0.00039 0.00025
Al1 0.00082 -0.00097 0.00033
Al2 -0.00075 0.00183 -0.00105
Al3 -0.00049 -0.00045 -0.00090
Al4 0.00043 0.00024 -0.00162
Al5 -0.00160 -0.00088 -0.00034
Al6 0.00131 0.00095 -0.00027
Ti1 -0.00028 0.00017 0.00123
Ti2 -0.00031 -0.00121 0.00014
Ti3 0.00015 0.00485 -0.00196
Ti4 -0.00002 0.00064 0.00067
Ti5 -0.02928 0.05302 0.06837
Ti6 -0.00101 -0.00010 -0.00026
Cl1 0.00057 -0.00060 0.00022
Cl2 -0.00027 -0.00023 0.00010
Cl3 0.00036 0.00069 0.00034
Cl4 -0.00033 -0.00037 -0.00072
Cl5 -0.00043 0.00046 0.00062
Cl6 -0.00012 -0.00042 0.00002
Cl7 -0.00231 -0.00038 -0.00413
Cl8 0.00014 0.00191 0.00170
Cl9 -0.00206 0.00220 0.00160
Cl10 0.00066 -0.00037 0.00051
Cl11 0.00059 0.00045 -0.00066
Cl12 -0.00051 0.00119 -0.00194
Cl13 0.00059 0.00247 -0.00089
Cl14 -0.00054 0.00033 -0.00149
Cl15 0.00047 -0.00024 -0.00052
Cl16 0.00017 0.00004 0.00062
Cl17 0.00145 -0.00264 -0.00141
Cl18 0.00113 0.00048 0.00024
Cl19 0.00158 0.00042 0.00032
Cl20 0.00057 0.00002 0.00053
Cl21 -0.00020 0.00059 0.00041
Cl22 0.00142 0.00072 -0.00005
Cl23 0.00028 -0.00069 0.00025
Cl24 -0.00006 -0.00035 0.00198
Cl25 0.00029 -0.00078 0.00126
Cl26 0.00001 -0.00031 0.00074
Cl27 0.00024 0.00073 -0.00001
Cl28 -0.00052 0.00180 0.00126
Cl29 -0.00012 -0.00006 -0.00011
Cl30 0.00031 -0.00010 0.00036
Cl31 0.00370 -0.00677 0.00124
Cl32 -0.00165 0.00551 0.00426
Cl33 0.00000 -0.00002 -0.00134
Cl34 0.00081 0.00047 0.00045
Cl35 -0.00019 -0.00095 -0.00087
Cl36 -0.00130 -0.00131 -0.00031
Br1 -0.00005 0.00051 -0.00003
Br2 -0.00015 0.00000 0.00059
Br3 0.00125 -0.00318 0.00343
Br4 -0.00103 0.00013 -0.00109
Br5 0.03374 -0.06122 -0.07105
Br6 0.00056 0.00218 0.00089
Br7 -0.00507 -0.00026 -0.00055
Br8 -0.00152 -0.00026 -0.00178

Br5 moved by 0.00061 -0.01499 0.00000
Na1 -0.00139 -0.00028 0.00124
Na2 -0.00016 0.00030 0.00077
Al1 0.00098 -0.00131 0.00213
Al2 -0.00025 0.00098 -0.00107
Al3 -0.00050 0.00061 0.00060
Al4 0.00032 0.00047 -0.00054
Al5 -0.00064 -0.00013 0.00153
Al6 0.00092 -0.00063 0.00074
Ti1 0.00082 0.00056 -0.00003
Ti2 0.00021 0.00235 -0.00062
Ti3 0.00215 -0.00036 -0.00093
Ti4 -0.00075 -0.00012 -0.00093
Ti5 0.02882 -0.05199 -0.06535
Ti6 -0.00006 0.00107 0.00055
Cl1 0.00032 -0.00025 0.00002
Cl2 0.00001 0.00034 -0.00009
Cl3 -0.00002 -0.00017 0.00040
Cl4 -0.00043 -0.00086 -0.00097
Cl5 -0.00044 0.00082 -0.00019
Cl6 -0.00025 -0.00001 -0.00059
Cl7 -0.00152 -0.00421 -0.00082
Cl8 -0.00013 0.00177 0.00092
Cl9 -0.00326 0.00370 0.00154
Cl10 0.00023 -0.00040 0.00061
Cl11 -0.00163 -0.00020 -0.00059
Cl12 -0.00072 0.00152 -0.00259
Cl13 -0.00019 -0.00350 0.00092
Cl14 0.00103 0.00060 -0.00077
Cl15 0.00005 -0.00015 0.00010
Cl16 0.00009 0.00018 0.00085
Cl17 0.00156 -0.00268 -0.00187
Cl18 0.00099 0.00013 -0.00002
Cl19 0.00132 0.00029 -0.00026
Cl20 0.00076 -0.00026 0.00103
Cl21 0.00003 -0.00006 -0.00044
Cl22 -0.00065 -0.00009 0.00030
Cl23 0.00047 -0.00009 -0.00032
Cl24 -0.00002 -0.00014 0.00160
Cl25 0.00013 -0.00040 0.00043
Cl26 -0.00007 -0.00032 0.00011
Cl27 0.00015 0.00056 -0.00037
Cl28 -0.00007 0.00117 0.00102
Cl29 0.00056 -0.00007 0.00003
Cl30 0.00024 -0.00009 0.00001
Cl31 -0.00526 0.00597 -0.00330
Cl32 0.00005 -0.00586 -0.00442
Cl33 -0.00048 -0.00026 -0.00084
Cl34 0.00051 0.00006 -0.00023
Cl35 -0.00010 -0.00113 -0.00118
Cl36 -0.00118 -0.00097 -0.00026
Br1 0.00131 -0.00024 0.00021
Br2 0.00011 -0.00036 0.00021
Br3 0.00099 -0.00255 0.00271
Br4 -0.00049 -0.00070 0.00011
Br5 -0.03132 0.06018 0.06996
Br6 -0.00050 -0.00338 -0.00288
Br7 0.00639 0.00118 0.00164
Br8 0.00100 -0.00061 0.00007

Br5 moved by -0.00103 -0.00150 0.01489
Na1 -0.00109 -0.00035 -0.00034
Na2 -0.00011 0.00046 -0.00007
Al1 0.00080 -0.00099 -0.00074
Al2 -0.00099 0.00218 -0.00134
Al3 -0.00049 -0.00066 -0.00166
Al4 0.00055 0.00017 -0.00218
Al5 -0.00201 -0.00122 -0.00129
Al6 0.00157 0.00136 -0.00123
Ti1 0.00054 0.00008 0.00270
Ti2 -0.00010 -0.00114 0.00081
Ti3 -0.00135 0.00624 -0.00726
Ti4 -0.00003 0.00128 0.00165
Ti5 -0.04814 0.06188 0.12661
Ti6 -0.00176 -0.00078 -0.00076
Cl1 0.00067 -0.00071 0.00032
Cl2 -0.00040 -0.00029 0.00038
Cl3 0.00025 0.00073 0.00031
Cl4 -0.00031 -0.00027 -0.00057
Cl5 -0.00045 0.00028 0.00108
Cl6 -0.00004 -0.00060 0.00048
Cl7 -0.00169 -0.00604 -0.00086
Cl8 0.00032 0.00205 0.00223
Cl9 -0.00264 0.00245 0.00571
Cl10 0.00047 -0.00032 0.00048
Cl11 -0.00034 -0.00016 -0.00073
Cl12 -0.00035 0.00106 -0.00163
Cl13 0.00055 -0.00033 0.00050
Cl14 0.00367 -0.00074 0.00100
Cl15 0.00078 -0.00045 -0.00116
Cl16 0.00019 0.00000 0.00061
Cl17 0.00132 -0.00253 -0.00111
Cl18 0.00121 0.00061 0.00036
Cl19 0.00169 0.00055 0.00056
Cl20 0.00053 0.00009 0.00041
Cl21 -0.00030 0.00081 0.00078
Cl22 -0.00028 -0.00107 -0.00024
Cl23 0.00015 -0.00081 0.00056
Cl24 -0.00010 -0.00049 0.00225
Cl25 0.00040 -0.00095 0.00169
Cl26 0.00008 -0.00039 0.00113
Cl27 0.00027 0.00080 0.00019
Cl28 -0.00060 0.00192 0.00129
Cl29 -0.00033 -0.00001 -0.00021
Cl30 0.00033 -0.00013 0.00053
Cl31 0.00085 -0.00232 0.00931
Cl32 0.00398 0.00961 -0.00313
Cl33 0.00025 0.00011 -0.00155
Cl34 0.00090 0.00068 0.00079
Cl35 -0.00027 -0.00087 -0.00070
Cl36 -0.00138 -0.00142 -0.00028
Br1 -0.00069 0.00094 -0.00042
Br2 0.00001 -0.00003 0.00021
Br3 0.00157 -0.00362 0.00437
Br4 -0.00110 0.00024 -0.00126
Br5 0.05171 -0.06671 -0.13671
Br6 0.00096 0.00169 0.00036
Br7 -0.00961 -0.00030 -0.00112
Br8 0.00040 -0.00157 -0.00123

Br5 moved by 0.00103 0.00150 -0.01489
Na1 -0.00153 -0.00025 0.00190
Na2 -0.00019 0.00024 0.00110
Al1 0.00100 -0.00129 0.00322
Al2 -0.00001 0.00063 -0.00077
Al3 -0.00050 0.00081 0.00136
Al4 0.00020 0.00055 0.00002
Al5 -0.00023 0.00020 0.00249
Al6 0.00066 -0.00101 0.00172
Ti1 -0.00002 0.00063 -0.00160
Ti2 -0.00003 0.00217 -0.00131
Ti3 0.00375 -0.00183 0.00457
Ti4 -0.00074 -0.00080 -0.00192
Ti5 0.04566 -0.05702 -0.12009
Ti6 0.00068 0.00174 0.00103
Cl1 0.00023 -0.00014 -0.00008
Cl2 0.00014 0.00040 -0.00038
Cl3 0.00009 -0.00019 0.00043
Cl4 -0.00045 -0.00096 -0.00111
Cl5 -0.00042 0.00101 -0.00065
Cl6 -0.00033 0.00017 -0.00106
Cl7 -0.00214 0.00146 -0.00409
Cl8 -0.00030 0.00163 0.00039
Cl9 -0.00267 0.00345 -0.00279
Cl10 0.00044 -0.00046 0.00064
Cl11 -0.00064 0.00043 -0.00051
Cl12 -0.00087 0.00164 -0.00291
Cl13 -0.00011 -0.00054 -0.00052
Cl14 -0.00329 0.00169 -0.00328
Cl15 -0.00027 0.00007 0.00075
Cl16 0.00008 0.00022 0.00085
Cl17 0.00169 -0.00278 -0.00218
Cl18 0.00092 0.00001 -0.00015
Cl19 0.00121 0.00016 -0.00050
Cl20 0.00079 -0.00033 0.00114
Cl21 0.00013 -0.00027 -0.00081
Cl22 0.00101 0.00170 0.00049
Cl23 0.00060 0.00003 -0.00064
Cl24 0.00001 0.00000 0.00132
Cl25 0.00002 -0.00023 0.00001
Cl26 -0.00014 -0.00024 -0.00029
Cl27 0.00012 0.00049 -0.00057
Cl28 0.00000 0.00106 0.00100
Cl29 0.00076 -0.00012 0.00013
Cl30 0.00022 -0.00006 -0.00016
Cl31 -0.00248 0.00159 -0.01110
Cl32 -0.00543 -0.01002 0.00270
Cl33 -0.00074 -0.00040 -0.00062
Cl34 0.00042 -0.00015 -0.00057
Cl35 -0.00002 -0.00121 -0.00135
Cl36 -0.00111 -0.00087 -0.00029
Br1 0.00198 -0.00070 0.00063
Br2 -0.00006 -0.00031 0.00062
Br3 0.00065 -0.00209 0.00174
Br4 -0.00043 -0.00079 0.00026
Br5 -0.04723 0.06175 0.13224
Br6 -0.00089 -0.00282 -0.00228
Br7 0.01083 0.00119 0.00217
Br8 -0.00097 0.00072 -0.00047

Br6 moved by 0.01500 -0.00001 0.00001
Na1 -0.00129 -0.00055 0.00065
Na2 0.00060 0.00086 -0.00004
Al1 0.00107 -0.00180 0.00110
Al2 -0.00077 0.00165 -0.00160
Al3 -0.00065 -0.00004 -0.00103
Al4 -0.00060 0.00207 -0.00081
Al5 -0.00121 -0.00079 0.00023
Al6 0.00103 0.00022 -0.00039
Ti1 0.00065 0.00088 0.00078
Ti2 0.00067 0.00213 -0.00071
Ti3 0.00178 0.00066 -0.00114
Ti4 -0.00066 -0.00051 0.00061
Ti5 0.00080 -0.00027 -0.00070
Ti6 0.06240 0.06370 0.04789
Cl1 0.00054 -0.00049 0.00018
Cl2 -0.00018 0.00009 0.00024
Cl3 0.00054 0.00011 0.00026
Cl4 -0.00035 -0.00052 -0.00053
Cl5 -0.00044 0.00067 0.00030
Cl6 -0.00008 -0.00046 0.00009
Cl7 -0.00175 -0.00200 -0.00230
Cl8 0.00006 0.00203 0.00141
Cl9 -0.00318 0.00365 0.00177
Cl10 -0.00008 -0.00047 0.00057
Cl11 0.00096 -0.00038 -0.00209
Cl12 -0.00067 0.00153 -0.00233
Cl13 -0.00010 -0.00164 0.00038
Cl14 0.00031 0.00070 -0.00128
Cl15 0.00035 -0.00027 -0.00039
Cl16 0.00016 0.00010 0.00091
Cl17 0.00133 -0.00224 -0.00149
Cl18 0.00120 0.00044 0.00019
Cl19 0.00144 0.00039 0.00014
Cl20 0.00057 0.00022 0.00030
Cl21 -0.00015 0.00038 0.00030
Cl22 0.00050 0.00075 0.00011
Cl23 0.00038 -0.00041 0.00009
Cl24 0.00014 -0.00048 0.00196
Cl25 0.00225 -0.00175 0.00695
Cl26 0.00002 -0.00025 0.00083
Cl27 0.00005 0.00029 -0.00010
Cl28 -0.00992 0.00364 0.00008
Cl29 0.00035 0.00004 -0.00011
Cl30 0.00060 -0.00059 0.00047
Cl31 -0.00065 -0.00056 -0.00065
Cl32 -0.00066 0.00020 -0.00012
Cl33 0.00498 0.00415 -0.00146
Cl34 0.00065 0.00038 0.00029
Cl35 0.00101 -0.00108 -0.00328
Cl36 -0.00120 -0.00118 -0.00020
Br1 0.00291 0.00122 0.00042
Br2 -0.00012 -0.00046 0.00050
Br3 0.00087 -0.00251 0.00256
Br4 -0.00060 -0.00049 -0.00015
Br5 0.00019 0.00006 0.00136
Br6 -0.06586 -0.07110 -0.05084
Br7 0.00021 0.00048 0.00053
Br8 -0.00033 -0.00041 -0.00081

Br6 moved by -0.01500 0.00001 -0.00001
Na1 -0.00133 -0.00004 0.00090
Na2 -0.00090 -0.00016 0.00106
Al1 0.00074 -0.00048 0.00136
Al2 -0.00023 0.00117 -0.00052
Al3 -0.00035 0.00019 0.00072
Al4 0.00135 -0.00135 -0.00134
Al5 -0.00102 -0.00023 0.00095
Al6 0.00120 0.00012 0.00086
Ti1 -0.00017 -0.00017 0.00042
Ti2 -0.00077 -0.00102 0.00024
Ti3 0.00056 0.00385 -0.00166
Ti4 -0.00011 0.00098 -0.00088
Ti5 -0.00047 0.00112 0.00181
Ti6 -0.06397 -0.06481 -0.04911
Cl1 0.00035 -0.00036 0.00006
Cl2 -0.00009 0.00002 -0.00023
Cl3 -0.00017 0.00044 0.00048
Cl4 -0.00041 -0.00071 -0.00115
Cl5 -0.00043 0.00061 0.00013
Cl6 -0.00028 0.00003 -0.00066
Cl7 -0.00208 -0.00268 -0.00263
Cl8 -0.00004 0.00165 0.00121
Cl9 -0.00213 0.00222 0.00135
Cl10 0.00096 -0.00031 0.00054
Cl11 -0.00196 0.00067 0.00090
Cl12 -0.00055 0.00118 -0.00220
Cl13 0.00050 0.00072 -0.00041
Cl14 0.00016 0.00023 -0.00098
Cl15 0.00017 -0.00011 -0.00002
Cl16 0.00010 0.00012 0.00056
Cl17 0.00168 -0.00307 -0.00179
Cl18 0.00093 0.00018 0.00002
Cl19 0.00145 0.00031 -0.00007
Cl20 0.00075 -0.00045 0.00126
Cl21 -0.00002 0.00016 -0.00033
Cl22 0.00025 -0.00010 0.00014
Cl23 0.00037 -0.00037 -0.00016
Cl24 -0.00022 -0.00001 0.00162
Cl25 -0.00183 0.00055 -0.00526
Cl26 -0.00008 -0.00038 0.00002
Cl27 0.00034 0.00100 -0.00028
Cl28 0.00940 -0.00066 0.00224
Cl29 0.00008 -0.00016 0.00002
Cl30 -0.00004 0.00040 -0.00010
Cl31 -0.00096 -0.00021 -0.00139
Cl32 -0.00089 -0.00067 -0.00021
Cl33 -0.00552 -0.00453 -0.00080
Cl34 0.00067 0.00015 -0.00006
Cl35 -0.00129 -0.00099 0.00120
Cl36 -0.00129 -0.00111 -0.00037
Br1 -0.00156 -0.00090 -0.00021
Br2 0.00008 0.00012 0.00030
Br3 0.00136 -0.00321 0.00356
Br4 -0.00092 -0.00007 -0.00083
Br5 0.00146 -0.00096 -0.00051
Br6 0.06632 0.07212 0.05047
Br7 0.00109 0.00045 0.00058
Br8 -0.00021 -0.00047 -0.00092

Br6 moved by -0.00061 0.01499 0.00000
Na1 -0.00129 -0.00067 0.00058
Na2 0.00072 0.00101 -0.00018
Al1 0.00123 -0.00212 0.00114
Al2 -0.00069 0.00173 -0.00177
Al3 -0.00074 0.00004 -0.00121
Al4 -0.00024 0.00258 -0.00085
Al5 -0.00115 -0.00092 0.00013
Al6 0.00098 0.00014 -0.00057
Ti1 0.00059 0.00093 -0.00025
Ti2 0.00042 0.00414 -0.00004
Ti3 0.00175 -0.00004 -0.00116
Ti4 -0.00083 -0.00082 0.00076
Ti5 0.00061 -0.00032 -0.00049
Ti6 0.05980 0.09999 0.06445
Cl1 0.00051 -0.00052 0.00021
Cl2 -0.00017 0.00011 0.00032
Cl3 0.00044 -0.00028 0.00034
Cl4 -0.00032 -0.00054 -0.00050
Cl5 -0.00046 0.00071 0.00030
Cl6 -0.00004 -0.00056 0.00026
Cl7 -0.00160 -0.00183 -0.00214
Cl8 0.00004 0.00208 0.00143
Cl9 -0.00337 0.00464 0.00159
Cl10 0.00010 -0.00046 0.00055
Cl11 -0.00202 0.00007 -0.00018
Cl12 -0.00076 0.00165 -0.00242
Cl13 -0.00041 -0.00238 0.00056
Cl14 0.00066 0.00058 -0.00142
Cl15 0.00035 -0.00030 -0.00041
Cl16 0.00013 0.00008 0.00099
Cl17 0.00126 -0.00210 -0.00147
Cl18 0.00125 0.00048 0.00022
Cl19 0.00140 0.00042 0.00015
Cl20 0.00058 0.00024 0.00020
Cl21 -0.00015 0.00040 0.00037
Cl22 0.00056 0.00096 0.00011
Cl23 0.00039 -0.00036 0.00012
Cl24 0.00014 -0.00054 0.00199
Cl25 0.00082 -0.00882 0.00716
Cl26 0.00008 -0.00032 0.00097
Cl27 -0.00006 0.00015 -0.00011
Cl28 -0.00248 0.00925 0.00486
Cl29 0.00047 0.00007 -0.00012
Cl30 0.00073 -0.00070 0.00027
Cl31 -0.00065 -0.00054 -0.00068
Cl32 -0.00061 0.00036 -0.00013
Cl33 0.00652 0.00279 -0.00599
Cl34 0.00062 0.00044 0.00035
Cl35 0.00071 -0.00193 -0.00266
Cl36 -0.00119 -0.00119 -0.00016
Br1 0.00227 0.00065 0.00054
Br2 -0.00002 0.00135 -0.00255
Br3 0.00077 -0.00234 0.00236
Br4 -0.00065 -0.00050 -0.00036
Br5 0.00054 0.00235 0.00296
Br6 -0.06723 -0.10968 -0.06875
Br7 0.00030 0.00045 0.00050
Br8 -0.00054 -0.00008 -0.00028

Br6 moved by 0.00061 -0.01499 0.00000
Na1 -0.00133 0.00008 0.00097
Na2 -0.00103 -0.00031 0.00121
Al1 0.00057 -0.00017 0.00133
Al2 -0.00031 0.00109 -0.00035
Al3 -0.00025 0.00011 0.00091
Al4 0.00100 -0.00185 -0.00133
Al5 -0.00109 -0.00010 0.00105
Al6 0.00126 0.00020 0.00104
Ti1 -0.00006 -0.00016 0.00143
Ti2 -0.00055 -0.00302 -0.00038
Ti3 0.00059 0.00452 -0.00166
Ti4 0.00006 0.00127 -0.00102
Ti5 -0.00027 0.00116 0.00160
Ti6 -0.06413 -0.10201 -0.06744
Cl1 0.00038 -0.00033 0.00003
Cl2 -0.00010 0.00000 -0.00031
Cl3 -0.00010 0.00078 0.00040
Cl4 -0.00044 -0.00069 -0.00118
Cl5 -0.00041 0.00058 0.00013
Cl6 -0.00033 0.00013 -0.00083
Cl7 -0.00222 -0.00284 -0.00278
Cl8 -0.00003 0.00159 0.00120
Cl9 -0.00196 0.00131 0.00151
Cl10 0.00080 -0.00032 0.00056
Cl11 0.00101 0.00019 -0.00107
Cl12 -0.00047 0.00106 -0.00212
Cl13 0.00082 0.00145 -0.00060
Cl14 -0.00018 0.00035 -0.00084
Cl15 0.00016 -0.00008 0.00000
Cl16 0.00013 0.00014 0.00048
Cl17 0.00175 -0.00321 -0.00182
Cl18 0.00088 0.00014 -0.00001
Cl19 0.00149 0.00029 -0.00009
Cl20 0.00074 -0.00047 0.00135
Cl21 -0.00002 0.00014 -0.00040
Cl22 0.00019 -0.00030 0.00015
Cl23 0.00035 -0.00041 -0.00020
Cl24 -0.00023 0.00004 0.00159
Cl25 -0.00036 0.00776 -0.00548
Cl26 -0.00014 -0.00030 -0.00012
Cl27 0.00045 0.00114 -0.00027
Cl28 0.00185 -0.00642 -0.00268
Cl29 -0.00003 -0.00020 0.00004
Cl30 -0.00018 0.00051 0.00011
Cl31 -0.00095 -0.00023 -0.00135
Cl32 -0.00093 -0.00082 -0.00020
Cl33 -0.00703 -0.00308 0.00384
Cl34 0.00070 0.00010 -0.00013
Cl35 -0.00100 -0.00018 0.00062
Cl36 -0.00130 -0.00110 -0.00041
Br1 -0.00099 -0.00038 -0.00034
Br2 0.00000 -0.00177 0.00338
Br3 0.00146 -0.00337 0.00376
Br4 -0.00088 -0.00006 -0.00064
Br5 0.00113 -0.00315 -0.00202
Br6 0.07054 0.11152 0.07009
Br7 0.00100 0.00048 0.00062
Br8 0.00000 -0.00080 -0.00144

Br6 moved by -0.00103 -0.00150 0.01489
Na1 -0.00130 -0.00053 0.00067
Na2 0.00034 0.00079 -0.00021
Al1 0.00112 -0.00169 0.00123
Al2 -0.00059 0.00165 -0.00182
Al3 -0.00063 -0.00006 -0.00101
Al4 0.00044 0.00118 -0.00116
Al5 -0.00116 -0.00079 0.00024
Al6 0.00106 0.00022 -0.00037
Ti1 0.00062 0.00104 -0.00012
Ti2 0.00054 0.00066 -0.00107
Ti3 0.00167 0.00078 -0.00117
Ti4 -0.00065 -0.00032 0.00045
Ti5 0.00045 0.00019 -0.00003
Ti6 0.03523 0.05112 0.05394
Cl1 0.00049 -0.00049 0.00029
Cl2 -0.00016 0.00009 0.00023
Cl3 0.00033 -0.00030 0.00048
Cl4 -0.00035 -0.00051 -0.00054
Cl5 -0.00045 0.00068 0.00028
Cl6 -0.00009 -0.00043 0.00003
Cl7 -0.00177 -0.00206 -0.00230
Cl8 0.00003 0.00196 0.00136
Cl9 -0.00320 0.00327 0.00200
Cl10 -0.00001 -0.00039 0.00046
Cl11 -0.00232 0.00033 0.00015
Cl12 -0.00070 0.00153 -0.00239
Cl13 0.00029 -0.00101 0.00197
Cl14 0.00038 0.00063 -0.00126
Cl15 0.00034 -0.00027 -0.00035
Cl16 0.00012 0.00013 0.00098
Cl17 0.00135 -0.00232 -0.00155
Cl18 0.00119 0.00044 0.00019
Cl19 0.00143 0.00039 0.00013
Cl20 0.00060 0.00012 0.00042
Cl21 -0.00015 0.00037 0.00030
Cl22 0.00048 0.00066 0.00012
Cl23 0.00038 -0.00041 0.00007
Cl24 -0.00006 -0.00043 0.00209
Cl25 0.00373 0.00191 0.00639
Cl26 0.00001 -0.00026 0.00081
Cl27 0.00005 0.00045 -0.00004
Cl28 -0.00310 0.00575 0.00245
Cl29 0.00035 0.00003 -0.00009
Cl30 0.00054 -0.00043 0.00016
Cl31 -0.00070 -0.00052 -0.00078
Cl32 -0.00072 -0.00004 -0.00015
Cl33 0.00321 -0.00156 -0.00925
Cl34 0.00063 0.00038 0.00029
Cl35 -0.00170 -0.00263 0.00143
Cl36 -0.00123 -0.00120 -0.00018
Br1 0.00085 -0.00013 0.00053
Br2 0.00003 -0.00167 0.00230
Br3 0.00089 -0.00250 0.00258
Br4 -0.00060 -0.00048 -0.00006
Br5 0.00069 0.00112 0.00161
Br6 -0.03806 -0.05465 -0.06088
Br7 0.00042 0.00044 0.00052
Br8 -0.00051 -0.00023 -0.00049

Br6 moved by 0.00103 0.00150 -0.01489
Na1 -0.00132 -0.00006 0.00088
Na2 -0.00064 -0.00010 0.00122
Al1 0.00069 -0.00059 0.00123
Al2 -0.00040 0.00117 -0.00033
Al3 -0.00036 0.00021 0.00069
Al4 0.00035 -0.00049 -0.00103
Al5 -0.00107 -0.00023 0.00094
Al6 0.00118 0.00012 0.00082
Ti1 -0.00009 -0.00033 0.00131
Ti2 -0.00065 0.00045 0.00058
Ti3 0.00064 0.00374 -0.00161
Ti4 -0.00012 0.00079 -0.00070
Ti5 -0.00012 0.00066 0.00113
Ti6 -0.03707 -0.05128 -0.05355
Cl1 0.00040 -0.00036 -0.00004
Cl2 -0.00011 0.00003 -0.00021
Cl3 0.00002 0.00083 0.00026
Cl4 -0.00041 -0.00072 -0.00113
Cl5 -0.00042 0.00060 0.00016
Cl6 -0.00027 -0.00001 -0.00059
Cl7 -0.00206 -0.00262 -0.00263
Cl8 -0.00002 0.00171 0.00127
Cl9 -0.00210 0.00261 0.00110
Cl10 0.00089 -0.00038 0.00065
Cl11 0.00126 -0.00005 -0.00138
Cl12 -0.00053 0.00118 -0.00214
Cl13 0.00013 0.00009 -0.00188
Cl14 0.00010 0.00031 -0.00101
Cl15 0.00017 -0.00011 -0.00007
Cl16 0.00014 0.00009 0.00049
Cl17 0.00165 -0.00299 -0.00173
Cl18 0.00094 0.00018 0.00003
Cl19 0.00147 0.00032 -0.00006
Cl20 0.00072 -0.00035 0.00113
Cl21 -0.00002 0.00017 -0.00032
Cl22 0.00027 0.00000 0.00014
Cl23 0.00037 -0.00037 -0.00014
Cl24 -0.00003 -0.00007 0.00150
Cl25 -0.00341 -0.00320 -0.00478
Cl26 -0.00007 -0.00037 0.00005
Cl27 0.00034 0.00086 -0.00033
Cl28 0.00248 -0.00275 -0.00016
Cl29 0.00009 -0.00016 0.00001
Cl30 0.00000 0.00025 0.00022
Cl31 -0.00091 -0.00025 -0.00126
Cl32 -0.00082 -0.00043 -0.00018
Cl33 -0.00371 0.00131 0.00709
Cl34 0.00069 0.00016 -0.00006
Cl35 0.00145 0.00060 -0.00356
Cl36 -0.00126 -0.00109 -0.00038
Br1 0.00039 0.00041 -0.00035
Br2 -0.00006 0.00128 -0.00147
Br3 0.00135 -0.00322 0.00355
Br4 -0.00092 -0.00009 -0.00091
Br5 0.00097 -0.00198 -0.00074
Br6 0.03902 0.05471 0.05883
Br7 0.00088 0.00049 0.00059
Br8 -0.00003 -0.00065 -0.00124

Br7 moved by 0.01500 -0.00001 0.00001
Na1 -0.00069 -0.00026 0.00081
Na2 0.00011 0.00034 0.00057
Al1 0.00018 -0.00152 0.00086
Al2 -0.00153 0.00130 -0.00105
Al3 -0.00143 0.00075 0.00119
Al4 0.00014 0.00041 -0.00114
Al5 -0.00257 -0.00061 0.00062
Al6 0.00081 -0.00136 0.00179
Ti1 -0.00153 -0.00062 -0.00053
Ti2 0.00119 0.00070 -0.00020
Ti3 0.00474 0.00262 -0.00057
Ti4 -0.00324 0.00125 -0.00023
Ti5 0.20326 0.00401 0.00177
Ti6 0.00033 0.00098 0.00046
Cl1 0.00087 -0.00059 0.00027
Cl2 -0.00051 0.00074 -0.00073
Cl3 0.00038 0.00084 0.00041
Cl4 -0.00036 -0.00108 -0.00108
Cl5 -0.00022 0.00072 0.00017
Cl6 -0.00027 0.00009 -0.00071
Cl7 -0.00261 -0.00279 -0.00333
Cl8 0.00028 0.00210 0.00174
Cl9 -0.00317 0.00351 0.00136
Cl10 -0.00038 -0.00039 0.00056
Cl11 0.00065 0.00120 -0.00039
Cl12 -0.00042 0.00132 -0.00214
Cl13 -0.00002 -0.00086 0.00000
Cl14 -0.00194 -0.00040 -0.00015
Cl15 0.00081 -0.00054 -0.00088
Cl16 0.00033 0.00011 0.00064
Cl17 0.00155 -0.00254 -0.00154
Cl18 0.00153 0.00043 0.00002
Cl19 0.00210 0.00040 0.00024
Cl20 0.00095 -0.00037 0.00117
Cl21 0.00045 -0.00047 -0.00128
Cl22 0.00189 -0.00016 0.00098
Cl23 -0.00001 0.00003 -0.00149
Cl24 0.00010 -0.00024 0.00179
Cl25 0.00012 -0.00048 0.00061
Cl26 -0.00004 -0.00031 -0.00003
Cl27 0.00024 0.00064 -0.00014
Cl28 -0.00026 0.00139 0.00107
Cl29 0.00180 -0.00084 0.00066
Cl30 0.00034 -0.00011 0.00023
Cl31 0.00293 -0.00673 0.00982
Cl32 0.00274 0.01251 -0.00035
Cl33 -0.00064 -0.00028 -0.00082
Cl34 0.00223 -0.00023 -0.00090
Cl35 -0.00009 -0.00107 -0.00099
Cl36 -0.00075 -0.00082 -0.00029
Br1 0.00110 -0.00023 0.00078
Br2 -0.00007 -0.00002 0.00044
Br3 0.00098 -0.00279 0.00291
Br4 -0.00086 -0.00008 -0.00059
Br5 0.00481 -0.00607 -0.01025
Br6 -0.00040 -0.00092 -0.00125
Br7 -0.21819 -0.00463 -0.00057
Br8 0.00229 0.00198 -0.00044

Br7 moved by -0.01500 0.00001 -0.00001
Na1 -0.00192 -0.00032 0.00074
Na2 -0.00040 0.00035 0.00045
Al1 0.00162 -0.00077 0.00160
Al2 0.00053 0.00152 -0.00108
Al3 0.00042 -0.00059 -0.00147
Al4 0.00062 0.00031 -0.00102
Al5 0.00033 -0.00043 0.00053
Al6 0.00140 0.00168 -0.00130
Ti1 0.00198 0.00137 0.00176
Ti2 -0.00129 0.00039 -0.00029
Ti3 -0.00236 0.00190 -0.00224
Ti4 0.00240 -0.00083 -0.00002
Ti5 -0.18980 -0.00287 -0.00052
Ti6 -0.00142 -0.00002 -0.00018
Cl1 0.00003 -0.00025 -0.00002
Cl2 0.00025 -0.00062 0.00071
Cl3 -0.00003 -0.00031 0.00032
Cl4 -0.00040 -0.00016 -0.00060
Cl5 -0.00065 0.00056 0.00028
Cl6 -0.00010 -0.00052 0.00012
Cl7 -0.00122 -0.00189 -0.00161
Cl8 -0.00027 0.00157 0.00089
Cl9 -0.00215 0.00238 0.00176
Cl10 0.00126 -0.00039 0.00056
Cl11 -0.00160 -0.00091 -0.00083
Cl12 -0.00080 0.00138 -0.00240
Cl13 0.00043 -0.00004 -0.00002
Cl14 0.00239 0.00132 -0.00207
Cl15 -0.00030 0.00016 0.00047
Cl16 -0.00007 0.00011 0.00082
Cl17 0.00145 -0.00277 -0.00175
Cl18 0.00061 0.00020 0.00019
Cl19 0.00078 0.00031 -0.00016
Cl20 0.00037 0.00014 0.00038
Cl21 -0.00061 0.00098 0.00122
Cl22 -0.00120 0.00087 -0.00077
Cl23 0.00077 -0.00079 0.00138
Cl24 -0.00018 -0.00025 0.00179
Cl25 0.00030 -0.00070 0.00109
Cl26 -0.00002 -0.00031 0.00087
Cl27 0.00015 0.00065 -0.00024
Cl28 -0.00033 0.00159 0.00122
Cl29 -0.00131 0.00069 -0.00074
Cl30 0.00022 -0.00008 0.00015
Cl31 -0.00454 0.00585 -0.01166
Cl32 -0.00429 -0.01276 0.00001
Cl33 0.00017 0.00000 -0.00137
Cl34 -0.00097 0.00079 0.00118
Cl35 -0.00020 -0.00102 -0.00106
Cl36 -0.00173 -0.00146 -0.00028
Br1 0.00015 0.00050 -0.00060
Br2 0.00003 -0.00033 0.00037
Br3 0.00125 -0.00293 0.00322
Br4 -0.00066 -0.00048 -0.00038
Br5 -0.00313 0.00507 0.01092
Br6 0.00048 -0.00018 -0.00066
Br7 0.20656 0.00529 0.00155
Br8 -0.00292 -0.00297 -0.00133

Br7 moved by -0.00061 0.01499 0.00000
Na1 -0.00132 -0.00028 0.00077
Na2 -0.00016 0.00032 0.00053
Al1 0.00089 -0.00114 0.00128
Al2 -0.00045 0.00139 -0.00106
Al3 -0.00038 0.00020 -0.00028
Al4 0.00038 0.00035 -0.00107
Al5 -0.00122 -0.00027 0.00079
Al6 0.00095 0.00045 0.00036
Ti1 0.00000 0.00140 0.00159
Ti2 -0.00013 0.00034 -0.00025
Ti3 0.00101 0.00224 -0.00127
Ti4 -0.00018 0.00103 -0.00049
Ti5 -0.00558 0.01527 -0.00014
Ti6 -0.00056 0.00043 0.00011
Cl1 0.00042 -0.00042 0.00012
Cl2 -0.00008 0.00073 -0.00073
Cl3 0.00018 0.00020 0.00035
Cl4 -0.00038 -0.00041 -0.00075
Cl5 -0.00042 0.00064 0.00017
Cl6 -0.00018 -0.00024 -0.00035
Cl7 -0.00196 -0.00236 -0.00243
Cl8 0.00001 0.00183 0.00131
Cl9 -0.00262 0.00290 0.00153
Cl10 0.00049 -0.00040 0.00056
Cl11 0.00037 0.00209 0.00050
Cl12 -0.00062 0.00136 -0.00228
Cl13 0.00030 -0.00038 -0.00001
Cl14 0.00027 0.00051 -0.00133
Cl15 0.00033 -0.00024 -0.00015
Cl16 0.00012 0.00010 0.00075
Cl17 0.00151 -0.00266 -0.00165
Cl18 0.00100 0.00025 0.00010
Cl19 0.00149 0.00031 -0.00002
Cl20 0.00063 -0.00014 0.00078
Cl21 -0.00029 0.00236 0.00162
Cl22 0.00014 0.00019 -0.00004
Cl23 0.00035 -0.00052 -0.00025
Cl24 -0.00005 -0.00024 0.00178
Cl25 0.00021 -0.00059 0.00086
Cl26 -0.00003 -0.00034 0.00048
Cl27 0.00020 0.00065 -0.00019
Cl28 -0.00031 0.00151 0.00115
Cl29 -0.00051 0.00149 -0.00093
Cl30 0.00027 -0.00009 0.00018
Cl31 -0.00383 -0.00127 0.00003
Cl32 0.00607 -0.00347 -0.00001
Cl33 -0.00023 -0.00012 -0.00109
Cl34 0.00039 0.00021 0.00020
Cl35 -0.00015 -0.00104 -0.00103
Cl36 -0.00124 -0.00118 -0.00026
Br1 0.00056 0.00012 0.00001
Br2 -0.00004 -0.00019 0.00044
Br3 0.00111 -0.00284 0.00303
Br4 -0.00078 -0.00031 -0.00052
Br5 -0.00215 -0.00104 -0.00016
Br6 0.00007 -0.00055 -0.00097
Br7 0.00490 -0.01857 -0.00064
Br8 0.00125 0.00043 -0.00114

Br7 moved by 0.00061 -0.01499 0.00000
Na1 -0.00130 -0.00031 0.00078
Na2 -0.00014 0.00038 0.00050
Al1 0.00092 -0.00114 0.00119
Al2 -0.00055 0.00142 -0.00106
Al3 -0.00062 -0.00004 -0.00003
Al4 0.00038 0.00037 -0.00109
Al5 -0.00101 -0.00075 0.00038
Al6 0.00128 -0.00010 0.00011
Ti1 0.00051 -0.00069 -0.00040
Ti2 0.00001 0.00076 -0.00023
Ti3 0.00130 0.00227 -0.00154
Ti4 -0.00060 -0.00057 0.00022
Ti5 0.00463 -0.01442 0.00126
Ti6 -0.00054 0.00052 0.00017
Cl1 0.00046 -0.00042 0.00012
Cl2 -0.00018 -0.00065 0.00077
Cl3 0.00016 0.00033 0.00039
Cl4 -0.00038 -0.00082 -0.00093
Cl5 -0.00045 0.00064 0.00027
Cl6 -0.00019 -0.00019 -0.00023
Cl7 -0.00187 -0.00231 -0.00250
Cl8 0.00000 0.00184 0.00131
Cl9 -0.00269 0.00297 0.00158
Cl10 0.00040 -0.00037 0.00056
Cl11 -0.00138 -0.00192 -0.00180
Cl12 -0.00061 0.00135 -0.00226
Cl13 0.00011 -0.00052 -0.00001
Cl14 0.00022 0.00043 -0.00093
Cl15 0.00019 -0.00014 -0.00026
Cl16 0.00014 0.00012 0.00071
Cl17 0.00149 -0.00265 -0.00163
Cl18 0.00113 0.00037 0.00012
Cl19 0.00140 0.00040 0.00008
Cl20 0.00069 -0.00009 0.00077
Cl21 0.00011 -0.00174 -0.00158
Cl22 0.00061 0.00047 0.00028
Cl23 0.00040 -0.00026 0.00016
Cl24 -0.00004 -0.00025 0.00180
Cl25 0.00021 -0.00059 0.00085
Cl26 -0.00003 -0.00029 0.00037
Cl27 0.00019 0.00064 -0.00018
Cl28 -0.00029 0.00148 0.00113
Cl29 0.00093 -0.00154 0.00080
Cl30 0.00028 -0.00009 0.00019
Cl31 0.00225 0.00056 -0.00211
Cl32 -0.00748 0.00300 -0.00032
Cl33 -0.00024 -0.00016 -0.00110
Cl34 0.00092 0.00033 0.00004
Cl35 -0.00014 -0.00104 -0.00102
Cl36 -0.00125 -0.00111 -0.00031
Br1 0.00068 0.00015 0.00017
Br2 0.00000 -0.00016 0.00037
Br3 0.00113 -0.00288 0.00310
Br4 -0.00074 -0.00026 -0.00046
Br5 0.00384 0.00018 0.00104
Br6 0.00001 -0.00055 -0.00094
Br7 -0.00241 0.01939 0.00180
Br8 -0.00183 -0.00133 -0.00060

Br7 moved by -0.00103 -0.00150 0.01489
Na1 -0.00138 -0.00032 0.00063
Na2 -0.00019 0.00035 0.00047
Al1 0.00092 -0.00113 0.00115
Al2 -0.00045 0.00142 -0.00110
Al3 -0.00032 0.00010 -0.00048
Al4 0.00040 0.00034 -0.00112
Al5 -0.00126 -0.00026 0.00093
Al6 0.00133 0.00039 0.00019
Ti1 0.00038 0.00067 0.00073
Ti2 -0.00014 0.00059 -0.00014
Ti3 0.00137 0.00268 -0.00183
Ti4 -0.00044 -0.00068 0.00010
Ti5 -0.01341 -0.00204 0.01504
Ti6 -0.00057 0.00049 0.00010
Cl1 0.00041 -0.00040 0.00011
Cl2 -0.00007 -0.00051 0.00056
Cl3 0.00018 0.00024 0.00036
Cl4 -0.00039 -0.00050 -0.00075
Cl5 -0.00042 0.00062 0.00018
Cl6 -0.00016 -0.00028 -0.00019
Cl7 -0.00183 -0.00233 -0.00262
Cl8 0.00000 0.00183 0.00131
Cl9 -0.00273 0.00303 0.00162
Cl10 0.00050 -0.00039 0.00056
Cl11 -0.00053 0.00111 -0.00002
Cl12 -0.00061 0.00135 -0.00225
Cl13 0.00021 -0.00045 -0.00001
Cl14 -0.00014 0.00039 0.00134
Cl15 0.00022 -0.00016 -0.00017
Cl16 0.00012 0.00011 0.00074
Cl17 0.00149 -0.00266 -0.00162
Cl18 0.00097 0.00022 0.00010
Cl19 0.00153 0.00030 -0.00005
Cl20 0.00064 -0.00006 0.00072
Cl21 -0.00035 0.00163 0.00108
Cl22 0.00073 0.00051 0.00036
Cl23 0.00017 -0.00076 0.00308
Cl24 -0.00006 -0.00025 0.00181
Cl25 0.00022 -0.00061 0.00089
Cl26 -0.00003 -0.00035 0.00052
Cl27 0.00020 0.00066 -0.00017
Cl28 -0.00029 0.00148 0.00114
Cl29 0.00077 -0.00091 0.00043
Cl30 0.00028 -0.00010 0.00020
Cl31 0.00439 0.00152 -0.00420
Cl32 -0.00173 -0.00056 -0.00056
Cl33 -0.00023 -0.00013 -0.00109
Cl34 0.00018 0.00036 0.00025
Cl35 -0.00015 -0.00102 -0.00101
Cl36 -0.00129 -0.00113 -0.00032
Br1 0.00053 0.00010 0.00001
Br2 0.00002 -0.00021 0.00035
Br3 0.00121 -0.00299 0.00326
Br4 -0.00078 -0.00028 -0.00051
Br5 -0.00398 -0.00127 -0.00085
Br6 0.00004 -0.00059 -0.00098
Br7 0.01525 0.00152 -0.01737
Br8 -0.00066 -0.00070 -0.00103

Br7 moved by 0.00103 0.00150 -0.01489
Na1 -0.00124 -0.00027 0.00092
Na2 -0.00011 0.00034 0.00056
Al1 0.00089 -0.00115 0.00132
Al2 -0.00054 0.00139 -0.00103
Al3 -0.00067 0.00005 0.00016
Al4 0.00036 0.00037 -0.00104
Al5 -0.00096 -0.00076 0.00025
Al6 0.00090 -0.00006 0.00029
Ti1 0.00015 0.00007 0.00050
Ti2 0.00002 0.00051 -0.00035
Ti3 0.00095 0.00183 -0.00099
Ti4 -0.00033 0.00114 -0.00036
Ti5 0.01250 0.00287 -0.01379
Ti6 -0.00052 0.00046 0.00018
Cl1 0.00048 -0.00045 0.00013
Cl2 -0.00019 0.00060 -0.00053
Cl3 0.00016 0.00029 0.00038
Cl4 -0.00037 -0.00073 -0.00093
Cl5 -0.00045 0.00066 0.00025
Cl6 -0.00021 -0.00015 -0.00038
Cl7 -0.00200 -0.00235 -0.00231
Cl8 0.00001 0.00184 0.00131
Cl9 -0.00258 0.00285 0.00150
Cl10 0.00039 -0.00039 0.00056
Cl11 -0.00047 -0.00087 -0.00123
Cl12 -0.00061 0.00136 -0.00228
Cl13 0.00021 -0.00045 -0.00002
Cl14 0.00063 0.00054 -0.00372
Cl15 0.00029 -0.00022 -0.00025
Cl16 0.00014 0.00011 0.00073
Cl17 0.00152 -0.00265 -0.00166
Cl18 0.00116 0.00040 0.00012
Cl19 0.00136 0.00041 0.00011
Cl20 0.00068 -0.00017 0.00083
Cl21 0.00017 -0.00107 -0.00109
Cl22 0.00001 0.00015 -0.00012
Cl23 0.00057 -0.00002 -0.00300
Cl24 -0.00003 -0.00024 0.00178
Cl25 0.00020 -0.00058 0.00082
Cl26 -0.00003 -0.00028 0.00033
Cl27 0.00019 0.00064 -0.00020
Cl28 -0.00031 0.00151 0.00115
Cl29 -0.00034 0.00081 -0.00053
Cl30 0.00028 -0.00009 0.00018
Cl31 -0.00592 -0.00230 0.00213
Cl32 0.00018 0.00001 0.00024
Cl33 -0.00024 -0.00014 -0.00110
Cl34 0.00112 0.00018 -0.00002
Cl35 -0.00014 -0.00106 -0.00103
Cl36 -0.00120 -0.00115 -0.00025
Br1 0.00071 0.00018 0.00017
Br2 -0.00006 -0.00014 0.00046
Br3 0.00103 -0.00273 0.00287
Br4 -0.00074 -0.00029 -0.00047
Br5 0.00574 0.00036 0.00172
Br6 0.00004 -0.00051 -0.00093
Br7 -0.01284 -0.00050 0.01831
Br8 0.00013 -0.00018 -0.00072

Br8 moved by 0.01500 -0.00001 0.00001
Na1 -0.00129 -0.00024 0.00099
Na2 -0.00014 0.00025 0.00078
Al1 0.00095 -0.00130 0.00190
Al2 -0.00086 0.00030 0.00012
Al3 -0.00033 0.00011 0.00007
Al4 0.00027 0.00032 -0.00025
Al5 -0.00141 -0.00012 0.00147
Al6 0.00207 -0.00003 0.00106
Ti1 0.03668 -0.02912 -0.05005
Ti2 -0.00057 -0.00050 -0.00094
Ti3 0.00088 0.00192 -0.00143
Ti4 -0.00037 0.00106 -0.00042
Ti5 0.00039 0.00040 0.00092
Ti6 -0.00082 0.00083 0.00081
Cl1 0.00064 -0.00034 0.00002
Cl2 0.00002 0.00013 0.00017
Cl3 -0.00315 -0.00395 0.00318
Cl4 -0.00043 -0.00062 -0.00091
Cl5 -0.00036 0.00078 -0.00015
Cl6 -0.00037 -0.00006 -0.00059
Cl7 -0.00183 -0.00226 -0.00235
Cl8 -0.00005 0.00180 0.00112
Cl9 -0.00272 0.00302 0.00162
Cl10 0.00097 -0.00034 0.00062
Cl11 0.00349 -0.00272 -0.00591
Cl12 -0.00075 0.00155 -0.00259
Cl13 0.00208 0.00176 0.00008
Cl14 0.00054 0.00056 -0.00121
Cl15 0.00029 -0.00033 -0.00021
Cl16 -0.00008 0.00073 0.00054
Cl17 0.00153 -0.00268 -0.00178
Cl18 0.00097 0.00012 -0.00001
Cl19 0.00162 0.00030 -0.00010
Cl20 0.00077 -0.00036 0.00107
Cl21 -0.00010 0.00021 -0.00007
Cl22 0.00027 -0.00015 0.00015
Cl23 0.00019 -0.00051 -0.00027
Cl24 0.00007 0.00002 0.00134
Cl25 0.00015 -0.00048 0.00054
Cl26 -0.00007 -0.00030 0.00027
Cl27 0.00016 0.00060 -0.00039
Cl28 -0.00012 0.00127 0.00107
Cl29 0.00017 -0.00011 0.00001
Cl30 0.00020 -0.00005 -0.00015
Cl31 0.00002 -0.00070 -0.00112
Cl32 -0.00082 -0.00038 -0.00014
Cl33 -0.00002 -0.00013 -0.00125
Cl34 0.00091 -0.00008 -0.00047
Cl35 -0.00014 -0.00111 -0.00127
Cl36 -0.00150 -0.00087 -0.00055
Br1 -0.00255 0.00404 -0.00171
Br2 -0.00022 0.00002 0.00092
Br3 0.00108 -0.00278 0.00292
Br4 -0.00076 -0.00032 -0.00045
Br5 0.00332 -0.00158 0.00115
Br6 -0.00002 -0.00082 -0.00123
Br7 0.00328 0.00215 0.00051
Br8 -0.04210 0.03110 0.05243

Br8 moved by -0.01500 0.00001 -0.00001
Na1 -0.00133 -0.00035 0.00056
Na2 -0.00016 0.00045 0.00024
Al1 0.00085 -0.00098 0.00056
Al2 -0.00014 0.00254 -0.00226
Al3 -0.00066 0.00004 -0.00038
Al4 0.00049 0.00040 -0.00192
Al5 -0.00082 -0.00091 -0.00030
Al6 0.00014 0.00037 -0.00057
Ti1 -0.03656 0.02945 0.05063
Ti2 0.00046 0.00162 0.00046
Ti3 0.00146 0.00259 -0.00137
Ti4 -0.00041 -0.00059 0.00017
Ti5 -0.00003 0.00046 0.00019
Ti6 -0.00027 0.00012 -0.00054
Cl1 0.00025 -0.00051 0.00022
Cl2 -0.00026 -0.00003 -0.00016
Cl3 0.00350 0.00451 -0.00241
Cl4 -0.00033 -0.00062 -0.00077
Cl5 -0.00051 0.00050 0.00059
Cl6 0.00000 -0.00037 0.00001
Cl7 -0.00200 -0.00242 -0.00259
Cl8 0.00006 0.00188 0.00151
Cl9 -0.00259 0.00286 0.00150
Cl10 -0.00010 -0.00044 0.00050
Cl11 -0.00440 0.00289 0.00448
Cl12 -0.00048 0.00115 -0.00194
Cl13 -0.00175 -0.00274 -0.00011
Cl14 -0.00007 0.00038 -0.00105
Cl15 0.00023 -0.00005 -0.00021
Cl16 0.00035 -0.00051 0.00092
Cl17 0.00148 -0.00263 -0.00150
Cl18 0.00116 0.00051 0.00022
Cl19 0.00127 0.00041 0.00017
Cl20 0.00055 0.00013 0.00049
Cl21 -0.00007 0.00033 0.00003
Cl22 0.00048 0.00080 0.00011
Cl23 0.00056 -0.00027 0.00019
Cl24 -0.00016 -0.00052 0.00224
Cl25 0.00027 -0.00070 0.00117
Cl26 0.00002 -0.00033 0.00058
Cl27 0.00024 0.00070 0.00002
Cl28 -0.00047 0.00171 0.00121
Cl29 0.00027 -0.00002 -0.00009
Cl30 0.00035 -0.00014 0.00053
Cl31 -0.00169 -0.00004 -0.00092
Cl32 -0.00073 -0.00010 -0.00019
Cl33 -0.00046 -0.00015 -0.00093
Cl34 0.00040 0.00062 0.00071
Cl35 -0.00015 -0.00097 -0.00077
Cl36 -0.00098 -0.00141 -0.00002
Br1 0.00380 -0.00375 0.00193
Br2 0.00018 -0.00038 -0.00011
Br3 0.00116 -0.00295 0.00321
Br4 -0.00077 -0.00025 -0.00053
Br5 -0.00176 0.00074 -0.00034
Br6 0.00010 -0.00027 -0.00068
Br7 -0.00193 -0.00115 0.00061
Br8 0.04199 -0.03161 -0.05338

Br8 moved by -0.00061 0.01499 0.00000
Na1 -0.00133 -0.00041 0.00049
Na2 -0.00015 0.00054 0.00013
Al1 0.00073 -0.00103 0.00036
Al2 -0.00034 0.00343 -0.00257
Al3 -0.00064 -0.00005 -0.00047
Al4 0.00046 0.00048 -0.00220
Al5 -0.00101 -0.00084 -0.00012
Al6 0.00000 0.00032 -0.00093
Ti1 -0.03001 0.05571 0.06861
Ti2 0.00047 0.00101 0.00064
Ti3 0.00139 0.00260 -0.00119
Ti4 -0.00057 -0.00168 0.00020
Ti5 -0.00042 0.00016 0.00128
Ti6 -0.00022 -0.00003 -0.00085
Cl1 0.00020 -0.00073 0.00046
Cl2 0.00017 -0.00015 0.00018
Cl3 -0.00056 0.00610 0.00437
Cl4 -0.00033 -0.00060 -0.00077
Cl5 -0.00049 0.00050 0.00059
Cl6 0.00005 -0.00043 0.00015
Cl7 -0.00202 -0.00243 -0.00262
Cl8 0.00012 0.00194 0.00161
Cl9 -0.00254 0.00280 0.00141
Cl10 -0.00002 -0.00040 0.00049
Cl11 -0.00721 -0.00081 -0.00155
Cl12 -0.00042 0.00111 -0.00185
Cl13 0.00101 -0.00029 -0.00014
Cl14 -0.00009 0.00037 -0.00099
Cl15 0.00014 0.00008 0.00001
Cl16 0.00033 0.00133 -0.00056
Cl17 0.00149 -0.00260 -0.00147
Cl18 0.00117 0.00055 0.00024
Cl19 0.00134 0.00043 0.00018
Cl20 0.00043 0.00039 0.00020
Cl21 -0.00009 0.00037 0.00009
Cl22 0.00069 0.00260 -0.00045
Cl23 0.00050 -0.00025 0.00015
Cl24 -0.00016 -0.00064 0.00234
Cl25 0.00030 -0.00075 0.00131
Cl26 0.00001 -0.00031 0.00061
Cl27 0.00026 0.00069 0.00009
Cl28 -0.00055 0.00181 0.00126
Cl29 0.00041 -0.00002 -0.00010
Cl30 0.00040 -0.00018 0.00065
Cl31 -0.00147 0.00000 -0.00104
Cl32 -0.00051 0.00039 -0.00020
Cl33 -0.00052 -0.00020 -0.00089
Cl34 0.00045 0.00170 0.00128
Cl35 -0.00013 -0.00098 -0.00069
Cl36 -0.00095 -0.00157 0.00018
Br1 0.00477 -0.00584 0.00263
Br2 0.00019 -0.00027 0.00007
Br3 0.00115 -0.00294 0.00319
Br4 -0.00090 -0.00013 -0.00081
Br5 -0.00037 -0.00027 -0.00083
Br6 0.00007 -0.00018 -0.00070
Br7 0.00306 0.00139 0.00057
Br8 0.03233 -0.06184 -0.07213

Br8 moved by 0.00061 -0.01499 0.00000
Na1 -0.00129 -0.00018 0.00106
Na2 -0.00015 0.00015 0.00090
Al1 0.00108 -0.00125 0.00211
Al2 -0.00067 -0.00058 0.00052
Al3 -0.00036 0.00018 0.00016
Al4 0.00029 0.00023 0.00004
Al5 -0.00122 -0.00019 0.00129
Al6 0.00222 0.00004 0.00140
Ti1 0.03146 -0.05529 -0.06952
Ti2 -0.00058 0.00005 -0.00114
Ti3 0.00094 0.00191 -0.00161
Ti4 -0.00022 0.00211 -0.00047
Ti5 0.00075 0.00068 -0.00015
Ti6 -0.00087 0.00098 0.00113
Cl1 0.00070 -0.00013 -0.00022
Cl2 -0.00044 0.00025 -0.00018
Cl3 0.00096 -0.00569 -0.00379
Cl4 -0.00043 -0.00063 -0.00092
Cl5 -0.00038 0.00078 -0.00015
Cl6 -0.00041 -0.00001 -0.00073
Cl7 -0.00181 -0.00225 -0.00232
Cl8 -0.00011 0.00174 0.00102
Cl9 -0.00277 0.00307 0.00170
Cl10 0.00091 -0.00038 0.00063
Cl11 0.00619 0.00108 0.00034
Cl12 -0.00080 0.00160 -0.00268
Cl13 -0.00061 -0.00059 0.00012
Cl14 0.00057 0.00057 -0.00127
Cl15 0.00037 -0.00045 -0.00041
Cl16 -0.00006 -0.00118 0.00204
Cl17 0.00152 -0.00271 -0.00182
Cl18 0.00096 0.00008 -0.00003
Cl19 0.00155 0.00028 -0.00011
Cl20 0.00089 -0.00062 0.00134
Cl21 -0.00008 0.00017 -0.00012
Cl22 0.00006 -0.00186 0.00066
Cl23 0.00025 -0.00054 -0.00023
Cl24 0.00008 0.00014 0.00122
Cl25 0.00012 -0.00043 0.00039
Cl26 -0.00007 -0.00032 0.00023
Cl27 0.00014 0.00061 -0.00046
Cl28 -0.00004 0.00118 0.00103
Cl29 0.00004 -0.00011 0.00002
Cl30 0.00016 -0.00001 -0.00028
Cl31 -0.00016 -0.00076 -0.00100
Cl32 -0.00104 -0.00086 -0.00013
Cl33 0.00004 -0.00008 -0.00130
Cl34 0.00087 -0.00110 -0.00100
Cl35 -0.00016 -0.00110 -0.00136
Cl36 -0.00154 -0.00073 -0.00076
Br1 -0.00358 0.00615 -0.00241
Br2 -0.00023 -0.00007 0.00075
Br3 0.00108 -0.00279 0.00294
Br4 -0.00063 -0.00043 -0.00017
Br5 0.00201 -0.00063 0.00166
Br6 0.00001 -0.00091 -0.00121
Br7 -0.00169 -0.00044 0.00055
Br8 -0.03376 0.06125 0.07257

Br8 moved by -0.00103 -0.00150 0.01489
Na1 -0.00133 -0.00042 0.00027
Na2 -0.00019 0.00061 -0.00018
Al1 0.00072 -0.00084 -0.00032
Al2 0.00011 0.00298 -0.00396
Al3 -0.00087 0.00006 -0.00070
Al4 0.00059 0.00045 -0.00316
Al5 -0.00060 -0.00125 -0.00117
Al6 -0.00011 0.00016 -0.00184
Ti1 -0.04672 0.06064 0.12093
Ti2 0.00059 0.00185 0.00134
Ti3 0.00176 0.00301 -0.00145
Ti4 -0.00042 -0.00174 0.00070
Ti5 0.00061 -0.00028 0.00228
Ti6 -0.00008 -0.00038 -0.00137
Cl1 0.00008 -0.00063 0.00047
Cl2 0.00080 -0.00028 0.00099
Cl3 0.00484 0.00958 -0.00259
Cl4 -0.00026 -0.00063 -0.00070
Cl5 -0.00058 0.00031 0.00101
Cl6 0.00011 -0.00053 0.00048
Cl7 -0.00212 -0.00252 -0.00272
Cl8 0.00018 0.00196 0.00179
Cl9 -0.00255 0.00280 0.00138
Cl10 -0.00029 -0.00034 0.00043
Cl11 -0.01081 -0.00105 -0.00260
Cl12 -0.00029 0.00095 -0.00159
Cl13 -0.00040 -0.00192 -0.00027
Cl14 -0.00034 0.00025 -0.00088
Cl15 0.00025 0.00008 -0.00026
Cl16 0.00017 -0.00301 0.00291
Cl17 0.00146 -0.00258 -0.00132
Cl18 0.00126 0.00069 0.00035
Cl19 0.00113 0.00049 0.00034
Cl20 0.00039 0.00047 0.00009
Cl21 -0.00005 0.00039 0.00010
Cl22 0.00069 0.00087 0.00050
Cl23 0.00054 -0.00016 0.00029
Cl24 -0.00028 -0.00081 0.00291
Cl25 0.00035 -0.00084 0.00158
Cl26 0.00008 -0.00036 0.00079
Cl27 0.00030 0.00076 0.00031
Cl28 -0.00069 0.00198 0.00131
Cl29 0.00028 0.00003 -0.00013
Cl30 0.00047 -0.00016 0.00102
Cl31 -0.00214 0.00045 -0.00140
Cl32 -0.00062 0.00048 -0.00022
Cl33 -0.00064 -0.00020 -0.00079
Cl34 0.00014 0.00145 0.00158
Cl35 -0.00011 -0.00088 -0.00041
Cl36 -0.00078 -0.00157 0.00258
Br1 0.00180 -0.00127 0.00961
Br2 0.00046 -0.00047 -0.00045
Br3 0.00121 -0.00305 0.00339
Br4 -0.00089 -0.00007 -0.00087
Br5 0.00143 -0.00129 0.00005
Br6 0.00009 0.00001 -0.00053
Br7 0.00065 -0.00001 0.00042
Br8 0.05066 -0.06427 -0.13046

Br8 moved by 0.00103 0.00150 -0.01489
Na1 -0.00129 -0.00017 0.00128
Na2 -0.00011 0.00008 0.00120
Al1 0.00109 -0.00145 0.00277
Al2 -0.00110 -0.00014 0.00181
Al3 -0.00013 0.00010 0.00039
Al4 0.00017 0.00027 0.00099
Al5 -0.00162 0.00023 0.00235
Al6 0.00231 0.00017 0.00230
Ti1 0.05006 -0.06397 -0.12475
Ti2 -0.00071 -0.00075 -0.00182
Ti3 0.00057 0.00150 -0.00138
Ti4 -0.00034 0.00228 -0.00095
Ti5 -0.00027 0.00113 -0.00107
Ti6 -0.00102 0.00133 0.00164
Cl1 0.00080 -0.00022 -0.00023
Cl2 -0.00104 0.00038 -0.00096
Cl3 -0.00459 -0.00909 0.00343
Cl4 -0.00050 -0.00060 -0.00098
Cl5 -0.00030 0.00097 -0.00057
Cl6 -0.00048 0.00009 -0.00105
Cl7 -0.00171 -0.00215 -0.00221
Cl8 -0.00017 0.00171 0.00083
Cl9 -0.00276 0.00308 0.00173
Cl10 0.00118 -0.00044 0.00069
Cl11 0.00988 0.00137 0.00142
Cl12 -0.00093 0.00175 -0.00294
Cl13 0.00083 0.00104 0.00025
Cl14 0.00081 0.00068 -0.00138
Cl15 0.00027 -0.00047 -0.00017
Cl16 0.00010 0.00314 -0.00141
Cl17 0.00154 -0.00273 -0.00196
Cl18 0.00087 -0.00007 -0.00014
Cl19 0.00176 0.00022 -0.00027
Cl20 0.00094 -0.00071 0.00147
Cl21 -0.00012 0.00014 -0.00014
Cl22 0.00004 -0.00026 -0.00026
Cl23 0.00021 -0.00061 -0.00036
Cl24 0.00019 0.00032 0.00068
Cl25 0.00007 -0.00034 0.00013
Cl26 -0.00013 -0.00027 0.00006
Cl27 0.00009 0.00054 -0.00069
Cl28 0.00010 0.00100 0.00098
Cl29 0.00015 -0.00016 0.00004
Cl30 0.00008 -0.00003 -0.00065
Cl31 0.00049 -0.00117 -0.00068
Cl32 -0.00093 -0.00097 -0.00011
Cl33 0.00016 -0.00008 -0.00139
Cl34 0.00117 -0.00089 -0.00134
Cl35 -0.00018 -0.00121 -0.00164
Cl36 -0.00169 -0.00073 -0.00300
Br1 -0.00053 0.00151 -0.00966
Br2 -0.00049 0.00011 0.00126
Br3 0.00103 -0.00268 0.00275
Br4 -0.00063 -0.00049 -0.00011
Br5 0.00026 0.00036 0.00076
Br6 -0.00001 -0.00111 -0.00138
Br7 0.00062 0.00093 0.00070
Br8 -0.05400 0.06752 0.13363
```

### The modes' shifts

Each relaxed mode's eigenvector was applied to the two cells' dynamical matrices, which gives its frequency in each to first order and keeps the modes paired. The bulk modulus from the two cells is 0.1884/0.02400 = 7.8 GPa. For the highest mode the slope is (588.69 − 588.11)/0.1884 = 3.08 cm⁻¹ per GPa, and its Grüneisen parameter, the modulus times the slope over the frequency, is 7.8 × 3.08/588.4 = 0.04. An error bar is half the difference between the slopes from squeezing and from stretching, so it holds both the noise and the curvature.

| cm⁻¹ | Symmetry | Squeezed | Stretched | Slope (cm⁻¹ per GPa) | Grüneisen parameter | Kinetic energy and motion |
| --- | --- | --- | --- | --- | --- | --- |
| 17.69 | A | 18.51 | 17.36 | 6.11 ± 2.53 | 2.71 | Cl 50%, Br 39% |
| 21.07 | A | 21.71 | 20.88 | 4.43 ± 2.27 | 1.65 | Cl 51%, Br 38% |
| 22.16 | A | 23.15 | 21.29 | 9.89 ± 0.46 | 3.50 | Cl 49%, Br 43% |
| 24.46 | A | 25.33 | 23.83 | 7.95 ± 1.10 | 2.55 | Cl 65%, Br 25% |
| 25.29 | A | 26.29 | 24.47 | 9.67 ± 0.76 | 3.00 | Cl 57%, Br 30% |
| 26.22 | A | 27.08 | 25.44 | 8.70 ± 0.24 | 2.60 | Cl 60%, Br 24% |
| 27.73 | A | 28.76 | 26.77 | 10.58 ± 0.17 | 2.99 | Cl 45%, Br 40% |
| 28.86 | A | 29.81 | 28.01 | 9.54 ± 0.39 | 2.59 | Cl 53%, Br 31% |
| 29.27 | A | 30.28 | 28.37 | 10.15 ± 0.36 | 2.72 | Cl 54%, Br 32% |
| 30.37 | A | 31.44 | 29.45 | 10.59 ± 0.51 | 2.74 | Cl 51%, Br 37% |
| 31.74 | A | 32.79 | 30.79 | 10.59 ± 0.31 | 2.62 | Cl 61%, Br 25% |
| 33.70 | A | 34.86 | 32.65 | 11.76 ± 0.29 | 2.74 | Cl 57%, Br 33% |
| 34.55 | A | 35.78 | 33.40 | 12.64 ± 0.10 | 2.87 | Br 48%, Cl 40% |
| 35.35 | A | 36.73 | 34.06 | 14.19 ± 0.19 | 3.15 | Cl 62%, Br 24% |
| 36.39 | A | 37.83 | 35.07 | 14.65 ± 0.32 | 3.16 | Cl 81% |
| 37.90 | A | 39.37 | 36.52 | 15.11 ± 0.14 | 3.13 | Cl 63%, Br 24% |
| 38.89 | A | 40.28 | 37.59 | 14.25 ± 0.15 | 2.87 | Cl 55%, Br 29% |
| 39.17 | A | 40.60 | 37.83 | 14.75 ± 0.16 | 2.96 | Cl 55%, Br 31% |
| 40.14 | A | 41.49 | 38.88 | 13.89 ± 0.17 | 2.72 | Cl 56%, Br 30% |
| 40.43 | A | 41.74 | 39.22 | 13.38 ± 0.16 | 2.60 | Cl 57%, Br 34% |
| 41.28 | A | 42.72 | 39.96 | 14.67 ± 0.30 | 2.79 | Cl 66%, Br 20% |
| 43.00 | A | 44.42 | 41.67 | 14.63 ± 0.15 | 2.67 | Cl 59%, Br 24% |
| 43.79 | A | 45.51 | 42.19 | 17.60 ± 0.19 | 3.15 | Cl 59%, Br 34% |
| 44.61 | A | 46.23 | 43.09 | 16.68 ± 0.15 | 2.93 | Cl 61%, Br 26% |
| 45.11 | A | 46.88 | 43.50 | 17.97 ± 0.49 | 3.13 | Cl 67%, Br 25% |
| 46.23 | A | 47.72 | 44.82 | 15.39 ± 0.04 | 2.61 | Cl 51%, Br 42% |
| 46.76 | A | 48.51 | 45.12 | 18.01 ± 0.19 | 3.02 | Cl 60%, Br 29% |
| 47.51 | A | 49.16 | 45.95 | 17.03 ± 0.04 | 2.81 | Br 46%, Cl 44% |
| 48.84 | A | 50.60 | 47.19 | 18.11 ± 0.17 | 2.91 | Cl 67%, Br 21% |
| 49.10 | A | 50.82 | 47.48 | 17.73 ± 0.09 | 2.83 | Cl 50%, Br 42% |
| 49.88 | A | 51.60 | 48.24 | 17.84 ± 0.05 | 2.81 | Cl 52%, Br 36% |
| 50.31 | A | 52.07 | 48.64 | 18.21 ± 0.13 | 2.84 | Cl 51%, Br 40% |
| 51.14 | A | 52.83 | 49.56 | 17.38 ± 0.19 | 2.67 | Cl 61%, Br 29% |
| 52.08 | A | 53.93 | 50.33 | 19.10 ± 0.13 | 2.88 | Cl 70%, Br 18% |
| 52.41 | A | 54.24 | 50.67 | 18.94 ± 0.04 | 2.84 | Cl 59%, Br 32% |
| 53.55 | A | 55.42 | 51.77 | 19.38 ± 0.03 | 2.84 | Cl 67%, Br 20% |
| 54.96 | A | 56.98 | 53.04 | 20.88 ± 0.10 | 2.98 | Cl 65%, Br 24% |
| 55.85 | A | 57.73 | 54.08 | 19.34 ± 0.13 | 2.72 | Cl 74%, Br 16% |
| 56.63 | A | 58.19 | 55.16 | 16.11 ± 0.07 | 2.23 | Cl 65%, Br 20% |
| 57.98 | A | 59.87 | 56.18 | 19.62 ± 0.06 | 2.66 | Cl 61%, Br 23% |
| 58.31 | A | 60.21 | 56.50 | 19.72 ± 0.02 | 2.65 | Cl 62%, Br 28% |
| 59.91 | A | 62.10 | 57.85 | 22.57 ± 0.14 | 2.96 | Cl 81% |
| 60.49 | A | 62.23 | 58.83 | 18.04 ± 0.03 | 2.34 | Cl 57%, Br 29% |
| 61.35 | A | 63.37 | 59.43 | 20.92 ± 0.08 | 2.68 | Cl 63%, Br 26% |
| 62.90 | A | 64.61 | 61.30 | 17.60 ± 0.19 | 2.20 | Cl 77% |
| 63.81 | A | 65.71 | 61.99 | 19.73 ± 0.04 | 2.43 | Cl 76% |
| 64.65 | A | 66.78 | 62.64 | 21.98 ± 0.10 | 2.67 | Cl 72%, Br 16% |
| 65.37 | A | 67.44 | 63.43 | 21.30 ± 0.21 | 2.56 | Cl 82% |
| 66.52 | A | 68.37 | 64.78 | 19.06 ± 0.08 | 2.25 | Cl 74% |
| 67.58 | A | 69.74 | 65.53 | 22.33 ± 0.03 | 2.59 | Cl 79% |
| 69.09 | A | 71.02 | 67.27 | 19.94 ± 0.09 | 2.26 | Cl 81% |
| 73.94 | A | 75.35 | 72.61 | 14.52 ± 0.11 | 1.54 | Cl 90% |
| 76.07 | A | 77.76 | 74.48 | 17.41 ± 0.14 | 1.80 | Cl 88% |
| 78.52 | A | 80.06 | 77.05 | 15.97 ± 0.05 | 1.60 | Cl 82% |
| 79.45 | A | 80.96 | 78.04 | 15.51 ± 0.15 | 1.53 | Cl 86% |
| 81.70 | A | 83.31 | 80.17 | 16.68 ± 0.10 | 1.60 | Cl 86% |
| 84.18 | A | 85.30 | 83.17 | 11.33 ± 0.27 | 1.06 | Cl 81% |
| 85.79 | A | 86.63 | 85.01 | 8.60 ± 0.15 | 0.79 | Cl 51%, Br 40% |
| 87.02 | A | 88.52 | 85.60 | 15.48 ± 0.10 | 1.40 | Cl 73%, Br 20% |
| 88.97 | A | 90.07 | 87.93 | 11.38 ± 0.08 | 1.00 | Cl 65%, Br 24% |
| 89.40 | A | 89.90 | 88.92 | 5.20 ± 0.07 | 0.46 | Br 65%, Cl 24% |
| 90.79 | A | 91.69 | 89.95 | 9.24 ± 0.12 | 0.80 | Br 47%, Cl 44% |
| 95.29 | A | 96.46 | 94.22 | 11.89 ± 0.19 | 0.98 | Cl 73%, Na 17% |
| 95.55 | A | 96.25 | 94.95 | 6.86 ± 0.40 | 0.56 | Cl 84% |
| 97.57 | A | 98.39 | 96.83 | 8.27 ± 0.21 | 0.67 | Cl 73%, Br 15% |
| 99.00 | A | 100.07 | 98.02 | 10.89 ± 0.16 | 0.86 | Cl 75%, Br 15% |
| 101.06 | A | 101.64 | 100.53 | 5.89 ± 0.14 | 0.46 | Cl 75%, Br 16% |
| 101.36 | A | 102.29 | 100.49 | 9.56 ± 0.19 | 0.74 | Cl 78%, Br 15% |
| 102.75 | A | 103.56 | 102.01 | 8.23 ± 0.18 | 0.63 | Cl 80% |
| 103.30 | A | 104.02 | 102.71 | 6.96 ± 0.54 | 0.53 | Cl 79% |
| 103.92 | A | 104.78 | 103.14 | 8.68 ± 0.19 | 0.66 | Cl 74% |
| 105.66 | A | 106.61 | 104.83 | 9.44 ± 0.37 | 0.70 | Cl 79% |
| 106.58 | A | 107.48 | 105.75 | 9.22 ± 0.14 | 0.68 | Cl 79% |
| 107.68 | A | 108.60 | 106.85 | 9.32 ± 0.31 | 0.68 | Cl 82% |
| 109.52 | A | 110.28 | 108.81 | 7.79 ± 0.16 | 0.56 | Cl 72%, Br 17% |
| 110.54 | A | 111.18 | 109.95 | 6.51 ± 0.16 | 0.46 | Cl 70%, Br 17% |
| 110.86 | A | 111.33 | 110.44 | 4.72 ± 0.16 | 0.33 | Cl 61%, Br 22% |
| 111.85 | A | 112.47 | 111.30 | 6.26 ± 0.25 | 0.44 | Cl 69%, Br 19% |
| 112.24 | A | 112.72 | 111.81 | 4.83 ± 0.18 | 0.34 | Cl 63%, Br 22% |
| 113.17 | A | 113.81 | 112.58 | 6.55 ± 0.18 | 0.45 | Cl 70%, Br 21% |
| 113.65 | A | 114.28 | 113.06 | 6.47 ± 0.13 | 0.45 | Cl 69%, Br 21% |
| 114.95 | A | 115.56 | 114.40 | 6.15 ± 0.28 | 0.42 | Cl 62%, Br 19%, Ti 17% |
| 115.57 | A | 116.18 | 115.01 | 6.25 ± 0.17 | 0.42 | Cl 63%, Br 20%, Ti 16% |
| 117.92 | A | 118.48 | 117.41 | 5.66 ± 0.13 | 0.38 | Cl 85% |
| 118.41 | A | 119.20 | 117.67 | 8.15 ± 0.09 | 0.54 | Cl 87% |
| 118.81 | A | 119.51 | 118.17 | 7.09 ± 0.24 | 0.47 | Cl 82% |
| 120.19 | A | 120.60 | 119.83 | 4.07 ± 0.17 | 0.27 | Cl 72%, Br 19% |
| 120.85 | A | 121.62 | 120.15 | 7.77 ± 0.24 | 0.50 | Cl 84% |
| 122.62 | A | 123.25 | 122.07 | 6.28 ± 0.23 | 0.40 | Cl 81% |
| 123.49 | A | 124.38 | 122.70 | 8.89 ± 0.37 | 0.57 | Cl 72%, Br 19% |
| 124.50 | A | 125.56 | 123.51 | 10.86 ± 0.16 | 0.68 | Cl 85% |
| 125.53 | A | 126.37 | 124.76 | 8.58 ± 0.15 | 0.54 | Cl 82% |
| 125.96 | A | 127.00 | 124.99 | 10.68 ± 0.18 | 0.67 | Cl 77% |
| 127.57 | A | 127.93 | 127.31 | 3.28 ± 0.54 | 0.20 | Cl 81%, Ti 16% |
| 128.31 | A | 128.80 | 127.93 | 4.59 ± 0.44 | 0.28 | Cl 80% |
| 129.44 | A | 130.49 | 128.47 | 10.76 ± 0.16 | 0.65 | Cl 80% |
| 130.77 | A | 131.34 | 130.29 | 5.58 ± 0.32 | 0.34 | Cl 77% |
| 132.32 | A | 132.62 | 132.08 | 2.87 ± 0.22 | 0.17 | Cl 81%, Ti 17% |
| 133.64 | A | 134.33 | 132.99 | 7.09 ± 0.03 | 0.42 | Cl 69%, Na 17% |
| 134.71 | A | 135.21 | 134.29 | 4.91 ± 0.28 | 0.29 | Cl 79%, Ti 18% |
| 136.35 | A | 137.62 | 135.17 | 13.04 ± 0.20 | 0.75 | Cl 77% |
| 137.01 | A | 137.54 | 136.54 | 5.32 ± 0.15 | 0.30 | Cl 82%, Ti 16% |
| 139.70 | A | 140.56 | 138.88 | 8.95 ± 0.02 | 0.50 | Cl 69%, Na 19% |
| 141.94 | A | 142.83 | 141.09 | 9.24 ± 0.01 | 0.51 | Cl 71%, Na 18% |
| 147.51 | A | 148.03 | 147.06 | 5.18 ± 0.31 | 0.28 | Cl 80% |
| 150.95 | A | 152.45 | 149.52 | 15.57 ± 0.01 | 0.81 | Cl 73%, Na 19% |
| 151.63 | A | 152.12 | 151.19 | 4.96 ± 0.20 | 0.26 | Cl 78%, Al 17% |
| 157.62 | A | 158.95 | 156.32 | 13.95 ± 0.15 | 0.69 | Cl 63%, Na 27% |
| 163.68 | A | 164.23 | 163.20 | 5.47 ± 0.26 | 0.26 | Cl 80% |
| 165.07 | A | 165.58 | 164.59 | 5.26 ± 0.05 | 0.25 | Cl 74%, Al 18% |
| 165.65 | A | 166.20 | 165.15 | 5.57 ± 0.13 | 0.26 | Cl 76%, Al 16% |
| 170.64 | A | 171.06 | 170.28 | 4.16 ± 0.17 | 0.19 | Cl 70%, Al 19% |
| 171.21 | A | 171.67 | 170.79 | 4.69 ± 0.10 | 0.22 | Cl 74%, Al 18% |
| 174.58 | A | 175.06 | 174.16 | 4.79 ± 0.17 | 0.22 | Cl 79% |
| 176.39 | A | 177.06 | 175.77 | 6.86 ± 0.14 | 0.31 | Cl 80%, Al 15% |
| 181.50 | A | 182.36 | 180.63 | 9.20 ± 0.23 | 0.40 | Cl 63%, Na 26% |
| 185.81 | A | 186.57 | 185.06 | 7.97 ± 0.15 | 0.34 | Cl 63%, Na 24% |
| 188.41 | A | 189.23 | 187.59 | 8.74 ± 0.19 | 0.36 | Cl 58%, Na 27% |
| 190.20 | A | 191.13 | 189.28 | 9.79 ± 0.19 | 0.40 | Cl 61%, Na 24% |
| 190.94 | A | 191.88 | 190.02 | 9.86 ± 0.17 | 0.41 | Cl 68%, Na 19% |
| 196.94 | A | 197.54 | 196.37 | 6.21 ± 0.04 | 0.25 | Cl 74%, Al 17% |
| 199.68 | A | 200.38 | 198.96 | 7.50 ± 0.30 | 0.29 | Cl 61%, Na 23%, Al 16% |
| 203.53 | A | 205.51 | 201.53 | 21.11 ± 0.56 | 0.81 | Cl 48%, Na 42% |
| 289.06 | A | 289.50 | 288.61 | 4.73 ± 0.09 | 0.13 | Br 48%, Cl 35%, Ti 17% |
| 290.05 | A | 290.43 | 289.66 | 4.13 ± 0.10 | 0.11 | Br 48%, Cl 34%, Ti 17% |
| 291.05 | A | 291.52 | 290.58 | 5.02 ± 0.11 | 0.14 | Br 48%, Cl 35%, Ti 17% |
| 299.60 | A | 300.26 | 298.92 | 7.13 ± 0.25 | 0.19 | Cl 76%, Al 23% |
| 301.75 | A | 302.48 | 301.02 | 7.74 ± 0.19 | 0.20 | Cl 78%, Al 22% |
| 309.54 | A | 310.28 | 308.74 | 8.18 ± 0.43 | 0.21 | Cl 73%, Al 26%; stretches Al–Cl |
| 312.93 | A | 313.43 | 312.31 | 5.97 ± 0.83 | 0.15 | Cl 59% |
| 314.48 | A | 314.88 | 313.90 | 5.18 ± 1.06 | 0.13 | Cl 53%, Br 19%, Ti 17% |
| 326.39 | A | 326.91 | 325.84 | 5.67 ± 0.29 | 0.14 | Cl 50%, Br 30%, Ti 19% |
| 335.86 | A | 336.09 | 335.60 | 2.60 ± 0.17 | 0.06 | Cl 89%; stretches Al–Cl |
| 337.10 | A | 337.51 | 336.64 | 4.63 ± 0.39 | 0.11 | Cl 89%; stretches Al–Cl |
| 359.95 | A | 360.41 | 359.45 | 5.05 ± 0.28 | 0.11 | Cl 59%, Al 40%; stretches Al–Cl |
| 363.92 | A | 364.52 | 363.27 | 6.61 ± 0.47 | 0.14 | Cl 62%, Al 37%; stretches Al–Cl |
| 382.68 | A | 383.08 | 382.27 | 4.30 ± 0.12 | 0.09 | Cl 100%; stretches Ti–Cl |
| 388.32 | A | 388.63 | 387.99 | 3.36 ± 0.15 | 0.07 | Ti 69%, Br 24% |
| 389.15 | A | 389.36 | 388.93 | 2.25 ± 0.12 | 0.05 | Ti 71%, Br 25% |
| 391.06 | A | 391.29 | 390.81 | 2.58 ± 0.17 | 0.05 | Ti 65%, Br 23% |
| 396.19 | A | 396.67 | 395.60 | 5.64 ± 0.68 | 0.11 | Cl 65%, Al 33%; stretches Al–Cl |
| 400.81 | A | 401.39 | 400.20 | 6.35 ± 0.32 | 0.12 | Cl 53%, Al 32%; stretches Al–Cl |
| 415.82 | A | 416.20 | 415.40 | 4.25 ± 0.34 | 0.08 | Al 51%, Cl 47%; stretches Al–Cl |
| 422.03 | A | 422.57 | 421.45 | 5.98 ± 0.37 | 0.11 | Al 54%, Cl 44%; stretches Al–Cl |
| 436.05 | A | 436.14 | 435.76 | 2.06 ± 1.11 | 0.04 | Cl 52%, Ti 42%; stretches Ti–Cl |
| 440.59 | A | 440.80 | 440.26 | 2.88 ± 0.70 | 0.05 | Ti 49%, Cl 44%; stretches Ti–Cl |
| 459.95 | A | 460.27 | 459.63 | 3.39 ± 0.15 | 0.06 | Ti 50%, Cl 47%; stretches Ti–Cl |
| 461.14 | A | 461.41 | 460.85 | 2.95 ± 0.11 | 0.05 | Ti 50%, Cl 48%; stretches Ti–Cl |
| 464.50 | A | 464.80 | 464.19 | 3.21 ± 0.13 | 0.05 | Ti 50%, Cl 47%; stretches Ti–Cl |
| 477.15 | A | 477.42 | 476.80 | 3.30 ± 0.52 | 0.05 | Ti 50%, Cl 47%; stretches Ti–Cl |
| 485.76 | A | 486.08 | 485.37 | 3.80 ± 0.48 | 0.06 | Al 56%, Cl 40%; stretches Al–Cl |
| 487.10 | A | 487.46 | 486.71 | 3.99 ± 0.24 | 0.06 | Ti 51%, Cl 46%; stretches Ti–Cl |
| 488.39 | A | 488.78 | 487.98 | 4.22 ± 0.26 | 0.07 | Cl 44%, Ti 33%, Al 23%; stretches Ti–Cl |
| 488.94 | A | 489.26 | 488.57 | 3.67 ± 0.37 | 0.06 | Cl 45%, Ti 41%; stretches Ti–Cl |
| 491.27 | A | 491.66 | 490.85 | 4.26 ± 0.29 | 0.07 | Cl 44%, Ti 39%, Al 17%; stretches Ti–Cl |
| 493.22 | A | 493.53 | 492.89 | 3.40 ± 0.23 | 0.05 | Ti 48%, Cl 45%; stretches Ti–Cl |
| 495.12 | A | 495.39 | 494.78 | 3.22 ± 0.44 | 0.05 | Ti 52%, Cl 46%; stretches Ti–Cl |
| 497.03 | A | 497.51 | 496.52 | 5.27 ± 0.30 | 0.08 | Ti 53%, Cl 46%; stretches Ti–Cl |
| 500.56 | A | 500.77 | 500.17 | 3.20 ± 1.08 | 0.05 | Ti 51%, Cl 46%; stretches Ti–Cl |
| 503.70 | A | 504.21 | 503.12 | 5.81 ± 0.44 | 0.09 | Ti 51%, Cl 46%; stretches Ti–Cl |
| 506.71 | A | 507.37 | 505.92 | 7.67 ± 0.85 | 0.12 | Ti 51%, Cl 46%; stretches Ti–Cl |
| 515.84 | A | 516.36 | 515.26 | 5.84 ± 0.44 | 0.09 | Al 64%, Cl 34%; stretches Al–Cl |
| 520.94 | A | 521.47 | 520.38 | 5.78 ± 0.33 | 0.09 | Al 62%, Cl 35%; stretches Al–Cl |
| 524.02 | A | 524.57 | 523.34 | 6.53 ± 0.78 | 0.10 | Al 62%, Cl 35%; stretches Al–Cl |
| 530.00 | A | 530.57 | 529.32 | 6.64 ± 0.71 | 0.10 | Al 60%, Cl 35%; stretches Al–Cl |
| 566.92 | A | 567.44 | 566.38 | 5.62 ± 0.26 | 0.08 | Al 66%, Cl 34%; stretches Al–Cl |
| 572.13 | A | 572.79 | 571.43 | 7.23 ± 0.38 | 0.10 | Al 66%, Cl 33%; stretches Al–Cl |
| 576.29 | A | 576.58 | 575.87 | 3.72 ± 0.74 | 0.05 | Al 67%, Cl 33%; stretches Al–Cl |
| 579.17 | A | 579.53 | 578.55 | 5.19 ± 1.48 | 0.07 | Al 67%, Cl 32%; stretches Al–Cl |
| 587.08 | A | 587.32 | 586.77 | 2.93 ± 0.50 | 0.04 | Al 68%, Cl 32%; stretches Al–Cl |
| 588.44 | A | 588.69 | 588.11 | 3.08 ± 0.45 | 0.04 | Al 68%, Cl 32%; stretches Al–Cl |

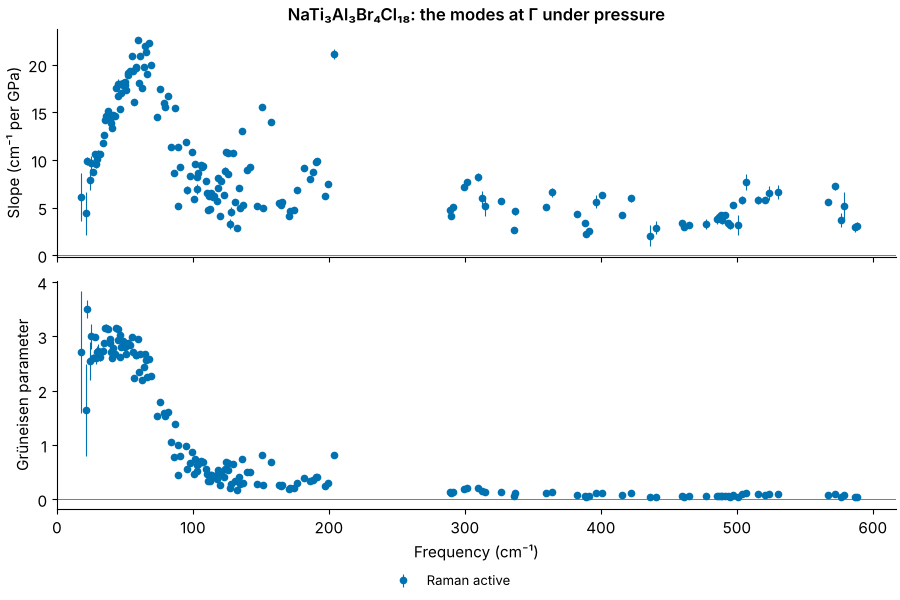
The slope with pressure (top) and the Grüneisen parameter (bottom) of each mode at Γ of ordering F1-1070 (P1). An error bar is half the difference between the slopes from squeezing and from stretching.

The error bars are numerical, and rounded up. They leave out the functional's own error, which is usually the larger, and all effects of temperature.

```
Our DFT code, r²SCAN+rVV10, the forces in the squeezed cell: 58 atoms (P1 at rest), 3×2×2 k-points, 500 eV, 7 s (median of 349 runs) on one NVIDIA GB200 GPU
Our DFT code, r²SCAN+rVV10, the forces in the stretched cell: 58 atoms (P1 at rest), 3×2×2 k-points, 500 eV, 7 s (median of 349 runs) on one NVIDIA GB200 GPU
```

## The linear electro-optic effect: polymorph F1 of NaTi3Al3Br4Cl18

### Ordering F1-1070 (P1)

It stands for 47% of the polymorph at 300 K. Its modes are its own, so what follows isn't averaged with other orderings.

The modes are from r²SCAN+rVV10, and the response to a field from r²SCAN, in our DFT code.

A field changes the inverse of ε∞ by r times the field, which is the linear electro-optic effect. In a field too fast for the crystal to change its shape, r has two parts. The electrons' is −4d/n⁴ along a principal axis, from the second-harmonic tensor d that was calculated with the piezoelectricity. In pm/V, with the light's pairs xx, yy, zz, yz, xz and xy as rows and the field along x, y and z as columns, it is:

```
-0.027   0.202  -0.146
-0.212  -0.108  -0.203
-0.093   0.033  -0.065
-0.409  -0.199   0.033
-0.143  -0.408  -0.092
 0.201  -0.209  -0.413
```

The ions' part comes from modes that both carry a dipole p and have a Raman tensor R. A field E moves the mode by p·E/ω², which changes ε∞ by 4πR/V times that. The dipoles and tensors are those calculated for the infrared and Raman spectra. Each mode gives the following to r₆₃, the largest entry of the whole, and to its own largest entry, in pm/V:

| cm⁻¹ | Symmetry | Size of p (e/√amu) | Size of R (Å²/√amu) | To r₆₃ | Its largest |
| --- | --- | --- | --- | --- | --- |
| 17.7 | A | 0.0106 | 0.174 | -0.0358 | 0.0625 |
| 21.1 | A | 0.0198 | 0.139 | 0.0008 | 0.0835 |
| 22.2 | A | 0.0114 | 0.160 | 0.0239 | 0.0385 |
| 24.5 | A | 0.0364 | 0.158 | -0.0809 | 0.0952 |
| 25.3 | A | 0.0268 | 0.093 | 0.0054 | 0.0465 |
| 26.2 | A | 0.0182 | 0.093 | 0.0001 | 0.0432 |
| 27.7 | A | 0.0192 | 0.211 | 0.0106 | 0.0636 |
| 28.9 | A | 0.0131 | 0.078 | -0.0038 | 0.0228 |
| 29.3 | A | 0.0267 | 0.216 | -0.0356 | 0.0771 |
| 30.4 | A | 0.0232 | 0.259 | -0.0087 | 0.0890 |
| 31.7 | A | 0.0144 | 0.198 | -0.0028 | 0.0301 |
| 33.7 | A | 0.0117 | 0.190 | 0.0006 | 0.0301 |
| 34.6 | A | 0.0098 | 0.164 | 0.0015 | 0.0212 |
| 35.3 | A | 0.0340 | 0.158 | -0.0024 | 0.0474 |
| 36.4 | A | 0.0069 | 0.153 | 0.0000 | 0.0142 |
| 37.9 | A | 0.0067 | 0.132 | -0.0027 | 0.0108 |
| 38.9 | A | 0.0184 | 0.268 | -0.0207 | 0.0300 |
| 39.2 | A | 0.0212 | 0.258 | 0.0040 | 0.0465 |
| 40.1 | A | 0.0066 | 0.186 | 0.0035 | 0.0110 |
| 40.4 | A | 0.0200 | 0.208 | 0.0034 | 0.0508 |
| 41.3 | A | 0.0116 | 0.131 | -0.0049 | 0.0089 |
| 43.0 | A | 0.0057 | 0.082 | 0.0026 | 0.0040 |
| 43.8 | A | 0.0181 | 0.319 | -0.0112 | 0.0318 |
| 44.6 | A | 0.0184 | 0.291 | -0.0047 | 0.0474 |
| 45.1 | A | 0.0153 | 0.288 | -0.0042 | 0.0263 |
| 46.2 | A | 0.0105 | 0.298 | 0.0048 | 0.0145 |
| 46.8 | A | 0.0060 | 0.196 | 0.0031 | 0.0076 |
| 47.5 | A | 0.0252 | 0.218 | -0.0036 | 0.0452 |
| 48.8 | A | 0.0158 | 0.208 | -0.0073 | 0.0154 |
| 49.1 | A | 0.0167 | 0.186 | 0.0102 | 0.0149 |
| 49.9 | A | 0.0102 | 0.155 | -0.0007 | 0.0131 |
| 50.3 | A | 0.0331 | 0.164 | 0.0064 | 0.0290 |
| 51.1 | A | 0.0164 | 0.198 | 0.0001 | 0.0196 |
| 52.1 | A | 0.0153 | 0.206 | -0.0005 | 0.0245 |
| 52.4 | A | 0.0345 | 0.290 | -0.0295 | 0.0361 |
| 53.6 | A | 0.0357 | 0.259 | 0.0235 | 0.0520 |
| 55.0 | A | 0.0271 | 0.286 | -0.0043 | 0.0294 |
| 55.9 | A | 0.0137 | 0.195 | -0.0030 | 0.0111 |
| 56.6 | A | 0.0408 | 0.284 | -0.0157 | 0.0477 |
| 58.0 | A | 0.0168 | 0.296 | -0.0056 | 0.0147 |
| 58.3 | A | 0.0177 | 0.338 | 0.0007 | 0.0369 |
| 59.9 | A | 0.0142 | 0.305 | 0.0002 | 0.0161 |
| 60.5 | A | 0.0293 | 0.227 | -0.0129 | 0.0213 |
| 61.3 | A | 0.0303 | 0.422 | -0.0145 | 0.0447 |
| 62.9 | A | 0.0314 | 0.347 | 0.0153 | 0.0382 |
| 63.8 | A | 0.0092 | 0.291 | -0.0059 | 0.0065 |
| 64.7 | A | 0.0252 | 0.111 | 0.0003 | 0.0065 |
| 65.4 | A | 0.0324 | 0.168 | -0.0088 | 0.0100 |
| 66.5 | A | 0.0527 | 0.213 | -0.0051 | 0.0298 |
| 67.6 | A | 0.0273 | 0.274 | 0.0115 | 0.0165 |
| 69.1 | A | 0.0363 | 0.277 | -0.0031 | 0.0293 |
| 73.9 | A | 0.0378 | 0.203 | 0.0013 | 0.0271 |
| 76.1 | A | 0.0345 | 0.271 | -0.0008 | 0.0304 |
| 78.5 | A | 0.0487 | 0.417 | 0.0049 | 0.0400 |
| 79.5 | A | 0.0093 | 0.220 | -0.0012 | 0.0047 |
| 81.7 | A | 0.0793 | 0.332 | -0.0074 | 0.0370 |
| 84.2 | A | 0.0743 | 0.341 | 0.0139 | 0.0461 |
| 85.8 | A | 0.0427 | 0.427 | 0.0063 | 0.0282 |
| 87.0 | A | 0.0346 | 0.471 | -0.0053 | 0.0314 |
| 89.0 | A | 0.0464 | 0.508 | 0.0067 | 0.0385 |
| 89.4 | A | 0.0203 | 1.712 | -0.0192 | 0.0440 |
| 90.8 | A | 0.0177 | 0.454 | 0.0017 | 0.0136 |
| 95.3 | A | 0.0240 | 0.760 | -0.0087 | 0.0251 |
| 95.5 | A | 0.0567 | 0.384 | -0.0004 | 0.0349 |
| 97.6 | A | 0.0815 | 1.241 | 0.0182 | 0.1352 |
| 99.0 | A | 0.0604 | 0.995 | 0.0221 | 0.0528 |
| 101.1 | A | 0.0257 | 0.993 | 0.0009 | 0.0397 |
| 101.4 | A | 0.0448 | 1.328 | -0.0060 | 0.0748 |
| 102.7 | A | 0.0390 | 1.320 | -0.0504 | 0.0566 |
| 103.3 | A | 0.0182 | 0.894 | 0.0001 | 0.0245 |
| 103.9 | A | 0.0478 | 1.288 | -0.0225 | 0.0700 |
| 105.7 | A | 0.0121 | 1.287 | 0.0036 | 0.0217 |
| 106.6 | A | 0.0339 | 0.648 | -0.0094 | 0.0196 |
| 107.7 | A | 0.0693 | 0.837 | -0.0407 | 0.0780 |
| 109.5 | A | 0.0229 | 0.610 | 0.0011 | 0.0107 |
| 110.5 | A | 0.0487 | 0.485 | -0.0127 | 0.0307 |
| 110.9 | A | 0.0313 | 0.927 | 0.0011 | 0.0270 |
| 111.8 | A | 0.0646 | 0.411 | -0.0200 | 0.0225 |
| 112.2 | A | 0.0447 | 1.891 | -0.0015 | 0.1253 |
| 113.2 | A | 0.0646 | 0.707 | 0.0001 | 0.0408 |
| 113.6 | A | 0.0467 | 1.482 | 0.0103 | 0.0435 |
| 114.9 | A | 0.0577 | 0.950 | 0.0107 | 0.0518 |
| 115.6 | A | 0.0719 | 1.085 | -0.0142 | 0.0727 |
| 117.9 | A | 0.0503 | 0.924 | 0.0091 | 0.0373 |
| 118.4 | A | 0.0508 | 1.382 | -0.0235 | 0.0438 |
| 118.8 | A | 0.1155 | 0.690 | -0.0180 | 0.0714 |
| 120.2 | A | 0.0609 | 1.126 | 0.0183 | 0.0414 |
| 120.8 | A | 0.0591 | 1.185 | 0.0388 | 0.0565 |
| 122.6 | A | 0.0552 | 1.009 | -0.0182 | 0.0563 |
| 123.5 | A | 0.0354 | 1.178 | -0.0206 | 0.0314 |
| 124.5 | A | 0.0961 | 0.974 | -0.0010 | 0.0624 |
| 125.5 | A | 0.0106 | 1.449 | -0.0028 | 0.0171 |
| 126.0 | A | 0.0513 | 1.811 | 0.0345 | 0.0813 |
| 127.6 | A | 0.0566 | 1.255 | -0.0625 | 0.0625 |
| 128.3 | A | 0.0390 | 1.405 | 0.0386 | 0.0386 |
| 129.4 | A | 0.0815 | 1.273 | 0.0005 | 0.0768 |
| 130.8 | A | 0.0876 | 1.058 | -0.0346 | 0.0432 |
| 132.3 | A | 0.0293 | 1.002 | 0.0002 | 0.0136 |
| 133.6 | A | 0.1175 | 0.382 | -0.0008 | 0.0245 |
| 134.7 | A | 0.0996 | 0.772 | -0.0011 | 0.0476 |
| 136.4 | A | 0.0932 | 1.066 | 0.0043 | 0.0609 |
| 137.0 | A | 0.0672 | 1.604 | -0.0088 | 0.0834 |
| 139.7 | A | 0.0408 | 0.173 | -0.0002 | 0.0041 |
| 141.9 | A | 0.0139 | 0.280 | -0.0003 | 0.0025 |
| 147.5 | A | 0.2689 | 0.521 | -0.0004 | 0.0834 |
| 151.0 | A | 0.1092 | 0.507 | -0.0039 | 0.0265 |
| 151.6 | A | 0.0426 | 0.340 | 0.0005 | 0.0092 |
| 157.6 | A | 0.0487 | 0.174 | 0.0012 | 0.0064 |
| 163.7 | A | 0.1383 | 1.194 | 0.0296 | 0.0721 |
| 165.1 | A | 0.1830 | 0.563 | -0.0113 | 0.0441 |
| 165.7 | A | 0.1518 | 0.315 | -0.0015 | 0.0226 |
| 170.6 | A | 0.4562 | 0.863 | -0.0422 | 0.1336 |
| 171.2 | A | 0.0513 | 0.184 | -0.0003 | 0.0042 |
| 174.6 | A | 0.0704 | 0.682 | 0.0019 | 0.0199 |
| 176.4 | A | 0.0972 | 0.319 | -0.0006 | 0.0134 |
| 181.5 | A | 0.1208 | 0.179 | 0.0002 | 0.0075 |
| 185.8 | A | 0.2814 | 0.755 | 0.0018 | 0.1019 |
| 188.4 | A | 0.3303 | 0.404 | 0.0000 | 0.0490 |
| 190.2 | A | 0.3395 | 0.410 | 0.0071 | 0.0713 |
| 190.9 | A | 0.2440 | 0.239 | 0.0099 | 0.0210 |
| 196.9 | A | 0.0193 | 0.086 | -0.0001 | 0.0006 |
| 199.7 | A | 0.1939 | 0.335 | 0.0120 | 0.0271 |
| 203.5 | A | 0.1935 | 0.238 | 0.0079 | 0.0108 |
| 289.1 | A | 0.1189 | 3.196 | -0.0001 | 0.0588 |
| 290.0 | A | 0.1299 | 3.870 | -0.0004 | 0.0887 |
| 291.0 | A | 0.1002 | 2.904 | 0.0000 | 0.0443 |
| 299.6 | A | 0.0269 | 0.846 | 0.0004 | 0.0024 |
| 301.8 | A | 0.1014 | 3.305 | 0.0009 | 0.0561 |
| 309.5 | A | 0.3653 | 0.350 | -0.0040 | 0.0234 |
| 312.9 | A | 0.3905 | 2.087 | -0.0010 | 0.1574 |
| 314.5 | A | 0.4697 | 3.128 | 0.0036 | 0.1924 |
| 326.4 | A | 0.1394 | 3.543 | 0.0014 | 0.0653 |
| 335.9 | A | 0.2830 | 0.127 | -0.0006 | 0.0044 |
| 337.1 | A | 0.2790 | 0.494 | -0.0028 | 0.0175 |
| 359.9 | A | 0.8209 | 0.632 | -0.0108 | 0.0470 |
| 363.9 | A | 0.2920 | 0.299 | -0.0015 | 0.0078 |
| 382.7 | A | 0.0107 | 3.839 | -0.0001 | 0.0044 |
| 388.3 | A | 0.3075 | 0.669 | -0.0002 | 0.0168 |
| 389.1 | A | 0.4891 | 0.638 | -0.0185 | 0.0280 |
| 391.1 | A | 0.6815 | 0.984 | -0.0128 | 0.0713 |
| 396.2 | A | 0.1183 | 1.055 | -0.0013 | 0.0112 |
| 400.8 | A | 0.2340 | 2.443 | -0.0061 | 0.0574 |
| 415.8 | A | 0.5240 | 0.536 | 0.0019 | 0.0238 |
| 422.0 | A | 0.0695 | 0.624 | -0.0001 | 0.0032 |
| 436.1 | A | 0.2664 | 2.872 | 0.0009 | 0.0589 |
| 440.6 | A | 0.5886 | 1.463 | 0.0255 | 0.0559 |
| 460.0 | A | 0.4650 | 1.341 | -0.0003 | 0.0475 |
| 461.1 | A | 0.6988 | 0.751 | -0.0016 | 0.0413 |
| 464.5 | A | 0.2470 | 1.278 | -0.0027 | 0.0249 |
| 477.2 | A | 0.5809 | 1.035 | -0.0010 | 0.0260 |
| 485.8 | A | 0.1364 | 0.706 | 0.0005 | 0.0064 |
| 487.1 | A | 0.9209 | 0.596 | -0.0029 | 0.0298 |
| 488.4 | A | 0.4365 | 1.318 | 0.0094 | 0.0309 |
| 488.9 | A | 0.6703 | 1.200 | 0.0055 | 0.0467 |
| 491.3 | A | 0.4420 | 0.963 | -0.0096 | 0.0248 |
| 493.2 | A | 0.5610 | 1.106 | 0.0077 | 0.0515 |
| 495.1 | A | 0.2593 | 0.595 | -0.0002 | 0.0105 |
| 497.0 | A | 0.1710 | 0.424 | -0.0017 | 0.0033 |
| 500.6 | A | 0.2464 | 0.750 | 0.0048 | 0.0082 |
| 503.7 | A | 0.4658 | 1.053 | 0.0183 | 0.0183 |
| 506.7 | A | 0.3509 | 1.301 | 0.0037 | 0.0179 |
| 515.8 | A | 0.8980 | 1.252 | 0.0001 | 0.0603 |
| 520.9 | A | 0.3996 | 0.810 | -0.0191 | 0.0191 |
| 524.0 | A | 0.3693 | 0.740 | -0.0122 | 0.0122 |
| 530.0 | A | 0.1199 | 0.244 | -0.0004 | 0.0012 |
| 566.9 | A | 0.5022 | 0.749 | 0.0019 | 0.0161 |
| 572.1 | A | 0.1474 | 0.224 | -0.0001 | 0.0010 |
| 576.3 | A | 0.7631 | 1.787 | 0.0043 | 0.0613 |
| 579.2 | A | 0.1500 | 0.521 | 0.0003 | 0.0031 |
| 587.1 | A | 0.1662 | 0.237 | -0.0001 | 0.0010 |
| 588.4 | A | 0.8608 | 0.819 | -0.0014 | 0.0305 |

Together with the electrons' part, the tensor at zero strain is:

```
 0.135   0.424  -0.284
-0.254  -0.400  -0.353
-0.220   0.068  -0.384
-0.343  -0.149   0.410
-0.269  -0.467  -0.092
 0.197  -0.153  -0.796
```

So r₆₃ is -0.413 from the electrons plus -0.383 from the ions, or -0.796 pm/V. The bound on d gives an error of 0.014, an error of 0.434 Å² in each atom's Raman slopes 0.167, the tests of the frequencies 0.001 and the error of ε∞ 0.011, which is 0.168 in quadrature. A slow field also strains the crystal, which adds a part that isn't included. The light's frequency is taken as zero.

The error bars are numerical, and rounded up. They leave out the functional's own error, which is usually the larger, and all effects of temperature.

### Ordering F1-533 (P1)

It stands for 15% of the polymorph at 300 K. Its modes are its own, so what follows isn't averaged with other orderings.

The modes are from r²SCAN+rVV10, and the response to a field from r²SCAN, in our DFT code.

A field changes the inverse of ε∞ by r times the field, which is the linear electro-optic effect. In a field too fast for the crystal to change its shape, r has two parts. The electrons' is −4d/n⁴ along a principal axis, from the second-harmonic tensor d that was calculated with the piezoelectricity. In pm/V, with the light's pairs xx, yy, zz, yz, xz and xy as rows and the field along x, y and z as columns, it is:

```
 0.173   0.099  -0.095
-0.063   0.117  -0.183
-0.015  -0.016  -0.044
-0.187  -0.183  -0.014
-0.095  -0.184  -0.013
 0.098  -0.060  -0.183
```

The ions' part comes from modes that both carry a dipole p and have a Raman tensor R. A field E moves the mode by p·E/ω², which changes ε∞ by 4πR/V times that. The dipoles and tensors are those calculated for the infrared and Raman spectra. Each mode gives the following to r₆₃, the largest entry of the whole, and to its own largest entry, in pm/V:

| cm⁻¹ | Symmetry | Size of p (e/√amu) | Size of R (Å²/√amu) | To r₆₃ | Its largest |
| --- | --- | --- | --- | --- | --- |
| 14.8 | A | 0.0071 | 0.042 | -0.0162 | 0.0162 |
| 18.5 | A | 0.0017 | 0.068 | -0.0011 | 0.0053 |
| 20.5 | A | 0.0509 | 0.190 | -0.0658 | 0.2513 |
| 23.9 | A | 0.0088 | 0.123 | -0.0137 | 0.0144 |
| 24.3 | A | 0.0264 | 0.210 | -0.0370 | 0.1359 |
| 26.7 | A | 0.0116 | 0.114 | 0.0004 | 0.0266 |
| 26.9 | A | 0.0184 | 0.136 | -0.0199 | 0.0437 |
| 27.3 | A | 0.0153 | 0.100 | 0.0058 | 0.0291 |
| 29.3 | A | 0.0280 | 0.286 | -0.0491 | 0.1249 |
| 30.9 | A | 0.0118 | 0.080 | -0.0063 | 0.0112 |
| 31.7 | A | 0.0297 | 0.140 | -0.0131 | 0.0551 |
| 32.0 | A | 0.0128 | 0.090 | -0.0013 | 0.0138 |
| 33.6 | A | 0.0160 | 0.206 | -0.0102 | 0.0278 |
| 35.0 | A | 0.0100 | 0.263 | 0.0185 | 0.0277 |
| 35.6 | A | 0.0096 | 0.234 | 0.0103 | 0.0290 |
| 35.9 | A | 0.0078 | 0.134 | -0.0066 | 0.0133 |
| 36.7 | A | 0.0068 | 0.268 | 0.0045 | 0.0196 |
| 37.7 | A | 0.0226 | 0.226 | 0.0128 | 0.0343 |
| 38.2 | A | 0.0133 | 0.200 | -0.0123 | 0.0243 |
| 38.6 | A | 0.0113 | 0.259 | -0.0101 | 0.0202 |
| 40.0 | A | 0.0092 | 0.159 | -0.0081 | 0.0109 |
| 41.0 | A | 0.0066 | 0.099 | -0.0020 | 0.0047 |
| 42.4 | A | 0.0130 | 0.159 | -0.0008 | 0.0155 |
| 43.5 | A | 0.0256 | 0.254 | -0.0083 | 0.0482 |
| 43.9 | A | 0.0137 | 0.141 | 0.0103 | 0.0103 |
| 45.1 | A | 0.0163 | 0.457 | 0.0290 | 0.0296 |
| 45.6 | A | 0.0274 | 0.413 | 0.0156 | 0.0764 |
| 46.3 | A | 0.0334 | 0.364 | -0.0138 | 0.0615 |
| 47.0 | A | 0.0095 | 0.069 | -0.0001 | 0.0039 |
| 48.6 | A | 0.0064 | 0.160 | 0.0001 | 0.0064 |
| 49.8 | A | 0.0086 | 0.189 | 0.0000 | 0.0083 |
| 50.0 | A | 0.0075 | 0.077 | 0.0004 | 0.0033 |
| 50.7 | A | 0.0182 | 0.337 | 0.0006 | 0.0381 |
| 51.7 | A | 0.0307 | 0.305 | 0.0107 | 0.0550 |
| 52.2 | A | 0.0104 | 0.185 | 0.0007 | 0.0120 |
| 53.4 | A | 0.0512 | 0.313 | 0.0321 | 0.0783 |
| 54.0 | A | 0.0151 | 0.182 | 0.0020 | 0.0163 |
| 55.5 | A | 0.0105 | 0.155 | -0.0081 | 0.0081 |
| 56.2 | A | 0.0027 | 0.326 | -0.0004 | 0.0054 |
| 57.4 | A | 0.0244 | 0.362 | -0.0319 | 0.0344 |
| 58.8 | A | 0.0234 | 0.308 | 0.0197 | 0.0276 |
| 59.2 | A | 0.0405 | 0.261 | 0.0131 | 0.0347 |
| 60.5 | A | 0.0303 | 0.090 | 0.0063 | 0.0121 |
| 61.4 | A | 0.0190 | 0.044 | -0.0017 | 0.0049 |
| 63.2 | A | 0.0177 | 0.070 | 0.0027 | 0.0033 |
| 63.9 | A | 0.0349 | 0.185 | -0.0032 | 0.0180 |
| 64.5 | A | 0.0241 | 0.292 | 0.0001 | 0.0242 |
| 65.1 | A | 0.0075 | 0.212 | -0.0003 | 0.0034 |
| 66.4 | A | 0.0267 | 0.359 | -0.0002 | 0.0247 |
| 68.9 | A | 0.0439 | 0.324 | 0.0004 | 0.0360 |
| 70.9 | A | 0.0489 | 0.343 | -0.0034 | 0.0431 |
| 75.0 | A | 0.0404 | 0.314 | -0.0002 | 0.0473 |
| 76.5 | A | 0.0083 | 0.163 | -0.0016 | 0.0039 |
| 78.1 | A | 0.0380 | 0.352 | -0.0125 | 0.0238 |
| 80.0 | A | 0.0056 | 0.055 | 0.0000 | 0.0006 |
| 82.6 | A | 0.0831 | 0.443 | 0.0265 | 0.0434 |
| 83.6 | A | 0.0227 | 0.184 | 0.0009 | 0.0081 |
| 84.9 | A | 0.0796 | 0.581 | 0.0199 | 0.0777 |
| 85.3 | A | 0.0309 | 1.014 | 0.0119 | 0.0441 |
| 87.9 | A | 0.0034 | 0.199 | 0.0000 | 0.0009 |
| 88.9 | A | 0.0069 | 0.187 | -0.0023 | 0.0023 |
| 90.9 | A | 0.0295 | 1.743 | -0.0514 | 0.0670 |
| 95.6 | A | 0.0532 | 0.559 | -0.0045 | 0.0388 |
| 96.2 | A | 0.0163 | 0.380 | -0.0019 | 0.0066 |
| 97.1 | A | 0.0961 | 0.691 | -0.0337 | 0.0963 |
| 100.3 | A | 0.0390 | 0.708 | -0.0101 | 0.0417 |
| 101.7 | A | 0.0456 | 0.729 | -0.0117 | 0.0328 |
| 102.4 | A | 0.0177 | 1.286 | 0.0056 | 0.0356 |
| 103.7 | A | 0.0396 | 1.295 | 0.0089 | 0.0678 |
| 104.1 | A | 0.0255 | 0.237 | -0.0018 | 0.0085 |
| 105.5 | A | 0.0295 | 1.720 | -0.0261 | 0.0631 |
| 105.8 | A | 0.0658 | 0.564 | -0.0208 | 0.0401 |
| 107.4 | A | 0.0052 | 1.193 | -0.0036 | 0.0070 |
| 108.5 | A | 0.0588 | 1.453 | -0.0564 | 0.1165 |
| 110.5 | A | 0.0142 | 1.915 | 0.0181 | 0.0255 |
| 111.4 | A | 0.0140 | 0.472 | -0.0022 | 0.0096 |
| 111.7 | A | 0.0217 | 0.674 | 0.0170 | 0.0170 |
| 113.3 | A | 0.0349 | 1.635 | -0.0317 | 0.0381 |
| 113.8 | A | 0.0305 | 1.293 | -0.0317 | 0.0346 |
| 114.4 | A | 0.0249 | 0.620 | 0.0011 | 0.0163 |
| 115.0 | A | 0.0180 | 0.730 | 0.0078 | 0.0104 |
| 115.4 | A | 0.0393 | 1.315 | 0.0333 | 0.0618 |
| 117.2 | A | 0.0783 | 0.713 | 0.0109 | 0.0446 |
| 118.0 | A | 0.1428 | 0.838 | -0.0081 | 0.1131 |
| 119.3 | A | 0.0867 | 0.273 | 0.0063 | 0.0195 |
| 120.2 | A | 0.0298 | 1.309 | -0.0027 | 0.0441 |
| 120.9 | A | 0.0545 | 1.293 | -0.0002 | 0.0701 |
| 121.8 | A | 0.0245 | 1.387 | -0.0103 | 0.0222 |
| 122.9 | A | 0.0250 | 0.789 | -0.0079 | 0.0182 |
| 123.8 | A | 0.0181 | 0.853 | -0.0069 | 0.0153 |
| 125.0 | A | 0.0372 | 1.641 | -0.0489 | 0.0489 |
| 125.5 | A | 0.1335 | 1.612 | 0.0006 | 0.1587 |
| 126.1 | A | 0.0550 | 1.586 | -0.0236 | 0.0539 |
| 127.0 | A | 0.0294 | 0.548 | -0.0007 | 0.0124 |
| 127.9 | A | 0.0169 | 1.101 | -0.0003 | 0.0163 |
| 128.7 | A | 0.0408 | 0.782 | -0.0034 | 0.0183 |
| 129.4 | A | 0.0368 | 2.011 | 0.0370 | 0.0448 |
| 132.3 | A | 0.0402 | 0.784 | -0.0110 | 0.0170 |
| 134.5 | A | 0.1257 | 0.903 | 0.0014 | 0.0649 |
| 135.4 | A | 0.1086 | 0.988 | -0.0152 | 0.0538 |
| 136.6 | A | 0.0725 | 0.897 | 0.0003 | 0.0374 |
| 138.9 | A | 0.0909 | 0.913 | -0.0141 | 0.0299 |
| 140.4 | A | 0.0501 | 0.451 | -0.0010 | 0.0115 |
| 143.2 | A | 0.0328 | 0.546 | -0.0002 | 0.0115 |
| 147.7 | A | 0.2993 | 0.451 | 0.0052 | 0.0894 |
| 150.9 | A | 0.0077 | 0.108 | 0.0000 | 0.0004 |
| 153.0 | A | 0.0886 | 0.853 | -0.0004 | 0.0444 |
| 158.8 | A | 0.0279 | 0.116 | 0.0002 | 0.0014 |
| 162.9 | A | 0.1479 | 1.289 | 0.0133 | 0.0913 |
| 165.4 | A | 0.0813 | 0.165 | 0.0003 | 0.0065 |
| 166.2 | A | 0.2129 | 0.469 | -0.0116 | 0.0521 |
| 170.7 | A | 0.3612 | 0.537 | -0.0089 | 0.0759 |
| 171.7 | A | 0.2819 | 0.467 | -0.0080 | 0.0538 |
| 175.7 | A | 0.1564 | 0.763 | -0.0019 | 0.0481 |
| 176.7 | A | 0.0321 | 0.149 | -0.0002 | 0.0018 |
| 181.0 | A | 0.0590 | 0.082 | 0.0000 | 0.0027 |
| 184.8 | A | 0.2912 | 0.800 | 0.0042 | 0.1041 |
| 189.0 | A | 0.0198 | 0.014 | 0.0000 | 0.0001 |
| 189.3 | A | 0.4704 | 0.568 | 0.0037 | 0.1220 |
| 190.3 | A | 0.2662 | 0.255 | 0.0166 | 0.0245 |
| 196.4 | A | 0.0135 | 0.080 | 0.0000 | 0.0004 |
| 200.1 | A | 0.2192 | 0.302 | 0.0155 | 0.0241 |
| 202.6 | A | 0.1559 | 0.191 | 0.0072 | 0.0080 |
| 290.6 | A | 0.1298 | 3.585 | -0.0020 | 0.0726 |
| 291.8 | A | 0.1083 | 3.089 | -0.0010 | 0.0422 |
| 291.9 | A | 0.1078 | 3.176 | -0.0013 | 0.0426 |
| 299.1 | A | 0.0303 | 0.409 | -0.0001 | 0.0021 |
| 301.1 | A | 0.1144 | 3.572 | 0.0087 | 0.0450 |
| 309.3 | A | 0.0487 | 0.190 | 0.0001 | 0.0011 |
| 311.0 | A | 0.6563 | 0.652 | -0.0099 | 0.0784 |
| 324.9 | A | 0.1604 | 3.199 | 0.0000 | 0.0892 |
| 328.3 | A | 0.1065 | 3.872 | 0.0013 | 0.0524 |
| 336.7 | A | 0.2754 | 0.182 | -0.0011 | 0.0068 |
| 337.4 | A | 0.2766 | 0.157 | -0.0018 | 0.0063 |
| 361.3 | A | 0.8226 | 0.702 | -0.0096 | 0.0544 |
| 364.5 | A | 0.2221 | 0.220 | -0.0007 | 0.0044 |
| 381.7 | A | 0.1668 | 3.880 | 0.0021 | 0.0720 |
| 393.1 | A | 0.5092 | 1.255 | -0.0070 | 0.0630 |
| 394.3 | A | 0.5156 | 0.673 | -0.0102 | 0.0250 |
| 395.1 | A | 0.5911 | 1.427 | -0.0204 | 0.0741 |
| 396.4 | A | 0.1464 | 0.411 | -0.0001 | 0.0055 |
| 399.3 | A | 0.3429 | 2.155 | -0.0042 | 0.0634 |
| 416.3 | A | 0.5141 | 0.501 | 0.0021 | 0.0187 |
| 422.6 | A | 0.0634 | 0.110 | 0.0002 | 0.0005 |
| 436.5 | A | 0.4984 | 1.714 | 0.0204 | 0.0694 |
| 442.0 | A | 0.5752 | 2.123 | 0.0052 | 0.0857 |
| 457.1 | A | 0.6291 | 1.227 | -0.0159 | 0.0749 |
| 458.1 | A | 0.2853 | 0.682 | -0.0085 | 0.0193 |
| 462.4 | A | 0.3648 | 0.962 | 0.0008 | 0.0187 |
| 473.7 | A | 0.4505 | 1.105 | 0.0134 | 0.0328 |
| 480.2 | A | 0.6841 | 0.775 | -0.0001 | 0.0388 |
| 484.4 | A | 0.5260 | 0.980 | 0.0005 | 0.0281 |
| 486.5 | A | 0.4398 | 0.554 | 0.0000 | 0.0114 |
| 488.0 | A | 0.5467 | 0.486 | 0.0013 | 0.0102 |
| 489.7 | A | 0.4844 | 1.650 | 0.0084 | 0.0381 |
| 490.9 | A | 0.4549 | 1.478 | -0.0016 | 0.0448 |
| 491.7 | A | 0.4193 | 0.840 | -0.0031 | 0.0203 |
| 494.1 | A | 0.3650 | 0.427 | -0.0055 | 0.0083 |
| 498.9 | A | 0.6322 | 1.062 | 0.0259 | 0.0259 |
| 502.9 | A | 0.3805 | 1.052 | 0.0128 | 0.0151 |
| 507.2 | A | 0.2368 | 0.538 | 0.0013 | 0.0048 |
| 516.7 | A | 0.9142 | 1.272 | -0.0004 | 0.0639 |
| 522.4 | A | 0.4021 | 0.754 | -0.0178 | 0.0178 |
| 522.7 | A | 0.2634 | 0.466 | -0.0073 | 0.0073 |
| 530.4 | A | 0.0154 | 0.062 | 0.0000 | 0.0000 |
| 566.2 | A | 0.5075 | 0.808 | 0.0028 | 0.0142 |
| 570.2 | A | 0.0133 | 0.040 | 0.0000 | 0.0000 |
| 577.4 | A | 0.7417 | 1.879 | 0.0041 | 0.0633 |
| 580.0 | A | 0.0154 | 0.137 | 0.0000 | 0.0001 |
| 586.2 | A | 0.0561 | 0.107 | 0.0000 | 0.0002 |
| 587.7 | A | 0.8975 | 0.809 | -0.0007 | 0.0299 |

Together with the electrons' part, the tensor at zero strain is:

```
 0.425   0.072  -0.296
-0.137  -0.214  -0.349
-0.057   0.101  -0.105
-0.206  -0.164   0.454
-0.214  -0.226   0.111
 0.139   0.027  -0.566
```

So r₆₃ is -0.183 from the electrons plus -0.383 from the ions, or -0.566 pm/V. The bound on d gives an error of 0.006, an error of 0.507 Å² in each atom's Raman slopes 0.244, the tests of the frequencies 0.000 and the error of ε∞ 0.008, which is 0.245 in quadrature. A slow field also strains the crystal, which adds a part that isn't included. The light's frequency is taken as zero.

The error bars are numerical, and rounded up. They leave out the functional's own error, which is usually the larger, and all effects of temperature.

### Ordering F1-216 (P1)

It stands for 15% of the polymorph at 300 K. Its modes are its own, so what follows isn't averaged with other orderings.

The modes are from r²SCAN+rVV10, and the response to a field from r²SCAN, in our DFT code.

A field changes the inverse of ε∞ by r times the field, which is the linear electro-optic effect. In a field too fast for the crystal to change its shape, r has two parts. The electrons' is −4d/n⁴ along a principal axis, from the second-harmonic tensor d that was calculated with the piezoelectricity. In pm/V, with the light's pairs xx, yy, zz, yz, xz and xy as rows and the field along x, y and z as columns, it is:

```
-0.265   0.309  -0.206
-0.127   0.399  -0.120
 0.069  -0.030   0.036
-0.448  -0.118  -0.028
-0.209  -0.442   0.075
 0.311  -0.118  -0.435
```

The ions' part comes from modes that both carry a dipole p and have a Raman tensor R. A field E moves the mode by p·E/ω², which changes ε∞ by 4πR/V times that. The dipoles and tensors are those calculated for the infrared and Raman spectra. Each mode gives the following to r₆₃, the largest entry of the whole, and to its own largest entry, in pm/V:

| cm⁻¹ | Symmetry | Size of p (e/√amu) | Size of R (Å²/√amu) | To r₆₃ | Its largest |
| --- | --- | --- | --- | --- | --- |
| 15.1 | A | 0.0035 | 0.098 | 0.0000 | 0.0212 |
| 19.7 | A | 0.0499 | 0.139 | -0.0936 | 0.1552 |
| 21.1 | A | 0.0084 | 0.092 | -0.0004 | 0.0262 |
| 23.5 | A | 0.0088 | 0.178 | -0.0011 | 0.0466 |
| 24.7 | A | 0.0066 | 0.072 | -0.0015 | 0.0098 |
| 26.1 | A | 0.0196 | 0.256 | -0.0407 | 0.0924 |
| 26.5 | A | 0.0165 | 0.183 | 0.0012 | 0.0798 |
| 27.3 | A | 0.0127 | 0.133 | -0.0132 | 0.0253 |
| 29.3 | A | 0.0238 | 0.231 | -0.0464 | 0.0701 |
| 30.8 | A | 0.0212 | 0.165 | -0.0111 | 0.0689 |
| 31.1 | A | 0.0091 | 0.198 | -0.0003 | 0.0248 |
| 32.1 | A | 0.0240 | 0.204 | -0.0058 | 0.0680 |
| 33.2 | A | 0.0137 | 0.111 | -0.0105 | 0.0145 |
| 34.3 | A | 0.0059 | 0.118 | -0.0071 | 0.0071 |
| 35.4 | A | 0.0253 | 0.360 | 0.0080 | 0.1085 |
| 36.8 | A | 0.0052 | 0.258 | -0.0008 | 0.0157 |
| 37.6 | A | 0.0087 | 0.206 | 0.0059 | 0.0164 |
| 38.7 | A | 0.0166 | 0.193 | 0.0045 | 0.0304 |
| 39.5 | A | 0.0168 | 0.212 | -0.0106 | 0.0332 |
| 40.3 | A | 0.0210 | 0.243 | 0.0113 | 0.0417 |
| 40.9 | A | 0.0114 | 0.153 | -0.0001 | 0.0162 |
| 41.2 | A | 0.0070 | 0.218 | 0.0064 | 0.0124 |
| 42.1 | A | 0.0030 | 0.190 | 0.0004 | 0.0056 |
| 43.6 | A | 0.0177 | 0.212 | 0.0001 | 0.0206 |
| 44.7 | A | 0.0282 | 0.202 | -0.0193 | 0.0290 |
| 45.0 | A | 0.0138 | 0.286 | 0.0001 | 0.0297 |
| 45.4 | A | 0.0344 | 0.341 | -0.0286 | 0.0680 |
| 46.5 | A | 0.0167 | 0.191 | -0.0008 | 0.0281 |
| 48.0 | A | 0.0215 | 0.345 | -0.0009 | 0.0400 |
| 48.6 | A | 0.0106 | 0.099 | -0.0031 | 0.0037 |
| 50.9 | A | 0.0258 | 0.170 | -0.0037 | 0.0169 |
| 51.6 | A | 0.0147 | 0.269 | -0.0006 | 0.0224 |
| 52.0 | A | 0.0270 | 0.331 | 0.0022 | 0.0417 |
| 53.3 | A | 0.0175 | 0.169 | 0.0046 | 0.0102 |
| 54.2 | A | 0.0149 | 0.363 | 0.0193 | 0.0202 |
| 54.4 | A | 0.0187 | 0.333 | -0.0047 | 0.0377 |
| 55.2 | A | 0.0279 | 0.313 | 0.0249 | 0.0364 |
| 56.5 | A | 0.0152 | 0.204 | 0.0126 | 0.0169 |
| 58.6 | A | 0.0140 | 0.320 | 0.0090 | 0.0190 |
| 59.1 | A | 0.0516 | 0.274 | -0.0046 | 0.0632 |
| 60.1 | A | 0.0080 | 0.306 | -0.0063 | 0.0078 |
| 61.0 | A | 0.0353 | 0.230 | -0.0166 | 0.0340 |
| 61.7 | A | 0.0078 | 0.200 | -0.0001 | 0.0057 |
| 62.3 | A | 0.0278 | 0.148 | 0.0094 | 0.0160 |
| 63.6 | A | 0.0150 | 0.185 | -0.0006 | 0.0088 |
| 64.3 | A | 0.0341 | 0.383 | 0.0024 | 0.0315 |
| 65.2 | A | 0.0144 | 0.390 | 0.0100 | 0.0120 |
| 65.8 | A | 0.0321 | 0.127 | -0.0004 | 0.0093 |
| 66.9 | A | 0.0134 | 0.258 | -0.0121 | 0.0121 |
| 68.4 | A | 0.0393 | 0.160 | -0.0036 | 0.0245 |
| 69.5 | A | 0.0533 | 0.358 | -0.0112 | 0.0370 |
| 74.1 | A | 0.0469 | 0.224 | -0.0015 | 0.0306 |
| 75.1 | A | 0.0264 | 0.149 | -0.0002 | 0.0097 |
| 76.0 | A | 0.0382 | 0.272 | -0.0014 | 0.0223 |
| 80.2 | A | 0.0378 | 0.096 | -0.0025 | 0.0060 |
| 81.0 | A | 0.0711 | 0.220 | -0.0043 | 0.0276 |
| 82.6 | A | 0.0352 | 0.219 | -0.0012 | 0.0121 |
| 85.4 | A | 0.0941 | 0.309 | 0.0058 | 0.0509 |
| 87.0 | A | 0.0070 | 0.668 | 0.0071 | 0.0073 |
| 87.9 | A | 0.0124 | 1.136 | -0.0031 | 0.0189 |
| 90.0 | A | 0.0294 | 1.222 | -0.0131 | 0.0456 |
| 91.1 | A | 0.0084 | 0.627 | -0.0004 | 0.0071 |
| 94.6 | A | 0.0233 | 0.661 | 0.0071 | 0.0161 |
| 94.9 | A | 0.0467 | 0.366 | -0.0029 | 0.0332 |
| 96.3 | A | 0.0872 | 0.710 | -0.0082 | 0.0765 |
| 100.0 | A | 0.0176 | 1.121 | -0.0226 | 0.0226 |
| 100.2 | A | 0.0352 | 0.565 | 0.0185 | 0.0300 |
| 102.8 | A | 0.0400 | 1.480 | -0.0702 | 0.0702 |
| 103.4 | A | 0.0432 | 1.851 | 0.0111 | 0.0993 |
| 105.0 | A | 0.0434 | 1.059 | -0.0331 | 0.0423 |
| 106.0 | A | 0.0068 | 1.154 | -0.0039 | 0.0074 |
| 106.4 | A | 0.0514 | 0.290 | 0.0030 | 0.0235 |
| 107.5 | A | 0.0103 | 2.048 | 0.0028 | 0.0241 |
| 108.0 | A | 0.0454 | 1.206 | 0.0743 | 0.0743 |
| 109.5 | A | 0.0334 | 1.603 | -0.0758 | 0.0758 |
| 111.2 | A | 0.0183 | 0.675 | -0.0058 | 0.0121 |
| 111.5 | A | 0.0377 | 0.873 | 0.0091 | 0.0378 |
| 112.7 | A | 0.0182 | 0.962 | -0.0030 | 0.0177 |
| 113.0 | A | 0.0634 | 0.939 | 0.0034 | 0.0583 |
| 113.4 | A | 0.0360 | 0.803 | -0.0014 | 0.0256 |
| 114.1 | A | 0.0179 | 1.026 | -0.0018 | 0.0237 |
| 115.6 | A | 0.1075 | 1.041 | 0.0494 | 0.1054 |
| 116.2 | A | 0.0475 | 1.493 | 0.0074 | 0.0780 |
| 117.3 | A | 0.0178 | 0.362 | 0.0021 | 0.0039 |
| 118.6 | A | 0.1143 | 1.068 | -0.0294 | 0.1107 |
| 119.7 | A | 0.0533 | 1.430 | 0.0087 | 0.0549 |
| 120.2 | A | 0.0639 | 0.760 | -0.0084 | 0.0609 |
| 121.7 | A | 0.0327 | 1.108 | -0.0169 | 0.0362 |
| 122.9 | A | 0.0431 | 0.897 | -0.0004 | 0.0346 |
| 123.1 | A | 0.0283 | 0.841 | 0.0126 | 0.0188 |
| 124.2 | A | 0.1360 | 1.133 | -0.0100 | 0.1011 |
| 125.0 | A | 0.0475 | 1.446 | -0.0100 | 0.0477 |
| 125.6 | A | 0.0514 | 1.147 | -0.0371 | 0.0371 |
| 126.3 | A | 0.0852 | 1.485 | 0.0189 | 0.0990 |
| 127.7 | A | 0.0303 | 0.808 | 0.0071 | 0.0232 |
| 129.8 | A | 0.0349 | 1.786 | -0.0232 | 0.0417 |
| 130.3 | A | 0.0299 | 1.425 | 0.0204 | 0.0214 |
| 132.1 | A | 0.0422 | 0.753 | -0.0127 | 0.0235 |
| 134.7 | A | 0.1348 | 0.935 | 0.0060 | 0.0740 |
| 136.1 | A | 0.0820 | 1.107 | -0.0277 | 0.0445 |
| 136.7 | A | 0.0793 | 1.144 | 0.0008 | 0.0617 |
| 139.0 | A | 0.1028 | 1.061 | -0.0247 | 0.0399 |
| 140.6 | A | 0.0382 | 0.306 | -0.0002 | 0.0071 |
| 142.4 | A | 0.0264 | 0.343 | -0.0016 | 0.0055 |
| 147.5 | A | 0.2829 | 0.452 | 0.0065 | 0.0747 |
| 150.9 | A | 0.0752 | 0.277 | 0.0000 | 0.0089 |
| 152.1 | A | 0.0779 | 0.723 | -0.0035 | 0.0315 |
| 158.1 | A | 0.0555 | 0.233 | 0.0026 | 0.0052 |
| 163.3 | A | 0.1557 | 1.301 | 0.0051 | 0.0913 |
| 165.8 | A | 0.0402 | 0.118 | 0.0003 | 0.0024 |
| 166.1 | A | 0.2292 | 0.545 | -0.0175 | 0.0577 |
| 170.3 | A | 0.3354 | 0.403 | -0.0072 | 0.0524 |
| 171.3 | A | 0.2835 | 0.464 | -0.0133 | 0.0559 |
| 176.1 | A | 0.1778 | 0.771 | -0.0038 | 0.0529 |
| 177.1 | A | 0.0524 | 0.036 | -0.0003 | 0.0010 |
| 181.8 | A | 0.0909 | 0.115 | 0.0002 | 0.0054 |
| 184.7 | A | 0.2880 | 0.831 | 0.0032 | 0.1051 |
| 188.9 | A | 0.1680 | 0.217 | 0.0008 | 0.0177 |
| 190.1 | A | 0.4277 | 0.558 | 0.0102 | 0.1057 |
| 191.2 | A | 0.2199 | 0.256 | 0.0002 | 0.0183 |
| 196.6 | A | 0.0251 | 0.089 | 0.0000 | 0.0008 |
| 201.2 | A | 0.2244 | 0.326 | 0.0137 | 0.0238 |
| 205.9 | A | 0.2052 | 0.244 | 0.0081 | 0.0110 |
| 291.1 | A | 0.1019 | 2.796 | 0.0016 | 0.0488 |
| 291.9 | A | 0.1196 | 3.358 | 0.0018 | 0.0623 |
| 292.6 | A | 0.0965 | 3.722 | 0.0001 | 0.0616 |
| 300.3 | A | 0.0424 | 0.240 | 0.0000 | 0.0012 |
| 302.1 | A | 0.1081 | 3.551 | 0.0059 | 0.0515 |
| 311.1 | A | 0.1999 | 0.225 | -0.0020 | 0.0067 |
| 313.0 | A | 0.6270 | 0.457 | -0.0089 | 0.0514 |
| 325.5 | A | 0.1368 | 2.770 | 0.0003 | 0.0577 |
| 328.1 | A | 0.1219 | 4.313 | 0.0016 | 0.0734 |
| 337.5 | A | 0.2460 | 0.314 | -0.0016 | 0.0099 |
| 337.8 | A | 0.2839 | 0.312 | -0.0019 | 0.0110 |
| 360.9 | A | 0.8626 | 0.702 | -0.0114 | 0.0508 |
| 364.0 | A | 0.1130 | 0.183 | -0.0003 | 0.0019 |
| 381.8 | A | 0.1593 | 4.043 | -0.0032 | 0.0634 |
| 389.2 | A | 0.6215 | 0.511 | -0.0016 | 0.0407 |
| 392.4 | A | 0.5421 | 0.681 | 0.0001 | 0.0400 |
| 394.4 | A | 0.0995 | 0.731 | 0.0004 | 0.0096 |
| 396.8 | A | 0.0402 | 0.211 | -0.0002 | 0.0007 |
| 398.8 | A | 0.5160 | 2.870 | -0.0232 | 0.1718 |
| 416.2 | A | 0.5188 | 0.521 | 0.0029 | 0.0200 |
| 422.2 | A | 0.0609 | 0.129 | 0.0001 | 0.0006 |
| 436.5 | A | 0.5690 | 1.856 | 0.0228 | 0.0824 |
| 439.9 | A | 0.4746 | 1.561 | 0.0011 | 0.0805 |
| 456.7 | A | 0.3863 | 0.957 | -0.0006 | 0.0260 |
| 459.1 | A | 0.3328 | 1.355 | -0.0005 | 0.0322 |
| 461.9 | A | 0.5634 | 0.518 | 0.0024 | 0.0187 |
| 473.4 | A | 0.7543 | 0.761 | 0.0102 | 0.0424 |
| 479.3 | A | 0.7317 | 0.712 | -0.0135 | 0.0310 |
| 483.8 | A | 0.2007 | 0.401 | -0.0011 | 0.0040 |
| 485.8 | A | 0.3893 | 0.877 | 0.0012 | 0.0164 |
| 488.4 | A | 0.3293 | 0.443 | -0.0010 | 0.0119 |
| 489.1 | A | 0.5757 | 1.593 | 0.0134 | 0.0450 |
| 492.0 | A | 0.5518 | 1.804 | -0.0061 | 0.0579 |
| 492.1 | A | 0.3594 | 0.828 | 0.0016 | 0.0271 |
| 494.6 | A | 0.6168 | 0.538 | 0.0006 | 0.0320 |
| 499.6 | A | 0.3321 | 1.308 | 0.0024 | 0.0202 |
| 502.4 | A | 0.3420 | 1.116 | 0.0076 | 0.0211 |
| 505.8 | A | 0.3172 | 0.693 | 0.0023 | 0.0075 |
| 516.6 | A | 0.9345 | 1.285 | 0.0000 | 0.0598 |
| 522.3 | A | 0.3992 | 0.741 | -0.0169 | 0.0169 |
| 522.9 | A | 0.2791 | 0.543 | -0.0076 | 0.0076 |
| 530.1 | A | 0.0599 | 0.086 | 0.0000 | 0.0002 |
| 566.0 | A | 0.5258 | 0.851 | 0.0019 | 0.0166 |
| 570.7 | A | 0.1064 | 0.227 | 0.0001 | 0.0008 |
| 576.5 | A | 0.7295 | 1.788 | 0.0011 | 0.0615 |
| 579.2 | A | 0.1703 | 0.415 | 0.0000 | 0.0024 |
| 586.3 | A | 0.1503 | 0.174 | 0.0000 | 0.0009 |
| 588.0 | A | 0.8710 | 0.856 | -0.0005 | 0.0319 |

Together with the electrons' part, the tensor at zero strain is:

```
-0.018   0.375  -0.389
-0.246   0.081  -0.204
 0.019   0.134  -0.064
-0.406  -0.047   0.316
-0.303  -0.414   0.192
 0.344  -0.093  -0.860
```

So r₆₃ is -0.435 from the electrons plus -0.425 from the ions, or -0.860 pm/V. The bound on d gives an error of 0.016, an error of 0.49 Å² in each atom's Raman slopes 0.224, the tests of the frequencies 0.006 and the error of ε∞ 0.012, which is 0.225 in quadrature. A slow field also strains the crystal, which adds a part that isn't included. The light's frequency is taken as zero.

The error bars are numerical, and rounded up. They leave out the functional's own error, which is usually the larger, and all effects of temperature.

## Photoelasticity: polymorph F1 of NaTi3Al3Br4Cl18

### Ordering F1-1070 (P1)

It stands for 47% of the polymorph at 300 K. Its modes are its own, so what follows isn't averaged with other orderings.

The modes are from r²SCAN+rVV10, and the response to a field from r²SCAN, in our DFT code.

A strain changes the refractive indices. The photoelastic tensor p is the slope of the inverse of ε∞ against the strain.

The relaxed cell was strained in each of the six ways, in both senses, with the atoms held at their fractional places. The stress in GPa, positive in tension, and the forces in eV/Å are from r²SCAN+rVV10 on a mesh of 3×2×2 k-points. ε∞ is from r²SCAN on a mesh of 2×2×2. Shears are engineering strains, and tensors are listed as xx, yy, zz, yz, xz and xy. Our DFT code returned:

```
strain xx +1%
stress 0.7635 0.2363 0.2267 0.0095 -0.0143 0.0019
ε∞ 2.702753 2.692990 2.737450 -0.012017 0.009054 -0.000892
Na1 0.01646 -0.00162 -0.00194
Na2 0.01813 0.00021 -0.00111
Al1 -0.01692 -0.01364 -0.00179
Al2 -0.19185 0.04852 -0.00424
Al3 -0.06369 -0.02260 -0.00849
Al4 -0.01928 -0.00047 -0.01023
Al5 -0.18887 0.05056 0.01065
Al6 -0.06363 -0.02514 -0.01791
Ti1 0.26438 0.00594 0.00958
Ti2 -0.26586 -0.01443 0.00406
Ti3 -0.03838 -0.08131 0.06155
Ti4 0.26237 0.01753 -0.00878
Ti5 -0.23821 -0.00931 0.00542
Ti6 -0.04915 -0.08172 0.07886
Cl1 0.29051 -0.04464 -0.00139
Cl2 -0.03381 0.02264 0.03785
Cl3 0.01913 0.05094 0.00066
Cl4 -0.01910 -0.01273 0.00625
Cl5 -0.09587 -0.01728 0.00913
Cl6 -0.01895 0.00361 -0.02420
Cl7 -0.06881 -0.06366 -0.06141
Cl8 0.07208 0.05345 0.06409
Cl9 -0.10370 0.09421 0.04722
Cl10 0.33582 0.01174 -0.00110
Cl11 -0.32945 -0.00860 -0.01180
Cl12 -0.06336 0.06240 -0.06438
Cl13 -0.01736 -0.04884 0.00038
Cl14 0.16876 0.08210 -0.09524
Cl15 0.02176 -0.02714 -0.04897
Cl16 -0.03452 0.02171 0.04277
Cl17 0.05056 -0.06318 -0.03630
Cl18 0.10124 -0.03563 -0.00398
Cl19 0.28815 -0.04312 -0.00976
Cl20 0.02802 -0.02962 0.05473
Cl21 -0.03108 0.02104 0.03404
Cl22 0.01670 0.04864 0.00256
Cl23 -0.01755 -0.01391 0.00978
Cl24 -0.10461 -0.01239 0.01839
Cl25 0.03569 -0.02266 0.04487
Cl26 -0.02161 0.00599 -0.02619
Cl27 0.06433 0.05774 0.05268
Cl28 -0.09908 0.09900 0.03035
Cl29 -0.33130 -0.01063 -0.00088
Cl30 -0.04377 0.04148 -0.06320
Cl31 -0.02661 0.03026 -0.05011
Cl32 -0.01783 -0.05062 0.00076
Cl33 0.17538 0.06892 -0.11086
Cl34 -0.03222 0.02155 0.03533
Cl35 0.05465 -0.06943 -0.02419
Cl36 0.10258 -0.03509 -0.00137
Br1 0.01833 -0.02323 0.04314
Br2 -0.02227 0.02526 0.04136
Br3 0.04671 -0.03625 0.04123
Br4 -0.03017 0.02872 -0.04545
Br5 -0.01950 0.02366 0.04020
Br6 -0.06005 -0.06054 -0.04862
Br7 0.30596 0.00464 0.00268
Br8 0.02074 -0.02297 -0.04666

strain xx -1%
stress -0.8210 -0.2514 -0.2403 -0.0087 0.0174 -0.0035
ε∞ 2.720584 2.719035 2.761857 -0.011484 0.008252 0.001635
Na1 -0.02004 0.00143 0.00336
Na2 -0.01947 0.00068 0.00208
Al1 0.01729 0.01205 0.00379
Al2 0.21909 -0.05076 0.00137
Al3 0.07787 0.02409 0.00717
Al4 0.01872 -0.00008 0.01094
Al5 0.21488 -0.05668 -0.01176
Al6 0.08134 0.02683 0.01825
Ti1 -0.29632 -0.00616 -0.00917
Ti2 0.29891 0.01690 -0.00486
Ti3 0.04274 0.09101 -0.06575
Ti4 -0.29574 -0.01859 0.00945
Ti5 0.26943 0.01084 -0.00428
Ti6 0.05199 0.08911 -0.08401
Cl1 -0.31897 0.04903 0.00174
Cl2 0.03417 -0.02312 -0.03842
Cl3 -0.01797 -0.05194 0.00008
Cl4 0.01808 0.01221 -0.00845
Cl5 0.09873 0.02031 -0.01160
Cl6 0.01932 -0.00406 0.02517
Cl7 0.06749 0.06378 0.06182
Cl8 -0.07396 -0.05384 -0.06553
Cl9 0.10424 -0.09651 -0.04913
Cl10 -0.36810 -0.01378 0.00272
Cl11 0.36136 0.00954 0.01142
Cl12 0.06477 -0.06574 0.06632
Cl13 0.01709 0.04925 -0.00015
Cl14 -0.17638 -0.08638 0.10057
Cl15 -0.02093 0.02750 0.04989
Cl16 0.03493 -0.02192 -0.04268
Cl17 -0.04899 0.06296 0.03691
Cl18 -0.11520 0.03731 0.00440
Cl19 -0.31452 0.04916 0.01107
Cl20 -0.02678 0.03065 -0.05574
Cl21 0.03133 -0.02118 -0.03473
Cl22 -0.01531 -0.04919 -0.00254
Cl23 0.01790 0.01370 -0.01065
Cl24 0.10861 0.01315 -0.01770
Cl25 -0.03535 0.02217 -0.04565
Cl26 0.02229 -0.00680 0.02881
Cl27 -0.06461 -0.05946 -0.05487
Cl28 0.10142 -0.10197 -0.03024
Cl29 0.36463 0.01145 0.00039
Cl30 0.04418 -0.04286 0.06567
Cl31 0.02498 -0.03213 0.04926
Cl32 0.01579 0.05154 -0.00117
Cl33 -0.18408 -0.07386 0.11682
Cl34 0.03344 -0.02160 -0.03631
Cl35 -0.05527 0.07059 0.02448
Cl36 -0.12130 0.03367 0.00064
Br1 -0.01670 0.02464 -0.04506
Br2 0.02196 -0.02657 -0.04180
Br3 -0.04669 0.03464 -0.04101
Br4 0.02884 -0.03028 0.04543
Br5 0.02087 -0.02532 -0.04053
Br6 0.06077 0.06206 0.04886
Br7 -0.33573 -0.00413 -0.00164
Br8 -0.02107 0.02265 0.04657

strain yy +1%
stress 0.2373 0.7407 0.2916 0.0492 0.0033 0.0313
ε∞ 2.698196 2.696724 2.735519 -0.011947 0.008781 -0.000533
Na1 -0.00790 -0.00113 -0.00948
Na2 -0.00856 0.00087 -0.00573
Al1 -0.03899 0.02441 0.05216
Al2 0.06642 0.04902 -0.02642
Al3 0.03889 0.16170 -0.01958
Al4 -0.07937 0.04872 0.02431
Al5 0.06789 0.04557 -0.02735
Al6 0.04169 0.15850 -0.02085
Ti1 -0.12265 -0.19341 0.00766
Ti2 0.12423 0.19699 -0.00339
Ti3 0.08459 -0.01025 0.00637
Ti4 -0.12641 -0.19231 0.00013
Ti5 0.13080 0.18868 0.00999
Ti6 0.12553 -0.03099 0.00950
Cl1 0.01894 0.00056 0.00537
Cl2 -0.02558 0.06271 0.06637
Cl3 0.08792 0.28475 -0.00254
Cl4 -0.02926 -0.26898 0.00881
Cl5 -0.03029 0.00901 -0.01528
Cl6 -0.00055 0.02103 -0.04633
Cl7 -0.07762 -0.11595 -0.08035
Cl8 0.03540 0.07633 0.05411
Cl9 -0.09780 0.13045 0.05750
Cl10 0.02290 -0.00246 -0.00360
Cl11 -0.02283 0.00272 0.00125
Cl12 -0.05914 0.08040 -0.06696
Cl13 -0.08375 -0.28767 0.00053
Cl14 0.05958 0.05582 -0.04067
Cl15 0.03222 -0.05046 -0.07303
Cl16 -0.03011 0.06375 0.06984
Cl17 0.07454 -0.14480 -0.06760
Cl18 -0.02164 -0.13675 -0.00986
Cl19 0.01931 0.00185 0.00546
Cl20 0.03535 -0.05047 0.07453
Cl21 -0.02132 0.06129 0.06453
Cl22 0.08394 0.29253 0.00080
Cl23 -0.02836 -0.26883 0.01235
Cl24 -0.02644 0.01860 -0.01848
Cl25 0.02471 -0.04010 0.05276
Cl26 -0.00308 0.02190 -0.04109
Cl27 0.04401 0.10214 0.06177
Cl28 -0.11285 0.15782 0.04667
Cl29 -0.02220 0.00223 0.00197
Cl30 -0.04112 0.05653 -0.05735
Cl31 -0.03436 0.05304 -0.07376
Cl32 -0.08712 -0.28411 0.00078
Cl33 0.04385 0.03483 -0.03104
Cl34 -0.02771 0.06279 0.07049
Cl35 0.08555 -0.17136 -0.05305
Cl36 -0.02255 -0.13620 -0.01186
Br1 0.02802 -0.04256 0.06240
Br2 -0.03107 0.04386 0.05930
Br3 0.03317 -0.05450 0.05760
Br4 -0.03154 0.04467 -0.06078
Br5 -0.02852 0.04520 0.06038
Br6 -0.07717 -0.12667 -0.07404
Br7 0.01695 -0.00124 -0.00089
Br8 0.03152 -0.05006 -0.06432

strain yy -1%
stress -0.2504 -0.7933 -0.3092 -0.0518 -0.0027 -0.0381
ε∞ 2.724894 2.715503 2.763891 -0.011526 0.008566 0.001244
Na1 0.00545 0.00044 0.01150
Na2 0.00856 -0.00039 0.00697
Al1 0.04414 -0.03039 -0.05655
Al2 -0.07376 -0.05792 0.02297
Al3 -0.04527 -0.18720 0.02010
Al4 0.08824 -0.05551 -0.02882
Al5 -0.07608 -0.05845 0.02770
Al6 -0.04467 -0.18366 0.02251
Ti1 0.13383 0.21815 -0.00678
Ti2 -0.13467 -0.22066 0.00306
Ti3 -0.09001 0.01356 -0.00596
Ti4 0.13633 0.21768 0.00016
Ti5 -0.14117 -0.21232 -0.00937
Ti6 -0.13740 0.03417 -0.00927
Cl1 -0.01867 -0.00109 -0.00573
Cl2 0.02637 -0.06353 -0.06843
Cl3 -0.09677 -0.30936 0.00345
Cl4 0.03198 0.29535 -0.01121
Cl5 0.03148 -0.00848 0.01577
Cl6 -0.00008 -0.02054 0.04747
Cl7 0.07894 0.11682 0.08262
Cl8 -0.03651 -0.07569 -0.05450
Cl9 0.10098 -0.13205 -0.06004
Cl10 -0.02242 0.00217 0.00515
Cl11 0.02245 -0.00331 -0.00284
Cl12 0.06261 -0.08247 0.06942
Cl13 0.09326 0.31240 -0.00038
Cl14 -0.06163 -0.05543 0.04060
Cl15 -0.03278 0.05062 0.07489
Cl16 0.03119 -0.06454 -0.07027
Cl17 -0.07868 0.14863 0.07070
Cl18 0.02937 0.15148 0.01097
Cl19 -0.01725 -0.00073 -0.00605
Cl20 -0.03546 0.05110 -0.07633
Cl21 0.02178 -0.06162 -0.06650
Cl22 -0.09224 -0.31794 -0.00086
Cl23 0.03251 0.29547 -0.01349
Cl24 0.02743 -0.02065 0.02361
Cl25 -0.02545 0.03932 -0.05367
Cl26 0.00275 -0.02186 0.04342
Cl27 -0.04467 -0.10398 -0.06453
Cl28 0.12008 -0.16244 -0.04805
Cl29 0.02303 -0.00292 -0.00232
Cl30 0.04337 -0.05731 0.05973
Cl31 0.03384 -0.05445 0.07386
Cl32 0.09516 0.30884 -0.00117
Cl33 -0.04569 -0.03527 0.02980
Cl34 0.02945 -0.06312 -0.07261
Cl35 -0.09325 0.17898 0.05566
Cl36 0.02563 0.14781 0.01279
Br1 -0.02788 0.04361 -0.06491
Br2 0.03209 -0.04457 -0.06015
Br3 -0.03416 0.05231 -0.05849
Br4 0.03088 -0.04562 0.06142
Br5 0.03123 -0.04654 -0.06119
Br6 0.08164 0.13065 0.07721
Br7 -0.01601 0.00246 0.00223
Br8 -0.03336 0.04999 0.06477

strain zz +1%
stress 0.2267 0.2895 0.7394 -0.0094 0.0283 -0.0910
ε∞ 2.700143 2.694344 2.743323 -0.010843 0.008067 0.001884
Na1 -0.00498 0.00006 0.00666
Na2 -0.00335 -0.00214 0.01041
Al1 0.01625 -0.05675 -0.00133
Al2 0.09181 -0.13319 -0.06228
Al3 0.10354 -0.14957 0.00213
Al4 0.05401 -0.08309 0.04026
Al5 0.08926 -0.13695 -0.06531
Al6 0.10409 -0.14554 0.01715
Ti1 -0.11932 0.15779 -0.01396
Ti2 0.12234 -0.15145 -0.00334
Ti3 -0.03148 0.07504 -0.03085
Ti4 -0.13814 0.17744 0.00601
Ti5 0.12795 -0.16184 0.01746
Ti6 -0.08753 0.08114 -0.08491
Cl1 0.00570 -0.01043 0.00919
Cl2 -0.06528 0.09643 0.18805
Cl3 0.01224 0.02497 0.00448
Cl4 0.00838 -0.01190 0.00332
Cl5 -0.06734 0.02303 -0.08184
Cl6 -0.04519 0.07018 -0.21626
Cl7 -0.06172 -0.07878 -0.08382
Cl8 0.06462 0.06150 0.08936
Cl9 -0.04354 0.04414 0.04008
Cl10 0.02275 0.00307 0.00430
Cl11 -0.02121 -0.00404 -0.00047
Cl12 -0.07440 0.06952 -0.10055
Cl13 -0.01103 -0.02401 0.00276
Cl14 0.07163 0.04347 -0.05643
Cl15 0.07527 -0.10106 -0.20139
Cl16 -0.07505 0.09739 0.19200
Cl17 0.01953 -0.04909 -0.04832
Cl18 0.01486 -0.01733 -0.00202
Cl19 0.00898 -0.00954 0.00371
Cl20 0.07640 -0.09832 0.19640
Cl21 -0.06134 0.09990 0.19761
Cl22 0.01197 0.02673 0.00515
Cl23 0.00844 -0.01213 0.00266
Cl24 -0.06691 0.02613 -0.07578
Cl25 0.08166 -0.08011 0.18398
Cl26 -0.05084 0.06473 -0.20240
Cl27 0.05553 0.05649 0.06905
Cl28 -0.02766 0.03526 0.02702
Cl29 -0.02400 -0.00358 0.00371
Cl30 -0.08734 0.08192 -0.15447
Cl31 -0.07266 0.09947 -0.18504
Cl32 -0.01156 -0.02535 -0.00092
Cl33 0.08399 0.03734 -0.07289
Cl34 -0.07143 0.09915 0.19518
Cl35 0.00640 -0.03181 -0.02761
Cl36 0.01156 -0.01884 -0.00375
Br1 0.06377 -0.08745 0.18315
Br2 -0.06782 0.08559 0.16834
Br3 0.07232 -0.07524 0.12608
Br4 -0.07013 0.08640 -0.16508
Br5 -0.06559 0.08436 0.16742
Br6 -0.04437 -0.06304 -0.05957
Br7 0.01838 0.00396 0.00289
Br8 0.06762 -0.09005 -0.16535

strain zz -1%
stress -0.2404 -0.3114 -0.7857 0.0130 -0.0310 0.0997
ε∞ 2.722944 2.717579 2.756336 -0.012710 0.009314 -0.001191
Na1 0.00227 -0.00038 -0.00557
Na2 0.00300 0.00315 -0.00964
Al1 -0.01538 0.05966 0.00295
Al2 -0.10109 0.14714 0.06069
Al3 -0.11416 0.16399 -0.00678
Al4 -0.05741 0.08980 -0.04518
Al5 -0.09943 0.14718 0.06737
Al6 -0.11105 0.15978 -0.02275
Ti1 0.12974 -0.17056 0.01672
Ti2 -0.13227 0.16522 0.00352
Ti3 0.03549 -0.07810 0.03497
Ti4 0.14897 -0.19217 -0.00732
Ti5 -0.13783 0.17637 -0.01656
Ti6 0.09286 -0.08713 0.09583
Cl1 -0.00524 0.01055 -0.00967
Cl2 0.06998 -0.10366 -0.19769
Cl3 -0.01209 -0.02561 -0.00436
Cl4 -0.01044 0.01113 -0.00492
Cl5 0.07242 -0.02517 0.08976
Cl6 0.04986 -0.07807 0.23206
Cl7 0.06182 0.07979 0.08353
Cl8 -0.06875 -0.06232 -0.09066
Cl9 0.04266 -0.04277 -0.04004
Cl10 -0.02247 -0.00393 -0.00376
Cl11 0.02114 0.00424 -0.00120
Cl12 0.07851 -0.07369 0.10280
Cl13 0.01168 0.02396 -0.00287
Cl14 -0.07444 -0.04417 0.05547
Cl15 -0.08089 0.10896 0.21308
Cl16 0.08096 -0.10422 -0.20051
Cl17 -0.01809 0.04755 0.04790
Cl18 -0.01319 0.01926 0.00279
Cl19 -0.00674 0.01133 -0.00378
Cl20 -0.08112 0.10628 -0.20700
Cl21 0.06582 -0.10731 -0.20854
Cl22 -0.01163 -0.02706 -0.00563
Cl23 -0.00902 0.01160 -0.00224
Cl24 0.07218 -0.03033 0.08723
Cl25 -0.08852 0.08615 -0.19506
Cl26 0.05610 -0.07225 0.21851
Cl27 -0.05751 -0.05782 -0.07055
Cl28 0.02832 -0.03437 -0.02607
Cl29 0.02531 0.00353 -0.00440
Cl30 0.09365 -0.08782 0.16183
Cl31 0.07651 -0.10808 0.19309
Cl32 0.01054 0.02576 0.00065
Cl33 -0.08799 -0.03935 0.07238
Cl34 0.07788 -0.10600 -0.20563
Cl35 -0.00612 0.03090 0.02723
Cl36 -0.01432 0.01771 0.00429
Br1 -0.06774 0.09539 -0.19516
Br2 0.07322 -0.09317 -0.17753
Br3 -0.07703 0.07768 -0.13051
Br4 0.07387 -0.09373 0.17327
Br5 0.07268 -0.09248 -0.17671
Br6 0.04602 0.06446 0.05907
Br7 -0.01774 -0.00320 -0.00188
Br8 -0.07370 0.09637 0.17318

strain yz +2%
stress 0.0104 0.0877 -0.0432 0.5795 -0.1842 0.0144
ε∞ 2.712573 2.708079 2.752841 -0.007512 0.010531 0.001123
Na1 -0.01025 -0.01868 -0.00673
Na2 -0.00958 -0.00568 -0.01228
Al1 -0.31806 0.10248 -0.12154
Al2 0.07121 -0.02240 -0.29162
Al3 0.01300 -0.03919 -0.34103
Al4 -0.28242 0.05974 -0.17514
Al5 0.05932 -0.03631 -0.29754
Al6 0.02077 -0.04174 -0.32414
Ti1 -0.00325 -0.00091 0.34244
Ti2 -0.01140 0.00819 -0.32526
Ti3 0.41378 -0.00213 0.18711
Ti4 0.00602 -0.01675 0.37793
Ti5 -0.01432 0.03403 -0.34841
Ti6 0.35262 0.00405 0.20839
Cl1 0.00878 0.00937 -0.02590
Cl2 -0.08141 0.14426 0.20586
Cl3 0.00341 -0.00002 0.02138
Cl4 0.01291 0.01230 -0.02153
Cl5 0.08785 -0.03274 0.05703
Cl6 0.05666 -0.10808 0.16739
Cl7 -0.12585 -0.13914 -0.15023
Cl8 0.09088 0.11440 0.12789
Cl9 -0.09291 0.09987 0.05930
Cl10 -0.00073 -0.00720 0.00647
Cl11 -0.00229 0.00528 -0.01091
Cl12 0.12535 -0.14349 0.15692
Cl13 0.00013 -0.00120 -0.01801
Cl14 -0.11146 -0.06442 0.07423
Cl15 0.06812 -0.11520 -0.18697
Cl16 -0.10647 0.13028 0.20766
Cl17 0.06638 -0.14048 -0.10478
Cl18 -0.00519 -0.02361 -0.04131
Cl19 0.01253 0.01124 -0.02396
Cl20 -0.08045 0.13233 -0.20067
Cl21 -0.07561 0.14357 0.21337
Cl22 0.00522 0.00744 0.02164
Cl23 0.01155 0.02100 -0.02264
Cl24 0.08274 -0.04876 0.06560
Cl25 -0.08548 0.09196 -0.17110
Cl26 0.06168 -0.09737 0.16390
Cl27 0.09344 0.12829 0.12026
Cl28 -0.07152 0.08486 0.04138
Cl29 -0.00088 0.00424 -0.00935
Cl30 0.10953 -0.12567 0.18173
Cl31 0.07871 -0.12714 0.20196
Cl32 -0.00275 -0.00268 -0.01594
Cl33 -0.09768 -0.04437 0.06457
Cl34 -0.10139 0.13761 0.21191
Cl35 0.04382 -0.11542 -0.07345
Cl36 -0.00974 -0.03032 -0.04189
Br1 -0.06771 0.11341 -0.18202
Br2 -0.06319 0.09417 0.15857
Br3 -0.09426 0.10733 -0.14923
Br4 0.07525 -0.10613 0.17722
Br5 -0.06126 0.09381 0.15417
Br6 -0.10952 -0.13147 -0.12131
Br7 -0.00246 -0.00326 0.00776
Br8 0.06783 -0.10356 -0.16909

strain yz -2%
stress -0.0261 -0.1142 0.0015 -0.5802 0.1818 -0.0061
ε∞ 2.710857 2.705016 2.746977 -0.016011 0.006812 -0.000405
Na1 0.00753 0.01838 0.00930
Na2 0.00954 0.00685 0.01358
Al1 0.31825 -0.10041 0.12006
Al2 -0.08337 0.03563 0.29478
Al3 -0.02691 0.05423 0.34664
Al4 0.28234 -0.05059 0.17112
Al5 -0.07194 0.04618 0.30512
Al6 -0.03134 0.05681 0.32936
Ti1 0.01467 -0.01466 -0.34148
Ti2 -0.00016 0.00885 0.32425
Ti3 -0.41601 -0.00686 -0.18382
Ti4 0.00517 0.00071 -0.37842
Ti5 0.00287 -0.01617 0.34671
Ti6 -0.35583 -0.01468 -0.20339
Cl1 -0.00784 -0.00917 0.02544
Cl2 0.09002 -0.15398 -0.22107
Cl3 -0.00169 0.00118 -0.02042
Cl4 -0.01592 -0.01375 0.01814
Cl5 -0.08067 0.03225 -0.05256
Cl6 -0.05254 0.10314 -0.15596
Cl7 0.13397 0.14982 0.15854
Cl8 -0.09848 -0.11851 -0.13506
Cl9 0.09706 -0.10339 -0.06146
Cl10 0.00123 0.00638 -0.00514
Cl11 0.00193 -0.00488 0.00964
Cl12 -0.11493 0.13426 -0.14708
Cl13 -0.00099 -0.00054 0.01839
Cl14 0.10528 0.06220 -0.07141
Cl15 -0.07452 0.12281 0.20174
Cl16 0.11523 -0.13944 -0.22108
Cl17 -0.06991 0.14691 0.10758
Cl18 0.00747 0.02715 0.04088
Cl19 -0.00970 -0.00972 0.02327
Cl20 0.07398 -0.12523 0.18689
Cl21 0.08349 -0.15235 -0.22985
Cl22 -0.00336 -0.00576 -0.02143
Cl23 -0.01304 -0.02218 0.02104
Cl24 -0.07615 0.04407 -0.05568
Cl25 0.07886 -0.08832 0.15903
Cl26 -0.05662 0.09248 -0.15233
Cl27 -0.10066 -0.13594 -0.12800
Cl28 0.07481 -0.08652 -0.03964
Cl29 0.00185 -0.00428 0.00902
Cl30 -0.10008 0.11878 -0.16877
Cl31 -0.07263 0.11761 -0.18842
Cl32 0.00022 0.00112 0.01585
Cl33 0.09245 0.04307 -0.06358
Cl34 0.11079 -0.14619 -0.22763
Cl35 -0.04569 0.11837 0.07259
Cl36 0.00772 0.03115 0.04095
Br1 0.06226 -0.10625 0.16835
Br2 0.06968 -0.10183 -0.17185
Br3 0.08691 -0.10310 0.13824
Br4 -0.06965 0.09818 -0.16491
Br5 0.06920 -0.10166 -0.16735
Br6 0.11839 0.14273 0.12650
Br7 0.00326 0.00361 -0.00679
Br8 -0.07570 0.11140 0.18165

strain xz +2%
stress -0.0402 -0.0032 0.0457 -0.1819 0.4415 0.0233
ε∞ 2.712982 2.706619 2.748410 -0.010026 0.015077 0.000043
Na1 -0.00566 -0.01829 0.00584
Na2 0.00092 -0.01960 0.01150
Al1 0.01477 -0.27160 0.00148
Al2 -0.03220 0.08108 0.19717
Al3 0.00546 0.03729 0.22776
Al4 -0.00711 -0.23896 0.08021
Al5 -0.00433 0.06446 0.19665
Al6 -0.01397 0.04801 0.22185
Ti1 0.01501 -0.00717 -0.24549
Ti2 0.01178 -0.00451 0.24934
Ti3 0.10931 0.40376 -0.09424
Ti4 -0.02496 -0.00035 -0.28171
Ti5 0.00632 -0.00902 0.25221
Ti6 0.15438 0.33312 -0.20003
Cl1 -0.00166 0.01361 0.01417
Cl2 0.06922 -0.09725 -0.14828
Cl3 0.00230 -0.00412 0.01665
Cl4 0.00351 0.00882 0.01412
Cl5 0.02058 0.06976 -0.13514
Cl6 -0.05843 0.05254 -0.10371
Cl7 -0.09818 -0.11795 -0.10115
Cl8 0.12271 0.08462 0.13855
Cl9 0.08612 -0.09594 -0.06078
Cl10 -0.01009 -0.00051 0.02032
Cl11 -0.01556 0.00110 -0.02394
Cl12 -0.13416 0.09580 -0.13721
Cl13 0.00030 0.00256 -0.01231
Cl14 -0.17813 -0.11429 0.14143
Cl15 -0.07708 0.07274 0.14518
Cl16 0.10676 -0.10568 -0.16153
Cl17 -0.08379 0.06626 0.05065
Cl18 -0.01016 -0.01049 0.03125
Cl19 -0.01743 0.01804 0.01655
Cl20 0.09063 -0.07660 0.14453
Cl21 0.06061 -0.09017 -0.14046
Cl22 0.00749 -0.00102 0.01548
Cl23 0.01069 0.00401 0.01453
Cl24 0.03877 0.06268 -0.13418
Cl25 0.07249 -0.06555 0.14434
Cl26 -0.06400 0.05655 -0.11861
Cl27 0.10490 0.08750 0.11633
Cl28 0.05375 -0.06689 -0.03087
Cl29 0.00786 0.00293 -0.02574
Cl30 -0.13170 0.08294 -0.16054
Cl31 -0.07472 0.07550 -0.13867
Cl32 0.00087 -0.00199 -0.01004
Cl33 -0.21353 -0.09789 0.16578
Cl34 0.09212 -0.09986 -0.15612
Cl35 -0.05834 0.04287 0.02086
Cl36 -0.00620 -0.01653 0.02955
Br1 0.07450 -0.06460 0.12204
Br2 0.07052 -0.06734 -0.13013
Br3 0.06908 -0.07874 0.12702
Br4 -0.07083 0.07017 -0.13260
Br5 0.07057 -0.06597 -0.12543
Br6 -0.07898 -0.10366 -0.07464
Br7 -0.00197 0.00056 0.01926
Br8 -0.08108 0.07326 0.13100

strain xz -2%
stress 0.0232 -0.0154 -0.0729 0.1840 -0.4418 -0.0194
ε∞ 2.710927 2.705630 2.751231 -0.013467 0.002159 0.000466
Na1 0.00156 0.01796 -0.00559
Na2 -0.00317 0.02056 -0.01132
Al1 -0.01552 0.27920 0.00366
Al2 0.02626 -0.06825 -0.19421
Al3 -0.00712 -0.03055 -0.22811
Al4 0.00141 0.24942 -0.08068
Al5 -0.00147 -0.05572 -0.19185
Al6 0.01532 -0.04091 -0.21908
Ti1 -0.00830 0.00046 0.24706
Ti2 -0.01928 0.01450 -0.25178
Ti3 -0.09957 -0.39996 0.09229
Ti4 0.03080 -0.00787 0.28310
Ti5 -0.01216 0.01821 -0.25303
Ti6 -0.14097 -0.33128 0.19574
Cl1 0.00352 -0.01198 -0.01585
Cl2 -0.06744 0.09163 0.14256
Cl3 -0.00205 0.00354 -0.01595
Cl4 -0.00645 -0.01168 -0.01733
Cl5 -0.01110 -0.06838 0.13321
Cl6 0.05927 -0.05564 0.10748
Cl7 0.10138 0.12354 0.10722
Cl8 -0.13258 -0.09025 -0.14931
Cl9 -0.08265 0.09257 0.05996
Cl10 0.01169 0.00088 -0.01926
Cl11 0.01304 -0.00208 0.02267
Cl12 0.14264 -0.10541 0.14608
Cl13 0.00045 -0.00278 0.01222
Cl14 0.16256 0.10634 -0.13457
Cl15 0.07512 -0.06826 -0.13829
Cl16 -0.10373 0.09912 0.15381
Cl17 0.08281 -0.06426 -0.04778
Cl18 0.00928 0.01243 -0.03159
Cl19 0.02084 -0.01458 -0.01885
Cl20 -0.09204 0.08255 -0.15215
Cl21 -0.05931 0.08577 0.13506
Cl22 -0.00685 0.00088 -0.01569
Cl23 -0.01215 -0.00651 -0.01616
Cl24 -0.02746 -0.06330 0.13507
Cl25 -0.07577 0.06869 -0.15209
Cl26 0.06524 -0.06049 0.12512
Cl27 -0.11070 -0.09381 -0.12563
Cl28 -0.05099 0.06550 0.03326
Cl29 -0.00853 -0.00413 0.02563
Cl30 0.13884 -0.09125 0.17370
Cl31 0.07661 -0.08219 0.14468
Cl32 -0.00254 0.00248 0.00944
Cl33 0.19441 0.08847 -0.15576
Cl34 -0.08859 0.09393 0.14788
Cl35 0.05752 -0.04112 -0.02067
Cl36 0.00081 0.01553 -0.03085
Br1 -0.07493 0.06978 -0.12928
Br2 -0.06711 0.06193 0.12348
Br3 -0.07350 0.08186 -0.13276
Br4 0.07360 -0.07698 0.14024
Br5 -0.06574 0.06049 0.11938
Br6 0.08333 0.10915 0.07860
Br7 0.00364 0.00120 -0.01794
Br8 0.07787 -0.06894 -0.12516

strain xy +2%
stress -0.0044 0.0565 -0.1997 0.0078 0.0224 0.4564
ε∞ 2.708471 2.704039 2.749803 -0.010213 0.007871 0.004146
Na1 -0.00978 -0.01017 -0.02611
Na2 -0.00677 -0.01483 -0.02445
Al1 -0.01564 -0.08023 -0.29745
Al2 0.06402 0.12781 0.06745
Al3 -0.07074 0.13277 0.00433
Al4 0.01297 -0.16618 -0.25528
Al5 0.07077 0.12957 0.06060
Al6 -0.07195 0.13697 0.01540
Ti1 0.02810 -0.24299 -0.00164
Ti2 -0.04280 0.24986 -0.01306
Ti3 -0.17906 0.15527 0.42059
Ti4 0.04008 -0.24423 0.01009
Ti5 -0.02631 0.25606 -0.01855
Ti6 -0.18563 0.25899 0.34049
Cl1 -0.08291 0.03811 0.01443
Cl2 0.05146 -0.06502 -0.08898
Cl3 0.07567 0.16487 0.00044
Cl4 -0.01947 -0.07923 0.01743
Cl5 -0.03559 -0.06592 0.06866
Cl6 0.01445 -0.01199 0.07004
Cl7 -0.10341 -0.13515 -0.12337
Cl8 0.10628 0.07536 0.09492
Cl9 0.17950 -0.18050 -0.10057
Cl10 0.02774 0.02085 0.00250
Cl11 -0.02388 -0.01933 0.00060
Cl12 0.13108 -0.12946 0.11011
Cl13 -0.07276 -0.16205 0.00269
Cl14 0.15376 0.09992 -0.10874
Cl15 -0.04017 0.05023 0.06887
Cl16 0.05477 -0.05750 -0.10658
Cl17 -0.13560 0.16337 0.06668
Cl18 -0.05188 -0.05306 -0.00262
Cl19 -0.08206 0.03858 0.01681
Cl20 -0.04919 0.06178 -0.08574
Cl21 0.04665 -0.05388 -0.08032
Cl22 0.07160 0.15831 0.00120
Cl23 -0.02208 -0.07923 0.01530
Cl24 -0.02388 -0.06014 0.06757
Cl25 -0.03597 0.04256 -0.06980
Cl26 0.02036 -0.01723 0.07696
Cl27 0.11587 0.08963 0.09430
Cl28 0.19501 -0.22210 -0.07488
Cl29 -0.02252 -0.02080 0.00264
Cl30 0.08592 -0.09245 0.09317
Cl31 0.05047 -0.06080 0.08198
Cl32 -0.08097 -0.16724 -0.00032
Cl33 0.13081 0.06952 -0.09248
Cl34 0.05539 -0.05516 -0.10240
Cl35 -0.15136 0.19353 0.03899
Cl36 -0.05145 -0.05199 -0.00602
Br1 -0.03878 0.04974 -0.07025
Br2 0.04385 -0.05360 -0.06568
Br3 -0.06299 0.06478 -0.08767
Br4 0.05018 -0.05486 0.07668
Br5 0.04244 -0.05073 -0.06418
Br6 -0.09997 -0.13984 -0.10416
Br7 0.01135 0.01541 0.00127
Br8 -0.03494 0.05407 0.06818

strain xy -2%
stress -0.0155 -0.0818 0.1813 -0.0126 -0.0203 -0.4595
ε∞ 2.715620 2.708258 2.749716 -0.013364 0.009475 -0.003107
Na1 0.00672 0.00976 0.02953
Na2 0.00631 0.01554 0.02620
Al1 0.01978 0.07184 0.29241
Al2 -0.06840 -0.13144 -0.06824
Al3 0.07102 -0.13145 -0.00429
Al4 -0.00229 0.15621 0.25292
Al5 -0.07589 -0.13732 -0.05844
Al6 0.07537 -0.13523 -0.01355
Ti1 -0.02177 0.24960 0.00272
Ti2 0.03780 -0.25499 0.01237
Ti3 0.17283 -0.14152 -0.42360
Ti4 -0.03524 0.24921 -0.00923
Ti5 0.02195 -0.26186 0.01922
Ti6 0.16910 -0.24603 -0.34317
Cl1 0.07930 -0.04035 -0.01514
Cl2 -0.05104 0.06377 0.08635
Cl3 -0.07685 -0.17419 0.00031
Cl4 0.01911 0.07975 -0.02050
Cl5 0.04204 0.07024 -0.07040
Cl6 -0.01667 0.01516 -0.06857
Cl7 0.10785 0.14241 0.13079
Cl8 -0.11144 -0.08010 -0.10073
Cl9 -0.16677 0.16649 0.09206
Cl10 -0.02590 -0.02195 -0.00119
Cl11 0.02173 0.01982 -0.00217
Cl12 -0.12421 0.12108 -0.10171
Cl13 0.07457 0.17050 -0.00259
Cl14 -0.16563 -0.10425 0.11575
Cl15 0.03984 -0.04954 -0.06602
Cl16 -0.05329 0.05690 0.10359
Cl17 0.12861 -0.15189 -0.06136
Cl18 0.05730 0.06095 0.00373
Cl19 0.08036 -0.03917 -0.01759
Cl20 0.04890 -0.06035 0.08246
Cl21 -0.04674 0.05333 0.07787
Cl22 -0.07228 -0.16589 -0.00112
Cl23 0.02305 0.08010 -0.01665
Cl24 0.02923 0.06110 -0.06510
Cl25 0.03437 -0.04223 0.06717
Cl26 -0.02238 0.01987 -0.07404
Cl27 -0.12052 -0.09761 -0.10200
Cl28 -0.17889 0.20398 0.06965
Cl29 0.02154 0.02135 -0.00293
Cl30 -0.08141 0.08863 -0.08661
Cl31 -0.05119 0.05895 -0.08078
Cl32 0.08139 0.17654 -0.00004
Cl33 -0.13947 -0.07193 0.09644
Cl34 -0.05346 0.05473 0.09860
Cl35 0.14163 -0.17794 -0.03547
Cl36 0.05224 0.05651 0.00687
Br1 0.03898 -0.04825 0.06640
Br2 -0.04315 0.05195 0.06316
Br3 0.06178 -0.06425 0.08378
Br4 -0.05052 0.05323 -0.07435
Br5 -0.04048 0.04866 0.06190
Br6 0.10716 0.15013 0.11129
Br7 -0.00876 -0.01468 0.00000
Br8 0.03284 -0.05385 -0.06594
```

For the strain xx, ε∞ xx has the slope (2.702753 − 2.720584)/0.02 = -0.8916. The slope of the inverse is −ε∞⁻¹ (slope) ε∞⁻¹. Here and for the indices, ε∞ is the unstrained one of the permittivity's run, from a mesh of 2×2×2, whose xx, yy, zz, yz, xz and xy are 2.7149, 2.7070, 2.7504, -0.0120, 0.0083, 0.0002. With the light's pairs xx, yy, zz, yz, xz and xy as rows and the strains as columns, and averaged over the symmetry, p with the atoms held is:

```
 0.121   0.181   0.155  -0.006  -0.007   0.024
 0.178   0.128   0.158  -0.011  -0.003   0.014
 0.161   0.188   0.086  -0.020   0.009   0.000
 0.005   0.004  -0.011  -0.029  -0.012  -0.010
-0.006  -0.003   0.008  -0.012  -0.043   0.005
 0.017   0.012  -0.021  -0.005   0.001  -0.025
```

The strain's forces shift the atoms by the inverse of the force constants times those forces, and the Raman tensors turn the shifts into a further change of ε∞, 4π/V times their product. That adds:

```
 0.236   0.127   0.143   0.004   0.008  -0.020
 0.133   0.280   0.145   0.010   0.002  -0.018
 0.104   0.121   0.261   0.005   0.015  -0.011
-0.008   0.004   0.001   0.060  -0.006   0.004
 0.006   0.001   0.014  -0.008   0.058   0.003
 0.006  -0.001   0.004   0.005  -0.002   0.061
```

So the whole tensor is:

```
 0.357   0.309   0.298  -0.002   0.001   0.004
 0.310   0.408   0.303  -0.001  -0.001  -0.003
 0.265   0.309   0.347  -0.015   0.025  -0.011
-0.003   0.008  -0.010   0.032  -0.017  -0.007
 0.000  -0.002   0.021  -0.020   0.015   0.008
 0.023   0.011  -0.017   0.000  -0.001   0.036
```

The strain yy was repeated from a mesh of 3×2×2, which returned these values of ε∞ for its two senses:

```
2.700515 2.696848 2.735665 -0.011929 0.008629 -0.000544
2.727258 2.715633 2.764037 -0.011508 0.008416 0.001249
```

Its largest entry is p₂₂ = 0.408. The tests of the frequencies move the ions' part by up to 0.0004, and the Raman tensors' error by up to 0.0089. That repeat moves its column by up to 0.0003. In quadrature, and rounded up, that is ±0.009. The cutoff and the size of the strains weren't tested.

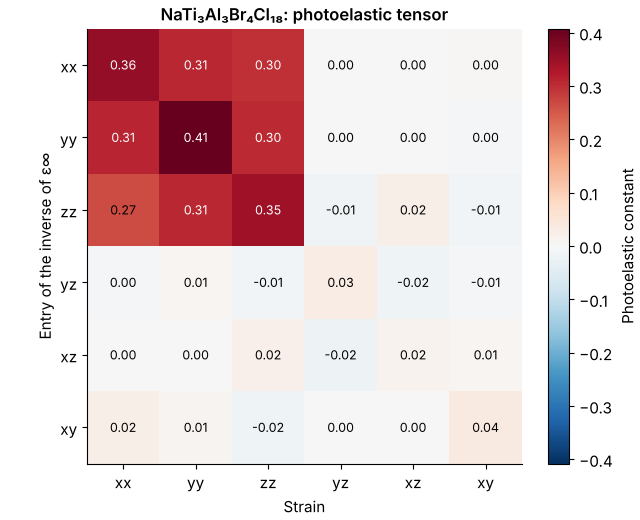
The photoelastic constants of ordering F1-1070 (P1), with the atoms free: the change of each entry of the inverse of ε∞ for each strain.

The same stresses and forces give the elastic constants in GPa, with the atoms free:

```
14.3   4.5   4.8  -0.1   0.1   2.0
 4.5  13.8   5.6   0.2   0.1   0.1
 4.8   5.6  13.6  -1.0   0.4  -0.6
-0.1   0.2  -1.0   5.0  -0.3  -0.3
 0.1   0.1   0.4  -0.3   3.8   0.1
 2.0   0.1  -0.6  -0.3   0.1   5.3
```

Their inverse gives the strains for a pressure of 1 GPa as -4.5341, -4.1291, -4.0665, -0.6416, 0.4953, 1.3469%. Through p, ε∞ then changes by 0.30201, 0.31729 and 0.29370 along x, y and z, and over 2n that is 0.09165, 0.09642 and 0.08855 in the index for each GPa.

Sound bends light in proportion to n⁶p²/ρv³. The density ρ is 2297 kg/m³, and the speed v of a compression along each axis, taken as √(C/ρ) with that axis's own constant, is 2497, 2452 and 2431 m/s. With the light's polarisation as rows and the sound's direction as columns, the figures in 10⁻¹⁵ s³/kg are:

```
71.29  56.24  53.80
53.40  97.45  55.33
40.87  58.60  75.90
```

That leaves out the coupling to shear waves along an axis of low symmetry.

The error bars are numerical, and rounded up. They leave out the functional's own error, which is usually the larger, and all effects of temperature.

```
Our DFT code, r²SCAN+rVV10, the stress and forces of a strained cell: 58 atoms (P1 at rest), 3×2×2 k-points, 500 eV, 17 s (median of 12 runs) on one NVIDIA GB200 GPU
Our DFT code, r²SCAN, ε∞ of a strained cell: 58 atoms (P1 at rest), 2×2×2 k-points, 500 eV, 82 s (median of 12 runs) on one NVIDIA GB200 GPU
Our DFT code, r²SCAN, ε∞ of a strained cell, from a finer mesh: 58 atoms (P1 at rest), 3×2×2 k-points, 500 eV, 109 s (median of 2 runs) on one NVIDIA GB200 GPU
```
